# Simulated properties of K7Na7Tl7Ag7Hg8O18, polymorph F1 (part 2 of 4)

The nominal charges in K7Na7Tl7Ag7Hg8O18 are K +1, Na +1, Tl +1, Ag +1, Hg +1 and O -2. A structure search gave the polymorphs and their orderings their names. “The learned potential” is the interatomic potential of that search. PET-MAD and PET-OMat are open learned potentials, and are named wherever they're used. Our DFT code, like VASP, is a plane-wave DFT code. These logs supplement a report on the compound, whose other calculations supply the inputs that aren't derived here.

F1-1, one ordering of polymorph F1, as relaxed in r²SCAN+rVV10 with no U, in fractional coordinates:
P1; a 8.854, b 10.853, c 11.428, α 70.9, β 82.3, γ 82.7
K 0.294 0.716 0.336
K 0.196 0.560 0.159
K 0.341 0.124 0.653
K 0.287 0.133 0.011
K 0.728 0.160 0.498
K 0.562 0.880 0.118
K 0.070 0.052 0.338
Na 0.748 0.096 0.151
Na 0.930 0.142 0.903
Na 0.203 0.281 0.389
Na 0.742 0.940 0.865
Na 0.885 0.708 0.033
Na 0.170 0.675 0.836
Na 0.278 0.435 0.624
Tl 0.440 0.296 0.159
Tl 0.958 0.291 0.624
Tl 0.496 0.414 0.393
Tl 0.942 0.363 0.161
Tl 0.407 0.837 0.890
Tl 0.477 0.005 0.381
Tl 0.586 0.238 0.791
Ag 0.772 0.511 0.297
Ag 0.585 0.521 0.107
Ag 0.503 0.512 0.770
Ag 0.385 0.795 0.566
Ag 0.830 0.510 0.685
Ag 0.691 0.365 0.943
Ag 0.998 0.528 0.454
Hg 0.065 0.892 0.073
Hg 0.016 0.966 0.676
Hg 0.745 0.634 0.850
Hg 0.680 0.847 0.623
Hg 0.844 0.820 0.322
Hg 0.041 0.714 0.583
Hg 0.630 0.610 0.499
Hg 0.069 0.406 0.873
O 0.282 0.835 0.103
O 0.125 0.272 0.777
O 0.637 0.721 0.992
O 0.510 0.317 0.598
O 0.892 0.255 0.039
O 0.494 0.036 0.863
O 0.035 0.526 0.982
O 0.072 0.132 0.539
O 0.461 0.212 0.380
O 0.937 0.669 0.258
O 0.766 0.986 0.360
O 0.957 0.809 0.816
O 0.188 0.271 0.194
O 0.303 0.617 0.681
O 0.490 0.086 0.178
O 0.248 0.475 0.407
O 0.848 0.945 0.044
O 0.817 0.139 0.736
K has 2 to 5 O at 2.53–3.10 Å; Na has 3 to 5 O at 2.22–2.60 Å; Tl has 3 O at 2.16–2.53 Å; Ag has 0 to 2 O at 2.10–2.35 Å; Hg has 0 to 2 O at 1.98–3.42 Å (uncounted ones from 2.57); Tl–Ag contacts of 2.69–2.75 Å; Ag–Ag contacts of 2.71 Å; Ag–Hg contacts of 2.63 Å.
By those neighbours, the K polyhedra share corners, edges and faces with one another and form a three-dimensional network; the Na polyhedra share corners, edges and faces with one another and form chains; the Tl polyhedra share corners and edges with one another and form isolated groups; the Ag polyhedra share corners with one another and form isolated groups; the Hg polyhedra share corners with one another and form isolated groups. All the bonds between cations and anions together form isolated groups and a three-dimensional network.

A calculation below may use another cell or other axes, or relax the structure again.

## The vibrations under pressure: polymorph F1 of K7Na7Tl7Ag7Hg8O18

The state of this polymorph that was run is F1-1.

The modes are from r²SCAN+rVV10, in our DFT code.

Pressure shortens bonds and usually raises their frequencies, and a mode that falls instead may point to a coming distortion. The elastic constants and the atoms' shifts under strain, from strained cells, gave the cell and the atoms for a small pressure of each sign. Each of those cells then had its force constants calculated as the relaxed one had, by displacements of 0.015 Å in r²SCAN+rVV10, in our DFT code.

### The squeezed cell

Its vectors, as rows in Å, are:

```
 8.8210  -0.0017  -0.0075
 1.3628  10.7377  -0.0045
 1.5121   3.5546  10.6812
```

It returned this stress in GPa, positive in tension:

```
-0.4684  -0.0004   0.0003
-0.0004  -0.4661  -0.0009
 0.0003  -0.0009  -0.4697
```

So its pressure is +0.4691 GPa from the relaxed cell's -0.0011, at a volume -1.20% from it. The largest force left on an atom is 4.5 meV/Å. Its displaced cells returned these forces in eV/Å, with the shifts in Å:

```
at rest
O1 0.00014 0.00040 -0.00006
O2 -0.00096 0.00044 -0.00080
O3 -0.00068 -0.00081 0.00058
O4 0.00072 -0.00023 0.00107
O5 -0.00154 -0.00134 -0.00137
O6 0.00075 0.00093 0.00009
O7 -0.00032 -0.00161 -0.00033
O8 0.00074 0.00006 -0.00061
O9 0.00018 -0.00105 -0.00110
O10 -0.00019 0.00169 0.00131
O11 0.00008 -0.00038 -0.00082
O12 -0.00121 -0.00042 0.00128
O13 0.00162 -0.00001 -0.00033
O14 0.00044 0.00012 -0.00047
O15 0.00044 -0.00070 0.00066
O16 0.00000 -0.00114 0.00061
O17 -0.00043 0.00030 0.00001
O18 -0.00069 -0.00077 0.00100
Na1 0.00043 -0.00003 -0.00012
Na2 0.00065 0.00035 0.00055
Na3 0.00031 0.00079 0.00007
Na4 0.00005 0.00027 0.00019
Na5 -0.00118 -0.00009 -0.00330
Na6 -0.00088 -0.00008 0.00034
Na7 0.00058 -0.00045 -0.00004
K1 -0.00005 -0.00017 0.00000
K2 -0.00024 -0.00063 0.00034
K3 -0.00047 0.00133 0.00106
K4 0.00018 -0.00033 0.00078
K5 -0.00058 0.00142 0.00079
K6 0.00022 0.00021 0.00060
K7 0.00021 0.00035 -0.00134
Ag1 -0.00048 -0.00076 -0.00045
Ag2 0.00074 0.00162 -0.00416
Ag3 0.00034 0.00126 -0.00016
Ag4 0.00007 -0.00007 0.00210
Ag5 -0.00107 -0.00001 -0.00043
Ag6 0.00266 0.00061 -0.00138
Ag7 0.00146 0.00022 0.00258
Hg1 0.00016 0.00008 -0.00102
Hg2 0.00081 0.00075 -0.00048
Hg3 0.00118 -0.00248 -0.00097
Hg4 0.00115 -0.00089 0.00001
Hg5 0.00020 -0.00212 0.00011
Hg6 0.00016 -0.00035 0.00058
Hg7 0.00022 -0.00009 0.00004
Hg8 -0.00056 0.00154 -0.00003
Tl1 -0.00349 0.00069 0.00194
Tl2 0.00004 0.00111 -0.00015
Tl3 -0.00132 0.00130 0.00283
Tl4 0.00017 0.00143 0.00072
Tl5 0.00029 0.00021 0.00001
Tl6 -0.00098 0.00004 -0.00089
Tl7 -0.00006 -0.00250 -0.00147

O1 moved by 0.01500 0.00000 -0.00001
O1 -0.28097 0.05848 -0.04208
O2 -0.00150 -0.00005 -0.00019
O3 0.00389 -0.00405 -0.00382
O4 0.00094 0.00018 0.00120
O5 -0.00100 -0.00445 -0.00063
O6 0.00448 0.00472 -0.00463
O7 -0.00020 -0.00127 0.00035
O8 0.00042 -0.00021 -0.00074
O9 0.00028 -0.00055 -0.00110
O10 0.00434 0.00610 -0.00601
O11 0.00135 -0.00170 -0.00307
O12 -0.00048 0.00108 0.00423
O13 0.00064 0.00033 -0.00024
O14 0.00006 -0.00069 -0.00068
O15 0.00245 0.00291 0.00135
O16 -0.00103 -0.00211 0.00061
O17 0.00843 -0.00207 -0.00110
O18 0.00052 -0.00138 0.00249
Na1 -0.00156 0.00239 0.00163
Na2 0.00075 0.00358 -0.00273
Na3 0.00057 0.00071 0.00021
Na4 -0.00297 -0.00099 -0.00205
Na5 -0.00346 -0.00365 -0.00387
Na6 -0.00001 -0.00014 -0.00047
Na7 0.00074 -0.00039 -0.00017
K1 0.00101 0.00047 0.00298
K2 0.00259 -0.00062 0.00038
K3 -0.00002 0.00076 0.00147
K4 0.00300 -0.00247 0.00151
K5 -0.00083 0.00150 0.00106
K6 0.01521 0.00246 0.00363
K7 0.00115 0.00082 -0.00061
Ag1 -0.00171 -0.00204 -0.00008
Ag2 0.00020 0.00269 -0.00478
Ag3 0.00023 0.00141 -0.00021
Ag4 0.00017 0.00036 0.00239
Ag5 -0.00112 0.00014 -0.00032
Ag6 0.00189 0.00094 -0.00183
Ag7 0.00238 -0.00014 0.00379
Hg1 0.24270 -0.06496 0.03918
Hg2 0.00144 0.00106 -0.00148
Hg3 0.00032 -0.00167 0.00004
Hg4 0.00134 -0.00085 0.00048
Hg5 0.00034 -0.00046 0.00415
Hg6 0.00025 -0.00056 0.00033
Hg7 0.00027 -0.00009 0.00016
Hg8 -0.00034 0.00192 -0.00048
Tl1 -0.00273 -0.00017 0.00213
Tl2 0.00009 0.00112 -0.00057
Tl3 -0.00144 0.00133 0.00274
Tl4 0.00097 0.00195 0.00087
Tl5 -0.00005 0.00285 0.00727
Tl6 -0.00215 -0.00050 -0.00160
Tl7 -0.00183 -0.00397 -0.00110

O1 moved by -0.01500 0.00000 0.00001
O1 0.29858 -0.06402 0.04588
O2 -0.00042 0.00094 -0.00142
O3 -0.00521 0.00232 0.00488
O4 0.00049 -0.00063 0.00094
O5 -0.00208 0.00184 -0.00211
O6 -0.00305 -0.00291 0.00477
O7 -0.00043 -0.00194 -0.00102
O8 0.00106 0.00034 -0.00048
O9 0.00008 -0.00154 -0.00110
O10 -0.00472 -0.00281 0.00870
O11 -0.00119 0.00096 0.00148
O12 -0.00195 -0.00194 -0.00172
O13 0.00260 -0.00035 -0.00043
O14 0.00082 0.00095 -0.00026
O15 -0.00163 -0.00428 -0.00001
O16 0.00104 -0.00013 0.00058
O17 -0.01003 0.00297 0.00097
O18 -0.00191 -0.00014 -0.00054
Na1 0.00242 -0.00252 -0.00190
Na2 0.00054 -0.00293 0.00389
Na3 0.00005 0.00087 -0.00007
Na4 0.00310 0.00155 0.00251
Na5 0.00110 0.00355 -0.00272
Na6 -0.00178 -0.00002 0.00115
Na7 0.00041 -0.00051 0.00011
K1 -0.00116 -0.00080 -0.00312
K2 -0.00310 -0.00072 0.00032
K3 -0.00094 0.00190 0.00064
K4 -0.00264 0.00190 0.00003
K5 -0.00034 0.00134 0.00052
K6 -0.01312 -0.00171 -0.00232
K7 -0.00075 -0.00011 -0.00205
Ag1 0.00077 0.00053 -0.00082
Ag2 0.00128 0.00056 -0.00354
Ag3 0.00045 0.00110 -0.00010
Ag4 -0.00003 -0.00049 0.00181
Ag5 -0.00103 -0.00016 -0.00055
Ag6 0.00344 0.00028 -0.00091
Ag7 0.00052 0.00059 0.00137
Hg1 -0.26057 0.07089 -0.04483
Hg2 0.00017 0.00044 0.00053
Hg3 0.00204 -0.00328 -0.00196
Hg4 0.00096 -0.00092 -0.00047
Hg5 0.00003 -0.00377 -0.00400
Hg6 0.00007 -0.00014 0.00084
Hg7 0.00017 -0.00008 -0.00009
Hg8 -0.00080 0.00115 0.00043
Tl1 -0.00424 0.00154 0.00175
Tl2 -0.00001 0.00110 0.00029
Tl3 -0.00118 0.00125 0.00292
Tl4 -0.00064 0.00090 0.00056
Tl5 0.00082 -0.00241 -0.00728
Tl6 0.00021 0.00058 -0.00021
Tl7 0.00173 -0.00103 -0.00184

O1 moved by 0.00189 0.01488 -0.00001
O1 0.02379 -0.03042 0.00844
O2 -0.00148 0.00116 -0.00176
O3 -0.00230 -0.00104 0.00079
O4 0.00042 -0.00002 0.00045
O5 -0.00195 0.00004 -0.00140
O6 0.00190 -0.00266 -0.00567
O7 0.00061 -0.00048 0.00034
O8 0.00080 0.00023 -0.00026
O9 0.00026 0.00014 -0.00086
O10 0.00166 -0.00011 0.00177
O11 0.00012 -0.00052 0.00044
O12 -0.00125 -0.00105 0.00037
O13 0.00137 0.00286 0.00015
O14 0.00075 0.00077 -0.00041
O15 0.00344 0.00381 0.00282
O16 -0.00053 -0.00072 -0.00117
O17 -0.00461 -0.00975 -0.00012
O18 -0.00041 -0.00059 0.00033
Na1 0.00037 -0.00094 -0.00039
Na2 0.00109 -0.00049 0.00137
Na3 0.00029 0.00027 0.00027
Na4 0.00058 0.00091 0.00145
Na5 -0.00149 0.00155 -0.00329
Na6 -0.00151 -0.00042 -0.00019
Na7 0.00054 -0.00057 0.00019
K1 -0.00006 0.00239 -0.00459
K2 -0.00100 -0.00046 0.00043
K3 -0.00054 0.00191 0.00101
K4 0.00059 -0.00322 0.00275
K5 -0.00057 0.00137 0.00076
K6 0.00349 0.00300 0.00135
K7 0.00119 -0.00117 -0.00313
Ag1 -0.00039 -0.00082 -0.00043
Ag2 0.00088 0.00121 -0.00410
Ag3 0.00044 0.00093 -0.00014
Ag4 0.00003 -0.00032 0.00178
Ag5 -0.00102 -0.00008 -0.00047
Ag6 0.00288 0.00038 -0.00135
Ag7 0.00091 0.00027 0.00279
Hg1 -0.02758 0.03028 -0.00759
Hg2 0.00056 0.00097 -0.00036
Hg3 0.00142 -0.00281 -0.00122
Hg4 0.00082 -0.00070 -0.00020
Hg5 -0.00007 -0.00139 -0.00108
Hg6 0.00002 -0.00027 0.00077
Hg7 0.00025 -0.00011 -0.00004
Hg8 -0.00045 0.00045 -0.00017
Tl1 -0.00350 -0.00177 0.00214
Tl2 0.00011 0.00093 0.00034
Tl3 -0.00075 0.00064 0.00312
Tl4 -0.00002 0.00054 0.00054
Tl5 0.00171 0.00996 0.00775
Tl6 -0.00145 -0.00049 -0.00317
Tl7 -0.00034 -0.00353 -0.00116

O1 moved by -0.00189 -0.01488 0.00001
O1 -0.02469 0.03202 -0.00870
O2 -0.00046 -0.00029 0.00015
O3 0.00094 -0.00055 0.00036
O4 0.00102 -0.00044 0.00170
O5 -0.00114 -0.00274 -0.00134
O6 -0.00038 0.00449 0.00585
O7 -0.00127 -0.00275 -0.00103
O8 0.00067 -0.00010 -0.00095
O9 0.00011 -0.00223 -0.00133
O10 -0.00205 0.00353 0.00083
O11 0.00005 -0.00025 -0.00208
O12 -0.00117 0.00022 0.00220
O13 0.00186 -0.00287 -0.00081
O14 0.00013 -0.00051 -0.00052
O15 -0.00252 -0.00521 -0.00149
O16 0.00055 -0.00154 0.00241
O17 0.00353 0.01033 0.00007
O18 -0.00096 -0.00096 0.00167
Na1 0.00048 0.00089 0.00017
Na2 0.00023 0.00122 -0.00028
Na3 0.00034 0.00132 -0.00014
Na4 -0.00049 -0.00038 -0.00109
Na5 -0.00086 -0.00176 -0.00331
Na6 -0.00026 0.00026 0.00090
Na7 0.00062 -0.00033 -0.00026
K1 -0.00005 -0.00266 0.00448
K2 0.00038 -0.00113 0.00032
K3 -0.00042 0.00075 0.00110
K4 -0.00023 0.00280 -0.00124
K5 -0.00059 0.00147 0.00082
K6 -0.00302 -0.00260 -0.00014
K7 -0.00075 0.00185 0.00043
Ag1 -0.00057 -0.00071 -0.00046
Ag2 0.00060 0.00203 -0.00421
Ag3 0.00023 0.00158 -0.00018
Ag4 0.00012 0.00019 0.00243
Ag5 -0.00112 0.00006 -0.00039
Ag6 0.00244 0.00085 -0.00140
Ag7 0.00201 0.00017 0.00237
Hg1 0.02931 -0.03090 0.00589
Hg2 0.00107 0.00053 -0.00062
Hg3 0.00094 -0.00217 -0.00072
Hg4 0.00148 -0.00107 0.00022
Hg5 0.00047 -0.00286 0.00132
Hg6 0.00030 -0.00044 0.00040
Hg7 0.00019 -0.00007 0.00011
Hg8 -0.00067 0.00262 0.00012
Tl1 -0.00350 0.00314 0.00173
Tl2 -0.00001 0.00130 -0.00063
Tl3 -0.00190 0.00196 0.00253
Tl4 0.00040 0.00233 0.00090
Tl5 -0.00109 -0.00950 -0.00775
Tl6 -0.00052 0.00058 0.00137
Tl7 0.00021 -0.00145 -0.00178

O1 moved by 0.00200 0.00469 0.01411
O1 -0.06144 0.01001 -0.07522
O2 -0.00088 0.00025 -0.00098
O3 -0.00276 0.00019 -0.00307
O4 0.00091 -0.00081 0.00287
O5 -0.00191 -0.00136 -0.00202
O6 -0.00308 -0.00718 0.00001
O7 -0.00040 -0.00127 -0.00118
O8 0.00069 0.00009 0.00038
O9 0.00031 -0.00033 -0.00104
O10 -0.00289 0.00141 0.00217
O11 0.00022 -0.00056 0.00101
O12 -0.00119 -0.00053 0.00119
O13 0.00165 0.00087 -0.00059
O14 0.00112 0.00175 0.00072
O15 0.00306 0.00300 0.00156
O16 -0.00057 -0.00579 0.00219
O17 -0.00093 -0.00324 -0.01130
O18 -0.00146 -0.00144 0.00131
Na1 0.00022 -0.00001 0.00015
Na2 0.00087 0.00029 0.00068
Na3 0.00044 0.00088 -0.00021
Na4 0.00094 0.00054 0.00083
Na5 -0.00102 0.00024 -0.00280
Na6 -0.00222 -0.00075 0.00059
Na7 0.00049 -0.00034 -0.00078
K1 0.00425 -0.00100 0.02520
K2 0.00073 0.00197 0.00238
K3 -0.00089 0.00240 -0.00006
K4 0.00012 -0.00152 0.00460
K5 -0.00061 0.00165 0.00035
K6 0.00198 0.00140 0.00338
K7 0.00161 -0.00205 -0.00311
Ag1 -0.00035 -0.00030 -0.00029
Ag2 0.00043 0.00097 -0.00377
Ag3 0.00050 0.00121 -0.00031
Ag4 0.00006 -0.00070 0.00147
Ag5 -0.00096 -0.00014 -0.00081
Ag6 0.00273 0.00067 -0.00101
Ag7 0.00233 0.00011 0.00169
Hg1 0.05990 -0.00918 0.03089
Hg2 0.00070 0.00120 -0.00082
Hg3 0.00160 -0.00343 -0.00072
Hg4 0.00039 -0.00063 -0.00038
Hg5 0.00074 -0.00355 -0.00078
Hg6 -0.00018 -0.00043 0.00109
Hg7 0.00037 -0.00034 -0.00019
Hg8 -0.00060 0.00123 0.00024
Tl1 -0.00360 -0.00065 0.00246
Tl2 0.00039 0.00169 -0.00051
Tl3 -0.00271 0.00242 0.00216
Tl4 0.00048 0.00127 0.00121
Tl5 0.00145 0.01067 0.02478
Tl6 -0.00196 -0.00045 -0.00274
Tl7 0.00096 -0.00037 -0.00286

O1 moved by -0.00200 -0.00469 -0.01411
O1 0.06008 -0.00841 0.07444
O2 -0.00104 0.00061 -0.00060
O3 0.00139 -0.00177 0.00430
O4 0.00053 0.00035 -0.00072
O5 -0.00116 -0.00135 -0.00072
O6 0.00458 0.00906 0.00024
O7 -0.00023 -0.00193 0.00052
O8 0.00078 0.00004 -0.00158
O9 0.00005 -0.00177 -0.00117
O10 0.00255 0.00200 0.00035
O11 -0.00004 -0.00021 -0.00269
O12 -0.00121 -0.00029 0.00143
O13 0.00159 -0.00088 -0.00009
O14 -0.00026 -0.00152 -0.00164
O15 -0.00217 -0.00441 -0.00028
O16 0.00056 0.00345 -0.00098
O17 -0.00006 0.00391 0.01138
O18 0.00008 -0.00012 0.00071
Na1 0.00063 -0.00002 -0.00037
Na2 0.00043 0.00045 0.00039
Na3 0.00019 0.00069 0.00035
Na4 -0.00087 -0.00002 -0.00049
Na5 -0.00136 -0.00047 -0.00380
Na6 0.00045 0.00057 0.00008
Na7 0.00067 -0.00055 0.00070
K1 -0.00410 0.00030 -0.02356
K2 -0.00123 -0.00327 -0.00166
K3 -0.00005 0.00025 0.00216
K4 0.00023 0.00091 -0.00302
K5 -0.00055 0.00119 0.00123
K6 -0.00145 -0.00095 -0.00217
K7 -0.00117 0.00271 0.00043
Ag1 -0.00062 -0.00123 -0.00060
Ag2 0.00106 0.00227 -0.00454
Ag3 0.00017 0.00131 -0.00001
Ag4 0.00009 0.00059 0.00276
Ag5 -0.00119 0.00013 -0.00006
Ag6 0.00259 0.00056 -0.00175
Ag7 0.00060 0.00033 0.00348
Hg1 -0.05873 0.00936 -0.03221
Hg2 0.00093 0.00031 -0.00017
Hg3 0.00074 -0.00154 -0.00123
Hg4 0.00191 -0.00115 0.00042
Hg5 -0.00033 -0.00067 0.00106
Hg6 0.00051 -0.00029 0.00006
Hg7 0.00007 0.00017 0.00027
Hg8 -0.00053 0.00185 -0.00031
Tl1 -0.00337 0.00203 0.00142
Tl2 -0.00030 0.00054 0.00021
Tl3 0.00005 0.00019 0.00349
Tl4 -0.00014 0.00159 0.00023
Tl5 -0.00027 -0.01081 -0.02653
Tl6 -0.00001 0.00052 0.00097
Tl7 -0.00108 -0.00462 -0.00009

O2 moved by 0.01500 0.00000 -0.00001
O1 -0.00040 -0.00005 0.00025
O2 -0.06995 0.00857 -0.00050
O3 -0.00005 -0.00162 0.00057
O4 0.00687 -0.00019 -0.00226
O5 -0.00153 -0.00294 -0.00366
O6 0.00467 -0.00113 0.00032
O7 -0.00824 0.00453 0.00560
O8 -0.00189 0.00283 -0.00173
O9 0.00045 -0.00120 -0.00163
O10 -0.00054 0.00110 0.00211
O11 0.00032 -0.00046 -0.00081
O12 -0.00082 0.00038 0.00036
O13 0.00164 0.00057 0.00066
O14 0.00158 0.00275 -0.00185
O15 0.00144 -0.00051 0.00193
O16 -0.00162 -0.00071 -0.00058
O17 -0.00051 0.00103 -0.00081
O18 0.00740 0.00081 0.00092
Na1 0.00009 -0.00003 0.00004
Na2 0.01156 0.00429 -0.00454
Na3 0.00133 0.00067 0.00013
Na4 -0.00056 -0.00016 0.00068
Na5 -0.00096 -0.00047 -0.00342
Na6 -0.00096 -0.00070 0.00068
Na7 0.00500 -0.00042 -0.00071
K1 -0.00007 -0.00026 -0.00007
K2 -0.00032 -0.00079 -0.00007
K3 0.00034 0.00383 0.00290
K4 0.00025 0.00012 -0.00230
K5 -0.00203 0.00066 0.00030
K6 -0.00023 0.00055 0.00029
K7 0.00043 0.00027 -0.00183
Ag1 -0.00085 -0.00061 -0.00096
Ag2 0.00055 0.00172 -0.00430
Ag3 -0.00002 0.00115 -0.00061
Ag4 -0.00031 -0.00067 0.00270
Ag5 0.00081 -0.00168 0.00138
Ag6 0.00237 0.00037 -0.00202
Ag7 0.00364 0.00145 0.00155
Hg1 0.00150 -0.00016 -0.00094
Hg2 0.00086 -0.00058 0.00003
Hg3 0.00180 -0.00242 -0.00050
Hg4 0.00125 -0.00102 0.00008
Hg5 0.00013 -0.00158 0.00012
Hg6 0.00052 -0.00076 0.00089
Hg7 0.00031 -0.00055 0.00068
Hg8 0.02075 -0.01850 -0.01269
Tl1 -0.00401 0.00013 0.00168
Tl2 0.02588 -0.00190 0.02022
Tl3 -0.00178 0.00102 0.00464
Tl4 0.00185 0.00219 -0.00028
Tl5 0.00017 0.00165 -0.00043
Tl6 -0.00098 0.00030 -0.00144
Tl7 -0.00715 -0.00085 -0.00078

O2 moved by -0.01500 0.00000 0.00001
O1 0.00068 0.00084 -0.00037
O2 0.06922 -0.00636 0.00066
O3 -0.00131 -0.00001 0.00060
O4 -0.00540 -0.00026 0.00434
O5 -0.00145 0.00029 0.00088
O6 -0.00317 0.00295 -0.00012
O7 0.00766 -0.00757 -0.00612
O8 0.00337 -0.00276 0.00051
O9 -0.00009 -0.00090 -0.00058
O10 0.00016 0.00228 0.00049
O11 -0.00015 -0.00030 -0.00083
O12 -0.00160 -0.00123 0.00223
O13 0.00157 -0.00057 -0.00134
O14 -0.00073 -0.00250 0.00092
O15 -0.00056 -0.00089 -0.00061
O16 0.00163 -0.00157 0.00180
O17 -0.00035 -0.00043 0.00083
O18 -0.00887 -0.00245 0.00103
Na1 0.00076 -0.00004 -0.00028
Na2 -0.01087 -0.00398 0.00620
Na3 -0.00071 0.00091 0.00003
Na4 0.00066 0.00070 -0.00030
Na5 -0.00141 0.00030 -0.00318
Na6 -0.00080 0.00056 0.00000
Na7 -0.00363 -0.00025 0.00033
K1 -0.00002 -0.00007 0.00006
K2 -0.00016 -0.00046 0.00076
K3 -0.00123 -0.00126 -0.00084
K4 0.00017 -0.00080 0.00395
K5 0.00087 0.00218 0.00129
K6 0.00067 -0.00012 0.00091
K7 -0.00001 0.00042 -0.00084
Ag1 -0.00011 -0.00091 0.00007
Ag2 0.00094 0.00152 -0.00402
Ag3 0.00069 0.00134 0.00029
Ag4 0.00045 0.00054 0.00151
Ag5 -0.00298 0.00170 -0.00225
Ag6 0.00294 0.00086 -0.00075
Ag7 -0.00072 -0.00100 0.00361
Hg1 -0.00118 0.00031 -0.00110
Hg2 0.00077 0.00209 -0.00101
Hg3 0.00056 -0.00254 -0.00144
Hg4 0.00106 -0.00075 -0.00007
Hg5 0.00026 -0.00266 0.00010
Hg6 -0.00020 0.00005 0.00027
Hg7 0.00013 0.00037 -0.00060
Hg8 -0.02167 0.02067 0.01208
Tl1 -0.00297 0.00124 0.00219
Tl2 -0.02694 0.00386 -0.02203
Tl3 -0.00086 0.00157 0.00103
Tl4 -0.00150 0.00067 0.00175
Tl5 0.00041 -0.00121 0.00045
Tl6 -0.00097 -0.00021 -0.00035
Tl7 0.00697 -0.00415 -0.00216

O2 moved by 0.00189 0.01488 -0.00001
O1 -0.00041 0.00113 -0.00040
O2 -0.00180 -0.15492 -0.06206
O3 -0.00181 0.00125 0.00092
O4 0.00046 -0.00285 0.00235
O5 -0.00693 -0.00622 0.00283
O6 -0.00175 0.00203 -0.00148
O7 -0.00637 -0.00887 -0.00156
O8 0.00384 0.00228 0.00301
O9 -0.00001 -0.00109 0.00060
O10 0.00014 0.00257 0.00108
O11 0.00006 -0.00033 -0.00068
O12 -0.00059 0.00183 -0.00012
O13 0.00320 -0.00113 0.00086
O14 0.00314 0.00357 -0.00324
O15 0.00006 -0.00144 0.00018
O16 -0.00081 -0.00143 0.00100
O17 0.00015 0.00079 -0.00175
O18 0.00783 -0.00069 0.00327
Na1 0.00052 0.00072 0.00024
Na2 0.00315 0.00624 -0.00005
Na3 0.00035 0.00116 -0.00164
Na4 -0.00048 -0.00078 0.00070
Na5 -0.00065 -0.00227 -0.00328
Na6 -0.00169 -0.00233 0.00128
Na7 0.00434 0.00683 -0.00344
K1 0.00013 -0.00044 0.00042
K2 -0.00122 -0.00160 -0.00057
K3 0.00122 0.00314 -0.00032
K4 0.00192 0.00224 0.00361
K5 -0.00101 0.00105 -0.00052
K6 0.00036 0.00002 0.00105
K7 0.00001 0.00055 -0.00209
Ag1 -0.00035 -0.00172 -0.00077
Ag2 0.00086 0.00125 -0.00412
Ag3 0.00056 0.00230 -0.00059
Ag4 -0.00025 -0.00098 0.00269
Ag5 -0.00338 0.00164 -0.00058
Ag6 0.00311 0.00035 -0.00024
Ag7 0.00225 0.00064 0.00157
Hg1 0.00027 -0.00065 -0.00010
Hg2 0.00021 -0.00370 0.00086
Hg3 0.00084 -0.00350 -0.00082
Hg4 0.00116 -0.00087 0.00002
Hg5 0.00015 -0.00200 0.00063
Hg6 0.00032 -0.00094 0.00081
Hg7 0.00013 0.00076 -0.00035
Hg8 0.00272 0.14313 0.06910
Tl1 -0.00414 0.00127 0.00131
Tl2 -0.00707 0.00758 -0.00852
Tl3 -0.00131 0.00199 0.00137
Tl4 0.00042 0.00289 -0.00212
Tl5 0.00093 -0.00192 0.00063
Tl6 -0.00145 -0.00018 -0.00111
Tl7 -0.00133 0.00165 0.00012

O2 moved by -0.00189 -0.01488 0.00001
O1 0.00071 -0.00033 0.00029
O2 0.00101 0.14751 0.05480
O3 0.00045 -0.00288 0.00027
O4 0.00096 0.00241 -0.00020
O5 0.00382 0.00346 -0.00554
O6 0.00325 -0.00016 0.00168
O7 0.00557 0.00586 0.00136
O8 -0.00242 -0.00220 -0.00431
O9 0.00037 -0.00101 -0.00281
O10 -0.00052 0.00080 0.00155
O11 0.00011 -0.00044 -0.00096
O12 -0.00184 -0.00268 0.00267
O13 0.00003 0.00111 -0.00151
O14 -0.00224 -0.00329 0.00225
O15 0.00080 0.00003 0.00113
O16 0.00081 -0.00085 0.00023
O17 -0.00102 -0.00019 0.00178
O18 -0.00933 -0.00083 -0.00130
Na1 0.00033 -0.00080 -0.00048
Na2 -0.00218 -0.00566 0.00140
Na3 0.00027 0.00041 0.00179
Na4 0.00059 0.00131 -0.00031
Na5 -0.00169 0.00207 -0.00332
Na6 -0.00010 0.00214 -0.00057
Na7 -0.00294 -0.00753 0.00306
K1 -0.00023 0.00011 -0.00043
K2 0.00072 0.00034 0.00123
K3 -0.00204 -0.00070 0.00231
K4 -0.00155 -0.00291 -0.00201
K5 -0.00016 0.00177 0.00209
K6 0.00009 0.00040 0.00015
K7 0.00042 0.00015 -0.00058
Ag1 -0.00061 0.00021 -0.00013
Ag2 0.00063 0.00199 -0.00421
Ag3 0.00013 0.00022 0.00027
Ag4 0.00038 0.00084 0.00153
Ag5 0.00126 -0.00166 -0.00025
Ag6 0.00219 0.00088 -0.00251
Ag7 0.00068 -0.00018 0.00357
Hg1 0.00005 0.00081 -0.00195
Hg2 0.00144 0.00524 -0.00182
Hg3 0.00152 -0.00146 -0.00111
Hg4 0.00115 -0.00090 0.00000
Hg5 0.00025 -0.00223 -0.00041
Hg6 0.00001 0.00024 0.00035
Hg7 0.00033 -0.00095 0.00044
Hg8 -0.00483 -0.13158 -0.06374
Tl1 -0.00285 0.00011 0.00256
Tl2 0.00722 -0.00554 0.00830
Tl3 -0.00134 0.00059 0.00428
Tl4 -0.00001 0.00004 0.00346
Tl5 -0.00037 0.00235 -0.00061
Tl6 -0.00050 0.00027 -0.00068
Tl7 0.00122 -0.00668 -0.00305

O2 moved by 0.00200 0.00469 0.01411
O1 0.00049 -0.00040 -0.00009
O2 -0.00730 -0.10508 -0.11479
O3 -0.00110 -0.00025 0.00101
O4 -0.00082 -0.00144 0.00142
O5 -0.01189 0.00052 0.00965
O6 0.00188 0.00059 -0.00247
O7 -0.00657 0.00020 -0.00559
O8 0.00215 0.00450 0.00168
O9 0.00015 -0.00074 0.00112
O10 -0.00065 0.00093 0.00408
O11 -0.00012 -0.00046 -0.00002
O12 -0.00053 0.00163 -0.00147
O13 0.00333 0.00013 0.00227
O14 0.00231 0.00198 -0.00411
O15 0.00142 -0.00076 0.00281
O16 -0.00117 -0.00149 0.00316
O17 -0.00080 -0.00073 0.00003
O18 0.00559 0.00107 -0.00401
Na1 0.00112 0.00058 -0.00063
Na2 -0.00127 0.00154 0.00778
Na3 0.00060 0.00055 -0.00224
Na4 -0.00015 -0.00017 0.00115
Na5 -0.00025 -0.00166 -0.00346
Na6 -0.00184 -0.00222 0.00185
Na7 -0.00090 0.00037 0.00604
K1 -0.00004 0.00005 -0.00057
K2 -0.00129 -0.00143 -0.00115
K3 0.00024 0.00218 0.00342
K4 -0.00162 0.00128 0.00100
K5 -0.00188 -0.00004 -0.00084
K6 0.00000 0.00064 0.00043
K7 0.00009 0.00041 -0.00309
Ag1 -0.00038 -0.00169 -0.00177
Ag2 0.00060 0.00136 -0.00471
Ag3 0.00110 0.00184 -0.00023
Ag4 -0.00035 -0.00076 0.00280
Ag5 -0.00092 0.00062 0.00138
Ag6 0.00478 -0.00070 0.00047
Ag7 0.00403 0.00190 0.00115
Hg1 0.00030 0.00052 -0.00139
Hg2 -0.00024 -0.00329 0.00212
Hg3 0.00144 -0.00294 -0.00041
Hg4 0.00143 -0.00093 0.00012
Hg5 0.00025 -0.00111 -0.00037
Hg6 0.00016 -0.00080 0.00117
Hg7 0.00034 0.00043 0.00027
Hg8 0.00453 0.10343 0.07386
Tl1 -0.00493 0.00040 0.00076
Tl2 0.01279 -0.00183 0.02310
Tl3 -0.00070 0.00133 0.00059
Tl4 -0.00015 0.00029 -0.00419
Tl5 0.00024 0.00007 0.00079
Tl6 -0.00111 -0.00013 -0.00256
Tl7 -0.00243 -0.00025 0.00264

O2 moved by -0.00200 -0.00469 -0.01411
O1 -0.00021 0.00119 -0.00003
O2 0.00787 0.09959 0.11178
O3 -0.00027 -0.00136 0.00016
O4 0.00223 0.00100 0.00074
O5 0.00878 -0.00321 -0.01236
O6 -0.00041 0.00128 0.00265
O7 0.00584 -0.00297 0.00506
O8 -0.00074 -0.00449 -0.00299
O9 0.00021 -0.00135 -0.00333
O10 0.00028 0.00247 -0.00151
O11 0.00029 -0.00031 -0.00162
O12 -0.00190 -0.00247 0.00405
O13 -0.00012 -0.00013 -0.00294
O14 -0.00144 -0.00175 0.00317
O15 -0.00054 -0.00065 -0.00149
O16 0.00116 -0.00078 -0.00195
O17 -0.00006 0.00135 -0.00003
O18 -0.00705 -0.00262 0.00608
Na1 -0.00027 -0.00065 0.00040
Na2 0.00246 -0.00093 -0.00665
Na3 0.00003 0.00103 0.00240
Na4 0.00025 0.00070 -0.00076
Na5 -0.00211 0.00148 -0.00314
Na6 0.00006 0.00205 -0.00115
Na7 0.00218 -0.00113 -0.00625
K1 -0.00006 -0.00038 0.00056
K2 0.00080 0.00017 0.00183
K3 -0.00107 0.00028 -0.00145
K4 0.00210 -0.00198 0.00079
K5 0.00072 0.00288 0.00242
K6 0.00043 -0.00021 0.00078
K7 0.00034 0.00028 0.00042
Ag1 -0.00058 0.00017 0.00091
Ag2 0.00089 0.00188 -0.00361
Ag3 -0.00042 0.00067 -0.00008
Ag4 0.00050 0.00062 0.00140
Ag5 -0.00121 -0.00064 -0.00223
Ag6 0.00052 0.00193 -0.00322
Ag7 -0.00114 -0.00141 0.00398
Hg1 0.00002 -0.00037 -0.00064
Hg2 0.00187 0.00482 -0.00313
Hg3 0.00093 -0.00202 -0.00152
Hg4 0.00088 -0.00084 -0.00010
Hg5 0.00015 -0.00314 0.00059
Hg6 0.00016 0.00010 -0.00001
Hg7 0.00011 -0.00062 -0.00019
Hg8 -0.00646 -0.09391 -0.07098
Tl1 -0.00206 0.00097 0.00311
Tl2 -0.01438 0.00375 -0.02498
Tl3 -0.00195 0.00126 0.00507
Tl4 0.00054 0.00260 0.00558
Tl5 0.00034 0.00035 -0.00076
Tl6 -0.00084 0.00022 0.00078
Tl7 0.00234 -0.00476 -0.00559

O3 moved by 0.01500 0.00000 -0.00001
O1 0.00466 -0.00180 -0.00216
O2 -0.00034 -0.00077 -0.00092
O3 -0.08235 0.00294 0.01181
O4 0.00017 -0.00067 0.00083
O5 -0.00191 -0.00162 -0.00169
O6 -0.00652 -0.00803 0.00125
O7 0.00154 -0.00437 -0.00155
O8 0.00093 0.00086 -0.00101
O9 0.00028 -0.00143 -0.00167
O10 0.00109 0.00238 0.00287
O11 -0.00044 0.00013 -0.00056
O12 0.00627 0.00239 -0.00678
O13 0.00365 -0.00044 -0.00049
O14 0.00103 0.00139 -0.00024
O15 0.00063 -0.00036 0.00010
O16 0.00029 -0.00102 0.00072
O17 0.00492 0.00447 0.00171
O18 -0.00118 -0.00063 0.00087
Na1 0.00091 -0.00008 -0.00024
Na2 0.00026 0.00050 0.00061
Na3 -0.00004 0.00092 -0.00002
Na4 0.00298 -0.00225 0.00195
Na5 0.02892 0.00060 0.00294
Na6 -0.00262 -0.00194 0.00083
Na7 0.00041 -0.00034 -0.00002
K1 -0.00030 -0.00041 0.00072
K2 -0.00187 -0.00110 0.00089
K3 -0.00044 0.00283 -0.00078
K4 -0.00007 0.00080 0.00109
K5 -0.00029 0.00152 0.00060
K6 0.00255 -0.00438 -0.00235
K7 0.00000 0.00058 -0.00119
Ag1 -0.00030 -0.00059 -0.00095
Ag2 0.01003 0.01317 -0.01274
Ag3 0.00171 0.00216 0.00016
Ag4 -0.00009 -0.00097 0.00137
Ag5 -0.00154 0.00179 0.00089
Ag6 0.00282 0.00058 -0.00124
Ag7 0.00107 0.00006 0.00215
Hg1 -0.00594 0.00064 -0.00178
Hg2 0.00133 -0.00086 0.00127
Hg3 0.00928 -0.01423 -0.00974
Hg4 0.00124 -0.00076 -0.00023
Hg5 0.00030 -0.00311 -0.00052
Hg6 -0.00045 0.00003 0.00090
Hg7 -0.00002 0.00042 -0.00050
Hg8 -0.00093 0.00286 0.00061
Tl1 -0.00510 0.00176 0.00148
Tl2 -0.00017 0.00156 -0.00050
Tl3 -0.00133 0.00220 0.00197
Tl4 0.00009 0.00194 0.00111
Tl5 0.02439 0.00055 0.01043
Tl6 -0.00078 0.00026 -0.00039
Tl7 0.00128 -0.00013 -0.00191

O3 moved by -0.01500 0.00000 0.00001
O1 -0.00444 0.00262 0.00207
O2 -0.00160 0.00167 -0.00067
O3 0.07931 -0.00513 -0.01022
O4 0.00128 0.00023 0.00128
O5 -0.00117 -0.00105 -0.00106
O6 0.00811 0.00996 -0.00105
O7 -0.00213 0.00108 0.00086
O8 0.00053 -0.00071 -0.00024
O9 0.00009 -0.00065 -0.00055
O10 -0.00146 0.00099 -0.00022
O11 0.00061 -0.00089 -0.00107
O12 -0.00864 -0.00321 0.00924
O13 -0.00041 0.00044 -0.00017
O14 -0.00017 -0.00115 -0.00070
O15 0.00024 -0.00107 0.00122
O16 -0.00027 -0.00126 0.00049
O17 -0.00582 -0.00384 -0.00169
O18 -0.00020 -0.00090 0.00111
Na1 -0.00005 0.00001 -0.00001
Na2 0.00105 0.00019 0.00050
Na3 0.00066 0.00066 0.00017
Na4 -0.00281 0.00288 -0.00164
Na5 -0.02854 -0.00080 -0.00890
Na6 0.00084 0.00180 -0.00015
Na7 0.00075 -0.00056 -0.00006
K1 0.00020 0.00008 -0.00074
K2 0.00139 -0.00014 -0.00022
K3 -0.00052 -0.00019 0.00292
K4 0.00041 -0.00147 0.00048
K5 -0.00087 0.00131 0.00098
K6 -0.00204 0.00474 0.00349
K7 0.00042 0.00011 -0.00149
Ag1 -0.00066 -0.00092 0.00003
Ag2 -0.00824 -0.00991 0.00442
Ag3 -0.00102 0.00036 -0.00048
Ag4 0.00023 0.00086 0.00286
Ag5 -0.00065 -0.00187 -0.00181
Ag6 0.00250 0.00065 -0.00150
Ag7 0.00184 0.00039 0.00301
Hg1 0.00628 -0.00049 -0.00026
Hg2 0.00034 0.00234 -0.00221
Hg3 -0.00702 0.00924 0.00783
Hg4 0.00106 -0.00102 0.00027
Hg5 0.00010 -0.00114 0.00073
Hg6 0.00078 -0.00074 0.00027
Hg7 0.00045 -0.00059 0.00057
Hg8 -0.00017 0.00022 -0.00065
Tl1 -0.00191 -0.00044 0.00237
Tl2 0.00027 0.00064 0.00021
Tl3 -0.00133 0.00040 0.00371
Tl4 0.00024 0.00094 0.00031
Tl5 -0.02527 0.00045 -0.01125
Tl6 -0.00117 -0.00018 -0.00140
Tl7 -0.00140 -0.00490 -0.00102

O3 moved by 0.00189 0.01488 -0.00001
O1 -0.00245 0.00027 0.00109
O2 -0.00168 0.00245 -0.00083
O3 -0.00687 -0.12953 -0.02508
O4 0.00053 0.00022 -0.00143
O5 -0.00157 0.00019 -0.00104
O6 -0.00122 0.01298 -0.00671
O7 -0.00095 -0.00304 -0.00084
O8 0.00076 0.00091 -0.00158
O9 0.00063 0.00104 -0.00350
O10 -0.00042 0.00035 0.00419
O11 0.00003 -0.00005 -0.00022
O12 -0.00001 -0.00307 -0.00342
O13 0.00209 0.00126 -0.00037
O14 -0.00019 -0.00062 -0.00139
O15 0.00013 0.00716 0.00207
O16 0.00039 -0.00183 0.00046
O17 0.00619 0.00500 0.00213
O18 0.00033 0.00111 -0.00100
Na1 0.00035 -0.00212 -0.00085
Na2 0.00040 -0.00113 0.00129
Na3 0.00014 0.00079 0.00064
Na4 -0.00197 -0.00080 0.00465
Na5 -0.00139 0.00422 -0.00390
Na6 0.00038 0.00194 0.00057
Na7 0.00072 -0.00053 0.00004
K1 0.00052 0.00061 -0.00181
K2 -0.00086 0.00103 -0.00020
K3 -0.00040 0.00061 0.00262
K4 0.00066 -0.00266 0.00048
K5 -0.00039 0.00116 0.00141
K6 -0.00124 0.01568 0.01222
K7 0.00011 -0.00015 -0.00162
Ag1 -0.00027 0.00051 -0.00141
Ag2 0.02018 0.04626 -0.03611
Ag3 0.00030 0.00153 0.00053
Ag4 0.00007 0.00028 0.00290
Ag5 -0.00257 -0.00364 -0.00244
Ag6 0.00230 0.00245 -0.00162
Ag7 0.00146 0.00091 0.00278
Hg1 -0.00056 0.00161 -0.00143
Hg2 0.00028 -0.00068 0.00117
Hg3 -0.01549 0.04828 0.04770
Hg4 0.00117 -0.00132 0.00038
Hg5 -0.00019 -0.00255 -0.00202
Hg6 0.00093 -0.00057 0.00166
Hg7 0.00010 -0.00014 0.00043
Hg8 0.00041 0.00052 0.00053
Tl1 -0.00507 -0.00329 0.00096
Tl2 -0.00016 -0.00051 0.00044
Tl3 -0.00174 0.00238 0.00520
Tl4 -0.00057 0.00157 -0.00117
Tl5 0.00878 0.00120 0.00461
Tl6 -0.00038 -0.00141 -0.00203
Tl7 -0.00175 -0.00681 0.00086

O3 moved by -0.00189 -0.01488 0.00001
O1 0.00271 0.00051 -0.00124
O2 -0.00024 -0.00158 -0.00076
O3 0.00559 0.13063 0.02549
O4 0.00091 -0.00067 0.00357
O5 -0.00152 -0.00286 -0.00171
O6 0.00263 -0.01102 0.00681
O7 0.00032 -0.00017 0.00016
O8 0.00071 -0.00080 0.00038
O9 -0.00026 -0.00314 0.00133
O10 0.00005 0.00302 -0.00159
O11 0.00014 -0.00072 -0.00141
O12 -0.00241 0.00223 0.00603
O13 0.00112 -0.00127 -0.00030
O14 0.00107 0.00087 0.00046
O15 0.00074 -0.00855 -0.00074
O16 -0.00037 -0.00044 0.00077
O17 -0.00698 -0.00437 -0.00210
O18 -0.00173 -0.00265 0.00300
Na1 0.00049 0.00204 0.00061
Na2 0.00090 0.00183 -0.00018
Na3 0.00049 0.00079 -0.00050
Na4 0.00226 0.00173 -0.00454
Na5 -0.00113 -0.00444 -0.00273
Na6 -0.00216 -0.00212 0.00011
Na7 0.00044 -0.00036 -0.00011
K1 -0.00061 -0.00094 0.00179
K2 0.00037 -0.00230 0.00089
K3 -0.00055 0.00206 -0.00053
K4 -0.00030 0.00201 0.00110
K5 -0.00077 0.00167 0.00016
K6 0.00149 -0.01421 -0.01014
K7 0.00031 0.00084 -0.00106
Ag1 -0.00069 -0.00203 0.00051
Ag2 -0.01965 -0.04576 0.03026
Ag3 0.00035 0.00095 -0.00088
Ag4 0.00007 -0.00041 0.00130
Ag5 0.00045 0.00360 0.00149
Ag6 0.00302 -0.00129 -0.00111
Ag7 0.00146 -0.00047 0.00236
Hg1 0.00086 -0.00144 -0.00060
Hg2 0.00134 0.00219 -0.00215
Hg3 0.01888 -0.05466 -0.05190
Hg4 0.00114 -0.00045 -0.00035
Hg5 0.00058 -0.00168 0.00224
Hg6 -0.00062 -0.00013 -0.00049
Hg7 0.00034 -0.00004 -0.00035
Hg8 -0.00154 0.00255 -0.00060
Tl1 -0.00196 0.00459 0.00297
Tl2 0.00025 0.00274 -0.00075
Tl3 -0.00093 0.00019 0.00044
Tl4 0.00094 0.00127 0.00265
Tl5 -0.00809 -0.00065 -0.00452
Tl6 -0.00157 0.00149 0.00023
Tl7 0.00163 0.00179 -0.00381

O3 moved by 0.00200 0.00469 0.01411
O1 -0.00435 0.00087 -0.00324
O2 -0.00113 0.00126 -0.00050
O3 -0.00060 -0.06558 -0.09472
O4 0.00094 -0.00130 0.00598
O5 -0.00160 -0.00079 -0.00326
O6 -0.00106 0.00088 -0.00202
O7 -0.00023 -0.00305 -0.00340
O8 0.00076 -0.00059 0.00022
O9 -0.00041 -0.00205 -0.00029
O10 0.00085 0.00255 0.00432
O11 -0.00008 -0.00041 0.00096
O12 -0.00278 -0.00188 0.00249
O13 0.00279 -0.00040 -0.00081
O14 -0.00026 0.00114 -0.00067
O15 -0.00026 0.00398 0.00233
O16 -0.00136 -0.00114 0.00098
O17 0.00397 0.00349 -0.00045
O18 -0.00069 -0.00142 0.00091
Na1 -0.00003 -0.00100 -0.00033
Na2 0.00044 0.00000 0.00128
Na3 0.00047 0.00097 -0.00036
Na4 -0.00029 -0.00036 0.00516
Na5 0.00544 0.00136 0.00103
Na6 -0.00093 -0.00071 0.00074
Na7 0.00085 -0.00073 -0.00044
K1 0.00094 -0.00032 -0.00198
K2 0.00041 -0.00018 0.00039
K3 -0.00005 0.00200 0.00030
K4 0.00063 -0.00089 0.00180
K5 -0.00087 0.00203 0.00031
K6 -0.00104 0.01489 0.01339
K7 0.00021 0.00052 -0.00199
Ag1 -0.00042 -0.00064 -0.00044
Ag2 -0.00328 -0.00216 -0.00370
Ag3 0.00057 0.00136 0.00067
Ag4 -0.00003 -0.00066 0.00174
Ag5 -0.00289 -0.00396 -0.00439
Ag6 0.00257 0.00132 -0.00074
Ag7 0.00203 0.00065 0.00267
Hg1 -0.00134 0.00114 -0.00081
Hg2 0.00006 0.00196 -0.00147
Hg3 -0.01570 0.05120 0.05627
Hg4 0.00134 -0.00114 0.00163
Hg5 0.00013 -0.00400 -0.00216
Hg6 0.00059 -0.00075 0.00122
Hg7 0.00042 -0.00129 -0.00028
Hg8 0.00027 0.00081 0.00157
Tl1 -0.00179 0.00172 0.00318
Tl2 0.00008 0.00125 -0.00015
Tl3 0.00065 0.00139 0.00387
Tl4 -0.00087 0.00213 0.00269
Tl5 0.01801 -0.00216 0.01676
Tl6 -0.00078 0.00073 -0.00249
Tl7 -0.00029 -0.00201 -0.00376

O3 moved by -0.00200 -0.00469 -0.01411
O1 0.00462 -0.00008 0.00311
O2 -0.00077 -0.00041 -0.00110
O3 -0.00222 0.06646 0.09919
O4 0.00051 0.00084 -0.00381
O5 -0.00149 -0.00189 0.00053
O6 0.00256 0.00088 0.00223
O7 -0.00038 -0.00015 0.00276
O8 0.00072 0.00070 -0.00143
O9 0.00078 -0.00002 -0.00193
O10 -0.00119 0.00084 -0.00169
O11 0.00025 -0.00035 -0.00262
O12 0.00039 0.00108 0.00010
O13 0.00047 0.00039 0.00014
O14 0.00115 -0.00088 -0.00025
O15 0.00113 -0.00532 -0.00101
O16 0.00140 -0.00116 0.00023
O17 -0.00485 -0.00290 0.00043
O18 -0.00072 -0.00012 0.00111
Na1 0.00087 0.00092 0.00009
Na2 0.00088 0.00071 -0.00017
Na3 0.00015 0.00062 0.00051
Na4 0.00043 0.00097 -0.00483
Na5 -0.00761 -0.00159 -0.00767
Na6 -0.00086 0.00053 -0.00006
Na7 0.00030 -0.00017 0.00037
K1 -0.00101 -0.00001 0.00196
K2 -0.00091 -0.00108 0.00031
K3 -0.00091 0.00067 0.00180
K4 -0.00028 0.00024 -0.00022
K5 -0.00028 0.00080 0.00127
K6 0.00132 -0.01341 -0.01165
K7 0.00021 0.00017 -0.00068
Ag1 -0.00056 -0.00084 -0.00050
Ag2 0.00482 0.00539 -0.00477
Ag3 0.00008 0.00112 -0.00102
Ag4 0.00017 0.00053 0.00246
Ag5 0.00080 0.00390 0.00351
Ag6 0.00277 -0.00012 -0.00201
Ag7 0.00087 -0.00022 0.00246
Hg1 0.00165 -0.00098 -0.00122
Hg2 0.00158 -0.00045 0.00050
Hg3 0.01982 -0.05996 -0.06147
Hg4 0.00096 -0.00061 -0.00171
Hg5 0.00026 -0.00025 0.00238
Hg6 -0.00028 0.00005 -0.00005
Hg7 0.00003 0.00110 0.00036
Hg8 -0.00142 0.00228 -0.00165
Tl1 -0.00522 -0.00039 0.00067
Tl2 0.00002 0.00098 -0.00017
Tl3 -0.00331 0.00123 0.00182
Tl4 0.00121 0.00074 -0.00124
Tl5 -0.01792 0.00288 -0.01685
Tl6 -0.00117 -0.00066 0.00069
Tl7 0.00018 -0.00297 0.00078

O4 moved by 0.01500 0.00000 -0.00001
O1 0.00037 0.00007 0.00022
O2 0.00517 -0.00058 -0.00291
O3 -0.00123 -0.00093 0.00093
O4 -0.06037 0.00864 -0.02851
O5 -0.00058 -0.00065 -0.00093
O6 -0.00292 -0.00231 -0.00083
O7 -0.00007 -0.00187 -0.00013
O8 0.00359 0.00004 -0.00085
O9 -0.00075 0.00362 0.00497
O10 0.00083 0.00099 0.00156
O11 -0.00042 -0.00092 -0.00118
O12 -0.00107 -0.00073 0.00134
O13 0.00147 0.00029 0.00003
O14 0.00004 -0.00256 -0.00108
O15 0.00033 0.00001 0.00181
O16 0.00502 -0.00474 0.00898
O17 -0.00005 0.00005 0.00034
O18 0.00644 -0.00188 0.00424
Na1 0.00039 -0.00015 -0.00051
Na2 -0.00022 0.00012 0.00035
Na3 -0.00147 -0.00007 -0.00155
Na4 0.00020 0.00099 -0.00016
Na5 -0.00125 0.00001 -0.00337
Na6 -0.00091 0.00003 0.00026
Na7 0.01699 -0.00856 -0.00136
K1 0.00003 0.00057 -0.00042
K2 -0.00043 -0.00060 -0.00015
K3 0.00896 0.00999 -0.00157
K4 0.00077 -0.00039 0.00103
K5 0.00403 -0.00004 0.00039
K6 0.00038 0.00042 0.00037
K7 -0.00028 0.00028 -0.00112
Ag1 0.00013 -0.00068 -0.00091
Ag2 0.00088 0.00168 -0.00509
Ag3 0.00081 0.00148 0.00130
Ag4 0.00039 0.00041 0.00198
Ag5 -0.00099 -0.00012 -0.00044
Ag6 0.00164 -0.00082 -0.00234
Ag7 -0.00082 0.00127 0.00312
Hg1 -0.00035 0.00016 -0.00107
Hg2 -0.00014 0.00131 0.00018
Hg3 0.00140 -0.00257 -0.00133
Hg4 0.00114 -0.00084 -0.00005
Hg5 -0.00007 -0.00171 0.00045
Hg6 -0.00020 0.00022 0.00021
Hg7 0.00071 -0.00163 0.00031
Hg8 -0.00078 0.00283 0.00115
Tl1 -0.00334 0.00132 0.00023
Tl2 -0.00703 -0.00021 -0.00023
Tl3 0.00573 -0.00055 -0.00098
Tl4 -0.00022 0.00136 0.00057
Tl5 0.00077 0.00056 0.00015
Tl6 -0.00053 -0.00169 -0.00103
Tl7 0.01790 -0.00090 0.02361

O4 moved by -0.01500 0.00000 0.00001
O1 -0.00008 0.00073 -0.00034
O2 -0.00711 0.00148 0.00138
O3 -0.00012 -0.00070 0.00025
O4 0.06337 -0.00929 0.02925
O5 -0.00252 -0.00203 -0.00181
O6 0.00444 0.00418 0.00101
O7 -0.00058 -0.00133 -0.00053
O8 -0.00213 0.00007 -0.00037
O9 0.00115 -0.00570 -0.00716
O10 -0.00122 0.00238 0.00105
O11 0.00059 0.00015 -0.00046
O12 -0.00136 -0.00013 0.00124
O13 0.00177 -0.00031 -0.00070
O14 0.00085 0.00281 0.00015
O15 0.00054 -0.00141 -0.00050
O16 -0.00507 0.00252 -0.00791
O17 -0.00082 0.00055 -0.00032
O18 -0.00776 0.00029 -0.00215
Na1 0.00047 0.00008 0.00027
Na2 0.00154 0.00058 0.00076
Na3 0.00210 0.00166 0.00173
Na4 -0.00009 -0.00046 0.00054
Na5 -0.00111 -0.00019 -0.00323
Na6 -0.00087 -0.00019 0.00043
Na7 -0.01706 0.00873 0.00149
K1 -0.00013 -0.00089 0.00042
K2 -0.00007 -0.00066 0.00083
K3 -0.01026 -0.00790 0.00386
K4 -0.00042 -0.00026 0.00054
K5 -0.00505 0.00266 0.00108
K6 0.00007 0.00001 0.00083
K7 0.00070 0.00041 -0.00155
Ag1 -0.00108 -0.00086 0.00003
Ag2 0.00062 0.00156 -0.00325
Ag3 -0.00014 0.00104 -0.00161
Ag4 -0.00025 -0.00053 0.00222
Ag5 -0.00114 0.00009 -0.00044
Ag6 0.00370 0.00206 -0.00039
Ag7 0.00374 -0.00083 0.00205
Hg1 0.00067 -0.00001 -0.00097
Hg2 0.00176 0.00021 -0.00115
Hg3 0.00095 -0.00239 -0.00061
Hg4 0.00116 -0.00093 0.00006
Hg5 0.00047 -0.00253 -0.00022
Hg6 0.00053 -0.00092 0.00095
Hg7 -0.00026 0.00147 -0.00025
Hg8 -0.00034 0.00022 -0.00123
Tl1 -0.00365 0.00006 0.00365
Tl2 0.00709 0.00244 -0.00009
Tl3 -0.00840 0.00311 0.00712
Tl4 0.00056 0.00150 0.00087
Tl5 -0.00020 -0.00013 -0.00013
Tl6 -0.00142 0.00176 -0.00075
Tl7 -0.01817 -0.00421 -0.02592

O4 moved by 0.00189 0.01488 -0.00001
O1 0.00057 0.00051 -0.00074
O2 -0.00014 -0.00232 -0.00149
O3 -0.00119 -0.00033 -0.00061
O4 0.00250 -0.04086 0.00888
O5 -0.00145 -0.00173 -0.00177
O6 -0.00082 0.00191 -0.00586
O7 -0.00050 -0.00171 -0.00046
O8 0.00222 0.00005 -0.00021
O9 0.00300 0.00151 0.01036
O10 0.00058 0.00127 0.00033
O11 -0.00018 0.00275 -0.00012
O12 -0.00104 0.00031 0.00110
O13 0.00256 -0.00038 0.00006
O14 -0.00081 0.00354 -0.00047
O15 0.00051 -0.00096 0.00187
O16 -0.00174 -0.00232 -0.00049
O17 -0.00065 0.00041 -0.00072
O18 -0.00468 -0.00189 -0.00156
Na1 0.00065 -0.00018 -0.00005
Na2 0.00066 0.00050 0.00096
Na3 -0.00068 0.00154 -0.00137
Na4 0.00041 -0.00025 0.00063
Na5 -0.00117 -0.00011 -0.00295
Na6 -0.00070 -0.00039 0.00012
Na7 -0.00925 0.01082 0.00080
K1 0.00009 -0.00051 0.00048
K2 -0.00010 -0.00059 0.00069
K3 0.00877 0.01521 -0.00287
K4 -0.00002 0.00010 0.00136
K5 -0.00049 0.00359 0.00033
K6 0.00050 -0.00017 0.00117
K7 0.00027 -0.00021 -0.00183
Ag1 -0.00073 -0.00010 -0.00072
Ag2 0.00064 0.00177 -0.00224
Ag3 0.00002 0.00165 -0.00129
Ag4 -0.00005 -0.00136 0.00290
Ag5 -0.00132 0.00029 -0.00071
Ag6 0.00312 0.00122 -0.00088
Ag7 0.00161 0.00033 0.00231
Hg1 -0.00022 -0.00004 -0.00076
Hg2 0.00078 -0.00104 0.00061
Hg3 0.00054 -0.00288 -0.00105
Hg4 0.00109 -0.00098 -0.00017
Hg5 0.00014 -0.00318 0.00099
Hg6 0.00062 -0.00053 0.00054
Hg7 -0.00071 -0.00186 0.00077
Hg8 -0.00044 0.00213 0.00011
Tl1 -0.00409 0.00150 -0.00132
Tl2 0.00069 0.00427 -0.00102
Tl3 -0.00297 0.01064 -0.01366
Tl4 0.00002 0.00128 0.00117
Tl5 -0.00016 -0.00183 0.00081
Tl6 -0.00113 -0.00316 -0.00135
Tl7 0.00488 0.00276 0.00940

O4 moved by -0.00189 -0.01488 0.00001
O1 -0.00029 0.00028 0.00063
O2 -0.00175 0.00321 -0.00012
O3 -0.00015 -0.00130 0.00177
O4 0.00029 0.04147 -0.00678
O5 -0.00163 -0.00096 -0.00098
O6 0.00236 -0.00002 0.00610
O7 -0.00014 -0.00150 -0.00021
O8 -0.00076 0.00009 -0.00101
O9 -0.00265 -0.00355 -0.01263
O10 -0.00095 0.00208 0.00227
O11 0.00034 -0.00350 -0.00153
O12 -0.00139 -0.00115 0.00148
O13 0.00068 0.00037 -0.00073
O14 0.00166 -0.00325 -0.00048
O15 0.00036 -0.00044 -0.00056
O16 0.00178 0.00000 0.00173
O17 -0.00022 0.00020 0.00072
O18 0.00327 0.00039 0.00357
Na1 0.00021 0.00011 -0.00018
Na2 0.00066 0.00020 0.00015
Na3 0.00129 0.00002 0.00152
Na4 -0.00031 0.00078 -0.00025
Na5 -0.00119 -0.00007 -0.00364
Na6 -0.00107 0.00023 0.00056
Na7 0.00991 -0.01151 -0.00080
K1 -0.00018 0.00018 -0.00049
K2 -0.00039 -0.00067 -0.00001
K3 -0.01056 -0.01338 0.00531
K4 0.00036 -0.00076 0.00021
K5 -0.00045 -0.00101 0.00109
K6 -0.00005 0.00059 0.00004
K7 0.00015 0.00090 -0.00084
Ag1 -0.00021 -0.00142 -0.00018
Ag2 0.00085 0.00146 -0.00608
Ag3 0.00066 0.00086 0.00096
Ag4 0.00019 0.00123 0.00131
Ag5 -0.00083 -0.00031 -0.00016
Ag6 0.00222 0.00002 -0.00186
Ag7 0.00128 0.00013 0.00285
Hg1 0.00053 0.00020 -0.00127
Hg2 0.00086 0.00255 -0.00159
Hg3 0.00179 -0.00210 -0.00090
Hg4 0.00121 -0.00078 0.00017
Hg5 0.00024 -0.00106 -0.00073
Hg6 -0.00029 -0.00017 0.00063
Hg7 0.00114 0.00170 -0.00068
Hg8 -0.00069 0.00095 -0.00016
Tl1 -0.00289 -0.00013 0.00518
Tl2 -0.00057 -0.00206 0.00072
Tl3 0.00029 -0.00825 0.01958
Tl4 0.00032 0.00157 0.00027
Tl5 0.00073 0.00226 -0.00080
Tl6 -0.00081 0.00322 -0.00042
Tl7 -0.00523 -0.00791 -0.01278

O4 moved by 0.00200 0.00469 0.01411
O1 0.00042 -0.00020 0.00172
O2 -0.00322 0.00105 -0.00100
O3 -0.00110 -0.00302 0.00592
O4 -0.03288 -0.00161 -0.13861
O5 0.00140 0.00165 0.00307
O6 -0.00377 -0.00840 0.00392
O7 0.00006 -0.00175 0.00182
O8 0.00160 0.00034 -0.00273
O9 0.00476 0.01131 0.01247
O10 -0.00102 -0.00025 0.00167
O11 -0.00049 0.00149 -0.00103
O12 -0.00087 -0.00025 0.00119
O13 0.00188 0.00055 0.00055
O14 0.00017 0.00222 -0.00222
O15 0.00011 0.00336 0.00279
O16 0.01176 -0.00653 0.00121
O17 0.00060 -0.00061 0.00127
O18 0.00782 -0.00437 -0.00384
Na1 0.00032 -0.00026 -0.00215
Na2 -0.00196 0.00096 -0.00007
Na3 -0.00166 -0.00016 -0.00006
Na4 -0.00039 0.00229 0.00000
Na5 -0.00080 0.00007 -0.00421
Na6 -0.00057 -0.00011 0.00012
Na7 -0.00297 0.00362 0.00460
K1 -0.00049 0.00193 0.00035
K2 -0.00186 -0.00033 -0.00168
K3 0.00174 0.00386 0.00381
K4 0.00106 -0.00090 -0.00077
K5 -0.00050 0.00274 0.00415
K6 0.00025 0.00170 -0.00096
K7 0.00008 -0.00021 -0.00130
Ag1 0.00313 -0.00288 0.00173
Ag2 0.00150 0.00146 -0.01291
Ag3 -0.00038 0.00083 0.00078
Ag4 -0.00033 -0.00047 0.00320
Ag5 -0.00107 -0.00048 0.00091
Ag6 -0.00025 -0.00598 -0.00571
Ag7 -0.00130 0.00143 0.00341
Hg1 -0.00042 0.00027 -0.00127
Hg2 0.00017 0.00106 0.00070
Hg3 0.00254 -0.00284 -0.00278
Hg4 0.00132 -0.00075 0.00056
Hg5 0.00021 -0.00126 0.00088
Hg6 0.00025 0.00027 -0.00012
Hg7 -0.00049 0.00047 0.00170
Hg8 -0.00067 0.00066 -0.00094
Tl1 -0.00325 0.00204 -0.00050
Tl2 -0.00237 -0.00064 0.00360
Tl3 -0.00196 -0.00721 0.06034
Tl4 -0.00062 0.00054 -0.00216
Tl5 0.00080 0.00329 -0.00114
Tl6 -0.00102 -0.00519 -0.00058
Tl7 0.02473 0.00523 0.06028

O4 moved by -0.00200 -0.00469 -0.01411
O1 -0.00014 0.00100 -0.00185
O2 0.00133 -0.00021 -0.00066
O3 -0.00025 0.00138 -0.00481
O4 0.03262 0.00097 0.14156
O5 -0.00446 -0.00432 -0.00580
O6 0.00521 0.01012 -0.00370
O7 -0.00071 -0.00147 -0.00248
O8 -0.00010 -0.00020 0.00152
O9 -0.00452 -0.01381 -0.01479
O10 0.00065 0.00367 0.00095
O11 0.00066 -0.00226 -0.00060
O12 -0.00152 -0.00056 0.00136
O13 0.00135 -0.00055 -0.00122
O14 0.00069 -0.00203 0.00125
O15 0.00076 -0.00479 -0.00148
O16 -0.01198 0.00434 0.00007
O17 -0.00145 0.00121 -0.00125
O18 -0.00917 0.00278 0.00576
Na1 0.00052 0.00020 0.00189
Na2 0.00325 -0.00026 0.00119
Na3 0.00229 0.00174 0.00018
Na4 0.00049 -0.00176 0.00040
Na5 -0.00157 -0.00025 -0.00239
Na6 -0.00119 -0.00005 0.00056
Na7 0.00413 -0.00452 -0.00472
K1 0.00039 -0.00226 -0.00038
K2 0.00139 -0.00093 0.00238
K3 -0.00267 -0.00115 -0.00168
K4 -0.00070 0.00025 0.00236
K5 -0.00052 -0.00011 -0.00269
K6 0.00019 -0.00128 0.00216
K7 0.00035 0.00090 -0.00138
Ag1 -0.00405 0.00137 -0.00271
Ag2 -0.00007 0.00182 0.00472
Ag3 0.00106 0.00179 -0.00105
Ag4 0.00046 0.00035 0.00100
Ag5 -0.00108 0.00048 -0.00176
Ag6 0.00560 0.00720 0.00302
Ag7 0.00423 -0.00099 0.00173
Hg1 0.00074 -0.00011 -0.00076
Hg2 0.00145 0.00040 -0.00164
Hg3 -0.00019 -0.00212 0.00084
Hg4 0.00099 -0.00101 -0.00054
Hg5 0.00020 -0.00298 -0.00067
Hg6 0.00007 -0.00097 0.00128
Hg7 0.00098 -0.00054 -0.00166
Hg8 -0.00046 0.00244 0.00090
Tl1 -0.00370 -0.00064 0.00436
Tl2 0.00249 0.00288 -0.00389
Tl3 -0.00122 0.01094 -0.06041
Tl4 0.00096 0.00231 0.00361
Tl5 -0.00021 -0.00286 0.00118
Tl6 -0.00095 0.00533 -0.00123
Tl7 -0.02262 -0.01086 -0.05805

O5 moved by 0.01500 0.00000 -0.00001
O1 0.00067 -0.00008 -0.00038
O2 -0.00103 -0.00500 -0.01001
O3 -0.00105 -0.00079 0.00058
O4 0.00169 -0.00026 0.00404
O5 -0.08855 -0.03329 -0.01506
O6 0.00169 0.00145 -0.00070
O7 0.00037 0.00744 0.00214
O8 0.00055 -0.00038 -0.00031
O9 0.00085 -0.00059 -0.00199
O10 -0.00054 0.00383 0.00235
O11 -0.00080 0.00062 -0.00144
O12 -0.00212 -0.00063 0.00069
O13 0.01452 0.00501 0.00326
O14 0.00356 0.00022 -0.00030
O15 0.00310 -0.00048 0.00007
O16 0.00006 -0.00094 0.00101
O17 -0.00284 0.00296 -0.00016
O18 -0.00194 -0.00089 0.00168
Na1 0.01906 0.01591 -0.01430
Na2 0.00416 0.00073 0.00085
Na3 -0.00025 0.00090 -0.00014
Na4 0.00018 0.00016 0.00023
Na5 -0.00030 -0.00084 -0.00301
Na6 -0.00197 -0.00113 0.00098
Na7 -0.00078 -0.00049 0.00102
K1 -0.00027 -0.00024 -0.00019
K2 -0.00125 -0.00077 0.00016
K3 -0.00113 0.00170 0.00139
K4 -0.00474 0.00170 0.00132
K5 -0.00013 0.00159 0.00081
K6 -0.00019 -0.00022 0.00056
K7 -0.00002 0.00109 -0.00390
Ag1 0.00119 -0.00358 -0.00132
Ag2 0.00264 0.00082 -0.00393
Ag3 -0.00046 0.00237 -0.00302
Ag4 0.00016 -0.00001 0.00199
Ag5 -0.00036 -0.00049 -0.00075
Ag6 0.03820 -0.01247 0.02205
Ag7 0.00148 -0.00004 0.00246
Hg1 0.00111 0.00041 -0.00113
Hg2 0.00086 0.00118 -0.00079
Hg3 0.00253 -0.00211 0.00014
Hg4 0.00112 -0.00104 0.00007
Hg5 0.00089 -0.00339 -0.00059
Hg6 0.00040 -0.00053 0.00103
Hg7 0.00039 -0.00015 -0.00034
Hg8 0.00493 0.00327 -0.00658
Tl1 -0.00807 -0.00180 0.00362
Tl2 0.00325 0.00205 0.00114
Tl3 -0.00206 0.00212 0.00192
Tl4 0.01145 0.02019 0.01469
Tl5 -0.00008 0.00052 0.00036
Tl6 -0.00122 -0.00015 -0.00010
Tl7 0.00104 -0.00545 -0.00216

O5 moved by -0.01500 0.00000 0.00001
O1 -0.00041 0.00087 0.00026
O2 -0.00093 0.00583 0.00837
O3 -0.00031 -0.00083 0.00059
O4 -0.00025 -0.00019 -0.00193
O5 0.08831 0.02897 0.01329
O6 -0.00018 0.00040 0.00089
O7 -0.00103 -0.01055 -0.00276
O8 0.00091 0.00051 -0.00090
O9 -0.00048 -0.00152 -0.00018
O10 0.00017 -0.00048 0.00024
O11 0.00100 -0.00138 -0.00022
O12 -0.00029 -0.00020 0.00188
O13 -0.01122 -0.00493 -0.00383
O14 -0.00271 0.00003 -0.00065
O15 -0.00223 -0.00093 0.00126
O16 -0.00005 -0.00134 0.00021
O17 0.00199 -0.00230 0.00018
O18 0.00057 -0.00064 0.00033
Na1 -0.01876 -0.01686 0.01486
Na2 -0.00286 0.00014 0.00039
Na3 0.00090 0.00067 0.00029
Na4 -0.00009 0.00037 0.00015
Na5 -0.00207 0.00066 -0.00359
Na6 0.00021 0.00097 -0.00030
Na7 0.00194 -0.00041 -0.00110
K1 0.00018 -0.00009 0.00019
K2 0.00079 -0.00048 0.00052
K3 0.00018 0.00096 0.00072
K4 0.00509 -0.00233 0.00027
K5 -0.00103 0.00125 0.00078
K6 0.00062 0.00065 0.00064
K7 0.00047 -0.00040 0.00123
Ag1 -0.00217 0.00210 0.00044
Ag2 -0.00116 0.00241 -0.00438
Ag3 0.00113 0.00017 0.00267
Ag4 -0.00002 -0.00013 0.00221
Ag5 -0.00178 0.00047 -0.00009
Ag6 -0.03542 0.01520 -0.02671
Ag7 0.00143 0.00048 0.00270
Hg1 -0.00075 -0.00026 -0.00089
Hg2 0.00077 0.00032 -0.00017
Hg3 -0.00019 -0.00286 -0.00209
Hg4 0.00119 -0.00073 -0.00005
Hg5 -0.00050 -0.00085 0.00084
Hg6 -0.00007 -0.00018 0.00014
Hg7 0.00004 -0.00002 0.00042
Hg8 -0.00582 0.00005 0.00609
Tl1 0.00108 0.00322 0.00029
Tl2 -0.00316 0.00017 -0.00144
Tl3 -0.00059 0.00044 0.00372
Tl4 -0.01115 -0.01701 -0.01294
Tl5 0.00066 -0.00009 -0.00033
Tl6 -0.00074 0.00024 -0.00170
Tl7 -0.00119 0.00044 -0.00079

O5 moved by 0.00189 0.01488 -0.00001
O1 -0.00289 0.00212 -0.00026
O2 -0.00256 -0.00487 0.00179
O3 -0.00101 0.00074 0.00068
O4 0.00153 -0.00070 0.00466
O5 -0.04404 -0.14376 -0.03347
O6 0.00083 0.00160 0.00091
O7 0.00285 0.00574 -0.00136
O8 0.00067 -0.00050 -0.00013
O9 0.00058 -0.00210 -0.00068
O10 0.00032 0.00696 0.00044
O11 0.00075 0.00210 -0.00463
O12 -0.00105 0.00090 0.00194
O13 0.00567 -0.00554 -0.00162
O14 0.00139 0.00067 -0.00113
O15 0.00330 -0.00265 -0.00112
O16 -0.00093 -0.00055 0.00145
O17 0.00034 0.01289 -0.00146
O18 0.00006 -0.00113 0.00422
Na1 0.01455 0.01822 -0.01313
Na2 0.00083 0.02092 0.01331
Na3 -0.00097 0.00145 -0.00115
Na4 -0.00084 -0.00076 -0.00103
Na5 -0.00102 -0.00280 -0.00292
Na6 -0.00135 -0.00086 0.00087
Na7 0.00015 -0.00016 0.00011
K1 0.00003 -0.00097 0.00069
K2 -0.00121 -0.00226 0.00069
K3 -0.00048 0.00129 0.00065
K4 0.00388 -0.00019 0.00021
K5 -0.00039 0.00195 0.00060
K6 -0.00069 -0.00086 0.00101
K7 0.00195 0.00123 0.00175
Ag1 0.00169 -0.00553 -0.00167
Ag2 0.00067 0.00196 -0.00345
Ag3 0.00030 0.00141 -0.00014
Ag4 0.00010 -0.00043 0.00217
Ag5 -0.00098 0.00023 -0.00096
Ag6 -0.01731 0.01326 -0.01286
Ag7 0.00213 -0.00017 0.00270
Hg1 0.00605 -0.00331 0.00086
Hg2 0.00112 0.00053 -0.00097
Hg3 0.00158 -0.00203 -0.00183
Hg4 0.00104 -0.00067 0.00038
Hg5 0.00145 -0.00493 0.00141
Hg6 0.00007 -0.00041 0.00049
Hg7 0.00027 -0.00040 -0.00072
Hg8 0.00845 0.01257 -0.00910
Tl1 -0.00639 0.00323 0.00203
Tl2 0.00067 0.00224 -0.00219
Tl3 -0.00134 0.00281 0.00146
Tl4 0.02118 0.07360 0.05317
Tl5 0.00084 -0.00075 -0.00092
Tl6 -0.00201 0.00064 0.00052
Tl7 0.00015 -0.00195 -0.00226

O5 moved by -0.00189 -0.01488 0.00001
O1 0.00321 -0.00133 0.00014
O2 0.00065 0.00577 -0.00336
O3 -0.00035 -0.00239 0.00048
O4 -0.00008 0.00025 -0.00251
O5 0.04015 0.13998 0.02823
O6 0.00067 0.00027 -0.00073
O7 -0.00329 -0.00870 0.00060
O8 0.00080 0.00063 -0.00107
O9 -0.00022 0.00001 -0.00153
O10 -0.00070 -0.00359 0.00219
O11 -0.00059 -0.00285 0.00301
O12 -0.00137 -0.00174 0.00061
O13 -0.00236 0.00549 0.00092
O14 -0.00051 -0.00044 0.00021
O15 -0.00243 0.00125 0.00244
O16 0.00095 -0.00173 -0.00023
O17 -0.00125 -0.01246 0.00149
O18 -0.00146 -0.00041 -0.00226
Na1 -0.01476 -0.01898 0.01385
Na2 0.00047 -0.02151 -0.01360
Na3 0.00158 0.00013 0.00128
Na4 0.00095 0.00130 0.00143
Na5 -0.00133 0.00263 -0.00368
Na6 -0.00042 0.00071 -0.00018
Na7 0.00100 -0.00074 -0.00019
K1 -0.00012 0.00064 -0.00070
K2 0.00073 0.00102 0.00000
K3 -0.00047 0.00136 0.00146
K4 -0.00352 -0.00049 0.00136
K5 -0.00077 0.00089 0.00098
K6 0.00115 0.00129 0.00019
K7 -0.00152 -0.00054 -0.00442
Ag1 -0.00260 0.00402 0.00080
Ag2 0.00081 0.00130 -0.00485
Ag3 0.00036 0.00110 -0.00022
Ag4 0.00004 0.00030 0.00204
Ag5 -0.00117 -0.00025 0.00008
Ag6 0.02243 -0.01224 0.01006
Ag7 0.00078 0.00061 0.00245
Hg1 -0.00580 0.00351 -0.00291
Hg2 0.00050 0.00097 0.00001
Hg3 0.00079 -0.00291 -0.00011
Hg4 0.00127 -0.00110 -0.00036
Hg5 -0.00104 0.00068 -0.00121
Hg6 0.00025 -0.00030 0.00068
Hg7 0.00016 0.00023 0.00079
Hg8 -0.00937 -0.00944 0.00880
Tl1 -0.00060 -0.00188 0.00186
Tl2 -0.00060 -0.00002 0.00190
Tl3 -0.00131 -0.00021 0.00418
Tl4 -0.01922 -0.06763 -0.04840
Tl5 -0.00028 0.00118 0.00095
Tl6 0.00006 -0.00056 -0.00231
Tl7 -0.00025 -0.00309 -0.00066

O5 moved by 0.00200 0.00469 0.01411
O1 -0.00008 0.00078 -0.00087
O2 -0.00355 0.00248 0.00902
O3 -0.00112 0.00005 -0.00136
O4 0.00148 -0.00080 0.00700
O5 -0.03738 -0.07809 -0.11012
O6 0.00103 0.00238 -0.00041
O7 0.00102 -0.00614 -0.01096
O8 0.00073 0.00043 0.00120
O9 0.00055 -0.00133 -0.00029
O10 0.00021 0.00828 0.00294
O11 -0.00189 -0.00116 0.00186
O12 -0.00149 -0.00050 0.00132
O13 0.01076 -0.00197 -0.00031
O14 0.00039 -0.00279 0.00289
O15 0.00049 -0.00175 0.00057
O16 -0.00135 -0.00035 0.00250
O17 -0.00076 0.00480 -0.00307
O18 0.00009 -0.00052 0.00388
Na1 -0.00656 -0.00682 0.00936
Na2 0.00104 0.02337 0.02175
Na3 -0.00106 0.00137 -0.00195
Na4 -0.00032 -0.00044 0.00015
Na5 -0.00102 -0.00149 -0.00163
Na6 -0.00080 0.00127 0.00063
Na7 0.00087 -0.00047 -0.00202
K1 -0.00036 -0.00071 -0.00028
K2 -0.00190 -0.00213 0.00140
K3 -0.00023 0.00085 0.00036
K4 0.00106 -0.00032 0.00290
K5 -0.00037 0.00143 -0.00057
K6 0.00020 0.00002 0.00105
K7 -0.00121 0.00177 -0.00405
Ag1 0.00294 -0.00726 -0.00324
Ag2 0.00137 0.00079 -0.00321
Ag3 0.00099 0.00151 -0.00167
Ag4 0.00037 0.00062 0.00148
Ag5 -0.00130 -0.00030 -0.00077
Ag6 0.01953 -0.00390 0.01360
Ag7 0.00228 -0.00017 0.00182
Hg1 0.00185 -0.00092 -0.00001
Hg2 0.00106 0.00063 -0.00095
Hg3 0.00194 -0.00176 0.00067
Hg4 0.00123 -0.00100 -0.00038
Hg5 0.00172 -0.00259 -0.00075
Hg6 -0.00015 -0.00037 0.00063
Hg7 0.00044 -0.00118 -0.00092
Hg8 -0.00135 0.00547 0.00523
Tl1 -0.00733 0.00158 0.00363
Tl2 -0.00134 0.00137 -0.00428
Tl3 -0.00133 0.00293 0.00040
Tl4 0.01739 0.06689 0.05984
Tl5 0.00038 -0.00027 0.00049
Tl6 0.00003 0.00073 -0.00175
Tl7 0.00081 -0.00426 -0.00274

O5 moved by -0.00200 -0.00469 -0.01411
O1 0.00035 0.00002 0.00074
O2 0.00173 -0.00163 -0.01068
O3 -0.00024 -0.00165 0.00252
O4 -0.00004 0.00036 -0.00487
O5 0.03253 0.07247 0.10650
O6 0.00047 -0.00053 0.00061
O7 -0.00167 0.00287 0.01020
O8 0.00074 -0.00031 -0.00241
O9 -0.00019 -0.00076 -0.00191
O10 -0.00057 -0.00486 -0.00035
O11 0.00204 0.00040 -0.00350
O12 -0.00093 -0.00034 0.00125
O13 -0.00735 0.00196 -0.00035
O14 0.00046 0.00304 -0.00383
O15 0.00040 0.00033 0.00073
O16 0.00138 -0.00193 -0.00128
O17 -0.00010 -0.00413 0.00310
O18 -0.00150 -0.00102 -0.00191
Na1 0.00743 0.00676 -0.00976
Na2 0.00029 -0.02472 -0.02217
Na3 0.00168 0.00022 0.00209
Na4 0.00042 0.00098 0.00023
Na5 -0.00135 0.00130 -0.00495
Na6 -0.00097 -0.00142 0.00004
Na7 0.00029 -0.00043 0.00194
K1 0.00026 0.00038 0.00028
K2 0.00141 0.00087 -0.00071
K3 -0.00072 0.00181 0.00176
K4 -0.00068 -0.00035 -0.00134
K5 -0.00079 0.00141 0.00215
K6 0.00024 0.00040 0.00016
K7 0.00163 -0.00107 0.00138
Ag1 -0.00384 0.00577 0.00234
Ag2 0.00014 0.00244 -0.00510
Ag3 -0.00035 0.00103 0.00131
Ag4 -0.00024 -0.00075 0.00273
Ag5 -0.00085 0.00029 -0.00010
Ag6 -0.01487 0.00556 -0.01644
Ag7 0.00063 0.00060 0.00333
Hg1 -0.00150 0.00105 -0.00201
Hg2 0.00057 0.00088 -0.00001
Hg3 0.00041 -0.00320 -0.00261
Hg4 0.00108 -0.00077 0.00040
Hg5 -0.00130 -0.00167 0.00099
Hg6 0.00048 -0.00034 0.00054
Hg7 -0.00001 0.00100 0.00099
Hg8 0.00042 -0.00224 -0.00549
Tl1 0.00034 -0.00021 0.00025
Tl2 0.00143 0.00086 0.00401
Tl3 -0.00131 -0.00034 0.00526
Tl4 -0.01518 -0.05964 -0.05537
Tl5 0.00020 0.00070 -0.00046
Tl6 -0.00197 -0.00064 -0.00002
Tl7 -0.00094 -0.00077 -0.00021

O6 moved by 0.01500 0.00000 -0.00001
O1 0.00391 0.00105 -0.00488
O2 0.00296 -0.00256 0.00087
O3 -0.00799 -0.00179 0.00003
O4 -0.00295 -0.00137 -0.00280
O5 -0.00061 -0.00138 -0.00119
O6 -0.07976 -0.01734 0.01194
O7 0.00083 -0.00108 -0.00033
O8 0.00300 -0.00061 -0.00158
O9 -0.00041 -0.00163 -0.00018
O10 0.00058 0.00177 0.00055
O11 -0.00005 -0.00033 -0.00099
O12 0.00146 -0.00137 0.00136
O13 0.00153 -0.00126 -0.00147
O14 0.00100 0.00224 0.00092
O15 -0.00111 -0.00035 0.00052
O16 0.00002 -0.00106 0.00005
O17 0.00533 -0.00058 0.00248
O18 0.01082 0.00609 -0.00602
Na1 -0.00009 -0.00038 -0.00078
Na2 -0.00191 -0.00011 -0.00008
Na3 0.00003 0.00096 -0.00015
Na4 0.02372 -0.00893 0.00005
Na5 -0.00204 0.00032 -0.00373
Na6 -0.00330 -0.00100 -0.00056
Na7 0.00092 0.00004 -0.00032
K1 0.00011 -0.00032 0.00046
K2 -0.00078 -0.00127 0.00167
K3 0.00471 0.00098 0.00396
K4 0.00713 -0.00375 -0.00222
K5 -0.00039 0.00156 0.00206
K6 0.00338 0.00091 -0.00066
K7 -0.00007 0.00042 -0.00065
Ag1 -0.00059 -0.00082 -0.00035
Ag2 0.00070 0.00142 -0.00382
Ag3 0.00051 -0.00288 0.00004
Ag4 0.00009 -0.00038 0.00123
Ag5 -0.00130 -0.00034 -0.00018
Ag6 0.00176 0.00014 -0.00264
Ag7 0.00130 0.00001 0.00312
Hg1 -0.00570 0.00106 -0.00093
Hg2 -0.00074 0.00174 0.00034
Hg3 0.00264 -0.00269 -0.00238
Hg4 0.00117 -0.00062 0.00002
Hg5 0.00003 -0.00193 0.00039
Hg6 -0.00041 0.00009 0.00014
Hg7 0.00028 -0.00030 0.00003
Hg8 -0.00080 0.00244 0.00039
Tl1 -0.00252 0.00137 0.00192
Tl2 -0.00428 -0.00085 0.00166
Tl3 -0.00062 0.00166 0.00377
Tl4 -0.00041 0.00145 0.00087
Tl5 0.02330 0.02048 0.00128
Tl6 -0.00097 -0.00006 -0.00079
Tl7 0.01656 0.01113 -0.00245

O6 moved by -0.01500 0.00000 0.00001
O1 -0.00361 -0.00030 0.00478
O2 -0.00489 0.00347 -0.00247
O3 0.00664 0.00023 0.00113
O4 0.00441 0.00090 0.00496
O5 -0.00248 -0.00130 -0.00155
O6 0.07948 0.01996 -0.01154
O7 -0.00147 -0.00213 -0.00034
O8 -0.00152 0.00072 0.00035
O9 0.00078 -0.00047 -0.00203
O10 -0.00096 0.00161 0.00206
O11 0.00021 -0.00043 -0.00064
O12 -0.00387 0.00052 0.00121
O13 0.00171 0.00126 0.00081
O14 -0.00014 -0.00200 -0.00187
O15 0.00198 -0.00107 0.00077
O16 0.00000 -0.00122 0.00117
O17 -0.00617 0.00118 -0.00244
O18 -0.01200 -0.00755 0.00786
Na1 0.00095 0.00031 0.00053
Na2 0.00322 0.00079 0.00119
Na3 0.00060 0.00062 0.00030
Na4 -0.02172 0.00840 0.00037
Na5 -0.00031 -0.00050 -0.00287
Na6 0.00152 0.00082 0.00124
Na7 0.00023 -0.00094 0.00025
K1 -0.00020 -0.00001 -0.00047
K2 0.00029 0.00001 -0.00099
K3 -0.00583 0.00170 -0.00215
K4 -0.00696 0.00337 0.00404
K5 -0.00076 0.00128 -0.00048
K6 -0.00292 -0.00049 0.00190
K7 0.00050 0.00028 -0.00203
Ag1 -0.00037 -0.00071 -0.00054
Ag2 0.00078 0.00182 -0.00449
Ag3 0.00017 0.00540 -0.00035
Ag4 0.00005 0.00026 0.00298
Ag5 -0.00084 0.00032 -0.00069
Ag6 0.00359 0.00111 -0.00009
Ag7 0.00160 0.00043 0.00204
Hg1 0.00602 -0.00090 -0.00111
Hg2 0.00236 -0.00022 -0.00130
Hg3 -0.00028 -0.00228 0.00043
Hg4 0.00113 -0.00114 0.00001
Hg5 0.00037 -0.00232 -0.00016
Hg6 0.00074 -0.00080 0.00103
Hg7 0.00016 0.00013 0.00003
Hg8 -0.00032 0.00062 -0.00046
Tl1 -0.00447 0.00000 0.00196
Tl2 0.00435 0.00306 -0.00193
Tl3 -0.00203 0.00094 0.00188
Tl4 0.00076 0.00141 0.00057
Tl5 -0.02291 -0.02084 -0.00113
Tl6 -0.00099 0.00014 -0.00099
Tl7 -0.01657 -0.01543 -0.00074

O6 moved by 0.00189 0.01488 -0.00001
O1 0.00440 -0.00352 -0.00841
O2 -0.00248 0.00138 -0.00111
O3 -0.01050 0.01217 -0.00256
O4 -0.00299 0.00099 -0.00925
O5 -0.00091 -0.00076 -0.00009
O6 -0.02775 -0.10371 0.01715
O7 0.00186 0.00104 0.00025
O8 0.00123 -0.00158 -0.00104
O9 0.00014 -0.00199 -0.00104
O10 0.00089 0.00239 -0.00023
O11 0.00004 -0.00088 -0.00026
O12 0.00187 0.00100 0.00368
O13 0.00128 0.00107 0.00031
O14 0.00158 0.00514 0.00192
O15 0.00103 -0.00148 0.00286
O16 -0.00075 -0.00026 -0.00055
O17 0.00154 -0.00119 0.00018
O18 0.00584 -0.00392 -0.00162
Na1 -0.00002 0.00076 -0.00055
Na2 -0.00007 0.00171 -0.00058
Na3 0.00040 0.00079 0.00027
Na4 -0.00566 0.00711 -0.00093
Na5 -0.00137 -0.00110 -0.00297
Na6 -0.00612 -0.00344 -0.00147
Na7 0.00128 -0.00129 0.00037
K1 -0.00004 -0.00050 0.00112
K2 -0.00135 -0.00239 0.00322
K3 0.00058 0.00475 0.00087
K4 -0.00440 0.00663 0.00474
K5 -0.00056 0.00239 0.00107
K6 0.00156 0.00415 0.00267
K7 0.00032 0.00075 -0.00115
Ag1 -0.00091 -0.00102 -0.00027
Ag2 0.00028 -0.00053 -0.00219
Ag3 0.00061 -0.00685 0.00021
Ag4 -0.00020 -0.00098 0.00020
Ag5 -0.00224 -0.00142 0.00070
Ag6 0.00053 -0.00179 -0.00460
Ag7 0.00133 -0.00020 0.00320
Hg1 -0.00510 0.00103 -0.00142
Hg2 0.00079 0.00341 -0.00192
Hg3 0.00532 -0.00552 -0.00532
Hg4 0.00083 0.00057 -0.00041
Hg5 0.00027 -0.00216 0.00108
Hg6 -0.00083 0.00039 -0.00062
Hg7 0.00047 -0.00067 0.00004
Hg8 -0.00078 -0.00016 -0.00093
Tl1 -0.00359 0.00087 0.00107
Tl2 -0.00191 0.00103 0.00212
Tl3 0.00005 0.00165 0.00670
Tl4 0.00019 0.00063 0.00037
Tl5 0.02790 0.04236 0.00285
Tl6 -0.00134 0.00100 -0.00155
Tl7 0.01742 0.04215 -0.00620

O6 moved by -0.00189 -0.01488 0.00001
O1 -0.00410 0.00442 0.00831
O2 0.00058 -0.00057 -0.00048
O3 0.00919 -0.01384 0.00380
O4 0.00438 -0.00147 0.01126
O5 -0.00218 -0.00194 -0.00266
O6 0.02945 0.10605 -0.01638
O7 -0.00252 -0.00428 -0.00091
O8 0.00028 0.00171 -0.00018
O9 0.00022 -0.00011 -0.00114
O10 -0.00126 0.00100 0.00282
O11 0.00012 0.00012 -0.00138
O12 -0.00431 -0.00180 -0.00111
O13 0.00197 -0.00111 -0.00098
O14 -0.00073 -0.00492 -0.00289
O15 -0.00017 0.00001 -0.00160
O16 0.00076 -0.00203 0.00177
O17 -0.00249 0.00181 -0.00020
O18 -0.00721 0.00224 0.00363
Na1 0.00089 -0.00081 0.00033
Na2 0.00139 -0.00100 0.00168
Na3 0.00021 0.00079 -0.00014
Na4 0.00602 -0.00661 0.00131
Na5 -0.00099 0.00090 -0.00363
Na6 0.00437 0.00328 0.00217
Na7 -0.00013 0.00041 -0.00045
K1 -0.00006 0.00016 -0.00112
K2 0.00087 0.00113 -0.00256
K3 -0.00155 -0.00209 0.00122
K4 0.00450 -0.00709 -0.00290
K5 -0.00058 0.00045 0.00047
K6 -0.00108 -0.00378 -0.00137
K7 0.00010 -0.00006 -0.00152
Ag1 -0.00005 -0.00050 -0.00063
Ag2 0.00120 0.00379 -0.00612
Ag3 0.00008 0.00940 -0.00054
Ag4 0.00034 0.00085 0.00405
Ag5 0.00003 0.00136 -0.00153
Ag6 0.00486 0.00307 0.00185
Ag7 0.00158 0.00065 0.00196
Hg1 0.00542 -0.00089 -0.00060
Hg2 0.00086 -0.00194 0.00097
Hg3 -0.00293 0.00059 0.00336
Hg4 0.00148 -0.00236 0.00044
Hg5 0.00014 -0.00209 -0.00083
Hg6 0.00115 -0.00110 0.00178
Hg7 -0.00003 0.00051 0.00003
Hg8 -0.00034 0.00327 0.00088
Tl1 -0.00339 0.00053 0.00278
Tl2 0.00199 0.00123 -0.00243
Tl3 -0.00268 0.00097 -0.00104
Tl4 0.00015 0.00224 0.00108
Tl5 -0.02967 -0.04641 -0.00219
Tl6 -0.00061 -0.00093 -0.00022
Tl7 -0.01552 -0.04321 0.00179

O6 moved by 0.00200 0.00469 0.01411
O1 -0.00259 -0.00570 -0.00102
O2 -0.00087 -0.00107 -0.00282
O3 -0.00340 -0.00334 -0.00059
O4 -0.00163 -0.00548 0.00327
O5 -0.00200 -0.00028 -0.00165
O6 -0.00413 -0.01959 -0.03636
O7 0.00002 -0.00127 -0.00044
O8 0.00260 0.00053 0.00003
O9 0.00011 -0.00005 0.00138
O10 -0.00047 0.00114 0.00221
O11 0.00013 -0.00027 0.00049
O12 -0.00042 0.00002 0.00065
O13 0.00120 0.00171 0.00094
O14 0.00035 0.00064 -0.00029
O15 0.00125 0.00304 0.00675
O16 0.00014 -0.00158 0.00111
O17 0.00268 -0.00011 0.00044
O18 -0.00400 -0.00317 0.00056
Na1 -0.00063 -0.00103 -0.00102
Na2 0.00043 0.00011 0.00149
Na3 0.00002 0.00091 -0.00096
Na4 -0.00017 0.00180 0.00439
Na5 -0.00149 0.00056 -0.00307
Na6 -0.00173 -0.00059 -0.00009
Na7 0.00049 0.00033 0.00012
K1 0.00027 0.00041 -0.00084
K2 -0.00059 -0.00067 0.00093
K3 0.00311 0.00125 0.00892
K4 -0.00445 0.00467 0.00815
K5 0.00058 0.00157 -0.00146
K6 -0.00079 0.00317 -0.00041
K7 0.00047 0.00010 -0.00218
Ag1 -0.00025 -0.00075 -0.00039
Ag2 0.00058 0.00156 -0.00460
Ag3 0.00038 -0.00016 0.00007
Ag4 -0.00016 0.00002 0.00188
Ag5 -0.00141 -0.00006 -0.00008
Ag6 0.00298 0.00045 -0.00143
Ag7 0.00127 0.00029 0.00220
Hg1 0.00030 0.00022 -0.00107
Hg2 0.00083 -0.00002 0.00029
Hg3 0.00190 -0.00241 -0.00103
Hg4 0.00107 0.00006 -0.00005
Hg5 0.00024 -0.00225 -0.00080
Hg6 0.00005 -0.00017 0.00061
Hg7 0.00042 0.00008 0.00005
Hg8 -0.00054 0.00139 0.00048
Tl1 -0.00402 -0.00150 0.00130
Tl2 -0.00001 0.00250 -0.00025
Tl3 -0.00145 0.00144 0.00134
Tl4 0.00060 0.00098 0.00063
Tl5 0.01126 0.01840 0.00832
Tl6 -0.00121 -0.00064 -0.00386
Tl7 0.00267 0.00280 0.00774

O6 moved by -0.00200 -0.00469 -0.01411
O1 0.00287 0.00647 0.00088
O2 -0.00105 0.00194 0.00123
O3 0.00202 0.00174 0.00172
O4 0.00310 0.00507 -0.00110
O5 -0.00109 -0.00239 -0.00110
O6 0.00672 0.02111 0.03628
O7 -0.00065 -0.00194 -0.00024
O8 -0.00116 -0.00041 -0.00124
O9 0.00026 -0.00203 -0.00360
O10 0.00009 0.00224 0.00040
O11 0.00004 -0.00049 -0.00213
O12 -0.00200 -0.00085 0.00192
O13 0.00203 -0.00171 -0.00160
O14 0.00053 -0.00040 -0.00064
O15 -0.00038 -0.00441 -0.00537
O16 -0.00013 -0.00070 0.00010
O17 -0.00352 0.00070 -0.00043
O18 0.00257 0.00162 0.00148
Na1 0.00146 0.00095 0.00077
Na2 0.00088 0.00060 -0.00037
Na3 0.00061 0.00066 0.00112
Na4 0.00015 -0.00120 -0.00400
Na5 -0.00087 -0.00074 -0.00352
Na6 -0.00006 0.00042 0.00077
Na7 0.00067 -0.00123 -0.00019
K1 -0.00036 -0.00073 0.00083
K2 0.00010 -0.00059 -0.00024
K3 -0.00454 0.00150 -0.00747
K4 0.00441 -0.00495 -0.00626
K5 -0.00176 0.00126 0.00306
K6 0.00130 -0.00278 0.00186
K7 -0.00005 0.00060 -0.00050
Ag1 -0.00070 -0.00077 -0.00050
Ag2 0.00090 0.00167 -0.00371
Ag3 0.00029 0.00270 -0.00039
Ag4 0.00031 -0.00015 0.00233
Ag5 -0.00074 0.00005 -0.00078
Ag6 0.00236 0.00079 -0.00131
Ag7 0.00165 0.00016 0.00295
Hg1 0.00000 -0.00006 -0.00097
Hg2 0.00080 0.00153 -0.00128
Hg3 0.00045 -0.00257 -0.00092
Hg4 0.00123 -0.00182 0.00007
Hg5 0.00015 -0.00198 0.00103
Hg6 0.00028 -0.00054 0.00056
Hg7 0.00001 -0.00026 0.00002
Hg8 -0.00058 0.00168 -0.00053
Tl1 -0.00297 0.00284 0.00258
Tl2 0.00012 -0.00028 -0.00006
Tl3 -0.00121 0.00114 0.00431
Tl4 -0.00026 0.00187 0.00081
Tl5 -0.01062 -0.01790 -0.00809
Tl6 -0.00074 0.00072 0.00206
Tl7 -0.00296 -0.00813 -0.01060

O7 moved by 0.01500 0.00000 -0.00001
O1 0.00025 0.00133 -0.00047
O2 -0.00888 -0.00467 -0.00464
O3 0.00114 -0.00167 0.00069
O4 0.00097 -0.00044 0.00151
O5 -0.00081 0.00162 -0.00103
O6 0.00190 0.00300 -0.00040
O7 -0.04703 -0.02196 0.02493
O8 0.00036 -0.00021 -0.00119
O9 0.00077 -0.00103 -0.00056
O10 -0.00131 0.00234 0.00192
O11 0.00042 0.00019 -0.00032
O12 -0.00319 -0.00004 0.00161
O13 -0.00059 -0.00462 0.00702
O14 0.00214 0.00052 -0.00364
O15 0.00068 -0.00135 0.00107
O16 0.00117 -0.00142 0.00227
O17 -0.00089 0.00053 0.00011
O18 -0.00135 -0.00084 0.00097
Na1 -0.00008 -0.00044 -0.00021
Na2 0.00114 0.00037 -0.00007
Na3 0.00093 0.00098 -0.00025
Na4 0.00016 0.00054 0.00014
Na5 0.00400 -0.00390 -0.00430
Na6 0.01094 0.00849 -0.01166
Na7 0.00026 -0.00025 0.00044
K1 -0.00040 -0.00062 -0.00039
K2 0.00290 -0.00059 -0.00007
K3 -0.00084 0.00151 0.00125
K4 -0.00011 0.00054 0.00069
K5 -0.00086 0.00151 0.00142
K6 -0.00003 0.00043 0.00066
K7 0.00097 -0.00034 -0.00118
Ag1 -0.00055 0.00034 -0.00090
Ag2 0.00080 0.00096 -0.00401
Ag3 -0.00155 0.00072 -0.00074
Ag4 -0.00023 -0.00074 0.00261
Ag5 0.00002 -0.00040 0.00018
Ag6 0.00259 0.00120 -0.00161
Ag7 0.00166 0.00024 0.00241
Hg1 0.00126 -0.00049 -0.00094
Hg2 0.00066 0.00034 -0.00029
Hg3 0.00071 -0.00075 -0.00219
Hg4 0.00113 -0.00145 -0.00041
Hg5 0.00019 -0.00288 0.00005
Hg6 0.00104 -0.00057 0.00093
Hg7 0.00028 -0.00018 0.00039
Hg8 0.01856 0.01191 0.00292
Tl1 -0.00574 0.00194 0.00135
Tl2 0.00173 0.00118 0.00131
Tl3 -0.00235 0.00128 0.00322
Tl4 0.01713 0.01019 -0.01727
Tl5 -0.00110 0.00017 -0.00043
Tl6 -0.00118 0.00034 -0.00132
Tl7 0.00018 -0.00286 -0.00159

O7 moved by -0.01500 0.00000 0.00001
O1 0.00003 -0.00053 0.00036
O2 0.00704 0.00534 0.00297
O3 -0.00253 0.00007 0.00048
O4 0.00046 -0.00001 0.00062
O5 -0.00220 -0.00439 -0.00171
O6 -0.00040 -0.00113 0.00058
O7 0.04609 0.01743 -0.02602
O8 0.00111 0.00033 -0.00003
O9 -0.00041 -0.00107 -0.00164
O10 0.00093 0.00103 0.00070
O11 -0.00024 -0.00094 -0.00133
O12 0.00078 -0.00083 0.00099
O13 0.00378 0.00459 -0.00768
O14 -0.00129 -0.00028 0.00267
O15 0.00018 -0.00007 0.00024
O16 -0.00115 -0.00087 -0.00104
O17 0.00002 0.00007 -0.00009
O18 -0.00002 -0.00070 0.00102
Na1 0.00093 0.00036 -0.00004
Na2 0.00016 0.00033 0.00118
Na3 -0.00030 0.00061 0.00039
Na4 -0.00006 -0.00001 0.00025
Na5 -0.00640 0.00392 -0.00223
Na6 -0.01243 -0.00818 0.01166
Na7 0.00091 -0.00064 -0.00052
K1 0.00030 0.00029 0.00037
K2 -0.00323 -0.00055 0.00095
K3 -0.00011 0.00114 0.00087
K4 0.00047 -0.00119 0.00088
K5 -0.00030 0.00132 0.00017
K6 0.00047 -0.00001 0.00054
K7 -0.00055 0.00102 -0.00148
Ag1 -0.00041 -0.00184 0.00002
Ag2 0.00068 0.00228 -0.00432
Ag3 0.00223 0.00180 0.00044
Ag4 0.00037 0.00061 0.00160
Ag5 -0.00217 0.00038 -0.00105
Ag6 0.00272 0.00002 -0.00114
Ag7 0.00125 0.00020 0.00274
Hg1 -0.00093 0.00064 -0.00109
Hg2 0.00098 0.00116 -0.00068
Hg3 0.00159 -0.00424 0.00023
Hg4 0.00118 -0.00032 0.00044
Hg5 0.00020 -0.00135 0.00018
Hg6 -0.00072 -0.00014 0.00024
Hg7 0.00015 0.00001 -0.00031
Hg8 -0.01986 -0.00777 -0.00231
Tl1 -0.00123 -0.00054 0.00250
Tl2 -0.00166 0.00104 -0.00163
Tl3 -0.00030 0.00130 0.00243
Tl4 -0.01669 -0.00752 0.01899
Tl5 0.00167 0.00024 0.00046
Tl6 -0.00078 -0.00026 -0.00046
Tl7 -0.00031 -0.00215 -0.00135

O7 moved by 0.00189 0.01488 -0.00001
O1 0.00050 0.00161 -0.00017
O2 0.00404 -0.00837 0.00206
O3 -0.00316 -0.00202 -0.00019
O4 0.00049 -0.00032 0.00103
O5 0.00739 0.00502 -0.00932
O6 0.00142 0.00379 -0.00055
O7 -0.02570 -0.17770 -0.03062
O8 0.00165 0.00261 -0.00245
O9 -0.00002 -0.00114 -0.00125
O10 -0.00171 0.00273 0.00458
O11 0.00025 0.00026 -0.00130
O12 -0.00311 0.00784 -0.01088
O13 -0.00091 0.00078 -0.00434
O14 0.00009 -0.00256 -0.00096
O15 0.00036 -0.00051 0.00061
O16 0.00144 -0.00178 0.00273
O17 -0.00073 0.00269 0.00040
O18 -0.00049 0.00118 0.00096
Na1 -0.00010 -0.00081 0.00004
Na2 0.00000 -0.00144 0.00041
Na3 0.00056 0.00127 0.00021
Na4 0.00062 -0.00058 0.00058
Na5 -0.00046 0.00509 -0.00275
Na6 0.00822 0.01288 -0.01094
Na7 0.00126 0.00004 -0.00124
K1 -0.00057 -0.00061 -0.00073
K2 0.00075 0.00211 -0.00051
K3 -0.00006 0.00040 0.00089
K4 0.00111 -0.00185 0.00129
K5 -0.00068 0.00111 0.00134
K6 0.00034 -0.00043 0.00021
K7 0.00033 -0.00041 -0.00063
Ag1 -0.00054 0.00125 -0.00009
Ag2 0.00101 0.00255 -0.00495
Ag3 0.00018 0.00149 0.00017
Ag4 -0.00005 0.00009 0.00239
Ag5 -0.00067 0.00044 0.00006
Ag6 0.00130 0.00212 -0.00312
Ag7 0.00165 0.00061 0.00188
Hg1 0.00061 -0.00119 -0.00112
Hg2 -0.00119 -0.00219 0.00275
Hg3 0.00917 -0.00159 0.00327
Hg4 0.00141 -0.00123 0.00065
Hg5 0.00034 -0.00344 -0.00038
Hg6 0.00035 0.00016 0.00163
Hg7 0.00038 -0.00041 0.00068
Hg8 -0.01012 0.13234 0.07662
Tl1 -0.00209 0.00109 0.00163
Tl2 -0.00308 -0.00058 -0.00304
Tl3 -0.00193 0.00144 0.00261
Tl4 0.01117 0.02110 -0.01848
Tl5 -0.00019 -0.00108 0.00005
Tl6 -0.00063 -0.00042 -0.00071
Tl7 -0.00022 -0.00336 -0.00099

O7 moved by -0.00189 -0.01488 0.00001
O1 -0.00020 -0.00081 0.00005
O2 -0.00596 0.00914 -0.00404
O3 0.00178 0.00039 0.00135
O4 0.00096 -0.00013 0.00110
O5 -0.01062 -0.00791 0.00666
O6 0.00009 -0.00192 0.00074
O7 0.02523 0.18117 0.03551
O8 -0.00018 -0.00247 0.00120
O9 0.00039 -0.00095 -0.00096
O10 0.00133 0.00067 -0.00192
O11 -0.00008 -0.00101 -0.00034
O12 0.00067 -0.00862 0.01331
O13 0.00415 -0.00078 0.00370
O14 0.00078 0.00281 0.00003
O15 0.00051 -0.00089 0.00070
O16 -0.00141 -0.00050 -0.00151
O17 -0.00014 -0.00208 -0.00038
O18 -0.00092 -0.00272 0.00104
Na1 0.00095 0.00073 -0.00029
Na2 0.00132 0.00214 0.00069
Na3 0.00007 0.00032 -0.00005
Na4 -0.00051 0.00111 -0.00019
Na5 -0.00231 -0.00443 -0.00357
Na6 -0.00949 -0.01276 0.01090
Na7 -0.00011 -0.00095 0.00118
K1 0.00048 0.00028 0.00072
K2 -0.00112 -0.00330 0.00132
K3 -0.00090 0.00226 0.00123
K4 -0.00077 0.00119 0.00027
K5 -0.00048 0.00173 0.00025
K6 0.00010 0.00086 0.00099
K7 0.00010 0.00109 -0.00203
Ag1 -0.00041 -0.00275 -0.00083
Ag2 0.00048 0.00070 -0.00337
Ag3 0.00049 0.00101 -0.00049
Ag4 0.00019 -0.00022 0.00182
Ag5 -0.00146 -0.00046 -0.00093
Ag6 0.00401 -0.00090 0.00038
Ag7 0.00125 -0.00016 0.00327
Hg1 -0.00031 0.00133 -0.00093
Hg2 0.00280 0.00369 -0.00371
Hg3 -0.00681 -0.00331 -0.00520
Hg4 0.00089 -0.00054 -0.00064
Hg5 0.00006 -0.00082 0.00060
Hg6 -0.00002 -0.00086 -0.00047
Hg7 0.00006 0.00023 -0.00060
Hg8 0.00909 -0.13663 -0.08250
Tl1 -0.00487 0.00027 0.00226
Tl2 0.00325 0.00281 0.00279
Tl3 -0.00072 0.00115 0.00306
Tl4 -0.01119 -0.01851 0.02086
Tl5 0.00075 0.00151 -0.00001
Tl6 -0.00132 0.00050 -0.00108
Tl7 0.00010 -0.00166 -0.00196

O7 moved by 0.00200 0.00469 0.01411
O1 0.00091 0.00144 -0.00127
O2 0.00538 -0.00513 -0.00564
O3 -0.00241 -0.00161 -0.00245
O4 0.00087 -0.00041 0.00327
O5 0.00366 -0.00019 -0.01432
O6 0.00108 0.00257 -0.00044
O7 0.01098 -0.09045 -0.13462
O8 0.00106 0.00034 0.00159
O9 0.00012 -0.00168 -0.00023
O10 -0.00173 0.00428 0.00449
O11 -0.00099 -0.00153 0.00040
O12 -0.00086 -0.00273 0.00114
O13 0.00758 -0.00540 0.00151
O14 -0.00224 -0.00207 0.00341
O15 0.00086 -0.00199 0.00131
O16 -0.00043 -0.00071 0.00396
O17 -0.00080 0.00123 -0.00043
O18 -0.00044 -0.00042 0.00157
Na1 0.00121 0.00105 0.00055
Na2 -0.00021 -0.00065 0.00156
Na3 -0.00060 0.00090 -0.00161
Na4 0.00027 -0.00003 0.00074
Na5 -0.00061 0.00298 0.00007
Na6 -0.00994 -0.00686 0.01591
Na7 0.00125 -0.00058 -0.00212
K1 -0.00077 -0.00102 -0.00103
K2 0.00375 0.00158 0.00481
K3 0.00016 0.00074 0.00023
K4 0.00062 -0.00084 0.00252
K5 -0.00002 0.00155 -0.00110
K6 0.00038 -0.00008 0.00068
K7 -0.00048 0.00218 -0.00244
Ag1 -0.00013 -0.00184 0.00022
Ag2 0.00123 0.00061 -0.00394
Ag3 -0.00047 0.00010 0.00007
Ag4 0.00048 0.00079 0.00161
Ag5 0.00049 0.00040 0.00026
Ag6 0.00325 0.00100 -0.00118
Ag7 0.00228 -0.00008 0.00144
Hg1 0.00038 -0.00080 -0.00075
Hg2 0.00094 0.00038 -0.00130
Hg3 0.00410 -0.00117 0.00252
Hg4 0.00131 -0.00113 -0.00048
Hg5 0.00061 -0.00324 -0.00068
Hg6 -0.00029 -0.00024 0.00014
Hg7 0.00049 -0.00156 0.00027
Hg8 -0.01487 0.11024 0.09018
Tl1 -0.00692 0.00232 0.00230
Tl2 -0.00268 0.00033 -0.00350
Tl3 -0.00212 0.00207 0.00203
Tl4 -0.00570 -0.00257 0.03241
Tl5 -0.00005 -0.00012 0.00102
Tl6 -0.00001 0.00105 -0.00215
Tl7 0.00007 -0.00301 -0.00255

O7 moved by -0.00200 -0.00469 -0.01411
O1 -0.00062 -0.00064 0.00114
O2 -0.00730 0.00550 0.00397
O3 0.00107 -0.00002 0.00363
O4 0.00059 -0.00003 -0.00114
O5 -0.00674 -0.00238 0.01167
O6 0.00043 -0.00073 0.00063
O7 -0.01195 0.09528 0.13714
O8 0.00040 -0.00025 -0.00281
O9 0.00024 -0.00041 -0.00198
O10 0.00134 -0.00089 -0.00186
O11 0.00116 0.00076 -0.00203
O12 -0.00155 0.00186 0.00152
O13 -0.00436 0.00536 -0.00218
O14 0.00313 0.00234 -0.00435
O15 0.00002 0.00058 0.00001
O16 0.00047 -0.00157 -0.00272
O17 -0.00007 -0.00062 0.00045
O18 -0.00097 -0.00114 0.00042
Na1 -0.00036 -0.00112 -0.00078
Na2 0.00154 0.00136 -0.00048
Na3 0.00123 0.00069 0.00177
Na4 -0.00017 0.00057 -0.00036
Na5 -0.00190 -0.00286 -0.00661
Na6 0.00850 0.00704 -0.01542
Na7 -0.00011 -0.00033 0.00208
K1 0.00066 0.00068 0.00101
K2 -0.00374 -0.00257 -0.00366
K3 -0.00113 0.00194 0.00190
K4 -0.00028 0.00018 -0.00098
K5 -0.00114 0.00129 0.00268
K6 0.00006 0.00050 0.00052
K7 0.00091 -0.00150 -0.00023
Ag1 -0.00084 0.00037 -0.00109
Ag2 0.00026 0.00262 -0.00438
Ag3 0.00115 0.00242 -0.00039
Ag4 -0.00034 -0.00093 0.00261
Ag5 -0.00263 -0.00043 -0.00113
Ag6 0.00203 0.00023 -0.00159
Ag7 0.00062 0.00051 0.00371
Hg1 -0.00006 0.00094 -0.00129
Hg2 0.00071 0.00115 0.00032
Hg3 -0.00184 -0.00378 -0.00452
Hg4 0.00099 -0.00065 0.00050
Hg5 -0.00021 -0.00102 0.00091
Hg6 0.00062 -0.00047 0.00102
Hg7 -0.00005 0.00137 -0.00020
Hg8 0.01393 -0.11488 -0.09507
Tl1 -0.00005 -0.00095 0.00158
Tl2 0.00287 0.00192 0.00329
Tl3 -0.00053 0.00051 0.00364
Tl4 0.00552 0.00460 -0.02984
Tl5 0.00061 0.00056 -0.00099
Tl6 -0.00193 -0.00096 0.00036
Tl7 -0.00019 -0.00201 -0.00041

O8 moved by 0.01500 0.00000 -0.00001
O1 -0.00018 0.00050 -0.00010
O2 -0.00360 0.00393 -0.00005
O3 -0.00047 -0.00081 0.00058
O4 0.00359 0.00094 0.00119
O5 -0.00172 -0.00138 -0.00134
O6 0.00303 0.00112 0.00172
O7 -0.00069 -0.00063 -0.00026
O8 -0.06743 -0.02609 0.06425
O9 0.00514 -0.00051 -0.00436
O10 -0.00032 0.00180 0.00111
O11 0.00208 0.00047 -0.00049
O12 -0.01018 -0.00047 0.00198
O13 0.00090 -0.00007 -0.00215
O14 0.00025 0.00001 -0.00017
O15 0.00035 -0.00041 -0.00033
O16 0.00019 0.00103 0.00009
O17 -0.00055 0.00035 -0.00051
O18 0.00761 -0.00864 -0.00992
Na1 0.00019 0.00004 -0.00002
Na2 0.00135 0.00057 0.00090
Na3 0.00997 0.00796 -0.00968
Na4 -0.00041 -0.00033 0.00062
Na5 -0.00145 -0.00010 -0.00288
Na6 -0.00042 -0.00043 0.00030
Na7 0.00047 -0.00162 -0.00036
K1 0.00005 -0.00020 0.00004
K2 -0.00008 -0.00085 0.00068
K3 0.00354 0.00078 0.00143
K4 0.00022 -0.00036 0.00069
K5 -0.00352 0.00199 -0.00005
K6 0.00006 0.00034 0.00075
K7 0.00336 0.00202 0.00008
Ag1 -0.00067 -0.00064 -0.00041
Ag2 0.00066 0.00153 -0.00426
Ag3 0.00032 0.00166 -0.00039
Ag4 0.00043 -0.00027 0.00170
Ag5 -0.00188 0.00113 -0.00045
Ag6 0.00275 0.00059 -0.00126
Ag7 0.00211 0.00011 0.00217
Hg1 0.00062 0.00002 -0.00087
Hg2 0.03633 0.03152 -0.03891
Hg3 0.00105 -0.00232 -0.00062
Hg4 0.00123 -0.00103 -0.00012
Hg5 0.00026 -0.00222 0.00020
Hg6 0.00030 -0.00034 0.00055
Hg7 0.00034 -0.00030 0.00010
Hg8 -0.00031 0.00067 -0.00026
Tl1 -0.00369 0.00021 0.00348
Tl2 0.01778 -0.01290 -0.00703
Tl3 -0.00307 0.00023 0.00316
Tl4 0.00096 0.00101 0.00079
Tl5 0.00017 0.00067 -0.00039
Tl6 -0.00295 0.00129 0.00068
Tl7 -0.00407 -0.00155 -0.00166

O8 moved by -0.01500 0.00000 0.00001
O1 0.00046 0.00029 -0.00002
O2 0.00165 -0.00304 -0.00154
O3 -0.00087 -0.00081 0.00059
O4 -0.00213 -0.00134 0.00095
O5 -0.00136 -0.00130 -0.00140
O6 -0.00151 0.00073 -0.00150
O7 0.00005 -0.00257 -0.00041
O8 0.06766 0.02551 -0.06563
O9 -0.00476 -0.00157 0.00209
O10 -0.00005 0.00157 0.00151
O11 -0.00190 -0.00126 -0.00116
O12 0.00780 -0.00053 0.00082
O13 0.00232 0.00005 0.00148
O14 0.00062 0.00024 -0.00077
O15 0.00051 -0.00099 0.00163
O16 -0.00019 -0.00329 0.00112
O17 -0.00031 0.00025 0.00052
O18 -0.00906 0.00717 0.01216
Na1 0.00066 -0.00010 -0.00022
Na2 -0.00004 0.00013 0.00021
Na3 -0.00920 -0.00602 0.00930
Na4 0.00050 0.00088 -0.00023
Na5 -0.00092 -0.00008 -0.00371
Na6 -0.00135 0.00027 0.00039
Na7 0.00069 0.00070 0.00028
K1 -0.00014 -0.00013 -0.00005
K2 -0.00040 -0.00041 0.00001
K3 -0.00393 0.00193 0.00096
K4 0.00014 -0.00030 0.00088
K5 0.00213 0.00085 0.00162
K6 0.00038 0.00009 0.00045
K7 -0.00292 -0.00131 -0.00273
Ag1 -0.00029 -0.00088 -0.00048
Ag2 0.00082 0.00170 -0.00406
Ag3 0.00035 0.00084 0.00007
Ag4 -0.00029 0.00014 0.00250
Ag5 -0.00027 -0.00111 -0.00042
Ag6 0.00258 0.00063 -0.00149
Ag7 0.00082 0.00033 0.00298
Hg1 -0.00030 0.00014 -0.00116
Hg2 -0.03412 -0.02987 0.03778
Hg3 0.00129 -0.00264 -0.00130
Hg4 0.00108 -0.00074 0.00012
Hg5 0.00013 -0.00201 0.00002
Hg6 0.00003 -0.00036 0.00062
Hg7 0.00009 0.00012 -0.00002
Hg8 -0.00082 0.00240 0.00020
Tl1 -0.00328 0.00116 0.00041
Tl2 -0.01751 0.01525 0.00682
Tl3 0.00042 0.00233 0.00252
Tl4 -0.00062 0.00185 0.00065
Tl5 0.00040 -0.00022 0.00040
Tl6 0.00098 -0.00117 -0.00244
Tl7 0.00394 -0.00347 -0.00129

O8 moved by 0.00189 0.01488 -0.00001
O1 -0.00017 0.00061 -0.00007
O2 0.00149 0.00279 0.00305
O3 0.00011 -0.00005 -0.00045
O4 0.00106 -0.00012 0.00138
O5 -0.00201 -0.00185 -0.00074
O6 0.00037 -0.00061 0.00139
O7 -0.00064 0.00109 -0.00083
O8 -0.03210 -0.15223 0.07776
O9 0.00137 -0.00276 -0.00170
O10 0.00022 0.00279 0.00098
O11 0.00093 0.00103 -0.00079
O12 0.00078 -0.00484 -0.00054
O13 0.00100 -0.00199 -0.00079
O14 -0.00027 0.00077 -0.00009
O15 0.00048 -0.00193 0.00164
O16 -0.00004 0.00067 0.00001
O17 -0.00027 -0.00056 -0.00057
O18 -0.00236 -0.00903 0.00388
Na1 0.00021 0.00028 -0.00044
Na2 0.00066 0.00171 -0.00044
Na3 0.01141 0.01299 -0.01494
Na4 -0.00173 0.00197 0.00043
Na5 -0.00156 -0.00059 -0.00096
Na6 0.00047 -0.00190 0.00041
Na7 -0.00017 -0.00142 0.00000
K1 0.00028 -0.00064 0.00035
K2 -0.00017 -0.00104 0.00095
K3 0.00101 0.00351 0.00120
K4 0.00013 -0.00003 -0.00004
K5 -0.00168 0.00376 0.00089
K6 0.00010 0.00017 0.00066
K7 0.00135 0.00751 0.00325
Ag1 -0.00039 -0.00092 0.00006
Ag2 0.00073 0.00126 -0.00351
Ag3 0.00009 0.00117 -0.00010
Ag4 -0.00019 0.00054 0.00208
Ag5 0.00149 -0.00713 -0.00118
Ag6 0.00258 0.00016 -0.00081
Ag7 0.00029 0.00063 0.00316
Hg1 0.00059 0.00019 -0.00046
Hg2 0.02779 0.09966 -0.08148
Hg3 -0.00138 -0.00516 -0.00183
Hg4 0.00069 -0.00013 -0.00029
Hg5 0.00035 -0.00404 0.00001
Hg6 0.00068 0.00157 -0.00069
Hg7 -0.00060 0.00058 -0.00097
Hg8 0.00045 -0.00127 -0.00151
Tl1 -0.00360 0.00182 0.00230
Tl2 -0.00871 0.04722 0.01023
Tl3 -0.00205 0.00152 0.00339
Tl4 -0.00009 0.00171 0.00080
Tl5 0.00073 0.00135 -0.00023
Tl6 -0.00040 0.00196 -0.00118
Tl7 0.00066 -0.00272 -0.00262

O8 moved by -0.00189 -0.01488 0.00001
O1 0.00045 0.00018 -0.00005
O2 -0.00339 -0.00186 -0.00458
O3 -0.00149 -0.00157 0.00164
O4 0.00037 -0.00037 0.00076
O5 -0.00108 -0.00082 -0.00199
O6 0.00112 0.00247 -0.00123
O7 -0.00001 -0.00431 0.00017
O8 0.03609 0.15294 -0.08518
O9 -0.00104 0.00065 -0.00046
O10 -0.00060 0.00059 0.00162
O11 -0.00076 -0.00178 -0.00085
O12 -0.00336 0.00389 0.00367
O13 0.00224 0.00197 0.00016
O14 0.00114 -0.00054 -0.00086
O15 0.00039 0.00053 -0.00032
O16 0.00006 -0.00294 0.00120
O17 -0.00059 0.00118 0.00059
O18 0.00101 0.00737 -0.00197
Na1 0.00065 -0.00035 0.00020
Na2 0.00065 -0.00100 0.00154
Na3 -0.01028 -0.01111 0.01432
Na4 0.00184 -0.00145 -0.00004
Na5 -0.00080 0.00041 -0.00565
Na6 -0.00225 0.00175 0.00027
Na7 0.00132 0.00052 -0.00007
K1 -0.00038 0.00031 -0.00036
K2 -0.00032 -0.00022 -0.00026
K3 -0.00193 -0.00085 0.00094
K4 0.00021 -0.00063 0.00161
K5 0.00048 -0.00092 0.00068
K6 0.00034 0.00026 0.00054
K7 -0.00101 -0.00704 -0.00633
Ag1 -0.00057 -0.00059 -0.00095
Ag2 0.00076 0.00199 -0.00481
Ag3 0.00059 0.00135 -0.00022
Ag4 0.00033 -0.00066 0.00213
Ag5 -0.00362 0.00704 0.00032
Ag6 0.00275 0.00107 -0.00194
Ag7 0.00262 -0.00007 0.00197
Hg1 -0.00028 -0.00003 -0.00158
Hg2 -0.02785 -0.10202 0.08587
Hg3 0.00375 0.00023 -0.00011
Hg4 0.00162 -0.00164 0.00031
Hg5 0.00005 -0.00021 0.00022
Hg6 -0.00036 -0.00226 0.00188
Hg7 0.00104 -0.00076 0.00104
Hg8 -0.00157 0.00432 0.00144
Tl1 -0.00337 -0.00045 0.00156
Tl2 0.00770 -0.04170 -0.00909
Tl3 -0.00061 0.00110 0.00226
Tl4 0.00043 0.00115 0.00063
Tl5 -0.00016 -0.00093 0.00026
Tl6 -0.00154 -0.00191 -0.00061
Tl7 -0.00081 -0.00225 -0.00030

O8 moved by 0.00200 0.00469 0.01411
O1 -0.00011 0.00081 0.00081
O2 -0.00149 0.00515 0.00179
O3 -0.00077 -0.00145 0.00142
O4 0.00087 0.00033 -0.00105
O5 -0.00143 -0.00109 0.00046
O6 -0.00007 0.00017 0.00151
O7 -0.00100 -0.00231 0.00234
O8 0.04539 0.01935 -0.13927
O9 -0.00193 -0.00220 -0.00004
O10 -0.00025 0.00192 0.00106
O11 0.00194 0.00248 -0.00096
O12 -0.00361 -0.00578 -0.00704
O13 0.00017 -0.00250 0.00542
O14 0.00013 0.00051 -0.00092
O15 0.00028 -0.00089 0.00141
O16 -0.00003 -0.00281 -0.00005
O17 -0.00015 0.00034 0.00092
O18 -0.01285 0.00539 0.00839
Na1 0.00000 -0.00018 -0.00092
Na2 0.00044 0.00017 -0.00073
Na3 -0.00498 -0.00378 0.01174
Na4 0.00027 0.00075 -0.00044
Na5 -0.00120 -0.00008 -0.00437
Na6 -0.00137 0.00014 0.00031
Na7 0.00040 -0.00082 0.00053
K1 0.00024 -0.00080 0.00017
K2 -0.00016 -0.00011 -0.00007
K3 0.00389 0.00194 0.00499
K4 0.00045 -0.00062 -0.00071
K5 -0.00386 0.00297 0.00309
K6 0.00023 -0.00009 0.00011
K7 0.00099 0.00587 0.00628
Ag1 -0.00022 -0.00073 0.00022
Ag2 0.00063 0.00233 -0.00425
Ag3 0.00042 0.00080 0.00008
Ag4 -0.00008 -0.00007 0.00221
Ag5 -0.00004 -0.00294 -0.00048
Ag6 0.00235 0.00061 -0.00176
Ag7 0.00038 -0.00004 0.00331
Hg1 -0.00005 0.00013 -0.00126
Hg2 -0.02031 -0.04835 0.08937
Hg3 0.00243 -0.00166 -0.00201
Hg4 0.00081 -0.00082 0.00076
Hg5 0.00044 -0.00431 -0.00002
Hg6 0.00025 0.00024 0.00061
Hg7 -0.00030 0.00053 -0.00024
Hg8 0.00066 -0.00033 -0.00133
Tl1 -0.00137 0.00114 0.00049
Tl2 -0.00839 0.03147 0.01994
Tl3 -0.00054 0.00235 0.00346
Tl4 -0.00105 0.00165 -0.00151
Tl5 0.00051 0.00064 -0.00059
Tl6 -0.00023 -0.00062 -0.00124
Tl7 0.00326 -0.00477 -0.00198

O8 moved by -0.00200 -0.00469 -0.01411
O1 0.00039 -0.00003 -0.00094
O2 -0.00044 -0.00417 -0.00333
O3 -0.00059 -0.00016 -0.00026
O4 0.00057 -0.00078 0.00319
O5 -0.00166 -0.00158 -0.00321
O6 0.00156 0.00168 -0.00133
O7 0.00036 -0.00088 -0.00302
O8 -0.04242 -0.01839 0.13737
O9 0.00229 0.00012 -0.00215
O10 -0.00013 0.00145 0.00155
O11 -0.00181 -0.00328 -0.00067
O12 0.00106 0.00462 0.00970
O13 0.00309 0.00253 -0.00614
O14 0.00075 -0.00025 -0.00003
O15 0.00059 -0.00052 -0.00009
O16 0.00004 0.00053 0.00127
O17 -0.00072 0.00025 -0.00092
O18 0.01123 -0.00694 -0.00627
Na1 0.00087 0.00012 0.00069
Na2 0.00087 0.00053 0.00184
Na3 0.00595 0.00573 -0.01190
Na4 -0.00018 -0.00021 0.00083
Na5 -0.00117 -0.00010 -0.00222
Na6 -0.00040 -0.00031 0.00038
Na7 0.00076 -0.00007 -0.00060
K1 -0.00034 0.00049 -0.00019
K2 -0.00033 -0.00116 0.00076
K3 -0.00461 0.00072 -0.00281
K4 -0.00011 -0.00003 0.00229
K5 0.00267 -0.00015 -0.00154
K6 0.00021 0.00052 0.00109
K7 -0.00073 -0.00589 -0.00982
Ag1 -0.00074 -0.00079 -0.00113
Ag2 0.00086 0.00090 -0.00407
Ag3 0.00025 0.00171 -0.00040
Ag4 0.00021 -0.00006 0.00200
Ag5 -0.00211 0.00293 -0.00039
Ag6 0.00298 0.00062 -0.00099
Ag7 0.00253 0.00048 0.00184
Hg1 0.00037 0.00003 -0.00076
Hg2 0.02102 0.04799 -0.08929
Hg3 -0.00007 -0.00331 0.00008
Hg4 0.00150 -0.00096 -0.00075
Hg5 -0.00004 0.00009 0.00025
Hg6 0.00008 -0.00095 0.00056
Hg7 0.00074 -0.00071 0.00031
Hg8 -0.00177 0.00339 0.00127
Tl1 -0.00563 0.00023 0.00339
Tl2 0.00789 -0.02767 -0.01977
Tl3 -0.00210 0.00025 0.00219
Tl4 0.00141 0.00119 0.00297
Tl5 0.00006 -0.00020 0.00063
Tl6 -0.00174 0.00071 -0.00056
Tl7 -0.00337 -0.00025 -0.00096

O9 moved by 0.01500 0.00000 -0.00001
O1 0.00025 0.00046 0.00004
O2 -0.00068 0.00021 -0.00079
O3 -0.00059 -0.00038 -0.00020
O4 -0.00025 0.00274 0.00514
O5 -0.00088 -0.00102 -0.00119
O6 0.00015 0.00096 0.00009
O7 0.00028 -0.00188 -0.00040
O8 0.00568 0.00064 -0.00372
O9 -0.06122 -0.01154 -0.01191
O10 0.00092 0.00115 0.00122
O11 -0.00038 -0.00702 -0.00113
O12 -0.00107 -0.00006 0.00081
O13 0.00945 -0.00127 0.00822
O14 0.00029 0.00043 -0.00089
O15 -0.00253 0.00027 0.00159
O16 -0.00231 -0.00748 0.00038
O17 -0.00043 0.00025 -0.00026
O18 0.00075 -0.00022 0.00177
Na1 0.00021 0.00129 0.00160
Na2 0.00052 0.00027 0.00058
Na3 0.02081 -0.00517 -0.00015
Na4 -0.00002 0.00034 0.00012
Na5 -0.00131 -0.00003 -0.00309
Na6 -0.00085 -0.00008 0.00034
Na7 0.00108 -0.00011 0.00014
K1 0.00024 -0.00081 0.00010
K2 -0.00040 0.00027 -0.00023
K3 0.00231 0.00151 0.00289
K4 0.00019 -0.00068 0.00036
K5 0.00550 0.00105 0.00194
K6 0.00038 -0.00024 0.00041
K7 -0.00259 -0.00114 -0.00122
Ag1 -0.00134 0.00055 -0.00051
Ag2 0.00027 0.00257 -0.00382
Ag3 0.00054 0.00094 -0.00007
Ag4 -0.00048 0.00032 0.00272
Ag5 -0.00131 0.00016 -0.00056
Ag6 0.00297 0.00048 -0.00169
Ag7 0.00044 0.00061 0.00238
Hg1 -0.00013 0.00012 -0.00095
Hg2 0.00038 0.00019 0.00042
Hg3 0.00101 -0.00245 -0.00074
Hg4 0.00123 -0.00102 -0.00036
Hg5 0.00060 -0.00113 0.00052
Hg6 0.00009 -0.00031 0.00065
Hg7 -0.00005 -0.00065 -0.00024
Hg8 -0.00070 0.00170 -0.00033
Tl1 0.00663 0.00073 -0.00008
Tl2 -0.00172 0.00138 0.00057
Tl3 0.01295 0.01455 0.00254
Tl4 -0.00388 0.00272 0.00103
Tl5 0.00044 0.00009 0.00005
Tl6 0.00881 0.00798 -0.00129
Tl7 -0.00025 -0.00224 -0.00281

O9 moved by -0.01500 0.00000 0.00001
O1 0.00004 0.00034 -0.00016
O2 -0.00123 0.00067 -0.00080
O3 -0.00078 -0.00125 0.00138
O4 0.00165 -0.00318 -0.00299
O5 -0.00221 -0.00166 -0.00157
O6 0.00134 0.00089 0.00011
O7 -0.00091 -0.00132 -0.00029
O8 -0.00423 -0.00052 0.00257
O9 0.06318 0.00797 0.00918
O10 -0.00128 0.00223 0.00140
O11 0.00055 0.00618 -0.00051
O12 -0.00135 -0.00078 0.00177
O13 -0.00634 0.00127 -0.00903
O14 0.00058 -0.00018 -0.00006
O15 0.00343 -0.00166 -0.00023
O16 0.00231 0.00524 0.00085
O17 -0.00044 0.00035 0.00028
O18 -0.00213 -0.00130 0.00026
Na1 0.00065 -0.00133 -0.00182
Na2 0.00079 0.00043 0.00053
Na3 -0.02224 0.00758 0.00036
Na4 0.00012 0.00020 0.00026
Na5 -0.00106 -0.00015 -0.00351
Na6 -0.00093 -0.00008 0.00035
Na7 0.00007 -0.00079 -0.00022
K1 -0.00034 0.00047 -0.00011
K2 -0.00010 -0.00154 0.00092
K3 -0.00327 0.00114 -0.00076
K4 0.00014 0.00003 0.00121
K5 -0.00602 0.00174 -0.00003
K6 0.00007 0.00066 0.00078
K7 0.00304 0.00187 -0.00144
Ag1 0.00040 -0.00207 -0.00040
Ag2 0.00124 0.00067 -0.00449
Ag3 0.00013 0.00157 -0.00025
Ag4 0.00062 -0.00045 0.00152
Ag5 -0.00083 -0.00018 -0.00031
Ag6 0.00237 0.00074 -0.00107
Ag7 0.00247 -0.00017 0.00278
Hg1 0.00044 0.00004 -0.00109
Hg2 0.00124 0.00134 -0.00141
Hg3 0.00135 -0.00252 -0.00120
Hg4 0.00108 -0.00075 0.00038
Hg5 -0.00020 -0.00310 -0.00029
Hg6 0.00024 -0.00040 0.00052
Hg7 0.00048 0.00047 0.00030
Hg8 -0.00042 0.00137 0.00028
Tl1 -0.01361 0.00066 0.00408
Tl2 0.00180 0.00081 -0.00088
Tl3 -0.01579 -0.01196 0.00312
Tl4 0.00423 0.00014 0.00043
Tl5 0.00013 0.00034 -0.00002
Tl6 -0.01065 -0.00726 -0.00054
Tl7 0.00014 -0.00278 -0.00014

O9 moved by 0.00189 0.01488 -0.00001
O1 0.00064 0.00152 0.00026
O2 -0.00108 0.00038 -0.00045
O3 -0.00107 0.00137 -0.00123
O4 0.00525 0.00203 0.01363
O5 -0.00100 -0.00241 -0.00133
O6 0.00009 0.00007 0.00149
O7 -0.00022 -0.00174 -0.00096
O8 0.00191 -0.00163 -0.00174
O9 -0.01783 -0.15537 -0.01234
O10 0.00081 0.00448 0.00091
O11 -0.00757 0.00576 -0.00072
O12 -0.00119 -0.00011 0.00102
O13 0.00447 -0.00388 0.00114
O14 -0.00063 0.00317 -0.00402
O15 0.00300 0.00188 0.02101
O16 -0.00956 0.00824 0.00122
O17 -0.00113 0.00063 0.00064
O18 0.00043 -0.00196 0.00072
Na1 0.00245 0.00048 -0.00207
Na2 0.00040 0.00066 0.00023
Na3 -0.00358 0.00720 0.00003
Na4 -0.00001 0.00030 -0.00004
Na5 -0.00149 -0.00050 -0.00306
Na6 -0.00110 -0.00008 0.00081
Na7 0.00141 -0.00148 -0.00174
K1 -0.00016 -0.00444 0.00088
K2 0.00045 -0.00104 0.00156
K3 0.00007 0.00420 0.00159
K4 -0.00057 0.00038 -0.00059
K5 -0.00004 0.00435 0.00147
K6 0.00074 -0.00320 -0.00157
K7 -0.00176 0.00094 -0.00161
Ag1 -0.00464 0.00098 0.00042
Ag2 0.00184 0.00203 -0.00401
Ag3 0.00158 -0.00001 0.00047
Ag4 -0.00007 0.00056 0.00945
Ag5 -0.00198 -0.00021 -0.00076
Ag6 0.00143 0.00040 -0.00073
Ag7 0.00403 -0.00127 0.00227
Hg1 0.00011 0.00006 -0.00090
Hg2 0.00056 0.00118 0.00018
Hg3 0.00160 -0.00219 -0.00006
Hg4 0.00197 -0.00160 0.00155
Hg5 0.00004 -0.00831 -0.00018
Hg6 -0.00012 0.00044 0.00009
Hg7 -0.00050 -0.00181 -0.00158
Hg8 -0.00089 0.00150 0.00015
Tl1 -0.00398 0.01576 -0.00421
Tl2 -0.00034 0.00237 -0.00014
Tl3 0.01536 0.04514 0.00009
Tl4 -0.00087 0.00196 0.00154
Tl5 0.00087 0.00009 -0.00008
Tl6 0.01242 0.07265 -0.01328
Tl7 -0.00058 0.00008 -0.00545

O9 moved by -0.00189 -0.01488 0.00001
O1 -0.00036 -0.00073 -0.00040
O2 -0.00084 0.00048 -0.00115
O3 -0.00032 -0.00302 0.00243
O4 -0.00378 -0.00260 -0.01127
O5 -0.00208 -0.00026 -0.00139
O6 0.00139 0.00179 -0.00133
O7 -0.00041 -0.00148 0.00033
O8 -0.00039 0.00177 0.00047
O9 0.01734 0.15640 0.00990
O10 -0.00116 -0.00109 0.00168
O11 0.00787 -0.00649 -0.00094
O12 -0.00122 -0.00072 0.00155
O13 -0.00105 0.00387 -0.00174
O14 0.00147 -0.00299 0.00317
O15 -0.00214 -0.00331 -0.02013
O16 0.00931 -0.01035 0.00004
O17 0.00026 -0.00002 -0.00063
O18 -0.00182 0.00041 0.00126
Na1 -0.00159 -0.00059 0.00181
Na2 0.00090 0.00003 0.00088
Na3 0.00417 -0.00564 0.00012
Na4 0.00010 0.00023 0.00043
Na5 -0.00088 0.00033 -0.00353
Na6 -0.00067 -0.00007 -0.00014
Na7 -0.00025 0.00060 0.00166
K1 0.00008 0.00412 -0.00088
K2 -0.00094 -0.00019 -0.00086
K3 -0.00103 -0.00155 0.00061
K4 0.00091 -0.00106 0.00215
K5 -0.00111 -0.00152 0.00014
K6 -0.00030 0.00362 0.00279
K7 0.00218 -0.00028 -0.00106
Ag1 0.00369 -0.00242 -0.00129
Ag2 -0.00031 0.00125 -0.00434
Ag3 -0.00092 0.00254 -0.00081
Ag4 0.00028 -0.00080 -0.00530
Ag5 -0.00018 0.00021 -0.00013
Ag6 0.00393 0.00081 -0.00205
Ag7 -0.00108 0.00173 0.00289
Hg1 0.00021 0.00009 -0.00113
Hg2 0.00106 0.00028 -0.00111
Hg3 0.00075 -0.00278 -0.00189
Hg4 0.00032 -0.00020 -0.00155
Hg5 0.00035 0.00407 0.00042
Hg6 0.00045 -0.00115 0.00107
Hg7 0.00086 0.00157 0.00156
Hg8 -0.00024 0.00158 -0.00023
Tl1 -0.00307 -0.01448 0.00789
Tl2 0.00043 -0.00010 -0.00015
Tl3 -0.01645 -0.03769 0.00574
Tl4 0.00115 0.00092 -0.00012
Tl5 -0.00030 0.00034 0.00011
Tl6 -0.01503 -0.08036 0.01197
Tl7 0.00044 -0.00508 0.00250

O9 moved by 0.00200 0.00469 0.01411
O1 0.00031 0.00098 0.00005
O2 -0.00148 0.00209 0.00105
O3 -0.00131 -0.00231 0.00156
O4 0.00783 0.01106 0.01492
O5 -0.00216 -0.00114 -0.00058
O6 0.00137 0.00059 0.00293
O7 0.00027 -0.00188 0.00033
O8 -0.00146 -0.00062 0.00029
O9 -0.02107 -0.06045 -0.06171
O10 0.00006 0.00173 0.00056
O11 -0.00139 0.00003 -0.00184
O12 -0.00157 -0.00096 0.00204
O13 0.01152 -0.00161 0.00009
O14 0.00027 0.00044 -0.00001
O15 0.00248 0.01259 0.00798
O16 -0.00399 0.00329 -0.00082
O17 -0.00091 0.00056 0.00021
O18 -0.00080 0.00024 0.00283
Na1 0.00212 -0.00091 -0.00076
Na2 0.00064 0.00009 0.00002
Na3 0.00265 0.00160 0.00454
Na4 0.00009 0.00050 -0.00036
Na5 -0.00105 0.00002 -0.00331
Na6 -0.00108 0.00018 0.00003
Na7 0.00111 -0.00196 -0.00099
K1 0.00012 -0.00143 0.00060
K2 -0.00030 0.00042 0.00137
K3 0.00087 0.00202 -0.00269
K4 -0.00093 -0.00170 -0.00094
K5 0.00038 0.00241 0.00374
K6 0.00037 -0.00081 0.00033
K7 -0.00069 0.00034 -0.00007
Ag1 -0.00194 0.00049 0.00002
Ag2 0.00201 0.00333 -0.00134
Ag3 0.00004 0.00075 -0.00080
Ag4 -0.00010 -0.00055 0.00329
Ag5 -0.00108 -0.00010 -0.00106
Ag6 0.00480 -0.00080 -0.00330
Ag7 0.00277 -0.00029 0.00276
Hg1 0.00008 0.00001 -0.00090
Hg2 0.00099 0.00222 -0.00192
Hg3 0.00136 -0.00245 -0.00119
Hg4 0.00092 -0.00116 -0.00002
Hg5 -0.00001 -0.00325 0.00026
Hg6 0.00023 -0.00012 0.00036
Hg7 -0.00028 -0.00112 -0.00034
Hg8 -0.00036 0.00080 -0.00142
Tl1 -0.00477 0.00253 0.02707
Tl2 0.00022 -0.00012 -0.00102
Tl3 0.00294 0.00786 0.00729
Tl4 -0.00249 0.00252 0.00073
Tl5 0.00018 0.00094 -0.00081
Tl6 0.00410 0.02547 0.00732
Tl7 -0.00190 -0.00232 -0.00642

O9 moved by -0.00200 -0.00469 -0.01411
O1 -0.00003 -0.00019 -0.00016
O2 -0.00046 -0.00120 -0.00265
O3 -0.00005 0.00068 -0.00040
O4 -0.00628 -0.01132 -0.01257
O5 -0.00092 -0.00154 -0.00215
O6 0.00015 0.00126 -0.00273
O7 -0.00092 -0.00134 -0.00099
O8 0.00296 0.00074 -0.00154
O9 0.02157 0.05821 0.06234
O10 -0.00043 0.00166 0.00205
O11 0.00151 -0.00074 0.00021
O12 -0.00084 0.00013 0.00052
O13 -0.00843 0.00162 -0.00074
O14 0.00060 -0.00017 -0.00097
O15 -0.00165 -0.01448 -0.00697
O16 0.00397 -0.00555 0.00202
O17 0.00005 0.00004 -0.00019
O18 -0.00056 -0.00179 -0.00084
Na1 -0.00128 0.00084 0.00050
Na2 0.00067 0.00061 0.00109
Na3 -0.00192 -0.00004 -0.00438
Na4 0.00001 0.00004 0.00074
Na5 -0.00132 -0.00020 -0.00328
Na6 -0.00069 -0.00035 0.00066
Na7 0.00005 0.00105 0.00092
K1 -0.00022 0.00110 -0.00061
K2 -0.00019 -0.00168 -0.00070
K3 -0.00188 0.00065 0.00507
K4 0.00129 0.00105 0.00250
K5 -0.00133 0.00042 -0.00206
K6 0.00007 0.00123 0.00085
K7 0.00111 0.00035 -0.00261
Ag1 0.00099 -0.00201 -0.00092
Ag2 -0.00051 -0.00007 -0.00698
Ag3 0.00064 0.00175 0.00050
Ag4 0.00025 0.00043 0.00095
Ag5 -0.00106 0.00008 0.00020
Ag6 0.00048 0.00202 0.00057
Ag7 0.00014 0.00073 0.00239
Hg1 0.00023 0.00014 -0.00114
Hg2 0.00064 -0.00072 0.00096
Hg3 0.00099 -0.00252 -0.00075
Hg4 0.00139 -0.00061 0.00004
Hg5 0.00040 -0.00102 -0.00004
Hg6 0.00010 -0.00058 0.00080
Hg7 0.00070 0.00093 0.00040
Hg8 -0.00077 0.00227 0.00136
Tl1 -0.00259 -0.00098 -0.02621
Tl2 -0.00013 0.00235 0.00073
Tl3 -0.00548 -0.00490 -0.00180
Tl4 0.00285 0.00033 0.00070
Tl5 0.00039 -0.00050 0.00082
Tl6 -0.00605 -0.02556 -0.00900
Tl7 0.00176 -0.00268 0.00345

O10 moved by 0.01500 0.00000 -0.00001
O1 0.00470 0.00171 -0.00407
O2 -0.00132 0.00082 -0.00137
O3 0.00060 -0.00122 0.00161
O4 0.00175 0.00041 -0.00016
O5 -0.00189 -0.00078 -0.00109
O6 0.00152 0.00192 -0.00065
O7 -0.00144 -0.00300 -0.00135
O8 0.00060 0.00050 -0.00079
O9 0.00128 -0.00022 -0.00128
O10 -0.06416 0.03662 0.02094
O11 -0.00797 0.00052 -0.00190
O12 -0.00179 -0.00043 0.00138
O13 0.00159 -0.00071 -0.00027
O14 0.00189 -0.00052 -0.00036
O15 0.00082 -0.00039 0.00103
O16 0.00952 -0.00604 0.00372
O17 -0.00559 -0.00109 0.00291
O18 -0.00057 0.00004 0.00034
Na1 0.00048 -0.00030 -0.00078
Na2 0.00142 -0.00057 0.00133
Na3 0.00033 0.00166 -0.00025
Na4 0.00023 0.00036 0.00034
Na5 0.00266 -0.00020 -0.00262
Na6 -0.00095 0.00024 0.00084
Na7 0.00027 -0.00048 -0.00043
K1 -0.00521 -0.00147 -0.00241
K2 0.00575 -0.00284 -0.00161
K3 -0.00071 0.00126 0.00123
K4 -0.00039 -0.00120 0.00095
K5 -0.00044 0.00133 0.00122
K6 -0.00187 0.00120 -0.00002
K7 0.00073 -0.00014 -0.00174
Ag1 0.02416 0.01687 -0.00307
Ag2 0.00158 0.00222 -0.00350
Ag3 0.00014 0.00156 -0.00085
Ag4 0.00003 -0.00014 0.00235
Ag5 -0.00046 -0.00013 -0.00058
Ag6 0.00282 0.00067 -0.00133
Ag7 -0.00003 -0.00365 0.00575
Hg1 0.00545 -0.00090 -0.00041
Hg2 0.00082 0.00030 0.00004
Hg3 0.00150 -0.00238 -0.00121
Hg4 0.00116 -0.00085 0.00047
Hg5 0.03088 -0.04991 -0.01393
Hg6 0.00001 0.00078 0.00088
Hg7 0.00291 0.00055 -0.00353
Hg8 -0.00052 0.00180 0.00016
Tl1 -0.00414 0.00077 0.00203
Tl2 0.00061 0.00237 -0.00109
Tl3 -0.00778 0.00304 0.00365
Tl4 0.00180 0.00257 -0.00068
Tl5 -0.00123 0.00094 0.00165
Tl6 -0.00154 -0.00019 -0.00089
Tl7 -0.00002 -0.00324 -0.00060

O10 moved by -0.01500 0.00000 0.00001
O1 -0.00437 -0.00087 0.00385
O2 -0.00061 0.00006 -0.00023
O3 -0.00195 -0.00041 -0.00046
O4 -0.00029 -0.00087 0.00234
O5 -0.00118 -0.00190 -0.00164
O6 -0.00002 -0.00006 0.00083
O7 0.00079 -0.00022 0.00068
O8 0.00087 -0.00037 -0.00042
O9 -0.00092 -0.00193 -0.00092
O10 0.06424 -0.03150 -0.01873
O11 0.00826 -0.00097 0.00026
O12 -0.00063 -0.00041 0.00119
O13 0.00161 0.00069 -0.00039
O14 -0.00104 0.00077 -0.00058
O15 0.00006 -0.00102 0.00029
O16 -0.00953 0.00372 -0.00243
O17 0.00471 0.00169 -0.00286
O18 -0.00080 -0.00159 0.00165
Na1 0.00037 0.00024 0.00054
Na2 -0.00011 0.00128 -0.00023
Na3 0.00029 -0.00008 0.00039
Na4 -0.00014 0.00017 0.00004
Na5 -0.00503 0.00001 -0.00403
Na6 -0.00082 -0.00040 -0.00015
Na7 0.00090 -0.00042 0.00035
K1 0.00507 0.00113 0.00237
K2 -0.00590 0.00127 0.00209
K3 -0.00023 0.00140 0.00088
K4 0.00074 0.00055 0.00063
K5 -0.00073 0.00151 0.00037
K6 0.00232 -0.00080 0.00124
K7 -0.00030 0.00083 -0.00093
Ag1 -0.02626 -0.01985 0.00262
Ag2 -0.00010 0.00101 -0.00483
Ag3 0.00054 0.00095 0.00053
Ag4 0.00011 0.00001 0.00185
Ag5 -0.00168 0.00011 -0.00028
Ag6 0.00250 0.00055 -0.00143
Ag7 0.00290 0.00413 -0.00065
Hg1 -0.00505 0.00104 -0.00158
Hg2 0.00081 0.00120 -0.00100
Hg3 0.00085 -0.00258 -0.00072
Hg4 0.00114 -0.00092 -0.00045
Hg5 -0.03011 0.04546 0.01433
Hg6 0.00031 -0.00149 0.00027
Hg7 -0.00247 -0.00071 0.00363
Hg8 -0.00061 0.00127 -0.00022
Tl1 -0.00283 0.00062 0.00185
Tl2 -0.00055 -0.00015 0.00081
Tl3 0.00507 -0.00047 0.00201
Tl4 -0.00145 0.00032 0.00212
Tl5 0.00179 -0.00051 -0.00161
Tl6 -0.00044 0.00029 -0.00090
Tl7 -0.00010 -0.00176 -0.00234

O10 moved by 0.00189 0.01488 -0.00001
O1 0.00515 -0.00184 -0.00070
O2 -0.00159 0.00145 -0.00192
O3 0.00018 -0.00229 0.00199
O4 0.00015 -0.00046 -0.00095
O5 0.00055 0.00374 0.00362
O6 0.00092 0.00174 -0.00082
O7 0.00019 -0.00084 0.00187
O8 0.00084 0.00121 -0.00076
O9 -0.00023 0.00194 -0.00196
O10 0.02807 -0.19874 -0.02957
O11 -0.00541 -0.00709 0.00724
O12 -0.00161 -0.00104 0.00090
O13 -0.00127 0.00167 -0.00038
O14 0.00199 -0.00074 0.00071
O15 -0.00094 0.00200 -0.00030
O16 -0.00630 0.00039 -0.00024
O17 -0.00243 0.00345 -0.00675
O18 -0.00032 0.00063 -0.00024
Na1 0.00071 -0.00259 0.00129
Na2 0.00079 -0.00163 0.00190
Na3 0.00061 0.00006 0.00061
Na4 0.00078 0.00073 0.00120
Na5 -0.00114 0.00368 -0.00439
Na6 -0.00074 0.00034 -0.00034
Na7 0.00120 0.00001 0.00031
K1 -0.00150 0.00154 -0.00098
K2 -0.00356 0.00426 0.00201
K3 -0.00040 0.00087 0.00127
K4 -0.00016 -0.00165 0.00095
K5 -0.00076 -0.00041 0.00034
K6 0.00127 0.00111 0.00077
K7 -0.00098 -0.00162 -0.00115
Ag1 0.02499 0.01654 -0.00357
Ag2 0.00077 0.00315 -0.00409
Ag3 -0.00013 0.00131 -0.00009
Ag4 -0.00019 -0.00011 0.00213
Ag5 -0.00197 0.00050 -0.00075
Ag6 0.00227 0.00128 -0.00227
Ag7 0.00072 0.00327 -0.00780
Hg1 -0.00026 0.00418 -0.00749
Hg2 0.00055 0.00010 0.00018
Hg3 0.00087 -0.00272 -0.00135
Hg4 0.00147 -0.00053 -0.00177
Hg5 -0.04015 0.16682 0.04235
Hg6 0.00094 0.00023 0.00289
Hg7 -0.00178 -0.00133 0.00260
Hg8 -0.00035 0.00131 -0.00105
Tl1 -0.00220 -0.00164 0.00282
Tl2 -0.00079 -0.00133 0.00005
Tl3 -0.00454 -0.00020 0.00480
Tl4 0.00192 0.00373 -0.00280
Tl5 -0.00098 0.00107 0.00124
Tl6 0.00504 -0.00217 -0.00090
Tl7 -0.00025 -0.00330 -0.00068

O10 moved by -0.00189 -0.01488 0.00001
O1 -0.00483 0.00260 0.00059
O2 -0.00033 -0.00056 0.00033
O3 -0.00152 0.00066 -0.00082
O4 0.00128 0.00001 0.00310
O5 -0.00364 -0.00641 -0.00637
O6 0.00057 0.00012 0.00101
O7 -0.00084 -0.00238 -0.00251
O8 0.00064 -0.00107 -0.00045
O9 0.00056 -0.00398 -0.00025
O10 -0.02331 0.19258 0.02727
O11 0.00508 0.00704 -0.00851
O12 -0.00081 0.00019 0.00169
O13 0.00445 -0.00165 -0.00029
O14 -0.00108 0.00098 -0.00165
O15 0.00177 -0.00338 0.00157
O16 0.00630 -0.00265 0.00145
O17 0.00151 -0.00284 0.00667
O18 -0.00107 -0.00218 0.00224
Na1 0.00014 0.00250 -0.00147
Na2 0.00052 0.00232 -0.00079
Na3 0.00002 0.00152 -0.00046
Na4 -0.00069 -0.00020 -0.00082
Na5 -0.00123 -0.00386 -0.00225
Na6 -0.00103 -0.00049 0.00101
Na7 -0.00004 -0.00090 -0.00038
K1 0.00144 -0.00183 0.00098
K2 0.00329 -0.00562 -0.00144
K3 -0.00055 0.00178 0.00084
K4 0.00051 0.00099 0.00062
K5 -0.00041 0.00321 0.00122
K6 -0.00083 -0.00066 0.00044
K7 0.00137 0.00228 -0.00152
Ag1 -0.02778 -0.01948 0.00317
Ag2 0.00071 0.00008 -0.00425
Ag3 0.00081 0.00121 -0.00025
Ag4 0.00032 -0.00003 0.00207
Ag5 -0.00015 -0.00052 -0.00012
Ag6 0.00305 -0.00005 -0.00049
Ag7 0.00230 -0.00267 0.01316
Hg1 0.00068 -0.00389 0.00525
Hg2 0.00108 0.00140 -0.00115
Hg3 0.00147 -0.00223 -0.00061
Hg4 0.00085 -0.00123 0.00174
Hg5 0.03719 -0.16084 -0.03777
Hg6 -0.00063 -0.00096 -0.00169
Hg7 0.00225 0.00113 -0.00258
Hg8 -0.00078 0.00176 0.00099
Tl1 -0.00475 0.00299 0.00107
Tl2 0.00087 0.00351 -0.00030
Tl3 0.00192 0.00276 0.00087
Tl4 -0.00150 -0.00096 0.00417
Tl5 0.00154 -0.00063 -0.00122
Tl6 -0.00683 0.00223 -0.00088
Tl7 0.00013 -0.00172 -0.00225

O10 moved by 0.00200 0.00469 0.01411
O1 -0.00477 0.00114 0.00082
O2 -0.00043 0.00047 0.00160
O3 0.00114 0.00123 0.00306
O4 0.00088 -0.00119 0.00095
O5 0.00008 -0.00063 0.00205
O6 0.00017 -0.00008 0.00119
O7 0.00031 0.00148 0.00234
O8 0.00057 0.00018 -0.00080
O9 0.00007 -0.00038 -0.00200
O10 0.02099 -0.08778 -0.08355
O11 -0.00082 -0.00859 -0.00558
O12 -0.00155 0.00019 0.00540
O13 -0.00065 0.00084 -0.00060
O14 0.00181 -0.00065 0.00176
O15 -0.00019 -0.00038 -0.00127
O16 0.00578 -0.00376 -0.00179
O17 0.00218 -0.00632 0.00206
O18 -0.00054 -0.00052 0.00163
Na1 -0.00021 0.00026 0.00160
Na2 0.00018 0.00138 -0.00100
Na3 0.00069 0.00080 0.00100
Na4 -0.00039 0.00018 -0.00135
Na5 -0.00153 -0.00090 -0.00346
Na6 -0.00078 -0.00042 -0.00144
Na7 0.00044 -0.00006 -0.00043
K1 -0.00102 -0.00019 0.00232
K2 -0.00177 0.00074 0.00332
K3 -0.00053 0.00131 0.00061
K4 0.00103 0.00046 0.00043
K5 -0.00075 0.00061 0.00069
K6 -0.00120 0.00166 0.00104
K7 -0.00007 -0.00023 -0.00019
Ag1 0.00013 -0.00339 0.00078
Ag2 0.00113 0.00168 -0.00290
Ag3 -0.00034 0.00142 -0.00019
Ag4 -0.00010 0.00011 0.00168
Ag5 -0.00139 -0.00003 -0.00019
Ag6 0.00199 0.00111 -0.00210
Ag7 0.00548 -0.01658 0.03122
Hg1 0.00371 0.00049 -0.00228
Hg2 0.00131 0.00071 -0.00100
Hg3 0.00098 -0.00374 -0.00258
Hg4 0.00124 -0.00098 -0.00073
Hg5 -0.02740 0.11030 0.04480
Hg6 0.00168 0.00199 0.00303
Hg7 -0.00407 0.00028 0.00291
Hg8 -0.00001 0.00052 -0.00197
Tl1 -0.00231 -0.00012 0.00255
Tl2 0.00097 0.00389 -0.00192
Tl3 -0.00459 0.00147 0.00385
Tl4 0.00051 0.00266 -0.00160
Tl5 0.00081 -0.00013 -0.00188
Tl6 0.00101 -0.00080 0.00032
Tl7 0.00015 -0.00172 -0.00221

O10 moved by -0.00200 -0.00469 -0.01411
O1 0.00507 -0.00035 -0.00093
O2 -0.00149 0.00040 -0.00318
O3 -0.00254 -0.00287 -0.00192
O4 0.00056 0.00074 0.00118
O5 -0.00317 -0.00203 -0.00480
O6 0.00133 0.00193 -0.00100
O7 -0.00096 -0.00476 -0.00304
O8 0.00091 -0.00006 -0.00042
O9 0.00029 -0.00169 -0.00020
O10 -0.02037 0.08785 0.08494
O11 0.00084 0.00813 0.00375
O12 -0.00087 -0.00102 -0.00284
O13 0.00388 -0.00085 -0.00007
O14 -0.00092 0.00089 -0.00270
O15 0.00105 -0.00101 0.00258
O16 -0.00581 0.00150 0.00299
O17 -0.00306 0.00702 -0.00207
O18 -0.00083 -0.00100 0.00035
Na1 0.00106 -0.00032 -0.00182
Na2 0.00113 -0.00067 0.00211
Na3 -0.00007 0.00077 -0.00085
Na4 0.00050 0.00034 0.00175
Na5 -0.00111 0.00059 -0.00395
Na6 -0.00100 0.00027 0.00213
Na7 0.00072 -0.00085 0.00037
K1 0.00094 -0.00013 -0.00232
K2 0.00144 -0.00211 -0.00270
K3 -0.00042 0.00134 0.00150
K4 -0.00068 -0.00112 0.00114
K5 -0.00041 0.00222 0.00088
K6 0.00166 -0.00124 0.00016
K7 0.00049 0.00091 -0.00248
Ag1 -0.00088 0.00201 -0.00175
Ag2 0.00036 0.00157 -0.00543
Ag3 0.00101 0.00110 -0.00014
Ag4 0.00023 -0.00024 0.00252
Ag5 -0.00077 0.00003 -0.00065
Ag6 0.00334 0.00011 -0.00065
Ag7 -0.00215 0.01614 -0.02452
Hg1 -0.00342 -0.00035 0.00025
Hg2 0.00031 0.00078 0.00003
Hg3 0.00139 -0.00121 0.00065
Hg4 0.00107 -0.00079 0.00074
Hg5 0.02647 -0.11068 -0.04375
Hg6 -0.00134 -0.00264 -0.00182
Hg7 0.00449 -0.00046 -0.00287
Hg8 -0.00110 0.00256 0.00192
Tl1 -0.00467 0.00149 0.00134
Tl2 -0.00086 -0.00168 0.00163
Tl3 0.00193 0.00110 0.00182
Tl4 -0.00012 0.00022 0.00303
Tl5 -0.00024 0.00055 0.00190
Tl6 -0.00293 0.00088 -0.00211
Tl7 -0.00027 -0.00330 -0.00072

O11 moved by 0.01500 0.00000 -0.00001
O1 0.00141 0.00026 -0.00007
O2 -0.00073 0.00038 -0.00103
O3 -0.00120 -0.00080 0.00048
O4 0.00022 -0.00042 0.00060
O5 -0.00245 -0.00055 -0.00359
O6 0.00062 0.00090 0.00016
O7 0.00000 -0.00148 -0.00157
O8 0.00271 0.00069 0.00093
O9 -0.00026 -0.00872 -0.00001
O10 -0.00832 -0.00272 0.00291
O11 -0.05257 0.03830 0.00672
O12 -0.00212 -0.00039 0.00075
O13 0.00564 0.00076 -0.00146
O14 0.00230 0.00168 -0.00117
O15 0.00657 -0.00528 0.00904
O16 0.00075 -0.00164 0.00056
O17 -0.00107 0.00002 -0.00161
O18 -0.00100 -0.00082 0.00090
Na1 0.00611 -0.00077 0.00396
Na2 0.00069 0.00021 0.00099
Na3 -0.00112 0.00121 -0.00017
Na4 0.00048 0.00053 0.00064
Na5 -0.00088 0.00020 -0.00264
Na6 -0.00118 -0.00012 0.00037
Na7 0.00042 -0.00031 -0.00003
K1 -0.00091 -0.00055 -0.00015
K2 -0.00103 -0.00028 0.00045
K3 -0.00040 0.00193 0.00189
K4 -0.00075 -0.00034 0.00058
K5 0.00189 -0.00016 -0.00030
K6 0.00059 -0.00153 -0.00043
K7 0.00247 -0.00072 -0.00158
Ag1 0.00024 -0.00055 -0.00078
Ag2 0.00126 0.00169 -0.00389
Ag3 0.00045 0.00110 0.00004
Ag4 0.00233 -0.00262 0.00410
Ag5 -0.00090 0.00011 -0.00058
Ag6 0.00328 0.00023 -0.00118
Ag7 0.00083 0.00059 0.00132
Hg1 -0.00153 0.00022 -0.00112
Hg2 0.00063 0.00112 -0.00123
Hg3 0.00135 -0.00285 -0.00038
Hg4 0.00204 -0.00055 -0.00200
Hg5 0.02932 -0.03468 -0.01095
Hg6 0.00003 -0.00131 0.00185
Hg7 0.00046 -0.00010 -0.00059
Hg8 -0.00083 0.00162 0.00059
Tl1 -0.00566 0.00558 -0.00055
Tl2 0.00004 0.00093 -0.00013
Tl3 -0.00046 0.00377 0.00318
Tl4 -0.00095 0.00018 0.00186
Tl5 0.00014 0.00030 0.00051
Tl6 0.01093 0.00817 -0.00478
Tl7 0.00013 -0.00240 -0.00143

O11 moved by -0.01500 0.00000 0.00001
O1 -0.00114 0.00052 -0.00007
O2 -0.00120 0.00050 -0.00056
O3 -0.00015 -0.00082 0.00068
O4 0.00123 -0.00002 0.00154
O5 -0.00065 -0.00213 0.00087
O6 0.00088 0.00094 0.00002
O7 -0.00065 -0.00173 0.00090
O8 -0.00127 -0.00051 -0.00209
O9 0.00066 0.00674 -0.00220
O10 0.00791 0.00580 -0.00047
O11 0.05474 -0.03964 -0.00870
O12 -0.00030 -0.00045 0.00183
O13 -0.00243 -0.00070 0.00074
O14 -0.00144 -0.00147 0.00025
O15 -0.00578 0.00396 -0.00792
O16 -0.00076 -0.00063 0.00066
O17 0.00019 0.00060 0.00168
O18 -0.00039 -0.00072 0.00110
Na1 -0.00519 0.00069 -0.00411
Na2 0.00062 0.00050 0.00011
Na3 0.00175 0.00032 0.00031
Na4 -0.00038 0.00001 -0.00026
Na5 -0.00148 -0.00039 -0.00397
Na6 -0.00059 -0.00004 0.00031
Na7 0.00073 -0.00059 -0.00005
K1 0.00082 0.00024 0.00014
K2 0.00056 -0.00098 0.00023
K3 -0.00057 0.00071 0.00021
K4 0.00110 -0.00031 0.00101
K5 -0.00304 0.00301 0.00189
K6 -0.00016 0.00197 0.00164
K7 -0.00131 0.00152 -0.00114
Ag1 -0.00119 -0.00098 -0.00012
Ag2 0.00022 0.00154 -0.00443
Ag3 0.00022 0.00142 -0.00037
Ag4 -0.00225 0.00253 0.00010
Ag5 -0.00123 -0.00012 -0.00029
Ag6 0.00204 0.00100 -0.00157
Ag7 0.00210 -0.00016 0.00387
Hg1 0.00189 -0.00006 -0.00090
Hg2 0.00101 0.00039 0.00024
Hg3 0.00101 -0.00212 -0.00156
Hg4 0.00028 -0.00123 0.00203
Hg5 -0.02951 0.03096 0.01152
Hg6 0.00028 0.00060 -0.00071
Hg7 0.00000 -0.00005 0.00063
Hg8 -0.00029 0.00145 -0.00066
Tl1 -0.00133 -0.00425 0.00444
Tl2 0.00005 0.00128 -0.00018
Tl3 -0.00219 -0.00120 0.00247
Tl4 0.00133 0.00267 -0.00043
Tl5 0.00043 0.00014 -0.00048
Tl6 -0.01495 -0.00806 0.00328
Tl7 -0.00025 -0.00260 -0.00150

O11 moved by 0.00189 0.01488 -0.00001
O1 -0.00100 0.00041 -0.00008
O2 -0.00101 0.00050 -0.00092
O3 -0.00024 -0.00055 0.00037
O4 0.00011 0.00295 0.00202
O5 -0.00067 0.00111 -0.00340
O6 0.00078 0.00042 0.00038
O7 0.00028 -0.00104 -0.00198
O8 0.00186 0.00143 0.00207
O9 -0.00647 0.00495 -0.00195
O10 -0.00038 -0.00631 -0.00510
O11 0.02990 -0.21093 -0.03759
O12 -0.00132 -0.00087 0.00143
O13 0.00034 0.00152 -0.00137
O14 0.00040 -0.00012 -0.00138
O15 -0.00251 -0.00155 -0.00188
O16 -0.00191 0.00022 0.00054
O17 -0.00082 -0.00072 0.00379
O18 0.00008 0.00000 0.00263
Na1 0.00080 0.00398 -0.00008
Na2 0.00067 0.00098 0.00052
Na3 0.00044 -0.00013 0.00003
Na4 -0.00023 0.00032 -0.00030
Na5 -0.00152 -0.00087 -0.00424
Na6 -0.00092 -0.00005 0.00056
Na7 0.00038 -0.00091 0.00004
K1 0.00057 0.00032 -0.00003
K2 0.00071 -0.00173 -0.00016
K3 -0.00015 0.00124 0.00028
K4 0.00025 0.00001 0.00137
K5 -0.00001 0.00483 0.00078
K6 -0.00091 0.00078 0.00026
K7 -0.00138 0.00132 -0.00092
Ag1 -0.00122 -0.00393 -0.00091
Ag2 0.00060 0.00109 -0.00438
Ag3 0.00037 0.00123 -0.00033
Ag4 0.00022 0.00049 0.00151
Ag5 -0.00059 -0.00056 0.00001
Ag6 0.00287 0.00040 -0.00099
Ag7 0.00300 -0.00101 0.00500
Hg1 0.00197 0.00049 -0.00070
Hg2 0.00078 0.00234 -0.00242
Hg3 0.00108 -0.00232 -0.00136
Hg4 0.00190 -0.00009 -0.00396
Hg5 -0.03897 0.19620 0.05250
Hg6 -0.00124 0.00001 -0.00132
Hg7 0.00237 0.00161 -0.00303
Hg8 -0.00085 0.00158 0.00070
Tl1 -0.00187 -0.00102 0.00475
Tl2 -0.00050 -0.00082 -0.00064
Tl3 -0.00140 -0.00225 0.00321
Tl4 -0.00006 0.00084 0.00118
Tl5 0.00048 0.00021 -0.00036
Tl6 0.01467 0.00693 -0.00226
Tl7 0.00026 -0.00293 -0.00192

O11 moved by -0.00189 -0.01488 0.00001
O1 0.00132 0.00038 -0.00006
O2 -0.00091 0.00038 -0.00067
O3 -0.00112 -0.00109 0.00078
O4 0.00131 -0.00339 0.00015
O5 -0.00242 -0.00379 0.00065
O6 0.00071 0.00144 -0.00019
O7 -0.00093 -0.00220 0.00128
O8 -0.00036 -0.00131 -0.00328
O9 0.00674 -0.00702 -0.00026
O10 0.00020 0.00908 0.00756
O11 -0.03389 0.22432 0.03934
O12 -0.00111 0.00003 0.00114
O13 0.00288 -0.00156 0.00071
O14 0.00050 0.00038 0.00044
O15 0.00344 0.00009 0.00326
O16 0.00195 -0.00252 0.00068
O17 -0.00007 0.00137 -0.00384
O18 -0.00144 -0.00153 -0.00063
Na1 0.00007 -0.00409 -0.00011
Na2 0.00064 -0.00028 0.00059
Na3 0.00018 0.00173 0.00012
Na4 0.00034 0.00022 0.00069
Na5 -0.00083 0.00070 -0.00231
Na6 -0.00085 -0.00011 0.00012
Na7 0.00077 0.00001 -0.00012
K1 -0.00070 -0.00066 0.00001
K2 -0.00122 0.00050 0.00086
K3 -0.00079 0.00142 0.00184
K4 0.00009 -0.00067 0.00020
K5 -0.00113 -0.00142 0.00115
K6 0.00137 -0.00038 0.00094
K7 0.00186 -0.00061 -0.00176
Ag1 0.00036 0.00250 -0.00001
Ag2 0.00089 0.00214 -0.00394
Ag3 0.00031 0.00128 0.00000
Ag4 -0.00007 -0.00065 0.00271
Ag5 -0.00155 0.00054 -0.00088
Ag6 0.00245 0.00082 -0.00175
Ag7 -0.00012 0.00145 0.00006
Hg1 -0.00166 -0.00036 -0.00133
Hg2 0.00083 -0.00083 0.00145
Hg3 0.00128 -0.00263 -0.00057
Hg4 0.00042 -0.00166 0.00399
Hg5 0.04320 -0.21481 -0.05592
Hg6 0.00157 -0.00072 0.00253
Hg7 -0.00195 -0.00183 0.00309
Hg8 -0.00027 0.00149 -0.00077
Tl1 -0.00509 0.00245 -0.00086
Tl2 0.00057 0.00305 0.00034
Tl3 -0.00122 0.00485 0.00246
Tl4 0.00038 0.00201 0.00030
Tl5 0.00008 0.00024 0.00041
Tl6 -0.01663 -0.00665 0.00048
Tl7 -0.00038 -0.00209 -0.00105

O11 moved by 0.00200 0.00469 0.01411
O1 -0.00225 0.00186 0.00161
O2 -0.00095 0.00059 -0.00010
O3 -0.00034 -0.00020 0.00210
O4 0.00014 0.00147 0.00091
O5 -0.00191 -0.00403 0.00174
O6 0.00059 0.00132 0.00134
O7 0.00038 -0.00193 0.00036
O8 0.00160 0.00054 0.00019
O9 -0.00225 0.00025 -0.00230
O10 -0.00200 0.00623 -0.00758
O11 0.01197 -0.10163 -0.07553
O12 -0.00045 -0.00027 0.00207
O13 0.00142 0.00003 -0.00087
O14 0.00091 -0.00056 -0.00045
O15 0.00818 -0.00465 0.00187
O16 -0.00124 -0.00054 0.00028
O17 -0.00255 0.00276 0.00556
O18 0.00013 -0.00033 0.00224
Na1 0.00401 -0.00134 0.02117
Na2 0.00081 0.00087 -0.00071
Na3 0.00033 0.00042 0.00042
Na4 -0.00106 -0.00058 -0.00135
Na5 -0.00164 -0.00119 -0.00439
Na6 -0.00068 0.00008 0.00029
Na7 0.00055 -0.00051 0.00005
K1 0.00053 -0.00014 0.00043
K2 0.00065 -0.00127 -0.00021
K3 -0.00012 0.00098 0.00096
K4 0.00043 -0.00022 0.00033
K5 0.00000 0.00495 0.00397
K6 -0.00200 -0.00148 -0.00078
K7 0.00095 0.00095 0.00128
Ag1 -0.00152 -0.00257 -0.00037
Ag2 0.00097 0.00183 -0.00433
Ag3 0.00016 0.00135 -0.00024
Ag4 0.00054 0.00054 0.00211
Ag5 -0.00086 -0.00005 -0.00012
Ag6 0.00201 0.00173 -0.00250
Ag7 0.00269 -0.00066 0.00454
Hg1 0.00460 -0.00060 -0.00041
Hg2 0.00050 0.00117 -0.00167
Hg3 -0.00052 -0.00199 -0.00323
Hg4 0.00047 -0.00021 0.00253
Hg5 -0.01770 0.09114 0.04133
Hg6 -0.00013 -0.00087 -0.00007
Hg7 0.00062 0.00053 -0.00062
Hg8 -0.00031 0.00202 -0.00055
Tl1 -0.00360 0.00302 0.00249
Tl2 -0.00057 -0.00015 -0.00064
Tl3 -0.00125 -0.00012 0.00316
Tl4 0.00104 0.00260 0.00039
Tl5 0.00042 -0.00100 -0.00224
Tl6 -0.00164 0.00282 0.00676
Tl7 -0.00005 -0.00293 -0.00123

O11 moved by -0.00200 -0.00469 -0.01411
O1 0.00253 -0.00105 -0.00171
O2 -0.00098 0.00029 -0.00149
O3 -0.00101 -0.00144 -0.00091
O4 0.00129 -0.00191 0.00123
O5 -0.00116 0.00136 -0.00445
O6 0.00091 0.00054 -0.00115
O7 -0.00101 -0.00129 -0.00102
O8 -0.00011 -0.00042 -0.00141
O9 0.00258 -0.00237 0.00009
O10 0.00174 -0.00330 0.01020
O11 -0.01248 0.10302 0.07495
O12 -0.00196 -0.00056 0.00050
O13 0.00180 -0.00006 0.00021
O14 -0.00003 0.00081 -0.00050
O15 -0.00733 0.00329 -0.00053
O16 0.00125 -0.00174 0.00094
O17 0.00170 -0.00219 -0.00558
O18 -0.00150 -0.00121 -0.00024
Na1 -0.00344 0.00173 -0.02322
Na2 0.00050 -0.00016 0.00182
Na3 0.00029 0.00117 -0.00027
Na4 0.00115 0.00111 0.00173
Na5 -0.00072 0.00102 -0.00220
Na6 -0.00109 -0.00024 0.00039
Na7 0.00060 -0.00039 -0.00012
K1 -0.00063 -0.00020 -0.00044
K2 -0.00113 0.00001 0.00089
K3 -0.00082 0.00168 0.00116
K4 -0.00008 -0.00043 0.00124
K5 -0.00116 -0.00165 -0.00217
K6 0.00245 0.00192 0.00198
K7 -0.00053 -0.00025 -0.00396
Ag1 0.00059 0.00105 -0.00054
Ag2 0.00052 0.00141 -0.00400
Ag3 0.00052 0.00117 -0.00008
Ag4 -0.00038 -0.00068 0.00211
Ag5 -0.00127 0.00003 -0.00075
Ag6 0.00332 -0.00049 -0.00026
Ag7 0.00022 0.00111 0.00061
Hg1 -0.00428 0.00076 -0.00163
Hg2 0.00112 0.00033 0.00070
Hg3 0.00283 -0.00292 0.00123
Hg4 0.00184 -0.00162 -0.00237
Hg5 0.01892 -0.09813 -0.04061
Hg6 0.00044 0.00016 0.00122
Hg7 -0.00017 -0.00069 0.00067
Hg8 -0.00083 0.00105 0.00048
Tl1 -0.00338 -0.00162 0.00137
Tl2 0.00065 0.00238 0.00034
Tl3 -0.00138 0.00272 0.00250
Tl4 -0.00069 0.00027 0.00104
Tl5 0.00015 0.00141 0.00224
Tl6 -0.00031 -0.00266 -0.00854
Tl7 -0.00007 -0.00208 -0.00170

O12 moved by 0.01500 0.00000 -0.00001
O1 0.00087 0.00027 -0.00010
O2 -0.00058 0.00101 -0.00032
O3 0.00676 -0.00055 -0.00219
O4 0.00087 -0.00007 0.00134
O5 -0.00245 -0.00106 -0.00163
O6 0.00341 0.00371 -0.00037
O7 -0.00229 -0.00323 0.00085
O8 -0.00830 0.00340 -0.00299
O9 0.00032 -0.00105 -0.00150
O10 -0.00076 0.00136 0.00113
O11 -0.00082 -0.00038 0.00009
O12 -0.07963 -0.00181 0.04781
O13 0.00218 0.00007 -0.00082
O14 0.00256 -0.00078 -0.00220
O15 0.00033 -0.00064 0.00107
O16 0.00090 -0.00141 0.00032
O17 -0.00304 -0.00038 -0.00104
O18 -0.00457 0.00027 0.00320
Na1 0.00074 -0.00033 -0.00001
Na2 0.00131 -0.00023 0.00028
Na3 -0.00056 0.00043 0.00085
Na4 0.01128 -0.00839 -0.00311
Na5 0.00249 -0.00011 -0.00535
Na6 0.02885 -0.02175 0.00475
Na7 0.00030 -0.00031 -0.00005
K1 -0.00028 -0.00010 -0.00001
K2 -0.00068 -0.00022 -0.00043
K3 -0.00174 0.00094 0.00119
K4 -0.00029 -0.00055 0.00078
K5 0.00038 0.00140 0.00094
K6 -0.00005 0.00047 0.00107
K7 0.00008 0.00063 -0.00053
Ag1 -0.00017 -0.00044 -0.00022
Ag2 0.00082 0.00093 -0.00367
Ag3 -0.00175 0.00016 -0.00086
Ag4 -0.00017 -0.00098 0.00276
Ag5 -0.00043 -0.00026 -0.00087
Ag6 0.00290 -0.00090 -0.00033
Ag7 0.00133 0.00052 0.00308
Hg1 0.00092 -0.00046 -0.00223
Hg2 0.03929 0.03684 -0.04270
Hg3 0.00017 -0.00280 0.00040
Hg4 0.00351 -0.00097 0.00070
Hg5 0.00051 -0.00266 -0.00012
Hg6 0.00108 -0.00073 0.00135
Hg7 0.00026 -0.00027 0.00013
Hg8 0.00008 0.00197 -0.00019
Tl1 -0.00399 0.00107 0.00244
Tl2 0.00086 -0.00124 -0.00197
Tl3 -0.00194 0.00151 0.00338
Tl4 0.00036 0.00183 0.00041
Tl5 -0.00188 -0.00113 -0.00083
Tl6 0.00003 0.00060 -0.00094
Tl7 0.00065 -0.00322 -0.00276

O12 moved by -0.01500 0.00000 0.00001
O1 -0.00060 0.00053 -0.00001
O2 -0.00135 -0.00014 -0.00128
O3 -0.00817 -0.00109 0.00348
O4 0.00058 -0.00038 0.00080
O5 -0.00062 -0.00162 -0.00111
O6 -0.00192 -0.00183 0.00055
O7 0.00167 0.00006 -0.00154
O8 0.00968 -0.00305 0.00156
O9 0.00004 -0.00104 -0.00069
O10 0.00040 0.00202 0.00148
O11 0.00100 -0.00039 -0.00176
O12 0.07702 0.00187 -0.04558
O13 0.00104 -0.00008 0.00015
O14 -0.00170 0.00099 0.00125
O15 0.00055 -0.00077 0.00022
O16 -0.00091 -0.00086 0.00091
O17 0.00218 0.00095 0.00100
O18 0.00328 -0.00188 -0.00123
Na1 0.00011 0.00027 -0.00023
Na2 -0.00001 0.00095 0.00083
Na3 0.00120 0.00115 -0.00072
Na4 -0.01183 0.00972 0.00375
Na5 -0.00484 -0.00009 -0.00121
Na6 -0.02904 0.01997 -0.00380
Na7 0.00086 -0.00059 -0.00002
K1 0.00020 -0.00023 -0.00001
K2 0.00020 -0.00104 0.00111
K3 0.00080 0.00171 0.00093
K4 0.00065 -0.00011 0.00079
K5 -0.00155 0.00143 0.00063
K6 0.00049 -0.00005 0.00013
K7 0.00035 0.00006 -0.00215
Ag1 -0.00079 -0.00109 -0.00068
Ag2 0.00067 0.00232 -0.00466
Ag3 0.00244 0.00238 0.00055
Ag4 0.00032 0.00087 0.00146
Ag5 -0.00172 0.00024 0.00001
Ag6 0.00243 0.00215 -0.00244
Ag7 0.00159 -0.00007 0.00207
Hg1 -0.00055 0.00062 0.00021
Hg2 -0.03821 -0.03546 0.04173
Hg3 0.00204 -0.00238 -0.00230
Hg4 -0.00125 -0.00079 -0.00070
Hg5 -0.00012 -0.00157 0.00036
Hg6 -0.00072 0.00005 -0.00018
Hg7 0.00017 0.00010 -0.00006
Hg8 -0.00120 0.00110 0.00013
Tl1 -0.00299 0.00030 0.00144
Tl2 -0.00076 0.00348 0.00168
Tl3 -0.00069 0.00108 0.00227
Tl4 -0.00001 0.00103 0.00104
Tl5 0.00244 0.00155 0.00083
Tl6 -0.00201 -0.00053 -0.00083
Tl7 -0.00081 -0.00178 -0.00016

O12 moved by 0.00189 0.01488 -0.00001
O1 0.00172 -0.00045 -0.00013
O2 -0.00011 0.00267 0.00059
O3 0.00303 -0.00373 -0.00071
O4 0.00044 0.00056 0.00105
O5 -0.00186 0.00004 -0.00190
O6 0.00014 0.00276 0.00013
O7 -0.00016 0.00635 -0.00535
O8 -0.00030 -0.00383 -0.00517
O9 0.00056 -0.00079 -0.00187
O10 -0.00027 0.00103 0.00211
O11 -0.00001 -0.00084 -0.00040
O12 -0.01390 -0.13630 0.11888
O13 0.00149 0.00071 -0.00159
O14 -0.00027 0.00100 0.00127
O15 0.00038 0.00023 0.00008
O16 0.00035 -0.00042 0.00037
O17 -0.00104 0.00284 0.00640
O18 -0.00795 0.01118 0.00120
Na1 0.00069 -0.00072 -0.00025
Na2 0.00050 -0.00241 -0.00033
Na3 -0.00068 -0.00019 0.00151
Na4 -0.00585 0.01068 0.00242
Na5 -0.00044 0.00333 -0.00584
Na6 -0.01887 0.01578 -0.00292
Na7 0.00039 -0.00094 -0.00006
K1 0.00003 0.00007 -0.00059
K2 -0.00004 -0.00031 0.00082
K3 -0.00214 0.00063 0.00091
K4 -0.00017 -0.00081 0.00078
K5 0.00073 0.00102 0.00178
K6 0.00061 0.00052 0.00028
K7 0.00040 0.00100 0.00015
Ag1 -0.00037 -0.00037 -0.00039
Ag2 0.00051 0.00143 -0.00398
Ag3 -0.00168 -0.00093 -0.00054
Ag4 0.00070 0.00045 0.00129
Ag5 -0.00020 -0.00010 -0.00076
Ag6 0.00265 -0.00096 -0.00029
Ag7 0.00101 -0.00070 0.00217
Hg1 -0.00256 0.00096 -0.00303
Hg2 0.04819 0.10419 -0.10802
Hg3 -0.00245 -0.00045 0.00078
Hg4 0.00100 -0.00150 0.00051
Hg5 0.00013 -0.00175 -0.00096
Hg6 -0.00009 -0.00194 -0.00281
Hg7 0.00016 -0.00053 0.00018
Hg8 -0.00029 -0.00148 -0.00176
Tl1 -0.00357 0.00050 0.00287
Tl2 -0.00089 -0.00441 -0.00019
Tl3 -0.00157 0.00094 0.00361
Tl4 -0.00028 0.00066 0.00212
Tl5 -0.00023 0.00045 0.00004
Tl6 -0.00097 0.00010 -0.00054
Tl7 0.00341 -0.00520 -0.00393

O12 moved by -0.00189 -0.01488 0.00001
O1 -0.00145 0.00124 0.00000
O2 -0.00181 -0.00178 -0.00219
O3 -0.00441 0.00221 0.00192
O4 0.00100 -0.00101 0.00108
O5 -0.00121 -0.00272 -0.00083
O6 0.00134 -0.00098 0.00007
O7 -0.00043 -0.00961 0.00475
O8 0.00191 0.00410 0.00347
O9 -0.00019 -0.00131 -0.00034
O10 -0.00011 0.00234 0.00047
O11 0.00017 0.00007 -0.00124
O12 0.00944 0.13257 -0.11049
O13 0.00174 -0.00072 0.00091
O14 0.00114 -0.00075 -0.00221
O15 0.00049 -0.00165 0.00124
O16 -0.00033 -0.00186 0.00084
O17 0.00016 -0.00228 -0.00636
O18 0.00655 -0.01270 0.00078
Na1 0.00016 0.00066 0.00001
Na2 0.00080 0.00309 0.00143
Na3 0.00130 0.00176 -0.00136
Na4 0.00540 -0.00977 -0.00188
Na5 -0.00195 -0.00352 -0.00069
Na6 0.01793 -0.01625 0.00369
Na7 0.00077 0.00004 -0.00002
K1 -0.00012 -0.00041 0.00059
K2 -0.00044 -0.00096 -0.00012
K3 0.00118 0.00202 0.00120
K4 0.00052 0.00016 0.00079
K5 -0.00189 0.00181 -0.00020
K6 -0.00017 -0.00009 0.00093
K7 0.00003 -0.00030 -0.00280
Ag1 -0.00059 -0.00115 -0.00050
Ag2 0.00099 0.00180 -0.00435
Ag3 0.00239 0.00348 0.00024
Ag4 -0.00056 -0.00057 0.00292
Ag5 -0.00196 0.00006 -0.00011
Ag6 0.00267 0.00221 -0.00247
Ag7 0.00191 0.00117 0.00301
Hg1 0.00290 -0.00079 0.00101
Hg2 -0.04476 -0.09976 0.10127
Hg3 0.00463 -0.00477 -0.00271
Hg4 0.00130 -0.00026 -0.00051
Hg5 0.00027 -0.00249 0.00120
Hg6 0.00042 0.00124 0.00399
Hg7 0.00028 0.00036 -0.00011
Hg8 -0.00084 0.00454 0.00170
Tl1 -0.00341 0.00087 0.00100
Tl2 0.00100 0.00659 -0.00014
Tl3 -0.00108 0.00166 0.00205
Tl4 0.00062 0.00219 -0.00067
Tl5 0.00080 0.00000 -0.00001
Tl6 -0.00098 0.00000 -0.00125
Tl7 -0.00354 0.00021 0.00100

O12 moved by 0.00200 0.00469 0.01411
O1 0.00353 -0.00111 -0.00020
O2 -0.00154 -0.00002 -0.00255
O3 -0.00636 -0.00525 0.00333
O4 0.00070 -0.00015 0.00107
O5 -0.00229 -0.00017 -0.00169
O6 0.00089 0.00404 -0.00134
O7 -0.00016 -0.01077 0.00177
O8 0.00015 -0.00276 -0.00995
O9 -0.00014 -0.00116 -0.00049
O10 -0.00018 0.00106 0.00579
O11 -0.00054 -0.00031 0.00020
O12 0.03130 0.05847 -0.12130
O13 0.00221 -0.00020 0.00054
O14 -0.00018 0.00003 -0.00206
O15 0.00008 -0.00042 0.00235
O16 -0.00126 -0.00053 0.00166
O17 -0.00150 0.00748 0.00907
O18 0.00177 -0.00119 -0.00306
Na1 0.00104 -0.00103 -0.00079
Na2 0.00064 -0.00212 0.00173
Na3 0.00074 0.00093 -0.00098
Na4 -0.00062 0.00285 0.00505
Na5 -0.00117 0.00161 0.00203
Na6 -0.00313 0.00222 0.00272
Na7 0.00086 -0.00083 0.00041
K1 0.00010 0.00027 -0.00153
K2 -0.00104 0.00032 -0.00148
K3 0.00002 0.00148 0.00185
K4 -0.00046 -0.00103 0.00097
K5 -0.00098 0.00157 0.00044
K6 0.00117 -0.00043 -0.00058
K7 -0.00012 -0.00003 -0.00267
Ag1 -0.00037 -0.00063 -0.00096
Ag2 0.00092 0.00294 -0.00554
Ag3 0.00064 0.00129 0.00010
Ag4 0.00008 0.00018 0.00287
Ag5 -0.00140 -0.00003 0.00023
Ag6 0.00324 0.00007 -0.00083
Ag7 0.00110 -0.00081 0.00034
Hg1 -0.00518 0.00041 -0.00505
Hg2 -0.03098 -0.06784 0.10992
Hg3 0.00848 0.00543 0.00147
Hg4 0.00425 -0.00060 0.00067
Hg5 0.00023 -0.00220 -0.00262
Hg6 0.00069 0.00292 0.00211
Hg7 0.00007 -0.00023 0.00005
Hg8 -0.00054 0.00334 0.00198
Tl1 -0.00381 0.00096 0.00182
Tl2 -0.00044 0.00227 0.00297
Tl3 -0.00049 0.00127 0.00276
Tl4 0.00055 0.00212 -0.00089
Tl5 0.00014 -0.00037 0.00118
Tl6 0.00014 0.00049 -0.00194
Tl7 -0.00087 -0.00376 -0.00095

O12 moved by -0.00200 -0.00469 -0.01411
O1 -0.00320 0.00189 0.00007
O2 -0.00039 0.00090 0.00095
O3 0.00497 0.00362 -0.00218
O4 0.00075 -0.00031 0.00109
O5 -0.00080 -0.00250 -0.00106
O6 0.00063 -0.00218 0.00152
O7 -0.00046 0.00752 -0.00247
O8 0.00145 0.00327 0.00872
O9 0.00050 -0.00093 -0.00172
O10 -0.00021 0.00230 -0.00317
O11 0.00070 -0.00044 -0.00182
O12 -0.03435 -0.06254 0.12487
O13 0.00103 0.00019 -0.00121
O14 0.00106 0.00022 0.00115
O15 0.00079 -0.00097 -0.00105
O16 0.00129 -0.00178 -0.00045
O17 0.00058 -0.00676 -0.00895
O18 -0.00315 -0.00042 0.00506
Na1 -0.00018 0.00095 0.00055
Na2 0.00067 0.00280 -0.00061
Na3 -0.00012 0.00066 0.00112
Na4 0.00058 -0.00221 -0.00467
Na5 -0.00143 -0.00199 -0.00762
Na6 0.00113 -0.00221 -0.00206
Na7 0.00029 -0.00006 -0.00049
K1 -0.00020 -0.00059 0.00152
K2 0.00054 -0.00156 0.00216
K3 -0.00098 0.00117 0.00026
K4 0.00080 0.00037 0.00060
K5 -0.00019 0.00127 0.00114
K6 -0.00073 0.00086 0.00178
K7 0.00054 0.00071 -0.00002
Ag1 -0.00058 -0.00088 0.00006
Ag2 0.00056 0.00030 -0.00277
Ag3 0.00001 0.00121 -0.00042
Ag4 0.00007 -0.00031 0.00133
Ag5 -0.00074 0.00002 -0.00111
Ag6 0.00209 0.00114 -0.00191
Ag7 0.00183 0.00131 0.00484
Hg1 0.00544 -0.00028 0.00297
Hg2 0.03397 0.07223 -0.11291
Hg3 -0.00624 -0.01044 -0.00327
Hg4 -0.00199 -0.00117 -0.00066
Hg5 0.00019 -0.00205 0.00284
Hg6 -0.00039 -0.00369 -0.00100
Hg7 0.00037 0.00006 0.00002
Hg8 -0.00058 -0.00028 -0.00204
Tl1 -0.00317 0.00040 0.00207
Tl2 0.00056 -0.00005 -0.00331
Tl3 -0.00216 0.00133 0.00290
Tl4 -0.00021 0.00075 0.00233
Tl5 0.00040 0.00080 -0.00114
Tl6 -0.00210 -0.00041 0.00015
Tl7 0.00074 -0.00124 -0.00200

O13 moved by 0.01500 0.00000 -0.00001
O1 -0.00084 0.00027 0.00016
O2 -0.00092 0.00202 0.00050
O3 0.00133 -0.00054 0.00142
O4 0.00057 0.00074 0.00105
O5 0.01129 0.00103 0.00555
O6 0.00065 0.00060 -0.00021
O7 -0.00243 -0.00387 0.00707
O8 0.00004 -0.00047 -0.00193
O9 0.00812 0.00073 0.00791
O10 -0.00019 -0.00121 -0.00015
O11 0.00413 -0.00216 -0.00099
O12 -0.00063 -0.00061 0.00190
O13 -0.13102 0.01158 -0.00203
O14 -0.00051 -0.00050 0.00010
O15 0.00915 -0.01466 0.00443
O16 0.00344 -0.00030 0.00050
O17 0.00064 0.00033 -0.00001
O18 0.00082 -0.00131 0.00061
Na1 -0.00331 0.00127 0.00030
Na2 0.00014 -0.00003 0.00001
Na3 0.00500 0.00229 0.00438
Na4 -0.00023 0.00030 0.00024
Na5 -0.00137 0.00178 -0.00426
Na6 -0.00020 0.00027 -0.00006
Na7 0.00098 -0.00050 -0.00017
K1 0.00041 0.00023 -0.00015
K2 0.00248 -0.00212 0.00055
K3 -0.00011 0.00106 0.00021
K4 0.00317 -0.00022 0.00184
K5 -0.00178 0.00129 0.00107
K6 -0.00009 0.00140 0.00099
K7 0.00478 0.00564 -0.00464
Ag1 -0.00114 0.00502 0.00485
Ag2 -0.00351 -0.00223 -0.00830
Ag3 0.00037 0.00116 0.00049
Ag4 0.00011 0.00057 0.00167
Ag5 -0.00118 -0.00025 0.00026
Ag6 -0.00382 0.00440 0.00267
Ag7 0.00123 0.00059 0.00272
Hg1 0.00064 -0.00008 -0.00111
Hg2 0.00065 0.00055 -0.00037
Hg3 0.00030 -0.00245 -0.00200
Hg4 0.00099 -0.00069 -0.00027
Hg5 -0.00116 -0.00085 0.00064
Hg6 0.00033 -0.00015 0.00041
Hg7 0.00022 0.00055 0.00121
Hg8 -0.00083 -0.00047 -0.00375
Tl1 0.05909 0.01323 -0.01448
Tl2 -0.00101 0.00076 -0.00052
Tl3 -0.00183 -0.00503 0.00185
Tl4 0.03953 -0.02212 -0.00300
Tl5 0.00027 0.00040 -0.00023
Tl6 -0.00331 0.00474 -0.00764
Tl7 0.00055 -0.00193 -0.00131

O13 moved by -0.01500 0.00000 0.00001
O1 0.00112 0.00053 -0.00027
O2 -0.00099 -0.00116 -0.00209
O3 -0.00273 -0.00101 -0.00032
O4 0.00087 -0.00119 0.00109
O5 -0.01446 -0.00381 -0.00845
O6 0.00082 0.00127 0.00042
O7 0.00193 0.00066 -0.00776
O8 0.00146 0.00060 0.00063
O9 -0.00767 -0.00284 -0.00988
O10 -0.00016 0.00455 0.00274
O11 -0.00394 0.00142 -0.00064
O12 -0.00178 -0.00021 0.00067
O13 0.13158 -0.01354 0.00329
O14 0.00138 0.00074 -0.00104
O15 -0.00819 0.01292 -0.00307
O16 -0.00350 -0.00203 0.00067
O17 -0.00149 0.00026 0.00003
O18 -0.00219 -0.00024 0.00138
Na1 0.00416 -0.00132 -0.00056
Na2 0.00115 0.00074 0.00110
Na3 -0.00445 -0.00071 -0.00427
Na4 0.00032 0.00023 0.00016
Na5 -0.00102 -0.00197 -0.00233
Na6 -0.00157 -0.00042 0.00073
Na7 0.00018 -0.00040 0.00010
K1 -0.00050 -0.00056 0.00015
K2 -0.00295 0.00096 0.00013
K3 -0.00083 0.00159 0.00191
K4 -0.00278 -0.00049 -0.00034
K5 0.00060 0.00155 0.00051
K6 0.00055 -0.00099 0.00021
K7 -0.00442 -0.00517 0.00214
Ag1 0.00013 -0.00649 -0.00580
Ag2 0.00524 0.00536 0.00002
Ag3 0.00030 0.00135 -0.00080
Ag4 0.00003 -0.00070 0.00254
Ag5 -0.00096 0.00025 -0.00112
Ag6 0.00917 -0.00317 -0.00533
Ag7 0.00167 -0.00014 0.00244
Hg1 -0.00035 0.00024 -0.00092
Hg2 0.00097 0.00092 -0.00058
Hg3 0.00204 -0.00252 0.00007
Hg4 0.00131 -0.00109 0.00029
Hg5 0.00156 -0.00339 -0.00041
Hg6 -0.00001 -0.00056 0.00075
Hg7 0.00021 -0.00073 -0.00114
Hg8 -0.00035 0.00353 0.00365
Tl1 -0.05932 -0.01113 0.01686
Tl2 0.00108 0.00149 0.00024
Tl3 -0.00078 0.00760 0.00382
Tl4 -0.04351 0.02691 0.00394
Tl5 0.00032 0.00002 0.00026
Tl6 0.00140 -0.00466 0.00584
Tl7 -0.00068 -0.00306 -0.00163

O13 moved by 0.00189 0.01488 -0.00001
O1 0.00036 0.00321 -0.00011
O2 -0.00040 -0.00055 -0.00018
O3 -0.00086 0.00053 -0.00010
O4 0.00100 -0.00052 0.00174
O5 0.00499 -0.00716 -0.00123
O6 -0.00050 0.00213 0.00161
O7 -0.00519 -0.00055 -0.00490
O8 0.00059 -0.00197 -0.00276
O9 -0.00010 -0.00454 -0.00029
O10 -0.00090 0.00307 0.00154
O11 0.00130 0.00084 -0.00138
O12 -0.00106 0.00026 0.00091
O13 -0.00219 -0.04424 0.00047
O14 0.00019 0.00048 -0.00083
O15 -0.01080 -0.00088 0.00033
O16 0.00127 0.00144 0.00379
O17 -0.00048 0.00052 0.00015
O18 -0.00051 -0.00128 0.00104
Na1 -0.00029 0.00116 -0.00045
Na2 0.00021 0.00034 0.00000
Na3 0.00366 0.00946 0.01042
Na4 0.00005 0.00010 0.00012
Na5 -0.00098 -0.00085 -0.00322
Na6 -0.00099 -0.00042 0.00108
Na7 0.00059 -0.00050 -0.00044
K1 -0.00013 -0.00183 0.00007
K2 -0.00009 -0.00451 0.00072
K3 -0.00043 0.00155 0.00077
K4 0.00165 0.00003 -0.00200
K5 -0.00103 0.00212 0.00081
K6 0.00070 -0.00099 0.00044
K7 0.00330 0.00945 -0.00544
Ag1 -0.00071 -0.00101 -0.00041
Ag2 0.00191 0.00044 -0.00422
Ag3 0.00055 0.00139 0.00000
Ag4 0.00001 -0.00044 0.00218
Ag5 -0.00114 -0.00007 -0.00027
Ag6 0.00099 0.00159 -0.00017
Ag7 0.00240 -0.00052 0.00211
Hg1 -0.00016 -0.00037 -0.00082
Hg2 0.00052 0.00031 0.00028
Hg3 0.00161 -0.00276 -0.00046
Hg4 0.00105 -0.00100 0.00032
Hg5 0.00039 -0.00425 -0.00001
Hg6 0.00030 -0.00015 0.00046
Hg7 0.00017 -0.00029 -0.00013
Hg8 -0.00074 0.00442 0.00067
Tl1 0.01799 0.01531 -0.00405
Tl2 -0.00015 0.00212 -0.00040
Tl3 -0.00319 0.00206 0.00202
Tl4 -0.01694 0.01925 -0.00018
Tl5 0.00049 -0.00074 -0.00012
Tl6 0.00123 0.00066 0.00274
Tl7 0.00048 -0.00184 -0.00227

O13 moved by -0.00189 -0.01488 0.00001
O1 -0.00007 -0.00240 -0.00003
O2 -0.00153 0.00144 -0.00141
O3 -0.00050 -0.00216 0.00127
O4 0.00044 0.00006 0.00039
O5 -0.00812 0.00451 -0.00153
O6 0.00202 -0.00028 -0.00144
O7 0.00450 -0.00269 0.00419
O8 0.00089 0.00211 0.00154
O9 0.00043 0.00245 -0.00195
O10 0.00050 0.00030 0.00109
O11 -0.00116 -0.00161 -0.00026
O12 -0.00136 -0.00110 0.00165
O13 0.00598 0.04520 -0.00162
O14 0.00069 -0.00023 -0.00011
O15 0.01177 -0.00052 0.00097
O16 -0.00122 -0.00371 -0.00253
O17 -0.00040 0.00009 -0.00014
O18 -0.00087 -0.00026 0.00095
Na1 0.00116 -0.00124 0.00021
Na2 0.00110 0.00035 0.00111
Na3 -0.00301 -0.00790 -0.01002
Na4 0.00005 0.00044 0.00027
Na5 -0.00137 0.00068 -0.00337
Na6 -0.00078 0.00026 -0.00039
Na7 0.00056 -0.00039 0.00036
K1 0.00003 0.00150 -0.00009
K2 -0.00035 0.00351 -0.00007
K3 -0.00051 0.00111 0.00135
K4 -0.00127 -0.00086 0.00341
K5 -0.00012 0.00071 0.00077
K6 -0.00026 0.00142 0.00076
K7 -0.00324 -0.00925 0.00324
Ag1 -0.00025 -0.00048 -0.00047
Ag2 -0.00040 0.00284 -0.00409
Ag3 0.00013 0.00112 -0.00032
Ag4 0.00013 0.00031 0.00203
Ag5 -0.00101 0.00005 -0.00061
Ag6 0.00435 -0.00037 -0.00259
Ag7 0.00051 0.00097 0.00304
Hg1 0.00051 0.00052 -0.00120
Hg2 0.00110 0.00118 -0.00125
Hg3 0.00074 -0.00221 -0.00148
Hg4 0.00126 -0.00077 -0.00031
Hg5 0.00000 0.00001 0.00023
Hg6 0.00002 -0.00056 0.00071
Hg7 0.00027 0.00012 0.00020
Hg8 -0.00040 -0.00135 -0.00075
Tl1 -0.02517 -0.01426 0.00798
Tl2 0.00023 0.00011 0.00010
Tl3 0.00053 0.00055 0.00364
Tl4 0.01717 -0.01669 0.00162
Tl5 0.00007 0.00117 0.00015
Tl6 -0.00320 -0.00061 -0.00453
Tl7 -0.00061 -0.00317 -0.00066

O13 moved by 0.00200 0.00469 0.01411
O1 0.00021 0.00171 -0.00046
O2 0.00016 0.00127 0.00164
O3 -0.00070 -0.00038 0.00000
O4 0.00114 0.00011 0.00200
O5 0.00501 -0.00457 -0.00057
O6 -0.00072 0.00201 0.00171
O7 0.00484 -0.00613 0.00137
O8 -0.00109 -0.00088 0.00471
O9 0.00899 -0.00166 -0.00084
O10 -0.00035 0.00180 0.00098
O11 -0.00019 -0.00101 -0.00112
O12 -0.00157 -0.00135 0.00254
O13 -0.01471 -0.01201 -0.06189
O14 0.00034 -0.00023 0.00045
O15 -0.00210 -0.00091 -0.00246
O16 0.00191 0.00299 0.00271
O17 -0.00028 0.00052 -0.00012
O18 -0.00140 -0.00050 0.00195
Na1 0.00010 -0.00017 0.00032
Na2 0.00002 -0.00025 -0.00009
Na3 0.00744 0.01207 0.03111
Na4 0.00016 0.00018 -0.00001
Na5 -0.00139 0.00011 -0.00306
Na6 -0.00060 0.00050 -0.00019
Na7 0.00068 -0.00058 -0.00092
K1 -0.00018 -0.00044 0.00025
K2 0.00017 -0.00180 0.00378
K3 -0.00079 0.00123 -0.00035
K4 0.00191 -0.00098 0.00155
K5 -0.00038 0.00131 0.00050
K6 0.00056 -0.00021 0.00092
K7 0.00014 -0.00029 0.00286
Ag1 -0.00096 -0.00017 -0.00073
Ag2 0.00156 0.00184 -0.00391
Ag3 0.00018 0.00131 -0.00033
Ag4 0.00017 -0.00003 0.00178
Ag5 -0.00116 -0.00015 -0.00074
Ag6 0.00113 0.00138 -0.00162
Ag7 0.00250 -0.00029 0.00236
Hg1 -0.00023 -0.00017 -0.00082
Hg2 0.00141 0.00213 -0.00186
Hg3 0.00068 -0.00221 -0.00112
Hg4 0.00115 -0.00090 -0.00018
Hg5 0.00016 -0.00182 0.00045
Hg6 0.00013 -0.00034 0.00059
Hg7 0.00021 -0.00031 -0.00003
Hg8 -0.00208 0.00164 -0.00410
Tl1 -0.00690 0.00246 0.01394
Tl2 -0.00002 -0.00023 -0.00226
Tl3 -0.00429 -0.00046 0.00271
Tl4 0.00042 0.00433 0.00913
Tl5 0.00029 -0.00042 -0.00012
Tl6 -0.00238 0.00338 0.00015
Tl7 0.00070 -0.00241 -0.00259

O13 moved by -0.00200 -0.00469 -0.01411
O1 0.00007 -0.00093 0.00035
O2 -0.00210 -0.00040 -0.00326
O3 -0.00066 -0.00125 0.00117
O4 0.00030 -0.00056 0.00013
O5 -0.00820 0.00192 -0.00215
O6 0.00223 -0.00018 -0.00154
O7 -0.00553 0.00299 -0.00201
O8 0.00254 0.00098 -0.00589
O9 -0.00853 -0.00046 -0.00134
O10 -0.00003 0.00156 0.00163
O11 0.00036 0.00025 -0.00052
O12 -0.00086 0.00051 0.00003
O13 0.01751 0.01131 0.05824
O14 0.00054 0.00049 -0.00139
O15 0.00295 -0.00044 0.00377
O16 -0.00187 -0.00522 -0.00148
O17 -0.00058 0.00008 0.00014
O18 0.00001 -0.00104 0.00004
Na1 0.00076 0.00009 -0.00056
Na2 0.00129 0.00095 0.00119
Na3 -0.00619 -0.00941 -0.02818
Na4 -0.00006 0.00036 0.00039
Na5 -0.00097 -0.00029 -0.00354
Na6 -0.00117 -0.00067 0.00087
Na7 0.00047 -0.00032 0.00084
K1 0.00009 0.00011 -0.00025
K2 -0.00065 0.00057 -0.00308
K3 -0.00017 0.00144 0.00246
K4 -0.00153 0.00008 -0.00021
K5 -0.00077 0.00153 0.00108
K6 -0.00012 0.00063 0.00028
K7 0.00027 0.00096 -0.00555
Ag1 0.00000 -0.00133 -0.00016
Ag2 -0.00007 0.00143 -0.00440
Ag3 0.00049 0.00120 0.00001
Ag4 -0.00003 -0.00010 0.00243
Ag5 -0.00098 0.00012 -0.00013
Ag6 0.00422 -0.00016 -0.00115
Ag7 0.00042 0.00073 0.00280
Hg1 0.00056 0.00033 -0.00121
Hg2 0.00022 -0.00062 0.00088
Hg3 0.00168 -0.00275 -0.00082
Hg4 0.00115 -0.00087 0.00019
Hg5 0.00024 -0.00242 -0.00022
Hg6 0.00020 -0.00037 0.00058
Hg7 0.00023 0.00014 0.00010
Hg8 0.00101 0.00140 0.00408
Tl1 -0.00063 -0.00117 -0.00986
Tl2 0.00013 0.00245 0.00196
Tl3 0.00162 0.00304 0.00295
Tl4 0.00026 -0.00163 -0.00761
Tl5 0.00028 0.00086 0.00015
Tl6 0.00042 -0.00329 -0.00190
Tl7 -0.00082 -0.00260 -0.00034

O14 moved by 0.01500 0.00000 -0.00001
O1 -0.00023 0.00075 0.00060
O2 0.00020 0.00298 0.00017
O3 -0.00010 -0.00151 -0.00002
O4 0.00030 -0.00141 0.00126
O5 0.00160 -0.00079 -0.00203
O6 0.00131 0.00202 -0.00045
O7 0.00141 -0.00216 -0.00323
O8 0.00055 -0.00063 -0.00068
O9 0.00004 -0.00208 -0.00090
O10 0.00128 0.00302 0.00206
O11 0.00192 -0.00063 -0.00049
O12 0.00093 -0.00139 0.00066
O13 0.00067 -0.00013 -0.00027
O14 -0.08961 -0.00120 0.00838
O15 0.00070 -0.00137 0.00168
O16 -0.00155 0.00016 0.00197
O17 -0.00077 0.00024 0.00037
O18 0.00076 -0.00191 0.00021
Na1 0.00032 0.00025 -0.00051
Na2 0.00007 0.00032 0.00069
Na3 0.00064 0.00074 -0.00005
Na4 -0.00016 0.00048 0.00023
Na5 -0.00149 0.00005 -0.00302
Na6 0.00712 -0.00989 -0.01394
Na7 0.00450 0.00513 0.00165
K1 0.00062 -0.00019 -0.00120
K2 0.00026 -0.00068 0.00048
K3 -0.00016 0.00110 0.00091
K4 0.00059 -0.00043 0.00093
K5 -0.00091 0.00182 0.00088
K6 0.00000 0.00012 0.00057
K7 0.00079 0.00081 -0.00180
Ag1 -0.00107 -0.00182 -0.00094
Ag2 0.00057 0.00151 -0.00399
Ag3 0.05433 -0.02647 0.03451
Ag4 0.01512 0.03192 -0.02493
Ag5 -0.00101 -0.00088 0.00055
Ag6 0.00188 0.00000 -0.00329
Ag7 0.00173 -0.00097 0.00161
Hg1 0.00075 -0.00003 -0.00085
Hg2 0.00114 0.00250 -0.00057
Hg3 0.00065 -0.00285 -0.00092
Hg4 0.00093 -0.00060 0.00019
Hg5 -0.00070 -0.00298 -0.00152
Hg6 -0.00053 0.00252 0.00057
Hg7 0.00417 0.00002 -0.00393
Hg8 -0.00288 -0.00011 0.00294
Tl1 -0.00271 0.00156 0.00166
Tl2 -0.00124 0.00078 0.00006
Tl3 -0.00020 0.00094 0.00244
Tl4 0.00000 0.00100 0.00183
Tl5 -0.00036 0.00029 0.00049
Tl6 -0.00320 0.00043 -0.00005
Tl7 0.00099 -0.00032 -0.00096

O14 moved by -0.01500 0.00000 0.00001
O1 0.00053 0.00003 -0.00073
O2 -0.00211 -0.00215 -0.00179
O3 -0.00129 -0.00009 0.00118
O4 0.00112 0.00097 0.00090
O5 -0.00468 -0.00190 -0.00069
O6 0.00018 -0.00017 0.00064
O7 -0.00202 -0.00103 0.00259
O8 0.00092 0.00076 -0.00053
O9 0.00033 0.00000 -0.00129
O10 -0.00165 0.00030 0.00049
O11 -0.00182 -0.00006 -0.00115
O12 -0.00333 0.00058 0.00192
O13 0.00256 0.00012 -0.00040
O14 0.08715 0.00242 -0.01137
O15 0.00017 -0.00003 -0.00041
O16 0.00156 -0.00242 -0.00072
O17 -0.00009 0.00037 -0.00037
O18 -0.00217 0.00037 0.00180
Na1 0.00054 -0.00032 0.00028
Na2 0.00124 0.00038 0.00042
Na3 -0.00002 0.00084 0.00019
Na4 0.00027 0.00005 0.00016
Na5 -0.00088 -0.00023 -0.00358
Na6 -0.00886 0.00998 0.01497
Na7 -0.00329 -0.00609 -0.00173
K1 -0.00073 -0.00014 0.00115
K2 -0.00075 -0.00058 0.00022
K3 -0.00079 0.00156 0.00120
K4 -0.00024 -0.00021 0.00065
K5 -0.00025 0.00101 0.00070
K6 0.00045 0.00031 0.00064
K7 -0.00038 -0.00012 -0.00088
Ag1 0.00012 0.00031 0.00005
Ag2 0.00092 0.00173 -0.00433
Ag3 -0.05006 0.02693 -0.03237
Ag4 -0.01506 -0.03131 0.02862
Ag5 -0.00111 0.00088 -0.00144
Ag6 0.00345 0.00121 0.00056
Ag7 0.00114 0.00144 0.00355
Hg1 -0.00045 0.00019 -0.00118
Hg2 0.00048 -0.00100 -0.00038
Hg3 0.00175 -0.00213 -0.00102
Hg4 0.00142 -0.00121 -0.00018
Hg5 0.00112 -0.00128 0.00183
Hg6 0.00053 -0.00315 0.00047
Hg7 -0.00371 -0.00019 0.00394
Hg8 0.00176 0.00320 -0.00301
Tl1 -0.00427 -0.00019 0.00222
Tl2 0.00132 0.00145 -0.00036
Tl3 -0.00242 0.00163 0.00320
Tl4 0.00035 0.00186 -0.00039
Tl5 0.00095 0.00014 -0.00046
Tl6 0.00121 -0.00029 -0.00180
Tl7 -0.00110 -0.00470 -0.00198

O14 moved by 0.00189 0.01488 -0.00001
O1 -0.00072 0.00119 0.00162
O2 0.00177 0.00383 -0.00011
O3 0.00066 -0.00181 0.00170
O4 -0.00198 0.00334 0.00246
O5 -0.00106 -0.00073 -0.00473
O6 0.00292 0.00583 -0.00131
O7 0.00029 -0.00439 -0.00216
O8 0.00060 0.00064 -0.00043
O9 0.00047 0.00186 -0.00182
O10 -0.00065 0.00108 0.00094
O11 0.00190 -0.00087 -0.00157
O12 -0.00182 0.00044 0.00091
O13 0.00088 0.00041 -0.00077
O14 -0.01313 -0.12180 0.03416
O15 0.00051 0.00134 -0.00097
O16 0.00153 0.00007 0.00352
O17 -0.00075 0.00081 -0.00024
O18 -0.00274 0.00152 0.00258
Na1 0.00009 -0.00041 0.00034
Na2 0.00052 -0.00053 0.00082
Na3 0.00031 0.00042 0.00011
Na4 0.00001 -0.00029 0.00014
Na5 -0.00126 0.00042 -0.00359
Na6 -0.00930 0.01514 0.01842
Na7 0.00566 0.02346 0.00587
K1 -0.00010 0.00114 -0.00134
K2 -0.00008 -0.00018 0.00021
K3 -0.00058 -0.00053 0.00083
K4 0.00059 -0.00103 0.00147
K5 -0.00062 0.00079 0.00066
K6 0.00004 0.00037 0.00069
K7 0.00065 -0.00001 -0.00101
Ag1 -0.00035 -0.00048 -0.00055
Ag2 0.00073 0.00213 -0.00461
Ag3 -0.01227 0.00904 -0.00692
Ag4 0.03190 0.06654 -0.05215
Ag5 -0.00060 0.00073 -0.00147
Ag6 0.00184 0.00082 -0.00098
Ag7 0.00096 0.00144 0.00311
Hg1 0.00100 -0.00007 -0.00083
Hg2 0.00070 -0.00102 0.00024
Hg3 0.00161 -0.00094 -0.00096
Hg4 0.00157 -0.00039 0.00011
Hg5 0.00018 -0.00116 0.00018
Hg6 -0.00415 0.00015 -0.00006
Hg7 0.00297 -0.00110 -0.00045
Hg8 -0.00274 0.00143 0.00391
Tl1 -0.00291 -0.00077 0.00261
Tl2 -0.00135 0.00031 -0.00226
Tl3 -0.00078 -0.00048 -0.00025
Tl4 0.00046 0.00183 0.00218
Tl5 -0.00091 -0.00134 0.00089
Tl6 -0.00138 -0.00401 0.00188
Tl7 -0.00107 -0.00421 -0.00107

O14 moved by -0.00189 -0.01488 0.00001
O1 0.00100 -0.00039 -0.00173
O2 -0.00373 -0.00302 -0.00149
O3 -0.00201 0.00018 -0.00053
O4 0.00345 -0.00382 -0.00033
O5 -0.00204 -0.00195 0.00198
O6 -0.00143 -0.00397 0.00150
O7 -0.00093 0.00122 0.00151
O8 0.00087 -0.00052 -0.00079
O9 -0.00011 -0.00396 -0.00039
O10 0.00027 0.00230 0.00167
O11 -0.00170 0.00010 -0.00007
O12 -0.00060 -0.00129 0.00167
O13 0.00235 -0.00042 0.00009
O14 0.01282 0.12078 -0.03132
O15 0.00036 -0.00272 0.00225
O16 -0.00153 -0.00235 -0.00233
O17 -0.00011 -0.00021 0.00026
O18 0.00136 -0.00305 -0.00059
Na1 0.00076 0.00034 -0.00058
Na2 0.00079 0.00123 0.00028
Na3 0.00031 0.00116 0.00004
Na4 0.00009 0.00082 0.00024
Na5 -0.00110 -0.00060 -0.00301
Na6 0.00717 -0.01519 -0.01714
Na7 -0.00513 -0.02670 -0.00668
K1 0.00001 -0.00147 0.00130
K2 -0.00041 -0.00107 0.00048
K3 -0.00038 0.00319 0.00128
K4 -0.00024 0.00038 0.00009
K5 -0.00054 0.00204 0.00092
K6 0.00040 0.00006 0.00051
K7 -0.00022 0.00070 -0.00166
Ag1 -0.00061 -0.00103 -0.00034
Ag2 0.00076 0.00110 -0.00370
Ag3 0.01300 -0.00626 0.00655
Ag4 -0.02972 -0.06339 0.05286
Ag5 -0.00154 -0.00074 0.00059
Ag6 0.00350 0.00042 -0.00173
Ag7 0.00195 -0.00099 0.00206
Hg1 -0.00068 0.00023 -0.00120
Hg2 0.00092 0.00252 -0.00120
Hg3 0.00073 -0.00401 -0.00098
Hg4 0.00075 -0.00137 -0.00009
Hg5 0.00022 -0.00308 0.00005
Hg6 0.00448 -0.00088 0.00124
Hg7 -0.00256 0.00091 0.00054
Hg8 0.00165 0.00163 -0.00404
Tl1 -0.00407 0.00213 0.00127
Tl2 0.00146 0.00191 0.00198
Tl3 -0.00187 0.00308 0.00592
Tl4 -0.00011 0.00103 -0.00074
Tl5 0.00148 0.00177 -0.00085
Tl6 -0.00052 0.00408 -0.00372
Tl7 0.00093 -0.00083 -0.00190

O14 moved by 0.00200 0.00469 0.01411
O1 -0.00037 0.00076 0.00171
O2 -0.00129 -0.00068 -0.00313
O3 0.00001 -0.00210 0.00093
O4 -0.00075 0.00086 -0.00014
O5 -0.00093 -0.00175 0.00106
O6 0.00281 0.00471 -0.00112
O7 -0.00295 -0.00264 0.00316
O8 0.00096 0.00051 -0.00115
O9 -0.00013 -0.00358 0.00035
O10 -0.00009 0.00272 0.00311
O11 0.00015 -0.00133 -0.00065
O12 -0.00282 0.00162 -0.00089
O13 0.00184 -0.00030 0.00052
O14 -0.00227 -0.00879 -0.08191
O15 0.00048 -0.00135 0.00162
O16 -0.00007 0.00115 0.00325
O17 -0.00073 0.00019 0.00059
O18 0.00059 -0.00054 -0.00040
Na1 0.00055 0.00032 -0.00065
Na2 0.00072 0.00075 0.00068
Na3 0.00006 0.00052 -0.00021
Na4 -0.00003 0.00029 0.00034
Na5 -0.00085 -0.00068 -0.00390
Na6 -0.01461 0.02167 0.03221
Na7 0.00453 0.01432 0.00718
K1 -0.00018 0.00049 -0.00390
K2 -0.00031 -0.00109 -0.00119
K3 -0.00053 0.00121 0.00174
K4 0.00004 -0.00014 0.00055
K5 -0.00041 0.00162 0.00084
K6 0.00000 0.00008 0.00016
K7 0.00027 0.00071 -0.00179
Ag1 -0.00032 -0.00161 -0.00065
Ag2 0.00084 0.00172 -0.00452
Ag3 0.02201 -0.00816 0.01580
Ag4 -0.01230 -0.02269 0.02733
Ag5 -0.00168 -0.00079 0.00146
Ag6 0.00386 -0.00057 -0.00225
Ag7 0.00070 -0.00013 0.00217
Hg1 0.00082 0.00015 -0.00118
Hg2 0.00072 0.00007 0.00103
Hg3 0.00198 -0.00252 -0.00075
Hg4 0.00091 -0.00087 0.00047
Hg5 -0.00006 -0.00224 -0.00107
Hg6 0.00419 0.00102 0.00355
Hg7 -0.00095 0.00076 0.00029
Hg8 0.00034 0.00440 -0.00027
Tl1 -0.00350 0.00154 0.00079
Tl2 -0.00002 0.00055 0.00117
Tl3 0.00074 0.00059 0.00218
Tl4 0.00028 0.00160 -0.00116
Tl5 -0.00106 -0.00058 -0.00043
Tl6 -0.00156 -0.00050 -0.00288
Tl7 0.00035 -0.00126 -0.00001

O14 moved by -0.00200 -0.00469 -0.01411
O1 0.00065 0.00004 -0.00184
O2 -0.00063 0.00155 0.00154
O3 -0.00138 0.00047 0.00023
O4 0.00220 -0.00133 0.00230
O5 -0.00216 -0.00093 -0.00381
O6 -0.00129 -0.00281 0.00129
O7 0.00228 -0.00058 -0.00380
O8 0.00051 -0.00039 -0.00006
O9 0.00049 0.00150 -0.00255
O10 -0.00028 0.00065 -0.00051
O11 0.00001 0.00058 -0.00099
O12 0.00041 -0.00245 0.00345
O13 0.00140 0.00028 -0.00119
O14 0.00389 0.00848 0.07886
O15 0.00039 -0.00007 -0.00031
O16 0.00006 -0.00348 -0.00207
O17 -0.00014 0.00041 -0.00058
O18 -0.00197 -0.00101 0.00239
Na1 0.00030 -0.00039 0.00041
Na2 0.00059 -0.00005 0.00043
Na3 0.00056 0.00107 0.00035
Na4 0.00012 0.00025 0.00005
Na5 -0.00151 0.00050 -0.00269
Na6 0.01161 -0.02036 -0.02970
Na7 -0.00354 -0.01594 -0.00729
K1 0.00009 -0.00084 0.00396
K2 -0.00017 -0.00017 0.00187
K3 -0.00042 0.00145 0.00037
K4 0.00031 -0.00051 0.00102
K5 -0.00075 0.00122 0.00074
K6 0.00044 0.00035 0.00104
K7 0.00015 -0.00002 -0.00089
Ag1 -0.00064 0.00010 -0.00023
Ag2 0.00066 0.00152 -0.00379
Ag3 -0.02071 0.01025 -0.01617
Ag4 0.01257 0.02277 -0.02273
Ag5 -0.00047 0.00078 -0.00233
Ag6 0.00148 0.00178 -0.00048
Ag7 0.00222 0.00057 0.00298
Hg1 -0.00050 0.00001 -0.00085
Hg2 0.00091 0.00143 -0.00199
Hg3 0.00039 -0.00244 -0.00119
Hg4 0.00139 -0.00092 -0.00046
Hg5 0.00046 -0.00201 0.00131
Hg6 -0.00395 -0.00170 -0.00240
Hg7 0.00135 -0.00094 -0.00018
Hg8 -0.00145 -0.00130 0.00021
Tl1 -0.00348 -0.00016 0.00309
Tl2 0.00012 0.00168 -0.00147
Tl3 -0.00340 0.00202 0.00349
Tl4 0.00007 0.00127 0.00260
Tl5 0.00162 0.00098 0.00045
Tl6 -0.00036 0.00065 0.00107
Tl7 -0.00048 -0.00375 -0.00295

O15 moved by 0.01500 0.00000 -0.00001
O1 0.00219 0.00312 0.00151
O2 0.00003 -0.00006 0.00026
O3 -0.00049 -0.00115 -0.00007
O4 0.00061 -0.00014 0.00070
O5 0.00114 0.00123 -0.00257
O6 -0.00079 0.00172 0.00090
O7 -0.00007 -0.00171 0.00010
O8 0.00066 0.00012 -0.00077
O9 -0.00282 0.00186 0.00052
O10 0.00019 0.00027 0.00107
O11 0.00631 -0.00419 0.00788
O12 -0.00132 -0.00046 0.00093
O13 0.01022 -0.01237 -0.00009
O14 0.00070 0.00017 -0.00048
O15 -0.06938 0.01305 -0.00751
O16 0.00018 -0.00094 0.00041
O17 0.00357 -0.00260 -0.00138
O18 -0.00076 -0.00063 0.00089
Na1 0.03338 -0.00062 -0.00237
Na2 -0.00043 0.00024 0.00130
Na3 0.00070 0.00123 0.00077
Na4 0.00018 0.00056 0.00078
Na5 -0.00129 0.00035 -0.00323
Na6 -0.00085 -0.00009 0.00025
Na7 0.00067 -0.00038 -0.00011
K1 -0.00022 -0.00126 0.00063
K2 -0.00015 -0.00050 0.00033
K3 -0.00047 0.00121 0.00059
K4 0.00894 -0.00059 0.00525
K5 -0.00066 0.00110 0.00020
K6 0.00237 -0.00246 0.00021
K7 -0.00383 0.00016 0.00128
Ag1 -0.00036 -0.00021 -0.00019
Ag2 0.00067 0.00254 -0.00439
Ag3 0.00037 0.00107 0.00011
Ag4 -0.00093 0.00068 0.00156
Ag5 -0.00105 0.00001 -0.00044
Ag6 0.00302 0.00048 -0.00137
Ag7 0.00128 0.00039 0.00234
Hg1 -0.00370 0.00055 -0.00165
Hg2 0.00078 0.00071 -0.00048
Hg3 0.00096 -0.00224 -0.00103
Hg4 0.00094 -0.00077 -0.00103
Hg5 -0.00094 0.00207 0.00014
Hg6 0.00015 -0.00039 0.00071
Hg7 0.00008 0.00001 0.00017
Hg8 -0.00116 0.00185 0.00001
Tl1 0.00728 -0.00122 0.00345
Tl2 -0.00036 0.00093 -0.00037
Tl3 -0.00153 0.00017 0.00274
Tl4 -0.00375 0.00069 -0.00063
Tl5 0.00057 -0.00035 -0.00020
Tl6 0.00865 -0.00102 -0.00604
Tl7 0.00051 -0.00215 -0.00156

O15 moved by -0.01500 0.00000 0.00001
O1 -0.00189 -0.00236 -0.00165
O2 -0.00197 0.00094 -0.00188
O3 -0.00088 -0.00048 0.00125
O4 0.00082 -0.00031 0.00142
O5 -0.00420 -0.00387 -0.00020
O6 0.00230 0.00012 -0.00072
O7 -0.00057 -0.00149 -0.00079
O8 0.00082 0.00001 -0.00043
O9 0.00314 -0.00404 -0.00274
O10 -0.00057 0.00309 0.00155
O11 -0.00603 0.00337 -0.00939
O12 -0.00110 -0.00038 0.00163
O13 -0.00711 0.01258 -0.00058
O14 0.00017 0.00008 -0.00046
O15 0.06773 -0.01407 0.01050
O16 -0.00018 -0.00135 0.00081
O17 -0.00443 0.00317 0.00138
O18 -0.00063 -0.00092 0.00109
Na1 -0.02960 0.00058 0.00173
Na2 0.00174 0.00047 -0.00017
Na3 -0.00009 0.00034 -0.00063
Na4 -0.00008 -0.00002 -0.00039
Na5 -0.00107 -0.00053 -0.00336
Na6 -0.00093 -0.00007 0.00043
Na7 0.00049 -0.00052 0.00004
K1 0.00013 0.00096 -0.00065
K2 -0.00035 -0.00074 0.00036
K3 -0.00049 0.00146 0.00154
K4 -0.00904 -0.00007 -0.00417
K5 -0.00050 0.00174 0.00137
K6 -0.00199 0.00303 0.00102
K7 0.00430 0.00053 -0.00401
Ag1 -0.00059 -0.00131 -0.00072
Ag2 0.00087 0.00071 -0.00391
Ag3 0.00031 0.00144 -0.00043
Ag4 0.00106 -0.00084 0.00267
Ag5 -0.00109 -0.00003 -0.00043
Ag6 0.00232 0.00072 -0.00136
Ag7 0.00163 0.00006 0.00282
Hg1 0.00402 -0.00039 -0.00038
Hg2 0.00085 0.00079 -0.00048
Hg3 0.00139 -0.00272 -0.00090
Hg4 0.00136 -0.00100 0.00103
Hg5 0.00134 -0.00627 0.00009
Hg6 0.00018 -0.00031 0.00046
Hg7 0.00035 -0.00019 -0.00010
Hg8 0.00003 0.00121 -0.00005
Tl1 -0.01424 0.00190 0.00047
Tl2 0.00046 0.00130 0.00009
Tl3 -0.00111 0.00245 0.00291
Tl4 0.00411 0.00216 0.00207
Tl5 -0.00001 0.00079 0.00023
Tl6 -0.01055 0.00120 0.00339
Tl7 -0.00064 -0.00287 -0.00137

O15 moved by 0.00189 0.01488 -0.00001
O1 0.00394 0.00479 0.00217
O2 -0.00065 -0.00039 -0.00049
O3 -0.00028 0.00694 0.00271
O4 0.00142 -0.00057 0.00535
O5 -0.00100 -0.00301 -0.00199
O6 0.00091 0.00026 0.00434
O7 -0.00093 -0.00135 -0.00164
O8 0.00101 -0.00120 -0.00045
O9 0.00078 0.00181 0.01259
O10 0.00018 0.00417 0.00069
O11 -0.00378 -0.00106 -0.00322
O12 -0.00116 0.00051 0.00120
O13 -0.01109 -0.00004 0.00089
O14 -0.00021 0.00225 -0.00176
O15 0.00557 -0.15389 -0.00744
O16 -0.00131 0.00086 0.00147
O17 -0.00386 0.00044 0.00096
O18 -0.00040 -0.00189 0.00138
Na1 0.00722 0.00381 -0.00104
Na2 0.00054 0.00125 0.00006
Na3 0.00128 0.00125 -0.00149
Na4 0.00057 -0.00018 -0.00131
Na5 -0.00102 -0.00175 -0.00333
Na6 -0.00087 -0.00067 0.00090
Na7 0.00082 -0.00082 -0.00032
K1 -0.00150 -0.00359 0.00204
K2 0.00062 -0.00311 0.00027
K3 -0.00020 0.00249 0.00076
K4 -0.00045 0.00270 -0.00022
K5 -0.00081 0.00258 0.00032
K6 -0.00232 0.02807 0.00497
K7 -0.00098 0.00207 -0.00091
Ag1 -0.00133 -0.00145 -0.00027
Ag2 -0.00619 -0.00374 -0.00480
Ag3 0.00093 0.00069 0.00098
Ag4 0.00025 -0.00303 0.00090
Ag5 -0.00135 0.00011 -0.00040
Ag6 0.00246 0.00180 -0.00129
Ag7 0.00205 -0.00038 0.00241
Hg1 -0.00086 0.00006 -0.00053
Hg2 0.00088 0.00135 -0.00050
Hg3 0.00191 -0.00332 -0.00096
Hg4 0.00086 -0.00100 0.00059
Hg5 0.00166 -0.00489 0.00144
Hg6 0.00009 -0.00015 0.00059
Hg7 0.00050 -0.00094 -0.00019
Hg8 -0.00085 0.00233 0.00102
Tl1 0.00329 0.10131 -0.01013
Tl2 0.00003 0.00181 -0.00028
Tl3 -0.00104 -0.00026 0.00154
Tl4 0.00258 0.00179 0.00211
Tl5 0.00038 -0.00173 -0.00172
Tl6 0.00123 0.01685 -0.00422
Tl7 0.00043 0.00010 -0.00376

O15 moved by -0.00189 -0.01488 0.00001
O1 -0.00371 -0.00402 -0.00233
O2 -0.00127 0.00126 -0.00110
O3 -0.00104 -0.00861 -0.00164
O4 0.00003 0.00012 -0.00319
O5 -0.00211 0.00030 -0.00074
O6 0.00059 0.00164 -0.00415
O7 0.00028 -0.00187 0.00096
O8 0.00046 0.00132 -0.00077
O9 -0.00040 -0.00387 -0.01446
O10 -0.00055 -0.00077 0.00194
O11 0.00384 0.00037 0.00152
O12 -0.00126 -0.00135 0.00135
O13 0.01409 -0.00001 -0.00152
O14 0.00106 -0.00200 0.00081
O15 -0.00405 0.14657 0.01060
O16 0.00131 -0.00313 -0.00023
O17 0.00300 0.00020 -0.00094
O18 -0.00098 0.00034 0.00061
Na1 -0.00652 -0.00394 0.00080
Na2 0.00077 -0.00055 0.00104
Na3 -0.00065 0.00035 0.00162
Na4 -0.00048 0.00071 0.00173
Na5 -0.00136 0.00158 -0.00325
Na6 -0.00090 0.00051 -0.00021
Na7 0.00034 -0.00008 0.00025
K1 0.00144 0.00329 -0.00209
K2 -0.00110 0.00185 0.00042
K3 -0.00075 0.00018 0.00136
K4 0.00082 -0.00335 0.00180
K5 -0.00035 0.00027 0.00126
K6 0.00308 -0.02978 -0.00437
K7 0.00137 -0.00138 -0.00176
Ag1 0.00037 -0.00007 -0.00062
Ag2 0.00757 0.00699 -0.00352
Ag3 -0.00025 0.00182 -0.00128
Ag4 -0.00011 0.00283 0.00336
Ag5 -0.00079 -0.00012 -0.00047
Ag6 0.00289 -0.00055 -0.00148
Ag7 0.00087 0.00082 0.00274
Hg1 0.00120 0.00009 -0.00150
Hg2 0.00075 0.00015 -0.00046
Hg3 0.00043 -0.00162 -0.00094
Hg4 0.00142 -0.00079 -0.00056
Hg5 -0.00128 0.00058 -0.00125
Hg6 0.00023 -0.00055 0.00057
Hg7 -0.00007 0.00076 0.00025
Hg8 -0.00028 0.00076 -0.00107
Tl1 -0.01070 -0.09203 0.01296
Tl2 0.00005 0.00043 -0.00001
Tl3 -0.00162 0.00285 0.00407
Tl4 -0.00221 0.00108 -0.00064
Tl5 0.00021 0.00216 0.00179
Tl6 -0.00312 -0.01658 0.00196
Tl7 -0.00055 -0.00510 0.00080

O15 moved by 0.00200 0.00469 0.01411
O1 0.00218 0.00401 0.00099
O2 0.00041 -0.00047 0.00158
O3 -0.00107 0.00300 0.00249
O4 0.00202 0.00070 0.00401
O5 -0.00168 -0.00324 -0.00113
O6 0.00054 0.00289 0.00685
O7 -0.00009 -0.00163 -0.00006
O8 -0.00010 0.00072 -0.00005
O9 0.00097 0.01980 0.00433
O10 0.00031 0.00140 -0.00059
O11 0.00750 -0.00443 0.00044
O12 -0.00080 -0.00073 0.00307
O13 0.00206 -0.00196 -0.00329
O14 0.00124 -0.00087 0.00051
O15 -0.01276 -0.05360 -0.13827
O16 -0.00039 -0.00017 0.00009
O17 -0.00382 0.00146 -0.00018
O18 -0.00161 -0.00037 0.00226
Na1 0.00337 0.00148 0.00322
Na2 0.00055 0.00059 -0.00062
Na3 0.00138 0.00027 0.00088
Na4 0.00073 -0.00092 -0.00188
Na5 -0.00099 -0.00093 -0.00357
Na6 -0.00087 -0.00017 -0.00024
Na7 0.00055 -0.00014 -0.00037
K1 -0.00055 -0.00103 0.00193
K2 -0.00031 -0.00092 0.00054
K3 -0.00047 0.00020 -0.00118
K4 0.00529 0.00100 0.00606
K5 -0.00176 0.00054 0.00021
K6 -0.00062 0.01187 0.00296
K7 0.00012 0.00055 0.00048
Ag1 -0.00089 -0.00048 -0.00047
Ag2 0.00155 0.00188 -0.00374
Ag3 0.00004 0.00265 -0.00116
Ag4 0.00123 0.00463 -0.00046
Ag5 -0.00117 0.00011 -0.00098
Ag6 0.00171 0.00120 -0.00148
Ag7 0.00170 0.00048 0.00304
Hg1 -0.00076 0.00001 -0.00035
Hg2 0.00093 0.00057 -0.00133
Hg3 0.00079 -0.00337 -0.00160
Hg4 0.00168 -0.00048 -0.00078
Hg5 0.00043 0.00066 0.00246
Hg6 0.00039 -0.00092 0.00061
Hg7 0.00040 0.00013 0.00016
Hg8 -0.00050 0.00259 -0.00042
Tl1 -0.00221 0.02984 0.01130
Tl2 -0.00005 0.00065 -0.00134
Tl3 -0.00343 -0.00474 0.00284
Tl4 0.00000 0.00201 0.00105
Tl5 -0.00025 -0.00241 -0.00182
Tl6 -0.00426 -0.01300 0.10780
Tl7 0.00133 -0.00088 -0.00481

O15 moved by -0.00200 -0.00469 -0.01411
O1 -0.00189 -0.00321 -0.00108
O2 -0.00235 0.00136 -0.00318
O3 -0.00030 -0.00464 -0.00131
O4 -0.00058 -0.00113 -0.00190
O5 -0.00142 0.00056 -0.00158
O6 0.00095 -0.00109 -0.00672
O7 -0.00054 -0.00159 -0.00058
O8 0.00157 -0.00059 -0.00118
O9 -0.00056 -0.02134 -0.00630
O10 -0.00069 0.00197 0.00319
O11 -0.00720 0.00362 -0.00211
O12 -0.00161 -0.00011 -0.00049
O13 0.00133 0.00188 0.00263
O14 -0.00038 0.00108 -0.00143
O15 0.01419 0.05359 0.13205
O16 0.00039 -0.00209 0.00111
O17 0.00295 -0.00084 0.00021
O18 0.00023 -0.00117 -0.00027
Na1 -0.00271 -0.00155 -0.00347
Na2 0.00076 0.00011 0.00173
Na3 -0.00076 0.00133 -0.00071
Na4 -0.00063 0.00147 0.00227
Na5 -0.00137 0.00076 -0.00303
Na6 -0.00090 0.00001 0.00092
Na7 0.00060 -0.00076 0.00030
K1 0.00046 0.00068 -0.00193
K2 -0.00019 -0.00032 0.00015
K3 -0.00048 0.00246 0.00330
K4 -0.00553 -0.00165 -0.00497
K5 0.00059 0.00230 0.00137
K6 0.00115 -0.01193 -0.00174
K7 0.00028 0.00015 -0.00313
Ag1 -0.00007 -0.00103 -0.00042
Ag2 0.00001 0.00142 -0.00456
Ag3 0.00062 -0.00013 0.00083
Ag4 -0.00102 -0.00469 0.00470
Ag5 -0.00098 -0.00013 0.00011
Ag6 0.00361 0.00000 -0.00127
Ag7 0.00121 -0.00004 0.00213
Hg1 0.00108 0.00015 -0.00168
Hg2 0.00070 0.00092 0.00037
Hg3 0.00156 -0.00159 -0.00036
Hg4 0.00058 -0.00129 0.00077
Hg5 -0.00001 -0.00491 -0.00222
Hg6 -0.00006 0.00021 0.00055
Hg7 0.00003 -0.00030 -0.00009
Hg8 -0.00062 0.00047 0.00034
Tl1 -0.00492 -0.02862 -0.00771
Tl2 0.00014 0.00158 0.00105
Tl3 0.00076 0.00725 0.00283
Tl4 0.00030 0.00085 0.00037
Tl5 0.00083 0.00286 0.00183
Tl6 0.00233 0.01186 -0.10160
Tl7 -0.00146 -0.00415 0.00192

O16 moved by 0.01500 0.00000 -0.00001
O1 -0.00088 -0.00003 -0.00035
O2 -0.00258 -0.00018 -0.00163
O3 -0.00042 -0.00045 -0.00103
O4 0.00578 -0.00267 0.01390
O5 -0.00148 -0.00230 -0.00252
O6 0.00075 0.00016 0.00049
O7 0.00085 -0.00031 -0.00140
O8 0.00094 0.00002 -0.00066
O9 -0.00218 -0.01033 -0.00192
O10 0.00935 -0.00583 0.00857
O11 0.00084 -0.00242 -0.00157
O12 -0.00030 -0.00019 -0.00027
O13 0.00510 0.00082 0.00094
O14 -0.00113 0.00183 -0.00090
O15 0.00061 -0.00205 0.00065
O16 -0.15117 0.02452 0.01356
O17 -0.00025 -0.00056 0.00053
O18 0.00496 0.00285 -0.00236
Na1 0.00022 0.00066 -0.00019
Na2 0.00056 0.00072 0.00104
Na3 0.00546 0.00876 0.00106
Na4 -0.00046 0.00019 0.00023
Na5 -0.00179 -0.00066 -0.00349
Na6 -0.00059 -0.00032 0.00052
Na7 0.00526 -0.00047 0.00213
K1 0.00346 0.00819 -0.00206
K2 0.00186 -0.00131 0.00003
K3 0.00088 0.00187 0.00076
K4 0.00046 -0.00006 0.00093
K5 -0.00225 0.00342 -0.00055
K6 -0.00012 0.00009 0.00071
K7 0.00025 0.00058 -0.00185
Ag1 -0.00901 -0.00349 0.00276
Ag2 0.00134 0.00125 -0.00282
Ag3 0.00097 0.00066 -0.00082
Ag4 0.00001 -0.00039 0.00219
Ag5 -0.00082 0.00096 0.00109
Ag6 0.00240 0.00018 -0.00103
Ag7 0.03625 -0.00751 -0.01454
Hg1 0.00092 0.00051 -0.00149
Hg2 0.00078 0.00051 -0.00048
Hg3 0.00151 -0.00198 -0.00021
Hg4 0.00110 -0.00108 -0.00012
Hg5 -0.00065 0.00149 0.00190
Hg6 0.00093 -0.00204 0.00162
Hg7 -0.00107 -0.00156 0.00055
Hg8 -0.00071 0.00211 0.00083
Tl1 -0.00263 0.00061 0.00298
Tl2 0.00137 -0.00457 0.00065
Tl3 0.08830 -0.01373 -0.01103
Tl4 0.00023 0.00087 0.00139
Tl5 0.00066 0.00030 -0.00006
Tl6 -0.00098 0.00315 -0.00129
Tl7 -0.00290 -0.00078 -0.00538

O16 moved by -0.01500 0.00000 0.00001
O1 0.00119 0.00080 0.00029
O2 0.00067 0.00104 -0.00002
O3 -0.00097 -0.00115 0.00221
O4 -0.00432 0.00215 -0.01152
O5 -0.00159 -0.00039 -0.00023
O6 0.00073 0.00168 -0.00030
O7 -0.00146 -0.00288 0.00075
O8 0.00056 0.00017 -0.00059
O9 0.00245 0.00811 -0.00025
O10 -0.00971 0.00928 -0.00609
O11 -0.00067 0.00166 -0.00006
O12 -0.00211 -0.00064 0.00285
O13 -0.00184 -0.00079 -0.00156
O14 0.00198 -0.00164 -0.00005
O15 0.00025 0.00065 0.00064
O16 0.14787 -0.02564 -0.01294
O17 -0.00060 0.00117 -0.00052
O18 -0.00633 -0.00439 0.00434
Na1 0.00063 -0.00072 -0.00006
Na2 0.00074 -0.00002 0.00007
Na3 -0.00478 -0.00737 -0.00093
Na4 0.00056 0.00034 0.00016
Na5 -0.00059 0.00049 -0.00311
Na6 -0.00118 0.00016 0.00015
Na7 -0.00410 -0.00039 -0.00208
K1 -0.00365 -0.00850 0.00204
K2 -0.00236 0.00004 0.00057
K3 -0.00180 0.00074 0.00139
K4 -0.00011 -0.00059 0.00064
K5 0.00108 -0.00058 0.00213
K6 0.00058 0.00034 0.00048
K7 0.00016 0.00011 -0.00082
Ag1 0.00806 0.00194 -0.00360
Ag2 0.00018 0.00199 -0.00553
Ag3 -0.00029 0.00185 0.00051
Ag4 0.00014 0.00024 0.00199
Ag5 -0.00137 -0.00094 -0.00194
Ag6 0.00293 0.00104 -0.00173
Ag7 -0.03722 0.00943 0.02099
Hg1 -0.00064 -0.00035 -0.00055
Hg2 0.00085 0.00097 -0.00047
Hg3 0.00085 -0.00299 -0.00172
Hg4 0.00120 -0.00070 0.00014
Hg5 0.00103 -0.00574 -0.00169
Hg6 -0.00061 0.00137 -0.00047
Hg7 0.00158 0.00137 -0.00051
Hg8 -0.00043 0.00098 -0.00089
Tl1 -0.00431 0.00073 0.00087
Tl2 -0.00132 0.00679 -0.00089
Tl3 -0.08374 0.01398 0.01585
Tl4 0.00009 0.00198 0.00004
Tl5 -0.00008 0.00012 0.00007
Tl6 -0.00098 -0.00306 -0.00048
Tl7 0.00276 -0.00420 0.00242

O16 moved by 0.00189 0.01488 -0.00001
O1 -0.00099 0.00087 -0.00506
O2 -0.00074 0.00002 -0.00122
O3 -0.00052 -0.00148 0.00061
O4 -0.00226 -0.00122 -0.00236
O5 -0.00134 -0.00088 -0.00089
O6 0.00083 0.00171 -0.00063
O7 -0.00044 -0.00205 0.00023
O8 0.00288 0.00157 -0.00317
O9 -0.00636 0.00784 0.00097
O10 -0.00384 0.00286 -0.00057
O11 -0.00032 0.00079 -0.00069
O12 -0.00137 0.00036 0.00154
O13 0.00290 0.00256 0.00319
O14 0.00153 0.00139 0.00140
O15 0.00066 0.00110 0.00098
O16 0.00619 -0.08888 -0.00086
O17 -0.00118 0.00081 -0.00021
O18 -0.00058 0.00002 0.00029
Na1 0.00061 -0.00056 -0.00024
Na2 0.00069 0.00002 0.00078
Na3 0.00783 0.03083 0.00274
Na4 0.00013 0.00019 0.00043
Na5 -0.00108 0.00037 -0.00313
Na6 -0.00088 0.00004 -0.00001
Na7 0.00168 0.00504 0.00043
K1 0.00791 0.02898 -0.00615
K2 0.00020 0.00316 -0.00010
K3 0.00037 -0.00053 0.00368
K4 0.00016 -0.00094 0.00077
K5 -0.00037 0.00128 0.00088
K6 -0.00061 -0.00026 0.00135
K7 -0.00013 -0.00139 -0.00140
Ag1 0.00168 0.00045 -0.00080
Ag2 0.00065 0.00216 -0.00381
Ag3 -0.00030 0.00171 -0.00056
Ag4 -0.00010 -0.00029 0.00286
Ag5 -0.00153 0.00032 -0.00047
Ag6 0.00283 0.00074 -0.00163
Ag7 -0.00557 0.00236 0.00637
Hg1 0.00183 -0.00047 -0.00057
Hg2 0.00077 -0.00062 0.00083
Hg3 0.00099 -0.00250 -0.00093
Hg4 0.00129 -0.00106 0.00013
Hg5 0.00074 -0.00363 -0.00053
Hg6 0.00032 -0.00013 0.00086
Hg7 0.00042 -0.00007 0.00009
Hg8 -0.00048 0.00180 -0.00045
Tl1 -0.00186 -0.00089 -0.00133
Tl2 -0.00211 0.00132 0.00065
Tl3 -0.00774 0.01062 0.00526
Tl4 -0.00144 0.00144 0.00005
Tl5 -0.00044 0.00021 0.00084
Tl6 -0.00144 -0.00414 -0.00051
Tl7 -0.00010 -0.00293 0.00006

O16 moved by -0.00189 -0.01488 0.00001
O1 0.00124 -0.00009 0.00485
O2 -0.00118 0.00087 -0.00037
O3 -0.00083 -0.00015 0.00056
O4 0.00368 0.00080 0.00442
O5 -0.00174 -0.00178 -0.00183
O6 0.00067 0.00015 0.00081
O7 -0.00019 -0.00116 -0.00088
O8 -0.00144 -0.00148 0.00199
O9 0.00683 -0.01004 -0.00321
O10 0.00345 0.00049 0.00318
O11 0.00050 -0.00156 -0.00095
O12 -0.00106 -0.00120 0.00104
O13 0.00030 -0.00257 -0.00390
O14 -0.00064 -0.00115 -0.00232
O15 0.00021 -0.00250 0.00032
O16 -0.00573 0.08761 0.00317
O17 0.00030 -0.00020 0.00022
O18 -0.00081 -0.00154 0.00170
Na1 0.00024 0.00049 0.00000
Na2 0.00061 0.00068 0.00033
Na3 -0.00816 -0.03207 -0.00288
Na4 -0.00003 0.00034 -0.00004
Na5 -0.00128 -0.00054 -0.00347
Na6 -0.00090 -0.00019 0.00068
Na7 -0.00054 -0.00594 -0.00051
K1 -0.00744 -0.02733 0.00550
K2 -0.00067 -0.00442 0.00083
K3 -0.00133 0.00319 -0.00159
K4 0.00019 0.00028 0.00081
K5 -0.00078 0.00154 0.00070
K6 0.00103 0.00068 -0.00012
K7 0.00057 0.00208 -0.00127
Ag1 -0.00261 -0.00196 -0.00011
Ag2 0.00083 0.00107 -0.00453
Ag3 0.00096 0.00081 0.00024
Ag4 0.00024 0.00015 0.00135
Ag5 -0.00062 -0.00034 -0.00039
Ag6 0.00249 0.00049 -0.00112
Ag7 0.00868 -0.00210 -0.00129
Hg1 -0.00148 0.00062 -0.00146
Hg2 0.00086 0.00212 -0.00182
Hg3 0.00136 -0.00246 -0.00101
Hg4 0.00102 -0.00071 -0.00012
Hg5 -0.00034 -0.00060 0.00076
Hg6 0.00002 -0.00059 0.00030
Hg7 -0.00001 -0.00009 -0.00001
Hg8 -0.00065 0.00127 0.00039
Tl1 -0.00512 0.00226 0.00524
Tl2 0.00224 0.00087 -0.00099
Tl3 0.00475 -0.00786 0.00045
Tl4 0.00179 0.00141 0.00138
Tl5 0.00100 0.00022 -0.00080
Tl6 -0.00051 0.00423 -0.00126
Tl7 -0.00001 -0.00208 -0.00296

O16 moved by 0.00200 0.00469 0.01411
O1 -0.00029 -0.00118 0.00050
O2 -0.00217 0.00075 0.00155
O3 -0.00049 -0.00115 0.00086
O4 0.00822 -0.00285 0.00130
O5 -0.00110 -0.00054 0.00026
O6 0.00025 0.00007 0.00083
O7 0.00129 0.00017 0.00225
O8 0.00096 0.00003 -0.00185
O9 -0.00233 0.00151 -0.00209
O10 0.00243 0.00020 -0.00099
O11 -0.00002 -0.00026 -0.00115
O12 -0.00145 -0.00034 0.00238
O13 0.00226 0.00386 0.00200
O14 0.00192 0.00332 0.00169
O15 0.00033 0.00056 0.00002
O16 0.00054 -0.03000 -0.04159
O17 -0.00006 0.00023 0.00034
O18 -0.00160 -0.00275 0.00268
Na1 0.00040 -0.00020 -0.00022
Na2 0.00055 0.00040 -0.00002
Na3 0.00443 0.01334 0.00579
Na4 0.00015 0.00049 -0.00010
Na5 -0.00181 0.00028 -0.00383
Na6 -0.00098 -0.00007 -0.00084
Na7 0.00365 0.00109 0.00897
K1 0.00064 0.00121 0.00304
K2 0.00074 -0.00001 0.00767
K3 -0.00067 0.00335 0.00042
K4 0.00028 -0.00049 0.00015
K5 -0.00043 0.00160 0.00151
K6 0.00029 0.00028 0.00055
K7 -0.00010 -0.00026 -0.00080
Ag1 0.00045 -0.00066 -0.00002
Ag2 0.00027 0.00238 -0.00296
Ag3 -0.00068 0.00130 -0.00066
Ag4 -0.00033 -0.00084 0.00258
Ag5 -0.00133 -0.00051 0.00011
Ag6 0.00240 0.00038 -0.00185
Ag7 -0.01038 0.00458 0.00678
Hg1 -0.00075 0.00052 -0.00132
Hg2 0.00075 0.00100 -0.00043
Hg3 0.00096 -0.00256 -0.00150
Hg4 0.00104 -0.00085 0.00013
Hg5 0.00035 -0.00160 0.00087
Hg6 0.00066 0.00015 0.00047
Hg7 0.00007 -0.00022 0.00009
Hg8 0.00003 -0.00020 -0.00209
Tl1 -0.00113 -0.00174 0.00034
Tl2 0.00004 0.00292 -0.00033
Tl3 -0.00559 0.00570 0.01343
Tl4 -0.00200 0.00063 -0.00034
Tl5 0.00047 0.00052 -0.00057
Tl6 -0.00128 -0.00131 -0.00021
Tl7 0.00018 -0.00223 -0.00375

O16 moved by -0.00200 -0.00469 -0.01411
O1 0.00058 0.00199 -0.00061
O2 0.00022 0.00012 -0.00312
O3 -0.00086 -0.00048 0.00031
O4 -0.00673 0.00236 0.00080
O5 -0.00199 -0.00214 -0.00299
O6 0.00125 0.00179 -0.00064
O7 -0.00197 -0.00341 -0.00293
O8 0.00052 0.00009 0.00063
O9 0.00271 -0.00358 -0.00008
O10 -0.00283 0.00319 0.00364
O11 0.00019 -0.00050 -0.00048
O12 -0.00097 -0.00050 0.00019
O13 0.00094 -0.00392 -0.00267
O14 -0.00102 -0.00303 -0.00262
O15 0.00054 -0.00199 0.00132
O16 -0.00010 0.02798 0.04221
O17 -0.00081 0.00037 -0.00032
O18 0.00022 0.00120 -0.00070
Na1 0.00045 0.00013 -0.00002
Na2 0.00076 0.00031 0.00113
Na3 -0.00392 -0.01212 -0.00553
Na4 -0.00005 0.00005 0.00049
Na5 -0.00053 -0.00047 -0.00277
Na6 -0.00078 -0.00009 0.00154
Na7 -0.00213 -0.00180 -0.00761
K1 -0.00078 -0.00171 -0.00302
K2 -0.00146 -0.00120 -0.00786
K3 -0.00028 -0.00069 0.00171
K4 0.00007 -0.00016 0.00142
K5 -0.00072 0.00123 0.00008
K6 0.00015 0.00015 0.00065
K7 0.00053 0.00095 -0.00187
Ag1 -0.00136 -0.00085 -0.00090
Ag2 0.00121 0.00085 -0.00537
Ag3 0.00135 0.00121 0.00034
Ag4 0.00046 0.00070 0.00164
Ag5 -0.00081 0.00049 -0.00096
Ag6 0.00292 0.00085 -0.00089
Ag7 0.01346 -0.00425 -0.00193
Hg1 0.00107 -0.00037 -0.00071
Hg2 0.00088 0.00050 -0.00053
Hg3 0.00140 -0.00240 -0.00043
Hg4 0.00127 -0.00092 -0.00011
Hg5 0.00005 -0.00264 -0.00064
Hg6 -0.00032 -0.00087 0.00070
Hg7 0.00035 0.00005 -0.00001
Hg8 -0.00116 0.00327 0.00202
Tl1 -0.00588 0.00316 0.00352
Tl2 0.00008 -0.00069 0.00005
Tl3 0.00231 -0.00295 -0.00764
Tl4 0.00238 0.00224 0.00178
Tl5 0.00010 -0.00010 0.00060
Tl6 -0.00068 0.00138 -0.00159
Tl7 -0.00031 -0.00278 0.00082

O17 moved by 0.01500 0.00000 -0.00001
O1 0.00975 -0.00506 -0.00001
O2 -0.00105 0.00104 -0.00138
O3 0.00472 0.00511 0.00252
O4 0.00111 -0.00049 0.00220
O5 -0.00397 -0.00029 -0.00175
O6 0.00651 0.00225 0.00210
O7 -0.00078 -0.00185 -0.00058
O8 0.00061 0.00024 -0.00034
O9 0.00019 -0.00175 -0.00138
O10 -0.00539 0.00038 0.00525
O11 -0.00053 -0.00070 -0.00293
O12 -0.00383 -0.00067 0.00068
O13 0.00267 -0.00018 -0.00027
O14 0.00008 -0.00016 -0.00064
O15 0.00444 -0.00464 -0.00217
O16 0.00017 -0.00192 0.00125
O17 -0.30417 0.05847 -0.04088
O18 -0.00199 -0.00246 0.00402
Na1 0.00485 -0.00039 -0.00034
Na2 0.00793 0.00649 -0.00471
Na3 0.00020 0.00092 -0.00003
Na4 0.00491 0.00091 0.00231
Na5 0.00381 -0.00410 -0.00339
Na6 -0.00060 0.00047 0.00078
Na7 0.00048 -0.00037 -0.00011
K1 -0.00112 0.00037 -0.00238
K2 0.00008 0.00168 -0.00019
K3 -0.00064 0.00115 0.00137
K4 -0.00199 -0.00189 0.00123
K5 -0.00051 0.00144 0.00071
K6 0.00677 0.00103 -0.00298
K7 0.00029 -0.00036 -0.00228
Ag1 -0.00011 -0.00056 -0.00033
Ag2 0.00081 0.00110 -0.00357
Ag3 0.00030 0.00168 -0.00022
Ag4 0.00011 0.00000 0.00233
Ag5 -0.00116 -0.00010 -0.00049
Ag6 0.00300 0.00065 -0.00123
Ag7 0.00142 0.00036 0.00210
Hg1 0.27052 -0.05737 0.03351
Hg2 0.00115 0.00026 -0.00054
Hg3 0.00165 -0.00322 -0.00177
Hg4 0.00120 -0.00097 0.00028
Hg5 0.00082 -0.00423 0.00588
Hg6 0.00029 -0.00046 0.00052
Hg7 0.00012 -0.00012 0.00008
Hg8 -0.00050 0.00132 0.00001
Tl1 -0.00446 0.00238 0.00164
Tl2 0.00118 0.00168 -0.00040
Tl3 -0.00164 0.00186 0.00254
Tl4 -0.00001 0.00147 0.00081
Tl5 -0.00535 0.00019 0.00510
Tl6 -0.00128 0.00032 0.00115
Tl7 -0.00109 -0.00086 -0.00311

O17 moved by -0.01500 0.00000 0.00001
O1 -0.00870 0.00548 0.00000
O2 -0.00090 -0.00016 -0.00021
O3 -0.00601 -0.00680 -0.00138
O4 0.00034 0.00004 -0.00006
O5 0.00086 -0.00250 -0.00100
O6 -0.00499 -0.00035 -0.00198
O7 0.00013 -0.00137 -0.00009
O8 0.00086 -0.00012 -0.00086
O9 0.00018 -0.00034 -0.00082
O10 0.00491 0.00303 -0.00267
O11 0.00073 -0.00010 0.00122
O12 0.00139 -0.00011 0.00198
O13 0.00055 0.00017 -0.00040
O14 0.00078 0.00040 -0.00030
O15 -0.00356 0.00330 0.00352
O16 -0.00018 -0.00038 -0.00001
O17 0.28525 -0.05198 0.03738
O18 0.00064 0.00088 -0.00196
Na1 -0.00402 0.00039 0.00014
Na2 -0.00663 -0.00562 0.00566
Na3 0.00043 0.00066 0.00017
Na4 -0.00507 -0.00054 -0.00240
Na5 -0.00618 0.00381 -0.00321
Na6 -0.00116 -0.00062 -0.00009
Na7 0.00068 -0.00052 0.00003
K1 0.00104 -0.00067 0.00230
K2 -0.00054 -0.00290 0.00087
K3 -0.00030 0.00150 0.00075
K4 0.00235 0.00119 0.00036
K5 -0.00066 0.00140 0.00087
K6 -0.00754 -0.00084 0.00459
K7 0.00015 0.00104 -0.00040
Ag1 -0.00086 -0.00097 -0.00056
Ag2 0.00067 0.00215 -0.00475
Ag3 0.00037 0.00083 -0.00010
Ag4 0.00004 -0.00012 0.00189
Ag5 -0.00099 0.00008 -0.00037
Ag6 0.00230 0.00059 -0.00153
Ag7 0.00151 0.00008 0.00307
Hg1 -0.25130 0.05229 -0.03221
Hg2 0.00050 0.00125 -0.00046
Hg3 0.00069 -0.00174 -0.00015
Hg4 0.00110 -0.00080 -0.00025
Hg5 -0.00045 -0.00001 -0.00554
Hg6 0.00004 -0.00026 0.00064
Hg7 0.00031 -0.00006 -0.00001
Hg8 -0.00062 0.00177 -0.00008
Tl1 -0.00252 -0.00102 0.00223
Tl2 -0.00108 0.00056 0.00009
Tl3 -0.00101 0.00073 0.00311
Tl4 0.00038 0.00141 0.00065
Tl5 0.00586 0.00028 -0.00492
Tl6 -0.00071 -0.00024 -0.00296
Tl7 0.00094 -0.00416 0.00020

O17 moved by 0.00189 0.01488 -0.00001
O1 -0.00110 -0.00997 -0.00022
O2 -0.00024 0.00091 -0.00221
O3 0.00409 0.00410 0.00222
O4 0.00052 -0.00012 0.00024
O5 0.00077 0.01124 -0.00118
O6 0.00059 -0.00031 0.00052
O7 -0.00014 0.00072 -0.00021
O8 0.00077 -0.00079 -0.00024
O9 0.00013 -0.00081 -0.00096
O10 -0.00219 0.00483 -0.00609
O11 -0.00028 -0.00144 0.00191
O12 -0.00219 0.00218 0.00788
O13 0.00179 0.00018 -0.00017
O14 0.00033 0.00061 -0.00078
O15 -0.00193 -0.00073 0.00175
O16 -0.00083 -0.00062 0.00053
O17 0.01793 -0.07220 0.00350
O18 -0.00141 -0.00116 -0.00177
Na1 0.00000 0.01384 0.00457
Na2 0.00452 0.01275 -0.00620
Na3 0.00028 0.00072 -0.00009
Na4 0.00212 0.00582 0.00318
Na5 0.00082 -0.00219 -0.00332
Na6 -0.00062 -0.00056 0.00034
Na7 0.00056 -0.00058 0.00020
K1 0.00002 -0.00029 0.00032
K2 0.00014 -0.00111 0.00032
K3 -0.00046 0.00153 0.00102
K4 -0.00061 0.00010 0.00075
K5 -0.00061 0.00135 0.00062
K6 0.00274 0.00355 0.00002
K7 -0.00035 0.00040 -0.00206
Ag1 -0.00097 -0.00213 -0.00023
Ag2 0.00054 0.00065 -0.00348
Ag3 0.00034 0.00100 -0.00002
Ag4 0.00004 -0.00013 0.00213
Ag5 -0.00116 -0.00013 -0.00038
Ag6 0.00420 -0.00028 -0.00042
Ag7 0.00198 -0.00018 0.00354
Hg1 -0.02661 0.02987 -0.00510
Hg2 0.00114 0.00305 -0.00179
Hg3 0.00104 -0.00412 -0.00219
Hg4 0.00113 -0.00075 -0.00032
Hg5 0.00002 0.00237 0.00095
Hg6 0.00025 -0.00059 0.00020
Hg7 0.00016 -0.00026 0.00010
Hg8 -0.00158 0.00016 0.00065
Tl1 -0.00333 0.00008 0.00190
Tl2 -0.00023 0.00079 0.00134
Tl3 -0.00125 0.00111 0.00321
Tl4 -0.00135 -0.00067 -0.00105
Tl5 -0.00022 0.00046 -0.00071
Tl6 -0.00039 0.00018 -0.00182
Tl7 0.00108 -0.00241 -0.00092

O17 moved by -0.00189 -0.01488 0.00001
O1 0.00157 0.01080 0.00015
O2 -0.00167 -0.00004 0.00060
O3 -0.00551 -0.00573 -0.00107
O4 0.00092 -0.00033 0.00190
O5 -0.00384 -0.01373 -0.00156
O6 0.00089 0.00214 -0.00032
O7 -0.00048 -0.00394 -0.00047
O8 0.00071 0.00092 -0.00097
O9 0.00023 -0.00129 -0.00124
O10 0.00188 -0.00147 0.00881
O11 0.00044 0.00065 -0.00353
O12 -0.00022 -0.00303 -0.00539
O13 0.00146 -0.00020 -0.00050
O14 0.00054 -0.00036 -0.00017
O15 0.00279 -0.00070 -0.00044
O16 0.00084 -0.00166 0.00069
O17 -0.01733 0.07095 -0.00302
O18 0.00003 -0.00041 0.00378
Na1 0.00054 -0.01287 -0.00415
Na2 -0.00280 -0.01137 0.00655
Na3 0.00034 0.00086 0.00023
Na4 -0.00210 -0.00527 -0.00292
Na5 -0.00318 0.00132 -0.00330
Na6 -0.00116 0.00039 0.00035
Na7 0.00059 -0.00032 -0.00027
K1 -0.00011 -0.00005 -0.00031
K2 -0.00064 -0.00016 0.00036
K3 -0.00049 0.00113 0.00109
K4 0.00094 -0.00074 0.00082
K5 -0.00055 0.00149 0.00095
K6 -0.00232 -0.00310 0.00120
K7 0.00076 0.00030 -0.00062
Ag1 0.00001 0.00061 -0.00067
Ag2 0.00095 0.00259 -0.00484
Ag3 0.00034 0.00152 -0.00030
Ag4 0.00010 0.00000 0.00208
Ag5 -0.00099 0.00011 -0.00049
Ag6 0.00114 0.00150 -0.00232
Ag7 0.00093 0.00063 0.00162
Hg1 0.02524 -0.02904 0.00283
Hg2 0.00049 -0.00156 0.00081
Hg3 0.00132 -0.00084 0.00026
Hg4 0.00117 -0.00102 0.00034
Hg5 0.00040 -0.00661 -0.00077
Hg6 0.00008 -0.00011 0.00097
Hg7 0.00028 0.00009 -0.00003
Hg8 0.00044 0.00291 -0.00070
Tl1 -0.00365 0.00130 0.00197
Tl2 0.00033 0.00144 -0.00163
Tl3 -0.00139 0.00149 0.00245
Tl4 0.00167 0.00351 0.00246
Tl5 0.00082 -0.00005 0.00069
Tl6 -0.00157 -0.00009 0.00004
Tl7 -0.00120 -0.00258 -0.00201

O17 moved by 0.00200 0.00469 0.01411
O1 -0.00034 -0.00337 -0.01137
O2 -0.00152 -0.00093 -0.00062
O3 0.00293 0.00311 0.00003
O4 0.00100 -0.00094 0.00237
O5 -0.00120 0.00130 -0.00395
O6 0.00354 0.00054 0.00058
O7 -0.00021 -0.00054 -0.00089
O8 0.00025 -0.00068 0.00068
O9 -0.00009 -0.00040 -0.00107
O10 0.00143 -0.00420 0.00320
O11 -0.00165 0.00312 0.00442
O12 -0.00271 0.00650 0.01036
O13 0.00175 0.00018 -0.00045
O14 0.00072 -0.00003 0.00005
O15 -0.00124 -0.00003 0.00036
O16 0.00025 -0.00131 0.00099
O17 -0.05829 -0.00951 -0.06484
O18 0.00022 -0.00541 0.00825
Na1 -0.00093 0.01146 0.00924
Na2 0.00040 -0.00039 0.00772
Na3 0.00043 0.00081 -0.00024
Na4 0.00231 0.00369 0.00966
Na5 -0.00003 -0.00314 0.00079
Na6 -0.00039 -0.00058 0.00026
Na7 0.00069 -0.00026 -0.00018
K1 -0.00023 -0.00018 -0.00023
K2 -0.00039 -0.00034 0.00063
K3 -0.00025 0.00129 0.00076
K4 0.00012 -0.00025 0.00137
K5 -0.00089 0.00089 -0.00015
K6 -0.00215 0.00100 0.00315
K7 -0.00075 -0.00021 -0.00199
Ag1 0.00018 0.00021 -0.00062
Ag2 0.00072 0.00086 -0.00362
Ag3 0.00022 0.00150 -0.00030
Ag4 0.00004 -0.00003 0.00206
Ag5 -0.00124 0.00007 -0.00048
Ag6 0.00320 0.00044 -0.00090
Ag7 0.00096 0.00034 0.00125
Hg1 0.05648 -0.00610 0.02730
Hg2 0.00264 0.00188 -0.00428
Hg3 0.00026 -0.00410 -0.00147
Hg4 0.00130 -0.00091 -0.00126
Hg5 -0.00206 -0.00056 0.00104
Hg6 0.00020 -0.00083 0.00039
Hg7 0.00030 -0.00007 0.00011
Hg8 -0.00091 0.00183 0.00060
Tl1 -0.00339 -0.00006 0.00221
Tl2 0.00186 0.00301 -0.00165
Tl3 -0.00128 0.00136 0.00253
Tl4 -0.00042 0.00080 0.00093
Tl5 -0.00110 -0.00018 0.00115
Tl6 0.00136 -0.00054 -0.00161
Tl7 -0.00208 -0.00011 -0.00227

O17 moved by -0.00200 -0.00469 -0.01411
O1 0.00075 0.00411 0.01117
O2 -0.00041 0.00180 -0.00096
O3 -0.00430 -0.00471 0.00117
O4 0.00044 0.00048 -0.00023
O5 -0.00188 -0.00402 0.00119
O6 -0.00207 0.00130 -0.00037
O7 -0.00042 -0.00268 0.00022
O8 0.00122 0.00081 -0.00190
O9 0.00045 -0.00170 -0.00114
O10 -0.00175 0.00747 -0.00067
O11 0.00177 -0.00378 -0.00595
O12 0.00030 -0.00744 -0.00788
O13 0.00149 -0.00019 -0.00022
O14 0.00016 0.00027 -0.00098
O15 0.00211 -0.00141 0.00093
O16 -0.00024 -0.00096 0.00022
O17 0.05921 0.00988 0.06639
O18 -0.00162 0.00391 -0.00631
Na1 0.00154 -0.01073 -0.00915
Na2 0.00099 0.00125 -0.00669
Na3 0.00020 0.00077 0.00039
Na4 -0.00302 -0.00357 -0.01043
Na5 -0.00233 0.00284 -0.00741
Na6 -0.00139 0.00042 0.00042
Na7 0.00047 -0.00064 0.00011
K1 0.00014 -0.00016 0.00025
K2 -0.00009 -0.00094 0.00006
K3 -0.00070 0.00137 0.00135
K4 0.00024 -0.00038 0.00019
K5 -0.00027 0.00194 0.00173
K6 0.00261 -0.00057 -0.00196
K7 0.00116 0.00090 -0.00068
Ag1 -0.00113 -0.00173 -0.00027
Ag2 0.00077 0.00237 -0.00469
Ag3 0.00046 0.00101 -0.00002
Ag4 0.00010 -0.00011 0.00214
Ag5 -0.00090 -0.00009 -0.00039
Ag6 0.00212 0.00079 -0.00185
Ag7 0.00195 0.00011 0.00392
Hg1 -0.05714 0.00625 -0.02992
Hg2 -0.00103 -0.00038 0.00335
Hg3 0.00210 -0.00086 -0.00047
Hg4 0.00101 -0.00087 0.00126
Hg5 0.00245 -0.00366 -0.00062
Hg6 0.00012 0.00013 0.00079
Hg7 0.00014 -0.00010 -0.00005
Hg8 -0.00022 0.00125 -0.00067
Tl1 -0.00358 0.00144 0.00167
Tl2 -0.00178 -0.00079 0.00135
Tl3 -0.00136 0.00123 0.00313
Tl4 0.00077 0.00206 0.00051
Tl5 0.00170 0.00060 -0.00118
Tl6 -0.00328 0.00062 -0.00016
Tl7 0.00198 -0.00489 -0.00068

O18 moved by 0.01500 0.00000 -0.00001
O1 0.00135 0.00052 -0.00109
O2 0.00724 0.00813 0.00226
O3 -0.00116 0.00029 0.00030
O4 0.00777 -0.00508 0.01065
O5 -0.00280 -0.00042 -0.00066
O6 0.01203 0.00597 -0.00663
O7 -0.00099 -0.00129 -0.00006
O8 0.00912 -0.00280 -0.01384
O9 0.00163 -0.00010 -0.00176
O10 -0.00007 0.00206 0.00131
O11 -0.00022 0.00042 -0.00018
O12 -0.00516 -0.00722 0.00673
O13 0.00312 -0.00001 -0.00129
O14 0.00191 -0.00212 0.00142
O15 0.00037 -0.00041 -0.00041
O16 0.00562 -0.00173 -0.00095
O17 -0.00176 -0.00024 0.00132
O18 -0.12199 -0.02522 0.04915
Na1 0.00101 -0.00023 -0.00012
Na2 0.01308 0.00502 0.01298
Na3 -0.00122 0.00060 0.00161
Na4 0.00687 0.00523 -0.00406
Na5 -0.00074 -0.00013 -0.00367
Na6 -0.00208 0.00044 -0.00020
Na7 -0.00229 -0.00013 -0.00057
K1 -0.00014 -0.00012 0.00030
K2 -0.00074 -0.00062 0.00062
K3 -0.00456 0.00067 0.00010
K4 -0.00153 0.00001 0.00171
K5 0.00217 0.00065 0.00010
K6 0.00062 -0.00006 0.00157
K7 0.00065 0.00085 0.00010
Ag1 0.00040 -0.00098 0.00031
Ag2 0.00127 0.00120 -0.00409
Ag3 0.00076 0.00700 -0.00168
Ag4 0.00024 0.00045 0.00159
Ag5 0.00043 -0.00006 -0.00209
Ag6 0.00478 0.00104 -0.00054
Ag7 -0.00059 -0.00394 0.00663
Hg1 -0.00139 0.00047 -0.00178
Hg2 0.00596 0.00019 -0.00596
Hg3 0.00167 -0.00280 -0.00106
Hg4 0.00108 -0.00083 -0.00014
Hg5 0.00040 -0.00295 0.00004
Hg6 0.00036 0.00104 0.00082
Hg7 0.00009 0.00116 -0.00105
Hg8 0.00114 -0.00152 -0.00205
Tl1 -0.00465 -0.00042 0.00265
Tl2 0.03993 0.04138 -0.03767
Tl3 -0.00357 0.00247 -0.00170
Tl4 -0.00016 0.00157 0.00035
Tl5 -0.00091 -0.00377 0.00103
Tl6 -0.00143 -0.00072 -0.00017
Tl7 0.02707 -0.02288 -0.01020

O18 moved by -0.01500 0.00000 0.00001
O1 -0.00108 0.00027 0.00098
O2 -0.00904 -0.00710 -0.00381
O3 -0.00018 -0.00191 0.00086
O4 -0.00643 0.00472 -0.00868
O5 -0.00029 -0.00227 -0.00208
O6 -0.01079 -0.00429 0.00699
O7 0.00034 -0.00190 -0.00060
O8 -0.00754 0.00273 0.01230
O9 -0.00125 -0.00200 -0.00045
O10 -0.00030 0.00132 0.00129
O11 0.00039 -0.00118 -0.00146
O12 0.00270 0.00641 -0.00415
O13 0.00011 0.00001 0.00062
O14 -0.00103 0.00238 -0.00238
O15 0.00050 -0.00100 0.00173
O16 -0.00568 -0.00054 0.00219
O17 0.00087 0.00087 -0.00137
O18 0.12129 0.01965 -0.04643
Na1 -0.00016 0.00017 -0.00011
Na2 -0.01149 -0.00405 -0.01119
Na3 0.00184 0.00097 -0.00147
Na4 -0.00678 -0.00487 0.00459
Na5 -0.00163 -0.00006 -0.00292
Na6 0.00031 -0.00060 0.00088
Na7 0.00346 -0.00077 0.00051
K1 0.00004 -0.00021 -0.00031
K2 0.00025 -0.00064 0.00006
K3 0.00362 0.00198 0.00203
K4 0.00187 -0.00066 -0.00013
K5 -0.00337 0.00217 0.00136
K6 -0.00018 0.00048 -0.00037
K7 -0.00022 -0.00016 -0.00277
Ag1 -0.00136 -0.00054 -0.00121
Ag2 0.00022 0.00204 -0.00422
Ag3 -0.00010 -0.00451 0.00137
Ag4 -0.00011 -0.00058 0.00263
Ag5 -0.00259 0.00005 0.00123
Ag6 0.00055 0.00020 -0.00220
Ag7 0.00352 0.00437 -0.00147
Hg1 0.00174 -0.00032 -0.00025
Hg2 -0.00413 0.00105 0.00486
Hg3 0.00069 -0.00216 -0.00088
Hg4 0.00124 -0.00094 0.00016
Hg5 0.00000 -0.00129 0.00019
Hg6 -0.00004 -0.00174 0.00036
Hg7 0.00036 -0.00134 0.00112
Hg8 -0.00223 0.00456 0.00197
Tl1 -0.00234 0.00179 0.00121
Tl2 -0.03848 -0.03698 0.03534
Tl3 0.00094 0.00012 0.00740
Tl4 0.00051 0.00130 0.00109
Tl5 0.00147 0.00425 -0.00101
Tl6 -0.00053 0.00081 -0.00162
Tl7 -0.02952 0.01997 0.00822

O18 moved by 0.00189 0.01488 -0.00001
O1 -0.00033 0.00068 -0.00088
O2 0.00170 0.00126 0.00136
O3 -0.00061 0.00118 -0.00077
O4 0.00055 -0.00186 -0.00097
O5 -0.00182 -0.00158 -0.00089
O6 0.00895 -0.00236 -0.00293
O7 -0.00047 0.00038 -0.00056
O8 -0.00606 -0.00747 0.00775
O9 0.00091 -0.00217 0.00022
O10 0.00063 0.00305 0.00100
O11 0.00000 0.00049 -0.00053
O12 -0.00064 0.01044 -0.00246
O13 0.00127 -0.00045 0.00005
O14 -0.00050 0.00225 -0.00063
O15 0.00057 -0.00180 0.00129
O16 0.00430 -0.00089 -0.00229
O17 -0.00227 0.00008 -0.00447
O18 -0.03904 -0.11428 0.04318
Na1 0.00038 0.00060 -0.00009
Na2 0.00911 0.00718 0.01001
Na3 0.00010 0.00253 0.00058
Na4 0.00511 0.01205 -0.00829
Na5 -0.00122 -0.00111 -0.00184
Na6 -0.00018 -0.00184 0.00083
Na7 -0.00020 -0.00151 0.00023
K1 0.00019 -0.00039 0.00044
K2 -0.00021 -0.00101 0.00084
K3 -0.00057 0.00333 0.00091
K4 0.00040 0.00066 -0.00009
K5 -0.00163 0.00314 -0.00103
K6 -0.00016 0.00020 0.00164
K7 0.00023 0.00002 -0.00255
Ag1 -0.00048 -0.00100 0.00047
Ag2 0.00059 0.00119 -0.00338
Ag3 0.00006 -0.00097 0.00042
Ag4 0.00010 -0.00104 0.00195
Ag5 -0.00054 0.00131 -0.00126
Ag6 0.00199 0.00080 -0.00083
Ag7 0.00020 -0.00481 0.00551
Hg1 0.00170 -0.00039 -0.00047
Hg2 0.00230 0.00216 -0.00067
Hg3 0.00002 -0.00443 -0.00088
Hg4 0.00134 -0.00062 -0.00058
Hg5 0.00048 -0.00333 0.00071
Hg6 0.00047 -0.00079 -0.00147
Hg7 -0.00003 -0.00011 -0.00038
Hg8 -0.00036 -0.00078 -0.00166
Tl1 -0.00337 0.00230 0.00146
Tl2 0.04801 0.06467 -0.04951
Tl3 -0.00223 0.00296 0.00354
Tl4 -0.00012 0.00127 0.00061
Tl5 0.00001 -0.00101 0.00055
Tl6 -0.00115 0.00061 -0.00114
Tl7 -0.02751 0.03122 0.00791

O18 moved by -0.00189 -0.01488 0.00001
O1 0.00060 0.00012 0.00077
O2 -0.00358 -0.00039 -0.00293
O3 -0.00075 -0.00282 0.00194
O4 0.00093 0.00138 0.00317
O5 -0.00126 -0.00112 -0.00186
O6 -0.00745 0.00423 0.00313
O7 -0.00017 -0.00360 -0.00011
O8 0.00751 0.00763 -0.00898
O9 -0.00053 0.00009 -0.00243
O10 -0.00101 0.00034 0.00159
O11 0.00017 -0.00125 -0.00111
O12 -0.00178 -0.01144 0.00514
O13 0.00196 0.00044 -0.00072
O14 0.00139 -0.00204 -0.00030
O15 0.00030 0.00039 0.00001
O16 -0.00429 -0.00139 0.00350
O17 0.00139 0.00055 0.00446
O18 0.03616 0.11212 -0.03988
Na1 0.00047 -0.00066 -0.00014
Na2 -0.00770 -0.00656 -0.00875
Na3 0.00052 -0.00094 -0.00042
Na4 -0.00553 -0.01249 0.00965
Na5 -0.00115 0.00093 -0.00477
Na6 -0.00159 0.00170 -0.00016
Na7 0.00134 0.00062 -0.00031
K1 -0.00029 0.00006 -0.00045
K2 -0.00027 -0.00024 -0.00016
K3 -0.00039 -0.00069 0.00120
K4 -0.00005 -0.00131 0.00166
K5 0.00046 -0.00032 0.00257
K6 0.00060 0.00022 -0.00043
K7 0.00020 0.00067 -0.00012
Ag1 -0.00047 -0.00052 -0.00136
Ag2 0.00090 0.00205 -0.00493
Ag3 0.00061 0.00354 -0.00074
Ag4 0.00003 0.00093 0.00226
Ag5 -0.00160 -0.00126 0.00039
Ag6 0.00335 0.00046 -0.00190
Ag7 0.00275 0.00527 -0.00037
Hg1 -0.00137 0.00054 -0.00156
Hg2 -0.00041 -0.00112 -0.00043
Hg3 0.00234 -0.00053 -0.00105
Hg4 0.00096 -0.00115 0.00061
Hg5 -0.00007 -0.00092 -0.00048
Hg6 -0.00014 0.00012 0.00265
Hg7 0.00048 -0.00006 0.00046
Hg8 -0.00077 0.00386 0.00160
Tl1 -0.00361 -0.00094 0.00242
Tl2 -0.04525 -0.06068 0.04651
Tl3 -0.00042 -0.00037 0.00208
Tl4 0.00047 0.00159 0.00084
Tl5 0.00056 0.00142 -0.00053
Tl6 -0.00081 -0.00053 -0.00064
Tl7 0.02627 -0.03592 -0.01056

O18 moved by 0.00200 0.00469 0.01411
O1 0.00154 -0.00032 -0.00005
O2 0.00059 0.00357 -0.00561
O3 -0.00081 -0.00196 0.00067
O4 0.00431 -0.00399 -0.00296
O5 -0.00110 0.00169 0.00067
O6 -0.00213 -0.00130 -0.00048
O7 -0.00045 -0.00098 0.00021
O8 -0.01085 0.00148 0.00817
O9 0.00124 -0.00166 0.00110
O10 -0.00053 0.00104 0.00231
O11 -0.00007 0.00151 0.00007
O12 0.00069 0.00234 -0.00374
O13 0.00129 -0.00006 0.00067
O14 -0.00048 0.00218 -0.00217
O15 0.00038 -0.00064 0.00191
O16 -0.00130 -0.00139 0.00179
O17 0.00170 -0.00284 0.00663
O18 0.02021 -0.00515 -0.08513
Na1 0.00078 -0.00055 -0.00156
Na2 0.01669 0.00732 0.02440
Na3 0.00066 0.00136 -0.00096
Na4 -0.00110 -0.00228 0.00693
Na5 -0.00123 0.00058 -0.00306
Na6 -0.00044 -0.00079 0.00093
Na7 0.00195 -0.00045 0.00124
K1 -0.00012 -0.00007 -0.00045
K2 -0.00024 -0.00046 0.00004
K3 -0.00020 0.00211 0.00254
K4 -0.00006 -0.00044 -0.00011
K5 -0.00055 0.00195 0.00386
K6 0.00062 0.00043 -0.00015
K7 0.00020 -0.00044 -0.00291
Ag1 -0.00042 -0.00082 -0.00082
Ag2 0.00039 0.00196 -0.00443
Ag3 0.00033 -0.00215 0.00086
Ag4 -0.00034 -0.00059 0.00256
Ag5 -0.00222 0.00066 0.00072
Ag6 0.00237 0.00098 -0.00097
Ag7 0.00153 0.00147 0.00057
Hg1 -0.00267 0.00116 -0.00158
Hg2 -0.00158 0.00029 0.00664
Hg3 0.00135 -0.00232 -0.00088
Hg4 0.00156 -0.00077 0.00008
Hg5 0.00043 -0.00245 -0.00093
Hg6 0.00004 -0.00145 0.00052
Hg7 0.00030 -0.00022 0.00053
Hg8 -0.00094 -0.00011 -0.00069
Tl1 -0.00321 0.00157 0.00077
Tl2 -0.01367 -0.01448 0.02869
Tl3 -0.00085 0.00186 0.00251
Tl4 -0.00032 0.00053 -0.00014
Tl5 0.00037 0.00156 0.00032
Tl6 -0.00110 -0.00038 -0.00201
Tl7 -0.01255 0.01192 0.01286

O18 moved by -0.00200 -0.00469 -0.01411
O1 -0.00124 0.00111 -0.00007
O2 -0.00249 -0.00271 0.00398
O3 -0.00054 0.00034 0.00049
O4 -0.00289 0.00357 0.00512
O5 -0.00197 -0.00432 -0.00338
O6 0.00361 0.00314 0.00066
O7 -0.00018 -0.00223 -0.00089
O8 0.01263 -0.00143 -0.00954
O9 -0.00091 -0.00043 -0.00332
O10 0.00016 0.00232 0.00030
O11 0.00023 -0.00231 -0.00171
O12 -0.00311 -0.00316 0.00631
O13 0.00195 0.00005 -0.00134
O14 0.00135 -0.00194 0.00122
O15 0.00049 -0.00076 -0.00060
O16 0.00124 -0.00089 -0.00054
O17 -0.00253 0.00339 -0.00655
O18 -0.02301 0.00324 0.08586
Na1 0.00008 0.00048 0.00130
Na2 -0.01393 -0.00600 -0.02149
Na3 -0.00003 0.00020 0.00109
Na4 0.00114 0.00272 -0.00655
Na5 -0.00114 -0.00076 -0.00353
Na6 -0.00133 0.00064 -0.00025
Na7 -0.00078 -0.00044 -0.00130
K1 0.00003 -0.00026 0.00044
K2 -0.00025 -0.00080 0.00064
K3 -0.00074 0.00054 -0.00043
K4 0.00040 -0.00022 0.00169
K5 -0.00085 0.00077 -0.00287
K6 -0.00017 0.00000 0.00135
K7 0.00021 0.00114 0.00024
Ag1 -0.00054 -0.00070 -0.00008
Ag2 0.00110 0.00127 -0.00389
Ag3 0.00034 0.00467 -0.00118
Ag4 0.00048 0.00047 0.00165
Ag5 0.00007 -0.00069 -0.00158
Ag6 0.00298 0.00026 -0.00177
Ag7 0.00142 -0.00096 0.00454
Hg1 0.00296 -0.00100 -0.00046
Hg2 0.00329 0.00116 -0.00763
Hg3 0.00100 -0.00265 -0.00106
Hg4 0.00075 -0.00100 -0.00007
Hg5 -0.00003 -0.00177 0.00115
Hg6 0.00029 0.00074 0.00066
Hg7 0.00014 0.00004 -0.00045
Hg8 -0.00021 0.00318 0.00064
Tl1 -0.00376 -0.00020 0.00311
Tl2 0.01384 0.01679 -0.02860
Tl3 -0.00177 0.00070 0.00314
Tl4 0.00065 0.00232 0.00158
Tl5 0.00019 -0.00113 -0.00030
Tl6 -0.00084 0.00047 0.00022
Tl7 0.01225 -0.01695 -0.01597

Na1 moved by 0.01500 0.00000 -0.00001
O1 -0.00184 0.00059 -0.00006
O2 -0.00130 0.00057 -0.00006
O3 -0.00021 -0.00094 0.00008
O4 0.00068 0.00000 0.00089
O5 0.01766 0.01149 -0.01603
O6 0.00023 0.00053 -0.00081
O7 -0.00082 -0.00206 0.00073
O8 0.00050 -0.00013 -0.00098
O9 -0.00004 0.00101 0.00005
O10 -0.00013 0.00196 0.00053
O11 0.00569 -0.00073 0.00240
O12 -0.00090 -0.00019 0.00181
O13 -0.00212 -0.00026 -0.00007
O14 0.00033 -0.00020 -0.00021
O15 0.03043 0.00222 -0.00130
O16 -0.00020 -0.00093 0.00054
O17 0.00399 -0.00055 -0.00167
O18 -0.00011 -0.00089 0.00133
Na1 -0.07891 -0.01117 0.02207
Na2 0.00101 -0.00028 -0.00547
Na3 0.00083 0.00072 0.00006
Na4 -0.00054 0.00046 0.00033
Na5 -0.00159 -0.00037 -0.00345
Na6 -0.00074 -0.00009 0.00022
Na7 0.00070 -0.00047 -0.00011
K1 0.00035 -0.00006 0.00003
K2 0.00015 -0.00092 0.00041
K3 -0.00033 0.00124 0.00083
K4 0.00233 -0.00038 0.00094
K5 -0.00112 0.00162 0.00116
K6 0.00328 0.00720 0.00179
K7 0.00434 0.00078 0.00190
Ag1 -0.00097 -0.00046 -0.00022
Ag2 0.00002 0.00132 -0.00439
Ag3 0.00038 0.00109 -0.00006
Ag4 0.00023 0.00033 0.00200
Ag5 -0.00112 0.00005 -0.00038
Ag6 0.00019 0.00057 -0.00119
Ag7 0.00162 0.00019 0.00280
Hg1 0.00472 -0.00315 -0.00144
Hg2 0.00087 0.00066 -0.00054
Hg3 0.00107 -0.00242 -0.00097
Hg4 0.00107 -0.00086 0.00012
Hg5 -0.00054 -0.00566 0.00335
Hg6 0.00019 -0.00035 0.00048
Hg7 0.00031 -0.00005 0.00012
Hg8 0.00016 0.00192 -0.00103
Tl1 0.00511 -0.00848 0.00220
Tl2 -0.00020 0.00110 -0.00045
Tl3 -0.00148 0.00024 0.00276
Tl4 0.00362 0.00559 0.00135
Tl5 0.00079 0.00043 -0.00022
Tl6 0.00260 0.00074 -0.01130
Tl7 -0.00029 -0.00256 -0.00083

Na1 moved by -0.01500 0.00000 0.00001
O1 0.00214 0.00020 -0.00006
O2 -0.00063 0.00030 -0.00154
O3 -0.00116 -0.00068 0.00109
O4 0.00076 -0.00045 0.00124
O5 -0.02016 -0.01326 0.01246
O6 0.00127 0.00132 0.00101
O7 0.00019 -0.00113 -0.00139
O8 0.00097 0.00025 -0.00024
O9 0.00039 -0.00312 -0.00226
O10 -0.00024 0.00140 0.00208
O11 -0.00561 -0.00003 -0.00411
O12 -0.00152 -0.00065 0.00076
O13 0.00535 0.00025 -0.00060
O14 0.00055 0.00045 -0.00073
O15 -0.03256 -0.00365 0.00312
O16 0.00021 -0.00135 0.00067
O17 -0.00487 0.00112 0.00167
O18 -0.00128 -0.00065 0.00066
Na1 0.08249 0.01016 -0.02199
Na2 0.00024 0.00098 0.00655
Na3 -0.00021 0.00087 0.00009
Na4 0.00065 0.00007 0.00006
Na5 -0.00077 0.00019 -0.00315
Na6 -0.00103 -0.00007 0.00047
Na7 0.00045 -0.00043 0.00004
K1 -0.00044 -0.00027 -0.00003
K2 -0.00064 -0.00034 0.00028
K3 -0.00062 0.00142 0.00128
K4 -0.00199 -0.00027 0.00062
K5 -0.00005 0.00122 0.00041
K6 -0.00283 -0.00685 -0.00060
K7 -0.00386 -0.00008 -0.00452
Ag1 0.00001 -0.00106 -0.00067
Ag2 0.00148 0.00192 -0.00393
Ag3 0.00030 0.00142 -0.00025
Ag4 -0.00009 -0.00046 0.00221
Ag5 -0.00102 -0.00007 -0.00049
Ag6 0.00516 0.00061 -0.00152
Ag7 0.00129 0.00026 0.00236
Hg1 -0.00441 0.00327 -0.00060
Hg2 0.00075 0.00083 -0.00042
Hg3 0.00128 -0.00255 -0.00097
Hg4 0.00124 -0.00092 -0.00011
Hg5 0.00088 0.00147 -0.00314
Hg6 0.00013 -0.00036 0.00068
Hg7 0.00013 -0.00012 -0.00005
Hg8 -0.00131 0.00115 0.00099
Tl1 -0.01222 0.00999 0.00169
Tl2 0.00029 0.00113 0.00016
Tl3 -0.00117 0.00236 0.00290
Tl4 -0.00328 -0.00269 0.00007
Tl5 -0.00023 0.00000 0.00024
Tl6 -0.00460 -0.00066 0.00963
Tl7 0.00017 -0.00244 -0.00211

Na1 moved by 0.00189 0.01488 -0.00001
O1 0.00234 -0.00080 0.00001
O2 -0.00100 0.00121 -0.00032
O3 -0.00067 -0.00290 0.00022
O4 0.00060 -0.00033 0.00086
O5 0.01763 0.01710 -0.01866
O6 0.00034 0.00170 -0.00129
O7 -0.00078 -0.00237 0.00126
O8 0.00078 0.00035 -0.00092
O9 0.00146 -0.00041 -0.00219
O10 -0.00045 -0.00079 0.00238
O11 0.00007 0.00371 -0.00332
O12 -0.00147 -0.00105 0.00056
O13 0.00243 0.00102 -0.00097
O14 0.00071 -0.00033 0.00004
O15 0.00385 0.00364 0.00074
O16 0.00066 -0.00173 0.00053
O17 -0.00006 0.01304 0.00674
O18 -0.00081 -0.00013 0.00030
Na1 -0.02108 -0.06282 0.02543
Na2 -0.00023 -0.00206 0.00196
Na3 0.00032 0.00081 0.00042
Na4 0.00035 0.00103 0.00159
Na5 -0.00108 0.00133 -0.00314
Na6 -0.00086 0.00027 0.00028
Na7 0.00058 -0.00035 -0.00010
K1 -0.00007 0.00027 -0.00062
K2 -0.00029 0.00039 0.00033
K3 -0.00049 0.00117 0.00128
K4 0.00053 -0.00136 0.00084
K5 -0.00042 0.00147 0.00211
K6 0.00716 0.00721 0.00194
K7 0.00099 -0.00087 -0.00063
Ag1 -0.00027 0.00041 -0.00022
Ag2 0.00106 0.00243 -0.00432
Ag3 0.00011 0.00132 -0.00049
Ag4 0.00008 0.00019 0.00207
Ag5 -0.00101 0.00007 -0.00066
Ag6 0.00067 0.00526 -0.00730
Ag7 0.00110 0.00053 0.00222
Hg1 -0.00567 0.00270 -0.00152
Hg2 0.00065 0.00041 -0.00006
Hg3 0.00112 -0.00176 -0.00080
Hg4 0.00126 -0.00090 -0.00037
Hg5 -0.00347 0.00686 -0.00919
Hg6 0.00015 -0.00030 0.00079
Hg7 0.00024 0.00013 0.00017
Hg8 0.00019 0.00149 -0.00123
Tl1 -0.01061 0.00163 0.00239
Tl2 -0.00022 0.00089 -0.00018
Tl3 -0.00149 0.00180 0.00314
Tl4 0.00478 0.00581 0.00058
Tl5 -0.00006 0.00077 0.00091
Tl6 0.00042 -0.00336 -0.00268
Tl7 -0.00007 -0.00379 -0.00095

Na1 moved by -0.00189 -0.01488 0.00001
O1 -0.00204 0.00160 -0.00012
O2 -0.00092 -0.00034 -0.00130
O3 -0.00069 0.00128 0.00097
O4 0.00084 -0.00012 0.00127
O5 -0.01964 -0.01909 0.01489
O6 0.00116 0.00014 0.00148
O7 0.00014 -0.00082 -0.00189
O8 0.00069 -0.00022 -0.00029
O9 -0.00109 -0.00167 -0.00002
O10 0.00007 0.00416 0.00022
O11 0.00010 -0.00446 0.00164
O12 -0.00094 0.00020 0.00199
O13 0.00081 -0.00100 0.00029
O14 0.00017 0.00058 -0.00098
O15 -0.00288 -0.00500 0.00057
O16 -0.00065 -0.00055 0.00068
O17 -0.00040 -0.01356 -0.00744
O18 -0.00057 -0.00141 0.00169
Na1 0.02040 0.06322 -0.02388
Na2 0.00150 0.00278 -0.00078
Na3 0.00031 0.00077 -0.00027
Na4 -0.00024 -0.00050 -0.00121
Na5 -0.00128 -0.00151 -0.00347
Na6 -0.00092 -0.00043 0.00040
Na7 0.00057 -0.00055 0.00003
K1 -0.00002 -0.00060 0.00061
K2 -0.00020 -0.00165 0.00036
K3 -0.00046 0.00148 0.00083
K4 -0.00018 0.00071 0.00073
K5 -0.00075 0.00136 -0.00053
K6 -0.00685 -0.00686 -0.00077
K7 -0.00058 0.00155 -0.00206
Ag1 -0.00069 -0.00193 -0.00067
Ag2 0.00043 0.00080 -0.00400
Ag3 0.00057 0.00119 0.00017
Ag4 0.00006 -0.00032 0.00214
Ag5 -0.00114 -0.00009 -0.00021
Ag6 0.00464 -0.00396 0.00442
Ag7 0.00181 -0.00009 0.00294
Hg1 0.00597 -0.00258 -0.00055
Hg2 0.00097 0.00109 -0.00090
Hg3 0.00124 -0.00320 -0.00115
Hg4 0.00105 -0.00087 0.00039
Hg5 0.00395 -0.01121 0.00964
Hg6 0.00018 -0.00041 0.00037
Hg7 0.00020 -0.00030 -0.00010
Hg8 -0.00134 0.00156 0.00119
Tl1 0.00354 -0.00029 0.00149
Tl2 0.00031 0.00134 -0.00010
Tl3 -0.00116 0.00079 0.00252
Tl4 -0.00434 -0.00291 0.00082
Tl5 0.00063 -0.00035 -0.00089
Tl6 -0.00232 0.00346 0.00081
Tl7 -0.00004 -0.00122 -0.00198

Na1 moved by 0.00200 0.00469 0.01411
O1 0.00231 -0.00044 0.00015
O2 -0.00086 0.00101 -0.00122
O3 -0.00074 -0.00216 0.00045
O4 0.00032 -0.00013 -0.00100
O5 -0.00759 -0.00549 0.00726
O6 -0.00004 0.00080 -0.00112
O7 -0.00059 -0.00172 0.00089
O8 0.00082 -0.00018 -0.00145
O9 0.00219 -0.00271 -0.00151
O10 -0.00089 0.00232 0.00291
O11 0.00456 0.00015 0.02145
O12 -0.00116 -0.00073 0.00047
O13 0.00192 -0.00007 0.00000
O14 0.00014 0.00043 -0.00092
O15 0.00262 0.00031 0.00431
O16 0.00013 -0.00141 0.00052
O17 -0.00004 0.00817 0.00975
O18 -0.00068 -0.00056 -0.00062
Na1 0.00656 0.00051 -0.05974
Na2 -0.00504 0.00067 0.00934
Na3 0.00019 0.00105 0.00017
Na4 0.00036 0.00160 0.00162
Na5 -0.00114 0.00072 -0.00339
Na6 -0.00086 0.00010 0.00048
Na7 0.00062 -0.00054 0.00009
K1 0.00007 -0.00014 -0.00046
K2 -0.00012 -0.00020 0.00016
K3 -0.00047 0.00143 0.00151
K4 0.00047 -0.00084 0.00058
K5 -0.00029 0.00264 0.00326
K6 0.00365 0.00413 -0.00103
K7 0.00335 0.00030 -0.00022
Ag1 -0.00043 -0.00080 -0.00034
Ag2 0.00078 0.00198 -0.00435
Ag3 0.00049 0.00080 0.00007
Ag4 0.00020 -0.00018 0.00238
Ag5 -0.00106 -0.00011 -0.00013
Ag6 0.00347 -0.00329 0.00121
Ag7 0.00146 0.00006 0.00275
Hg1 -0.00419 0.00197 -0.00214
Hg2 0.00059 0.00060 0.00017
Hg3 0.00127 -0.00225 -0.00093
Hg4 0.00106 -0.00093 0.00101
Hg5 0.00230 -0.01146 -0.00026
Hg6 0.00015 -0.00016 0.00041
Hg7 0.00022 -0.00008 -0.00004
Hg8 -0.00083 0.00085 -0.00011
Tl1 -0.00606 0.00197 -0.00052
Tl2 -0.00030 0.00104 0.00065
Tl3 -0.00118 0.00234 0.00348
Tl4 0.00134 0.00218 -0.00126
Tl5 0.00020 0.00086 0.00060
Tl6 -0.00963 -0.00143 0.00443
Tl7 0.00034 -0.00297 0.00024

Na1 moved by -0.00200 -0.00469 -0.01411
O1 -0.00202 0.00124 -0.00026
O2 -0.00107 -0.00015 -0.00038
O3 -0.00062 0.00054 0.00072
O4 0.00113 -0.00032 0.00317
O5 0.00452 0.00286 -0.00986
O6 0.00155 0.00106 0.00132
O7 -0.00005 -0.00148 -0.00155
O8 0.00065 0.00031 0.00024
O9 -0.00178 0.00059 -0.00069
O10 0.00051 0.00106 -0.00030
O11 -0.00412 -0.00142 -0.02121
O12 -0.00126 -0.00011 0.00209
O13 0.00130 0.00006 -0.00066
O14 0.00073 -0.00018 -0.00002
O15 -0.00154 -0.00171 -0.00298
O16 -0.00012 -0.00087 0.00070
O17 -0.00054 -0.00839 -0.01010
O18 -0.00070 -0.00099 0.00263
Na1 -0.00659 0.00081 0.05793
Na2 0.00648 0.00003 -0.00837
Na3 0.00043 0.00053 -0.00003
Na4 -0.00027 -0.00110 -0.00125
Na5 -0.00122 -0.00090 -0.00320
Na6 -0.00091 -0.00026 0.00020
Na7 0.00053 -0.00035 -0.00016
K1 -0.00016 -0.00019 0.00046
K2 -0.00037 -0.00106 0.00053
K3 -0.00048 0.00123 0.00061
K4 -0.00013 0.00020 0.00100
K5 -0.00087 0.00021 -0.00164
K6 -0.00321 -0.00371 0.00227
K7 -0.00289 0.00039 -0.00246
Ag1 -0.00052 -0.00072 -0.00056
Ag2 0.00071 0.00125 -0.00397
Ag3 0.00018 0.00172 -0.00038
Ag4 -0.00006 0.00005 0.00183
Ag5 -0.00108 0.00009 -0.00074
Ag6 0.00187 0.00456 -0.00395
Ag7 0.00145 0.00038 0.00241
Hg1 0.00448 -0.00183 0.00009
Hg2 0.00104 0.00089 -0.00113
Hg3 0.00108 -0.00271 -0.00101
Hg4 0.00125 -0.00084 -0.00100
Hg5 -0.00191 0.00721 0.00046
Hg6 0.00018 -0.00055 0.00075
Hg7 0.00022 -0.00009 0.00011
Hg8 -0.00031 0.00222 0.00007
Tl1 -0.00087 -0.00064 0.00436
Tl2 0.00039 0.00120 -0.00095
Tl3 -0.00147 0.00027 0.00216
Tl4 -0.00101 0.00065 0.00267
Tl5 0.00037 -0.00044 -0.00057
Tl6 0.00756 0.00146 -0.00619
Tl7 -0.00048 -0.00203 -0.00320

Na2 moved by 0.01500 0.00000 -0.00001
O1 0.00026 0.00082 0.00001
O2 0.01058 0.00192 -0.00509
O3 -0.00108 -0.00101 0.00047
O4 -0.00016 -0.00012 -0.00159
O5 0.00198 -0.00169 -0.00148
O6 -0.00182 0.00052 0.00036
O7 0.00017 -0.00233 -0.00109
O8 0.00144 -0.00002 -0.00090
O9 0.00005 -0.00128 -0.00102
O10 0.00058 0.00173 0.00068
O11 0.00012 -0.00037 -0.00066
O12 -0.00055 -0.00066 0.00125
O13 0.00112 -0.00040 -0.00081
O14 -0.00015 0.00006 -0.00030
O15 -0.00065 -0.00069 0.00068
O16 -0.00009 -0.00109 0.00050
O17 0.00686 0.00299 -0.00220
O18 0.01145 0.00602 0.01283
Na1 0.00084 -0.00096 -0.00599
Na2 -0.04619 -0.01175 -0.00630
Na3 0.00041 0.00080 0.00005
Na4 0.00339 0.00626 0.00141
Na5 -0.00162 0.00006 -0.00349
Na6 -0.00073 0.00019 0.00014
Na7 0.00106 -0.00034 -0.00041
K1 0.00006 -0.00023 0.00020
K2 -0.00005 -0.00081 0.00051
K3 0.00074 0.00101 -0.00010
K4 0.00646 0.00020 0.00340
K5 -0.00065 0.00146 0.00094
K6 0.00107 0.00066 0.00010
K7 0.00016 0.00034 -0.00096
Ag1 -0.00069 -0.00071 -0.00050
Ag2 0.00066 0.00163 -0.00411
Ag3 0.00045 0.00041 0.00013
Ag4 0.00005 -0.00004 0.00207
Ag5 -0.00132 0.00008 -0.00035
Ag6 0.00430 -0.00343 -0.00249
Ag7 0.00161 0.00022 0.00275
Hg1 -0.00151 -0.00498 0.00403
Hg2 -0.00014 0.00089 -0.00007
Hg3 0.00121 -0.00253 -0.00113
Hg4 0.00118 -0.00082 0.00003
Hg5 -0.00001 -0.00168 0.00012
Hg6 0.00011 -0.00018 0.00045
Hg7 0.00023 -0.00027 0.00018
Hg8 0.00072 0.01050 0.00113
Tl1 -0.00275 0.00081 0.00183
Tl2 -0.00639 0.00013 -0.00132
Tl3 -0.00108 0.00114 0.00340
Tl4 0.00005 0.00144 0.00119
Tl5 0.00105 0.00013 -0.00027
Tl6 -0.00090 0.00008 -0.00097
Tl7 0.00812 -0.00411 0.00276

Na2 moved by -0.01500 0.00000 0.00001
O1 0.00004 -0.00002 -0.00014
O2 -0.01186 -0.00061 0.00292
O3 -0.00028 -0.00060 0.00069
O4 0.00160 -0.00034 0.00377
O5 -0.00504 -0.00113 -0.00142
O6 0.00331 0.00134 -0.00016
O7 -0.00081 -0.00087 0.00042
O8 0.00004 0.00014 -0.00031
O9 0.00031 -0.00082 -0.00118
O10 -0.00095 0.00164 0.00194
O11 0.00005 -0.00039 -0.00097
O12 -0.00187 -0.00019 0.00131
O13 0.00213 0.00037 0.00014
O14 0.00102 0.00018 -0.00064
O15 0.00152 -0.00073 0.00061
O16 0.00010 -0.00119 0.00072
O17 -0.00771 -0.00254 0.00235
O18 -0.01311 -0.00781 -0.01158
Na1 0.00007 0.00089 0.00577
Na2 0.04730 0.01249 0.00868
Na3 0.00021 0.00078 0.00009
Na4 -0.00329 -0.00582 -0.00104
Na5 -0.00075 -0.00023 -0.00310
Na6 -0.00104 -0.00035 0.00054
Na7 0.00009 -0.00056 0.00034
K1 -0.00015 -0.00010 -0.00020
K2 -0.00043 -0.00045 0.00018
K3 -0.00168 0.00164 0.00219
K4 -0.00601 -0.00083 -0.00177
K5 -0.00051 0.00138 0.00064
K6 -0.00063 -0.00025 0.00111
K7 0.00026 0.00036 -0.00172
Ag1 -0.00027 -0.00081 -0.00040
Ag2 0.00083 0.00160 -0.00420
Ag3 0.00023 0.00211 -0.00045
Ag4 0.00009 -0.00009 0.00213
Ag5 -0.00082 -0.00010 -0.00052
Ag6 0.00103 0.00473 -0.00024
Ag7 0.00130 0.00022 0.00242
Hg1 0.00170 0.00514 -0.00606
Hg2 0.00176 0.00064 -0.00088
Hg3 0.00114 -0.00244 -0.00081
Hg4 0.00113 -0.00095 -0.00002
Hg5 0.00041 -0.00257 0.00010
Hg6 0.00022 -0.00053 0.00072
Hg7 0.00021 0.00010 -0.00011
Hg8 -0.00187 -0.00737 -0.00120
Tl1 -0.00423 0.00058 0.00205
Tl2 0.00645 0.00206 0.00117
Tl3 -0.00156 0.00146 0.00225
Tl4 0.00028 0.00140 0.00024
Tl5 -0.00048 0.00028 0.00030
Tl6 -0.00105 0.00001 -0.00081
Tl7 -0.00842 -0.00084 -0.00585

Na2 moved by 0.00189 0.01488 -0.00001
O1 0.00338 -0.00081 -0.00018
O2 0.00470 0.00610 -0.00249
O3 -0.00058 -0.00233 0.00066
O4 0.00038 -0.00003 0.00134
O5 -0.00078 0.02045 0.01758
O6 -0.00001 0.00228 -0.00054
O7 -0.00023 -0.00349 -0.00090
O8 0.00104 0.00137 -0.00130
O9 0.00009 -0.00075 -0.00147
O10 -0.00101 -0.00017 0.00306
O11 -0.00005 0.00027 -0.00045
O12 -0.00171 -0.00310 -0.00033
O13 0.00117 -0.00001 -0.00099
O14 0.00033 -0.00076 0.00027
O15 0.00018 0.00022 0.00063
O16 0.00036 -0.00151 0.00072
O17 0.00630 0.01160 -0.00537
O18 0.00529 0.00643 0.00672
Na1 -0.00013 -0.00250 0.00031
Na2 -0.01722 -0.07083 -0.00527
Na3 0.00030 0.00071 0.00024
Na4 0.00695 0.00617 0.00196
Na5 -0.00086 0.00154 -0.00365
Na6 -0.00086 0.00096 0.00026
Na7 0.00083 -0.00030 -0.00058
K1 -0.00029 0.00012 -0.00066
K2 -0.00024 0.00024 0.00033
K3 -0.00072 0.00083 0.00134
K4 0.00159 -0.00208 0.00136
K5 -0.00046 0.00125 0.00108
K6 0.00087 0.00033 0.00000
K7 0.00020 -0.00008 -0.00099
Ag1 -0.00032 -0.00019 -0.00048
Ag2 0.00076 0.00216 -0.00430
Ag3 0.00024 0.00125 -0.00024
Ag4 0.00013 0.00022 0.00204
Ag5 -0.00121 0.00038 -0.00085
Ag6 -0.00318 0.00645 -0.00107
Ag7 0.00145 0.00052 0.00231
Hg1 -0.00945 0.00913 -0.01083
Hg2 -0.00043 0.00236 0.00289
Hg3 0.00153 -0.00123 -0.00077
Hg4 0.00122 -0.00094 0.00001
Hg5 0.00015 -0.00226 -0.00143
Hg6 0.00010 -0.00009 0.00078
Hg7 0.00026 -0.00012 0.00013
Hg8 0.00674 0.01430 -0.00160
Tl1 -0.00333 0.00005 0.00233
Tl2 -0.00273 -0.00343 -0.00530
Tl3 -0.00141 0.00130 0.00279
Tl4 0.00092 0.00325 0.00260
Tl5 -0.00042 0.00065 0.00077
Tl6 -0.00071 -0.00031 -0.00089
Tl7 0.00082 -0.00553 -0.00160

Na2 moved by -0.00189 -0.01488 0.00001
O1 -0.00310 0.00161 0.00005
O2 -0.00633 -0.00508 0.00069
O3 -0.00078 0.00071 0.00049
O4 0.00105 -0.00042 0.00078
O5 -0.00228 -0.02184 -0.01893
O6 0.00152 -0.00044 0.00073
O7 -0.00040 0.00028 0.00022
O8 0.00044 -0.00126 0.00009
O9 0.00027 -0.00135 -0.00074
O10 0.00064 0.00355 -0.00044
O11 0.00022 -0.00103 -0.00118
O12 -0.00070 0.00231 0.00293
O13 0.00207 0.00000 0.00031
O14 0.00054 0.00101 -0.00120
O15 0.00069 -0.00162 0.00069
O16 -0.00036 -0.00077 0.00050
O17 -0.00755 -0.01170 0.00618
O18 -0.00680 -0.00791 -0.00490
Na1 0.00102 0.00242 -0.00061
Na2 0.01863 0.07063 0.00435
Na3 0.00033 0.00088 -0.00010
Na4 -0.00700 -0.00572 -0.00160
Na5 -0.00151 -0.00172 -0.00293
Na6 -0.00091 -0.00112 0.00042
Na7 0.00032 -0.00060 0.00050
K1 0.00020 -0.00045 0.00065
K2 -0.00025 -0.00150 0.00036
K3 -0.00023 0.00184 0.00078
K4 -0.00127 0.00141 0.00020
K5 -0.00070 0.00159 0.00050
K6 -0.00042 0.00010 0.00121
K7 0.00022 0.00077 -0.00169
Ag1 -0.00064 -0.00134 -0.00042
Ag2 0.00072 0.00108 -0.00401
Ag3 0.00043 0.00126 -0.00007
Ag4 0.00001 -0.00035 0.00217
Ag5 -0.00094 -0.00039 -0.00002
Ag6 0.00837 -0.00509 -0.00164
Ag7 0.00146 -0.00008 0.00285
Hg1 0.00988 -0.00911 0.00903
Hg2 0.00207 -0.00086 -0.00392
Hg3 0.00082 -0.00374 -0.00116
Hg4 0.00108 -0.00083 0.00000
Hg5 0.00025 -0.00199 0.00164
Hg6 0.00023 -0.00062 0.00039
Hg7 0.00018 -0.00006 -0.00006
Hg8 -0.00764 -0.01094 0.00147
Tl1 -0.00365 0.00132 0.00154
Tl2 0.00279 0.00559 0.00513
Tl3 -0.00123 0.00130 0.00287
Tl4 -0.00062 -0.00040 -0.00115
Tl5 0.00099 -0.00021 -0.00075
Tl6 -0.00124 0.00040 -0.00090
Tl7 -0.00088 0.00050 -0.00133

Na2 moved by 0.00200 0.00469 0.01411
O1 -0.00193 0.00123 0.00011
O2 -0.00319 0.00231 0.00626
O3 -0.00063 -0.00062 0.00109
O4 0.00034 0.00026 0.00016
O5 -0.00073 0.01905 0.02285
O6 -0.00033 0.00032 0.00126
O7 -0.00083 -0.00233 0.00054
O8 0.00122 -0.00051 -0.00185
O9 0.00016 -0.00129 -0.00164
O10 0.00036 0.00229 -0.00025
O11 0.00046 -0.00026 -0.00199
O12 -0.00156 -0.00209 0.00224
O13 0.00092 -0.00051 -0.00100
O14 0.00047 0.00008 -0.00019
O15 0.00095 -0.00097 -0.00044
O16 0.00055 -0.00110 -0.00005
O17 -0.00247 -0.00125 0.00771
O18 0.01303 0.00930 0.02190
Na1 -0.00544 0.00113 0.00853
Na2 -0.01570 -0.02748 -0.08818
Na3 0.00014 0.00079 0.00071
Na4 0.00346 0.00368 -0.00119
Na5 -0.00155 -0.00048 -0.00378
Na6 -0.00098 0.00016 0.00002
Na7 0.00044 -0.00064 0.00003
K1 0.00008 -0.00033 0.00053
K2 -0.00013 -0.00092 0.00052
K3 -0.00136 0.00148 0.00154
K4 0.00365 -0.00047 0.00033
K5 -0.00016 0.00169 0.00157
K6 -0.00009 -0.00018 0.00060
K7 0.00054 0.00054 0.00004
Ag1 -0.00073 -0.00072 -0.00019
Ag2 0.00080 0.00190 -0.00396
Ag3 0.00025 0.00093 -0.00023
Ag4 0.00010 -0.00006 0.00202
Ag5 -0.00079 -0.00041 -0.00069
Ag6 -0.00142 0.00398 -0.00295
Ag7 0.00130 -0.00011 0.00346
Hg1 0.00537 -0.00738 0.00296
Hg2 -0.00031 0.00495 0.00127
Hg3 0.00154 -0.00224 -0.00119
Hg4 0.00108 -0.00091 0.00022
Hg5 0.00008 -0.00253 0.00117
Hg6 0.00021 -0.00008 0.00049
Hg7 0.00020 -0.00001 -0.00003
Hg8 0.00297 0.00385 -0.00497
Tl1 -0.00323 0.00100 0.00216
Tl2 -0.00260 -0.00570 0.01943
Tl3 -0.00138 0.00131 0.00333
Tl4 0.00133 0.00394 0.00247
Tl5 0.00068 0.00029 -0.00093
Tl6 -0.00132 0.00008 0.00000
Tl7 0.00616 -0.00494 -0.00181

Na2 moved by -0.00200 -0.00469 -0.01411
O1 0.00223 -0.00044 -0.00023
O2 0.00132 -0.00137 -0.00788
O3 -0.00072 -0.00100 0.00008
O4 0.00110 -0.00070 0.00197
O5 -0.00233 -0.01972 -0.02405
O6 0.00183 0.00153 -0.00108
O7 0.00020 -0.00088 -0.00121
O8 0.00026 0.00063 0.00065
O9 0.00020 -0.00081 -0.00056
O10 -0.00073 0.00109 0.00287
O11 -0.00029 -0.00049 0.00034
O12 -0.00085 0.00126 0.00032
O13 0.00232 0.00049 0.00033
O14 0.00040 0.00017 -0.00075
O15 -0.00007 -0.00044 0.00175
O16 -0.00056 -0.00118 0.00127
O17 0.00155 0.00172 -0.00762
O18 -0.01587 -0.01145 -0.02176
Na1 0.00615 -0.00119 -0.00863
Na2 0.01860 0.02684 0.09000
Na3 0.00048 0.00079 -0.00058
Na4 -0.00338 -0.00314 0.00160
Na5 -0.00082 0.00030 -0.00281
Na6 -0.00078 -0.00033 0.00067
Na7 0.00072 -0.00026 -0.00010
K1 -0.00017 0.00000 -0.00053
K2 -0.00036 -0.00034 0.00017
K3 0.00042 0.00118 0.00058
K4 -0.00328 -0.00019 0.00122
K5 -0.00101 0.00115 0.00001
K6 0.00053 0.00060 0.00060
K7 -0.00011 0.00015 -0.00271
Ag1 -0.00022 -0.00081 -0.00071
Ag2 0.00069 0.00134 -0.00435
Ag3 0.00042 0.00158 -0.00009
Ag4 0.00004 -0.00008 0.00219
Ag5 -0.00135 0.00039 -0.00018
Ag6 0.00675 -0.00276 0.00018
Ag7 0.00161 0.00056 0.00169
Hg1 -0.00506 0.00746 -0.00502
Hg2 0.00194 -0.00352 -0.00227
Hg3 0.00081 -0.00272 -0.00074
Hg4 0.00122 -0.00086 -0.00021
Hg5 0.00032 -0.00173 -0.00095
Hg6 0.00012 -0.00063 0.00068
Hg7 0.00024 -0.00017 0.00010
Hg8 -0.00411 -0.00083 0.00486
Tl1 -0.00375 0.00039 0.00172
Tl2 0.00269 0.00811 -0.02017
Tl3 -0.00126 0.00129 0.00233
Tl4 -0.00103 -0.00107 -0.00103
Tl5 -0.00012 0.00014 0.00096
Tl6 -0.00063 0.00001 -0.00179
Tl7 -0.00628 -0.00007 -0.00112

Na3 moved by 0.01500 0.00000 -0.00001
O1 0.00040 0.00034 0.00005
O2 0.00005 0.00035 -0.00061
O3 -0.00103 -0.00095 0.00085
O4 -0.00107 -0.00099 -0.00053
O5 -0.00211 -0.00254 -0.00234
O6 0.00046 0.00106 -0.00022
O7 0.00029 -0.00144 -0.00145
O8 0.01024 0.00959 -0.01076
O9 0.02277 -0.00813 0.00044
O10 -0.00017 0.00198 0.00161
O11 -0.00134 -0.00007 -0.00070
O12 -0.00209 -0.00131 0.00217
O13 0.00640 0.00275 0.00531
O14 0.00077 0.00008 -0.00077
O15 0.00083 0.00022 0.00143
O16 0.00510 0.00630 0.00187
O17 -0.00055 0.00029 0.00015
O18 -0.00223 -0.00079 0.00159
Na1 0.00094 -0.00010 -0.00030
Na2 0.00075 0.00032 0.00037
Na3 -0.06768 -0.01607 0.01329
Na4 0.00029 0.00024 0.00009
Na5 -0.00109 -0.00026 -0.00334
Na6 -0.00111 0.00000 0.00033
Na7 0.00037 0.00056 0.00088
K1 -0.00024 0.00020 -0.00008
K2 -0.00205 -0.00075 0.00025
K3 -0.00001 0.00009 0.00589
K4 -0.00017 -0.00036 0.00074
K5 0.00160 0.00143 0.00059
K6 0.00032 0.00006 0.00045
K7 0.00148 0.00674 0.00004
Ag1 0.00003 -0.00115 -0.00098
Ag2 0.00122 0.00168 -0.00404
Ag3 0.00035 0.00135 -0.00011
Ag4 0.00007 0.00010 0.00250
Ag5 -0.00062 -0.00053 -0.00068
Ag6 0.00324 0.00039 -0.00138
Ag7 0.00096 -0.00168 0.00236
Hg1 -0.00005 0.00012 -0.00108
Hg2 0.00221 0.00191 -0.00163
Hg3 0.00144 -0.00248 -0.00108
Hg4 0.00121 -0.00081 0.00015
Hg5 0.00028 -0.00244 -0.00003
Hg6 0.00006 -0.00012 0.00059
Hg7 0.00021 0.00010 -0.00018
Hg8 -0.00044 0.00173 0.00021
Tl1 -0.00091 -0.00160 -0.01048
Tl2 0.00290 -0.00177 -0.00705
Tl3 0.01417 0.01208 0.00285
Tl4 0.00196 0.00295 0.00475
Tl5 0.00027 0.00004 0.00009
Tl6 0.00061 -0.00583 -0.00130
Tl7 0.00070 -0.00289 -0.00076

Na3 moved by -0.01500 0.00000 0.00001
O1 -0.00012 0.00046 -0.00018
O2 -0.00198 0.00053 -0.00099
O3 -0.00033 -0.00068 0.00032
O4 0.00250 0.00053 0.00265
O5 -0.00097 -0.00012 -0.00039
O6 0.00103 0.00080 0.00041
O7 -0.00094 -0.00178 0.00079
O8 -0.00892 -0.00985 0.01007
O9 -0.02028 0.00517 -0.00275
O10 -0.00021 0.00139 0.00100
O11 0.00152 -0.00070 -0.00094
O12 -0.00033 0.00046 0.00041
O13 -0.00305 -0.00276 -0.00593
O14 0.00010 0.00016 -0.00017
O15 0.00004 -0.00163 -0.00012
O16 -0.00514 -0.00847 -0.00062
O17 -0.00032 0.00031 -0.00013
O18 0.00083 -0.00075 0.00041
Na1 -0.00009 0.00003 0.00006
Na2 0.00055 0.00038 0.00074
Na3 0.06593 0.01862 -0.01360
Na4 -0.00019 0.00030 0.00030
Na5 -0.00127 0.00009 -0.00326
Na6 -0.00067 -0.00016 0.00036
Na7 0.00078 -0.00146 -0.00096
K1 0.00015 -0.00053 0.00007
K2 0.00157 -0.00055 0.00048
K3 -0.00097 0.00256 -0.00377
K4 0.00052 -0.00029 0.00083
K5 -0.00278 0.00140 0.00100
K6 0.00013 0.00037 0.00076
K7 -0.00101 -0.00609 -0.00272
Ag1 -0.00098 -0.00036 0.00009
Ag2 0.00026 0.00155 -0.00428
Ag3 0.00032 0.00116 -0.00021
Ag4 0.00007 -0.00023 0.00171
Ag5 -0.00153 0.00052 -0.00018
Ag6 0.00209 0.00084 -0.00137
Ag7 0.00198 0.00213 0.00280
Hg1 0.00037 0.00004 -0.00096
Hg2 -0.00057 -0.00039 0.00065
Hg3 0.00092 -0.00249 -0.00086
Hg4 0.00110 -0.00096 -0.00014
Hg5 0.00011 -0.00180 0.00026
Hg6 0.00027 -0.00059 0.00058
Hg7 0.00023 -0.00027 0.00025
Hg8 -0.00069 0.00134 -0.00027
Tl1 -0.00610 0.00293 0.01423
Tl2 -0.00280 0.00402 0.00684
Tl3 -0.01649 -0.00924 0.00281
Tl4 -0.00162 -0.00012 -0.00338
Tl5 0.00030 0.00039 -0.00006
Tl6 -0.00254 0.00592 -0.00049
Tl7 -0.00082 -0.00212 -0.00217

Na3 moved by 0.00189 0.01488 -0.00001
O1 0.00009 -0.00013 0.00024
O2 -0.00095 0.00082 -0.00114
O3 -0.00059 -0.00084 0.00079
O4 -0.00036 0.00055 -0.00030
O5 -0.00150 -0.00085 -0.00112
O6 0.00088 0.00092 0.00017
O7 -0.00006 -0.00113 -0.00054
O8 0.00865 0.01231 -0.01129
O9 -0.00342 0.00538 -0.00155
O10 0.00068 0.00088 0.00152
O11 0.00034 -0.00132 -0.00093
O12 -0.00168 -0.00147 0.00190
O13 0.00368 0.00884 0.00849
O14 0.00043 -0.00024 -0.00067
O15 0.00092 -0.00020 0.00001
O16 0.00918 0.03166 0.00311
O17 -0.00031 0.00021 0.00006
O18 -0.00106 0.00100 0.00112
Na1 0.00042 -0.00001 0.00012
Na2 0.00068 0.00026 0.00056
Na3 -0.02559 -0.07689 -0.00186
Na4 0.00013 0.00022 0.00010
Na5 -0.00129 -0.00006 -0.00356
Na6 -0.00095 0.00003 0.00026
Na7 0.00119 0.00078 0.00156
K1 0.00024 0.00117 -0.00027
K2 -0.00066 0.00252 -0.00540
K3 -0.00178 -0.00047 -0.00068
K4 0.00015 -0.00017 0.00126
K5 0.00008 0.00088 0.00057
K6 0.00021 0.00048 0.00064
K7 0.00729 0.00965 0.00100
Ag1 -0.00028 -0.00108 -0.00081
Ag2 0.00068 0.00155 -0.00445
Ag3 0.00043 0.00129 -0.00010
Ag4 0.00017 0.00009 0.00191
Ag5 -0.00115 0.00009 -0.00016
Ag6 0.00266 0.00074 -0.00136
Ag7 -0.00287 0.00581 0.00395
Hg1 0.00002 0.00021 -0.00115
Hg2 0.00210 0.00256 -0.00234
Hg3 0.00132 -0.00234 -0.00103
Hg4 0.00121 -0.00078 -0.00007
Hg5 -0.00001 -0.00055 0.00040
Hg6 0.00011 -0.00038 0.00094
Hg7 0.00012 0.00005 0.00022
Hg8 -0.00043 0.00169 0.00029
Tl1 -0.00669 -0.00229 0.00556
Tl2 -0.00149 -0.00398 0.00159
Tl3 0.01179 0.00154 0.00287
Tl4 0.00164 0.00022 0.00112
Tl5 0.00030 0.00024 -0.00012
Tl6 -0.00477 0.00345 -0.00064
Tl7 0.00010 -0.00287 -0.00082

Na3 moved by -0.00189 -0.01488 0.00001
O1 0.00019 0.00092 -0.00036
O2 -0.00097 0.00006 -0.00046
O3 -0.00076 -0.00078 0.00038
O4 0.00180 -0.00100 0.00244
O5 -0.00158 -0.00184 -0.00162
O6 0.00062 0.00093 0.00002
O7 -0.00058 -0.00208 -0.00013
O8 -0.00763 -0.01248 0.01078
O9 0.00379 -0.00740 -0.00066
O10 -0.00105 0.00249 0.00109
O11 -0.00018 0.00057 -0.00071
O12 -0.00074 0.00061 0.00068
O13 -0.00050 -0.00883 -0.00947
O14 0.00045 0.00049 -0.00027
O15 -0.00006 -0.00122 0.00132
O16 -0.00815 -0.03107 -0.00157
O17 -0.00055 0.00039 -0.00004
O18 -0.00032 -0.00252 0.00086
Na1 0.00043 -0.00005 -0.00037
Na2 0.00063 0.00044 0.00055
Na3 0.02574 0.07574 0.00133
Na4 -0.00003 0.00031 0.00029
Na5 -0.00108 -0.00012 -0.00303
Na6 -0.00082 -0.00019 0.00042
Na7 -0.00002 -0.00167 -0.00163
K1 -0.00033 -0.00148 0.00026
K2 0.00016 -0.00378 0.00602
K3 0.00081 0.00315 0.00276
K4 0.00020 -0.00048 0.00031
K5 -0.00124 0.00196 0.00101
K6 0.00023 -0.00006 0.00056
K7 -0.00701 -0.00909 -0.00373
Ag1 -0.00068 -0.00045 -0.00009
Ag2 0.00081 0.00168 -0.00387
Ag3 0.00025 0.00122 -0.00022
Ag4 -0.00003 -0.00022 0.00230
Ag5 -0.00100 -0.00011 -0.00071
Ag6 0.00266 0.00049 -0.00139
Ag7 0.00571 -0.00523 0.00125
Hg1 0.00030 -0.00005 -0.00088
Hg2 -0.00048 -0.00102 0.00137
Hg3 0.00104 -0.00262 -0.00090
Hg4 0.00110 -0.00099 0.00009
Hg5 0.00041 -0.00370 -0.00018
Hg6 0.00022 -0.00032 0.00023
Hg7 0.00032 -0.00022 -0.00015
Hg8 -0.00069 0.00138 -0.00035
Tl1 -0.00036 0.00374 -0.00161
Tl2 0.00160 0.00615 -0.00192
Tl3 -0.01431 0.00104 0.00279
Tl4 -0.00126 0.00265 0.00035
Tl5 0.00027 0.00019 0.00014
Tl6 0.00288 -0.00338 -0.00116
Tl7 -0.00023 -0.00214 -0.00212

Na3 moved by 0.00200 0.00469 0.01411
O1 0.00028 0.00040 -0.00032
O2 -0.00081 -0.00109 -0.00268
O3 -0.00078 -0.00028 0.00007
O4 -0.00135 -0.00124 0.00098
O5 -0.00180 -0.00242 -0.00300
O6 0.00055 0.00116 -0.00100
O7 -0.00048 -0.00128 -0.00220
O8 -0.00487 -0.00803 0.01241
O9 0.00074 0.00036 0.00339
O10 -0.00021 0.00201 0.00218
O11 -0.00019 -0.00067 -0.00046
O12 -0.00071 0.00043 -0.00001
O13 0.00653 0.01168 0.02761
O14 0.00035 0.00005 -0.00084
O15 0.00128 -0.00201 0.00174
O16 0.00422 0.01218 0.00608
O17 -0.00050 0.00014 -0.00022
O18 0.00049 0.00008 -0.00023
Na1 0.00046 0.00029 -0.00007
Na2 0.00065 0.00048 0.00113
Na3 -0.00096 -0.02753 -0.07503
Na4 -0.00006 0.00018 0.00046
Na5 -0.00112 -0.00039 -0.00302
Na6 -0.00082 -0.00028 0.00067
Na7 0.00156 0.00202 0.00154
K1 -0.00009 0.00008 -0.00041
K2 -0.00037 -0.00520 0.00287
K3 0.00365 -0.00130 0.00772
K4 0.00011 0.00019 0.00172
K5 -0.00046 0.00116 0.00011
K6 0.00019 0.00035 0.00067
K7 0.00403 0.00614 -0.00280
Ag1 -0.00041 -0.00133 -0.00114
Ag2 0.00093 0.00064 -0.00434
Ag3 0.00052 0.00133 -0.00003
Ag4 0.00003 -0.00002 0.00220
Ag5 -0.00143 0.00065 -0.00004
Ag6 0.00277 0.00068 -0.00083
Ag7 -0.00023 0.00280 0.00199
Hg1 0.00032 0.00007 -0.00097
Hg2 0.00023 -0.00034 0.00142
Hg3 0.00115 -0.00261 -0.00059
Hg4 0.00129 -0.00089 -0.00008
Hg5 0.00027 -0.00165 -0.00005
Hg6 0.00009 -0.00057 0.00077
Hg7 0.00028 -0.00016 0.00009
Hg8 -0.00080 0.00272 0.00146
Tl1 -0.01619 0.00416 0.01170
Tl2 -0.00740 0.00330 0.00812
Tl3 0.00498 0.00287 -0.00098
Tl4 0.00620 0.00157 0.00509
Tl5 0.00029 -0.00009 0.00044
Tl6 -0.00220 0.00126 -0.00282
Tl7 -0.00019 -0.00205 -0.00048

Na3 moved by -0.00200 -0.00469 -0.01411
O1 0.00000 0.00039 0.00019
O2 -0.00110 0.00195 0.00107
O3 -0.00058 -0.00134 0.00110
O4 0.00275 0.00077 0.00116
O5 -0.00130 -0.00025 0.00026
O6 0.00094 0.00069 0.00117
O7 -0.00016 -0.00193 0.00154
O8 0.00603 0.00779 -0.01333
O9 -0.00053 -0.00241 -0.00562
O10 -0.00017 0.00137 0.00043
O11 0.00036 -0.00010 -0.00118
O12 -0.00172 -0.00128 0.00259
O13 -0.00387 -0.01280 -0.03114
O14 0.00052 0.00019 -0.00010
O15 -0.00042 0.00061 -0.00043
O16 -0.00408 -0.01405 -0.00498
O17 -0.00036 0.00047 0.00023
O18 -0.00188 -0.00160 0.00223
Na1 0.00039 -0.00036 -0.00017
Na2 0.00065 0.00022 -0.00002
Na3 0.00255 0.03015 0.07791
Na4 0.00016 0.00035 -0.00007
Na5 -0.00124 0.00021 -0.00358
Na6 -0.00095 0.00012 0.00001
Na7 -0.00038 -0.00286 -0.00159
K1 0.00000 -0.00041 0.00041
K2 -0.00011 0.00397 -0.00216
K3 -0.00454 0.00389 -0.00552
K4 0.00024 -0.00085 -0.00015
K5 -0.00069 0.00168 0.00146
K6 0.00025 0.00008 0.00053
K7 -0.00362 -0.00546 0.00017
Ag1 -0.00055 -0.00019 0.00025
Ag2 0.00056 0.00260 -0.00398
Ag3 0.00016 0.00118 -0.00029
Ag4 0.00011 -0.00011 0.00200
Ag5 -0.00071 -0.00066 -0.00083
Ag6 0.00256 0.00055 -0.00192
Ag7 0.00316 -0.00235 0.00315
Hg1 0.00000 0.00008 -0.00106
Hg2 0.00139 0.00185 -0.00241
Hg3 0.00121 -0.00236 -0.00135
Hg4 0.00102 -0.00088 0.00009
Hg5 0.00013 -0.00259 0.00027
Hg6 0.00024 -0.00014 0.00040
Hg7 0.00016 -0.00002 -0.00002
Hg8 -0.00033 0.00036 -0.00151
Tl1 0.00942 -0.00284 -0.00800
Tl2 0.00730 -0.00106 -0.00828
Tl3 -0.00769 -0.00030 0.00656
Tl4 -0.00591 0.00127 -0.00372
Tl5 0.00028 0.00051 -0.00041
Tl6 0.00024 -0.00114 0.00105
Tl7 0.00007 -0.00295 -0.00245

Na4 moved by 0.01500 0.00000 -0.00001
O1 -0.00288 0.00132 0.00101
O2 -0.00157 -0.00003 -0.00077
O3 0.00218 -0.00336 0.00065
O4 0.00087 0.00012 0.00047
O5 -0.00140 -0.00226 -0.00148
O6 0.02252 -0.00732 -0.00040
O7 -0.00021 -0.00105 -0.00030
O8 0.00028 -0.00168 0.00028
O9 0.00011 -0.00110 -0.00103
O10 0.00000 0.00240 0.00057
O11 0.00051 -0.00072 -0.00194
O12 0.01069 -0.00794 0.00124
O13 0.00134 0.00002 -0.00019
O14 0.00022 0.00011 -0.00051
O15 0.00057 -0.00020 0.00119
O16 -0.00051 -0.00100 0.00073
O17 0.00466 0.00185 0.00180
O18 0.00613 0.00378 -0.00272
Na1 -0.00017 0.00034 0.00017
Na2 0.00400 0.00701 0.00153
Na3 0.00055 0.00084 -0.00010
Na4 -0.07599 0.01249 0.01077
Na5 -0.00113 -0.00510 0.00118
Na6 -0.00006 -0.00042 0.00042
Na7 0.00077 -0.00053 -0.00002
K1 0.00025 -0.00015 -0.00002
K2 0.00010 -0.00082 0.00030
K3 0.00083 0.00119 0.00167
K4 0.00101 -0.00076 0.00053
K5 -0.00122 0.00134 0.00115
K6 0.00032 -0.00055 -0.00566
K7 0.00031 0.00036 -0.00160
Ag1 -0.00079 -0.00095 -0.00055
Ag2 0.00093 0.00220 -0.00470
Ag3 0.00031 0.00098 -0.00019
Ag4 0.00024 0.00007 0.00223
Ag5 -0.00123 0.00010 -0.00011
Ag6 0.00246 0.00053 -0.00161
Ag7 0.00157 0.00003 0.00246
Hg1 0.00610 -0.00087 0.00153
Hg2 0.01096 0.00026 -0.01384
Hg3 -0.00122 -0.00142 0.00001
Hg4 0.00116 -0.00033 0.00143
Hg5 0.00013 -0.00180 0.00122
Hg6 0.00018 -0.00083 -0.00016
Hg7 0.00017 -0.00017 0.00014
Hg8 -0.00067 0.00176 -0.00011
Tl1 -0.00327 0.00058 0.00194
Tl2 0.00074 0.00256 -0.00047
Tl3 -0.00106 0.00115 0.00295
Tl4 0.00031 0.00149 0.00097
Tl5 0.01407 0.00628 -0.00265
Tl6 -0.00114 0.00004 -0.00100
Tl7 -0.00301 -0.00986 0.00159

Na4 moved by -0.01500 0.00000 0.00001
O1 0.00318 -0.00054 -0.00115
O2 -0.00036 0.00090 -0.00082
O3 -0.00361 0.00165 0.00057
O4 0.00057 -0.00057 0.00167
O5 -0.00168 -0.00042 -0.00126
O6 -0.02292 0.01024 0.00054
O7 -0.00043 -0.00216 -0.00036
O8 0.00120 0.00180 -0.00149
O9 0.00025 -0.00100 -0.00117
O10 -0.00037 0.00097 0.00204
O11 -0.00035 -0.00004 0.00030
O12 -0.01243 0.00636 0.00106
O13 0.00189 -0.00004 -0.00048
O14 0.00065 0.00014 -0.00042
O15 0.00030 -0.00122 0.00012
O16 0.00051 -0.00128 0.00048
O17 -0.00532 -0.00113 -0.00143
O18 -0.00752 -0.00520 0.00461
Na1 0.00102 -0.00040 -0.00042
Na2 -0.00268 -0.00620 -0.00040
Na3 0.00007 0.00074 0.00024
Na4 0.07732 -0.01238 -0.01027
Na5 -0.00129 0.00490 -0.00777
Na6 -0.00171 0.00025 0.00026
Na7 0.00039 -0.00037 -0.00005
K1 -0.00034 -0.00018 0.00001
K2 -0.00058 -0.00045 0.00039
K3 -0.00178 0.00148 0.00044
K4 -0.00067 0.00011 0.00104
K5 0.00006 0.00149 0.00044
K6 0.00018 0.00098 0.00688
K7 0.00011 0.00033 -0.00108
Ag1 -0.00017 -0.00057 -0.00035
Ag2 0.00056 0.00104 -0.00362
Ag3 0.00037 0.00153 -0.00012
Ag4 -0.00010 -0.00020 0.00197
Ag5 -0.00092 -0.00012 -0.00076
Ag6 0.00286 0.00070 -0.00114
Ag7 0.00135 0.00041 0.00270
Hg1 -0.00576 0.00103 -0.00352
Hg2 -0.00916 0.00117 0.01260
Hg3 0.00359 -0.00350 -0.00194
Hg4 0.00116 -0.00144 -0.00141
Hg5 0.00027 -0.00244 -0.00099
Hg6 0.00015 0.00012 0.00133
Hg7 0.00027 0.00000 -0.00006
Hg8 -0.00046 0.00132 0.00005
Tl1 -0.00371 0.00080 0.00194
Tl2 -0.00067 -0.00032 0.00018
Tl3 -0.00158 0.00144 0.00270
Tl4 0.00004 0.00137 0.00047
Tl5 -0.01385 -0.00599 0.00273
Tl6 -0.00082 0.00005 -0.00079
Tl7 0.00293 0.00485 -0.00452

Na4 moved by 0.00189 0.01488 -0.00001
O1 -0.00150 0.00131 0.00028
O2 -0.00147 -0.00061 -0.00086
O3 -0.00294 -0.00227 0.00069
O4 0.00146 -0.00079 0.00325
O5 -0.00163 -0.00247 -0.00179
O6 -0.00506 0.00777 0.00018
O7 -0.00003 -0.00241 -0.00039
O8 0.00008 0.00163 -0.00050
O9 0.00024 -0.00103 -0.00087
O10 -0.00007 0.00223 0.00097
O11 0.00040 -0.00040 -0.00189
O12 -0.00845 0.00986 0.00136
O13 0.00161 -0.00018 -0.00036
O14 0.00063 -0.00046 -0.00029
O15 0.00074 -0.00112 -0.00042
O16 -0.00013 -0.00119 0.00089
O17 0.00097 0.00595 0.00218
O18 0.00545 0.01191 -0.00716
Na1 0.00055 0.00075 0.00108
Na2 0.00714 0.00641 0.00171
Na3 0.00031 0.00076 -0.00002
Na4 0.00235 -0.06060 0.00896
Na5 -0.00573 0.00366 -0.00925
Na6 -0.00098 0.00021 0.00039
Na7 0.00053 -0.00023 -0.00017
K1 -0.00001 -0.00027 0.00011
K2 -0.00016 -0.00070 0.00022
K3 -0.00078 0.00097 0.00089
K4 -0.00001 -0.00001 0.00110
K5 -0.00071 0.00109 -0.00007
K6 -0.00041 -0.00305 0.00123
K7 0.00027 0.00037 -0.00124
Ag1 -0.00063 -0.00088 -0.00063
Ag2 0.00091 0.00290 -0.00523
Ag3 0.00054 0.00210 -0.00032
Ag4 0.00025 0.00017 0.00207
Ag5 -0.00107 0.00042 -0.00021
Ag6 0.00275 0.00104 -0.00141
Ag7 0.00158 0.00053 0.00250
Hg1 0.00229 -0.00051 -0.00070
Hg2 0.00065 -0.00506 0.00150
Hg3 0.00151 0.00695 0.00111
Hg4 0.00206 0.00004 0.00301
Hg5 0.00020 -0.00191 0.00088
Hg6 -0.00008 -0.00029 0.00096
Hg7 0.00024 0.00006 0.00005
Hg8 -0.00070 0.00245 0.00033
Tl1 -0.00342 0.00080 0.00193
Tl2 0.00247 0.00279 -0.00263
Tl3 -0.00134 0.00130 0.00184
Tl4 0.00033 0.00177 0.00090
Tl5 0.00721 -0.00208 -0.00045
Tl6 -0.00126 -0.00031 -0.00041
Tl7 -0.00715 0.01066 -0.00531

Na4 moved by -0.00189 -0.01488 0.00001
O1 0.00179 -0.00053 -0.00040
O2 -0.00046 0.00149 -0.00073
O3 0.00141 0.00025 0.00074
O4 -0.00001 0.00034 -0.00108
O5 -0.00145 -0.00021 -0.00096
O6 0.00638 -0.00592 -0.00001
O7 -0.00061 -0.00080 -0.00028
O8 0.00140 -0.00151 -0.00072
O9 0.00012 -0.00106 -0.00133
O10 -0.00030 0.00114 0.00165
O11 -0.00023 -0.00035 0.00026
O12 0.00658 -0.01107 0.00103
O13 0.00162 0.00017 -0.00031
O14 0.00025 0.00070 -0.00064
O15 0.00014 -0.00028 0.00173
O16 0.00014 -0.00110 0.00033
O17 -0.00173 -0.00533 -0.00204
O18 -0.00629 -0.01249 0.00821
Na1 0.00031 -0.00081 -0.00130
Na2 -0.00569 -0.00562 -0.00058
Na3 0.00031 0.00082 0.00017
Na4 -0.00297 0.06083 -0.00778
Na5 0.00342 -0.00383 0.00272
Na6 -0.00079 -0.00037 0.00029
Na7 0.00062 -0.00067 0.00009
K1 -0.00008 -0.00006 -0.00012
K2 -0.00032 -0.00055 0.00046
K3 -0.00017 0.00169 0.00122
K4 0.00036 -0.00065 0.00048
K5 -0.00045 0.00174 0.00166
K6 0.00089 0.00346 -0.00011
K7 0.00015 0.00033 -0.00144
Ag1 -0.00033 -0.00064 -0.00026
Ag2 0.00058 0.00034 -0.00309
Ag3 0.00013 0.00042 0.00000
Ag4 -0.00011 -0.00030 0.00213
Ag5 -0.00107 -0.00044 -0.00066
Ag6 0.00258 0.00018 -0.00133
Ag7 0.00133 -0.00009 0.00267
Hg1 -0.00200 0.00068 -0.00133
Hg2 0.00088 0.00657 -0.00236
Hg3 0.00081 -0.01217 -0.00307
Hg4 0.00023 -0.00184 -0.00305
Hg5 0.00020 -0.00233 -0.00066
Hg6 0.00041 -0.00041 0.00021
Hg7 0.00019 -0.00024 0.00002
Hg8 -0.00043 0.00062 -0.00039
Tl1 -0.00356 0.00058 0.00195
Tl2 -0.00241 -0.00056 0.00233
Tl3 -0.00131 0.00130 0.00381
Tl4 0.00001 0.00109 0.00055
Tl5 -0.00666 0.00258 0.00048
Tl6 -0.00069 0.00040 -0.00137
Tl7 0.00686 -0.01544 0.00225

Na4 moved by 0.00200 0.00469 0.01411
O1 -0.00280 0.00225 0.00062
O2 -0.00072 0.00049 -0.00006
O3 0.00059 0.00268 0.00398
O4 0.00064 0.00009 0.00138
O5 -0.00152 -0.00296 -0.00116
O6 0.00099 0.00120 0.00464
O7 -0.00027 -0.00144 0.00009
O8 0.00089 0.00057 -0.00125
O9 0.00013 -0.00126 -0.00149
O10 0.00000 0.00286 -0.00076
O11 0.00064 -0.00094 -0.00269
O12 -0.00566 0.00463 0.00586
O13 0.00163 -0.00014 -0.00051
O14 0.00051 -0.00011 -0.00026
O15 0.00110 -0.00232 -0.00129
O16 -0.00006 -0.00092 0.00033
O17 0.00314 0.00504 0.01029
O18 -0.00223 -0.00442 0.00820
Na1 0.00054 0.00157 0.00127
Na2 0.00415 0.00441 -0.00108
Na3 0.00024 0.00071 0.00033
Na4 0.00291 -0.01117 -0.04825
Na5 0.00156 -0.00661 -0.00139
Na6 -0.00090 -0.00004 0.00004
Na7 0.00057 -0.00040 -0.00005
K1 -0.00012 -0.00048 0.00086
K2 -0.00014 -0.00111 0.00045
K3 -0.00004 0.00092 0.00116
K4 0.00007 0.00042 0.00057
K5 -0.00038 0.00077 0.00281
K6 -0.00664 0.00083 0.01025
K7 0.00034 0.00064 -0.00068
Ag1 -0.00072 -0.00110 -0.00038
Ag2 0.00080 0.00129 -0.00359
Ag3 0.00029 0.00143 -0.00020
Ag4 0.00038 0.00017 0.00200
Ag5 -0.00107 -0.00001 -0.00046
Ag6 0.00239 0.00098 -0.00166
Ag7 0.00163 0.00022 0.00323
Hg1 0.00586 -0.00172 0.00079
Hg2 -0.00906 0.00158 0.00629
Hg3 0.00187 0.00008 -0.00286
Hg4 0.00237 0.00085 0.00430
Hg5 0.00015 -0.00160 0.00233
Hg6 0.00005 -0.00013 0.00057
Hg7 0.00011 -0.00003 0.00007
Hg8 -0.00038 0.00161 -0.00030
Tl1 -0.00349 0.00111 0.00192
Tl2 -0.00064 0.00018 0.00007
Tl3 -0.00133 0.00117 0.00281
Tl4 0.00037 0.00166 0.00078
Tl5 0.00234 -0.00016 -0.00391
Tl6 -0.00148 -0.00011 0.00044
Tl7 0.00039 -0.00322 -0.00445

Na4 moved by -0.00200 -0.00469 -0.01411
O1 0.00309 -0.00146 -0.00075
O2 -0.00120 0.00039 -0.00153
O3 -0.00197 -0.00435 -0.00276
O4 0.00080 -0.00054 0.00075
O5 -0.00157 0.00027 -0.00158
O6 0.00064 0.00060 -0.00445
O7 -0.00037 -0.00177 -0.00075
O8 0.00059 -0.00044 0.00002
O9 0.00024 -0.00084 -0.00071
O10 -0.00038 0.00051 0.00336
O11 -0.00048 0.00018 0.00106
O12 0.00337 -0.00553 -0.00326
O13 0.00161 0.00012 -0.00016
O14 0.00036 0.00036 -0.00068
O15 -0.00022 0.00088 0.00259
O16 0.00007 -0.00136 0.00088
O17 -0.00311 -0.00403 -0.00908
O18 0.00091 0.00300 -0.00622
Na1 0.00033 -0.00161 -0.00149
Na2 -0.00283 -0.00371 0.00215
Na3 0.00039 0.00087 -0.00019
Na4 -0.00413 0.01151 0.04740
Na5 -0.00392 0.00638 -0.00525
Na6 -0.00087 -0.00012 0.00065
Na7 0.00059 -0.00050 -0.00002
K1 0.00003 0.00014 -0.00086
K2 -0.00035 -0.00016 0.00023
K3 -0.00091 0.00174 0.00096
K4 0.00027 -0.00107 0.00099
K5 -0.00078 0.00209 -0.00126
K6 0.00693 -0.00042 -0.00891
K7 0.00008 0.00005 -0.00200
Ag1 -0.00024 -0.00043 -0.00051
Ag2 0.00069 0.00196 -0.00473
Ag3 0.00038 0.00108 -0.00012
Ag4 -0.00025 -0.00031 0.00221
Ag5 -0.00108 -0.00001 -0.00041
Ag6 0.00294 0.00024 -0.00109
Ag7 0.00129 0.00022 0.00193
Hg1 -0.00553 0.00191 -0.00276
Hg2 0.01087 -0.00009 -0.00729
Hg3 0.00049 -0.00503 0.00096
Hg4 -0.00013 -0.00273 -0.00444
Hg5 0.00025 -0.00264 -0.00210
Hg6 0.00028 -0.00057 0.00060
Hg7 0.00032 -0.00014 0.00000
Hg8 -0.00075 0.00146 0.00024
Tl1 -0.00349 0.00028 0.00195
Tl2 0.00071 0.00204 -0.00035
Tl3 -0.00131 0.00143 0.00284
Tl4 -0.00003 0.00120 0.00066
Tl5 -0.00169 0.00063 0.00394
Tl6 -0.00047 0.00020 -0.00222
Tl7 -0.00048 -0.00188 0.00154

Na5 moved by 0.01500 0.00000 -0.00001
O1 -0.00213 0.00036 0.00046
O2 -0.00074 0.00093 -0.00001
O3 0.02666 -0.00456 0.00437
O4 0.00065 -0.00021 0.00148
O5 -0.00065 -0.00130 -0.00134
O6 -0.00011 0.00084 -0.00009
O7 0.00491 -0.00142 -0.00051
O8 0.00047 -0.00028 -0.00047
O9 0.00006 -0.00134 -0.00085
O10 0.00367 0.00125 0.00073
O11 0.00038 -0.00076 -0.00122
O12 0.00245 -0.00013 0.00080
O13 0.00145 0.00022 -0.00061
O14 0.00013 0.00008 -0.00006
O15 0.00032 -0.00052 0.00081
O16 -0.00059 -0.00096 -0.00005
O17 0.00457 0.00169 0.00007
O18 -0.00025 -0.00086 0.00091
Na1 0.00002 0.00013 -0.00008
Na2 0.00022 0.00074 0.00010
Na3 0.00040 0.00067 0.00017
Na4 0.00016 -0.00434 0.00462
Na5 -0.07434 -0.00933 -0.01901
Na6 0.00226 -0.00240 -0.00456
Na7 0.00070 -0.00050 -0.00013
K1 0.00046 -0.00017 0.00038
K2 0.00624 -0.00405 0.00465
K3 -0.00032 0.00132 0.00098
K4 0.00079 -0.00006 0.00067
K5 -0.00070 0.00156 0.00078
K6 0.00409 -0.00436 -0.00109
K7 0.00030 0.00054 -0.00105
Ag1 -0.00144 -0.00035 -0.00242
Ag2 0.00360 0.00519 -0.00657
Ag3 0.00062 0.00126 -0.00006
Ag4 0.00013 0.00004 0.00200
Ag5 -0.00101 0.00038 -0.00015
Ag6 0.00245 0.00080 -0.00159
Ag7 0.00155 0.00004 0.00293
Hg1 0.00956 0.01388 0.00141
Hg2 0.00174 0.00118 -0.00100
Hg3 0.00429 0.00624 0.01073
Hg4 0.00116 -0.00092 0.00019
Hg5 -0.00028 -0.00139 0.00044
Hg6 -0.00002 -0.00036 0.00032
Hg7 0.00035 -0.00023 -0.00008
Hg8 -0.00070 0.00042 -0.00102
Tl1 -0.00283 0.00101 0.00188
Tl2 -0.00041 0.00124 -0.00035
Tl3 -0.00049 0.00119 0.00239
Tl4 -0.00118 0.00041 0.00234
Tl5 0.00288 -0.00047 0.00022
Tl6 -0.00118 0.00016 -0.00098
Tl7 -0.00028 -0.00246 -0.00149

Na5 moved by -0.01500 0.00000 0.00001
O1 0.00242 0.00042 -0.00056
O2 -0.00119 -0.00006 -0.00159
O3 -0.03081 0.00298 -0.00391
O4 0.00079 -0.00024 0.00065
O5 -0.00243 -0.00139 -0.00140
O6 0.00162 0.00101 0.00028
O7 -0.00549 -0.00197 -0.00023
O8 0.00100 0.00042 -0.00075
O9 0.00031 -0.00076 -0.00136
O10 -0.00402 0.00214 0.00198
O11 -0.00021 0.00000 -0.00041
O12 -0.00489 -0.00072 0.00177
O13 0.00180 -0.00022 -0.00006
O14 0.00074 0.00017 -0.00088
O15 0.00055 -0.00089 0.00049
O16 0.00060 -0.00132 0.00126
O17 -0.00543 -0.00107 -0.00004
O18 -0.00114 -0.00067 0.00108
Na1 0.00084 -0.00019 -0.00017
Na2 0.00109 -0.00003 0.00101
Na3 0.00022 0.00090 -0.00002
Na4 -0.00001 0.00489 -0.00425
Na5 0.07454 0.00911 0.01318
Na6 -0.00401 0.00220 0.00516
Na7 0.00046 -0.00040 0.00006
K1 -0.00055 -0.00016 -0.00038
K2 -0.00664 0.00273 -0.00388
K3 -0.00064 0.00133 0.00114
K4 -0.00044 -0.00059 0.00089
K5 -0.00046 0.00128 0.00079
K6 -0.00368 0.00486 0.00232
K7 0.00013 0.00015 -0.00162
Ag1 0.00051 -0.00115 0.00151
Ag2 -0.00220 -0.00202 -0.00171
Ag3 0.00006 0.00125 -0.00025
Ag4 0.00001 -0.00017 0.00221
Ag5 -0.00114 -0.00040 -0.00073
Ag6 0.00288 0.00042 -0.00116
Ag7 0.00136 0.00041 0.00222
Hg1 -0.00915 -0.01334 -0.00338
Hg2 -0.00012 0.00031 0.00003
Hg3 -0.00193 -0.01132 -0.01282
Hg4 0.00115 -0.00085 -0.00017
Hg5 0.00069 -0.00288 -0.00023
Hg6 0.00035 -0.00034 0.00085
Hg7 0.00009 0.00006 0.00015
Hg8 -0.00041 0.00266 0.00098
Tl1 -0.00416 0.00036 0.00199
Tl2 0.00050 0.00099 0.00006
Tl3 -0.00215 0.00140 0.00326
Tl4 0.00151 0.00248 -0.00091
Tl5 -0.00231 0.00087 -0.00019
Tl6 -0.00077 -0.00007 -0.00080
Tl7 0.00017 -0.00254 -0.00145

Na5 moved by 0.00189 0.01488 -0.00001
O1 -0.00373 0.00251 0.00018
O2 -0.00132 -0.00162 -0.00160
O3 0.00369 0.00298 0.00116
O4 0.00081 -0.00026 0.00129
O5 -0.00217 -0.00396 -0.00185
O6 0.00105 -0.00013 0.00105
O7 -0.00335 0.00326 0.00138
O8 0.00070 -0.00047 -0.00042
O9 0.00023 -0.00151 -0.00082
O10 0.00020 0.00543 -0.00080
O11 0.00042 -0.00125 -0.00180
O12 -0.00076 0.00304 0.00199
O13 0.00345 -0.00098 -0.00009
O14 0.00054 0.00061 -0.00122
O15 0.00086 -0.00240 0.00030
O16 -0.00064 -0.00059 0.00083
O17 -0.00373 -0.00043 -0.00216
O18 -0.00067 -0.00180 0.00204
Na1 0.00009 0.00145 0.00029
Na2 0.00074 0.00202 -0.00047
Na3 0.00015 0.00083 -0.00022
Na4 -0.00494 0.00405 -0.00689
Na5 -0.02011 -0.04395 -0.00883
Na6 -0.00245 -0.00115 0.00177
Na7 0.00051 -0.00049 0.00021
K1 0.00017 -0.00068 0.00080
K2 -0.00261 -0.00222 -0.00097
K3 -0.00047 0.00151 0.00089
K4 0.00052 0.00087 0.00048
K5 -0.00054 0.00163 0.00056
K6 -0.00389 0.00218 0.00205
K7 0.00033 0.00117 -0.00109
Ag1 -0.00027 -0.00139 -0.00319
Ag2 0.00336 0.00234 -0.00487
Ag3 0.00079 0.00160 0.00001
Ag4 0.00000 -0.00032 0.00214
Ag5 -0.00116 0.00017 -0.00013
Ag6 0.00277 0.00072 -0.00121
Ag7 0.00180 -0.00018 0.00310
Hg1 0.02247 0.01161 0.00349
Hg2 0.00125 0.00189 -0.00170
Hg3 0.00932 0.00060 0.00954
Hg4 0.00111 -0.00085 0.00034
Hg5 0.00029 -0.00068 0.00393
Hg6 0.00023 -0.00052 0.00042
Hg7 0.00025 -0.00015 -0.00016
Hg8 -0.00034 0.00480 0.00146
Tl1 -0.00410 0.00179 0.00159
Tl2 0.00063 0.00163 -0.00001
Tl3 -0.00088 0.00140 0.00235
Tl4 -0.00021 0.00739 -0.00163
Tl5 0.00129 -0.00059 -0.00116
Tl6 -0.00144 0.00054 -0.00060
Tl7 -0.00023 -0.00144 -0.00174

Na5 moved by -0.00189 -0.01488 0.00001
O1 0.00398 -0.00170 -0.00030
O2 -0.00061 0.00249 0.00000
O3 -0.00493 -0.00456 0.00002
O4 0.00063 -0.00020 0.00085
O5 -0.00091 0.00127 -0.00088
O6 0.00045 0.00199 -0.00086
O7 0.00311 -0.00732 -0.00236
O8 0.00078 0.00061 -0.00081
O9 0.00014 -0.00059 -0.00138
O10 -0.00057 -0.00203 0.00343
O11 -0.00025 0.00049 0.00017
O12 -0.00167 -0.00388 0.00060
O13 -0.00023 0.00096 -0.00057
O14 0.00034 -0.00036 0.00028
O15 0.00001 0.00099 0.00101
O16 0.00065 -0.00169 0.00039
O17 0.00287 0.00174 0.00218
O18 -0.00072 0.00025 -0.00004
Na1 0.00076 -0.00151 -0.00054
Na2 0.00056 -0.00130 0.00158
Na3 0.00047 0.00075 0.00037
Na4 0.00498 -0.00353 0.00720
Na5 0.01694 0.04351 0.00245
Na6 0.00066 0.00101 -0.00106
Na7 0.00065 -0.00041 -0.00028
K1 -0.00027 0.00034 -0.00081
K2 0.00210 0.00099 0.00164
K3 -0.00048 0.00115 0.00122
K4 -0.00016 -0.00152 0.00109
K5 -0.00062 0.00121 0.00102
K6 0.00431 -0.00177 -0.00084
K7 0.00010 -0.00048 -0.00158
Ag1 -0.00069 -0.00010 0.00230
Ag2 -0.00192 0.00090 -0.00344
Ag3 -0.00012 0.00091 -0.00033
Ag4 0.00014 0.00019 0.00207
Ag5 -0.00099 -0.00019 -0.00074
Ag6 0.00255 0.00051 -0.00154
Ag7 0.00111 0.00063 0.00205
Hg1 -0.02159 -0.01106 -0.00539
Hg2 0.00038 -0.00041 0.00073
Hg3 -0.00710 -0.00552 -0.01164
Hg4 0.00120 -0.00093 -0.00033
Hg5 0.00011 -0.00357 -0.00367
Hg6 0.00010 -0.00019 0.00074
Hg7 0.00019 -0.00002 0.00023
Hg8 -0.00075 -0.00173 -0.00150
Tl1 -0.00288 -0.00042 0.00229
Tl2 -0.00054 0.00059 -0.00028
Tl3 -0.00176 0.00120 0.00331
Tl4 0.00059 -0.00466 0.00313
Tl5 -0.00071 0.00100 0.00118
Tl6 -0.00051 -0.00045 -0.00118
Tl7 0.00011 -0.00356 -0.00120

Na5 moved by 0.00200 0.00469 0.01411
O1 -0.00183 0.00114 0.00061
O2 -0.00117 -0.00014 -0.00114
O3 0.00882 -0.00123 0.00515
O4 0.00068 0.00010 0.00017
O5 -0.00138 -0.00183 -0.00001
O6 0.00036 0.00095 0.00054
O7 -0.00177 0.00047 0.00352
O8 0.00109 0.00203 -0.00238
O9 0.00038 -0.00102 -0.00110
O10 0.00109 0.00180 0.00150
O11 0.00084 -0.00169 -0.00202
O12 -0.00256 -0.00138 0.00679
O13 0.00128 -0.00010 0.00002
O14 0.00070 -0.00003 -0.00121
O15 0.00062 -0.00127 0.00030
O16 -0.00043 -0.00077 0.00005
O17 -0.00107 0.00013 0.00346
O18 -0.00100 0.00033 0.00112
Na1 0.00014 0.00062 -0.00012
Na2 0.00045 0.00059 -0.00017
Na3 0.00024 0.00054 0.00035
Na4 0.00271 -0.00516 0.00181
Na5 -0.02919 -0.01814 -0.04622
Na6 -0.00462 0.00146 0.00278
Na7 0.00053 -0.00040 0.00020
K1 0.00036 -0.00018 0.00056
K2 0.00310 -0.00302 0.00008
K3 -0.00070 0.00116 0.00109
K4 0.00046 0.00016 0.00048
K5 -0.00039 0.00127 0.00119
K6 -0.00261 0.00201 0.00006
K7 0.00047 0.00070 -0.00084
Ag1 -0.00320 -0.00553 0.00503
Ag2 0.00107 0.00238 -0.00512
Ag3 0.00088 0.00170 0.00002
Ag4 0.00001 -0.00011 0.00222
Ag5 -0.00107 0.00034 -0.00009
Ag6 0.00255 0.00096 -0.00174
Ag7 0.00217 -0.00006 0.00450
Hg1 0.01121 0.00807 -0.00292
Hg2 0.00055 -0.00142 0.00198
Hg3 0.01453 0.00855 0.01198
Hg4 0.00122 -0.00090 0.00089
Hg5 -0.00054 0.00291 0.00437
Hg6 0.00004 0.00003 0.00108
Hg7 0.00014 0.00024 0.00016
Hg8 -0.00051 0.00332 0.00067
Tl1 -0.00339 0.00087 0.00173
Tl2 0.00007 0.00011 -0.00024
Tl3 -0.00187 0.00089 0.00301
Tl4 0.00088 0.00148 -0.00192
Tl5 0.00125 -0.00048 -0.00081
Tl6 -0.00173 0.00004 -0.00046
Tl7 0.00011 -0.00249 -0.00100

Na5 moved by -0.00200 -0.00469 -0.01411
O1 0.00211 -0.00034 -0.00073
O2 -0.00076 0.00100 -0.00047
O3 -0.01038 -0.00037 -0.00393
O4 0.00077 -0.00055 0.00197
O5 -0.00170 -0.00085 -0.00273
O6 0.00114 0.00092 -0.00036
O7 0.00124 -0.00393 -0.00425
O8 0.00038 -0.00191 0.00118
O9 -0.00002 -0.00108 -0.00110
O10 -0.00120 0.00172 0.00192
O11 -0.00067 0.00092 0.00038
O12 0.00037 0.00077 -0.00522
O13 0.00197 0.00009 -0.00069
O14 0.00017 0.00028 0.00027
O15 0.00025 -0.00014 0.00102
O16 0.00044 -0.00151 0.00117
O17 0.00023 0.00056 -0.00341
O18 -0.00038 -0.00188 0.00087
Na1 0.00071 -0.00069 -0.00012
Na2 0.00085 0.00011 0.00128
Na3 0.00039 0.00104 -0.00021
Na4 -0.00261 0.00573 -0.00137
Na5 0.02674 0.01803 0.04012
Na6 0.00290 -0.00163 -0.00210
Na7 0.00062 -0.00050 -0.00027
K1 -0.00045 -0.00016 -0.00057
K2 -0.00359 0.00174 0.00058
K3 -0.00025 0.00149 0.00102
K4 -0.00011 -0.00082 0.00109
K5 -0.00078 0.00156 0.00038
K6 0.00305 -0.00160 0.00111
K7 -0.00005 0.00000 -0.00184
Ag1 0.00219 0.00391 -0.00581
Ag2 0.00045 0.00088 -0.00321
Ag3 -0.00021 0.00080 -0.00035
Ag4 0.00013 -0.00002 0.00199
Ag5 -0.00107 -0.00037 -0.00078
Ag6 0.00278 0.00026 -0.00101
Ag7 0.00074 0.00051 0.00066
Hg1 -0.01082 -0.00783 0.00077
Hg2 0.00107 0.00288 -0.00297
Hg3 -0.01262 -0.01384 -0.01426
Hg4 0.00108 -0.00087 -0.00088
Hg5 0.00095 -0.00710 -0.00406
Hg6 0.00029 -0.00074 0.00008
Hg7 0.00029 -0.00042 -0.00009
Hg8 -0.00060 -0.00024 -0.00071
Tl1 -0.00359 0.00051 0.00214
Tl2 0.00003 0.00212 -0.00005
Tl3 -0.00079 0.00170 0.00264
Tl4 -0.00054 0.00141 0.00334
Tl5 -0.00067 0.00089 0.00085
Tl6 -0.00023 0.00005 -0.00132
Tl7 -0.00024 -0.00251 -0.00194

Na6 moved by 0.01500 0.00000 -0.00001
O1 0.00103 -0.00035 -0.00136
O2 -0.00104 -0.00035 -0.00154
O3 -0.00241 0.00068 0.00030
O4 0.00070 -0.00004 0.00134
O5 -0.00264 -0.00167 -0.00102
O6 -0.00166 -0.00404 0.00120
O7 0.01123 0.00562 -0.01396
O8 0.00120 0.00137 -0.00162
O9 0.00022 -0.00127 -0.00124
O10 -0.00026 0.00184 0.00138
O11 -0.00021 -0.00038 -0.00056
O12 0.02693 -0.02183 0.00218
O13 0.00230 -0.00021 -0.00006
O14 0.00840 -0.00931 -0.01261
O15 0.00048 -0.00069 0.00066
O16 0.00030 -0.00117 0.00047
O17 -0.00015 0.00054 0.00042
O18 -0.00189 0.00009 0.00135
Na1 0.00057 -0.00002 -0.00012
Na2 0.00081 0.00036 0.00042
Na3 0.00009 0.00075 0.00018
Na4 0.00087 0.00007 0.00012
Na5 0.00194 -0.00204 -0.00706
Na6 -0.06940 0.01384 0.02298
Na7 0.00016 -0.00058 -0.00003
K1 -0.00023 -0.00023 0.00008
K2 -0.00148 -0.00061 0.00192
K3 -0.00080 0.00162 0.00077
K4 -0.00012 0.00006 0.00077
K5 -0.00030 0.00138 0.00080
K6 0.00058 0.00025 0.00084
K7 0.00013 0.00044 -0.00115
Ag1 -0.00030 -0.00090 -0.00046
Ag2 0.00077 0.00150 -0.00403
Ag3 0.00425 -0.00169 -0.00103
Ag4 0.00153 0.00076 -0.00161
Ag5 -0.00073 -0.00006 -0.00056
Ag6 0.00286 0.00089 -0.00130
Ag7 0.00144 0.00049 0.00296
Hg1 -0.00125 0.00018 -0.00145
Hg2 0.00042 -0.00328 0.00271
Hg3 0.00513 -0.00243 -0.00142
Hg4 0.00143 -0.00089 0.00015
Hg5 0.00025 -0.00231 0.00008
Hg6 0.00116 0.00110 0.00662
Hg7 0.00040 -0.00007 -0.00043
Hg8 0.00083 0.00968 0.00004
Tl1 -0.00401 0.00053 0.00206
Tl2 0.00048 0.00074 -0.00026
Tl3 -0.00138 0.00143 0.00254
Tl4 0.00078 0.00208 -0.00071
Tl5 0.01085 0.01000 0.00328
Tl6 -0.00099 0.00036 -0.00110
Tl7 0.00073 -0.00221 -0.00195

Na6 moved by -0.01500 0.00000 0.00001
O1 -0.00074 0.00114 0.00123
O2 -0.00088 0.00122 -0.00006
O3 0.00106 -0.00232 0.00088
O4 0.00074 -0.00041 0.00080
O5 -0.00046 -0.00101 -0.00172
O6 0.00316 0.00591 -0.00102
O7 -0.01214 -0.00927 0.01394
O8 0.00027 -0.00125 0.00041
O9 0.00014 -0.00082 -0.00096
O10 -0.00012 0.00154 0.00123
O11 0.00038 -0.00038 -0.00108
O12 -0.03095 0.02263 0.00011
O13 0.00094 0.00019 -0.00061
O14 -0.00758 0.00936 0.01135
O15 0.00040 -0.00071 0.00065
O16 -0.00029 -0.00111 0.00075
O17 -0.00071 0.00006 -0.00040
O18 0.00050 -0.00163 0.00064
Na1 0.00028 -0.00004 -0.00013
Na2 0.00050 0.00035 0.00068
Na3 0.00053 0.00083 -0.00004
Na4 -0.00078 0.00047 0.00026
Na5 -0.00433 0.00190 0.00052
Na6 0.06926 -0.01521 -0.02235
Na7 0.00100 -0.00032 -0.00004
K1 0.00013 -0.00010 -0.00008
K2 0.00098 -0.00065 -0.00127
K3 -0.00015 0.00104 0.00134
K4 0.00047 -0.00071 0.00080
K5 -0.00086 0.00145 0.00078
K6 -0.00014 0.00017 0.00037
K7 0.00029 0.00025 -0.00153
Ag1 -0.00066 -0.00062 -0.00043
Ag2 0.00072 0.00173 -0.00429
Ag3 -0.00352 0.00411 0.00067
Ag4 -0.00140 -0.00090 0.00578
Ag5 -0.00141 0.00004 -0.00031
Ag6 0.00247 0.00034 -0.00145
Ag7 0.00148 -0.00005 0.00220
Hg1 0.00157 -0.00002 -0.00059
Hg2 0.00119 0.00476 -0.00364
Hg3 -0.00283 -0.00253 -0.00051
Hg4 0.00088 -0.00088 -0.00014
Hg5 0.00015 -0.00193 0.00015
Hg6 -0.00080 -0.00182 -0.00551
Hg7 0.00004 -0.00010 0.00050
Hg8 -0.00191 -0.00663 -0.00009
Tl1 -0.00298 0.00085 0.00182
Tl2 -0.00039 0.00149 -0.00002
Tl3 -0.00126 0.00117 0.00312
Tl4 -0.00043 0.00080 0.00214
Tl5 -0.01000 -0.00927 -0.00318
Tl6 -0.00097 -0.00027 -0.00069
Tl7 -0.00085 -0.00281 -0.00099

Na6 moved by 0.00189 0.01488 -0.00001
O1 0.00019 -0.00003 -0.00080
O2 -0.00160 -0.00180 -0.00233
O3 -0.00276 0.00165 -0.00060
O4 0.00082 -0.00052 0.00116
O5 -0.00271 -0.00204 0.00044
O6 -0.00045 -0.00293 0.00090
O7 0.00915 0.01095 -0.01416
O8 0.00045 -0.00156 0.00015
O9 0.00019 -0.00108 -0.00084
O10 0.00012 0.00208 0.00078
O11 0.00001 -0.00035 -0.00063
O12 -0.01864 0.01557 0.00041
O13 0.00205 -0.00042 0.00040
O14 -0.00820 0.01530 0.01577
O15 0.00043 -0.00130 0.00075
O16 -0.00020 -0.00100 0.00059
O17 0.00015 -0.00021 -0.00037
O18 -0.00032 -0.00250 0.00082
Na1 0.00044 0.00032 -0.00004
Na2 0.00094 0.00136 0.00042
Na3 0.00036 0.00088 -0.00017
Na4 -0.00018 0.00058 0.00017
Na5 -0.00306 -0.00114 -0.00157
Na6 0.00523 -0.06611 -0.00082
Na7 0.00032 0.00013 0.00086
K1 -0.00003 -0.00032 0.00034
K2 -0.00046 -0.00233 0.00026
K3 -0.00034 0.00198 0.00078
K4 -0.00008 0.00055 0.00060
K5 -0.00079 0.00163 0.00050
K6 0.00041 0.00045 0.00099
K7 0.00019 0.00048 -0.00155
Ag1 -0.00046 -0.00103 -0.00038
Ag2 0.00069 0.00104 -0.00380
Ag3 -0.00221 0.00286 0.00036
Ag4 0.00006 -0.00169 0.00158
Ag5 -0.00108 -0.00010 -0.00031
Ag6 0.00305 0.00039 -0.00109
Ag7 0.00143 0.00014 0.00260
Hg1 -0.00079 0.00056 -0.00029
Hg2 -0.00129 0.00761 -0.00529
Hg3 0.00148 -0.00453 -0.00100
Hg4 0.00117 -0.00086 -0.00023
Hg5 0.00019 -0.00219 0.00048
Hg6 0.00211 -0.00205 0.00305
Hg7 0.00011 0.00006 0.00002
Hg8 0.00741 0.01721 -0.00282
Tl1 -0.00384 0.00110 0.00162
Tl2 0.00096 0.00236 0.00071
Tl3 -0.00130 0.00132 0.00277
Tl4 0.00077 0.00198 -0.00122
Tl5 0.01070 0.00828 0.00291
Tl6 -0.00093 0.00046 -0.00107
Tl7 0.00013 -0.00115 -0.00184

Na6 moved by -0.00189 -0.01488 0.00001
O1 0.00008 0.00083 0.00068
O2 -0.00032 0.00270 0.00075
O3 0.00139 -0.00326 0.00176
O4 0.00061 0.00007 0.00098
O5 -0.00035 -0.00065 -0.00321
O6 0.00197 0.00482 -0.00072
O7 -0.01032 -0.01447 0.01421
O8 0.00102 0.00168 -0.00136
O9 0.00017 -0.00102 -0.00137
O10 -0.00049 0.00130 0.00182
O11 0.00016 -0.00042 -0.00101
O12 0.01544 -0.01611 0.00204
O13 0.00119 0.00040 -0.00107
O14 0.00946 -0.01518 -0.01737
O15 0.00044 -0.00012 0.00056
O16 0.00020 -0.00128 0.00063
O17 -0.00100 0.00082 0.00038
O18 -0.00105 0.00095 0.00117
Na1 0.00042 -0.00039 -0.00020
Na2 0.00036 -0.00066 0.00069
Na3 0.00026 0.00070 0.00031
Na4 0.00028 -0.00004 0.00022
Na5 0.00071 0.00093 -0.00504
Na6 -0.00606 0.06630 0.00145
Na7 0.00085 -0.00104 -0.00095
K1 -0.00006 -0.00002 -0.00034
K2 -0.00004 0.00106 0.00039
K3 -0.00060 0.00068 0.00133
K4 0.00044 -0.00120 0.00097
K5 -0.00038 0.00121 0.00107
K6 0.00003 -0.00002 0.00022
K7 0.00024 0.00022 -0.00112
Ag1 -0.00050 -0.00049 -0.00052
Ag2 0.00080 0.00219 -0.00451
Ag3 0.00290 -0.00034 -0.00069
Ag4 0.00005 0.00152 0.00266
Ag5 -0.00107 0.00009 -0.00056
Ag6 0.00227 0.00084 -0.00166
Ag7 0.00149 0.00030 0.00256
Hg1 0.00109 -0.00040 -0.00173
Hg2 0.00283 -0.00603 0.00425
Hg3 0.00090 -0.00043 -0.00094
Hg4 0.00114 -0.00091 0.00024
Hg5 0.00021 -0.00205 -0.00025
Hg6 -0.00175 0.00137 -0.00184
Hg7 0.00032 -0.00023 0.00006
Hg8 -0.00884 -0.01461 0.00292
Tl1 -0.00313 0.00028 0.00225
Tl2 -0.00088 -0.00012 -0.00102
Tl3 -0.00134 0.00128 0.00289
Tl4 -0.00043 0.00091 0.00266
Tl5 -0.00982 -0.00771 -0.00282
Tl6 -0.00102 -0.00037 -0.00071
Tl7 -0.00026 -0.00386 -0.00110

Na6 moved by 0.00200 0.00469 0.01411
O1 -0.00053 -0.00024 0.00009
O2 -0.00085 0.00049 -0.00018
O3 -0.00103 0.00026 0.00048
O4 0.00067 -0.00050 0.00098
O5 -0.00141 -0.00117 -0.00069
O6 -0.00070 -0.00237 0.00068
O7 -0.00728 -0.00603 0.01419
O8 0.00065 -0.00024 -0.00052
O9 0.00018 -0.00063 -0.00150
O10 0.00038 0.00113 -0.00048
O11 0.00006 -0.00017 -0.00086
O12 0.00025 -0.00122 0.00418
O13 0.00145 0.00059 -0.00080
O14 -0.01452 0.02191 0.02939
O15 0.00035 -0.00036 -0.00005
O16 0.00014 -0.00145 -0.00052
O17 0.00019 0.00011 -0.00018
O18 -0.00119 -0.00070 0.00146
Na1 0.00032 0.00004 0.00007
Na2 0.00057 0.00062 0.00022
Na3 0.00030 0.00074 0.00037
Na4 0.00013 0.00038 -0.00015
Na5 -0.00610 0.00132 -0.00065
Na6 0.01513 -0.02247 -0.06780
Na7 0.00041 0.00032 0.00034
K1 -0.00003 0.00001 0.00084
K2 0.00075 -0.00114 0.00773
K3 -0.00055 0.00141 0.00077
K4 0.00027 -0.00006 0.00067
K5 -0.00052 0.00139 0.00085
K6 0.00039 0.00037 0.00091
K7 0.00018 0.00019 -0.00095
Ag1 -0.00053 -0.00072 -0.00026
Ag2 0.00062 0.00155 -0.00391
Ag3 -0.00215 0.00270 -0.00077
Ag4 -0.00285 -0.00147 0.00613
Ag5 -0.00086 0.00015 -0.00076
Ag6 0.00265 0.00072 -0.00163
Ag7 0.00141 0.00081 0.00338
Hg1 -0.00104 0.00072 -0.00047
Hg2 0.00219 -0.00176 -0.00037
Hg3 0.00103 -0.00312 -0.00188
Hg4 0.00114 -0.00103 -0.00011
Hg5 0.00015 -0.00191 0.00093
Hg6 0.00743 0.00038 0.01035
Hg7 0.00014 0.00021 0.00022
Hg8 0.00125 0.00311 -0.00467
Tl1 -0.00320 0.00020 0.00221
Tl2 -0.00014 0.00114 -0.00051
Tl3 -0.00137 0.00123 0.00291
Tl4 -0.00062 0.00074 0.00153
Tl5 0.00722 0.00596 0.00088
Tl6 -0.00100 -0.00045 -0.00026
Tl7 0.00049 -0.00169 -0.00182

Na6 moved by -0.00200 -0.00469 -0.01411
O1 0.00079 0.00101 -0.00021
O2 -0.00107 0.00038 -0.00142
O3 -0.00032 -0.00189 0.00070
O4 0.00077 0.00005 0.00115
O5 -0.00167 -0.00152 -0.00205
O6 0.00220 0.00424 -0.00050
O7 0.00630 0.00247 -0.01465
O8 0.00083 0.00038 -0.00071
O9 0.00018 -0.00147 -0.00071
O10 -0.00073 0.00225 0.00307
O11 0.00011 -0.00060 -0.00078
O12 -0.00245 0.00022 -0.00157
O13 0.00179 -0.00060 0.00013
O14 0.01673 -0.02317 -0.03221
O15 0.00052 -0.00106 0.00137
O16 -0.00015 -0.00083 0.00172
O17 -0.00104 0.00049 0.00021
O18 -0.00019 -0.00083 0.00053
Na1 0.00053 -0.00010 -0.00031
Na2 0.00073 0.00009 0.00089
Na3 0.00033 0.00084 -0.00022
Na4 -0.00003 0.00015 0.00053
Na5 0.00365 -0.00150 -0.00594
Na6 -0.01802 0.02423 0.07036
Na7 0.00076 -0.00123 -0.00042
K1 -0.00005 -0.00035 -0.00083
K2 -0.00122 -0.00014 -0.00691
K3 -0.00040 0.00125 0.00135
K4 0.00008 -0.00058 0.00090
K5 -0.00064 0.00145 0.00073
K6 0.00006 0.00006 0.00029
K7 0.00025 0.00051 -0.00173
Ag1 -0.00044 -0.00081 -0.00063
Ag2 0.00087 0.00169 -0.00441
Ag3 0.00280 -0.00018 0.00045
Ag4 0.00305 0.00133 -0.00198
Ag5 -0.00128 -0.00017 -0.00010
Ag6 0.00268 0.00051 -0.00112
Ag7 0.00151 -0.00038 0.00177
Hg1 0.00133 -0.00055 -0.00156
Hg2 -0.00057 0.00324 -0.00055
Hg3 0.00135 -0.00184 -0.00006
Hg4 0.00117 -0.00074 0.00014
Hg5 0.00024 -0.00233 -0.00070
Hg6 -0.00733 -0.00111 -0.00949
Hg7 0.00030 -0.00038 -0.00015
Hg8 -0.00236 0.00005 0.00465
Tl1 -0.00378 0.00117 0.00166
Tl2 0.00023 0.00108 0.00023
Tl3 -0.00127 0.00136 0.00275
Tl4 0.00096 0.00213 -0.00012
Tl5 -0.00655 -0.00549 -0.00093
Tl6 -0.00096 0.00055 -0.00152
Tl7 -0.00062 -0.00332 -0.00111

Na7 moved by 0.01500 0.00000 -0.00001
O1 0.00030 0.00033 -0.00016
O2 0.00324 0.00345 -0.00394
O3 -0.00084 -0.00065 0.00084
O4 0.01838 -0.01261 -0.00131
O5 -0.00290 -0.00160 -0.00077
O6 0.00110 0.00160 -0.00027
O7 -0.00065 -0.00087 0.00020
O8 0.00062 -0.00067 -0.00054
O9 0.00069 -0.00028 -0.00087
O10 -0.00050 0.00235 0.00099
O11 -0.00007 -0.00056 -0.00077
O12 -0.00149 -0.00057 0.00168
O13 0.00202 -0.00004 -0.00027
O14 0.00430 0.00507 0.00162
O15 0.00053 -0.00048 0.00054
O16 0.00469 -0.00062 0.00280
O17 -0.00053 0.00030 0.00014
O18 -0.00356 -0.00117 0.00299
Na1 0.00055 -0.00004 -0.00009
Na2 0.00114 0.00055 0.00028
Na3 0.00011 0.00142 0.00092
Na4 0.00024 0.00020 0.00018
Na5 -0.00106 -0.00018 -0.00333
Na6 -0.00130 -0.00030 0.00029
Na7 -0.05413 0.00377 0.00687
K1 -0.00078 0.00002 -0.00021
K2 -0.00048 -0.00064 0.00041
K3 -0.00241 0.00079 0.00104
K4 -0.00026 -0.00022 0.00075
K5 -0.00007 0.00133 0.00076
K6 0.00024 0.00023 0.00062
K7 0.00021 0.00037 -0.00123
Ag1 0.00023 -0.00095 -0.00015
Ag2 0.00090 0.00154 -0.00442
Ag3 0.00564 0.00549 0.00503
Ag4 0.00039 0.00108 0.00162
Ag5 -0.00007 -0.00057 -0.00066
Ag6 0.00323 0.00075 -0.00103
Ag7 0.00543 -0.00142 0.00645
Hg1 0.00006 0.00012 -0.00109
Hg2 0.00101 0.00108 -0.00081
Hg3 0.00148 -0.00249 -0.00104
Hg4 0.00117 -0.00080 0.00010
Hg5 0.00037 -0.00245 -0.00003
Hg6 0.00088 -0.00247 0.00050
Hg7 0.00233 0.00133 -0.00126
Hg8 0.00250 -0.00127 -0.00783
Tl1 -0.00389 0.00055 0.00202
Tl2 0.00774 0.00710 -0.00087
Tl3 -0.00006 -0.00239 -0.00817
Tl4 0.00019 0.00149 0.00008
Tl5 0.00025 0.00010 0.00014
Tl6 -0.00108 -0.00016 -0.00090
Tl7 0.00397 -0.00594 0.00216

Na7 moved by -0.01500 0.00000 0.00001
O1 -0.00002 0.00046 0.00003
O2 -0.00538 -0.00279 0.00265
O3 -0.00051 -0.00098 0.00032
O4 -0.01566 0.01105 0.00321
O5 -0.00019 -0.00108 -0.00196
O6 0.00041 0.00027 0.00046
O7 0.00001 -0.00233 -0.00086
O8 0.00084 0.00080 -0.00067
O9 -0.00032 -0.00182 -0.00135
O10 0.00012 0.00102 0.00163
O11 0.00024 -0.00021 -0.00087
O12 -0.00093 -0.00026 0.00089
O13 0.00121 0.00003 -0.00041
O14 -0.00349 -0.00478 -0.00256
O15 0.00034 -0.00093 0.00077
O16 -0.00467 -0.00167 -0.00165
O17 -0.00034 0.00030 -0.00012
O18 0.00219 -0.00035 -0.00100
Na1 0.00030 -0.00002 -0.00015
Na2 0.00017 0.00016 0.00083
Na3 0.00053 0.00016 -0.00077
Na4 -0.00014 0.00033 0.00021
Na5 -0.00130 0.00000 -0.00326
Na6 -0.00047 0.00013 0.00039
Na7 0.05442 -0.00341 -0.00701
K1 0.00068 -0.00037 0.00023
K2 -0.00001 -0.00062 0.00028
K3 0.00146 0.00192 0.00107
K4 0.00061 -0.00043 0.00081
K5 -0.00110 0.00150 0.00082
K6 0.00020 0.00020 0.00058
K7 0.00022 0.00032 -0.00144
Ag1 -0.00119 -0.00058 -0.00075
Ag2 0.00059 0.00170 -0.00390
Ag3 -0.00488 -0.00286 -0.00523
Ag4 -0.00026 -0.00122 0.00260
Ag5 -0.00209 0.00057 -0.00021
Ag6 0.00210 0.00048 -0.00172
Ag7 -0.00263 0.00189 -0.00142
Hg1 0.00026 0.00004 -0.00095
Hg2 0.00062 0.00042 -0.00015
Hg3 0.00088 -0.00247 -0.00089
Hg4 0.00114 -0.00098 -0.00008
Hg5 0.00002 -0.00179 0.00025
Hg6 -0.00054 0.00179 0.00067
Hg7 -0.00186 -0.00149 0.00131
Hg8 -0.00361 0.00434 0.00784
Tl1 -0.00309 0.00082 0.00186
Tl2 -0.00780 -0.00501 0.00061
Tl3 -0.00265 0.00495 0.01376
Tl4 0.00016 0.00137 0.00136
Tl5 0.00032 0.00033 -0.00011
Tl6 -0.00088 0.00025 -0.00089
Tl7 -0.00406 0.00087 -0.00510

Na7 moved by 0.00189 0.01488 -0.00001
O1 0.00022 0.00027 0.00007
O2 -0.00064 0.00792 -0.00264
O3 -0.00059 -0.00089 0.00034
O4 -0.00546 0.01044 0.00218
O5 -0.00175 -0.00108 -0.00140
O6 0.00128 0.00010 0.00109
O7 -0.00016 -0.00104 -0.00058
O8 -0.00041 -0.00085 -0.00056
O9 0.00057 -0.00204 -0.00234
O10 -0.00026 0.00224 0.00153
O11 0.00020 -0.00088 -0.00074
O12 -0.00110 -0.00095 0.00107
O13 0.00162 -0.00006 -0.00044
O14 0.00684 0.02629 0.00723
O15 0.00051 -0.00105 0.00109
O16 0.00056 0.00442 0.00058
O17 -0.00037 0.00016 0.00026
O18 -0.00073 -0.00193 0.00156
Na1 0.00042 0.00007 -0.00025
Na2 0.00082 0.00051 0.00026
Na3 0.00128 0.00196 0.00222
Na4 -0.00001 0.00049 0.00018
Na5 -0.00122 -0.00013 -0.00323
Na6 -0.00107 0.00050 0.00098
Na7 -0.00317 -0.06470 -0.01068
K1 -0.00006 0.00083 -0.00325
K2 -0.00021 -0.00073 0.00048
K3 -0.00134 0.01105 -0.00008
K4 0.00006 -0.00024 0.00004
K5 -0.00078 0.00187 0.00107
K6 0.00020 0.00021 0.00047
K7 0.00030 0.00068 -0.00140
Ag1 -0.00061 -0.00086 -0.00050
Ag2 0.00074 0.00159 -0.00392
Ag3 0.00620 0.00186 0.00399
Ag4 0.00118 0.00246 0.00096
Ag5 -0.00095 -0.00068 -0.00033
Ag6 0.00255 0.00036 -0.00118
Ag7 0.00149 -0.00110 0.00255
Hg1 0.00013 0.00016 -0.00111
Hg2 0.00084 0.00198 -0.00120
Hg3 0.00134 -0.00223 -0.00084
Hg4 0.00115 -0.00082 -0.00008
Hg5 0.00012 -0.00231 -0.00032
Hg6 -0.00389 0.00348 -0.00024
Hg7 0.00126 -0.00054 -0.00074
Hg8 -0.00184 -0.00256 0.00050
Tl1 -0.00353 0.00088 0.00227
Tl2 0.00643 0.00367 0.00031
Tl3 -0.00516 0.00022 0.00951
Tl4 0.00020 0.00138 0.00083
Tl5 0.00060 0.00086 -0.00008
Tl6 -0.00108 0.00094 -0.00105
Tl7 -0.00272 -0.00219 -0.00445

Na7 moved by -0.00189 -0.01488 0.00001
O1 0.00007 0.00053 -0.00019
O2 -0.00156 -0.00725 0.00138
O3 -0.00077 -0.00073 0.00083
O4 0.00738 -0.01109 -0.00010
O5 -0.00133 -0.00160 -0.00133
O6 0.00021 0.00176 -0.00093
O7 -0.00047 -0.00217 -0.00009
O8 0.00192 0.00098 -0.00066
O9 -0.00022 -0.00007 0.00016
O10 -0.00012 0.00115 0.00108
O11 -0.00003 0.00011 -0.00090
O12 -0.00131 0.00011 0.00149
O13 0.00162 0.00004 -0.00023
O14 -0.00531 -0.02370 -0.00744
O15 0.00036 -0.00036 0.00023
O16 -0.00055 -0.00670 0.00062
O17 -0.00049 0.00044 -0.00024
O18 -0.00064 0.00038 0.00043
Na1 0.00043 -0.00014 0.00001
Na2 0.00048 0.00019 0.00085
Na3 -0.00068 -0.00039 -0.00212
Na4 0.00010 0.00005 0.00021
Na5 -0.00115 -0.00005 -0.00336
Na6 -0.00070 -0.00065 -0.00028
Na7 0.00346 0.06192 0.00959
K1 -0.00003 -0.00117 0.00321
K2 -0.00028 -0.00053 0.00021
K3 0.00041 -0.00858 0.00223
K4 0.00029 -0.00041 0.00153
K5 -0.00038 0.00097 0.00050
K6 0.00025 0.00021 0.00073
K7 0.00013 0.00001 -0.00128
Ag1 -0.00035 -0.00067 -0.00039
Ag2 0.00075 0.00164 -0.00439
Ag3 -0.00546 0.00065 -0.00426
Ag4 -0.00104 -0.00257 0.00328
Ag5 -0.00119 0.00066 -0.00053
Ag6 0.00278 0.00086 -0.00157
Ag7 0.00147 0.00152 0.00264
Hg1 0.00019 0.00000 -0.00093
Hg2 0.00078 -0.00048 0.00025
Hg3 0.00101 -0.00275 -0.00110
Hg4 0.00116 -0.00095 0.00010
Hg5 0.00028 -0.00194 0.00054
Hg6 0.00414 -0.00411 0.00139
Hg7 -0.00082 0.00035 0.00081
Hg8 0.00075 0.00559 -0.00064
Tl1 -0.00345 0.00050 0.00160
Tl2 -0.00641 -0.00143 -0.00058
Tl3 0.00250 0.00246 -0.00381
Tl4 0.00014 0.00148 0.00060
Tl5 -0.00004 -0.00044 0.00011
Tl6 -0.00087 -0.00086 -0.00074
Tl7 0.00261 -0.00279 0.00148

Na7 moved by 0.00200 0.00469 0.01411
O1 0.00005 0.00058 -0.00082
O2 -0.00097 0.00006 0.00555
O3 -0.00065 -0.00075 0.00010
O4 -0.00107 0.00302 0.00577
O5 -0.00074 -0.00126 -0.00346
O6 0.00068 0.00115 0.00043
O7 0.00015 -0.00257 -0.00213
O8 0.00006 -0.00023 0.00000
O9 0.00052 -0.00292 -0.00191
O10 -0.00061 0.00229 0.00087
O11 0.00012 -0.00048 -0.00073
O12 -0.00121 -0.00062 0.00171
O13 0.00152 -0.00039 -0.00110
O14 0.00441 0.01460 0.00715
O15 0.00040 -0.00105 0.00054
O16 0.00244 0.00075 0.00803
O17 -0.00049 0.00049 -0.00012
O18 -0.00148 -0.00084 0.00260
Na1 0.00036 -0.00005 -0.00001
Na2 0.00040 -0.00005 0.00071
Na3 0.00146 0.00261 0.00179
Na4 0.00006 0.00021 0.00021
Na5 -0.00127 0.00013 -0.00311
Na6 -0.00097 0.00095 0.00063
Na7 0.00104 -0.03080 -0.05117
K1 -0.00018 -0.00247 0.00248
K2 0.00005 -0.00045 0.00129
K3 -0.00078 0.00339 -0.00134
K4 0.00041 -0.00087 0.00172
K5 -0.00084 0.00177 0.00074
K6 0.00017 0.00009 0.00077
K7 0.00030 0.00041 -0.00125
Ag1 -0.00087 -0.00039 0.00003
Ag2 0.00078 0.00154 -0.00381
Ag3 0.00665 0.00421 0.00354
Ag4 0.00061 0.00086 0.00136
Ag5 -0.00112 -0.00010 -0.00089
Ag6 0.00244 0.00080 -0.00116
Ag7 0.00772 -0.00198 0.00468
Hg1 0.00033 -0.00005 -0.00091
Hg2 0.00089 0.00095 -0.00083
Hg3 0.00126 -0.00211 -0.00077
Hg4 0.00114 -0.00090 -0.00010
Hg5 0.00029 -0.00267 -0.00006
Hg6 -0.00106 0.00041 -0.00038
Hg7 0.00017 -0.00091 -0.00037
Hg8 -0.00786 0.00359 0.01103
Tl1 -0.00349 0.00093 0.00270
Tl2 0.00129 0.00269 -0.00356
Tl3 -0.01386 0.00814 0.01483
Tl4 0.00028 0.00162 0.00220
Tl5 0.00034 0.00025 0.00021
Tl6 -0.00099 0.00084 -0.00082
Tl7 0.00166 -0.00437 -0.00288

Na7 moved by -0.00200 -0.00469 -0.01411
O1 0.00023 0.00022 0.00070
O2 -0.00111 0.00072 -0.00701
O3 -0.00071 -0.00087 0.00106
O4 0.00247 -0.00342 -0.00361
O5 -0.00234 -0.00141 0.00071
O6 0.00082 0.00070 -0.00024
O7 -0.00078 -0.00065 0.00145
O8 0.00141 0.00035 -0.00122
O9 -0.00017 0.00083 -0.00029
O10 0.00023 0.00108 0.00174
O11 0.00005 -0.00028 -0.00091
O12 -0.00120 -0.00022 0.00086
O13 0.00171 0.00037 0.00043
O14 -0.00334 -0.01356 -0.00806
O15 0.00047 -0.00035 0.00077
O16 -0.00276 -0.00325 -0.00826
O17 -0.00038 0.00012 0.00013
O18 0.00010 -0.00069 -0.00060
Na1 0.00049 -0.00001 -0.00024
Na2 0.00090 0.00075 0.00040
Na3 -0.00085 -0.00106 -0.00168
Na4 0.00004 0.00033 0.00018
Na5 -0.00110 -0.00031 -0.00348
Na6 -0.00080 -0.00109 0.00006
Na7 0.00031 0.02935 0.05236
K1 0.00009 0.00216 -0.00250
K2 -0.00054 -0.00081 -0.00061
K3 -0.00016 -0.00069 0.00348
K4 -0.00006 0.00020 -0.00015
K5 -0.00032 0.00106 0.00084
K6 0.00027 0.00034 0.00044
K7 0.00012 0.00029 -0.00142
Ag1 -0.00008 -0.00113 -0.00093
Ag2 0.00071 0.00170 -0.00451
Ag3 -0.00583 -0.00162 -0.00382
Ag4 -0.00049 -0.00100 0.00287
Ag5 -0.00101 0.00009 0.00002
Ag6 0.00289 0.00042 -0.00159
Ag7 -0.00490 0.00245 0.00045
Hg1 -0.00002 0.00021 -0.00112
Hg2 0.00074 0.00055 -0.00013
Hg3 0.00109 -0.00285 -0.00117
Hg4 0.00116 -0.00087 0.00011
Hg5 0.00011 -0.00157 0.00029
Hg6 0.00141 -0.00115 0.00154
Hg7 0.00025 0.00072 0.00045
Hg8 0.00652 -0.00052 -0.01086
Tl1 -0.00349 0.00044 0.00117
Tl2 -0.00117 -0.00044 0.00329
Tl3 0.01146 -0.00566 -0.00941
Tl4 0.00006 0.00124 -0.00074
Tl5 0.00022 0.00018 -0.00018
Tl6 -0.00097 -0.00076 -0.00097
Tl7 -0.00179 -0.00065 -0.00009

K1 moved by 0.01500 0.00000 -0.00001
O1 0.00127 0.00025 0.00431
O2 -0.00099 0.00062 -0.00084
O3 -0.00093 -0.00020 0.00146
O4 0.00080 -0.00010 0.00056
O5 -0.00176 -0.00124 -0.00170
O6 0.00091 0.00092 0.00041
O7 -0.00067 -0.00209 -0.00089
O8 0.00083 0.00038 -0.00042
O9 0.00046 -0.00122 -0.00091
O10 -0.00531 0.00087 0.00127
O11 -0.00077 0.00036 -0.00034
O12 -0.00145 -0.00031 0.00145
O13 0.00207 -0.00015 -0.00049
O14 0.00111 -0.00001 -0.00066
O15 0.00027 -0.00217 0.00063
O16 0.00363 0.00615 -0.00157
O17 -0.00152 0.00050 -0.00010
O18 -0.00078 -0.00052 0.00084
Na1 0.00082 -0.00011 -0.00003
Na2 0.00076 0.00009 0.00076
Na3 0.00012 0.00110 -0.00005
Na4 0.00035 0.00027 0.00007
Na5 -0.00067 0.00007 -0.00299
Na6 -0.00106 -0.00004 0.00037
Na7 -0.00015 -0.00037 -0.00011
K1 -0.02371 -0.00963 -0.00138
K2 -0.00019 0.00343 0.00361
K3 -0.00057 0.00135 0.00113
K4 -0.00020 -0.00033 0.00078
K5 -0.00035 0.00121 0.00075
K6 0.00359 0.00210 -0.00409
K7 -0.00005 -0.00115 -0.00138
Ag1 0.00044 0.00025 -0.00077
Ag2 0.00096 0.00147 -0.00427
Ag3 0.00038 0.00126 -0.00003
Ag4 0.00084 0.00291 0.00657
Ag5 -0.00046 -0.00006 -0.00022
Ag6 0.00280 0.00054 -0.00138
Ag7 0.00762 0.00434 -0.00115
Hg1 0.00224 -0.00138 0.00214
Hg2 0.00077 0.00051 -0.00036
Hg3 0.00114 -0.00253 -0.00128
Hg4 0.00157 -0.00073 0.00012
Hg5 0.00268 -0.00468 -0.00090
Hg6 0.00340 -0.00247 -0.00592
Hg7 0.00497 -0.00110 0.00281
Hg8 -0.00056 0.00163 0.00012
Tl1 -0.00405 0.00121 0.00177
Tl2 0.00012 0.00160 -0.00079
Tl3 -0.00143 -0.00430 0.00407
Tl4 0.00017 0.00144 0.00095
Tl5 -0.00014 0.00018 -0.00010
Tl6 0.00055 0.00245 -0.00066
Tl7 0.00012 -0.00252 -0.00119

K1 moved by -0.01500 0.00000 0.00001
O1 -0.00091 0.00052 -0.00430
O2 -0.00094 0.00026 -0.00075
O3 -0.00043 -0.00141 -0.00028
O4 0.00064 -0.00035 0.00160
O5 -0.00132 -0.00144 -0.00104
O6 0.00060 0.00094 -0.00022
O7 0.00003 -0.00112 0.00021
O8 0.00064 -0.00026 -0.00079
O9 -0.00011 -0.00090 -0.00130
O10 0.00496 0.00252 0.00136
O11 0.00095 -0.00114 -0.00131
O12 -0.00097 -0.00052 0.00113
O13 0.00117 0.00013 -0.00018
O14 -0.00023 0.00027 -0.00028
O15 0.00062 0.00075 0.00068
O16 -0.00348 -0.00840 0.00278
O17 0.00064 0.00010 0.00012
O18 -0.00060 -0.00103 0.00115
Na1 0.00003 0.00005 -0.00021
Na2 0.00054 0.00061 0.00035
Na3 0.00051 0.00048 0.00020
Na4 -0.00025 0.00027 0.00031
Na5 -0.00169 -0.00025 -0.00361
Na6 -0.00071 -0.00011 0.00032
Na7 0.00131 -0.00052 0.00002
K1 0.02340 0.00936 0.00087
K2 -0.00025 -0.00470 -0.00293
K3 -0.00038 0.00130 0.00098
K4 0.00055 -0.00033 0.00080
K5 -0.00081 0.00163 0.00083
K6 -0.00313 -0.00163 0.00520
K7 0.00049 0.00184 -0.00130
Ag1 -0.00140 -0.00179 -0.00012
Ag2 0.00053 0.00176 -0.00405
Ag3 0.00029 0.00125 -0.00029
Ag4 -0.00074 -0.00302 -0.00232
Ag5 -0.00167 0.00004 -0.00064
Ag6 0.00253 0.00069 -0.00137
Ag7 -0.00485 -0.00403 0.00641
Hg1 -0.00190 0.00155 -0.00422
Hg2 0.00085 0.00099 -0.00060
Hg3 0.00121 -0.00243 -0.00066
Hg4 0.00074 -0.00104 -0.00010
Hg5 -0.00235 0.00048 0.00113
Hg6 -0.00312 0.00181 0.00724
Hg7 -0.00434 0.00088 -0.00261
Hg8 -0.00057 0.00145 -0.00017
Tl1 -0.00293 0.00017 0.00210
Tl2 -0.00004 0.00062 0.00051
Tl3 -0.00124 0.00684 0.00159
Tl4 0.00017 0.00142 0.00049
Tl5 0.00070 0.00025 0.00013
Tl6 -0.00251 -0.00231 -0.00112
Tl7 -0.00025 -0.00248 -0.00175

K1 moved by 0.00189 0.01488 -0.00001
O1 0.00090 0.00280 -0.00110
O2 -0.00106 0.00020 -0.00048
O3 -0.00095 0.00006 0.00030
O4 0.00145 -0.00065 0.00324
O5 -0.00164 -0.00212 -0.00171
O6 0.00062 0.00062 0.00086
O7 -0.00081 -0.00205 -0.00110
O8 0.00071 -0.00037 -0.00111
O9 -0.00041 -0.00526 -0.00093
O10 -0.00213 0.00341 0.00085
O11 -0.00041 0.00026 -0.00085
O12 -0.00118 -0.00017 0.00167
O13 0.00206 -0.00174 -0.00013
O14 0.00050 0.00142 -0.00022
O15 -0.00070 -0.00420 0.00100
O16 0.00844 0.02587 -0.00794
O17 -0.00006 0.00014 -0.00003
O18 -0.00066 -0.00097 0.00115
Na1 0.00058 0.00038 -0.00024
Na2 0.00060 0.00061 0.00032
Na3 0.00065 0.00209 -0.00016
Na4 0.00010 0.00016 -0.00011
Na5 -0.00113 -0.00058 -0.00310
Na6 -0.00097 -0.00021 0.00059
Na7 0.00068 0.00054 -0.00283
K1 -0.01221 -0.05548 0.00657
K2 0.00374 0.00419 0.00659
K3 -0.00041 0.00176 0.00093
K4 0.00008 0.00050 -0.00029
K5 -0.00074 0.00201 0.00074
K6 0.00345 -0.00077 -0.00270
K7 -0.00160 0.00418 -0.00104
Ag1 -0.00079 -0.00057 -0.00002
Ag2 0.00087 0.00143 -0.00361
Ag3 0.00032 0.00110 -0.00015
Ag4 0.00280 0.00231 0.00867
Ag5 -0.00117 -0.00018 -0.00043
Ag6 0.00255 0.00056 -0.00120
Ag7 0.00774 0.00093 0.00006
Hg1 -0.00227 0.00008 -0.00167
Hg2 0.00082 0.00085 -0.00034
Hg3 0.00141 -0.00243 -0.00088
Hg4 0.00137 -0.00083 0.00025
Hg5 0.00023 -0.00396 0.00004
Hg6 -0.00152 0.00006 0.00240
Hg7 -0.00012 -0.00095 -0.00063
Hg8 -0.00062 0.00176 0.00005
Tl1 -0.00386 0.00264 0.00175
Tl2 0.00035 0.00211 -0.00061
Tl3 -0.00777 0.01355 0.00000
Tl4 0.00024 0.00190 0.00098
Tl5 0.00077 -0.00021 -0.00064
Tl6 0.00126 0.00526 -0.00025
Tl7 -0.00012 -0.00204 -0.00252

K1 moved by -0.00189 -0.01488 0.00001
O1 -0.00064 -0.00205 0.00100
O2 -0.00086 0.00068 -0.00112
O3 -0.00040 -0.00170 0.00087
O4 -0.00002 0.00020 -0.00112
O5 -0.00143 -0.00055 -0.00102
O6 0.00088 0.00125 -0.00068
O7 0.00018 -0.00116 0.00044
O8 0.00076 0.00049 -0.00011
O9 0.00079 0.00318 -0.00128
O10 0.00174 -0.00007 0.00178
O11 0.00059 -0.00101 -0.00079
O12 -0.00124 -0.00066 0.00090
O13 0.00117 0.00173 -0.00053
O14 0.00038 -0.00117 -0.00071
O15 0.00155 0.00277 0.00031
O16 -0.00902 -0.03016 0.00992
O17 -0.00083 0.00047 0.00005
O18 -0.00072 -0.00057 0.00084
Na1 0.00028 -0.00045 -0.00001
Na2 0.00070 0.00009 0.00079
Na3 -0.00003 -0.00054 0.00031
Na4 -0.00001 0.00037 0.00050
Na5 -0.00124 0.00041 -0.00350
Na6 -0.00080 0.00006 0.00009
Na7 0.00048 -0.00144 0.00279
K1 0.01259 0.05753 -0.00759
K2 -0.00429 -0.00549 -0.00601
K3 -0.00054 0.00090 0.00118
K4 0.00027 -0.00116 0.00185
K5 -0.00042 0.00083 0.00085
K6 -0.00302 0.00115 0.00391
K7 0.00200 -0.00345 -0.00164
Ag1 -0.00016 -0.00095 -0.00088
Ag2 0.00062 0.00181 -0.00472
Ag3 0.00035 0.00141 -0.00016
Ag4 -0.00260 -0.00242 -0.00431
Ag5 -0.00098 0.00017 -0.00044
Ag6 0.00278 0.00066 -0.00156
Ag7 -0.00493 -0.00048 0.00513
Hg1 0.00265 0.00005 -0.00035
Hg2 0.00080 0.00064 -0.00062
Hg3 0.00093 -0.00253 -0.00105
Hg4 0.00095 -0.00094 -0.00023
Hg5 0.00018 -0.00029 0.00018
Hg6 0.00187 -0.00081 -0.00126
Hg7 0.00052 0.00079 0.00068
Hg8 -0.00051 0.00131 -0.00011
Tl1 -0.00312 -0.00126 0.00213
Tl2 -0.00027 0.00011 0.00032
Tl3 0.00529 -0.01125 0.00574
Tl4 0.00009 0.00096 0.00045
Tl5 -0.00022 0.00064 0.00069
Tl6 -0.00312 -0.00506 -0.00148
Tl7 0.00000 -0.00297 -0.00041

K1 moved by 0.00200 0.00469 0.01411
O1 0.00326 -0.00329 0.02468
O2 -0.00106 0.00079 -0.00139
O3 -0.00011 -0.00226 -0.00089
O4 0.00056 0.00016 0.00197
O5 -0.00177 -0.00090 -0.00199
O6 0.00116 0.00183 -0.00086
O7 -0.00086 -0.00243 -0.00138
O8 0.00078 0.00029 -0.00068
O9 0.00012 -0.00158 -0.00071
O10 -0.00352 0.00151 0.00399
O11 -0.00029 -0.00011 -0.00033
O12 -0.00122 -0.00089 0.00009
O13 0.00166 -0.00048 -0.00005
O14 -0.00060 -0.00060 -0.00383
O15 0.00067 -0.00006 0.00198
O16 0.00118 0.00313 0.00265
O17 -0.00260 0.00085 -0.00013
O18 -0.00040 -0.00043 0.00041
Na1 0.00054 -0.00049 -0.00042
Na2 0.00084 -0.00023 0.00121
Na3 0.00033 0.00099 -0.00033
Na4 0.00008 0.00035 0.00090
Na5 -0.00076 0.00048 -0.00293
Na6 -0.00086 0.00019 0.00114
Na7 0.00034 -0.00319 0.00261
K1 -0.00713 -0.01247 -0.05401
K2 0.00426 0.00722 0.00474
K3 -0.00043 0.00136 0.00128
K4 0.00003 -0.00117 0.00132
K5 -0.00060 0.00150 0.00069
K6 -0.00358 -0.00195 0.00222
K7 -0.00020 0.00097 -0.00236
Ag1 -0.00022 -0.00047 -0.00074
Ag2 0.00056 0.00178 -0.00450
Ag3 0.00112 0.00068 0.00043
Ag4 0.00572 0.00805 0.01172
Ag5 -0.00111 -0.00044 0.00010
Ag6 0.00272 0.00049 -0.00108
Ag7 -0.00003 -0.00066 0.00090
Hg1 0.00647 -0.00180 0.00265
Hg2 0.00067 0.00088 -0.00009
Hg3 0.00115 -0.00165 -0.00037
Hg4 0.00168 -0.00061 0.00015
Hg5 0.00058 -0.00336 -0.00166
Hg6 -0.00712 0.00311 0.00836
Hg7 0.00362 -0.00123 0.00113
Hg8 -0.00086 0.00169 0.00057
Tl1 -0.00366 0.00095 0.00179
Tl2 -0.00002 0.00087 0.00022
Tl3 -0.00104 0.00115 0.00063
Tl4 0.00039 0.00158 0.00091
Tl5 -0.00016 0.00068 0.00274
Tl6 0.00009 0.00229 -0.00220
Tl7 -0.00033 -0.00306 -0.00128

K1 moved by -0.00200 -0.00469 -0.01411
O1 -0.00322 0.00452 -0.02652
O2 -0.00087 0.00008 -0.00020
O3 -0.00126 0.00065 0.00207
O4 0.00088 -0.00061 0.00019
O5 -0.00131 -0.00179 -0.00075
O6 0.00034 0.00002 0.00106
O7 0.00023 -0.00077 0.00072
O8 0.00069 -0.00016 -0.00053
O9 0.00024 -0.00053 -0.00150
O10 0.00315 0.00186 -0.00141
O11 0.00046 -0.00065 -0.00132
O12 -0.00119 0.00005 0.00249
O13 0.00157 0.00046 -0.00063
O14 0.00145 0.00083 0.00285
O15 0.00020 -0.00135 -0.00067
O16 -0.00114 -0.00535 -0.00143
O17 0.00176 -0.00025 0.00016
O18 -0.00098 -0.00112 0.00158
Na1 0.00031 0.00043 0.00018
Na2 0.00047 0.00094 -0.00011
Na3 0.00030 0.00059 0.00048
Na4 0.00002 0.00019 -0.00052
Na5 -0.00161 -0.00067 -0.00366
Na6 -0.00092 -0.00035 -0.00046
Na7 0.00081 0.00225 -0.00267
K1 0.00730 0.01129 0.05539
K2 -0.00484 -0.00864 -0.00410
K3 -0.00052 0.00130 0.00083
K4 0.00032 0.00053 0.00024
K5 -0.00056 0.00135 0.00089
K6 0.00406 0.00240 -0.00100
K7 0.00063 -0.00027 -0.00032
Ag1 -0.00074 -0.00105 -0.00015
Ag2 0.00093 0.00145 -0.00382
Ag3 -0.00044 0.00182 -0.00075
Ag4 -0.00534 -0.00787 -0.00716
Ag5 -0.00103 0.00042 -0.00097
Ag6 0.00260 0.00074 -0.00168
Ag7 0.00300 0.00111 0.00423
Hg1 -0.00623 0.00200 -0.00479
Hg2 0.00096 0.00062 -0.00088
Hg3 0.00120 -0.00332 -0.00157
Hg4 0.00064 -0.00116 -0.00013
Hg5 -0.00017 -0.00089 0.00189
Hg6 0.00719 -0.00374 -0.00697
Hg7 -0.00311 0.00102 -0.00105
Hg8 -0.00027 0.00138 -0.00063
Tl1 -0.00331 0.00043 0.00209
Tl2 0.00011 0.00136 -0.00052
Tl3 -0.00166 0.00154 0.00501
Tl4 -0.00005 0.00128 0.00054
Tl5 0.00073 -0.00025 -0.00275
Tl6 -0.00203 -0.00216 0.00041
Tl7 0.00021 -0.00194 -0.00167

K2 moved by 0.01500 0.00000 -0.00001
O1 0.00300 -0.00064 0.00092
O2 -0.00104 -0.00052 -0.00157
O3 -0.00231 -0.00122 0.00167
O4 0.00054 -0.00005 -0.00070
O5 -0.00256 -0.00220 -0.00271
O6 0.00022 -0.00013 0.00015
O7 0.00266 -0.00114 0.00289
O8 0.00090 0.00012 -0.00056
O9 0.00003 -0.00033 -0.00138
O10 0.00544 -0.00232 0.00029
O11 -0.00071 0.00069 -0.00012
O12 -0.00165 -0.00017 0.00043
O13 0.00433 -0.00023 -0.00022
O14 0.00094 0.00023 -0.00065
O15 0.00053 0.00014 0.00030
O16 0.00212 -0.00097 0.00143
O17 -0.00013 0.00065 -0.00031
O18 -0.00118 -0.00068 0.00104
Na1 0.00082 -0.00013 -0.00001
Na2 0.00084 0.00033 0.00066
Na3 -0.00150 0.00063 0.00022
Na4 0.00039 0.00031 0.00024
Na5 0.00521 -0.00324 0.00037
Na6 -0.00211 -0.00014 0.00159
Na7 0.00034 -0.00038 0.00029
K1 -0.00004 0.00388 0.00348
K2 -0.04482 0.00401 -0.00716
K3 -0.00066 0.00138 0.00109
K4 -0.00019 -0.00022 0.00075
K5 -0.00031 0.00126 0.00062
K6 0.00103 0.00076 0.00061
K7 -0.00007 0.00051 -0.00145
Ag1 0.00183 -0.00006 -0.00143
Ag2 0.00878 0.00037 -0.00499
Ag3 0.00028 0.00142 -0.00024
Ag4 0.00000 -0.00013 0.00208
Ag5 -0.00086 -0.00013 -0.00053
Ag6 0.00325 0.00031 -0.00140
Ag7 0.00063 0.00006 -0.00033
Hg1 -0.00233 -0.00225 -0.00012
Hg2 0.00069 0.00064 -0.00038
Hg3 0.00197 -0.00292 -0.00136
Hg4 0.00115 -0.00085 -0.00010
Hg5 0.00126 -0.00380 -0.00084
Hg6 0.00018 -0.00028 0.00071
Hg7 0.00017 0.00002 -0.00021
Hg8 0.00029 0.00292 0.00126
Tl1 -0.00082 -0.00902 0.00235
Tl2 0.00042 0.00134 0.00002
Tl3 0.00148 0.00035 0.00624
Tl4 0.01070 0.01302 0.00073
Tl5 0.00109 0.00170 -0.00160
Tl6 -0.00059 -0.00040 -0.00084
Tl7 0.00037 -0.00248 -0.00121

K2 moved by -0.01500 0.00000 0.00001
O1 -0.00270 0.00148 -0.00106
O2 -0.00088 0.00141 -0.00002
O3 0.00095 -0.00040 -0.00047
O4 0.00090 -0.00040 0.00281
O5 -0.00052 -0.00050 -0.00004
O6 0.00128 0.00198 0.00003
O7 -0.00349 -0.00224 -0.00383
O8 0.00058 0.00000 -0.00065
O9 0.00033 -0.00176 -0.00082
O10 -0.00620 0.00607 0.00257
O11 0.00089 -0.00146 -0.00152
O12 -0.00077 -0.00067 0.00215
O13 -0.00111 0.00020 -0.00045
O14 -0.00007 0.00002 -0.00029
O15 0.00034 -0.00157 0.00103
O16 -0.00211 -0.00130 -0.00018
O17 -0.00074 -0.00005 0.00033
O18 -0.00019 -0.00087 0.00095
Na1 0.00003 0.00006 -0.00023
Na2 0.00046 0.00037 0.00045
Na3 0.00212 0.00099 -0.00012
Na4 -0.00029 0.00023 0.00014
Na5 -0.00766 0.00314 -0.00704
Na6 0.00035 -0.00003 -0.00087
Na7 0.00081 -0.00051 -0.00036
K1 -0.00009 -0.00420 -0.00348
K2 0.04493 -0.00501 0.00789
K3 -0.00029 0.00128 0.00103
K4 0.00054 -0.00043 0.00082
K5 -0.00086 0.00158 0.00096
K6 -0.00058 -0.00032 0.00060
K7 0.00050 0.00019 -0.00123
Ag1 -0.00284 -0.00145 0.00055
Ag2 -0.00698 0.00280 -0.00339
Ag3 0.00039 0.00109 -0.00008
Ag4 0.00014 0.00000 0.00213
Ag5 -0.00128 0.00011 -0.00034
Ag6 0.00207 0.00092 -0.00134
Ag7 0.00231 0.00038 0.00550
Hg1 0.00270 0.00238 -0.00191
Hg2 0.00094 0.00086 -0.00058
Hg3 0.00039 -0.00206 -0.00059
Hg4 0.00116 -0.00092 0.00012
Hg5 -0.00089 -0.00045 0.00107
Hg6 0.00015 -0.00043 0.00045
Hg7 0.00026 -0.00018 0.00029
Hg8 -0.00144 0.00016 -0.00132
Tl1 -0.00614 0.01023 0.00151
Tl2 -0.00034 0.00089 -0.00031
Tl3 -0.00411 0.00223 -0.00049
Tl4 -0.01059 -0.01048 0.00073
Tl5 -0.00053 -0.00125 0.00160
Tl6 -0.00137 0.00048 -0.00096
Tl7 -0.00049 -0.00253 -0.00172

K2 moved by 0.00189 0.01488 -0.00001
O1 0.00062 0.00078 0.00268
O2 -0.00113 -0.00064 -0.00140
O3 -0.00136 0.00086 0.00069
O4 0.00073 -0.00017 0.00115
O5 -0.00182 -0.00307 -0.00256
O6 0.00005 -0.00089 0.00070
O7 0.00000 0.00114 0.00132
O8 0.00054 -0.00031 0.00011
O9 0.00106 -0.00150 0.00002
O10 -0.00157 0.00642 0.00127
O11 0.00033 -0.00140 -0.00107
O12 -0.00086 -0.00011 0.00202
O13 0.00042 -0.00399 -0.00007
O14 0.00045 0.00059 -0.00112
O15 0.00057 -0.00310 0.00112
O16 -0.00039 0.00277 0.00014
O17 0.00189 -0.00042 0.00022
O18 -0.00074 -0.00115 0.00131
Na1 0.00019 0.00101 0.00004
Na2 0.00050 0.00125 -0.00001
Na3 -0.00002 0.00393 -0.00575
Na4 -0.00009 0.00022 -0.00026
Na5 -0.00372 -0.00168 -0.00447
Na6 -0.00102 -0.00178 0.00055
Na7 0.00054 -0.00053 0.00022
K1 0.00403 0.00470 0.00685
K2 -0.00128 -0.04074 -0.00152
K3 -0.00054 0.00151 0.00072
K4 0.00030 0.00098 0.00097
K5 -0.00055 0.00152 0.00054
K6 0.00079 0.00082 0.00055
K7 0.00049 0.00140 -0.00141
Ag1 -0.00078 -0.00232 -0.00071
Ag2 0.00035 -0.00004 -0.00381
Ag3 0.00053 0.00131 -0.00001
Ag4 0.00000 -0.00032 0.00199
Ag5 -0.00111 -0.00007 -0.00036
Ag6 0.00259 0.00061 -0.00080
Ag7 0.00143 -0.00059 0.00423
Hg1 -0.00622 0.00842 -0.00430
Hg2 0.00096 0.00131 -0.00095
Hg3 0.00164 -0.00324 -0.00096
Hg4 0.00107 -0.00083 0.00005
Hg5 -0.00053 -0.00036 0.00155
Hg6 0.00023 -0.00040 0.00049
Hg7 0.00019 -0.00017 -0.00003
Hg8 0.00013 0.00327 0.00182
Tl1 -0.01396 0.01320 0.00131
Tl2 0.00037 0.00101 -0.00002
Tl3 -0.00179 0.00026 0.00212
Tl4 0.01520 0.01017 0.00109
Tl5 0.00252 0.00097 -0.00301
Tl6 -0.00140 0.00112 -0.00143
Tl7 0.00019 -0.00173 -0.00180

K2 moved by -0.00189 -0.01488 0.00001
O1 -0.00022 0.00038 -0.00285
O2 -0.00079 0.00151 -0.00019
O3 0.00000 -0.00248 0.00048
O4 0.00071 -0.00028 0.00100
O5 -0.00126 0.00038 -0.00018
O6 0.00145 0.00274 -0.00052
O7 -0.00075 -0.00441 -0.00209
O8 0.00094 0.00044 -0.00133
O9 -0.00071 -0.00060 -0.00223
O10 0.00103 -0.00293 0.00144
O11 -0.00016 0.00064 -0.00057
O12 -0.00156 -0.00072 0.00055
O13 0.00279 0.00369 -0.00057
O14 0.00042 -0.00034 0.00018
O15 0.00031 0.00167 0.00020
O16 0.00041 -0.00502 0.00107
O17 -0.00273 0.00102 -0.00021
O18 -0.00064 -0.00040 0.00068
Na1 0.00066 -0.00108 -0.00028
Na2 0.00080 -0.00054 0.00111
Na3 0.00065 -0.00235 0.00596
Na4 0.00019 0.00031 0.00064
Na5 0.00138 0.00147 -0.00211
Na6 -0.00075 0.00162 0.00017
Na7 0.00062 -0.00036 -0.00030
K1 -0.00405 -0.00498 -0.00673
K2 0.00108 0.03943 0.00220
K3 -0.00041 0.00115 0.00140
K4 0.00005 -0.00164 0.00060
K5 -0.00061 0.00132 0.00103
K6 -0.00034 -0.00039 0.00065
K7 -0.00007 -0.00071 -0.00126
Ag1 -0.00018 0.00081 -0.00019
Ag2 0.00110 0.00328 -0.00450
Ag3 0.00014 0.00120 -0.00030
Ag4 0.00014 0.00018 0.00221
Ag5 -0.00103 0.00006 -0.00051
Ag6 0.00273 0.00062 -0.00195
Ag7 0.00151 0.00102 0.00090
Hg1 0.00642 -0.00801 0.00217
Hg2 0.00066 0.00019 -0.00001
Hg3 0.00072 -0.00173 -0.00097
Hg4 0.00124 -0.00094 -0.00004
Hg5 0.00091 -0.00390 -0.00131
Hg6 0.00010 -0.00031 0.00067
Hg7 0.00024 -0.00001 0.00010
Hg8 -0.00127 -0.00019 -0.00190
Tl1 0.00724 -0.01209 0.00256
Tl2 -0.00028 0.00122 -0.00027
Tl3 -0.00088 0.00236 0.00351
Tl4 -0.01519 -0.00746 0.00035
Tl5 -0.00192 -0.00053 0.00300
Tl6 -0.00056 -0.00104 -0.00036
Tl7 -0.00032 -0.00327 -0.00114

K2 moved by 0.00200 0.00469 0.01411
O1 0.00057 0.00044 0.00290
O2 -0.00142 -0.00079 -0.00222
O3 -0.00052 -0.00090 0.00087
O4 0.00025 0.00019 -0.00117
O5 -0.00189 -0.00162 -0.00091
O6 0.00173 0.00284 -0.00016
O7 -0.00060 -0.00163 0.00485
O8 0.00100 0.00048 -0.00101
O9 -0.00010 0.00009 -0.00007
O10 -0.00186 0.00468 0.00386
O11 0.00019 -0.00110 -0.00123
O12 -0.00186 0.00023 -0.00046
O13 0.00169 -0.00090 0.00303
O14 0.00060 0.00014 -0.00218
O15 0.00047 -0.00146 0.00099
O16 -0.00006 -0.00031 0.00895
O17 -0.00018 0.00015 0.00038
O18 -0.00049 -0.00044 0.00061
Na1 0.00045 0.00027 -0.00025
Na2 0.00078 0.00059 0.00056
Na3 -0.00007 -0.00365 0.00256
Na4 -0.00001 0.00015 0.00021
Na5 0.00263 -0.00262 -0.00354
Na6 0.00045 -0.00086 0.00765
Na7 0.00061 -0.00035 0.00098
K1 0.00435 0.00740 0.00461
K2 -0.01175 -0.01373 -0.03642
K3 -0.00050 0.00108 0.00151
K4 0.00004 0.00015 0.00075
K5 -0.00043 0.00125 0.00081
K6 0.00042 0.00042 0.00013
K7 0.00017 0.00064 -0.00153
Ag1 -0.00087 -0.00198 -0.00062
Ag2 -0.00005 0.00156 -0.00500
Ag3 0.00055 0.00133 -0.00002
Ag4 -0.00012 -0.00019 0.00237
Ag5 -0.00116 0.00000 0.00006
Ag6 0.00282 0.00052 -0.00116
Ag7 -0.00190 0.00196 0.00773
Hg1 -0.00044 0.00026 -0.00242
Hg2 0.00061 0.00033 0.00003
Hg3 0.00185 -0.00248 -0.00048
Hg4 0.00120 -0.00080 0.00020
Hg5 -0.00042 -0.00029 0.00099
Hg6 0.00034 -0.00037 0.00081
Hg7 -0.00004 0.00020 0.00023
Hg8 0.00069 0.00457 0.00240
Tl1 -0.00638 0.00397 -0.00094
Tl2 0.00014 0.00031 0.00097
Tl3 0.00382 -0.00121 0.00537
Tl4 0.00675 0.00600 -0.00353
Tl5 -0.00073 -0.00156 -0.00031
Tl6 -0.00122 -0.00014 -0.00129
Tl7 -0.00016 -0.00281 -0.00046

K2 moved by -0.00200 -0.00469 -0.01411
O1 -0.00028 0.00040 -0.00303
O2 -0.00051 0.00168 0.00063
O3 -0.00083 -0.00072 0.00028
O4 0.00120 -0.00065 0.00330
O5 -0.00119 -0.00106 -0.00184
O6 -0.00023 -0.00099 0.00035
O7 -0.00046 -0.00188 -0.00600
O8 0.00047 -0.00036 -0.00020
O9 0.00045 -0.00218 -0.00213
O10 0.00134 -0.00120 -0.00115
O11 -0.00003 0.00034 -0.00040
O12 -0.00054 -0.00108 0.00303
O13 0.00153 0.00087 -0.00372
O14 0.00026 0.00011 0.00125
O15 0.00040 0.00003 0.00034
O16 0.00029 -0.00200 -0.00679
O17 -0.00070 0.00045 -0.00037
O18 -0.00089 -0.00110 0.00137
Na1 0.00040 -0.00033 0.00000
Na2 0.00053 0.00010 0.00056
Na3 0.00069 0.00520 -0.00243
Na4 0.00011 0.00039 0.00018
Na5 -0.00499 0.00246 -0.00302
Na6 -0.00225 0.00072 -0.00709
Na7 0.00055 -0.00055 -0.00104
K1 -0.00436 -0.00758 -0.00458
K2 0.01162 0.01247 0.03636
K3 -0.00045 0.00158 0.00061
K4 0.00031 -0.00081 0.00082
K5 -0.00073 0.00159 0.00077
K6 0.00002 0.00000 0.00106
K7 0.00025 0.00005 -0.00115
Ag1 -0.00008 0.00046 -0.00029
Ag2 0.00150 0.00168 -0.00331
Ag3 0.00012 0.00118 -0.00029
Ag4 0.00026 0.00006 0.00183
Ag5 -0.00099 -0.00002 -0.00092
Ag6 0.00250 0.00070 -0.00159
Ag7 0.00473 -0.00148 -0.00246
Hg1 0.00080 -0.00016 0.00040
Hg2 0.00101 0.00118 -0.00099
Hg3 0.00050 -0.00248 -0.00145
Hg4 0.00111 -0.00097 -0.00018
Hg5 0.00081 -0.00396 -0.00077
Hg6 -0.00001 -0.00034 0.00035
Hg7 0.00047 -0.00037 -0.00016
Hg8 -0.00187 -0.00151 -0.00248
Tl1 -0.00063 -0.00252 0.00484
Tl2 -0.00006 0.00191 -0.00126
Tl3 -0.00641 0.00378 0.00032
Tl4 -0.00639 -0.00311 0.00504
Tl5 0.00130 0.00200 0.00035
Tl6 -0.00073 0.00022 -0.00050
Tl7 0.00003 -0.00220 -0.00247

K3 moved by 0.01500 0.00000 -0.00001
O1 0.00060 0.00028 -0.00053
O2 -0.00022 0.00203 -0.00070
O3 -0.00063 -0.00075 0.00101
O4 0.01053 0.00860 -0.00087
O5 -0.00220 -0.00126 -0.00104
O6 0.00612 0.00133 0.00343
O7 -0.00068 -0.00113 0.00025
O8 0.00418 0.00103 0.00290
O9 0.00298 -0.00084 -0.00013
O10 -0.00043 0.00179 0.00125
O11 0.00017 -0.00007 -0.00056
O12 -0.00247 -0.00192 0.00249
O13 0.00197 -0.00001 -0.00071
O14 0.00075 -0.00002 -0.00052
O15 0.00044 -0.00042 0.00057
O16 0.00134 -0.00045 -0.00002
O17 -0.00060 0.00034 0.00026
O18 -0.00478 -0.00036 0.00171
Na1 0.00057 -0.00007 -0.00012
Na2 0.00186 -0.00005 -0.00042
Na3 0.00081 -0.00057 0.00480
Na4 0.00135 -0.00021 0.00064
Na5 -0.00102 -0.00011 -0.00355
Na6 -0.00121 0.00009 0.00025
Na7 -0.00135 -0.00111 0.00012
K1 -0.00014 -0.00008 0.00003
K2 -0.00043 -0.00067 0.00036
K3 -0.05073 -0.01427 -0.00838
K4 -0.00060 -0.00020 0.00070
K5 0.00505 0.00078 -0.00241
K6 0.00034 0.00018 0.00079
K7 0.00066 0.00069 -0.00065
Ag1 -0.00015 -0.00090 -0.00022
Ag2 0.00084 0.00161 -0.00445
Ag3 0.00038 0.00179 -0.00008
Ag4 -0.00008 0.00006 0.00201
Ag5 -0.00070 -0.00033 -0.00066
Ag6 0.00303 0.00071 -0.00115
Ag7 0.00133 0.00009 0.00280
Hg1 -0.00012 0.00014 -0.00123
Hg2 0.00912 0.00673 -0.00407
Hg3 0.00162 -0.00228 -0.00095
Hg4 0.00157 -0.00123 0.00001
Hg5 0.00027 -0.00231 0.00000
Hg6 0.00025 -0.00012 0.00088
Hg7 0.00037 0.00036 -0.00015
Hg8 0.00023 0.00012 -0.00118
Tl1 -0.00394 0.00060 0.00167
Tl2 0.00936 -0.00421 0.00004
Tl3 -0.00237 0.00360 -0.00118
Tl4 0.00030 0.00149 0.00042
Tl5 -0.00179 -0.00292 0.00231
Tl6 -0.00191 -0.00125 -0.00186
Tl7 0.01017 0.00567 0.00609

K3 moved by -0.01500 0.00000 0.00001
O1 -0.00032 0.00052 0.00042
O2 -0.00179 -0.00106 -0.00084
O3 -0.00071 -0.00089 0.00016
O4 -0.00869 -0.00843 0.00284
O5 -0.00088 -0.00142 -0.00170
O6 -0.00442 0.00052 -0.00292
O7 0.00005 -0.00208 -0.00092
O8 -0.00329 -0.00099 -0.00442
O9 -0.00260 -0.00125 -0.00214
O10 0.00005 0.00158 0.00137
O11 0.00000 -0.00069 -0.00108
O12 0.00007 0.00111 0.00006
O13 0.00126 0.00000 0.00004
O14 0.00012 0.00026 -0.00042
O15 0.00043 -0.00098 0.00074
O16 -0.00134 -0.00182 0.00123
O17 -0.00026 0.00026 -0.00025
O18 0.00340 -0.00122 0.00026
Na1 0.00028 0.00001 -0.00012
Na2 -0.00056 0.00076 0.00155
Na3 -0.00015 0.00216 -0.00467
Na4 -0.00126 0.00074 -0.00023
Na5 -0.00134 -0.00007 -0.00304
Na6 -0.00055 -0.00026 0.00044
Na7 0.00252 0.00016 -0.00019
K1 0.00005 -0.00025 -0.00004
K2 -0.00005 -0.00059 0.00033
K3 0.05007 0.01617 0.01058
K4 0.00096 -0.00046 0.00085
K5 -0.00615 0.00204 0.00392
K6 0.00010 0.00025 0.00041
K7 -0.00024 0.00000 -0.00203
Ag1 -0.00081 -0.00062 -0.00068
Ag2 0.00064 0.00162 -0.00387
Ag3 0.00030 0.00073 -0.00024
Ag4 0.00022 -0.00019 0.00219
Ag5 -0.00145 0.00032 -0.00021
Ag6 0.00230 0.00052 -0.00159
Ag7 0.00159 0.00035 0.00235
Hg1 0.00045 0.00001 -0.00079
Hg2 -0.00774 -0.00541 0.00314
Hg3 0.00073 -0.00269 -0.00098
Hg4 0.00076 -0.00057 0.00000
Hg5 0.00012 -0.00193 0.00023
Hg6 0.00008 -0.00059 0.00028
Hg7 0.00006 -0.00054 0.00022
Hg8 -0.00137 0.00296 0.00112
Tl1 -0.00303 0.00077 0.00222
Tl2 -0.00943 0.00658 -0.00036
Tl3 -0.00029 -0.00101 0.00683
Tl4 0.00005 0.00137 0.00102
Tl5 0.00233 0.00340 -0.00234
Tl6 -0.00006 0.00136 0.00011
Tl7 -0.01019 -0.01050 -0.00885

K3 moved by 0.00189 0.01488 -0.00001
O1 -0.00037 0.00103 0.00088
O2 0.00161 0.00236 -0.00061
O3 0.00083 -0.00172 0.00143
O4 0.01125 0.01445 -0.00233
O5 -0.00126 -0.00141 -0.00186
O6 0.00104 0.00445 -0.00077
O7 -0.00018 -0.00250 -0.00061
O8 0.00062 0.00244 -0.00017
O9 0.00072 0.00183 -0.00123
O10 -0.00029 0.00125 0.00145
O11 0.00070 -0.00051 -0.00118
O12 -0.00174 -0.00126 0.00187
O13 0.00140 0.00025 -0.00054
O14 0.00024 -0.00172 0.00003
O15 0.00031 0.00050 -0.00091
O16 0.00074 -0.00298 0.00324
O17 -0.00063 0.00053 -0.00005
O18 -0.00186 0.00138 0.00131
Na1 0.00036 -0.00018 0.00005
Na2 0.00050 -0.00017 0.00079
Na3 -0.00084 -0.00105 -0.00133
Na4 0.00007 -0.00013 -0.00005
Na5 -0.00117 0.00009 -0.00356
Na6 -0.00064 0.00055 0.00017
Na7 -0.00024 0.00945 -0.00109
K1 -0.00003 0.00027 -0.00012
K2 -0.00022 -0.00046 0.00002
K3 -0.02233 -0.04294 0.00721
K4 0.00026 -0.00056 0.00237
K5 -0.00003 -0.00016 0.00048
K6 0.00013 0.00021 0.00061
K7 0.00055 0.00036 -0.00081
Ag1 -0.00030 -0.00073 -0.00048
Ag2 0.00079 0.00184 -0.00476
Ag3 0.00035 0.00184 -0.00005
Ag4 0.00044 0.00177 0.00195
Ag5 -0.00113 0.00023 -0.00041
Ag6 0.00286 0.00105 -0.00145
Ag7 0.00091 0.00089 0.00263
Hg1 0.00059 0.00002 -0.00098
Hg2 0.00647 0.00248 -0.00211
Hg3 0.00110 -0.00196 -0.00102
Hg4 0.00055 -0.00047 0.00011
Hg5 0.00014 -0.00148 0.00024
Hg6 0.00019 -0.00030 0.00069
Hg7 0.00033 0.00045 0.00019
Hg8 -0.00101 0.00351 0.00128
Tl1 -0.00331 0.00008 0.00209
Tl2 -0.00373 -0.00075 -0.00189
Tl3 0.00067 0.00285 -0.00330
Tl4 0.00024 0.00148 0.00090
Tl5 -0.00268 0.00353 -0.00773
Tl6 -0.00202 0.00030 0.00359
Tl7 0.00905 -0.00026 0.00580

K3 moved by -0.00189 -0.01488 0.00001
O1 0.00065 -0.00024 -0.00100
O2 -0.00364 -0.00123 -0.00086
O3 -0.00218 0.00009 -0.00026
O4 -0.00893 -0.01404 0.00414
O5 -0.00183 -0.00127 -0.00088
O6 0.00043 -0.00259 0.00090
O7 -0.00046 -0.00071 -0.00006
O8 0.00082 -0.00232 -0.00104
O9 -0.00035 -0.00393 -0.00098
O10 -0.00008 0.00212 0.00117
O11 -0.00053 -0.00025 -0.00045
O12 -0.00067 0.00042 0.00070
O13 0.00184 -0.00026 -0.00013
O14 0.00063 0.00197 -0.00098
O15 0.00056 -0.00191 0.00223
O16 -0.00072 0.00070 -0.00199
O17 -0.00023 0.00007 0.00006
O18 0.00047 -0.00291 0.00068
Na1 0.00050 0.00012 -0.00029
Na2 0.00081 0.00087 0.00032
Na3 0.00149 0.00261 0.00151
Na4 0.00003 0.00067 0.00044
Na5 -0.00120 -0.00027 -0.00303
Na6 -0.00113 -0.00072 0.00052
Na7 0.00136 -0.01015 0.00099
K1 -0.00006 -0.00060 0.00010
K2 -0.00027 -0.00080 0.00067
K3 0.02055 0.04455 -0.00501
K4 0.00008 -0.00010 -0.00081
K5 -0.00116 0.00300 0.00112
K6 0.00031 0.00022 0.00059
K7 -0.00013 0.00034 -0.00186
Ag1 -0.00066 -0.00080 -0.00042
Ag2 0.00070 0.00140 -0.00356
Ag3 0.00033 0.00067 -0.00026
Ag4 -0.00030 -0.00198 0.00223
Ag5 -0.00101 -0.00025 -0.00046
Ag6 0.00247 0.00017 -0.00130
Ag7 0.00200 -0.00044 0.00252
Hg1 -0.00027 0.00013 -0.00105
Hg2 -0.00494 -0.00096 0.00114
Hg3 0.00125 -0.00301 -0.00091
Hg4 0.00178 -0.00132 -0.00010
Hg5 0.00025 -0.00276 -0.00001
Hg6 0.00014 -0.00041 0.00048
Hg7 0.00011 -0.00063 -0.00012
Hg8 -0.00013 -0.00044 -0.00133
Tl1 -0.00367 0.00130 0.00179
Tl2 0.00383 0.00293 0.00159
Tl3 -0.00327 -0.00025 0.00888
Tl4 0.00011 0.00138 0.00054
Tl5 0.00329 -0.00316 0.00791
Tl6 0.00009 -0.00022 -0.00544
Tl7 -0.00903 -0.00477 -0.00864

K3 moved by 0.00200 0.00469 0.01411
O1 0.00041 0.00050 -0.00094
O2 0.00165 -0.00022 0.00200
O3 -0.00194 0.00062 -0.00018
O4 0.00223 0.00148 0.00417
O5 -0.00120 -0.00178 -0.00210
O6 0.00446 0.00150 0.00843
O7 -0.00013 -0.00202 -0.00116
O8 0.00117 0.00099 0.00367
O9 0.00233 0.00012 -0.00538
O10 -0.00007 0.00175 0.00081
O11 0.00107 -0.00123 -0.00085
O12 -0.00138 -0.00098 0.00241
O13 0.00078 -0.00011 -0.00166
O14 0.00027 -0.00066 0.00046
O15 -0.00005 -0.00053 -0.00195
O16 0.00006 0.00087 -0.00008
O17 -0.00022 0.00031 -0.00030
O18 -0.00235 -0.00007 0.00279
Na1 0.00021 0.00016 0.00033
Na2 -0.00037 0.00055 0.00104
Na3 0.00450 -0.00208 0.00673
Na4 0.00076 -0.00013 0.00025
Na5 -0.00124 -0.00018 -0.00331
Na6 -0.00111 -0.00009 0.00010
Na7 0.00012 0.00146 -0.00240
K1 0.00002 -0.00015 0.00023
K2 -0.00023 -0.00091 0.00080
K3 -0.02108 -0.00695 -0.03176
K4 0.00054 0.00136 0.00507
K5 -0.00293 0.00102 0.00047
K6 0.00045 0.00039 0.00132
K7 0.00092 0.00089 -0.00051
Ag1 -0.00066 -0.00064 -0.00037
Ag2 0.00063 0.00117 -0.00411
Ag3 0.00027 0.00175 -0.00022
Ag4 0.00034 0.00072 0.00139
Ag5 -0.00110 0.00001 -0.00076
Ag6 0.00261 0.00105 -0.00110
Ag7 0.00199 0.00020 0.00264
Hg1 -0.00047 0.00000 -0.00093
Hg2 0.00321 0.00250 -0.00368
Hg3 0.00124 -0.00285 -0.00124
Hg4 0.00076 -0.00070 -0.00038
Hg5 0.00012 -0.00153 0.00043
Hg6 0.00023 -0.00037 0.00070
Hg7 0.00032 -0.00004 0.00010
Hg8 -0.00091 0.00321 0.00163
Tl1 -0.00295 0.00026 0.00454
Tl2 0.00037 -0.00132 -0.00382
Tl3 -0.00423 -0.00316 0.00380
Tl4 0.00048 0.00148 0.00129
Tl5 0.00154 -0.00759 0.00553
Tl6 -0.00246 0.00499 0.00536
Tl7 0.01101 0.00501 0.00070

K3 moved by -0.00200 -0.00469 -0.01411
O1 -0.00013 0.00031 0.00083
O2 -0.00367 0.00129 -0.00344
O3 0.00058 -0.00225 0.00135
O4 -0.00082 -0.00198 -0.00203
O5 -0.00189 -0.00090 -0.00064
O6 -0.00248 0.00027 -0.00757
O7 -0.00050 -0.00118 0.00050
O8 0.00009 -0.00089 -0.00497
O9 -0.00194 -0.00223 0.00292
O10 -0.00030 0.00163 0.00179
O11 -0.00092 0.00047 -0.00079
O12 -0.00104 0.00014 0.00016
O13 0.00246 0.00009 0.00101
O14 0.00061 0.00092 -0.00139
O15 0.00092 -0.00089 0.00326
O16 -0.00006 -0.00316 0.00128
O17 -0.00064 0.00029 0.00032
O18 0.00097 -0.00146 -0.00078
Na1 0.00065 -0.00022 -0.00057
Na2 0.00166 0.00015 0.00007
Na3 -0.00395 0.00374 -0.00667
Na4 -0.00066 0.00067 0.00013
Na5 -0.00113 0.00000 -0.00329
Na6 -0.00066 -0.00008 0.00058
Na7 0.00103 -0.00242 0.00231
K1 -0.00011 -0.00018 -0.00023
K2 -0.00026 -0.00035 -0.00011
K3 0.01974 0.00967 0.03351
K4 -0.00019 -0.00198 -0.00342
K5 0.00176 0.00182 0.00114
K6 -0.00001 0.00003 -0.00012
K7 -0.00051 -0.00020 -0.00217
Ag1 -0.00030 -0.00088 -0.00053
Ag2 0.00086 0.00206 -0.00420
Ag3 0.00041 0.00076 -0.00010
Ag4 -0.00019 -0.00087 0.00282
Ag5 -0.00104 -0.00003 -0.00010
Ag6 0.00271 0.00018 -0.00165
Ag7 0.00092 0.00025 0.00253
Hg1 0.00078 0.00015 -0.00110
Hg2 -0.00155 -0.00097 0.00272
Hg3 0.00112 -0.00212 -0.00071
Hg4 0.00155 -0.00108 0.00040
Hg5 0.00027 -0.00271 -0.00020
Hg6 0.00010 -0.00034 0.00047
Hg7 0.00011 -0.00013 -0.00003
Hg8 -0.00023 -0.00014 -0.00170
Tl1 -0.00401 0.00112 -0.00068
Tl2 -0.00023 0.00353 0.00353
Tl3 0.00161 0.00579 0.00188
Tl4 -0.00014 0.00138 0.00015
Tl5 -0.00094 0.00793 -0.00548
Tl6 0.00055 -0.00502 -0.00730
Tl7 -0.01094 -0.00993 -0.00366

K4 moved by 0.01500 0.00000 -0.00001
O1 0.00296 0.00043 -0.00054
O2 -0.00096 0.00219 -0.00340
O3 -0.00092 -0.00030 0.00093
O4 0.00132 -0.00049 0.00202
O5 -0.00644 0.00298 -0.00120
O6 0.00789 -0.00460 -0.00396
O7 -0.00061 -0.00062 -0.00014
O8 0.00078 0.00002 -0.00030
O9 0.00020 -0.00179 -0.00203
O10 -0.00076 0.00142 0.00238
O11 -0.00084 -0.00018 -0.00048
O12 -0.00168 -0.00070 0.00077
O13 0.00459 0.00109 0.00071
O14 0.00085 0.00048 -0.00079
O15 0.00968 -0.00248 0.00601
O16 0.00029 -0.00119 0.00070
O17 -0.00261 -0.00019 0.00042
O18 -0.00238 -0.00033 0.00085
Na1 0.00259 0.00005 -0.00012
Na2 0.00683 0.00100 0.00311
Na3 -0.00003 0.00081 0.00004
Na4 0.00089 -0.00003 0.00006
Na5 -0.00057 0.00017 -0.00317
Na6 -0.00118 -0.00030 0.00056
Na7 0.00015 -0.00051 0.00030
K1 -0.00042 -0.00021 -0.00009
K2 -0.00060 -0.00046 0.00019
K3 -0.00125 0.00152 0.00150
K4 -0.04439 -0.00294 -0.00209
K5 -0.00027 0.00140 0.00064
K6 0.00344 -0.00510 0.00269
K7 0.00018 0.00024 -0.00387
Ag1 -0.00011 -0.00090 -0.00053
Ag2 0.00126 0.00179 -0.00398
Ag3 0.00030 0.00186 -0.00025
Ag4 0.00002 -0.00033 0.00211
Ag5 -0.00074 -0.00008 -0.00052
Ag6 0.00382 0.00021 -0.00052
Ag7 0.00128 0.00015 0.00240
Hg1 0.00629 0.00811 -0.00371
Hg2 0.00084 0.00094 -0.00051
Hg3 0.00115 -0.00273 -0.00084
Hg4 0.00118 -0.00093 0.00000
Hg5 0.00041 -0.00246 -0.00054
Hg6 0.00021 -0.00044 0.00079
Hg7 0.00018 0.00003 -0.00016
Hg8 0.00211 -0.00672 0.00343
Tl1 -0.00184 0.01029 0.00756
Tl2 0.00147 0.00152 0.00089
Tl3 -0.00149 0.00180 0.00254
Tl4 0.00080 -0.00097 -0.00113
Tl5 -0.00107 -0.00155 0.00016
Tl6 -0.00001 0.00015 0.00157
Tl7 0.00723 -0.00108 -0.01042

K4 moved by -0.01500 0.00000 0.00001
O1 -0.00268 0.00033 0.00042
O2 -0.00105 -0.00129 0.00173
O3 -0.00043 -0.00132 0.00024
O4 0.00013 0.00004 0.00013
O5 0.00339 -0.00572 -0.00154
O6 -0.00620 0.00617 0.00387
O7 -0.00003 -0.00259 -0.00053
O8 0.00070 0.00011 -0.00091
O9 0.00016 -0.00030 -0.00017
O10 0.00038 0.00195 0.00023
O11 0.00102 -0.00058 -0.00116
O12 -0.00074 -0.00013 0.00180
O13 -0.00136 -0.00110 -0.00138
O14 0.00002 -0.00024 -0.00014
O15 -0.00830 0.00108 -0.00412
O16 -0.00028 -0.00109 0.00052
O17 0.00173 0.00082 -0.00041
O18 0.00102 -0.00122 0.00114
Na1 -0.00173 -0.00011 -0.00010
Na2 -0.00563 -0.00031 -0.00206
Na3 0.00066 0.00077 0.00010
Na4 -0.00079 0.00056 0.00032
Na5 -0.00180 -0.00035 -0.00342
Na6 -0.00059 0.00014 0.00012
Na7 0.00101 -0.00039 -0.00037
K1 0.00033 -0.00012 0.00008
K2 0.00012 -0.00080 0.00049
K3 0.00031 0.00114 0.00064
K4 0.04414 0.00262 0.00355
K5 -0.00089 0.00144 0.00094
K6 -0.00300 0.00546 -0.00146
K7 0.00027 0.00045 0.00120
Ag1 -0.00084 -0.00062 -0.00036
Ag2 0.00023 0.00145 -0.00433
Ag3 0.00037 0.00066 -0.00007
Ag4 0.00012 0.00020 0.00210
Ag5 -0.00140 0.00007 -0.00035
Ag6 0.00150 0.00102 -0.00224
Ag7 0.00163 0.00030 0.00276
Hg1 -0.00604 -0.00820 0.00175
Hg2 0.00079 0.00056 -0.00046
Hg3 0.00120 -0.00223 -0.00109
Hg4 0.00113 -0.00084 0.00001
Hg5 -0.00001 -0.00178 0.00078
Hg6 0.00012 -0.00026 0.00037
Hg7 0.00025 -0.00020 0.00023
Hg8 -0.00323 0.00990 -0.00356
Tl1 -0.00517 -0.00881 -0.00361
Tl2 -0.00137 0.00071 -0.00118
Tl3 -0.00116 0.00079 0.00311
Tl4 -0.00044 0.00386 0.00259
Tl5 0.00162 0.00201 -0.00013
Tl6 -0.00193 -0.00006 -0.00336
Tl7 -0.00724 -0.00390 0.00726

K4 moved by 0.00189 0.01488 -0.00001
O1 -0.00167 -0.00246 -0.00015
O2 -0.00051 0.00318 -0.00031
O3 0.00041 -0.00322 0.00069
O4 0.00073 0.00018 0.00044
O5 -0.00016 -0.00088 -0.00158
O6 -0.00179 0.00748 0.00263
O7 0.00051 -0.00312 -0.00042
O8 0.00071 0.00036 -0.00097
O9 -0.00017 -0.00038 -0.00288
O10 -0.00113 0.00044 0.00280
O11 -0.00004 -0.00002 -0.00078
O12 -0.00148 -0.00091 0.00067
O13 0.00211 0.00065 -0.00084
O14 0.00038 -0.00052 -0.00006
O15 0.00128 0.00213 0.00170
O16 0.00030 -0.00179 0.00062
O17 -0.00223 0.00085 0.00014
O18 -0.00057 0.00022 0.00050
Na1 0.00064 -0.00105 -0.00032
Na2 0.00196 -0.00137 0.00126
Na3 0.00023 0.00095 0.00057
Na4 -0.00027 0.00060 0.00089
Na5 -0.00084 0.00110 -0.00319
Na6 -0.00054 0.00072 0.00031
Na7 0.00063 -0.00039 -0.00060
K1 -0.00010 0.00065 -0.00119
K2 -0.00018 0.00069 0.00039
K3 -0.00044 0.00111 0.00294
K4 -0.00812 -0.03688 -0.00486
K5 -0.00059 0.00130 0.00104
K6 -0.00425 0.00302 -0.00157
K7 -0.00018 -0.00088 -0.00091
Ag1 -0.00027 -0.00026 -0.00045
Ag2 0.00102 0.00281 -0.00430
Ag3 0.00007 0.00122 -0.00022
Ag4 0.00015 0.00020 0.00216
Ag5 -0.00112 0.00010 -0.00059
Ag6 0.00248 0.00064 -0.00181
Ag7 0.00132 0.00039 0.00236
Hg1 0.01347 0.00757 -0.00388
Hg2 0.00072 0.00044 -0.00010
Hg3 0.00099 -0.00167 -0.00066
Hg4 0.00125 -0.00092 0.00006
Hg5 0.00027 -0.00238 -0.00084
Hg6 0.00012 -0.00030 0.00059
Hg7 0.00018 -0.00007 0.00009
Hg8 -0.00628 0.00770 -0.00505
Tl1 0.00695 0.00816 0.01105
Tl2 -0.00041 0.00074 -0.00030
Tl3 -0.00138 0.00155 0.00307
Tl4 -0.00260 0.00307 0.00195
Tl5 -0.00159 0.00691 0.00279
Tl6 -0.00061 -0.00083 -0.00048
Tl7 0.00062 -0.00683 -0.00242

K4 moved by -0.00189 -0.01488 0.00001
O1 0.00195 0.00300 0.00010
O2 -0.00144 -0.00229 -0.00131
O3 -0.00178 0.00161 0.00047
O4 0.00071 -0.00063 0.00169
O5 -0.00293 -0.00177 -0.00116
O6 0.00349 -0.00578 -0.00265
O7 -0.00113 -0.00010 -0.00024
O8 0.00076 -0.00024 -0.00024
O9 0.00053 -0.00171 0.00067
O10 0.00075 0.00293 -0.00019
O11 0.00022 -0.00075 -0.00086
O12 -0.00093 0.00008 0.00190
O13 0.00109 -0.00048 0.00034
O14 0.00049 0.00077 -0.00087
O15 -0.00046 -0.00354 -0.00041
O16 -0.00029 -0.00049 0.00060
O17 0.00138 -0.00025 -0.00012
O18 -0.00080 -0.00178 0.00149
Na1 0.00021 0.00098 0.00008
Na2 -0.00063 0.00209 -0.00015
Na3 0.00039 0.00063 -0.00042
Na4 0.00037 -0.00007 -0.00051
Na5 -0.00153 -0.00128 -0.00341
Na6 -0.00123 -0.00088 0.00037
Na7 0.00053 -0.00051 0.00052
K1 0.00000 -0.00099 0.00118
K2 -0.00030 -0.00194 0.00030
K3 -0.00051 0.00156 -0.00082
K4 0.00856 0.03652 0.00627
K5 -0.00057 0.00154 0.00054
K6 0.00474 -0.00258 0.00279
K7 0.00062 0.00158 -0.00179
Ag1 -0.00069 -0.00126 -0.00044
Ag2 0.00047 0.00043 -0.00401
Ag3 0.00060 0.00129 -0.00010
Ag4 -0.00001 -0.00032 0.00204
Ag5 -0.00103 -0.00011 -0.00028
Ag6 0.00285 0.00058 -0.00094
Ag7 0.00159 0.00005 0.00280
Hg1 -0.01349 -0.00765 0.00195
Hg2 0.00090 0.00107 -0.00087
Hg3 0.00137 -0.00330 -0.00129
Hg4 0.00106 -0.00085 -0.00005
Hg5 0.00013 -0.00186 0.00107
Hg6 0.00021 -0.00040 0.00058
Hg7 0.00026 -0.00011 -0.00002
Hg8 0.00501 -0.00454 0.00487
Tl1 -0.01371 -0.00667 -0.00695
Tl2 0.00050 0.00149 0.00002
Tl3 -0.00127 0.00104 0.00259
Tl4 0.00291 -0.00020 -0.00049
Tl5 0.00220 -0.00660 -0.00282
Tl6 -0.00135 0.00091 -0.00133
Tl7 -0.00077 0.00181 -0.00048

K4 moved by 0.00200 0.00469 0.01411
O1 0.00053 0.00132 0.00296
O2 -0.00381 0.00451 -0.00148
O3 -0.00007 -0.00186 0.00172
O4 0.00100 0.00039 -0.00081
O5 -0.00109 -0.00139 0.00083
O6 -0.00217 0.00633 0.00668
O7 -0.00017 -0.00150 0.00126
O8 0.00065 -0.00062 -0.00193
O9 -0.00033 -0.00216 -0.00299
O10 -0.00039 0.00140 0.00146
O11 -0.00025 0.00034 -0.00139
O12 -0.00135 -0.00061 0.00122
O13 0.00308 -0.00230 0.00134
O14 0.00059 0.00059 -0.00084
O15 0.00627 -0.00148 0.00710
O16 0.00026 -0.00139 -0.00002
O17 -0.00081 0.00035 0.00065
O18 0.00006 -0.00135 0.00011
Na1 0.00085 -0.00032 -0.00043
Na2 0.00407 0.00012 0.00017
Na3 0.00021 0.00131 0.00101
Na4 -0.00021 0.00067 0.00012
Na5 -0.00112 0.00004 -0.00345
Na6 -0.00082 -0.00002 0.00030
Na7 0.00052 -0.00113 0.00098
K1 -0.00011 -0.00093 0.00049
K2 -0.00029 -0.00002 0.00025
K3 -0.00060 0.00278 0.00540
K4 -0.00984 -0.01720 -0.03570
K5 -0.00056 0.00167 0.00139
K6 0.00150 -0.00224 -0.00089
K7 -0.00241 0.00039 0.00313
Ag1 -0.00034 -0.00059 -0.00029
Ag2 0.00115 0.00266 -0.00408
Ag3 0.00032 0.00084 -0.00027
Ag4 -0.00003 -0.00036 0.00219
Ag5 -0.00100 -0.00029 -0.00024
Ag6 0.00251 0.00026 -0.00208
Ag7 0.00118 0.00014 0.00276
Hg1 0.00149 0.00121 -0.00308
Hg2 0.00070 0.00104 -0.00026
Hg3 0.00130 -0.00216 -0.00107
Hg4 0.00115 -0.00094 0.00027
Hg5 0.00026 -0.00288 0.00002
Hg6 0.00023 -0.00023 0.00043
Hg7 0.00010 0.00001 0.00001
Hg8 0.00167 -0.00424 -0.00265
Tl1 0.00698 0.01325 0.00740
Tl2 0.00094 0.00142 0.00166
Tl3 -0.00105 0.00184 0.00382
Tl4 -0.00304 0.00323 0.00018
Tl5 -0.00029 0.00562 -0.00033
Tl6 0.00044 -0.00009 0.00316
Tl7 -0.00787 -0.00541 0.00379

K4 moved by -0.00200 -0.00469 -0.01411
O1 -0.00025 -0.00058 -0.00308
O2 0.00177 -0.00361 -0.00034
O3 -0.00129 0.00023 -0.00056
O4 0.00042 -0.00085 0.00295
O5 -0.00203 -0.00126 -0.00357
O6 0.00406 -0.00485 -0.00684
O7 -0.00046 -0.00172 -0.00192
O8 0.00083 0.00074 0.00071
O9 0.00068 0.00006 0.00080
O10 0.00001 0.00196 0.00117
O11 0.00042 -0.00109 -0.00024
O12 -0.00107 -0.00023 0.00134
O13 0.00014 0.00252 -0.00175
O14 0.00028 -0.00034 -0.00010
O15 -0.00483 0.00009 -0.00529
O16 -0.00025 -0.00089 0.00124
O17 -0.00008 0.00026 -0.00064
O18 -0.00143 -0.00019 0.00187
Na1 0.00001 0.00024 0.00018
Na2 -0.00277 0.00060 0.00098
Na3 0.00041 0.00029 -0.00087
Na4 0.00031 -0.00014 0.00027
Na5 -0.00124 -0.00021 -0.00314
Na6 -0.00095 -0.00014 0.00038
Na7 0.00063 0.00024 -0.00107
K1 0.00001 0.00059 -0.00050
K2 -0.00019 -0.00124 0.00044
K3 -0.00035 -0.00015 -0.00337
K4 0.00906 0.01638 0.03697
K5 -0.00061 0.00117 0.00018
K6 -0.00109 0.00269 0.00206
K7 0.00279 0.00030 -0.00576
Ag1 -0.00061 -0.00092 -0.00060
Ag2 0.00034 0.00058 -0.00424
Ag3 0.00036 0.00167 -0.00005
Ag4 0.00017 0.00023 0.00201
Ag5 -0.00115 0.00027 -0.00063
Ag6 0.00283 0.00096 -0.00066
Ag7 0.00173 0.00030 0.00240
Hg1 -0.00109 -0.00100 0.00104
Hg2 0.00092 0.00046 -0.00070
Hg3 0.00106 -0.00281 -0.00087
Hg4 0.00116 -0.00083 -0.00025
Hg5 0.00014 -0.00137 0.00020
Hg6 0.00010 -0.00048 0.00074
Hg7 0.00033 -0.00018 0.00006
Hg8 -0.00278 0.00729 0.00264
Tl1 -0.01374 -0.01163 -0.00345
Tl2 -0.00085 0.00083 -0.00196
Tl3 -0.00159 0.00076 0.00183
Tl4 0.00335 -0.00037 0.00125
Tl5 0.00088 -0.00523 0.00038
Tl6 -0.00235 0.00017 -0.00493
Tl7 0.00785 0.00043 -0.00674

K5 moved by 0.01500 0.00000 -0.00001
O1 -0.00010 0.00044 -0.00007
O2 -0.00241 0.00019 -0.00189
O3 -0.00039 -0.00066 0.00018
O4 0.00518 -0.00071 0.00068
O5 -0.00109 -0.00120 -0.00126
O6 0.00093 0.00092 0.00131
O7 -0.00060 -0.00167 0.00032
O8 -0.00197 -0.00068 -0.00343
O9 0.00560 -0.00121 -0.00113
O10 -0.00004 0.00149 0.00117
O11 0.00254 -0.00013 -0.00063
O12 -0.00024 0.00078 0.00032
O13 0.00042 -0.00032 0.00015
O14 0.00011 0.00013 -0.00024
O15 0.00035 -0.00093 -0.00049
O16 -0.00167 -0.00072 0.00086
O17 -0.00036 0.00026 -0.00032
O18 0.00211 -0.00216 0.00126
Na1 -0.00010 0.00020 0.00019
Na2 0.00058 0.00048 0.00098
Na3 0.00251 0.00118 -0.00025
Na4 -0.00059 0.00022 0.00051
Na5 -0.00130 -0.00004 -0.00309
Na6 -0.00060 -0.00032 0.00044
Na7 0.00109 -0.00072 -0.00030
K1 0.00019 -0.00036 0.00001
K2 0.00003 -0.00063 0.00047
K3 0.00509 0.00118 -0.00215
K4 0.00048 -0.00038 0.00078
K5 -0.04447 0.00487 -0.01056
K6 0.00012 0.00035 0.00071
K7 0.00369 -0.00248 -0.00458
Ag1 -0.00110 0.00013 -0.00069
Ag2 0.00047 0.00156 -0.00396
Ag3 0.00035 0.00116 -0.00029
Ag4 0.00014 -0.00020 0.00172
Ag5 -0.00154 0.00049 -0.00023
Ag6 0.00233 0.00066 -0.00131
Ag7 0.00179 0.00020 0.00206
Hg1 0.00037 0.00004 -0.00090
Hg2 0.00426 -0.00485 0.00557
Hg3 0.00080 -0.00255 -0.00089
Hg4 0.00049 0.00214 -0.00163
Hg5 0.00047 -0.00204 0.00029
Hg6 0.00021 -0.00069 0.00049
Hg7 0.00017 -0.00048 0.00023
Hg8 -0.00081 0.00169 0.00004
Tl1 -0.00179 0.00019 0.00436
Tl2 0.00991 0.01198 0.00727
Tl3 0.00586 -0.01280 0.00918
Tl4 0.00066 0.00122 -0.00025
Tl5 0.00049 0.00067 -0.00020
Tl6 0.00390 0.00714 0.00303
Tl7 -0.00254 -0.00298 -0.00384

K5 moved by -0.01500 0.00000 0.00001
O1 0.00039 0.00036 -0.00005
O2 0.00049 0.00068 0.00029
O3 -0.00097 -0.00096 0.00099
O4 -0.00390 0.00048 0.00155
O5 -0.00199 -0.00148 -0.00148
O6 0.00056 0.00093 -0.00113
O7 -0.00004 -0.00154 -0.00099
O8 0.00368 0.00079 0.00224
O9 -0.00592 -0.00083 -0.00145
O10 -0.00033 0.00188 0.00144
O11 -0.00239 -0.00063 -0.00099
O12 -0.00217 -0.00161 0.00224
O13 0.00281 0.00030 -0.00081
O14 0.00076 0.00013 -0.00070
O15 0.00051 -0.00048 0.00182
O16 0.00166 -0.00156 0.00036
O17 -0.00050 0.00034 0.00033
O18 -0.00343 0.00065 0.00080
Na1 0.00096 -0.00026 -0.00042
Na2 0.00073 0.00022 0.00014
Na3 -0.00187 0.00041 0.00038
Na4 0.00069 0.00032 -0.00013
Na5 -0.00106 -0.00014 -0.00350
Na6 -0.00117 0.00016 0.00024
Na7 0.00007 -0.00017 0.00023
K1 -0.00028 0.00003 -0.00002
K2 -0.00052 -0.00063 0.00022
K3 -0.00611 0.00148 0.00433
K4 -0.00013 -0.00027 0.00079
K5 0.04374 -0.00257 0.01225
K6 0.00032 0.00007 0.00049
K7 -0.00325 0.00313 0.00186
Ag1 0.00014 -0.00166 -0.00020
Ag2 0.00102 0.00167 -0.00435
Ag3 0.00033 0.00135 -0.00003
Ag4 0.00001 0.00007 0.00250
Ag5 -0.00061 -0.00050 -0.00063
Ag6 0.00300 0.00056 -0.00144
Ag7 0.00112 0.00025 0.00310
Hg1 -0.00006 0.00012 -0.00113
Hg2 -0.00257 0.00626 -0.00641
Hg3 0.00154 -0.00241 -0.00105
Hg4 0.00186 -0.00388 0.00162
Hg5 -0.00008 -0.00218 -0.00006
Hg6 0.00012 -0.00001 0.00068
Hg7 0.00027 0.00031 -0.00016
Hg8 -0.00032 0.00139 -0.00010
Tl1 -0.00520 0.00120 -0.00049
Tl2 -0.00967 -0.00953 -0.00738
Tl3 -0.00852 0.01562 -0.00362
Tl4 -0.00033 0.00165 0.00168
Tl5 0.00009 -0.00024 0.00022
Tl6 -0.00591 -0.00717 -0.00491
Tl7 0.00244 -0.00204 0.00087

K5 moved by 0.00189 0.01488 -0.00001
O1 0.00019 0.00034 0.00019
O2 -0.00190 0.00014 -0.00227
O3 -0.00054 -0.00106 0.00125
O4 -0.00014 0.00230 0.00196
O5 -0.00131 -0.00082 -0.00154
O6 0.00091 0.00188 0.00008
O7 -0.00026 -0.00193 -0.00003
O8 0.00096 0.00224 -0.00014
O9 0.00058 0.00191 -0.00098
O10 -0.00025 -0.00013 0.00105
O11 -0.00118 0.00270 0.00165
O12 -0.00111 -0.00066 0.00145
O13 0.00133 0.00067 -0.00061
O14 0.00079 -0.00055 -0.00006
O15 0.00011 0.00045 -0.00076
O16 0.00177 -0.00146 0.00068
O17 -0.00040 0.00022 -0.00056
O18 -0.00109 0.00088 0.00115
Na1 0.00056 0.00003 0.00116
Na2 0.00069 0.00019 0.00094
Na3 0.00060 0.00029 -0.00006
Na4 -0.00011 -0.00005 -0.00035
Na5 -0.00106 0.00011 -0.00351
Na6 -0.00088 0.00010 0.00026
Na7 0.00056 -0.00002 0.00017
K1 -0.00022 0.00042 -0.00010
K2 -0.00037 -0.00051 0.00016
K3 -0.00038 -0.00019 0.00081
K4 0.00019 -0.00045 0.00109
K5 -0.00224 -0.04544 -0.00025
K6 0.00031 0.00060 0.00076
K7 -0.00251 0.00038 0.00033
Ag1 0.00061 0.00120 -0.00188
Ag2 0.00066 0.00159 -0.00499
Ag3 0.00026 0.00160 -0.00013
Ag4 0.00017 0.00037 0.00185
Ag5 -0.00123 0.00040 -0.00019
Ag6 0.00286 0.00091 -0.00150
Ag7 0.00102 0.00065 0.00200
Hg1 0.00003 0.00010 -0.00097
Hg2 -0.00143 0.00066 -0.00246
Hg3 0.00081 -0.00214 -0.00174
Hg4 0.00421 0.01107 -0.00696
Hg5 -0.00008 0.00160 0.00138
Hg6 -0.00005 -0.00068 0.00082
Hg7 0.00021 0.00092 0.00049
Hg8 -0.00074 0.00202 0.00028
Tl1 -0.00324 -0.00044 0.00259
Tl2 0.01117 0.00558 0.00545
Tl3 -0.01419 0.01067 -0.00479
Tl4 0.00065 0.00092 0.00007
Tl5 0.00012 -0.00002 -0.00032
Tl6 0.00585 0.00212 0.00263
Tl7 -0.00128 -0.00167 0.00446

K5 moved by -0.00189 -0.01488 0.00001
O1 0.00009 0.00046 -0.00031
O2 -0.00002 0.00074 0.00068
O3 -0.00082 -0.00056 -0.00009
O4 0.00139 -0.00249 0.00032
O5 -0.00177 -0.00186 -0.00120
O6 0.00058 -0.00003 0.00012
O7 -0.00038 -0.00128 -0.00065
O8 0.00054 -0.00211 -0.00105
O9 -0.00018 -0.00400 -0.00122
O10 -0.00011 0.00351 0.00157
O11 0.00134 -0.00402 -0.00359
O12 -0.00132 -0.00018 0.00111
O13 0.00190 -0.00069 -0.00006
O14 0.00007 0.00080 -0.00088
O15 0.00076 -0.00188 0.00209
O16 -0.00178 -0.00081 0.00054
O17 -0.00046 0.00038 0.00058
O18 -0.00028 -0.00241 0.00086
Na1 0.00029 -0.00009 -0.00141
Na2 0.00062 0.00051 0.00017
Na3 0.00002 0.00128 0.00021
Na4 0.00021 0.00059 0.00074
Na5 -0.00131 -0.00029 -0.00309
Na6 -0.00089 -0.00026 0.00042
Na7 0.00060 -0.00088 -0.00024
K1 0.00013 -0.00076 0.00009
K2 -0.00012 -0.00075 0.00052
K3 -0.00054 0.00285 0.00129
K4 0.00016 -0.00020 0.00048
K5 0.00150 0.04877 0.00183
K6 0.00013 -0.00017 0.00044
K7 0.00294 0.00035 -0.00301
Ag1 -0.00156 -0.00265 0.00092
Ag2 0.00083 0.00164 -0.00333
Ag3 0.00041 0.00090 -0.00018
Ag4 -0.00003 -0.00051 0.00236
Ag5 -0.00091 -0.00042 -0.00068
Ag6 0.00247 0.00031 -0.00125
Ag7 0.00189 -0.00021 0.00316
Hg1 0.00029 0.00005 -0.00106
Hg2 0.00306 0.00089 0.00149
Hg3 0.00155 -0.00284 -0.00019
Hg4 -0.00204 -0.01333 0.00726
Hg5 0.00046 -0.00586 -0.00120
Hg6 0.00038 -0.00002 0.00035
Hg7 0.00022 -0.00109 -0.00042
Hg8 -0.00039 0.00106 -0.00034
Tl1 -0.00373 0.00182 0.00129
Tl2 -0.01090 -0.00333 -0.00562
Tl3 0.01128 -0.00793 0.01030
Tl4 -0.00031 0.00195 0.00137
Tl5 0.00045 0.00045 0.00034
Tl6 -0.00792 -0.00204 -0.00449
Tl7 0.00116 -0.00336 -0.00737

K5 moved by 0.00200 0.00469 0.01411
O1 0.00039 0.00032 -0.00044
O2 -0.00186 -0.00086 -0.00253
O3 -0.00079 -0.00026 0.00010
O4 0.00052 0.00025 0.00491
O5 -0.00142 -0.00135 -0.00271
O6 0.00202 0.00136 -0.00228
O7 0.00027 -0.00127 -0.00230
O8 -0.00023 0.00088 0.00166
O9 0.00164 0.00039 0.00149
O10 0.00021 0.00063 0.00122
O11 -0.00111 0.00044 0.00314
O12 -0.00094 0.00054 0.00057
O13 0.00168 0.00016 -0.00070
O14 0.00060 -0.00022 -0.00023
O15 -0.00022 -0.00073 -0.00028
O16 -0.00086 -0.00096 0.00147
O17 -0.00049 0.00013 -0.00108
O18 -0.00102 -0.00194 0.00536
Na1 0.00077 0.00120 0.00229
Na2 0.00080 0.00057 0.00140
Na3 0.00041 0.00048 -0.00059
Na4 0.00028 -0.00070 0.00234
Na5 -0.00116 -0.00024 -0.00287
Na6 -0.00085 -0.00032 0.00047
Na7 0.00060 -0.00007 -0.00014
K1 -0.00012 -0.00005 -0.00011
K2 -0.00042 -0.00080 0.00041
K3 -0.00290 0.00091 0.00073
K4 0.00007 -0.00011 0.00142
K5 -0.01611 -0.01274 -0.02764
K6 0.00041 0.00041 0.00107
K7 -0.00314 0.00169 -0.00077
Ag1 -0.00060 -0.00133 -0.00046
Ag2 0.00074 0.00117 -0.00422
Ag3 0.00042 0.00176 -0.00013
Ag4 -0.00005 0.00003 0.00187
Ag5 -0.00139 0.00044 -0.00036
Ag6 0.00296 0.00071 -0.00094
Ag7 0.00159 0.00059 0.00172
Hg1 -0.00007 0.00007 -0.00086
Hg2 0.00471 -0.00342 0.00141
Hg3 0.00096 -0.00270 -0.00072
Hg4 0.00087 -0.00230 -0.00181
Hg5 0.00006 0.00093 0.00106
Hg6 0.00007 -0.00081 0.00085
Hg7 0.00038 0.00008 0.00001
Hg8 -0.00090 0.00259 0.00096
Tl1 -0.00246 0.00006 0.00400
Tl2 0.01271 0.00980 0.00256
Tl3 0.00090 -0.00457 -0.00089
Tl4 -0.00109 0.00148 0.00304
Tl5 -0.00006 -0.00070 0.00051
Tl6 0.00623 0.00508 0.00027
Tl7 -0.00302 0.00333 0.00673

K5 moved by -0.00200 -0.00469 -0.01411
O1 -0.00010 0.00047 0.00032
O2 -0.00007 0.00174 0.00094
O3 -0.00057 -0.00136 0.00107
O4 0.00080 -0.00052 -0.00267
O5 -0.00167 -0.00134 -0.00002
O6 -0.00050 0.00049 0.00244
O7 -0.00090 -0.00194 0.00163
O8 0.00173 -0.00075 -0.00283
O9 -0.00153 -0.00247 -0.00381
O10 -0.00057 0.00275 0.00140
O11 0.00128 -0.00165 -0.00501
O12 -0.00148 -0.00137 0.00200
O13 0.00156 -0.00018 0.00003
O14 0.00027 0.00047 -0.00070
O15 0.00110 -0.00068 0.00159
O16 0.00085 -0.00132 -0.00025
O17 -0.00037 0.00048 0.00110
O18 -0.00012 0.00054 -0.00277
Na1 0.00007 -0.00130 -0.00258
Na2 0.00051 0.00014 -0.00028
Na3 0.00021 0.00109 0.00073
Na4 -0.00017 0.00123 -0.00192
Na5 -0.00121 0.00006 -0.00373
Na6 -0.00092 0.00016 0.00021
Na7 0.00056 -0.00083 0.00006
K1 0.00002 -0.00029 0.00010
K2 -0.00007 -0.00046 0.00028
K3 0.00196 0.00174 0.00136
K4 0.00028 -0.00054 0.00015
K5 0.01481 0.01556 0.02872
K6 0.00003 0.00001 0.00013
K7 0.00359 -0.00099 -0.00188
Ag1 -0.00037 -0.00019 -0.00044
Ag2 0.00075 0.00206 -0.00409
Ag3 0.00025 0.00076 -0.00019
Ag4 0.00019 -0.00016 0.00233
Ag5 -0.00076 -0.00046 -0.00051
Ag6 0.00236 0.00052 -0.00181
Ag7 0.00133 -0.00014 0.00344
Hg1 0.00039 0.00009 -0.00118
Hg2 -0.00304 0.00489 -0.00239
Hg3 0.00139 -0.00227 -0.00122
Hg4 0.00145 0.00060 0.00178
Hg5 0.00032 -0.00519 -0.00086
Hg6 0.00026 0.00011 0.00032
Hg7 0.00006 -0.00026 0.00006
Hg8 -0.00022 0.00048 -0.00102
Tl1 -0.00454 0.00133 -0.00013
Tl2 -0.01241 -0.00745 -0.00285
Tl3 -0.00346 0.00709 0.00663
Tl4 0.00145 0.00141 -0.00164
Tl5 0.00063 0.00112 -0.00049
Tl6 -0.00829 -0.00504 -0.00203
Tl7 0.00284 -0.00821 -0.00952

K6 moved by 0.01500 0.00000 -0.00001
O1 0.01348 0.00174 -0.00080
O2 -0.00141 0.00063 -0.00102
O3 0.00159 -0.00243 -0.00041
O4 0.00087 0.00003 0.00100
O5 -0.00195 -0.00222 -0.00104
O6 0.00387 0.00186 -0.00180
O7 -0.00056 -0.00145 -0.00018
O8 0.00058 -0.00004 -0.00054
O9 0.00033 -0.00053 -0.00114
O10 -0.00230 0.00302 -0.00037
O11 0.00047 -0.00159 -0.00285
O12 -0.00148 0.00001 0.00220
O13 0.00129 0.00051 -0.00010
O14 0.00021 -0.00003 -0.00063
O15 0.00263 -0.00377 0.00040
O16 -0.00035 -0.00191 0.00099
O17 0.00732 0.00205 -0.00428
O18 -0.00029 -0.00121 0.00150
Na1 0.00347 0.00668 0.00088
Na2 0.00150 0.00090 -0.00009
Na3 0.00041 0.00077 0.00003
Na4 0.00008 -0.00039 -0.00683
Na5 0.00271 -0.00476 -0.00533
Na6 -0.00052 0.00006 0.00042
Na7 0.00060 -0.00048 -0.00008
K1 0.00331 0.00265 -0.00545
K2 0.00056 -0.00017 0.00029
K3 -0.00035 0.00122 0.00132
K4 0.00340 -0.00523 0.00333
K5 -0.00068 0.00152 0.00097
K6 -0.05833 -0.00247 0.00449
K7 0.00108 0.00016 -0.00173
Ag1 -0.00079 -0.00168 -0.00005
Ag2 0.00052 0.00166 -0.00405
Ag3 0.00028 0.00123 -0.00018
Ag4 0.00016 0.00016 0.00229
Ag5 -0.00111 -0.00004 -0.00036
Ag6 0.00246 0.00065 -0.00149
Ag7 0.00197 -0.00001 0.00309
Hg1 0.01176 -0.00003 -0.00100
Hg2 0.00101 0.00093 -0.00080
Hg3 0.00114 -0.00281 -0.00128
Hg4 0.00117 -0.00088 0.00039
Hg5 0.00550 -0.00170 0.00688
Hg6 0.00022 -0.00044 0.00037
Hg7 0.00021 -0.00014 0.00014
Hg8 -0.00044 0.00142 -0.00019
Tl1 -0.00371 0.00004 0.00195
Tl2 0.00023 0.00115 -0.00014
Tl3 -0.00171 0.00126 0.00284
Tl4 0.00071 0.00147 0.00073
Tl5 0.00286 0.00606 0.01030
Tl6 -0.00296 -0.00021 -0.00143
Tl7 -0.00103 -0.00319 -0.00117

K6 moved by -0.01500 0.00000 0.00001
O1 -0.01484 -0.00123 0.00055
O2 -0.00051 0.00025 -0.00057
O3 -0.00300 0.00093 0.00166
O4 0.00056 -0.00048 0.00114
O5 -0.00113 -0.00047 -0.00169
O6 -0.00242 0.00000 0.00193
O7 -0.00007 -0.00176 -0.00048
O8 0.00089 0.00016 -0.00068
O9 0.00003 -0.00155 -0.00107
O10 0.00190 0.00038 0.00295
O11 -0.00028 0.00081 0.00119
O12 -0.00094 -0.00084 0.00038
O13 0.00193 -0.00053 -0.00057
O14 0.00066 0.00028 -0.00031
O15 -0.00173 0.00223 0.00091
O16 0.00035 -0.00035 0.00022
O17 -0.00699 -0.00124 0.00391
O18 -0.00109 -0.00034 0.00049
Na1 -0.00264 -0.00667 -0.00111
Na2 -0.00019 -0.00019 0.00118
Na3 0.00022 0.00081 0.00011
Na4 -0.00005 0.00093 0.00720
Na5 -0.00505 0.00450 -0.00129
Na6 -0.00125 -0.00023 0.00027
Na7 0.00056 -0.00042 0.00001
K1 -0.00341 -0.00302 0.00552
K2 -0.00105 -0.00111 0.00040
K3 -0.00060 0.00144 0.00079
K4 -0.00304 0.00464 -0.00180
K5 -0.00048 0.00132 0.00060
K6 0.05920 0.00306 -0.00271
K7 -0.00065 0.00055 -0.00094
Ag1 -0.00017 0.00015 -0.00084
Ag2 0.00097 0.00159 -0.00428
Ag3 0.00039 0.00128 -0.00014
Ag4 -0.00001 -0.00028 0.00192
Ag5 -0.00104 0.00002 -0.00051
Ag6 0.00286 0.00058 -0.00126
Ag7 0.00095 0.00045 0.00208
Hg1 -0.01145 0.00016 -0.00109
Hg2 0.00062 0.00057 -0.00017
Hg3 0.00120 -0.00215 -0.00065
Hg4 0.00113 -0.00090 -0.00037
Hg5 -0.00497 -0.00252 -0.00647
Hg6 0.00011 -0.00027 0.00080
Hg7 0.00023 -0.00004 -0.00006
Hg8 -0.00069 0.00166 0.00013
Tl1 -0.00325 0.00131 0.00193
Tl2 -0.00015 0.00108 -0.00016
Tl3 -0.00092 0.00132 0.00281
Tl4 -0.00037 0.00140 0.00072
Tl5 -0.00223 -0.00570 -0.01043
Tl6 0.00099 0.00026 -0.00042
Tl7 0.00090 -0.00182 -0.00176

K6 moved by 0.00189 0.01488 -0.00001
O1 0.00396 0.00313 -0.00005
O2 -0.00068 0.00023 -0.00035
O3 -0.00480 0.01394 0.01041
O4 0.00095 -0.00060 0.00273
O5 -0.00203 -0.00247 -0.00112
O6 0.00182 0.00494 0.00158
O7 -0.00013 -0.00226 -0.00043
O8 0.00085 -0.00001 -0.00092
O9 -0.00024 -0.00433 -0.00100
O10 0.00054 0.00261 0.00224
O11 -0.00162 0.00027 -0.00290
O12 -0.00099 -0.00010 0.00059
O13 0.00276 -0.00130 -0.00046
O14 0.00031 0.00027 -0.00067
O15 -0.00217 0.02930 0.00412
O16 -0.00016 -0.00170 0.00090
O17 0.00142 0.00372 -0.00088
O18 -0.00090 -0.00080 0.00131
Na1 0.00786 0.00700 0.00112
Na2 0.00121 0.00048 -0.00002
Na3 0.00017 0.00108 0.00013
Na4 -0.00071 -0.00296 0.00117
Na5 -0.00525 0.00189 -0.00186
Na6 -0.00080 0.00017 0.00043
Na7 0.00059 -0.00045 -0.00018
K1 0.00223 -0.00098 -0.00286
K2 0.00039 -0.00004 0.00030
K3 -0.00049 0.00132 0.00128
K4 -0.00469 0.00251 -0.00191
K5 -0.00046 0.00180 0.00089
K6 -0.00987 -0.07273 -0.02916
K7 -0.00019 0.00048 -0.00101
Ag1 -0.00077 -0.00042 -0.00070
Ag2 0.00106 0.00522 -0.00555
Ag3 0.00043 0.00135 -0.00018
Ag4 0.00007 -0.00053 0.00218
Ag5 -0.00102 0.00005 -0.00043
Ag6 0.00254 0.00077 -0.00146
Ag7 0.00151 0.00018 0.00236
Hg1 0.00284 0.00071 -0.00074
Hg2 0.00093 0.00042 -0.00014
Hg3 0.00052 -0.00057 0.00126
Hg4 0.00116 -0.00102 0.00043
Hg5 0.00149 -0.00551 0.00058
Hg6 0.00011 -0.00027 0.00066
Hg7 0.00030 -0.00031 -0.00011
Hg8 -0.00057 0.00201 -0.00009
Tl1 -0.00397 0.00521 0.00165
Tl2 0.00003 0.00139 -0.00035
Tl3 -0.00051 0.00241 0.00243
Tl4 -0.00021 0.00213 0.00106
Tl5 0.00649 -0.00022 0.00928
Tl6 -0.00114 0.00439 0.00756
Tl7 -0.00022 -0.00175 -0.00314

K6 moved by -0.00189 -0.01488 0.00001
O1 -0.00373 -0.00232 -0.00009
O2 -0.00124 0.00065 -0.00124
O3 0.00366 -0.01668 -0.01013
O4 0.00049 0.00015 -0.00060
O5 -0.00107 -0.00021 -0.00161
O6 -0.00036 -0.00305 -0.00146
O7 -0.00051 -0.00095 -0.00024
O8 0.00063 0.00013 -0.00030
O9 0.00061 0.00224 -0.00119
O10 -0.00092 0.00075 0.00038
O11 0.00176 -0.00102 0.00123
O12 -0.00143 -0.00075 0.00197
O13 0.00047 0.00128 -0.00021
O14 0.00056 -0.00002 -0.00027
O15 0.00272 -0.02850 -0.00224
O16 0.00018 -0.00059 0.00032
O17 -0.00222 -0.00312 0.00089
O18 -0.00047 -0.00073 0.00067
Na1 -0.00686 -0.00698 -0.00134
Na2 0.00010 0.00022 0.00113
Na3 0.00045 0.00050 0.00001
Na4 0.00077 0.00352 -0.00069
Na5 0.00291 -0.00205 -0.00474
Na6 -0.00097 -0.00033 0.00025
Na7 0.00056 -0.00044 0.00010
K1 -0.00231 0.00069 0.00284
K2 -0.00089 -0.00122 0.00039
K3 -0.00045 0.00134 0.00083
K4 0.00499 -0.00318 0.00346
K5 -0.00071 0.00104 0.00069
K6 0.01047 0.07186 0.03068
K7 0.00061 0.00021 -0.00166
Ag1 -0.00017 -0.00111 -0.00018
Ag2 0.00043 -0.00209 -0.00277
Ag3 0.00024 0.00116 -0.00014
Ag4 0.00007 0.00039 0.00202
Ag5 -0.00112 -0.00007 -0.00044
Ag6 0.00279 0.00045 -0.00130
Ag7 0.00140 0.00026 0.00280
Hg1 -0.00253 -0.00054 -0.00130
Hg2 0.00069 0.00108 -0.00082
Hg3 0.00182 -0.00440 -0.00320
Hg4 0.00115 -0.00076 -0.00041
Hg5 -0.00112 0.00124 -0.00040
Hg6 0.00022 -0.00043 0.00051
Hg7 0.00014 0.00014 0.00019
Hg8 -0.00056 0.00107 0.00002
Tl1 -0.00301 -0.00382 0.00225
Tl2 0.00005 0.00084 0.00006
Tl3 -0.00214 0.00019 0.00322
Tl4 0.00055 0.00073 0.00038
Tl5 -0.00597 0.00074 -0.00931
Tl6 -0.00083 -0.00425 -0.00922
Tl7 0.00009 -0.00328 0.00019

K6 moved by 0.00200 0.00469 0.01411
O1 0.00548 0.00174 0.00215
O2 -0.00121 0.00085 -0.00097
O3 -0.00444 0.01426 0.01271
O4 0.00059 0.00024 -0.00012
O5 -0.00177 -0.00138 -0.00094
O6 0.00015 0.00435 -0.00141
O7 -0.00022 -0.00218 -0.00016
O8 0.00090 0.00006 -0.00122
O9 -0.00012 -0.00409 -0.00062
O10 -0.00074 0.00233 0.00190
O11 -0.00140 -0.00049 -0.00284
O12 -0.00073 -0.00064 0.00003
O13 0.00231 -0.00056 -0.00002
O14 0.00034 0.00025 -0.00102
O15 -0.00055 0.01284 0.00254
O16 0.00003 -0.00071 0.00044
O17 -0.00277 0.00142 0.00246
O18 0.00019 0.00004 -0.00003
Na1 0.00416 0.00393 -0.00186
Na2 0.00043 -0.00007 0.00056
Na3 0.00013 0.00094 0.00016
Na4 -0.00600 0.00059 0.00972
Na5 -0.00371 0.00168 -0.00384
Na6 -0.00061 0.00035 0.00055
Na7 0.00060 -0.00058 0.00012
K1 -0.00339 -0.00275 0.00166
K2 0.00004 -0.00045 -0.00012
K3 -0.00029 0.00131 0.00185
K4 0.00091 -0.00222 -0.00079
K5 -0.00044 0.00169 0.00125
K6 -0.00506 -0.05130 -0.04724
K7 -0.00002 0.00067 -0.00128
Ag1 -0.00055 -0.00129 -0.00052
Ag2 0.00099 0.00390 -0.00544
Ag3 0.00041 0.00093 -0.00009
Ag4 0.00012 -0.00053 0.00218
Ag5 -0.00105 -0.00010 -0.00017
Ag6 0.00259 0.00057 -0.00162
Ag7 0.00146 0.00005 0.00284
Hg1 0.00130 0.00078 -0.00063
Hg2 0.00062 0.00048 0.00024
Hg3 0.00096 -0.00058 0.00051
Hg4 0.00116 -0.00089 0.00062
Hg5 0.00572 -0.00355 0.00353
Hg6 0.00016 -0.00016 0.00043
Hg7 0.00003 -0.00017 -0.00006
Hg8 -0.00057 0.00162 -0.00009
Tl1 -0.00402 0.00332 0.00114
Tl2 -0.00030 0.00081 0.00032
Tl3 -0.00094 0.00179 0.00320
Tl4 0.00005 0.00161 0.00056
Tl5 0.01179 0.00769 0.01290
Tl6 -0.00159 0.00696 0.00618
Tl7 -0.00113 -0.00533 0.00032

K6 moved by -0.00200 -0.00469 -0.01411
O1 -0.00519 -0.00096 -0.00226
O2 -0.00071 0.00002 -0.00063
O3 0.00327 -0.01699 -0.01210
O4 0.00085 -0.00069 0.00227
O5 -0.00132 -0.00129 -0.00180
O6 0.00127 -0.00247 0.00129
O7 -0.00041 -0.00103 -0.00052
O8 0.00057 0.00005 0.00001
O9 0.00047 0.00197 -0.00157
O10 0.00037 0.00104 0.00074
O11 0.00154 -0.00027 0.00119
O12 -0.00170 -0.00019 0.00254
O13 0.00092 0.00055 -0.00065
O14 0.00053 0.00000 0.00008
O15 0.00134 -0.01375 -0.00125
O16 -0.00002 -0.00158 0.00078
O17 0.00185 -0.00083 -0.00241
O18 -0.00158 -0.00159 0.00202
Na1 -0.00330 -0.00400 0.00156
Na2 0.00087 0.00077 0.00056
Na3 0.00049 0.00064 -0.00002
Na4 0.00624 -0.00002 -0.00947
Na5 0.00135 -0.00184 -0.00273
Na6 -0.00117 -0.00051 0.00014
Na7 0.00055 -0.00032 -0.00019
K1 0.00328 0.00240 -0.00169
K2 -0.00052 -0.00081 0.00081
K3 -0.00066 0.00136 0.00026
K4 -0.00053 0.00154 0.00239
K5 -0.00072 0.00116 0.00033
K6 0.00564 0.05241 0.04950
K7 0.00044 0.00002 -0.00140
Ag1 -0.00041 -0.00023 -0.00037
Ag2 0.00050 -0.00069 -0.00287
Ag3 0.00027 0.00158 -0.00023
Ag4 0.00003 0.00039 0.00202
Ag5 -0.00109 0.00009 -0.00070
Ag6 0.00274 0.00066 -0.00113
Ag7 0.00145 0.00039 0.00232
Hg1 -0.00099 -0.00061 -0.00138
Hg2 0.00100 0.00102 -0.00121
Hg3 0.00139 -0.00441 -0.00244
Hg4 0.00115 -0.00089 -0.00060
Hg5 -0.00516 -0.00073 -0.00325
Hg6 0.00016 -0.00054 0.00073
Hg7 0.00041 -0.00001 0.00014
Hg8 -0.00056 0.00145 0.00003
Tl1 -0.00295 -0.00195 0.00273
Tl2 0.00039 0.00142 -0.00061
Tl3 -0.00170 0.00082 0.00245
Tl4 0.00030 0.00125 0.00088
Tl5 -0.01157 -0.00744 -0.01320
Tl6 -0.00039 -0.00667 -0.00782
Tl7 0.00100 0.00033 -0.00327

K7 moved by 0.01500 0.00000 -0.00001
O1 0.00109 0.00126 0.00100
O2 -0.00074 0.00020 -0.00088
O3 -0.00089 -0.00089 0.00064
O4 0.00023 -0.00011 0.00095
O5 -0.00179 0.00043 -0.00343
O6 0.00046 0.00107 0.00036
O7 0.00044 -0.00158 -0.00119
O8 0.00387 0.00084 -0.00040
O9 -0.00264 -0.00269 -0.00112
O10 0.00033 0.00045 0.00136
O11 0.00162 -0.00232 0.00034
O12 -0.00135 -0.00022 0.00089
O13 0.00624 0.00280 -0.00204
O14 0.00102 0.00049 -0.00061
O15 -0.00365 -0.00138 0.00138
O16 0.00005 -0.00150 0.00039
O17 -0.00036 -0.00026 -0.00082
O18 -0.00027 -0.00081 0.00095
Na1 0.00450 0.00023 0.00250
Na2 0.00060 0.00035 0.00091
Na3 0.00153 0.00785 0.00162
Na4 0.00015 0.00031 0.00030
Na5 -0.00110 0.00001 -0.00307
Na6 -0.00097 -0.00010 0.00032
Na7 0.00057 -0.00036 0.00003
K1 -0.00032 -0.00194 0.00019
K2 -0.00052 -0.00031 0.00024
K3 -0.00003 0.00162 0.00166
K4 0.00012 -0.00072 -0.00184
K5 0.00288 -0.00175 -0.00220
K6 0.00109 -0.00030 0.00040
K7 -0.02613 -0.00977 -0.00111
Ag1 -0.00013 -0.00069 -0.00071
Ag2 0.00091 0.00176 -0.00402
Ag3 0.00037 0.00121 -0.00010
Ag4 -0.00023 -0.00052 0.00262
Ag5 -0.00105 0.00008 -0.00045
Ag6 0.00320 0.00038 -0.00135
Ag7 0.00111 0.00050 0.00226
Hg1 -0.00161 0.00061 -0.00082
Hg2 0.00001 0.00037 -0.00046
Hg3 0.00106 -0.00254 -0.00099
Hg4 0.00150 -0.00080 -0.00090
Hg5 0.00321 0.00641 0.00079
Hg6 -0.00025 -0.00035 0.00052
Hg7 0.00014 -0.00018 0.00009
Hg8 -0.00089 0.00170 0.00018
Tl1 -0.00072 0.00313 0.00004
Tl2 -0.00038 0.00147 0.00010
Tl3 -0.00061 0.00206 0.00313
Tl4 -0.00294 -0.00163 0.00294
Tl5 0.00031 0.00009 -0.00009
Tl6 0.01096 -0.00149 0.00111
Tl7 -0.00001 -0.00247 -0.00161

K7 moved by -0.01500 0.00000 0.00001
O1 -0.00081 -0.00047 -0.00112
O2 -0.00118 0.00067 -0.00072
O3 -0.00047 -0.00074 0.00053
O4 0.00121 -0.00035 0.00118
O5 -0.00131 -0.00312 0.00070
O6 0.00103 0.00078 -0.00017
O7 -0.00108 -0.00163 0.00051
O8 -0.00241 -0.00072 -0.00079
O9 0.00298 0.00057 -0.00108
O10 -0.00071 0.00295 0.00126
O11 -0.00216 0.00142 -0.00194
O12 -0.00108 -0.00063 0.00169
O13 -0.00296 -0.00262 0.00121
O14 -0.00015 -0.00023 -0.00033
O15 0.00448 -0.00004 -0.00005
O16 -0.00004 -0.00078 0.00083
O17 -0.00051 0.00088 0.00085
O18 -0.00113 -0.00073 0.00105
Na1 -0.00370 -0.00030 -0.00280
Na2 0.00071 0.00035 0.00020
Na3 -0.00096 -0.00624 -0.00147
Na4 -0.00005 0.00022 0.00008
Na5 -0.00127 -0.00019 -0.00353
Na6 -0.00080 -0.00006 0.00036
Na7 0.00058 -0.00054 -0.00011
K1 0.00021 0.00162 -0.00019
K2 0.00004 -0.00095 0.00045
K3 -0.00092 0.00104 0.00046
K4 0.00021 0.00007 0.00342
K5 -0.00406 0.00464 0.00382
K6 -0.00064 0.00072 0.00080
K7 0.02713 0.01056 -0.00155
Ag1 -0.00083 -0.00085 -0.00018
Ag2 0.00058 0.00147 -0.00430
Ag3 0.00030 0.00130 -0.00021
Ag4 0.00038 0.00038 0.00161
Ag5 -0.00110 -0.00010 -0.00042
Ag6 0.00213 0.00085 -0.00140
Ag7 0.00181 -0.00006 0.00291
Hg1 0.00195 -0.00045 -0.00120
Hg2 0.00163 0.00115 -0.00055
Hg3 0.00130 -0.00243 -0.00095
Hg4 0.00080 -0.00097 0.00093
Hg5 -0.00289 -0.01083 -0.00057
Hg6 0.00057 -0.00035 0.00064
Hg7 0.00030 0.00001 -0.00002
Hg8 -0.00023 0.00138 -0.00024
Tl1 -0.00626 -0.00171 0.00379
Tl2 0.00048 0.00074 -0.00040
Tl3 -0.00204 0.00055 0.00253
Tl4 0.00333 0.00448 -0.00148
Tl5 0.00026 0.00034 0.00012
Tl6 -0.01260 0.00151 -0.00281
Tl7 -0.00010 -0.00254 -0.00133

K7 moved by 0.00189 0.01488 -0.00001
O1 0.00072 -0.00106 -0.00197
O2 -0.00101 0.00062 -0.00080
O3 -0.00047 -0.00135 0.00092
O4 0.00059 -0.00076 0.00066
O5 -0.00083 -0.00031 -0.00051
O6 0.00078 0.00133 -0.00028
O7 -0.00090 -0.00226 0.00182
O8 0.00283 0.00736 0.00325
O9 -0.00168 -0.00045 -0.00116
O10 -0.00060 -0.00036 0.00141
O11 -0.00082 0.00047 -0.00025
O12 -0.00094 0.00022 0.00060
O13 0.00777 0.00926 -0.00510
O14 0.00097 -0.00025 -0.00003
O15 -0.00026 0.00097 0.00040
O16 0.00024 -0.00295 0.00049
O17 -0.00112 0.00036 -0.00063
O18 -0.00014 -0.00116 0.00022
Na1 0.00138 -0.00126 0.00053
Na2 0.00063 -0.00007 0.00095
Na3 0.00691 0.01031 0.00266
Na4 0.00008 0.00029 0.00051
Na5 -0.00098 0.00072 -0.00320
Na6 -0.00080 0.00003 0.00012
Na7 0.00060 -0.00011 -0.00008
K1 -0.00155 0.00359 -0.00045
K2 -0.00012 0.00044 0.00027
K3 -0.00007 0.00133 0.00167
K4 0.00006 -0.00159 0.00093
K5 -0.00292 0.00137 0.00209
K6 0.00014 0.00031 0.00090
K7 -0.01337 -0.04236 -0.00034
Ag1 -0.00022 0.00017 0.00001
Ag2 0.00040 0.00220 -0.00435
Ag3 0.00029 0.00139 -0.00025
Ag4 0.00001 0.00017 0.00232
Ag5 -0.00099 0.00037 -0.00062
Ag6 0.00254 0.00080 -0.00175
Ag7 0.00115 0.00088 0.00236
Hg1 0.00102 0.00073 0.00027
Hg2 -0.00004 -0.00187 0.00135
Hg3 0.00068 -0.00252 -0.00102
Hg4 0.00141 -0.00093 -0.00050
Hg5 0.00536 0.00554 0.00056
Hg6 -0.00037 0.00015 -0.00037
Hg7 0.00024 0.00015 0.00033
Hg8 -0.00064 0.00113 -0.00077
Tl1 -0.00016 0.00069 0.00063
Tl2 -0.00038 0.00291 0.00092
Tl3 -0.00115 0.00187 0.00288
Tl4 -0.00454 0.00834 -0.00673
Tl5 -0.00030 0.00035 0.00064
Tl6 0.00092 -0.00266 -0.00055
Tl7 -0.00036 -0.00253 -0.00095

K7 moved by -0.00189 -0.01488 0.00001
O1 -0.00044 0.00186 0.00187
O2 -0.00092 0.00026 -0.00080
O3 -0.00089 -0.00027 0.00026
O4 0.00085 0.00031 0.00147
O5 -0.00225 -0.00234 -0.00224
O6 0.00071 0.00051 0.00046
O7 0.00026 -0.00094 -0.00249
O8 -0.00127 -0.00697 -0.00403
O9 0.00202 -0.00164 -0.00104
O10 0.00024 0.00374 0.00120
O11 0.00093 -0.00127 -0.00138
O12 -0.00148 -0.00106 0.00197
O13 -0.00412 -0.00876 0.00392
O14 -0.00010 0.00049 -0.00091
O15 0.00114 -0.00237 0.00091
O16 -0.00024 0.00067 0.00072
O17 0.00026 0.00023 0.00065
O18 -0.00125 -0.00038 0.00178
Na1 -0.00050 0.00120 -0.00076
Na2 0.00067 0.00078 0.00016
Na3 -0.00614 -0.00859 -0.00246
Na4 0.00002 0.00024 -0.00013
Na5 -0.00138 -0.00090 -0.00340
Na6 -0.00097 -0.00019 0.00057
Na7 0.00056 -0.00079 0.00001
K1 0.00149 -0.00397 0.00044
K2 -0.00037 -0.00171 0.00041
K3 -0.00088 0.00133 0.00045
K4 0.00028 0.00095 0.00066
K5 0.00176 0.00144 -0.00052
K6 0.00030 0.00012 0.00030
K7 0.01352 0.04225 -0.00214
Ag1 -0.00074 -0.00169 -0.00090
Ag2 0.00108 0.00104 -0.00397
Ag3 0.00039 0.00112 -0.00006
Ag4 0.00013 -0.00031 0.00189
Ag5 -0.00116 -0.00039 -0.00024
Ag6 0.00279 0.00043 -0.00100
Ag7 0.00176 -0.00043 0.00281
Hg1 -0.00072 -0.00059 -0.00235
Hg2 0.00168 0.00338 -0.00236
Hg3 0.00167 -0.00244 -0.00092
Hg4 0.00090 -0.00084 0.00051
Hg5 -0.00518 -0.00992 -0.00034
Hg6 0.00069 -0.00090 0.00159
Hg7 0.00020 -0.00032 -0.00026
Hg8 -0.00049 0.00194 0.00071
Tl1 -0.00681 0.00069 0.00322
Tl2 0.00048 -0.00070 -0.00120
Tl3 -0.00148 0.00072 0.00278
Tl4 0.00478 -0.00535 0.00800
Tl5 0.00087 0.00008 -0.00062
Tl6 -0.00292 0.00274 -0.00124
Tl7 0.00024 -0.00247 -0.00199

K7 moved by 0.00200 0.00469 0.01411
O1 0.00109 -0.00175 -0.00184
O2 -0.00142 -0.00019 -0.00227
O3 -0.00049 -0.00127 0.00011
O4 0.00084 -0.00088 0.00111
O5 -0.00374 0.00235 -0.00473
O6 0.00138 0.00117 -0.00096
O7 -0.00029 -0.00116 -0.00109
O8 0.00310 0.00714 0.00744
O9 -0.00056 -0.00128 0.00023
O10 -0.00064 0.00115 0.00246
O11 -0.00023 0.00013 0.00198
O12 -0.00037 0.00111 -0.00084
O13 0.00075 -0.00059 0.00399
O14 0.00023 0.00040 -0.00085
O15 0.00233 -0.00016 0.00206
O16 -0.00041 -0.00174 0.00116
O17 -0.00152 -0.00030 -0.00061
O18 0.00088 -0.00223 -0.00058
Na1 0.00411 -0.00010 0.00093
Na2 0.00100 0.00051 0.00193
Na3 0.00379 0.00652 -0.00137
Na4 -0.00018 0.00040 0.00096
Na5 -0.00085 0.00037 -0.00284
Na6 -0.00068 -0.00027 0.00071
Na7 0.00068 -0.00040 0.00005
K1 -0.00060 0.00116 -0.00124
K2 -0.00033 -0.00032 0.00015
K3 0.00035 0.00178 0.00191
K4 -0.00223 -0.00004 0.00510
K5 -0.00403 0.00308 0.00124
K6 -0.00010 0.00055 0.00067
K7 -0.00642 -0.01354 -0.02678
Ag1 -0.00021 -0.00088 -0.00061
Ag2 0.00072 0.00142 -0.00430
Ag3 0.00040 0.00120 -0.00006
Ag4 0.00005 -0.00018 0.00251
Ag5 -0.00129 0.00019 -0.00017
Ag6 0.00356 0.00012 -0.00080
Ag7 0.00139 0.00014 0.00190
Hg1 0.00121 0.00131 0.00023
Hg2 -0.00110 -0.00166 0.00835
Hg3 0.00089 -0.00253 -0.00069
Hg4 0.00124 -0.00090 -0.00011
Hg5 0.00268 0.00092 -0.00152
Hg6 0.00022 -0.00115 0.00127
Hg7 0.00019 -0.00019 0.00003
Hg8 -0.00113 0.00136 0.00103
Tl1 -0.00498 -0.00010 0.00147
Tl2 -0.00004 0.00471 0.00209
Tl3 -0.00113 0.00187 0.00254
Tl4 0.00171 -0.00491 0.00176
Tl5 -0.00023 0.00060 0.00108
Tl6 0.00125 -0.00061 -0.00326
Tl7 -0.00084 -0.00231 -0.00090

K7 moved by -0.00200 -0.00469 -0.01411
O1 -0.00081 0.00256 0.00172
O2 -0.00050 0.00106 0.00068
O3 -0.00086 -0.00034 0.00105
O4 0.00060 0.00042 0.00103
O5 0.00069 -0.00507 0.00201
O6 0.00011 0.00069 0.00115
O7 -0.00034 -0.00204 0.00040
O8 -0.00145 -0.00628 -0.00771
O9 0.00092 -0.00081 -0.00242
O10 0.00028 0.00223 0.00014
O11 0.00038 -0.00091 -0.00360
O12 -0.00203 -0.00193 0.00339
O13 0.00251 0.00063 -0.00465
O14 0.00065 -0.00015 -0.00008
O15 -0.00145 -0.00126 -0.00076
O16 0.00041 -0.00054 0.00006
O17 0.00067 0.00091 0.00063
O18 -0.00225 0.00067 0.00257
Na1 -0.00329 0.00004 -0.00117
Na2 0.00030 0.00020 -0.00083
Na3 -0.00315 -0.00492 0.00145
Na4 0.00027 0.00013 -0.00057
Na5 -0.00152 -0.00056 -0.00375
Na6 -0.00108 0.00011 -0.00002
Na7 0.00047 -0.00050 -0.00012
K1 0.00050 -0.00147 0.00123
K2 -0.00016 -0.00094 0.00054
K3 -0.00129 0.00089 0.00021
K4 0.00261 -0.00061 -0.00357
K5 0.00285 -0.00024 0.00031
K6 0.00054 -0.00012 0.00054
K7 0.00667 0.01343 0.02296
Ag1 -0.00075 -0.00064 -0.00028
Ag2 0.00077 0.00181 -0.00401
Ag3 0.00028 0.00131 -0.00026
Ag4 0.00009 0.00005 0.00171
Ag5 -0.00086 -0.00021 -0.00069
Ag6 0.00177 0.00110 -0.00195
Ag7 0.00153 0.00031 0.00326
Hg1 -0.00091 -0.00122 -0.00231
Hg2 0.00270 0.00316 -0.00908
Hg3 0.00146 -0.00244 -0.00125
Hg4 0.00107 -0.00087 0.00012
Hg5 -0.00230 -0.00513 0.00179
Hg6 0.00010 0.00043 -0.00009
Hg7 0.00025 0.00002 0.00004
Hg8 0.00000 0.00172 -0.00109
Tl1 -0.00202 0.00147 0.00241
Tl2 0.00014 -0.00245 -0.00236
Tl3 -0.00151 0.00072 0.00311
Tl4 -0.00135 0.00778 -0.00025
Tl5 0.00081 -0.00017 -0.00106
Tl6 -0.00322 0.00069 0.00145
Tl7 0.00071 -0.00268 -0.00204

Ag1 moved by 0.01500 0.00000 -0.00001
O1 -0.00110 0.00064 0.00017
O2 -0.00133 0.00062 -0.00069
O3 -0.00049 -0.00062 0.00058
O4 0.00133 -0.00057 0.00493
O5 0.00014 0.00061 0.00134
O6 0.00064 0.00050 0.00049
O7 -0.00039 -0.00166 0.00006
O8 0.00055 0.00017 -0.00034
O9 -0.00070 -0.00516 -0.00118
O10 0.02554 0.02588 -0.00973
O11 0.00079 -0.00126 -0.00174
O12 -0.00090 -0.00035 0.00133
O13 0.00098 -0.00016 -0.00071
O14 -0.00015 0.00033 -0.00028
O15 0.00055 -0.00158 0.00050
O16 -0.00861 0.00212 0.00172
O17 -0.00006 -0.00024 0.00083
O18 0.00018 -0.00090 0.00098
Na1 -0.00006 0.00024 -0.00009
Na2 0.00044 0.00054 0.00025
Na3 0.00082 0.00093 0.00003
Na4 -0.00026 0.00016 0.00002
Na5 -0.00216 0.00025 -0.00614
Na6 -0.00070 -0.00008 0.00027
Na7 0.00129 -0.00067 -0.00049
K1 0.00087 -0.00061 0.00029
K2 0.00213 -0.00123 -0.00021
K3 -0.00014 0.00147 0.00077
K4 0.00054 -0.00016 0.00082
K5 -0.00120 0.00259 0.00037
K6 -0.00009 -0.00004 0.00066
K7 0.00056 0.00056 -0.00117
Ag1 -0.10028 -0.03196 0.01742
Ag2 0.00958 0.00432 0.00898
Ag3 0.00026 0.00107 -0.00011
Ag4 0.00009 -0.00013 0.00183
Ag5 -0.00129 0.00009 -0.00003
Ag6 0.00179 0.00111 -0.00147
Ag7 0.01684 0.00183 0.01653
Hg1 0.00134 0.00062 -0.00171
Hg2 0.00088 0.00092 -0.00063
Hg3 0.00089 -0.00231 -0.00062
Hg4 0.00105 -0.00088 0.00021
Hg5 -0.00086 0.00498 0.00294
Hg6 0.00021 -0.00067 0.00055
Hg7 -0.00012 -0.00522 -0.00468
Hg8 -0.00046 0.00166 -0.00042
Tl1 -0.00237 0.00173 0.00279
Tl2 -0.00058 0.00017 -0.00020
Tl3 0.05067 0.01653 -0.02111
Tl4 0.00523 -0.01565 -0.01029
Tl5 0.00070 0.00000 -0.00022
Tl6 -0.00177 0.00137 -0.00064
Tl7 -0.00081 -0.00188 -0.00276

Ag1 moved by -0.01500 0.00000 0.00001
O1 0.00138 0.00015 -0.00030
O2 -0.00059 0.00027 -0.00089
O3 -0.00085 -0.00100 0.00061
O4 0.00012 0.00011 -0.00276
O5 -0.00322 -0.00330 -0.00411
O6 0.00086 0.00134 -0.00030
O7 -0.00025 -0.00155 -0.00075
O8 0.00093 -0.00006 -0.00086
O9 0.00104 0.00301 -0.00102
O10 -0.02487 -0.02088 0.01189
O11 -0.00063 0.00052 0.00011
O12 -0.00152 -0.00049 0.00124
O13 0.00226 0.00014 0.00003
O14 0.00104 -0.00008 -0.00066
O15 0.00032 0.00015 0.00082
O16 0.00847 -0.00437 -0.00046
O17 -0.00081 0.00084 -0.00082
O18 -0.00157 -0.00067 0.00102
Na1 0.00092 -0.00030 -0.00015
Na2 0.00086 0.00016 0.00086
Na3 -0.00020 0.00066 0.00011
Na4 0.00036 0.00038 0.00037
Na5 -0.00021 -0.00042 -0.00046
Na6 -0.00106 -0.00008 0.00042
Na7 -0.00013 -0.00023 0.00040
K1 -0.00097 0.00026 -0.00029
K2 -0.00255 -0.00003 0.00089
K3 -0.00081 0.00119 0.00134
K4 -0.00019 -0.00049 0.00075
K5 0.00004 0.00025 0.00121
K6 0.00053 0.00048 0.00054
K7 -0.00014 0.00013 -0.00151
Ag1 0.10131 0.02997 -0.01926
Ag2 -0.00856 -0.00127 -0.01799
Ag3 0.00040 0.00144 -0.00019
Ag4 0.00004 0.00001 0.00238
Ag5 -0.00086 -0.00011 -0.00083
Ag6 0.00353 0.00011 -0.00128
Ag7 -0.01324 -0.00115 -0.01071
Hg1 -0.00102 -0.00046 -0.00032
Hg2 0.00075 0.00059 -0.00034
Hg3 0.00146 -0.00267 -0.00132
Hg4 0.00126 -0.00089 -0.00020
Hg5 0.00127 -0.00918 -0.00271
Hg6 0.00012 -0.00004 0.00061
Hg7 0.00057 0.00510 0.00480
Hg8 -0.00067 0.00140 0.00036
Tl1 -0.00461 -0.00037 0.00107
Tl2 0.00065 0.00207 -0.00009
Tl3 -0.05633 -0.01486 0.02820
Tl4 -0.00500 0.01820 0.01161
Tl5 -0.00014 0.00044 0.00025
Tl6 -0.00018 -0.00127 -0.00115
Tl7 0.00069 -0.00313 -0.00019

Ag1 moved by 0.00189 0.01488 -0.00001
O1 -0.00129 0.00053 0.00060
O2 -0.00086 -0.00052 -0.00147
O3 -0.00049 0.00046 0.00025
O4 0.00088 0.00037 -0.00092
O5 -0.00416 -0.00554 -0.00607
O6 0.00068 0.00062 0.00024
O7 0.00076 0.00025 -0.00221
O8 0.00083 -0.00010 -0.00050
O9 0.00137 -0.00003 -0.00048
O10 0.02213 0.02106 -0.01098
O11 0.00039 -0.00377 -0.00179
O12 -0.00085 -0.00006 0.00126
O13 0.00728 -0.00101 -0.00026
O14 -0.00072 0.00057 -0.00133
O15 0.00100 -0.00158 0.00111
O16 -0.00375 0.00081 0.00071
O17 -0.00019 -0.00117 0.00158
O18 -0.00080 -0.00100 0.00103
Na1 0.00067 0.00114 -0.00058
Na2 0.00068 0.00094 0.00036
Na3 -0.00002 0.00054 -0.00039
Na4 -0.00018 0.00016 -0.00012
Na5 -0.00091 -0.00075 -0.00849
Na6 -0.00100 -0.00034 0.00049
Na7 0.00049 -0.00055 0.00035
K1 0.00108 -0.00015 0.00018
K2 0.00074 -0.00237 -0.00056
K3 -0.00057 0.00140 0.00115
K4 0.00008 0.00021 0.00081
K5 0.00022 0.00335 -0.00057
K6 -0.00073 0.00065 0.00002
K7 0.00034 0.00130 -0.00176
Ag1 -0.04506 -0.06750 -0.01503
Ag2 0.00632 0.00172 0.00295
Ag3 0.00097 0.00128 -0.00074
Ag4 0.00044 -0.00050 0.00222
Ag5 -0.00138 0.00022 -0.00017
Ag6 0.00350 0.00043 -0.00053
Ag7 0.01163 -0.00070 0.01337
Hg1 0.00150 0.00118 -0.00253
Hg2 0.00083 0.00096 -0.00049
Hg3 0.00169 -0.00283 -0.00068
Hg4 0.00108 -0.00112 0.00058
Hg5 0.00071 0.01147 0.00296
Hg6 0.00015 -0.00045 0.00054
Hg7 -0.00372 0.00688 0.01050
Hg8 -0.00102 0.00222 0.00094
Tl1 -0.00470 0.00181 0.00174
Tl2 0.00042 0.00094 0.00081
Tl3 0.02141 0.00356 -0.00850
Tl4 -0.01689 0.02718 0.02299
Tl5 0.00081 -0.00006 -0.00041
Tl6 -0.00197 0.00016 -0.00129
Tl7 0.00016 -0.00224 -0.00089

Ag1 moved by -0.00189 -0.01488 0.00001
O1 0.00157 0.00026 -0.00072
O2 -0.00107 0.00140 -0.00014
O3 -0.00087 -0.00209 0.00092
O4 0.00055 -0.00083 0.00306
O5 0.00106 0.00281 0.00325
O6 0.00082 0.00123 -0.00006
O7 -0.00139 -0.00345 0.00156
O8 0.00064 0.00022 -0.00071
O9 -0.00101 -0.00207 -0.00171
O10 -0.02063 -0.01622 0.01303
O11 -0.00022 0.00294 0.00016
O12 -0.00157 -0.00078 0.00131
O13 -0.00397 0.00099 -0.00043
O14 0.00155 -0.00031 0.00039
O15 -0.00012 0.00016 0.00021
O16 0.00379 -0.00310 0.00050
O17 -0.00069 0.00176 -0.00155
O18 -0.00058 -0.00055 0.00096
Na1 0.00019 -0.00119 0.00033
Na2 0.00063 -0.00024 0.00075
Na3 0.00064 0.00104 0.00053
Na4 0.00027 0.00038 0.00051
Na5 -0.00146 0.00055 0.00185
Na6 -0.00077 0.00017 0.00020
Na7 0.00067 -0.00035 -0.00041
K1 -0.00117 -0.00017 -0.00018
K2 -0.00123 0.00109 0.00124
K3 -0.00038 0.00126 0.00096
K4 0.00027 -0.00086 0.00076
K5 -0.00140 -0.00057 0.00220
K6 0.00116 -0.00021 0.00117
K7 0.00009 -0.00059 -0.00092
Ag1 0.04178 0.06518 0.01504
Ag2 -0.00486 0.00159 -0.01132
Ag3 -0.00029 0.00123 0.00042
Ag4 -0.00031 0.00037 0.00199
Ag5 -0.00077 -0.00024 -0.00069
Ag6 0.00184 0.00079 -0.00221
Ag7 -0.00860 0.00107 -0.00809
Hg1 -0.00117 -0.00102 0.00049
Hg2 0.00079 0.00054 -0.00048
Hg3 0.00066 -0.00214 -0.00125
Hg4 0.00122 -0.00066 -0.00056
Hg5 -0.00022 -0.01548 -0.00275
Hg6 0.00018 -0.00026 0.00062
Hg7 0.00397 -0.00680 -0.00995
Hg8 -0.00012 0.00085 -0.00099
Tl1 -0.00231 -0.00044 0.00213
Tl2 -0.00034 0.00128 -0.00110
Tl3 -0.02437 -0.00074 0.01431
Tl4 0.01803 -0.02546 -0.02251
Tl5 -0.00024 0.00049 0.00044
Tl6 0.00000 -0.00007 -0.00050
Tl7 -0.00028 -0.00276 -0.00204

Ag1 moved by 0.00200 0.00469 0.01411
O1 -0.00007 0.00043 0.00028
O2 -0.00146 -0.00010 -0.00220
O3 -0.00106 -0.00124 0.00087
O4 0.00039 -0.00027 0.00317
O5 -0.00304 -0.00357 -0.00493
O6 0.00081 0.00095 0.00017
O7 -0.00040 -0.00062 -0.00034
O8 0.00078 0.00050 -0.00003
O9 0.00042 -0.00030 -0.00071
O10 0.00621 0.00688 -0.00092
O11 -0.00006 -0.00191 -0.00095
O12 -0.00086 -0.00028 0.00072
O13 0.00833 -0.00095 -0.00113
O14 -0.00044 0.00024 -0.00086
O15 0.00087 -0.00093 0.00068
O16 0.00096 -0.00091 0.00102
O17 -0.00021 -0.00001 0.00032
O18 0.00007 -0.00008 0.00027
Na1 0.00067 0.00054 -0.00024
Na2 0.00059 0.00054 0.00074
Na3 -0.00025 0.00045 -0.00061
Na4 -0.00014 0.00006 0.00021
Na5 -0.00299 -0.00259 0.00123
Na6 -0.00092 -0.00009 0.00055
Na7 0.00090 -0.00059 0.00051
K1 0.00008 0.00024 -0.00032
K2 -0.00065 -0.00135 0.00002
K3 -0.00026 0.00131 0.00113
K4 0.00010 -0.00013 0.00096
K5 -0.00062 0.00084 0.00077
K6 0.00026 0.00003 0.00039
K7 0.00003 0.00113 -0.00174
Ag1 -0.00646 -0.04073 -0.05789
Ag2 0.01274 0.00456 0.00713
Ag3 0.00075 0.00116 -0.00076
Ag4 0.00081 -0.00083 0.00194
Ag5 -0.00110 0.00055 0.00034
Ag6 0.00325 0.00052 -0.00078
Ag7 0.01357 0.00182 0.01061
Hg1 0.00033 0.00028 -0.00137
Hg2 0.00081 0.00072 -0.00041
Hg3 0.00129 -0.00226 -0.00029
Hg4 0.00103 -0.00104 0.00013
Hg5 0.00134 0.00221 -0.00055
Hg6 0.00025 -0.00046 0.00091
Hg7 -0.00535 0.01117 0.01360
Hg8 -0.00118 0.00201 0.00114
Tl1 -0.00470 0.00155 0.00320
Tl2 0.00008 -0.00089 0.00048
Tl3 -0.00853 -0.00407 0.00345
Tl4 -0.01568 0.02742 0.02278
Tl5 0.00066 -0.00004 -0.00006
Tl6 -0.00110 0.00024 -0.00111
Tl7 -0.00084 -0.00208 -0.00153

Ag1 moved by -0.00200 -0.00469 -0.01411
O1 0.00037 0.00036 -0.00041
O2 -0.00048 0.00097 0.00058
O3 -0.00028 -0.00038 0.00033
O4 0.00105 -0.00019 -0.00099
O5 -0.00005 0.00083 0.00214
O6 0.00069 0.00090 0.00002
O7 -0.00021 -0.00259 -0.00039
O8 0.00069 -0.00037 -0.00118
O9 -0.00006 -0.00181 -0.00150
O10 -0.00665 -0.00353 0.00349
O11 0.00023 0.00114 -0.00067
O12 -0.00157 -0.00056 0.00183
O13 -0.00512 0.00093 0.00047
O14 0.00132 0.00001 -0.00008
O15 0.00000 -0.00049 0.00064
O16 -0.00104 -0.00134 0.00024
O17 -0.00066 0.00062 -0.00032
O18 -0.00145 -0.00147 0.00171
Na1 0.00019 -0.00061 0.00000
Na2 0.00071 0.00017 0.00038
Na3 0.00088 0.00113 0.00075
Na4 0.00025 0.00048 0.00018
Na5 0.00070 0.00249 -0.00792
Na6 -0.00085 -0.00007 0.00014
Na7 0.00026 -0.00031 -0.00059
K1 -0.00019 -0.00058 0.00031
K2 0.00016 0.00010 0.00068
K3 -0.00069 0.00135 0.00099
K4 0.00025 -0.00052 0.00061
K5 -0.00055 0.00199 0.00081
K6 0.00018 0.00040 0.00081
K7 0.00039 -0.00044 -0.00094
Ag1 0.00538 0.03984 0.05767
Ag2 -0.01217 -0.00156 -0.01621
Ag3 -0.00008 0.00135 0.00045
Ag4 -0.00066 0.00069 0.00227
Ag5 -0.00104 -0.00056 -0.00119
Ag6 0.00208 0.00070 -0.00196
Ag7 -0.00998 -0.00121 -0.00515
Hg1 -0.00002 -0.00013 -0.00066
Hg2 0.00081 0.00079 -0.00055
Hg3 0.00107 -0.00272 -0.00166
Hg4 0.00127 -0.00073 -0.00012
Hg5 -0.00092 -0.00651 0.00072
Hg6 0.00009 -0.00024 0.00026
Hg7 0.00536 -0.01061 -0.01275
Hg8 0.00004 0.00107 -0.00118
Tl1 -0.00229 -0.00018 0.00066
Tl2 0.00001 0.00309 -0.00077
Tl3 0.00599 0.00671 0.00205
Tl4 0.01680 -0.02578 -0.02196
Tl5 -0.00010 0.00048 0.00009
Tl6 -0.00084 -0.00015 -0.00069
Tl7 0.00072 -0.00293 -0.00141

Ag2 moved by 0.01500 0.00000 -0.00001
O1 -0.00040 0.00060 -0.00038
O2 -0.00116 0.00058 -0.00097
O3 0.00826 0.01816 -0.01138
O4 0.00085 -0.00036 0.00195
O5 0.00035 -0.00166 -0.00088
O6 0.00070 0.00047 0.00008
O7 -0.00025 -0.00135 0.00009
O8 0.00066 0.00006 -0.00071
O9 -0.00030 0.00010 -0.00008
O10 0.00066 0.00161 0.00163
O11 0.00060 -0.00059 -0.00059
O12 -0.00114 -0.00067 0.00155
O13 -0.00289 0.00172 0.00061
O14 0.00027 0.00013 -0.00035
O15 0.00034 -0.00761 0.00380
O16 0.00057 -0.00130 0.00008
O17 -0.00035 0.00008 0.00004
O18 -0.00016 -0.00099 0.00062
Na1 -0.00031 0.00038 -0.00012
Na2 0.00057 0.00038 0.00062
Na3 0.00079 0.00067 0.00024
Na4 0.00023 0.00041 0.00018
Na5 0.00175 0.00224 -0.00416
Na6 -0.00086 -0.00014 0.00022
Na7 0.00073 -0.00048 -0.00001
K1 0.00017 -0.00007 -0.00026
K2 0.00748 -0.00198 -0.00111
K3 -0.00037 0.00136 0.00091
K4 0.00070 -0.00012 0.00107
K5 -0.00086 0.00137 0.00084
K6 -0.00001 0.00055 0.00078
K7 0.00037 -0.00002 -0.00126
Ag1 0.00881 0.00382 0.01035
Ag2 -0.04683 -0.03436 0.01714
Ag3 0.00026 0.00095 -0.00068
Ag4 0.00007 0.00006 0.00206
Ag5 -0.00119 -0.00014 -0.00058
Ag6 0.00065 -0.00150 -0.00149
Ag7 0.00113 0.00031 0.00234
Hg1 0.00044 0.00016 -0.00106
Hg2 0.00071 0.00078 -0.00059
Hg3 0.00309 -0.00314 -0.00908
Hg4 0.00115 -0.00101 0.00009
Hg5 0.00015 -0.00174 0.00024
Hg6 0.00020 -0.00040 0.00060
Hg7 0.00016 0.00018 0.00039
Hg8 -0.00048 0.00115 -0.00021
Tl1 0.01433 0.02378 -0.00767
Tl2 -0.00004 0.00079 -0.00006
Tl3 -0.00132 0.00019 0.00154
Tl4 0.00273 -0.00136 -0.00240
Tl5 -0.00013 0.00019 0.00046
Tl6 -0.00121 -0.00020 -0.00284
Tl7 0.00028 -0.00204 -0.00158

Ag2 moved by -0.01500 0.00000 0.00001
O1 0.00069 0.00018 0.00027
O2 -0.00077 0.00029 -0.00063
O3 -0.01000 -0.01968 0.01241
O4 0.00059 -0.00010 0.00021
O5 -0.00344 -0.00103 -0.00186
O6 0.00079 0.00138 0.00011
O7 -0.00036 -0.00187 -0.00076
O8 0.00082 0.00007 -0.00050
O9 0.00067 -0.00219 -0.00213
O10 -0.00102 0.00177 0.00099
O11 -0.00043 -0.00017 -0.00105
O12 -0.00128 -0.00017 0.00102
O13 0.00585 -0.00172 -0.00122
O14 0.00061 0.00012 -0.00059
O15 0.00053 0.00622 -0.00247
O16 -0.00059 -0.00097 0.00114
O17 -0.00050 0.00052 -0.00002
O18 -0.00121 -0.00055 0.00137
Na1 0.00116 -0.00045 -0.00013
Na2 0.00073 0.00032 0.00049
Na3 -0.00016 0.00091 -0.00010
Na4 -0.00014 0.00012 0.00021
Na5 -0.00406 -0.00235 -0.00247
Na6 -0.00091 -0.00002 0.00046
Na7 0.00043 -0.00042 -0.00006
K1 -0.00026 -0.00026 0.00026
K2 -0.00827 0.00078 0.00185
K3 -0.00057 0.00130 0.00121
K4 -0.00034 -0.00053 0.00050
K5 -0.00031 0.00147 0.00074
K6 0.00045 -0.00014 0.00041
K7 0.00005 0.00071 -0.00141
Ag1 -0.00933 -0.00515 -0.01056
Ag2 0.04899 0.03815 -0.02623
Ag3 0.00042 0.00157 0.00037
Ag4 0.00007 -0.00019 0.00214
Ag5 -0.00096 0.00013 -0.00029
Ag6 0.00465 0.00273 -0.00122
Ag7 0.00178 0.00014 0.00282
Hg1 -0.00013 -0.00001 -0.00098
Hg2 0.00091 0.00071 -0.00037
Hg3 -0.00079 -0.00177 0.00712
Hg4 0.00115 -0.00077 -0.00007
Hg5 0.00025 -0.00250 -0.00001
Hg6 0.00013 -0.00030 0.00057
Hg7 0.00028 -0.00035 -0.00032
Hg8 -0.00064 0.00193 0.00014
Tl1 -0.02169 -0.02338 0.01166
Tl2 0.00012 0.00143 -0.00024
Tl3 -0.00129 0.00244 0.00413
Tl4 -0.00225 0.00414 0.00379
Tl5 0.00075 0.00023 -0.00042
Tl6 -0.00074 0.00028 0.00104
Tl7 -0.00041 -0.00296 -0.00137

Ag2 moved by 0.00189 0.01488 -0.00001
O1 0.00113 -0.00012 -0.00076
O2 -0.00088 0.00007 -0.00098
O3 0.01238 0.04746 -0.02258
O4 0.00079 -0.00009 0.00090
O5 -0.00209 -0.00095 -0.00222
O6 0.00054 -0.00127 0.00077
O7 -0.00097 -0.00056 -0.00159
O8 0.00064 -0.00029 0.00026
O9 0.00106 -0.00063 0.00062
O10 0.00052 0.00314 0.00083
O11 0.00022 -0.00094 -0.00040
O12 -0.00189 -0.00055 0.00285
O13 -0.00273 -0.00051 0.00078
O14 0.00031 0.00065 -0.00051
O15 0.00133 -0.00711 0.00302
O16 -0.00029 -0.00057 0.00121
O17 -0.00095 -0.00064 -0.00041
O18 -0.00104 -0.00118 0.00150
Na1 0.00003 0.00087 0.00002
Na2 0.00066 0.00089 0.00068
Na3 0.00044 0.00070 -0.00092
Na4 0.00064 0.00150 -0.00065
Na5 0.00279 0.00047 -0.00321
Na6 -0.00100 -0.00065 0.00046
Na7 0.00052 -0.00047 -0.00010
K1 -0.00016 -0.00033 0.00021
K2 -0.00044 -0.00232 0.00076
K3 -0.00047 0.00155 0.00049
K4 0.00041 0.00087 0.00151
K5 -0.00067 0.00140 0.00034
K6 0.00023 0.00396 0.00183
K7 0.00038 0.00086 -0.00175
Ag1 0.00344 -0.00052 0.00380
Ag2 -0.04090 -0.09151 0.03020
Ag3 0.00038 0.00087 -0.00004
Ag4 0.00000 -0.00024 0.00189
Ag5 -0.00136 -0.00040 -0.00039
Ag6 0.00014 0.01016 0.00830
Ag7 0.00159 0.00008 0.00264
Hg1 -0.00020 -0.00015 -0.00093
Hg2 0.00069 0.00154 -0.00119
Hg3 0.00613 -0.01093 -0.01172
Hg4 0.00112 -0.00051 -0.00034
Hg5 0.00035 -0.00209 0.00020
Hg6 0.00027 -0.00056 0.00050
Hg7 0.00032 -0.00018 0.00011
Hg8 -0.00067 0.00142 0.00074
Tl1 0.02412 0.04165 -0.01187
Tl2 0.00034 0.00143 -0.00010
Tl3 -0.00208 -0.00021 -0.00074
Tl4 0.00016 0.00146 0.00344
Tl5 -0.00437 0.00412 -0.00305
Tl6 -0.00111 0.00086 -0.00251
Tl7 0.00018 -0.00149 -0.00191

Ag2 moved by -0.00189 -0.01488 0.00001
O1 -0.00085 0.00092 0.00063
O2 -0.00104 0.00081 -0.00061
O3 -0.01282 -0.04642 0.02132
O4 0.00064 -0.00035 0.00118
O5 -0.00099 -0.00174 -0.00054
O6 0.00095 0.00311 -0.00058
O7 0.00033 -0.00264 0.00092
O8 0.00083 0.00042 -0.00147
O9 -0.00070 -0.00147 -0.00278
O10 -0.00088 0.00025 0.00178
O11 -0.00005 0.00017 -0.00123
O12 -0.00054 -0.00029 -0.00027
O13 0.00590 0.00050 -0.00143
O14 0.00057 -0.00041 -0.00043
O15 -0.00047 0.00558 -0.00164
O16 0.00030 -0.00171 0.00001
O17 0.00008 0.00123 0.00042
O18 -0.00033 -0.00038 0.00049
Na1 0.00081 -0.00093 -0.00026
Na2 0.00065 -0.00019 0.00043
Na3 0.00019 0.00088 0.00106
Na4 -0.00055 -0.00095 0.00103
Na5 -0.00509 -0.00064 -0.00339
Na6 -0.00077 0.00049 0.00022
Na7 0.00064 -0.00043 0.00003
K1 0.00007 -0.00001 -0.00023
K2 -0.00001 0.00105 -0.00008
K3 -0.00048 0.00110 0.00162
K4 -0.00005 -0.00152 0.00007
K5 -0.00049 0.00144 0.00124
K6 0.00022 -0.00344 -0.00062
K7 0.00005 -0.00017 -0.00093
Ag1 -0.00439 -0.00108 -0.00467
Ag2 0.04314 0.09518 -0.03598
Ag3 0.00029 0.00164 -0.00028
Ag4 0.00014 0.00012 0.00232
Ag5 -0.00079 0.00037 -0.00048
Ag6 0.00536 -0.00955 -0.01164
Ag7 0.00132 0.00037 0.00252
Hg1 0.00052 0.00030 -0.00110
Hg2 0.00093 -0.00003 0.00022
Hg3 -0.00377 0.00591 0.00977
Hg4 0.00119 -0.00126 0.00035
Hg5 0.00005 -0.00215 0.00003
Hg6 0.00006 -0.00015 0.00066
Hg7 0.00011 0.00000 -0.00004
Hg8 -0.00045 0.00165 -0.00080
Tl1 -0.03299 -0.04260 0.01632
Tl2 -0.00025 0.00080 -0.00019
Tl3 -0.00056 0.00280 0.00633
Tl4 0.00024 0.00139 -0.00196
Tl5 0.00488 -0.00363 0.00301
Tl6 -0.00085 -0.00078 0.00068
Tl7 -0.00030 -0.00353 -0.00104

Ag2 moved by 0.00200 0.00469 0.01411
O1 -0.00018 0.00038 0.00012
O2 -0.00109 0.00039 -0.00142
O3 -0.00394 -0.01464 0.00441
O4 -0.00013 0.00174 -0.00831
O5 -0.00133 -0.00061 -0.00089
O6 0.00100 0.00202 -0.00079
O7 -0.00038 -0.00202 -0.00024
O8 0.00060 0.00058 -0.00063
O9 0.00074 -0.00069 0.00224
O10 0.00075 0.00214 0.00237
O11 0.00043 -0.00082 -0.00078
O12 -0.00096 -0.00038 0.00031
O13 -0.00409 0.00043 0.00077
O14 0.00054 -0.00016 -0.00070
O15 0.00049 -0.00396 0.00235
O16 0.00124 -0.00079 0.00172
O17 -0.00003 0.00056 0.00015
O18 -0.00069 -0.00019 0.00060
Na1 0.00002 0.00017 -0.00019
Na2 0.00069 0.00038 0.00083
Na3 0.00051 0.00046 -0.00033
Na4 -0.00025 -0.00028 0.00089
Na5 -0.00197 -0.00009 -0.00385
Na6 -0.00080 0.00006 0.00049
Na7 0.00033 -0.00020 0.00025
K1 -0.00017 0.00034 -0.00046
K2 -0.00032 -0.00087 -0.00055
K3 -0.00074 0.00087 0.00113
K4 0.00047 -0.00009 0.00115
K5 -0.00045 0.00059 0.00083
K6 0.00031 0.00007 0.00014
K7 0.00041 0.00028 -0.00156
Ag1 0.01480 0.00503 0.01041
Ag2 0.00274 -0.00223 -0.04641
Ag3 0.00087 0.00129 -0.00031
Ag4 -0.00010 0.00018 0.00227
Ag5 -0.00125 0.00010 0.00050
Ag6 0.00044 0.01220 0.00746
Ag7 0.00116 0.00032 0.00240
Hg1 0.00033 0.00017 -0.00108
Hg2 0.00086 0.00033 -0.00014
Hg3 -0.00764 -0.00114 0.01527
Hg4 0.00108 -0.00037 0.00000
Hg5 0.00027 -0.00162 -0.00033
Hg6 0.00028 -0.00034 0.00062
Hg7 -0.00010 0.00090 0.00068
Hg8 -0.00071 0.00182 0.00054
Tl1 0.00046 0.00601 -0.00441
Tl2 0.00030 0.00056 0.00025
Tl3 -0.00873 -0.00331 0.01193
Tl4 0.00209 -0.00038 -0.00073
Tl5 0.00241 -0.00193 0.00159
Tl6 -0.00106 0.00004 -0.00195
Tl7 0.00046 -0.00329 0.00140

Ag2 moved by -0.00200 -0.00469 -0.01411
O1 0.00046 0.00042 -0.00024
O2 -0.00083 0.00048 -0.00018
O3 0.00254 0.01304 -0.00314
O4 0.00154 -0.00217 0.01029
O5 -0.00176 -0.00207 -0.00185
O6 0.00050 -0.00016 0.00097
O7 -0.00027 -0.00119 -0.00043
O8 0.00087 -0.00046 -0.00058
O9 -0.00037 -0.00140 -0.00448
O10 -0.00110 0.00125 0.00025
O11 -0.00026 0.00006 -0.00085
O12 -0.00148 -0.00048 0.00226
O13 0.00728 -0.00044 -0.00141
O14 0.00034 0.00041 -0.00023
O15 0.00039 0.00249 -0.00097
O16 -0.00123 -0.00148 -0.00048
O17 -0.00083 0.00004 -0.00013
O18 -0.00068 -0.00136 0.00139
Na1 0.00083 -0.00023 -0.00005
Na2 0.00062 0.00032 0.00028
Na3 0.00011 0.00112 0.00047
Na4 0.00035 0.00082 -0.00049
Na5 -0.00043 -0.00010 -0.00274
Na6 -0.00097 -0.00021 0.00019
Na7 0.00083 -0.00069 -0.00032
K1 0.00007 -0.00066 0.00045
K2 -0.00015 -0.00039 0.00123
K3 -0.00022 0.00179 0.00099
K4 -0.00011 -0.00056 0.00043
K5 -0.00071 0.00224 0.00075
K6 0.00013 0.00034 0.00105
K7 0.00001 0.00042 -0.00112
Ag1 -0.01476 -0.00630 -0.01053
Ag2 -0.00253 0.00595 0.03774
Ag3 -0.00020 0.00123 0.00000
Ag4 0.00024 -0.00031 0.00194
Ag5 -0.00089 -0.00012 -0.00138
Ag6 0.00506 -0.01185 -0.01069
Ag7 0.00175 0.00013 0.00276
Hg1 -0.00001 -0.00002 -0.00095
Hg2 0.00076 0.00117 -0.00082
Hg3 0.01030 -0.00366 -0.01770
Hg4 0.00123 -0.00141 0.00002
Hg5 0.00013 -0.00263 0.00055
Hg6 0.00005 -0.00036 0.00054
Hg7 0.00054 -0.00105 -0.00060
Hg8 -0.00042 0.00125 -0.00060
Tl1 -0.00740 -0.00453 0.00811
Tl2 -0.00021 0.00167 -0.00054
Tl3 0.00590 0.00581 -0.00559
Tl4 -0.00173 0.00323 0.00219
Tl5 -0.00183 0.00237 -0.00155
Tl6 -0.00089 0.00002 0.00014
Tl7 -0.00057 -0.00173 -0.00433

Ag3 moved by 0.01500 0.00000 -0.00001
O1 0.00003 0.00052 0.00009
O2 -0.00132 0.00070 -0.00004
O3 0.00069 -0.00100 0.00072
O4 0.00119 -0.00062 0.00035
O5 -0.00231 -0.00128 -0.00055
O6 0.00093 0.00119 0.00003
O7 -0.00222 -0.00151 -0.00096
O8 0.00072 -0.00019 -0.00043
O9 0.00038 0.00019 -0.00185
O10 -0.00039 0.00124 0.00077
O11 0.00020 -0.00037 -0.00103
O12 -0.00331 -0.00221 0.00252
O13 0.00166 0.00020 -0.00057
O14 0.05089 -0.01824 0.02014
O15 0.00047 -0.00011 0.00015
O16 0.00064 -0.00185 -0.00032
O17 -0.00047 0.00031 -0.00011
O18 -0.00026 -0.00111 0.00104
Na1 0.00047 -0.00027 0.00012
Na2 0.00076 0.00024 0.00049
Na3 0.00032 0.00088 0.00024
Na4 0.00002 0.00048 0.00008
Na5 -0.00090 0.00034 -0.00290
Na6 0.00297 -0.00311 -0.00180
Na7 0.00579 0.00470 0.00406
K1 0.00000 -0.00019 0.00082
K2 -0.00030 -0.00043 0.00051
K3 -0.00044 0.00133 0.00098
K4 0.00014 -0.00058 0.00085
K5 -0.00057 0.00134 0.00090
K6 0.00017 0.00032 0.00065
K7 0.00025 0.00029 -0.00126
Ag1 -0.00055 -0.00012 -0.00022
Ag2 0.00067 0.00167 -0.00359
Ag3 -0.10386 0.04134 -0.04887
Ag4 -0.00232 -0.00644 0.00712
Ag5 0.01556 -0.00411 -0.00889
Ag6 0.02689 -0.01290 0.02433
Ag7 0.00188 0.00059 0.00298
Hg1 0.00029 0.00005 -0.00096
Hg2 0.00054 0.00093 -0.00133
Hg3 0.00848 0.00799 0.00339
Hg4 0.00126 0.00031 -0.00088
Hg5 0.00018 -0.00204 0.00045
Hg6 0.00401 -0.00232 0.00246
Hg7 -0.00127 -0.00074 -0.00251
Hg8 0.00040 0.00147 -0.00119
Tl1 -0.00383 -0.00013 0.00269
Tl2 0.00056 0.00054 -0.00053
Tl3 -0.00213 0.00151 0.00348
Tl4 0.00002 0.00118 0.00099
Tl5 -0.00023 0.00042 -0.00008
Tl6 -0.00088 -0.00069 -0.00023
Tl7 -0.00187 -0.00965 -0.00228

Ag3 moved by -0.01500 0.00000 0.00001
O1 0.00025 0.00028 -0.00020
O2 -0.00062 0.00017 -0.00157
O3 -0.00204 -0.00061 0.00045
O4 0.00025 0.00015 0.00177
O5 -0.00072 -0.00142 -0.00215
O6 0.00059 0.00069 0.00014
O7 0.00156 -0.00168 0.00029
O8 0.00075 0.00030 -0.00078
O9 -0.00002 -0.00227 -0.00035
O10 0.00001 0.00214 0.00185
O11 -0.00003 -0.00040 -0.00060
O12 0.00088 0.00136 0.00006
O13 0.00159 -0.00021 -0.00010
O14 -0.05349 0.02049 -0.02343
O15 0.00040 -0.00130 0.00116
O16 -0.00062 -0.00042 0.00154
O17 -0.00040 0.00029 0.00013
O18 -0.00111 -0.00045 0.00095
Na1 0.00039 0.00021 -0.00036
Na2 0.00054 0.00046 0.00062
Na3 0.00030 0.00070 -0.00009
Na4 0.00008 0.00006 0.00031
Na5 -0.00146 -0.00051 -0.00369
Na6 -0.00480 0.00303 0.00253
Na7 -0.00474 -0.00573 -0.00425
K1 -0.00009 -0.00014 -0.00084
K2 -0.00019 -0.00084 0.00017
K3 -0.00051 0.00133 0.00114
K4 0.00021 -0.00006 0.00071
K5 -0.00059 0.00150 0.00068
K6 0.00027 0.00011 0.00055
K7 0.00018 0.00040 -0.00142
Ag1 -0.00041 -0.00141 -0.00068
Ag2 0.00082 0.00156 -0.00472
Ag3 0.10567 -0.04048 0.05011
Ag4 0.00249 0.00635 -0.00294
Ag5 -0.01641 0.00387 0.00748
Ag6 -0.02088 0.01347 -0.02583
Ag7 0.00104 -0.00015 0.00217
Hg1 0.00003 0.00010 -0.00107
Hg2 0.00109 0.00058 0.00036
Hg3 -0.00559 -0.01248 -0.00510
Hg4 0.00103 -0.00207 0.00088
Hg5 0.00022 -0.00220 -0.00022
Hg6 -0.00366 0.00162 -0.00131
Hg7 0.00166 0.00056 0.00254
Hg8 -0.00151 0.00159 0.00116
Tl1 -0.00315 0.00151 0.00118
Tl2 -0.00047 0.00168 0.00023
Tl3 -0.00051 0.00108 0.00218
Tl4 0.00031 0.00167 0.00044
Tl5 0.00079 0.00001 0.00010
Tl6 -0.00107 0.00078 -0.00157
Tl7 0.00167 0.00474 -0.00064

Ag3 moved by 0.00189 0.01488 -0.00001
O1 0.00028 0.00007 0.00000
O2 -0.00110 0.00152 -0.00042
O3 0.00040 -0.00065 0.00055
O4 0.00097 0.00010 0.00027
O5 -0.00052 -0.00132 -0.00117
O6 -0.00334 -0.00667 0.00168
O7 -0.00110 -0.00128 -0.00167
O8 0.00114 -0.00011 -0.00107
O9 -0.00011 -0.00213 -0.00126
O10 0.00009 0.00164 0.00136
O11 -0.00006 -0.00039 -0.00073
O12 -0.00258 -0.00273 0.00233
O13 0.00153 0.00016 -0.00034
O14 -0.01952 0.00851 -0.00735
O15 0.00026 -0.00117 0.00228
O16 -0.00051 -0.00070 0.00045
O17 -0.00001 -0.00001 0.00030
O18 0.00507 -0.00381 -0.00241
Na1 0.00027 0.00003 -0.00059
Na2 -0.00018 0.00044 0.00029
Na3 0.00041 0.00082 0.00015
Na4 -0.00023 0.00117 0.00011
Na5 -0.00114 0.00031 -0.00288
Na6 -0.00329 0.00150 0.00135
Na7 0.00533 0.00029 0.00292
K1 -0.00003 -0.00033 -0.00045
K2 -0.00009 -0.00057 0.00041
K3 0.00006 0.00185 0.00132
K4 0.00077 -0.00047 0.00030
K5 -0.00068 0.00177 0.00122
K6 0.00019 0.00032 0.00023
K7 0.00017 0.00048 -0.00143
Ag1 -0.00067 -0.00063 -0.00051
Ag2 0.00043 0.00128 -0.00389
Ag3 0.02756 -0.03538 0.01502
Ag4 0.00003 0.00361 -0.00104
Ag5 -0.00228 -0.00244 -0.00051
Ag6 -0.00857 0.00453 -0.01230
Ag7 0.00155 0.00016 0.00286
Hg1 0.00001 0.00009 -0.00108
Hg2 0.00018 0.00212 -0.00114
Hg3 0.00537 0.00216 0.00230
Hg4 0.00175 0.00057 -0.00077
Hg5 0.00010 -0.00226 -0.00018
Hg6 -0.00098 0.00022 0.00044
Hg7 0.00065 -0.00186 -0.00148
Hg8 -0.00125 0.00045 0.00005
Tl1 -0.00321 0.00060 0.00140
Tl2 -0.00153 -0.00008 0.00136
Tl3 -0.00089 0.00124 0.00451
Tl4 -0.00014 0.00094 0.00106
Tl5 0.00057 0.00237 -0.00018
Tl6 -0.00042 0.00080 -0.00157
Tl7 -0.00070 0.02289 -0.00007

Ag3 moved by -0.00189 -0.01488 0.00001
O1 0.00000 0.00072 -0.00012
O2 -0.00082 -0.00065 -0.00118
O3 -0.00174 -0.00095 0.00063
O4 0.00042 -0.00054 0.00177
O5 -0.00250 -0.00136 -0.00156
O6 0.00483 0.00847 -0.00150
O7 0.00045 -0.00192 0.00099
O8 0.00033 0.00023 -0.00014
O9 0.00047 0.00003 -0.00093
O10 -0.00047 0.00173 0.00125
O11 0.00023 -0.00038 -0.00091
O12 0.00014 0.00186 0.00026
O13 0.00170 -0.00017 -0.00033
O14 0.02030 -0.00863 0.00642
O15 0.00061 -0.00025 -0.00093
O16 0.00051 -0.00157 0.00077
O17 -0.00085 0.00061 -0.00028
O18 -0.00645 0.00224 0.00440
Na1 0.00058 -0.00008 0.00034
Na2 0.00148 0.00027 0.00082
Na3 0.00022 0.00076 -0.00001
Na4 0.00033 -0.00063 0.00028
Na5 -0.00122 -0.00049 -0.00370
Na6 0.00149 -0.00166 -0.00066
Na7 -0.00427 -0.00118 -0.00306
K1 -0.00006 -0.00001 0.00044
K2 -0.00040 -0.00069 0.00028
K3 -0.00101 0.00081 0.00080
K4 -0.00041 -0.00019 0.00127
K5 -0.00048 0.00107 0.00035
K6 0.00025 0.00010 0.00096
K7 0.00026 0.00022 -0.00125
Ag1 -0.00029 -0.00089 -0.00039
Ag2 0.00106 0.00196 -0.00442
Ag3 -0.02725 0.03969 -0.01576
Ag4 0.00011 -0.00374 0.00522
Ag5 0.00007 0.00245 -0.00036
Ag6 0.01400 -0.00320 0.00979
Ag7 0.00137 0.00029 0.00230
Hg1 0.00031 0.00007 -0.00095
Hg2 0.00143 -0.00061 0.00017
Hg3 -0.00274 -0.00702 -0.00414
Hg4 0.00056 -0.00233 0.00077
Hg5 0.00030 -0.00198 0.00041
Hg6 0.00133 -0.00094 0.00073
Hg7 -0.00022 0.00168 0.00159
Hg8 0.00012 0.00261 -0.00011
Tl1 -0.00376 0.00078 0.00247
Tl2 0.00161 0.00230 -0.00164
Tl3 -0.00175 0.00136 0.00111
Tl4 0.00048 0.00191 0.00039
Tl5 0.00000 -0.00191 0.00021
Tl6 -0.00153 -0.00070 -0.00022
Tl7 0.00086 -0.02952 -0.00264

Ag3 moved by 0.00200 0.00469 0.01411
O1 0.00012 0.00033 -0.00018
O2 -0.00146 0.00045 -0.00050
O3 0.00008 -0.00014 0.00119
O4 0.00220 -0.00141 0.00187
O5 -0.00398 -0.00096 -0.00248
O6 -0.00035 -0.00112 0.00068
O7 -0.00129 -0.00111 -0.00062
O8 0.00065 0.00006 -0.00050
O9 0.00019 -0.00067 -0.00210
O10 -0.00076 0.00178 0.00127
O11 0.00024 -0.00056 -0.00086
O12 -0.00250 -0.00159 0.00217
O13 0.00222 0.00014 -0.00064
O14 0.03003 -0.00906 0.01436
O15 0.00064 0.00026 -0.00026
O16 -0.00071 -0.00137 0.00016
O17 -0.00036 0.00034 -0.00009
O18 -0.00026 -0.00104 0.00090
Na1 0.00047 -0.00036 0.00007
Na2 0.00068 0.00025 0.00039
Na3 0.00038 0.00086 0.00022
Na4 -0.00007 0.00042 0.00017
Na5 -0.00105 0.00022 -0.00301
Na6 -0.00207 0.00072 -0.00025
Na7 0.00732 0.00353 0.00317
K1 0.00008 -0.00023 0.00051
K2 -0.00028 -0.00044 0.00048
K3 -0.00023 0.00158 0.00103
K4 0.00027 -0.00044 0.00055
K5 -0.00073 0.00156 0.00097
K6 0.00019 0.00024 0.00057
K7 0.00025 0.00028 -0.00123
Ag1 -0.00051 -0.00120 -0.00087
Ag2 0.00014 0.00169 -0.00418
Ag3 -0.04754 0.01371 -0.04983
Ag4 -0.00001 -0.00548 0.00502
Ag5 -0.00415 -0.00009 -0.00223
Ag6 0.02259 -0.01072 0.01900
Ag7 0.00166 0.00043 0.00302
Hg1 0.00015 0.00004 -0.00101
Hg2 0.00065 0.00088 -0.00100
Hg3 0.00581 0.00281 0.00015
Hg4 0.00078 -0.00134 -0.00052
Hg5 0.00058 -0.00188 0.00021
Hg6 0.00221 -0.00085 0.00139
Hg7 -0.00406 0.00098 0.00999
Hg8 0.00062 0.00121 -0.00081
Tl1 -0.00472 -0.00017 0.00290
Tl2 -0.00005 0.00109 0.00022
Tl3 -0.00125 0.00176 0.00392
Tl4 0.00025 0.00150 0.00101
Tl5 0.00047 0.00054 0.00003
Tl6 -0.00122 -0.00012 -0.00014
Tl7 -0.00232 0.00272 -0.00429

Ag3 moved by -0.00200 -0.00469 -0.01411
O1 0.00016 0.00046 0.00006
O2 -0.00046 0.00042 -0.00109
O3 -0.00145 -0.00145 0.00001
O4 -0.00080 0.00095 0.00020
O5 0.00090 -0.00175 -0.00028
O6 0.00183 0.00294 -0.00050
O7 0.00066 -0.00210 -0.00003
O8 0.00083 0.00004 -0.00072
O9 0.00017 -0.00141 -0.00013
O10 0.00040 0.00158 0.00132
O11 -0.00008 -0.00018 -0.00078
O12 0.00008 0.00075 0.00039
O13 0.00105 -0.00015 -0.00003
O14 -0.03002 0.00988 -0.01533
O15 0.00023 -0.00164 0.00157
O16 0.00075 -0.00091 0.00106
O17 -0.00050 0.00026 0.00010
O18 -0.00111 -0.00054 0.00108
Na1 0.00039 0.00029 -0.00031
Na2 0.00063 0.00045 0.00072
Na3 0.00023 0.00072 -0.00007
Na4 0.00018 0.00011 0.00022
Na5 -0.00131 -0.00040 -0.00359
Na6 0.00031 -0.00090 0.00091
Na7 -0.00634 -0.00450 -0.00329
K1 -0.00018 -0.00010 -0.00052
K2 -0.00022 -0.00081 0.00021
K3 -0.00072 0.00107 0.00109
K4 0.00008 -0.00021 0.00101
K5 -0.00042 0.00127 0.00061
K6 0.00026 0.00019 0.00063
K7 0.00017 0.00040 -0.00144
Ag1 -0.00045 -0.00030 -0.00002
Ag2 0.00134 0.00154 -0.00416
Ag3 0.04787 -0.01123 0.04941
Ag4 0.00013 0.00538 -0.00079
Ag5 0.00199 0.00009 0.00140
Ag6 -0.01640 0.01139 -0.02098
Ag7 0.00124 0.00002 0.00213
Hg1 0.00016 0.00012 -0.00102
Hg2 0.00097 0.00062 0.00003
Hg3 -0.00319 -0.00764 -0.00209
Hg4 0.00153 -0.00044 0.00054
Hg5 -0.00019 -0.00237 0.00004
Hg6 -0.00185 0.00013 -0.00021
Hg7 0.00472 -0.00110 -0.01051
Hg8 -0.00175 0.00187 0.00073
Tl1 -0.00230 0.00150 0.00098
Tl2 0.00014 0.00114 -0.00052
Tl3 -0.00141 0.00084 0.00172
Tl4 0.00009 0.00137 0.00042
Tl5 0.00012 -0.00012 0.00000
Tl6 -0.00073 0.00018 -0.00164
Tl7 0.00225 -0.00771 0.00145

Ag4 moved by 0.01500 0.00000 -0.00001
O1 0.00023 0.00034 -0.00007
O2 -0.00135 0.00016 -0.00112
O3 -0.00083 -0.00080 0.00049
O4 0.00104 -0.00039 0.00066
O5 -0.00145 -0.00132 -0.00106
O6 0.00078 0.00066 -0.00007
O7 -0.00062 -0.00168 0.00018
O8 0.00109 -0.00024 -0.00070
O9 -0.00036 -0.00111 -0.00117
O10 -0.00023 0.00143 0.00123
O11 0.00240 -0.00052 -0.00061
O12 -0.00146 0.00025 0.00110
O13 0.00166 -0.00007 -0.00021
O14 0.01557 0.02881 -0.02522
O15 -0.00056 -0.00038 0.00181
O16 -0.00007 -0.00130 0.00026
O17 -0.00040 0.00026 -0.00002
O18 -0.00051 -0.00077 0.00053
Na1 0.00058 -0.00004 0.00000
Na2 0.00063 0.00042 0.00057
Na3 0.00032 0.00089 -0.00001
Na4 0.00022 0.00043 0.00046
Na5 -0.00112 -0.00017 -0.00334
Na6 0.00059 -0.00027 -0.00293
Na7 0.00091 0.00064 0.00015
K1 0.00076 0.00245 0.00486
K2 -0.00032 -0.00069 0.00017
K3 -0.00062 0.00172 0.00123
K4 0.00012 -0.00024 0.00066
K5 -0.00052 0.00151 0.00062
K6 0.00030 0.00021 0.00064
K7 -0.00009 0.00033 -0.00132
Ag1 -0.00045 -0.00039 0.00021
Ag2 0.00074 0.00154 -0.00432
Ag3 -0.00210 0.00155 -0.00001
Ag4 -0.05537 -0.04147 0.04059
Ag5 -0.00112 -0.00109 0.00034
Ag6 0.00278 0.00043 -0.00141
Ag7 0.00118 0.00008 0.00240
Hg1 0.00000 0.00009 -0.00106
Hg2 -0.00021 0.00017 -0.00025
Hg3 0.00176 -0.00285 -0.00044
Hg4 0.01805 0.00352 0.00407
Hg5 0.00077 -0.00130 -0.00025
Hg6 0.00746 -0.00016 0.00297
Hg7 0.00534 -0.00936 -0.00407
Hg8 -0.00009 0.00197 -0.00034
Tl1 -0.00357 0.00100 0.00172
Tl2 0.00016 0.00101 0.00035
Tl3 -0.00156 0.00142 0.00347
Tl4 0.00006 0.00148 0.00043
Tl5 0.00004 0.00035 0.00034
Tl6 0.00932 0.01369 -0.02139
Tl7 0.00012 -0.00216 -0.00111

Ag4 moved by -0.01500 0.00000 0.00001
O1 0.00004 0.00045 -0.00005
O2 -0.00059 0.00070 -0.00050
O3 -0.00052 -0.00083 0.00066
O4 0.00041 -0.00007 0.00149
O5 -0.00163 -0.00136 -0.00167
O6 0.00073 0.00120 0.00025
O7 -0.00002 -0.00152 -0.00083
O8 0.00037 0.00037 -0.00050
O9 0.00074 -0.00089 -0.00102
O10 -0.00015 0.00194 0.00140
O11 -0.00218 -0.00024 -0.00103
O12 -0.00098 -0.00108 0.00147
O13 0.00157 0.00007 -0.00046
O14 -0.01461 -0.02947 0.02493
O15 0.00143 -0.00100 -0.00065
O16 0.00006 -0.00097 0.00097
O17 -0.00046 0.00033 0.00003
O18 -0.00086 -0.00079 0.00146
Na1 0.00026 -0.00002 -0.00024
Na2 0.00067 0.00029 0.00054
Na3 0.00031 0.00068 0.00015
Na4 -0.00012 0.00012 -0.00006
Na5 -0.00124 -0.00001 -0.00325
Na6 -0.00234 0.00009 0.00364
Na7 0.00026 -0.00152 -0.00021
K1 -0.00082 -0.00279 -0.00491
K2 -0.00017 -0.00057 0.00051
K3 -0.00033 0.00094 0.00088
K4 0.00023 -0.00041 0.00092
K5 -0.00065 0.00133 0.00095
K6 0.00013 0.00023 0.00057
K7 0.00052 0.00038 -0.00138
Ag1 -0.00051 -0.00113 -0.00110
Ag2 0.00074 0.00169 -0.00401
Ag3 0.00272 0.00101 -0.00036
Ag4 0.05449 0.04200 -0.03672
Ag5 -0.00101 0.00109 -0.00120
Ag6 0.00256 0.00079 -0.00133
Ag7 0.00173 0.00036 0.00275
Hg1 0.00032 0.00006 -0.00097
Hg2 0.00183 0.00137 -0.00072
Hg3 0.00061 -0.00214 -0.00147
Hg4 -0.01454 -0.00492 -0.00380
Hg5 -0.00036 -0.00292 0.00047
Hg6 -0.00743 -0.00064 -0.00178
Hg7 -0.00474 0.00878 0.00401
Hg8 -0.00102 0.00112 0.00027
Tl1 -0.00340 0.00033 0.00217
Tl2 -0.00007 0.00122 -0.00063
Tl3 -0.00108 0.00115 0.00220
Tl4 0.00029 0.00138 0.00101
Tl5 0.00052 0.00007 -0.00031
Tl6 -0.01149 -0.01340 0.01932
Tl7 -0.00025 -0.00283 -0.00184

Ag4 moved by 0.00189 0.01488 -0.00001
O1 0.00058 0.00008 -0.00072
O2 -0.00161 -0.00043 -0.00120
O3 -0.00162 -0.00034 -0.00009
O4 0.00122 -0.00159 0.00098
O5 -0.00147 -0.00171 -0.00049
O6 0.00043 0.00001 0.00050
O7 -0.00103 -0.00137 0.00065
O8 0.00058 0.00063 -0.00080
O9 0.00050 -0.00040 -0.00190
O10 -0.00026 0.00162 0.00148
O11 -0.00217 0.00051 -0.00008
O12 -0.00215 0.00030 0.00144
O13 0.00225 -0.00047 -0.00022
O14 0.03259 0.06306 -0.05054
O15 0.00107 -0.00368 0.00660
O16 -0.00032 -0.00133 -0.00014
O17 -0.00037 0.00022 0.00006
O18 -0.00016 -0.00183 0.00066
Na1 0.00084 0.00017 -0.00034
Na2 0.00068 0.00064 0.00047
Na3 0.00047 0.00094 0.00004
Na4 0.00021 0.00051 0.00039
Na5 -0.00107 -0.00036 -0.00327
Na6 0.00012 -0.00181 -0.00110
Na7 0.00174 0.00203 0.00002
K1 0.00297 0.00215 0.00784
K2 -0.00032 -0.00088 0.00029
K3 -0.00037 0.00328 0.00129
K4 -0.00009 -0.00002 0.00040
K5 -0.00071 0.00189 0.00074
K6 0.00045 -0.00027 0.00025
K7 -0.00028 0.00064 -0.00150
Ag1 -0.00055 -0.00114 -0.00101
Ag2 0.00087 0.00141 -0.00387
Ag3 -0.00627 0.00573 -0.00640
Ag4 -0.04768 -0.10991 0.07885
Ag5 -0.00171 -0.00028 -0.00001
Ag6 0.00269 0.00025 -0.00124
Ag7 0.00214 -0.00018 0.00223
Hg1 -0.00040 0.00014 -0.00108
Hg2 0.00187 0.00042 -0.00069
Hg3 0.00166 -0.00299 -0.00098
Hg4 0.00711 -0.00155 0.00187
Hg5 0.00036 -0.00318 0.00031
Hg6 0.00789 -0.00130 0.00280
Hg7 -0.00899 0.00836 0.00559
Hg8 0.00047 0.00229 -0.00101
Tl1 -0.00377 0.00292 0.00208
Tl2 0.00012 0.00173 0.00019
Tl3 -0.00151 0.00137 0.00320
Tl4 0.00012 0.00139 0.00024
Tl5 0.00067 0.00086 -0.00062
Tl6 0.01218 0.03273 -0.04021
Tl7 0.00002 -0.00123 -0.00195

Ag4 moved by -0.00189 -0.01488 0.00001
O1 -0.00029 0.00070 0.00056
O2 -0.00031 0.00130 -0.00039
O3 0.00024 -0.00127 0.00124
O4 0.00021 0.00116 0.00118
O5 -0.00161 -0.00097 -0.00225
O6 0.00106 0.00182 -0.00031
O7 0.00039 -0.00183 -0.00132
O8 0.00090 -0.00054 -0.00040
O9 -0.00013 -0.00163 -0.00031
O10 -0.00010 0.00175 0.00109
O11 0.00236 -0.00125 -0.00155
O12 -0.00026 -0.00113 0.00112
O13 0.00098 0.00046 -0.00045
O14 -0.03394 -0.06625 0.05327
O15 -0.00020 0.00229 -0.00534
O16 0.00033 -0.00093 0.00137
O17 -0.00049 0.00038 -0.00005
O18 -0.00122 0.00026 0.00134
Na1 0.00002 -0.00024 0.00011
Na2 0.00063 0.00006 0.00064
Na3 0.00015 0.00064 0.00010
Na4 -0.00011 0.00003 0.00000
Na5 -0.00130 0.00019 -0.00331
Na6 -0.00190 0.00165 0.00178
Na7 -0.00062 -0.00299 -0.00008
K1 -0.00313 -0.00250 -0.00801
K2 -0.00017 -0.00038 0.00041
K3 -0.00057 -0.00054 0.00084
K4 0.00045 -0.00063 0.00117
K5 -0.00045 0.00095 0.00084
K6 0.00000 0.00071 0.00096
K7 0.00070 0.00006 -0.00119
Ag1 -0.00041 -0.00037 0.00013
Ag2 0.00062 0.00182 -0.00444
Ag3 0.00703 -0.00329 0.00620
Ag4 0.04893 0.11277 -0.07632
Ag5 -0.00042 0.00028 -0.00087
Ag6 0.00264 0.00098 -0.00151
Ag7 0.00076 0.00063 0.00293
Hg1 0.00070 0.00002 -0.00095
Hg2 -0.00024 0.00110 -0.00028
Hg3 0.00069 -0.00199 -0.00096
Hg4 -0.00466 -0.00025 -0.00183
Hg5 0.00003 -0.00107 -0.00007
Hg6 -0.00768 0.00060 -0.00165
Hg7 0.00985 -0.00888 -0.00572
Hg8 -0.00160 0.00078 0.00095
Tl1 -0.00320 -0.00156 0.00179
Tl2 -0.00003 0.00052 -0.00049
Tl3 -0.00114 0.00121 0.00244
Tl4 0.00022 0.00147 0.00121
Tl5 -0.00008 -0.00041 0.00064
Tl6 -0.01351 -0.03190 0.03675
Tl7 -0.00015 -0.00378 -0.00100

Ag4 moved by 0.00200 0.00469 0.01411
O1 0.00056 -0.00006 -0.00084
O2 -0.00065 0.00061 -0.00050
O3 -0.00170 0.00019 -0.00019
O4 0.00080 0.00009 0.00187
O5 -0.00161 -0.00138 -0.00170
O6 -0.00018 -0.00113 0.00067
O7 -0.00009 -0.00132 -0.00061
O8 0.00034 0.00024 -0.00053
O9 0.00080 0.00606 -0.00256
O10 0.00002 0.00164 0.00091
O11 0.00148 -0.00093 -0.00056
O12 -0.00092 -0.00098 0.00228
O13 0.00141 -0.00003 -0.00060
O14 -0.01297 -0.02356 0.02474
O15 0.00002 -0.00268 0.00040
O16 -0.00002 -0.00051 0.00056
O17 -0.00020 0.00027 -0.00005
O18 -0.00099 -0.00119 0.00139
Na1 0.00047 0.00001 0.00012
Na2 0.00063 0.00039 0.00047
Na3 0.00073 0.00061 0.00018
Na4 0.00024 0.00032 0.00018
Na5 -0.00124 -0.00014 -0.00318
Na6 -0.00393 -0.00073 0.00418
Na7 0.00052 -0.00059 -0.00034
K1 0.00508 0.00631 0.00976
K2 -0.00030 -0.00082 0.00062
K3 -0.00054 0.00186 0.00048
K4 0.00009 -0.00016 0.00073
K5 -0.00099 0.00138 0.00064
K6 0.00047 0.00012 0.00054
K7 0.00051 0.00058 -0.00110
Ag1 -0.00076 -0.00071 -0.00075
Ag2 0.00074 0.00134 -0.00385
Ag3 0.00272 -0.00086 0.00127
Ag4 0.01596 0.02981 -0.06454
Ag5 -0.00115 -0.00035 -0.00042
Ag6 0.00252 0.00080 -0.00119
Ag7 0.00199 0.00024 0.00270
Hg1 -0.00058 0.00012 -0.00111
Hg2 0.00152 0.00092 -0.00117
Hg3 0.00155 -0.00278 -0.00078
Hg4 0.00677 0.00025 0.00006
Hg5 -0.00010 -0.00197 0.00041
Hg6 -0.00163 -0.00008 0.00028
Hg7 -0.00242 0.00358 0.00113
Hg8 -0.00075 0.00121 0.00017
Tl1 -0.00338 0.00125 0.00328
Tl2 -0.00001 0.00125 -0.00062
Tl3 -0.00181 -0.00034 0.00203
Tl4 0.00023 0.00147 0.00099
Tl5 0.00123 0.00157 0.00020
Tl6 -0.01075 -0.01876 0.02592
Tl7 0.00024 -0.00240 -0.00197

Ag4 moved by -0.00200 -0.00469 -0.01411
O1 -0.00027 0.00083 0.00070
O2 -0.00129 0.00024 -0.00111
O3 0.00032 -0.00181 0.00132
O4 0.00065 -0.00055 0.00028
O5 -0.00147 -0.00130 -0.00104
O6 0.00166 0.00294 -0.00048
O7 -0.00054 -0.00187 -0.00005
O8 0.00113 -0.00012 -0.00068
O9 -0.00043 -0.00815 0.00038
O10 -0.00040 0.00173 0.00171
O11 -0.00128 0.00016 -0.00107
O12 -0.00151 0.00015 0.00029
O13 0.00181 0.00003 -0.00007
O14 0.01355 0.02328 -0.02600
O15 0.00085 0.00134 0.00068
O16 0.00001 -0.00176 0.00066
O17 -0.00065 0.00033 0.00006
O18 -0.00038 -0.00036 0.00059
Na1 0.00037 -0.00007 -0.00036
Na2 0.00068 0.00031 0.00065
Na3 -0.00011 0.00097 -0.00004
Na4 -0.00014 0.00022 0.00022
Na5 -0.00113 -0.00004 -0.00341
Na6 0.00210 0.00053 -0.00344
Na7 0.00064 -0.00029 0.00028
K1 -0.00537 -0.00690 -0.01010
K2 -0.00019 -0.00045 0.00007
K3 -0.00041 0.00083 0.00163
K4 0.00026 -0.00048 0.00085
K5 -0.00018 0.00146 0.00093
K6 -0.00003 0.00033 0.00068
K7 -0.00008 0.00012 -0.00158
Ag1 -0.00020 -0.00082 -0.00016
Ag2 0.00074 0.00188 -0.00447
Ag3 -0.00209 0.00338 -0.00163
Ag4 -0.01590 -0.02990 0.07014
Ag5 -0.00101 0.00033 -0.00044
Ag6 0.00281 0.00043 -0.00156
Ag7 0.00092 0.00020 0.00245
Hg1 0.00088 0.00004 -0.00093
Hg2 0.00011 0.00058 0.00020
Hg3 0.00082 -0.00220 -0.00116
Hg4 -0.00435 -0.00200 -0.00011
Hg5 0.00050 -0.00224 -0.00018
Hg6 0.00203 -0.00063 0.00092
Hg7 0.00293 -0.00383 -0.00102
Hg8 -0.00037 0.00188 -0.00024
Tl1 -0.00359 0.00007 0.00059
Tl2 0.00011 0.00098 0.00034
Tl3 -0.00082 0.00292 0.00363
Tl4 0.00012 0.00139 0.00045
Tl5 -0.00063 -0.00111 -0.00018
Tl6 0.00916 0.01962 -0.02822
Tl7 -0.00036 -0.00259 -0.00099

Ag5 moved by 0.01500 0.00000 -0.00001
O1 0.00009 0.00046 0.00005
O2 0.00095 -0.00214 -0.00002
O3 -0.00116 -0.00224 -0.00078
O4 0.00080 -0.00048 0.00115
O5 -0.00082 -0.00134 -0.00172
O6 0.00052 -0.00017 0.00013
O7 0.00079 -0.00135 0.00108
O8 -0.00006 0.00269 -0.00029
O9 -0.00005 -0.00193 -0.00078
O10 0.00042 0.00069 0.00122
O11 0.00025 0.00007 -0.00078
O12 -0.00056 0.00039 0.00058
O13 0.00151 -0.00006 -0.00040
O14 0.00047 0.00059 -0.00128
O15 0.00045 -0.00099 0.00065
O16 0.00031 -0.00164 0.00045
O17 -0.00051 0.00023 -0.00013
O18 0.00082 -0.00043 -0.00054
Na1 0.00037 0.00004 -0.00013
Na2 0.00040 0.00025 0.00092
Na3 0.00077 0.00066 -0.00033
Na4 -0.00011 0.00028 0.00022
Na5 -0.00113 -0.00018 -0.00328
Na6 -0.00055 -0.00012 0.00053
Na7 0.00160 -0.00046 -0.00024
K1 0.00056 -0.00034 -0.00008
K2 -0.00003 -0.00070 0.00025
K3 -0.00010 0.00122 0.00101
K4 0.00051 -0.00042 0.00086
K5 -0.00104 0.00132 0.00055
K6 0.00019 0.00026 0.00061
K7 0.00024 0.00043 -0.00160
Ag1 -0.00070 -0.00104 -0.00036
Ag2 0.00063 0.00135 -0.00424
Ag3 0.01572 -0.00185 -0.00437
Ag4 0.00002 -0.00070 0.00225
Ag5 -0.05530 0.02558 0.01103
Ag6 0.00303 0.00128 -0.00553
Ag7 0.00570 -0.00060 -0.01073
Hg1 0.00027 0.00002 -0.00095
Hg2 0.00048 0.00009 0.00012
Hg3 -0.00056 -0.01236 -0.00917
Hg4 0.00066 -0.00176 -0.00001
Hg5 -0.00002 -0.00201 0.00047
Hg6 0.00917 0.00824 -0.00240
Hg7 0.01553 -0.00248 0.01933
Hg8 0.00383 0.00174 0.00539
Tl1 -0.00321 0.00110 0.00205
Tl2 0.00089 -0.01641 -0.00249
Tl3 -0.00085 0.00134 0.00224
Tl4 0.00035 0.00142 0.00102
Tl5 0.00009 0.00053 -0.00024
Tl6 -0.00116 0.00056 -0.00079
Tl7 -0.00046 0.00139 -0.00052

Ag5 moved by -0.01500 0.00000 0.00001
O1 0.00019 0.00034 -0.00017
O2 -0.00284 0.00302 -0.00151
O3 -0.00026 0.00070 0.00202
O4 0.00064 0.00003 0.00099
O5 -0.00225 -0.00135 -0.00104
O6 0.00098 0.00206 0.00004
O7 -0.00141 -0.00187 -0.00176
O8 0.00155 -0.00266 -0.00093
O9 0.00042 -0.00017 -0.00142
O10 -0.00080 0.00268 0.00140
O11 -0.00008 -0.00086 -0.00086
O12 -0.00185 -0.00122 0.00200
O13 0.00172 0.00004 -0.00028
O14 0.00037 -0.00034 0.00034
O15 0.00042 -0.00042 0.00067
O16 -0.00024 -0.00065 0.00076
O17 -0.00035 0.00038 0.00015
O18 -0.00221 -0.00111 0.00255
Na1 0.00048 -0.00010 -0.00011
Na2 0.00090 0.00045 0.00019
Na3 -0.00015 0.00093 0.00048
Na4 0.00020 0.00025 0.00017
Na5 -0.00125 0.00000 -0.00332
Na6 -0.00122 -0.00003 0.00015
Na7 -0.00042 -0.00045 0.00015
K1 -0.00065 0.00000 0.00006
K2 -0.00045 -0.00056 0.00044
K3 -0.00085 0.00143 0.00110
K4 -0.00015 -0.00024 0.00072
K5 -0.00011 0.00152 0.00103
K6 0.00026 0.00016 0.00059
K7 0.00019 0.00027 -0.00108
Ag1 -0.00027 -0.00048 -0.00054
Ag2 0.00086 0.00190 -0.00408
Ag3 -0.01627 0.00459 0.00455
Ag4 0.00012 0.00058 0.00196
Ag5 0.05413 -0.02594 -0.01092
Ag6 0.00233 -0.00004 0.00286
Ag7 -0.00280 0.00099 0.01552
Hg1 0.00005 0.00014 -0.00108
Hg2 0.00116 0.00142 -0.00111
Hg3 0.00318 0.00705 0.00694
Hg4 0.00166 -0.00003 0.00004
Hg5 0.00043 -0.00224 -0.00024
Hg6 -0.00847 -0.00846 0.00331
Hg7 -0.01573 0.00251 -0.02028
Hg8 -0.00464 0.00127 -0.00508
Tl1 -0.00377 0.00028 0.00183
Tl2 -0.00096 0.01858 0.00210
Tl3 -0.00181 0.00126 0.00340
Tl4 -0.00001 0.00145 0.00044
Tl5 0.00049 -0.00012 0.00027
Tl6 -0.00080 -0.00047 -0.00100
Tl7 0.00035 -0.00646 -0.00243

Ag5 moved by 0.00189 0.01488 -0.00001
O1 0.00028 0.00032 -0.00018
O2 -0.00239 0.00199 -0.00040
O3 0.00105 -0.00483 -0.00268
O4 0.00062 0.00006 0.00049
O5 -0.00193 -0.00104 -0.00176
O6 0.00040 -0.00055 0.00053
O7 -0.00056 -0.00108 0.00017
O8 0.00175 -0.00684 -0.00141
O9 0.00032 -0.00139 -0.00110
O10 -0.00023 0.00209 0.00110
O11 0.00022 -0.00089 -0.00068
O12 -0.00137 -0.00035 0.00122
O13 0.00136 -0.00004 -0.00044
O14 -0.00043 0.00103 -0.00156
O15 0.00045 -0.00062 0.00074
O16 0.00100 -0.00100 -0.00014
O17 -0.00053 0.00018 0.00013
O18 -0.00058 0.00053 0.00112
Na1 0.00048 0.00005 -0.00026
Na2 0.00071 0.00071 0.00005
Na3 -0.00016 0.00094 0.00073
Na4 0.00014 0.00069 0.00005
Na5 -0.00079 0.00003 -0.00302
Na6 -0.00090 -0.00017 0.00057
Na7 0.00014 -0.00105 0.00012
K1 -0.00002 -0.00036 -0.00041
K2 -0.00034 -0.00069 0.00037
K3 -0.00075 0.00159 0.00102
K4 0.00014 -0.00022 0.00047
K5 -0.00014 0.00176 0.00105
K6 0.00019 0.00028 0.00048
K7 0.00031 0.00073 -0.00130
Ag1 -0.00040 -0.00057 0.00007
Ag2 0.00060 0.00122 -0.00392
Ag3 -0.00155 -0.00109 0.00038
Ag4 -0.00103 -0.00029 0.00196
Ag5 0.01692 -0.09572 -0.05123
Ag6 0.00248 -0.00127 -0.00210
Ag7 -0.00162 -0.00220 0.00957
Hg1 0.00010 0.00008 -0.00108
Hg2 0.00136 0.00197 -0.00238
Hg3 -0.00668 0.04860 0.04917
Hg4 -0.00028 0.00214 -0.00133
Hg5 0.00033 -0.00206 -0.00081
Hg6 0.01130 0.00696 -0.00278
Hg7 -0.00193 -0.00333 -0.00257
Hg8 -0.00048 -0.00022 -0.00109
Tl1 -0.00357 0.00144 0.00224
Tl2 -0.01293 0.04804 0.00862
Tl3 -0.00147 0.00166 0.00393
Tl4 0.00018 0.00154 0.00047
Tl5 0.00030 0.00089 -0.00018
Tl6 -0.00066 0.00030 -0.00081
Tl7 0.00056 0.00008 -0.00118

Ag5 moved by -0.00189 -0.01488 0.00001
O1 0.00000 0.00047 0.00006
O2 0.00049 -0.00109 -0.00116
O3 -0.00246 0.00325 0.00392
O4 0.00082 -0.00051 0.00166
O5 -0.00116 -0.00164 -0.00099
O6 0.00110 0.00243 -0.00035
O7 -0.00007 -0.00215 -0.00084
O8 -0.00027 0.00694 0.00020
O9 0.00004 -0.00070 -0.00110
O10 -0.00015 0.00129 0.00150
O11 -0.00005 0.00012 -0.00095
O12 -0.00104 -0.00046 0.00134
O13 0.00188 0.00003 -0.00023
O14 0.00129 -0.00078 0.00061
O15 0.00042 -0.00078 0.00057
O16 -0.00096 -0.00128 0.00135
O17 -0.00033 0.00042 -0.00011
O18 -0.00084 -0.00214 0.00093
Na1 0.00037 -0.00011 0.00002
Na2 0.00059 -0.00002 0.00107
Na3 0.00078 0.00064 -0.00058
Na4 -0.00004 -0.00016 0.00035
Na5 -0.00158 -0.00021 -0.00357
Na6 -0.00088 0.00001 0.00011
Na7 0.00101 0.00015 -0.00019
K1 -0.00007 0.00002 0.00039
K2 -0.00015 -0.00057 0.00031
K3 -0.00021 0.00106 0.00109
K4 0.00021 -0.00043 0.00110
K5 -0.00101 0.00109 0.00053
K6 0.00025 0.00014 0.00072
K7 0.00012 -0.00003 -0.00138
Ag1 -0.00055 -0.00095 -0.00095
Ag2 0.00089 0.00203 -0.00441
Ag3 0.00234 0.00360 -0.00072
Ag4 0.00116 0.00016 0.00224
Ag5 -0.02031 0.09590 0.04893
Ag6 0.00285 0.00253 -0.00066
Ag7 0.00449 0.00274 -0.00438
Hg1 0.00021 0.00008 -0.00096
Hg2 0.00029 -0.00046 0.00140
Hg3 0.00856 -0.05169 -0.04873
Hg4 0.00256 -0.00388 0.00132
Hg5 0.00007 -0.00219 0.00103
Hg6 -0.01039 -0.00727 0.00366
Hg7 0.00250 0.00307 0.00276
Hg8 -0.00065 0.00331 0.00103
Tl1 -0.00342 -0.00007 0.00164
Tl2 0.01400 -0.04832 -0.00981
Tl3 -0.00118 0.00093 0.00173
Tl4 0.00015 0.00133 0.00097
Tl5 0.00028 -0.00047 0.00022
Tl6 -0.00130 -0.00021 -0.00097
Tl7 -0.00070 -0.00514 -0.00175

Ag5 moved by 0.00200 0.00469 0.01411
O1 0.00029 0.00033 -0.00046
O2 0.00046 0.00033 0.00109
O3 0.00107 -0.00420 -0.00402
O4 0.00070 -0.00042 0.00231
O5 -0.00190 -0.00170 -0.00167
O6 0.00086 0.00138 0.00021
O7 0.00030 -0.00103 0.00044
O8 0.00097 -0.00259 -0.00064
O9 0.00009 -0.00152 -0.00159
O10 -0.00029 0.00145 0.00156
O11 0.00001 -0.00005 -0.00058
O12 -0.00161 -0.00058 0.00201
O13 0.00217 0.00006 -0.00079
O14 0.00111 -0.00064 0.00123
O15 0.00044 -0.00067 0.00013
O16 0.00177 -0.00136 0.00077
O17 -0.00052 0.00032 -0.00003
O18 -0.00207 -0.00091 0.00245
Na1 0.00049 -0.00022 0.00020
Na2 0.00073 0.00004 0.00030
Na3 -0.00003 0.00112 0.00057
Na4 0.00037 0.00057 0.00002
Na5 -0.00078 0.00019 -0.00299
Na6 -0.00098 0.00002 0.00008
Na7 0.00032 -0.00052 -0.00047
K1 0.00021 -0.00026 0.00037
K2 -0.00034 -0.00057 0.00082
K3 -0.00074 0.00145 0.00072
K4 0.00012 -0.00044 0.00094
K5 -0.00030 0.00173 0.00083
K6 0.00028 0.00023 0.00082
K7 0.00023 0.00030 -0.00103
Ag1 -0.00010 -0.00054 0.00037
Ag2 0.00055 0.00153 -0.00315
Ag3 -0.00647 0.00112 -0.00145
Ag4 0.00045 0.00011 0.00188
Ag5 0.01020 -0.07795 -0.10748
Ag6 -0.00067 -0.00361 0.00830
Ag7 -0.01174 0.00529 0.02446
Hg1 0.00002 0.00005 -0.00098
Hg2 0.00126 0.00136 -0.00143
Hg3 -0.00754 0.06258 0.05359
Hg4 0.00083 -0.00081 -0.00139
Hg5 0.00018 -0.00281 0.00142
Hg6 -0.00120 -0.00216 -0.00059
Hg7 0.01924 -0.00444 0.01716
Hg8 0.00528 -0.00015 0.00370
Tl1 -0.00362 0.00044 0.00256
Tl2 -0.00817 0.02810 -0.00074
Tl3 -0.00144 0.00150 0.00275
Tl4 0.00038 0.00168 0.00136
Tl5 -0.00009 0.00051 0.00018
Tl6 -0.00108 0.00025 -0.00054
Tl7 0.00030 -0.00387 -0.00361

Ag5 moved by -0.00200 -0.00469 -0.01411
O1 0.00000 0.00047 0.00034
O2 -0.00240 0.00059 -0.00266
O3 -0.00249 0.00267 0.00523
O4 0.00074 -0.00003 -0.00018
O5 -0.00117 -0.00099 -0.00108
O6 0.00064 0.00048 -0.00003
O7 -0.00091 -0.00220 -0.00111
O8 0.00051 0.00267 -0.00057
O9 0.00027 -0.00058 -0.00061
O10 -0.00009 0.00195 0.00102
O11 0.00016 -0.00071 -0.00105
O12 -0.00080 -0.00025 0.00055
O13 0.00106 -0.00007 0.00013
O14 -0.00023 0.00088 -0.00219
O15 0.00043 -0.00074 0.00119
O16 -0.00175 -0.00091 0.00045
O17 -0.00034 0.00029 0.00004
O18 0.00068 -0.00065 -0.00044
Na1 0.00036 0.00015 -0.00045
Na2 0.00057 0.00065 0.00081
Na3 0.00065 0.00046 -0.00042
Na4 -0.00028 -0.00004 0.00037
Na5 -0.00159 -0.00037 -0.00361
Na6 -0.00079 -0.00018 0.00061
Na7 0.00083 -0.00038 0.00039
K1 -0.00031 -0.00007 -0.00039
K2 -0.00015 -0.00069 -0.00014
K3 -0.00021 0.00120 0.00139
K4 0.00024 -0.00022 0.00063
K5 -0.00086 0.00112 0.00075
K6 0.00016 0.00019 0.00038
K7 0.00019 0.00040 -0.00165
Ag1 -0.00086 -0.00100 -0.00127
Ag2 0.00094 0.00172 -0.00516
Ag3 0.00715 0.00139 0.00110
Ag4 -0.00031 -0.00025 0.00233
Ag5 -0.01182 0.07532 0.10549
Ag6 0.00576 0.00466 -0.01055
Ag7 0.01554 -0.00519 -0.02077
Hg1 0.00030 0.00010 -0.00105
Hg2 0.00038 0.00016 0.00045
Hg3 0.00924 -0.06407 -0.05296
Hg4 0.00148 -0.00097 0.00141
Hg5 0.00023 -0.00143 -0.00121
Hg6 0.00146 0.00140 0.00183
Hg7 -0.01986 0.00463 -0.01791
Hg8 -0.00608 0.00315 -0.00353
Tl1 -0.00336 0.00094 0.00131
Tl2 0.00851 -0.02654 0.00049
Tl3 -0.00122 0.00109 0.00289
Tl4 -0.00003 0.00119 0.00010
Tl5 0.00067 -0.00009 -0.00015
Tl6 -0.00088 -0.00016 -0.00126
Tl7 -0.00042 -0.00114 0.00068

Ag6 moved by 0.01500 0.00000 -0.00001
O1 -0.00064 0.00072 0.00001
O2 -0.00124 0.00092 0.00134
O3 -0.00051 -0.00120 0.00058
O4 -0.00032 0.00036 -0.00212
O5 0.03659 -0.02691 0.02094
O6 -0.00016 -0.00116 0.00124
O7 -0.00037 -0.00295 0.00078
O8 0.00082 -0.00003 -0.00092
O9 0.00048 -0.00235 0.00157
O10 -0.00003 0.00127 0.00070
O11 0.00071 -0.00025 -0.00165
O12 -0.00098 -0.00046 0.00188
O13 -0.00490 -0.00088 -0.00076
O14 -0.00037 -0.00060 0.00115
O15 0.00080 -0.00097 -0.00032
O16 -0.00027 -0.00093 0.00030
O17 -0.00009 0.00181 0.00003
O18 0.00141 -0.00171 0.00070
Na1 -0.00206 -0.00171 0.00164
Na2 0.00230 -0.00573 -0.00202
Na3 0.00089 0.00072 0.00013
Na4 -0.00015 0.00038 -0.00011
Na5 -0.00140 0.00005 -0.00343
Na6 -0.00069 0.00029 0.00017
Na7 0.00115 -0.00064 -0.00029
K1 0.00009 -0.00030 0.00008
K2 0.00035 -0.00078 0.00048
K3 -0.00011 0.00148 0.00090
K4 0.00133 -0.00066 0.00056
K5 -0.00091 0.00166 0.00107
K6 0.00002 0.00011 0.00058
K7 0.00075 0.00015 -0.00040
Ag1 -0.00135 0.00019 -0.00002
Ag2 -0.00124 -0.00078 -0.00556
Ag3 0.02388 -0.01284 0.02136
Ag4 0.00018 -0.00005 0.00192
Ag5 -0.00074 -0.00022 -0.00388
Ag6 -0.08561 0.01908 -0.04695
Ag7 0.00156 0.00027 0.00284
Hg1 0.00108 -0.00043 -0.00078
Hg2 0.00079 0.00089 -0.00055
Hg3 0.00073 0.00594 -0.00392
Hg4 0.00121 -0.00116 0.00030
Hg5 0.00006 -0.00243 0.00064
Hg6 0.00020 -0.00013 0.00035
Hg7 0.00017 -0.00042 0.00044
Hg8 0.00880 0.00372 -0.00630
Tl1 0.00508 0.00578 -0.00459
Tl2 -0.00101 0.00051 -0.00079
Tl3 -0.00087 0.00059 0.00384
Tl4 0.00940 0.00846 0.01025
Tl5 0.00049 0.00046 -0.00022
Tl6 -0.00123 0.00124 -0.00073
Tl7 0.00595 0.01163 0.00751

Ag6 moved by -0.01500 0.00000 0.00001
O1 0.00092 0.00008 -0.00013
O2 -0.00068 -0.00007 -0.00294
O3 -0.00084 -0.00044 0.00058
O4 0.00175 -0.00081 0.00419
O5 -0.03702 0.02250 -0.02167
O6 0.00166 0.00297 -0.00105
O7 -0.00025 -0.00023 -0.00143
O8 0.00065 0.00016 -0.00028
O9 -0.00012 0.00025 -0.00380
O10 -0.00034 0.00210 0.00191
O11 -0.00054 -0.00051 0.00000
O12 -0.00144 -0.00038 0.00070
O13 0.00810 0.00087 0.00011
O14 0.00119 0.00088 -0.00210
O15 0.00010 -0.00045 0.00163
O16 0.00027 -0.00134 0.00092
O17 -0.00079 -0.00119 -0.00002
O18 -0.00281 0.00019 0.00132
Na1 0.00291 0.00166 -0.00188
Na2 -0.00097 0.00633 0.00311
Na3 -0.00026 0.00086 0.00001
Na4 0.00025 0.00015 0.00049
Na5 -0.00096 -0.00023 -0.00316
Na6 -0.00108 -0.00045 0.00051
Na7 0.00002 -0.00026 0.00022
K1 -0.00018 -0.00003 -0.00009
K2 -0.00083 -0.00049 0.00021
K3 -0.00084 0.00118 0.00121
K4 -0.00099 0.00001 0.00101
K5 -0.00025 0.00118 0.00050
K6 0.00042 0.00031 0.00062
K7 -0.00032 0.00054 -0.00228
Ag1 0.00038 -0.00171 -0.00088
Ag2 0.00276 0.00399 -0.00278
Ag3 -0.02389 0.01595 -0.02290
Ag4 -0.00004 -0.00008 0.00228
Ag5 -0.00144 0.00024 0.00292
Ag6 0.08922 -0.01646 0.04349
Ag7 0.00135 0.00017 0.00232
Hg1 -0.00075 0.00059 -0.00126
Hg2 0.00084 0.00060 -0.00041
Hg3 0.00148 -0.01091 0.00196
Hg4 0.00110 -0.00060 -0.00028
Hg5 0.00034 -0.00181 -0.00041
Hg6 0.00013 -0.00058 0.00082
Hg7 0.00027 0.00025 -0.00037
Hg8 -0.00966 -0.00060 0.00610
Tl1 -0.01238 -0.00438 0.00887
Tl2 0.00110 0.00172 0.00050
Tl3 -0.00176 0.00200 0.00183
Tl4 -0.00892 -0.00554 -0.00863
Tl5 0.00008 -0.00003 0.00025
Tl6 -0.00072 -0.00116 -0.00105
Tl7 -0.00623 -0.01696 -0.01076

Ag6 moved by 0.00189 0.01488 -0.00001
O1 0.00037 0.00016 0.00005
O2 -0.00124 0.00026 -0.00180
O3 -0.00070 0.00103 0.00075
O4 -0.00084 0.00063 -0.00633
O5 -0.01057 0.01015 -0.00654
O6 0.00015 -0.00173 0.00091
O7 0.00026 -0.00034 -0.00035
O8 0.00072 -0.00040 -0.00050
O9 0.00009 -0.00140 -0.00216
O10 -0.00011 0.00229 0.00153
O11 -0.00022 -0.00053 0.00035
O12 -0.00270 -0.00183 0.00148
O13 0.00454 0.00039 -0.00027
O14 -0.00028 0.00031 -0.00151
O15 0.00037 0.00045 0.00078
O16 -0.00046 -0.00093 0.00032
O17 -0.00036 -0.00041 0.00012
O18 0.00001 -0.00078 0.00123
Na1 0.00011 0.00432 -0.00551
Na2 -0.00312 0.00581 0.00226
Na3 0.00016 0.00093 0.00012
Na4 -0.00006 0.00072 0.00042
Na5 -0.00102 0.00001 -0.00300
Na6 -0.00059 -0.00029 0.00047
Na7 0.00079 -0.00074 0.00020
K1 -0.00010 -0.00022 -0.00010
K2 -0.00047 -0.00061 0.00030
K3 -0.00033 0.00178 0.00134
K4 -0.00008 -0.00029 0.00042
K5 -0.00058 0.00174 0.00082
K6 0.00023 0.00036 0.00049
K7 0.00005 0.00053 -0.00178
Ag1 -0.00009 -0.00088 -0.00048
Ag2 -0.00169 0.01174 0.00557
Ag3 -0.00980 0.00494 -0.00914
Ag4 -0.00009 -0.00040 0.00241
Ag5 -0.00038 -0.00204 -0.00469
Ag6 0.00935 -0.07347 0.01101
Ag7 0.00159 0.00022 0.00283
Hg1 -0.00011 0.00023 -0.00108
Hg2 0.00074 0.00137 -0.00096
Hg3 0.01044 0.02719 -0.01030
Hg4 0.00131 -0.00154 0.00012
Hg5 0.00037 -0.00248 -0.00021
Hg6 0.00068 -0.00061 0.00069
Hg7 0.00006 -0.00041 -0.00002
Hg8 -0.00031 -0.00070 0.00107
Tl1 -0.00339 -0.00134 0.00178
Tl2 0.00026 0.00122 0.00062
Tl3 -0.00120 0.00124 0.00483
Tl4 -0.00068 -0.00158 0.00008
Tl5 0.00032 0.00097 0.00015
Tl6 -0.00064 0.00041 -0.00139
Tl7 0.00924 0.01455 0.01257

Ag6 moved by -0.00189 -0.01488 0.00001
O1 -0.00008 0.00063 -0.00017
O2 -0.00068 0.00062 0.00020
O3 -0.00067 -0.00262 0.00047
O4 0.00228 -0.00108 0.00848
O5 0.00760 -0.01263 0.00384
O6 0.00133 0.00353 -0.00073
O7 -0.00090 -0.00287 -0.00032
O8 0.00075 0.00053 -0.00072
O9 0.00028 -0.00070 -0.00003
O10 -0.00027 0.00108 0.00108
O11 0.00039 -0.00024 -0.00200
O12 0.00027 0.00098 0.00109
O13 -0.00134 -0.00040 -0.00039
O14 0.00112 -0.00006 0.00059
O15 0.00051 -0.00186 0.00052
O16 0.00046 -0.00134 0.00090
O17 -0.00051 0.00101 -0.00011
O18 -0.00136 -0.00078 0.00074
Na1 0.00078 -0.00447 0.00541
Na2 0.00456 -0.00524 -0.00118
Na3 0.00046 0.00064 0.00002
Na4 0.00016 -0.00018 -0.00003
Na5 -0.00134 -0.00019 -0.00360
Na6 -0.00118 0.00013 0.00021
Na7 0.00037 -0.00016 -0.00028
K1 0.00001 -0.00011 0.00009
K2 -0.00001 -0.00065 0.00039
K3 -0.00062 0.00088 0.00077
K4 0.00043 -0.00036 0.00115
K5 -0.00059 0.00110 0.00075
K6 0.00021 0.00007 0.00070
K7 0.00038 0.00016 -0.00090
Ag1 -0.00087 -0.00064 -0.00042
Ag2 0.00299 -0.00790 -0.01330
Ag3 0.01038 -0.00249 0.00859
Ag4 0.00023 0.00028 0.00179
Ag5 -0.00176 0.00199 0.00376
Ag6 -0.00387 0.07299 -0.01257
Ag7 0.00132 0.00022 0.00232
Hg1 0.00042 -0.00008 -0.00096
Hg2 0.00088 0.00014 0.00000
Hg3 -0.00750 -0.03029 0.00746
Hg4 0.00100 -0.00022 -0.00011
Hg5 0.00003 -0.00176 0.00044
Hg6 -0.00035 -0.00010 0.00047
Hg7 0.00037 0.00023 0.00010
Hg8 -0.00085 0.00375 -0.00111
Tl1 -0.00355 0.00278 0.00208
Tl2 -0.00018 0.00100 -0.00090
Tl3 -0.00144 0.00136 0.00083
Tl4 0.00100 0.00439 0.00134
Tl5 0.00025 -0.00053 -0.00014
Tl6 -0.00131 -0.00031 -0.00038
Tl7 -0.01002 -0.02018 -0.01628

Ag6 moved by 0.00200 0.00469 0.01411
O1 -0.00029 0.00043 0.00039
O2 -0.00168 0.00158 0.00063
O3 -0.00053 -0.00052 0.00132
O4 -0.00080 0.00067 -0.00604
O5 0.02232 -0.01409 0.01529
O6 -0.00073 -0.00301 0.00153
O7 -0.00037 -0.00297 0.00054
O8 0.00085 0.00042 -0.00118
O9 -0.00012 -0.00062 -0.00331
O10 -0.00010 0.00099 0.00087
O11 0.00023 -0.00007 -0.00178
O12 -0.00066 0.00004 0.00150
O13 0.00572 0.00071 -0.00135
O14 -0.00167 0.00071 -0.00145
O15 0.00044 -0.00028 0.00046
O16 0.00016 -0.00134 0.00006
O17 -0.00023 0.00110 0.00021
O18 0.00052 -0.00047 0.00120
Na1 0.00025 -0.00441 0.00275
Na2 -0.00145 0.00192 -0.00068
Na3 0.00031 0.00085 0.00063
Na4 -0.00023 0.00041 -0.00001
Na5 -0.00135 0.00014 -0.00361
Na6 -0.00071 0.00016 0.00001
Na7 0.00102 -0.00042 0.00014
K1 -0.00006 -0.00002 0.00022
K2 -0.00029 -0.00009 0.00038
K3 -0.00019 0.00139 0.00141
K4 0.00101 -0.00086 -0.00001
K5 -0.00055 0.00142 0.00129
K6 0.00010 0.00019 0.00036
K7 0.00023 0.00003 -0.00070
Ag1 -0.00052 0.00010 -0.00008
Ag2 -0.00040 0.01436 0.00488
Ag3 0.02252 -0.01206 0.01981
Ag4 -0.00001 -0.00004 0.00233
Ag5 -0.00464 -0.00076 0.00770
Ag6 -0.04538 -0.00407 -0.07472
Ag7 0.00137 0.00031 0.00271
Hg1 0.00060 -0.00015 -0.00095
Hg2 0.00077 0.00049 -0.00009
Hg3 -0.00037 -0.00520 -0.00553
Hg4 0.00116 -0.00074 0.00042
Hg5 0.00007 -0.00207 0.00048
Hg6 0.00018 -0.00014 0.00032
Hg7 0.00013 -0.00034 0.00116
Hg8 0.00072 0.00197 -0.00308
Tl1 -0.01114 -0.00366 0.00862
Tl2 -0.00100 0.00089 0.00032
Tl3 -0.00127 0.00125 0.00458
Tl4 0.00521 0.00498 0.00643
Tl5 0.00064 0.00085 -0.00058
Tl6 -0.00108 -0.00080 -0.00020
Tl7 0.01127 0.02089 0.01440

Ag6 moved by -0.00200 -0.00469 -0.01411
O1 0.00058 0.00036 -0.00051
O2 -0.00026 -0.00070 -0.00223
O3 -0.00080 -0.00110 -0.00018
O4 0.00222 -0.00113 0.00808
O5 -0.02467 0.01088 -0.01813
O6 0.00222 0.00484 -0.00135
O7 -0.00028 -0.00024 -0.00122
O8 0.00063 -0.00030 -0.00003
O9 0.00047 -0.00148 0.00109
O10 -0.00027 0.00239 0.00173
O11 -0.00006 -0.00069 0.00014
O12 -0.00176 -0.00088 0.00107
O13 -0.00244 -0.00072 0.00068
O14 0.00254 -0.00044 0.00055
O15 0.00043 -0.00114 0.00083
O16 -0.00016 -0.00093 0.00116
O17 -0.00064 -0.00050 -0.00020
O18 -0.00186 -0.00111 0.00079
Na1 0.00061 0.00428 -0.00297
Na2 0.00279 -0.00125 0.00181
Na3 0.00031 0.00073 -0.00049
Na4 0.00032 0.00012 0.00040
Na5 -0.00101 -0.00032 -0.00298
Na6 -0.00107 -0.00031 0.00067
Na7 0.00014 -0.00048 -0.00021
K1 -0.00004 -0.00031 -0.00023
K2 -0.00020 -0.00117 0.00031
K3 -0.00076 0.00127 0.00070
K4 -0.00067 0.00021 0.00158
K5 -0.00061 0.00142 0.00029
K6 0.00034 0.00024 0.00085
K7 0.00019 0.00067 -0.00198
Ag1 -0.00043 -0.00161 -0.00080
Ag2 0.00169 -0.01033 -0.01269
Ag3 -0.02277 0.01521 -0.02099
Ag4 0.00015 -0.00009 0.00187
Ag5 0.00273 0.00092 -0.00909
Ag6 0.05193 0.00572 0.07343
Ag7 0.00155 0.00013 0.00243
Hg1 -0.00028 0.00031 -0.00109
Hg2 0.00086 0.00101 -0.00087
Hg3 0.00268 0.00006 0.00367
Hg4 0.00114 -0.00102 -0.00041
Hg5 0.00033 -0.00217 -0.00026
Hg6 0.00015 -0.00057 0.00085
Hg7 0.00030 0.00017 -0.00110
Hg8 -0.00186 0.00110 0.00303
Tl1 0.00384 0.00500 -0.00449
Tl2 0.00110 0.00133 -0.00063
Tl3 -0.00136 0.00133 0.00112
Tl4 -0.00476 -0.00209 -0.00490
Tl5 -0.00007 -0.00041 0.00060
Tl6 -0.00087 0.00089 -0.00159
Tl7 -0.01228 -0.02708 -0.01815

Ag7 moved by 0.01500 0.00000 -0.00001
O1 0.00107 -0.00028 0.00096
O2 0.00122 0.00095 0.00146
O3 -0.00107 -0.00076 0.00124
O4 -0.00158 0.00024 -0.00171
O5 -0.00151 -0.00066 -0.00073
O6 0.00059 0.00082 -0.00005
O7 -0.00011 -0.00144 0.00047
O8 0.00139 -0.00119 -0.00144
O9 -0.00084 0.00166 -0.00045
O10 -0.00168 0.00109 0.00572
O11 -0.00056 0.00127 0.00003
O12 -0.00134 -0.00085 0.00107
O13 0.00140 0.00098 0.00048
O14 0.00075 -0.00042 -0.00115
O15 0.00026 -0.00008 0.00073
O16 0.03863 -0.01381 -0.01392
O17 -0.00047 0.00084 -0.00068
O18 -0.00278 -0.00184 0.00172
Na1 0.00059 -0.00041 -0.00002
Na2 0.00081 0.00032 0.00037
Na3 -0.00020 -0.00349 -0.00025
Na4 0.00016 0.00038 0.00032
Na5 -0.00109 0.00025 -0.00266
Na6 -0.00091 -0.00010 0.00030
Na7 0.00468 -0.00095 0.00635
K1 0.00626 0.00550 -0.00442
K2 -0.00109 -0.00056 -0.00309
K3 -0.00061 0.00079 0.00183
K4 0.00000 -0.00044 0.00056
K5 -0.00025 0.00094 0.00104
K6 0.00073 0.00021 0.00053
K7 -0.00014 0.00008 -0.00127
Ag1 0.01423 0.00740 0.00686
Ag2 0.00042 0.00180 -0.00448
Ag3 0.00076 0.00129 0.00000
Ag4 -0.00020 0.00065 0.00247
Ag5 0.00318 -0.00362 -0.01419
Ag6 0.00277 0.00073 -0.00153
Ag7 -0.07559 0.00820 0.02218
Hg1 -0.00131 -0.00007 -0.00062
Hg2 0.00091 0.00080 -0.00096
Hg3 0.00101 -0.00282 -0.00122
Hg4 0.00136 -0.00116 -0.00025
Hg5 0.00126 -0.01035 0.00006
Hg6 0.00005 0.00269 0.00202
Hg7 0.00405 -0.00076 -0.00041
Hg8 -0.00036 0.00050 -0.00064
Tl1 -0.00300 0.00018 0.00109
Tl2 -0.00234 0.01125 -0.00619
Tl3 0.01047 -0.00368 0.00315
Tl4 -0.00064 0.00163 0.00079
Tl5 0.00039 0.00028 0.00007
Tl6 -0.00053 -0.00110 -0.00097
Tl7 0.00075 -0.00286 -0.00061

Ag7 moved by -0.01500 0.00000 0.00001
O1 -0.00078 0.00107 -0.00107
O2 -0.00314 -0.00008 -0.00308
O3 -0.00030 -0.00086 -0.00006
O4 0.00299 -0.00068 0.00383
O5 -0.00157 -0.00202 -0.00202
O6 0.00089 0.00103 0.00024
O7 -0.00052 -0.00178 -0.00113
O8 0.00010 0.00133 0.00020
O9 0.00119 -0.00375 -0.00173
O10 0.00126 0.00229 -0.00315
O11 0.00071 -0.00203 -0.00167
O12 -0.00108 0.00002 0.00152
O13 0.00184 -0.00098 -0.00114
O14 0.00016 0.00066 0.00019
O15 0.00061 -0.00132 0.00059
O16 -0.03484 0.00993 0.01399
O17 -0.00039 -0.00022 0.00070
O18 0.00133 0.00021 0.00034
Na1 0.00027 0.00035 -0.00023
Na2 0.00049 0.00038 0.00073
Na3 0.00081 0.00503 0.00038
Na4 -0.00006 0.00015 0.00007
Na5 -0.00127 -0.00042 -0.00393
Na6 -0.00087 -0.00005 0.00038
Na7 -0.00339 0.00004 -0.00626
K1 -0.00622 -0.00569 0.00428
K2 0.00058 -0.00069 0.00377
K3 -0.00034 0.00186 0.00030
K4 0.00035 -0.00021 0.00101
K5 -0.00091 0.00189 0.00054
K6 -0.00029 0.00022 0.00066
K7 0.00056 0.00061 -0.00140
Ag1 -0.01584 -0.00918 -0.00840
Ag2 0.00107 0.00145 -0.00384
Ag3 -0.00009 0.00122 -0.00030
Ag4 0.00034 -0.00080 0.00174
Ag5 -0.00532 0.00364 0.01363
Ag6 0.00256 0.00049 -0.00122
Ag7 0.07531 -0.00620 -0.01553
Hg1 0.00161 0.00023 -0.00141
Hg2 0.00070 0.00070 0.00001
Hg3 0.00135 -0.00215 -0.00072
Hg4 0.00095 -0.00061 0.00027
Hg5 -0.00080 0.00610 0.00013
Hg6 0.00020 -0.00338 -0.00087
Hg7 -0.00383 0.00066 0.00058
Hg8 -0.00078 0.00258 0.00059
Tl1 -0.00398 0.00119 0.00278
Tl2 0.00252 -0.00883 0.00579
Tl3 -0.01306 0.00625 0.00248
Tl4 0.00098 0.00121 0.00065
Tl5 0.00018 0.00015 -0.00005
Tl6 -0.00141 0.00118 -0.00083
Tl7 -0.00085 -0.00215 -0.00232

Ag7 moved by 0.00189 0.01488 -0.00001
O1 -0.00010 0.00041 -0.00003
O2 0.00054 0.00077 0.00099
O3 -0.00089 -0.00010 0.00092
O4 0.00147 -0.00020 0.00186
O5 -0.00179 -0.00161 -0.00153
O6 0.00052 0.00051 0.00031
O7 -0.00028 -0.00121 -0.00067
O8 0.00072 0.00020 -0.00109
O9 0.00044 -0.00226 -0.00110
O10 -0.00431 0.00491 -0.01613
O11 0.00037 -0.00144 -0.00128
O12 -0.00094 -0.00146 0.00042
O13 0.00195 -0.00067 -0.00056
O14 -0.00072 0.00144 -0.00122
O15 0.00058 -0.00125 0.00113
O16 -0.00382 0.00073 0.00363
O17 -0.00030 -0.00005 0.00016
O18 -0.00509 -0.00545 0.00449
Na1 0.00041 0.00023 -0.00038
Na2 0.00067 0.00064 0.00007
Na3 -0.00160 0.00594 0.00108
Na4 -0.00012 0.00062 0.00012
Na5 -0.00135 -0.00043 -0.00336
Na6 -0.00062 -0.00020 0.00096
Na7 -0.00057 -0.00161 -0.00100
K1 0.00493 0.00072 -0.00215
K2 -0.00050 -0.00140 0.00201
K3 -0.00062 0.00195 0.00092
K4 0.00008 -0.00016 0.00062
K5 -0.00056 0.00180 0.00107
K6 0.00006 0.00020 0.00045
K7 0.00045 0.00094 -0.00167
Ag1 0.00285 -0.00076 0.00221
Ag2 0.00078 0.00149 -0.00406
Ag3 0.00076 0.00115 0.00006
Ag4 -0.00011 -0.00036 0.00232
Ag5 -0.00130 -0.00289 0.00422
Ag6 0.00272 0.00062 -0.00130
Ag7 -0.00069 -0.06239 0.03351
Hg1 0.00043 0.00037 -0.00135
Hg2 0.00025 0.00164 -0.00119
Hg3 0.00067 -0.00275 -0.00050
Hg4 0.00106 -0.00079 0.00015
Hg5 -0.00304 0.00560 -0.00137
Hg6 0.00629 0.01144 0.00912
Hg7 -0.00066 -0.00036 0.00027
Hg8 -0.00043 0.00063 -0.00028
Tl1 -0.00380 0.00126 0.00204
Tl2 0.00945 0.03963 -0.03352
Tl3 -0.00439 0.00400 0.00316
Tl4 -0.00001 0.00180 0.00103
Tl5 0.00061 0.00040 0.00012
Tl6 -0.00140 0.00087 -0.00131
Tl7 0.00095 -0.00312 -0.00239

Ag7 moved by -0.00189 -0.01488 0.00001
O1 0.00039 0.00038 -0.00009
O2 -0.00245 0.00013 -0.00256
O3 -0.00047 -0.00153 0.00025
O4 -0.00004 -0.00025 0.00028
O5 -0.00128 -0.00106 -0.00119
O6 0.00097 0.00133 -0.00011
O7 -0.00037 -0.00201 0.00001
O8 0.00078 -0.00021 -0.00013
O9 -0.00008 0.00015 -0.00110
O10 0.00380 -0.00185 0.01847
O11 -0.00022 0.00071 -0.00038
O12 -0.00148 0.00060 0.00215
O13 0.00128 0.00066 -0.00011
O14 0.00160 -0.00117 0.00026
O15 0.00029 -0.00016 0.00019
O16 0.00368 -0.00287 -0.00235
O17 -0.00056 0.00066 -0.00015
O18 0.00367 0.00385 -0.00242
Na1 0.00044 -0.00030 0.00014
Na2 0.00063 0.00005 0.00103
Na3 0.00230 -0.00450 -0.00097
Na4 0.00022 -0.00007 0.00026
Na5 -0.00101 0.00026 -0.00323
Na6 -0.00115 0.00004 -0.00027
Na7 0.00170 0.00072 0.00090
K1 -0.00495 -0.00105 0.00210
K2 0.00001 0.00016 -0.00131
K3 -0.00033 0.00071 0.00119
K4 0.00027 -0.00049 0.00094
K5 -0.00060 0.00105 0.00052
K6 0.00039 0.00023 0.00075
K7 -0.00002 -0.00024 -0.00101
Ag1 -0.00388 -0.00069 -0.00319
Ag2 0.00070 0.00175 -0.00426
Ag3 -0.00008 0.00135 -0.00037
Ag4 0.00024 0.00023 0.00189
Ag5 -0.00082 0.00277 -0.00511
Ag6 0.00260 0.00060 -0.00145
Ag7 0.00405 0.06386 -0.03055
Hg1 -0.00012 -0.00022 -0.00068
Hg2 0.00138 -0.00012 0.00019
Hg3 0.00169 -0.00221 -0.00144
Hg4 0.00124 -0.00097 -0.00013
Hg5 0.00338 -0.00975 0.00157
Hg6 -0.00562 -0.01123 -0.00730
Hg7 0.00107 0.00016 -0.00017
Hg8 -0.00070 0.00243 0.00022
Tl1 -0.00318 0.00012 0.00184
Tl2 -0.00984 -0.03899 0.03509
Tl3 0.00170 -0.00140 0.00250
Tl4 0.00037 0.00105 0.00041
Tl5 -0.00004 0.00004 -0.00009
Tl6 -0.00054 -0.00078 -0.00049
Tl7 -0.00105 -0.00190 -0.00056

Ag7 moved by 0.00200 0.00469 0.01411
O1 0.00129 0.00039 -0.00103
O2 -0.00124 -0.00024 -0.00101
O3 -0.00118 -0.00032 0.00083
O4 0.00126 -0.00050 0.00194
O5 -0.00174 -0.00124 -0.00215
O6 0.00117 0.00131 -0.00047
O7 -0.00044 -0.00210 -0.00126
O8 0.00040 0.00060 -0.00024
O9 -0.00002 -0.00146 -0.00074
O10 0.00117 -0.00716 0.02636
O11 -0.00107 0.00193 0.00043
O12 -0.00066 -0.00125 -0.00118
O13 0.00184 -0.00058 -0.00042
O14 -0.00082 0.00111 -0.00126
O15 0.00024 -0.00095 0.00135
O16 -0.01443 0.00410 0.00523
O17 -0.00085 0.00120 -0.00160
O18 0.00154 -0.00005 -0.00113
Na1 0.00064 -0.00035 0.00007
Na2 0.00083 0.00017 0.00134
Na3 -0.00055 0.00334 -0.00061
Na4 -0.00011 0.00032 0.00087
Na5 -0.00090 0.00029 -0.00154
Na6 -0.00044 -0.00015 0.00130
Na7 0.00435 -0.00139 0.00202
K1 -0.00149 -0.00134 -0.00158
K2 -0.00310 0.00105 0.00534
K3 -0.00032 0.00150 0.00110
K4 -0.00004 -0.00047 0.00097
K5 -0.00103 0.00101 0.00027
K6 0.00069 -0.00006 0.00083
K7 -0.00005 0.00034 -0.00201
Ag1 0.01445 0.00845 0.00419
Ag2 0.00050 0.00168 -0.00433
Ag3 0.00090 0.00144 0.00025
Ag4 -0.00018 -0.00040 0.00246
Ag5 -0.01351 0.00711 0.02212
Ag6 0.00293 0.00084 -0.00133
Ag7 0.01227 0.00844 -0.08370
Hg1 -0.00081 -0.00072 0.00011
Hg2 0.00038 0.00060 -0.00079
Hg3 -0.00003 -0.00306 0.00049
Hg4 0.00124 -0.00097 -0.00042
Hg5 0.00314 -0.01236 -0.00255
Hg6 0.00513 0.00965 0.00721
Hg7 -0.00027 -0.00039 -0.00004
Hg8 -0.00057 0.00166 0.00098
Tl1 -0.00373 0.00092 0.00184
Tl2 -0.00459 -0.02431 0.01867
Tl3 -0.00175 0.00232 0.00313
Tl4 0.00001 0.00184 0.00209
Tl5 0.00025 0.00027 0.00086
Tl6 0.00011 0.00033 -0.00174
Tl7 -0.00082 -0.00238 -0.00152

Ag7 moved by -0.00200 -0.00469 -0.01411
O1 -0.00101 0.00040 0.00091
O2 -0.00065 0.00111 -0.00055
O3 -0.00018 -0.00128 0.00034
O4 0.00020 0.00005 0.00021
O5 -0.00135 -0.00145 -0.00060
O6 0.00032 0.00053 0.00067
O7 -0.00020 -0.00110 0.00060
O8 0.00107 -0.00052 -0.00096
O9 0.00039 -0.00067 -0.00146
O10 -0.00208 0.01146 -0.02531
O11 0.00125 -0.00270 -0.00205
O12 -0.00175 0.00040 0.00373
O13 0.00140 0.00057 -0.00025
O14 0.00168 -0.00084 0.00029
O15 0.00063 -0.00047 -0.00002
O16 0.01445 -0.00632 -0.00366
O17 -0.00001 -0.00060 0.00162
O18 -0.00293 -0.00154 0.00314
Na1 0.00021 0.00029 -0.00031
Na2 0.00047 0.00054 -0.00023
Na3 0.00119 -0.00176 0.00077
Na4 0.00021 0.00022 -0.00049
Na5 -0.00147 -0.00047 -0.00506
Na6 -0.00132 -0.00001 -0.00061
Na7 -0.00310 0.00045 -0.00207
K1 0.00134 0.00097 0.00160
K2 0.00269 -0.00233 -0.00475
K3 -0.00063 0.00116 0.00101
K4 0.00039 -0.00018 0.00059
K5 -0.00013 0.00184 0.00131
K6 -0.00025 0.00048 0.00037
K7 0.00048 0.00037 -0.00067
Ag1 -0.01611 -0.01019 -0.00539
Ag2 0.00100 0.00156 -0.00397
Ag3 -0.00021 0.00107 -0.00056
Ag4 0.00031 0.00027 0.00176
Ag5 0.01051 -0.00681 -0.02150
Ag6 0.00239 0.00039 -0.00142
Ag7 -0.00744 -0.00924 0.08851
Hg1 0.00112 0.00087 -0.00215
Hg2 0.00124 0.00092 -0.00019
Hg3 0.00235 -0.00191 -0.00241
Hg4 0.00106 -0.00080 0.00044
Hg5 -0.00276 0.00812 0.00276
Hg6 -0.00455 -0.00959 -0.00570
Hg7 0.00068 0.00022 0.00012
Hg8 -0.00055 0.00140 -0.00104
Tl1 -0.00325 0.00047 0.00203
Tl2 0.00456 0.02607 -0.01897
Tl3 -0.00098 0.00031 0.00254
Tl4 0.00033 0.00101 -0.00066
Tl5 0.00032 0.00016 -0.00083
Tl6 -0.00207 -0.00023 -0.00006
Tl7 0.00071 -0.00263 -0.00143

Hg1 moved by 0.01500 0.00000 -0.00001
O1 0.26098 -0.06327 0.04951
O2 0.00038 0.00038 -0.00082
O3 -0.00677 -0.00074 -0.00016
O4 0.00021 -0.00055 0.00063
O5 -0.00063 0.00450 -0.00167
O6 -0.00513 -0.00364 0.00262
O7 0.00077 -0.00128 -0.00037
O8 0.00120 0.00044 -0.00102
O9 -0.00010 -0.00107 -0.00114
O10 0.00500 0.00046 0.00482
O11 -0.00163 0.00168 0.00346
O12 -0.00051 -0.00326 -0.00352
O13 0.00212 -0.00041 -0.00069
O14 0.00103 0.00089 -0.00011
O15 -0.00343 -0.00127 0.00040
O16 0.00079 0.00044 -0.00099
O17 0.25091 -0.05618 0.04143
O18 -0.00226 0.00097 -0.00234
Na1 0.00497 -0.00644 -0.00322
Na2 -0.00091 -0.00915 0.00947
Na3 0.00010 0.00068 0.00031
Na4 0.00595 0.00168 0.00491
Na5 0.00811 0.02069 0.00006
Na6 -0.00230 -0.00084 -0.00046
Na7 0.00048 -0.00047 0.00017
K1 0.00203 -0.00292 0.00740
K2 -0.00278 -0.00668 0.00205
K3 -0.00076 0.00180 0.00028
K4 0.00639 0.01263 -0.00302
K5 -0.00037 0.00126 0.00057
K6 0.01183 0.00144 -0.00023
K7 -0.00157 0.00145 -0.00033
Ag1 0.00071 0.00044 -0.00082
Ag2 0.00103 0.00122 -0.00388
Ag3 0.00047 0.00109 -0.00013
Ag4 -0.00009 -0.00060 0.00153
Ag5 -0.00096 -0.00008 -0.00057
Ag6 0.00358 0.00023 -0.00091
Ag7 -0.00001 0.00069 0.00160
Hg1 -0.55704 0.11507 -0.07133
Hg2 -0.00023 0.00022 0.00143
Hg3 0.00201 -0.00253 -0.00118
Hg4 0.00102 -0.00079 -0.00085
Hg5 0.00398 -0.00397 -0.02017
Hg6 0.00000 0.00005 0.00111
Hg7 0.00009 -0.00005 -0.00009
Hg8 -0.00102 0.00104 0.00043
Tl1 -0.00303 0.00070 0.00207
Tl2 -0.00074 0.00056 0.00058
Tl3 -0.00050 0.00100 0.00303
Tl4 -0.00148 0.00056 0.00000
Tl5 0.01490 -0.00640 -0.01688
Tl6 0.00082 0.00003 -0.00099
Tl7 0.00238 -0.00168 -0.00198

Hg1 moved by -0.01500 0.00000 0.00001
O1 -0.24229 0.05803 -0.04583
O2 -0.00230 0.00050 -0.00078
O3 0.00545 -0.00085 0.00133
O4 0.00123 0.00009 0.00151
O5 -0.00249 -0.00720 -0.00108
O6 0.00659 0.00547 -0.00239
O7 -0.00141 -0.00193 -0.00031
O8 0.00028 -0.00032 -0.00019
O9 0.00046 -0.00104 -0.00107
O10 -0.00551 0.00273 -0.00203
O11 0.00179 -0.00242 -0.00510
O12 -0.00197 0.00243 0.00608
O13 0.00113 0.00039 0.00002
O14 -0.00017 -0.00064 -0.00083
O15 0.00429 -0.00017 0.00090
O16 -0.00077 -0.00270 0.00220
O17 -0.27092 0.06239 -0.04504
O18 0.00088 -0.00253 0.00436
Na1 -0.00416 0.00646 0.00301
Na2 0.00230 0.00990 -0.00841
Na3 0.00052 0.00090 -0.00017
Na4 -0.00592 -0.00114 -0.00459
Na5 -0.01059 -0.02134 -0.00674
Na6 0.00052 0.00069 0.00115
Na7 0.00067 -0.00043 -0.00024
K1 -0.00211 0.00256 -0.00734
K2 0.00225 0.00542 -0.00137
K3 -0.00019 0.00086 0.00183
K4 -0.00594 -0.01298 0.00450
K5 -0.00080 0.00158 0.00101
K6 -0.01138 -0.00102 0.00145
K7 0.00198 -0.00076 -0.00236
Ag1 -0.00165 -0.00195 -0.00007
Ag2 0.00046 0.00202 -0.00443
Ag3 0.00021 0.00143 -0.00019
Ag4 0.00024 0.00047 0.00268
Ag5 -0.00119 0.00006 -0.00029
Ag6 0.00175 0.00100 -0.00184
Ag7 0.00291 -0.00024 0.00355
Hg1 0.55824 -0.11409 0.06907
Hg2 0.00186 0.00127 -0.00239
Hg3 0.00035 -0.00245 -0.00077
Hg4 0.00128 -0.00098 0.00087
Hg5 -0.00362 -0.00028 0.02070
Hg6 0.00032 -0.00076 0.00005
Hg7 0.00034 -0.00013 0.00016
Hg8 -0.00011 0.00204 -0.00049
Tl1 -0.00395 0.00069 0.00180
Tl2 0.00084 0.00167 -0.00088
Tl3 -0.00214 0.00160 0.00262
Tl4 0.00182 0.00230 0.00144
Tl5 -0.01412 0.00665 0.01663
Tl6 -0.00277 0.00006 -0.00078
Tl7 -0.00250 -0.00330 -0.00097

Hg1 moved by 0.00189 0.01488 -0.00001
O1 -0.03570 0.03223 -0.00741
O2 -0.00103 -0.00027 -0.00006
O3 -0.00087 0.00064 0.00105
O4 0.00074 -0.00039 0.00125
O5 -0.00109 -0.00407 -0.00135
O6 0.00098 0.00120 0.00013
O7 -0.00075 -0.00276 -0.00078
O8 0.00073 0.00023 -0.00064
O9 0.00019 -0.00107 -0.00117
O10 -0.00054 0.00565 0.00103
O11 0.00001 0.00028 -0.00115
O12 -0.00166 0.00016 0.00079
O13 0.00152 -0.00048 -0.00049
O14 0.00040 0.00008 -0.00029
O15 0.00041 -0.00084 0.00051
O16 0.00053 -0.00155 0.00102
O17 -0.02163 0.02893 -0.00542
O18 -0.00049 -0.00106 0.00182
Na1 -0.00220 0.00220 0.00094
Na2 -0.00466 0.00897 -0.00880
Na3 0.00033 0.00090 0.00005
Na4 -0.00014 -0.00003 -0.00083
Na5 0.01326 0.01198 0.00035
Na6 -0.00096 0.00029 0.00075
Na7 0.00061 -0.00038 -0.00018
K1 -0.00125 -0.00030 -0.00095
K2 -0.00282 0.00700 -0.00168
K3 -0.00044 0.00132 0.00089
K4 0.00919 0.00798 -0.00190
K5 -0.00059 0.00143 0.00075
K6 0.00159 0.00101 0.00103
K7 0.00052 0.00109 -0.00014
Ag1 0.00020 0.00042 -0.00069
Ag2 0.00086 0.00133 -0.00396
Ag3 0.00033 0.00125 -0.00020
Ag4 0.00006 -0.00007 0.00206
Ag5 -0.00112 -0.00001 -0.00047
Ag6 0.00227 0.00079 -0.00157
Ag7 0.00113 0.00059 0.00154
Hg1 0.04360 -0.09948 0.02171
Hg2 0.00082 0.00026 -0.00037
Hg3 0.00147 -0.00266 -0.00118
Hg4 0.00112 -0.00091 0.00002
Hg5 0.00245 -0.00777 -0.00124
Hg6 0.00022 -0.00032 0.00063
Hg7 0.00013 -0.00005 0.00012
Hg8 -0.00033 0.00218 0.00005
Tl1 -0.00347 0.00072 0.00197
Tl2 0.00013 0.00138 -0.00070
Tl3 -0.00150 0.00143 0.00282
Tl4 0.00067 0.00210 0.00114
Tl5 -0.00195 0.00066 0.00154
Tl6 -0.00107 0.00001 -0.00077
Tl7 -0.00021 -0.00219 -0.00157

Hg1 moved by -0.00189 -0.01488 0.00001
O1 0.03562 -0.03077 0.00717
O2 -0.00090 0.00115 -0.00152
O3 -0.00046 -0.00227 0.00012
O4 0.00070 -0.00006 0.00089
O5 -0.00199 0.00136 -0.00139
O6 0.00051 0.00066 0.00004
O7 0.00011 -0.00046 0.00011
O8 0.00074 -0.00010 -0.00057
O9 0.00017 -0.00103 -0.00103
O10 0.00006 -0.00238 0.00177
O11 0.00016 -0.00104 -0.00049
O12 -0.00077 -0.00102 0.00174
O13 0.00171 0.00047 -0.00019
O14 0.00047 0.00017 -0.00065
O15 0.00045 -0.00056 0.00081
O16 -0.00053 -0.00073 0.00020
O17 0.02138 -0.02884 0.00556
O18 -0.00089 -0.00048 0.00016
Na1 0.00302 -0.00227 -0.00117
Na2 0.00581 -0.00814 0.00967
Na3 0.00030 0.00068 0.00010
Na4 0.00025 0.00057 0.00122
Na5 -0.01611 -0.01256 -0.00706
Na6 -0.00081 -0.00044 -0.00005
Na7 0.00055 -0.00052 0.00011
K1 0.00115 -0.00001 0.00092
K2 0.00241 -0.00849 0.00245
K3 -0.00050 0.00133 0.00122
K4 -0.00854 -0.00840 0.00338
K5 -0.00057 0.00141 0.00083
K6 -0.00114 -0.00058 0.00018
K7 -0.00009 -0.00038 -0.00251
Ag1 -0.00117 -0.00195 -0.00020
Ag2 0.00062 0.00191 -0.00436
Ag3 0.00035 0.00126 -0.00012
Ag4 0.00008 -0.00006 0.00215
Ag5 -0.00103 -0.00001 -0.00039
Ag6 0.00305 0.00044 -0.00119
Ag7 0.00179 -0.00015 0.00363
Hg1 -0.04315 0.09978 -0.02354
Hg2 0.00080 0.00124 -0.00059
Hg3 0.00089 -0.00230 -0.00075
Hg4 0.00119 -0.00086 0.00000
Hg5 -0.00200 0.00355 0.00135
Hg6 0.00011 -0.00039 0.00054
Hg7 0.00031 -0.00012 -0.00005
Hg8 -0.00080 0.00090 -0.00011
Tl1 -0.00351 0.00066 0.00190
Tl2 -0.00005 0.00084 0.00041
Tl3 -0.00114 0.00116 0.00284
Tl4 -0.00031 0.00077 0.00031
Tl5 0.00250 -0.00017 -0.00146
Tl6 -0.00089 0.00008 -0.00102
Tl7 0.00009 -0.00282 -0.00136

Hg1 moved by 0.00200 0.00469 0.01411
O1 0.05182 -0.00688 0.03144
O2 -0.00078 0.00107 -0.00124
O3 -0.00203 -0.00065 0.00105
O4 0.00063 -0.00007 0.00076
O5 -0.00143 0.00017 -0.00098
O6 0.00035 0.00017 0.00040
O7 -0.00028 -0.00204 -0.00019
O8 0.00092 0.00066 -0.00109
O9 0.00022 -0.00096 -0.00105
O10 0.00073 -0.00334 0.00222
O11 -0.00022 0.00035 0.00002
O12 -0.00242 -0.00227 -0.00255
O13 0.00154 0.00001 -0.00027
O14 0.00064 0.00034 -0.00061
O15 -0.00053 -0.00026 0.00116
O16 -0.00020 -0.00064 0.00019
O17 0.04802 -0.00367 0.02936
O18 -0.00149 -0.00010 0.00028
Na1 -0.00035 -0.00035 -0.00101
Na2 0.00359 -0.00780 0.00514
Na3 0.00024 0.00069 0.00018
Na4 0.00290 0.00031 0.00176
Na5 0.00653 0.00963 -0.00522
Na6 -0.00144 0.00069 0.00076
Na7 0.00051 -0.00051 0.00008
K1 0.00279 -0.00148 0.00403
K2 -0.00047 -0.00190 -0.00063
K3 -0.00070 0.00144 0.00102
K4 0.00095 0.00098 -0.00127
K5 -0.00046 0.00144 0.00089
K6 0.00179 0.00085 0.00095
K7 0.00032 0.00192 -0.00002
Ag1 -0.00080 -0.00162 -0.00038
Ag2 0.00077 0.00157 -0.00415
Ag3 0.00040 0.00117 -0.00015
Ag4 0.00001 -0.00017 0.00197
Ag5 -0.00102 -0.00008 -0.00041
Ag6 0.00285 0.00054 -0.00132
Ag7 0.00159 0.00001 0.00336
Hg1 -0.10399 0.00920 -0.07682
Hg2 0.00015 -0.00039 0.00140
Hg3 0.00183 -0.00211 -0.00116
Hg4 0.00105 -0.00086 0.00005
Hg5 -0.00704 0.00166 0.01061
Hg6 0.00011 -0.00012 0.00059
Hg7 0.00040 0.00011 -0.00023
Hg8 -0.00062 0.00130 0.00001
Tl1 -0.00339 0.00042 0.00193
Tl2 -0.00002 0.00061 0.00024
Tl3 -0.00124 0.00113 0.00286
Tl4 0.00001 0.00121 0.00027
Tl5 -0.00208 0.00099 -0.00159
Tl6 -0.00115 0.00008 -0.00122
Tl7 0.00047 -0.00246 -0.00140

Hg1 moved by -0.00200 -0.00469 -0.01411
O1 -0.05160 0.00734 -0.03236
O2 -0.00114 -0.00021 -0.00036
O3 0.00067 -0.00098 0.00009
O4 0.00081 -0.00039 0.00138
O5 -0.00166 -0.00282 -0.00177
O6 0.00113 0.00165 -0.00024
O7 -0.00036 -0.00117 -0.00049
O8 0.00055 -0.00054 -0.00011
O9 0.00014 -0.00114 -0.00115
O10 -0.00116 0.00655 0.00044
O11 0.00035 -0.00107 -0.00162
O12 0.00002 0.00144 0.00516
O13 0.00169 -0.00001 -0.00040
O14 0.00023 -0.00009 -0.00032
O15 0.00140 -0.00114 0.00017
O16 0.00020 -0.00164 0.00104
O17 -0.04887 0.00451 -0.02882
O18 0.00012 -0.00146 0.00171
Na1 0.00123 0.00026 0.00075
Na2 -0.00231 0.00861 -0.00400
Na3 0.00038 0.00089 -0.00004
Na4 -0.00284 0.00024 -0.00137
Na5 -0.00898 -0.00988 -0.00126
Na6 -0.00033 -0.00087 -0.00007
Na7 0.00065 -0.00039 -0.00015
K1 -0.00283 0.00113 -0.00402
K2 -0.00003 0.00070 0.00130
K3 -0.00025 0.00123 0.00108
K4 -0.00065 -0.00170 0.00286
K5 -0.00070 0.00140 0.00069
K6 -0.00133 -0.00041 0.00027
K7 0.00010 -0.00119 -0.00263
Ag1 -0.00015 0.00010 -0.00052
Ag2 0.00072 0.00166 -0.00416
Ag3 0.00028 0.00134 -0.00017
Ag4 0.00013 0.00004 0.00224
Ag5 -0.00113 0.00007 -0.00046
Ag6 0.00248 0.00068 -0.00142
Ag7 0.00132 0.00043 0.00179
Hg1 0.10470 -0.00891 0.07460
Hg2 0.00148 0.00192 -0.00241
Hg3 0.00051 -0.00287 -0.00077
Hg4 0.00125 -0.00091 -0.00004
Hg5 0.00725 -0.00590 -0.01017
Hg6 0.00022 -0.00059 0.00057
Hg7 0.00004 -0.00028 0.00030
Hg8 -0.00051 0.00177 -0.00006
Tl1 -0.00359 0.00095 0.00194
Tl2 0.00012 0.00163 -0.00054
Tl3 -0.00140 0.00146 0.00280
Tl4 0.00033 0.00164 0.00117
Tl5 0.00271 -0.00053 0.00165
Tl6 -0.00080 0.00001 -0.00057
Tl7 -0.00059 -0.00254 -0.00153

Hg2 moved by 0.01500 0.00000 -0.00001
O1 0.00078 0.00006 -0.00017
O2 -0.00092 -0.00018 -0.00172
O3 -0.00020 -0.00140 -0.00010
O4 -0.00023 -0.00015 0.00050
O5 -0.00150 -0.00103 -0.00122
O6 -0.00080 0.00108 0.00027
O7 -0.00047 -0.00361 0.00048
O8 0.03572 0.02401 -0.03580
O9 -0.00025 -0.00125 -0.00078
O10 -0.00018 0.00142 0.00193
O11 -0.00012 -0.00038 -0.00112
O12 0.03784 0.04111 -0.05229
O13 0.00146 -0.00028 0.00040
O14 0.00077 -0.00003 -0.00057
O15 0.00040 -0.00064 0.00076
O16 -0.00003 -0.00118 0.00056
O17 -0.00011 0.00059 0.00183
O18 0.00429 0.00012 -0.00251
Na1 0.00049 -0.00020 -0.00031
Na2 -0.00029 -0.00080 -0.00014
Na3 0.00170 0.00192 -0.00113
Na4 0.01003 -0.00111 -0.01122
Na5 -0.00025 0.00023 -0.00382
Na6 -0.00129 -0.00210 0.00254
Na7 0.00077 -0.00045 0.00002
K1 -0.00009 -0.00015 -0.00016
K2 -0.00037 -0.00046 0.00009
K3 0.00807 0.00610 0.00083
K4 0.00020 -0.00042 0.00070
K5 0.00280 -0.00124 0.00527
K6 0.00041 0.00031 0.00034
K7 -0.00060 -0.00041 -0.00297
Ag1 -0.00041 -0.00075 -0.00046
Ag2 0.00065 0.00151 -0.00405
Ag3 0.00006 0.00067 -0.00009
Ag4 -0.00096 0.00114 0.00262
Ag5 -0.00141 0.00057 -0.00011
Ag6 0.00264 0.00054 -0.00139
Ag7 0.00156 -0.00036 0.00230
Hg1 -0.00090 0.00022 -0.00163
Hg2 -0.09479 -0.06304 0.09159
Hg3 0.00151 -0.00201 -0.00170
Hg4 0.00342 -0.00087 0.00152
Hg5 0.00014 -0.00195 -0.00018
Hg6 -0.00126 0.00130 0.00217
Hg7 0.00001 -0.00007 0.00015
Hg8 -0.00059 0.00201 0.00052
Tl1 -0.00328 0.00073 0.00184
Tl2 -0.00727 0.00163 0.00708
Tl3 -0.00110 0.00133 0.00304
Tl4 0.00013 0.00148 0.00013
Tl5 0.00064 0.00109 0.00005
Tl6 -0.00065 0.00009 -0.00137
Tl7 0.00380 -0.00472 -0.00248

Hg2 moved by -0.01500 0.00000 0.00001
O1 -0.00049 0.00073 0.00003
O2 -0.00100 0.00106 0.00012
O3 -0.00118 -0.00021 0.00126
O4 0.00167 -0.00031 0.00165
O5 -0.00159 -0.00165 -0.00152
O6 0.00230 0.00075 -0.00009
O7 -0.00015 0.00036 -0.00114
O8 -0.03472 -0.02318 0.03396
O9 0.00061 -0.00086 -0.00142
O10 -0.00019 0.00196 0.00069
O11 0.00027 -0.00038 -0.00051
O12 -0.03963 -0.04281 0.05583
O13 0.00179 0.00026 -0.00109
O14 0.00011 0.00028 -0.00038
O15 0.00047 -0.00078 0.00055
O16 0.00004 -0.00109 0.00066
O17 -0.00076 0.00002 -0.00180
O18 -0.00580 -0.00134 0.00458
Na1 0.00037 0.00014 0.00007
Na2 0.00161 0.00148 0.00124
Na3 -0.00107 -0.00032 0.00125
Na4 -0.01008 0.00169 0.01190
Na5 -0.00211 -0.00042 -0.00278
Na6 -0.00053 0.00195 -0.00185
Na7 0.00038 -0.00045 -0.00009
K1 -0.00001 -0.00018 0.00015
K2 -0.00012 -0.00080 0.00060
K3 -0.00879 -0.00327 0.00127
K4 0.00015 -0.00023 0.00088
K5 -0.00403 0.00415 -0.00380
K6 0.00003 0.00012 0.00087
K7 0.00102 0.00112 0.00033
Ag1 -0.00054 -0.00077 -0.00044
Ag2 0.00084 0.00173 -0.00426
Ag3 0.00061 0.00185 -0.00022
Ag4 0.00108 -0.00124 0.00161
Ag5 -0.00073 -0.00060 -0.00076
Ag6 0.00269 0.00068 -0.00135
Ag7 0.00135 0.00081 0.00286
Hg1 0.00120 -0.00007 -0.00041
Hg2 0.09636 0.06408 -0.09317
Hg3 0.00090 -0.00295 -0.00022
Hg4 -0.00117 -0.00092 -0.00152
Hg5 0.00026 -0.00230 0.00041
Hg6 0.00160 -0.00190 -0.00094
Hg7 0.00042 -0.00009 -0.00008
Hg8 -0.00053 0.00107 -0.00057
Tl1 -0.00371 0.00065 0.00204
Tl2 0.00744 0.00043 -0.00741
Tl3 -0.00155 0.00127 0.00261
Tl4 0.00022 0.00139 0.00131
Tl5 -0.00007 -0.00064 -0.00001
Tl6 -0.00130 0.00001 -0.00042
Tl7 -0.00394 -0.00026 -0.00046

Hg2 moved by 0.00189 0.01488 -0.00001
O1 0.00053 0.00054 0.00029
O2 -0.00229 -0.00395 -0.00359
O3 -0.00221 -0.00213 0.00241
O4 0.00115 -0.00208 0.00190
O5 -0.00111 -0.00157 -0.00146
O6 0.00153 0.00351 -0.00169
O7 -0.00074 -0.00476 0.00038
O8 0.03660 0.10202 -0.09578
O9 -0.00044 -0.00055 0.00040
O10 -0.00064 0.00105 0.00160
O11 0.00043 0.00115 -0.00098
O12 0.03838 0.10082 -0.11351
O13 0.00142 -0.00045 0.00137
O14 0.00220 -0.00189 -0.00078
O15 0.00039 -0.00009 0.00028
O16 -0.00023 -0.00248 0.00135
O17 -0.00088 0.00271 0.00071
O18 -0.00081 0.00133 -0.00029
Na1 0.00035 -0.00038 -0.00018
Na2 0.00066 0.00181 0.00441
Na3 0.00163 0.00258 -0.00195
Na4 0.00091 -0.00568 0.00157
Na5 -0.00064 0.00104 -0.00606
Na6 -0.00489 0.00695 -0.00384
Na7 0.00093 0.00074 -0.00026
K1 -0.00029 -0.00003 0.00009
K2 -0.00037 -0.00003 -0.00031
K3 0.00664 0.00287 0.00169
K4 0.00037 -0.00068 0.00116
K5 -0.00568 0.00165 -0.00244
K6 0.00042 -0.00013 0.00037
K7 -0.00027 -0.00232 -0.00316
Ag1 -0.00031 -0.00057 -0.00057
Ag2 0.00077 0.00239 -0.00486
Ag3 0.00048 0.00252 -0.00049
Ag4 -0.00064 -0.00017 0.00251
Ag5 -0.00178 0.00138 -0.00010
Ag6 0.00281 0.00120 -0.00187
Ag7 0.00153 0.00105 0.00208
Hg1 -0.00050 -0.00033 -0.00210
Hg2 -0.07385 -0.26269 0.21197
Hg3 0.00480 0.00168 -0.00188
Hg4 0.00407 -0.00080 0.00187
Hg5 0.00027 -0.00230 0.00011
Hg6 0.00076 0.01172 0.00894
Hg7 0.00053 0.00027 0.00033
Hg8 -0.00120 0.00420 0.00140
Tl1 -0.00288 0.00010 0.00114
Tl2 0.00092 0.03772 -0.00467
Tl3 -0.00127 0.00191 0.00156
Tl4 -0.00002 0.00160 0.00006
Tl5 -0.00024 -0.00137 -0.00004
Tl6 -0.00101 -0.00167 -0.00109
Tl7 -0.00629 0.00060 0.00199

Hg2 moved by -0.00189 -0.01488 0.00001
O1 -0.00025 0.00026 -0.00041
O2 0.00035 0.00480 0.00197
O3 0.00083 0.00050 -0.00122
O4 0.00030 0.00163 0.00026
O5 -0.00197 -0.00111 -0.00129
O6 -0.00003 -0.00164 0.00187
O7 0.00012 0.00152 -0.00105
O8 -0.03312 -0.09786 0.08794
O9 0.00081 -0.00155 -0.00260
O10 0.00026 0.00232 0.00100
O11 -0.00026 -0.00192 -0.00066
O12 -0.04301 -0.10457 0.12298
O13 0.00182 0.00044 -0.00205
O14 -0.00135 0.00213 -0.00016
O15 0.00048 -0.00131 0.00102
O16 0.00023 0.00020 -0.00012
O17 0.00001 -0.00210 -0.00070
O18 -0.00121 -0.00225 0.00253
Na1 0.00050 0.00032 -0.00006
Na2 0.00065 -0.00109 -0.00325
Na3 -0.00100 -0.00099 0.00208
Na4 -0.00073 0.00618 -0.00124
Na5 -0.00173 -0.00123 -0.00054
Na6 0.00320 -0.00719 0.00463
Na7 0.00023 -0.00164 0.00018
K1 0.00020 -0.00031 -0.00011
K2 -0.00012 -0.00123 0.00100
K3 -0.00752 -0.00023 0.00042
K4 -0.00002 0.00002 0.00041
K5 0.00450 0.00116 0.00400
K6 0.00002 0.00055 0.00083
K7 0.00071 0.00303 0.00052
Ag1 -0.00065 -0.00095 -0.00032
Ag2 0.00072 0.00085 -0.00346
Ag3 0.00020 -0.00002 0.00017
Ag4 0.00080 0.00005 0.00169
Ag5 -0.00037 -0.00137 -0.00077
Ag6 0.00252 0.00003 -0.00088
Ag7 0.00140 -0.00056 0.00309
Hg1 0.00082 0.00048 0.00006
Hg2 0.07619 0.26226 -0.21311
Hg3 -0.00243 -0.00662 -0.00001
Hg4 -0.00182 -0.00097 -0.00186
Hg5 0.00013 -0.00194 0.00012
Hg6 -0.00049 -0.01298 -0.00801
Hg7 -0.00010 -0.00044 -0.00026
Hg8 0.00007 -0.00111 -0.00144
Tl1 -0.00411 0.00128 0.00274
Tl2 -0.00081 -0.03472 0.00418
Tl3 -0.00138 0.00068 0.00409
Tl4 0.00037 0.00126 0.00139
Tl5 0.00080 0.00179 0.00006
Tl6 -0.00095 0.00175 -0.00069
Tl7 0.00614 -0.00560 -0.00493

Hg2 moved by 0.00200 0.00469 0.01411
O1 -0.00063 0.00066 -0.00023
O2 -0.00089 0.00022 0.00040
O3 0.00052 0.00008 -0.00056
O4 0.00139 0.00016 0.00203
O5 -0.00170 -0.00181 -0.00167
O6 0.00162 0.00029 0.00072
O7 -0.00028 0.00024 -0.00187
O8 -0.02041 -0.03944 0.08579
O9 0.00081 -0.00041 -0.00233
O10 0.00016 0.00203 0.00069
O11 -0.00051 -0.00165 -0.00141
O12 -0.02522 -0.06004 0.10855
O13 0.00164 0.00054 -0.00135
O14 0.00093 0.00017 0.00071
O15 0.00042 -0.00053 -0.00030
O16 -0.00008 -0.00030 0.00046
O17 -0.00059 -0.00015 -0.00301
O18 -0.00531 0.00051 0.00789
Na1 0.00035 0.00025 0.00037
Na2 0.00095 0.00390 0.00237
Na3 -0.00021 -0.00015 0.00192
Na4 -0.01127 0.00168 0.00699
Na5 -0.00141 -0.00081 -0.00130
Na6 0.00078 -0.00294 0.00050
Na7 0.00040 -0.00072 -0.00019
K1 -0.00001 0.00000 0.00035
K2 -0.00020 -0.00089 0.00076
K3 -0.00086 0.00113 -0.00112
K4 0.00021 -0.00008 0.00099
K5 0.00375 -0.00133 0.00216
K6 0.00001 0.00048 0.00115
K7 0.00004 0.00120 0.00595
Ag1 -0.00056 -0.00069 -0.00040
Ag2 0.00064 0.00120 -0.00380
Ag3 -0.00044 0.00108 -0.00048
Ag4 -0.00002 -0.00021 0.00164
Ag5 -0.00075 -0.00139 -0.00070
Ag6 0.00264 0.00035 -0.00099
Ag7 0.00103 -0.00017 0.00236
Hg1 0.00167 -0.00016 0.00029
Hg2 0.05537 0.10269 -0.20850
Hg3 -0.00427 -0.00648 -0.00005
Hg4 0.00136 -0.00090 -0.00054
Hg5 -0.00006 -0.00134 0.00073
Hg6 0.00089 0.00329 0.00042
Hg7 0.00032 -0.00014 0.00005
Hg8 -0.00031 0.00078 -0.00029
Tl1 -0.00363 0.00047 0.00267
Tl2 0.00625 -0.00212 -0.01066
Tl3 -0.00179 0.00077 0.00305
Tl4 0.00027 0.00127 0.00136
Tl5 0.00030 0.00042 -0.00003
Tl6 -0.00120 0.00007 0.00000
Tl7 -0.00212 -0.00105 -0.00154

Hg2 moved by -0.00200 -0.00469 -0.01411
O1 0.00090 0.00015 0.00011
O2 -0.00104 0.00068 -0.00198
O3 -0.00189 -0.00171 0.00176
O4 0.00005 -0.00061 0.00011
O5 -0.00139 -0.00087 -0.00107
O6 -0.00012 0.00156 -0.00052
O7 -0.00035 -0.00348 0.00122
O8 0.02300 0.04247 -0.08835
O9 -0.00044 -0.00169 0.00012
O10 -0.00053 0.00135 0.00193
O11 0.00069 0.00088 -0.00024
O12 0.02110 0.05553 -0.10347
O13 0.00160 -0.00056 0.00067
O14 -0.00007 0.00007 -0.00166
O15 0.00045 -0.00088 0.00161
O16 0.00008 -0.00196 0.00075
O17 -0.00028 0.00074 0.00300
O18 0.00377 -0.00182 -0.00592
Na1 0.00050 -0.00031 -0.00061
Na2 0.00036 -0.00316 -0.00124
Na3 0.00085 0.00175 -0.00180
Na4 0.01119 -0.00114 -0.00657
Na5 -0.00097 0.00059 -0.00528
Na6 -0.00257 0.00278 0.00016
Na7 0.00076 -0.00018 0.00012
K1 -0.00008 -0.00033 -0.00036
K2 -0.00029 -0.00038 -0.00008
K3 -0.00013 0.00151 0.00322
K4 0.00014 -0.00057 0.00057
K5 -0.00495 0.00420 -0.00058
K6 0.00043 -0.00005 0.00005
K7 0.00040 -0.00048 -0.00883
Ag1 -0.00041 -0.00083 -0.00049
Ag2 0.00085 0.00204 -0.00452
Ag3 0.00112 0.00143 0.00017
Ag4 0.00017 0.00008 0.00257
Ag5 -0.00140 0.00137 -0.00017
Ag6 0.00269 0.00088 -0.00176
Ag7 0.00189 0.00063 0.00280
Hg1 -0.00132 0.00032 -0.00230
Hg2 -0.05286 -0.10052 0.20652
Hg3 0.00669 0.00156 -0.00188
Hg4 0.00096 -0.00086 0.00057
Hg5 0.00046 -0.00291 -0.00050
Hg6 -0.00059 -0.00407 0.00079
Hg7 0.00011 -0.00003 0.00002
Hg8 -0.00082 0.00230 0.00023
Tl1 -0.00335 0.00091 0.00121
Tl2 -0.00616 0.00419 0.01035
Tl3 -0.00085 0.00182 0.00261
Tl4 0.00008 0.00160 0.00007
Tl5 0.00027 0.00000 0.00005
Tl6 -0.00076 0.00003 -0.00178
Tl7 0.00201 -0.00397 -0.00141

Hg3 moved by 0.01500 0.00000 -0.00001
O1 -0.00073 0.00075 0.00041
O2 -0.00034 0.00002 -0.00046
O3 0.00751 -0.01908 -0.01320
O4 0.00094 -0.00087 0.00270
O5 -0.00017 -0.00111 -0.00084
O6 0.00219 0.00488 -0.00066
O7 -0.00070 0.00657 0.00022
O8 0.00061 -0.00252 0.00160
O9 0.00001 -0.00060 -0.00103
O10 0.00014 0.00134 0.00116
O11 0.00025 -0.00051 -0.00259
O12 -0.00203 -0.00378 0.01043
O13 0.00074 0.00055 -0.00093
O14 -0.00013 0.00063 0.00029
O15 0.00022 0.00007 0.00003
O16 0.00033 -0.00137 0.00041
O17 0.00005 0.00010 -0.00097
O18 -0.00018 -0.00201 0.00151
Na1 0.00032 -0.00008 0.00001
Na2 0.00068 0.00070 0.00082
Na3 0.00057 0.00090 -0.00003
Na4 -0.00238 0.00090 0.00105
Na5 0.00191 0.00786 0.00816
Na6 0.00315 -0.00029 -0.00033
Na7 0.00088 -0.00033 -0.00003
K1 -0.00007 0.00008 -0.00011
K2 0.00056 -0.00026 0.00084
K3 -0.00003 0.00120 0.00110
K4 0.00015 -0.00052 0.00098
K5 -0.00095 0.00109 0.00072
K6 0.00019 -0.00045 0.00059
K7 0.00009 -0.00014 -0.00146
Ag1 -0.00077 -0.00021 -0.00048
Ag2 0.00270 0.00639 -0.01555
Ag3 0.00716 0.00429 0.00246
Ag4 0.00064 0.00035 0.00227
Ag5 -0.00310 -0.00740 -0.00656
Ag6 0.00234 0.00970 -0.00597
Ag7 0.00129 -0.00027 0.00150
Hg1 0.00099 0.00027 -0.00049
Hg2 0.00113 0.00438 -0.00760
Hg3 -0.03233 0.00810 0.01389
Hg4 -0.00077 -0.00368 0.00552
Hg5 0.00015 -0.00131 0.00039
Hg6 0.00122 -0.00069 -0.00338
Hg7 0.00108 -0.00090 0.00204
Hg8 0.00172 -0.00668 -0.00346
Tl1 -0.00219 0.00116 0.00176
Tl2 -0.00017 0.00235 -0.00046
Tl3 -0.00115 0.00119 0.00337
Tl4 -0.00105 -0.00037 0.00380
Tl5 0.00772 -0.00762 0.00024
Tl6 -0.00064 -0.00053 -0.00072
Tl7 0.00020 -0.00223 -0.00295

Hg3 moved by -0.01500 0.00000 0.00001
O1 0.00100 0.00005 -0.00053
O2 -0.00158 0.00087 -0.00111
O3 -0.00878 0.01773 0.01471
O4 0.00049 0.00044 -0.00058
O5 -0.00289 -0.00156 -0.00192
O6 -0.00073 -0.00308 0.00085
O7 0.00017 -0.00965 -0.00083
O8 0.00086 0.00261 -0.00280
O9 0.00035 -0.00150 -0.00117
O10 -0.00051 0.00202 0.00145
O11 -0.00008 -0.00026 0.00093
O12 -0.00017 0.00311 -0.00777
O13 0.00247 -0.00055 0.00025
O14 0.00096 -0.00040 -0.00122
O15 0.00065 -0.00147 0.00129
O16 -0.00033 -0.00091 0.00081
O17 -0.00091 0.00050 0.00098
O18 -0.00116 0.00045 0.00047
Na1 0.00053 0.00001 -0.00026
Na2 0.00061 0.00000 0.00029
Na3 0.00006 0.00068 0.00018
Na4 0.00243 -0.00041 -0.00066
Na5 -0.00431 -0.00789 -0.01456
Na6 -0.00481 0.00014 0.00099
Na7 0.00028 -0.00058 -0.00005
K1 -0.00001 -0.00041 0.00010
K2 -0.00102 -0.00099 -0.00013
K3 -0.00091 0.00146 0.00102
K4 0.00021 -0.00015 0.00059
K5 -0.00021 0.00175 0.00086
K6 0.00025 0.00086 0.00061
K7 0.00033 0.00083 -0.00121
Ag1 -0.00020 -0.00131 -0.00043
Ag2 -0.00117 -0.00310 0.00726
Ag3 -0.00689 -0.00211 -0.00298
Ag4 -0.00051 -0.00048 0.00193
Ag5 0.00064 0.00757 0.00587
Ag6 0.00309 -0.00846 0.00321
Ag7 0.00163 0.00072 0.00366
Hg1 -0.00067 -0.00011 -0.00154
Hg2 0.00052 -0.00282 0.00654
Hg3 0.03471 -0.01346 -0.01643
Hg4 0.00315 0.00189 -0.00546
Hg5 0.00025 -0.00292 -0.00016
Hg6 -0.00089 -0.00003 0.00451
Hg7 -0.00063 0.00073 -0.00198
Hg8 -0.00281 0.00953 0.00333
Tl1 -0.00477 0.00020 0.00212
Tl2 0.00026 -0.00012 0.00017
Tl3 -0.00149 0.00140 0.00228
Tl4 0.00137 0.00319 -0.00229
Tl5 -0.00717 0.00817 -0.00017
Tl6 -0.00132 0.00061 -0.00107
Tl7 -0.00034 -0.00278 0.00004

Hg3 moved by 0.00189 0.01488 -0.00001
O1 0.00082 0.00002 -0.00097
O2 -0.00082 -0.00065 -0.00090
O3 -0.01185 0.05056 0.04272
O4 0.00066 -0.00068 0.00103
O5 -0.00101 -0.00093 -0.00073
O6 0.00073 -0.00162 0.00112
O7 0.00136 0.00003 0.00065
O8 0.00088 -0.00298 0.00142
O9 0.00020 -0.00070 -0.00117
O10 -0.00004 0.00138 0.00002
O11 -0.00026 -0.00019 -0.00057
O12 -0.00133 0.00150 0.01010
O13 0.00155 -0.00022 -0.00004
O14 0.00002 0.00175 -0.00088
O15 0.00065 -0.00147 -0.00012
O16 0.00055 -0.00125 0.00045
O17 -0.00112 -0.00127 -0.00121
O18 -0.00094 -0.00283 0.00192
Na1 0.00048 0.00067 -0.00010
Na2 0.00061 0.00165 0.00043
Na3 0.00035 0.00094 -0.00012
Na4 0.00079 0.00991 -0.00028
Na5 0.00798 0.00285 0.00814
Na6 -0.00033 -0.00216 0.00026
Na7 0.00061 -0.00017 0.00026
K1 -0.00010 -0.00008 0.00085
K2 -0.00057 -0.00128 0.00070
K3 -0.00022 0.00181 0.00048
K4 -0.00007 0.00050 0.00091
K5 -0.00070 0.00174 0.00044
K6 -0.00011 0.00209 0.00202
K7 0.00014 0.00025 -0.00138
Ag1 -0.00034 -0.00106 -0.00011
Ag2 0.00034 -0.00607 -0.00146
Ag3 0.01119 0.00491 0.00309
Ag4 -0.00021 -0.00047 0.00202
Ag5 -0.01063 0.04946 0.04855
Ag6 0.01069 0.02848 -0.01466
Ag7 0.00110 -0.00007 0.00195
Hg1 0.00023 -0.00007 -0.00048
Hg2 0.00134 0.00531 -0.00706
Hg3 0.00813 -0.16204 -0.08288
Hg4 -0.00327 0.00493 -0.01360
Hg5 0.00038 -0.00198 0.00066
Hg6 -0.00054 -0.00104 -0.00106
Hg7 0.00078 0.00010 0.00119
Hg8 -0.00476 0.00515 -0.00025
Tl1 -0.00356 0.00135 0.00093
Tl2 -0.00008 0.00407 0.00010
Tl3 -0.00153 0.00155 0.00281
Tl4 -0.00019 0.00160 -0.00093
Tl5 -0.00809 0.00614 -0.00121
Tl6 -0.00123 0.00006 -0.00015
Tl7 0.00131 0.00056 -0.00291

Hg3 moved by -0.00189 -0.01488 0.00001
O1 -0.00056 0.00078 0.00086
O2 -0.00110 0.00152 -0.00068
O3 0.00931 -0.05069 -0.03899
O4 0.00078 0.00024 0.00110
O5 -0.00210 -0.00177 -0.00202
O6 0.00077 0.00343 -0.00093
O7 -0.00200 -0.00328 -0.00132
O8 0.00059 0.00308 -0.00264
O9 0.00016 -0.00139 -0.00105
O10 -0.00033 0.00198 0.00258
O11 0.00043 -0.00057 -0.00108
O12 -0.00070 -0.00200 -0.00753
O13 0.00171 0.00021 -0.00064
O14 0.00087 -0.00153 -0.00004
O15 0.00023 0.00009 0.00141
O16 -0.00053 -0.00103 0.00076
O17 0.00024 0.00187 0.00121
O18 -0.00043 0.00129 0.00008
Na1 0.00037 -0.00074 -0.00013
Na2 0.00070 -0.00096 0.00068
Na3 0.00027 0.00064 0.00027
Na4 -0.00067 -0.00912 0.00068
Na5 -0.01023 -0.00305 -0.01456
Na6 -0.00144 0.00200 0.00042
Na7 0.00054 -0.00073 -0.00034
K1 0.00001 -0.00025 -0.00086
K2 0.00008 0.00002 -0.00001
K3 -0.00073 0.00084 0.00163
K4 0.00043 -0.00116 0.00066
K5 -0.00046 0.00110 0.00113
K6 0.00055 -0.00165 -0.00080
K7 0.00028 0.00044 -0.00129
Ag1 -0.00063 -0.00046 -0.00079
Ag2 0.00120 0.00940 -0.00697
Ag3 -0.01089 -0.00250 -0.00355
Ag4 0.00035 0.00035 0.00219
Ag5 0.00900 -0.05139 -0.05196
Ag6 -0.00594 -0.02916 0.01285
Ag7 0.00181 0.00051 0.00319
Hg1 0.00011 0.00022 -0.00154
Hg2 0.00034 -0.00377 0.00604
Hg3 -0.00462 0.15897 0.08041
Hg4 0.00546 -0.00668 0.01328
Hg5 0.00002 -0.00225 -0.00043
Hg6 0.00082 0.00034 0.00226
Hg7 -0.00034 -0.00027 -0.00112
Hg8 0.00372 -0.00210 0.00019
Tl1 -0.00344 0.00000 0.00298
Tl2 0.00018 -0.00187 -0.00044
Tl3 -0.00112 0.00105 0.00284
Tl4 0.00054 0.00128 0.00239
Tl5 0.00857 -0.00570 0.00125
Tl6 -0.00073 0.00001 -0.00161
Tl7 -0.00147 -0.00562 -0.00003

Hg3 moved by 0.00200 0.00469 0.01411
O1 0.00122 -0.00005 -0.00007
O2 -0.00041 0.00013 -0.00035
O3 -0.01245 0.06378 0.05781
O4 0.00038 -0.00046 -0.00054
O5 -0.00020 -0.00214 0.00070
O6 -0.00045 -0.00347 0.00179
O7 -0.00091 0.00383 0.00238
O8 0.00109 -0.00198 -0.00058
O9 0.00039 -0.00007 -0.00163
O10 -0.00034 0.00124 -0.00059
O11 0.00054 -0.00078 -0.00304
O12 -0.00009 0.00135 0.00656
O13 0.00053 0.00058 -0.00050
O14 0.00030 0.00069 -0.00032
O15 0.00042 -0.00089 -0.00024
O16 0.00092 -0.00124 -0.00007
O17 -0.00137 -0.00129 -0.00050
O18 -0.00082 -0.00144 0.00141
Na1 0.00043 0.00036 -0.00012
Na2 0.00049 0.00100 0.00027
Na3 0.00024 0.00080 0.00041
Na4 0.00098 0.00520 -0.00256
Na5 0.01328 0.01038 0.01019
Na6 -0.00078 -0.00073 -0.00061
Na7 0.00054 -0.00022 0.00023
K1 -0.00036 0.00000 0.00086
K2 -0.00063 -0.00075 0.00102
K3 -0.00035 0.00142 0.00063
K4 0.00021 0.00021 0.00063
K5 -0.00057 0.00075 0.00116
K6 -0.00018 0.00290 0.00186
K7 0.00016 0.00023 -0.00107
Ag1 -0.00013 -0.00058 0.00022
Ag2 -0.00696 -0.00971 0.01656
Ag3 0.00833 0.00519 0.00084
Ag4 0.00051 -0.00022 0.00223
Ag5 -0.01154 0.06080 0.05218
Ag6 0.00253 0.00257 -0.00772
Ag7 0.00110 0.00055 0.00359
Hg1 0.00007 -0.00013 -0.00091
Hg2 0.00032 0.00171 -0.00190
Hg3 0.01488 -0.13199 -0.16085
Hg4 0.00582 -0.01307 0.01616
Hg5 -0.00019 -0.00076 0.00129
Hg6 -0.00297 -0.00100 0.00272
Hg7 0.00182 0.00042 0.00274
Hg8 -0.00214 -0.00047 -0.00310
Tl1 -0.00378 -0.00087 0.00152
Tl2 -0.00018 0.00278 -0.00039
Tl3 -0.00209 0.00128 0.00384
Tl4 0.00044 -0.00063 0.00158
Tl5 -0.00788 0.00596 -0.00498
Tl6 -0.00136 -0.00093 -0.00015
Tl7 0.00118 -0.00019 -0.00060

Hg3 moved by -0.00200 -0.00469 -0.01411
O1 -0.00094 0.00084 -0.00006
O2 -0.00150 0.00073 -0.00126
O3 0.00918 -0.06134 -0.05331
O4 0.00106 0.00002 0.00268
O5 -0.00289 -0.00055 -0.00341
O6 0.00194 0.00528 -0.00160
O7 0.00039 -0.00705 -0.00294
O8 0.00038 0.00212 -0.00065
O9 -0.00003 -0.00205 -0.00055
O10 -0.00003 0.00214 0.00320
O11 -0.00038 0.00002 0.00145
O12 -0.00225 -0.00209 -0.00409
O13 0.00269 -0.00060 -0.00016
O14 0.00057 -0.00044 -0.00062
O15 0.00045 -0.00054 0.00158
O16 -0.00091 -0.00103 0.00130
O17 0.00049 0.00188 0.00052
O18 -0.00058 -0.00009 0.00059
Na1 0.00042 -0.00041 -0.00012
Na2 0.00082 -0.00030 0.00084
Na3 0.00038 0.00078 -0.00027
Na4 -0.00086 -0.00465 0.00291
Na5 -0.01522 -0.01023 -0.01645
Na6 -0.00102 0.00057 0.00129
Na7 0.00061 -0.00068 -0.00030
K1 0.00027 -0.00033 -0.00087
K2 0.00014 -0.00051 -0.00033
K3 -0.00061 0.00125 0.00148
K4 0.00013 -0.00085 0.00094
K5 -0.00058 0.00210 0.00042
K6 0.00062 -0.00246 -0.00064
K7 0.00027 0.00047 -0.00161
Ag1 -0.00083 -0.00095 -0.00111
Ag2 0.00816 0.01271 -0.02431
Ag3 -0.00793 -0.00283 -0.00118
Ag4 -0.00039 0.00009 0.00197
Ag5 0.01009 -0.06441 -0.05553
Ag6 0.00289 -0.00119 0.00487
Ag7 0.00182 -0.00013 0.00154
Hg1 0.00025 0.00028 -0.00113
Hg2 0.00134 -0.00023 0.00099
Hg3 -0.01120 0.12585 0.15791
Hg4 -0.00370 0.01185 -0.01674
Hg5 0.00059 -0.00349 -0.00106
Hg6 0.00336 0.00032 -0.00156
Hg7 -0.00141 -0.00060 -0.00273
Hg8 0.00095 0.00361 0.00304
Tl1 -0.00322 0.00225 0.00234
Tl2 0.00028 -0.00059 0.00008
Tl3 -0.00056 0.00132 0.00180
Tl4 -0.00007 0.00348 -0.00015
Tl5 0.00844 -0.00551 0.00499
Tl6 -0.00058 0.00103 -0.00165
Tl7 -0.00129 -0.00483 -0.00233

Hg4 moved by 0.01500 0.00000 -0.00001
O1 0.00033 0.00004 -0.00077
O2 -0.00087 0.00043 -0.00052
O3 -0.00059 -0.00080 0.00076
O4 0.00071 -0.00029 0.00127
O5 -0.00158 -0.00145 -0.00125
O6 0.00077 0.00060 0.00011
O7 -0.00035 -0.00134 -0.00025
O8 0.00082 -0.00041 -0.00083
O9 0.00025 -0.00024 -0.00163
O10 -0.00018 0.00200 0.00129
O11 0.00096 0.00025 -0.00189
O12 0.00121 -0.00088 0.00447
O13 0.00146 -0.00009 -0.00029
O14 0.00017 0.00056 -0.00084
O15 0.00023 -0.00096 0.00135
O16 -0.00005 -0.00100 0.00045
O17 -0.00038 0.00027 0.00016
O18 -0.00077 -0.00057 0.00137
Na1 0.00034 0.00008 -0.00025
Na2 0.00068 0.00042 0.00045
Na3 0.00036 0.00084 0.00019
Na4 0.00005 0.00119 0.00122
Na5 -0.00118 -0.00014 -0.00321
Na6 -0.00061 -0.00010 0.00030
Na7 0.00059 -0.00046 -0.00005
K1 0.00037 -0.00001 0.00043
K2 -0.00025 -0.00072 0.00042
K3 -0.00008 0.00067 0.00081
K4 0.00020 -0.00023 0.00075
K5 -0.00128 0.00464 -0.00049
K6 0.00024 0.00022 0.00060
K7 0.00056 0.00056 -0.00137
Ag1 -0.00058 -0.00082 -0.00054
Ag2 0.00074 0.00158 -0.00423
Ag3 0.00046 0.00184 -0.00077
Ag4 0.01573 0.00361 0.00429
Ag5 -0.00158 -0.00138 -0.00025
Ag6 0.00272 0.00076 -0.00142
Ag7 0.00167 0.00010 0.00269
Hg1 0.00003 0.00006 -0.00110
Hg2 0.00317 0.00348 -0.00149
Hg3 -0.00084 -0.00661 0.00571
Hg4 -0.02755 -0.00163 -0.01310
Hg5 0.00023 -0.00372 -0.00163
Hg6 0.00458 -0.00288 -0.00017
Hg7 0.00002 0.00187 0.00135
Hg8 -0.00051 0.00133 -0.00024
Tl1 -0.00338 0.00074 0.00219
Tl2 0.00015 0.00114 -0.00054
Tl3 -0.00133 0.00107 0.00280
Tl4 0.00016 0.00149 0.00067
Tl5 0.00160 0.00004 -0.00190
Tl6 0.00233 -0.00274 0.00672
Tl7 0.00005 -0.00242 -0.00182

Hg4 moved by -0.01500 0.00000 0.00001
O1 -0.00005 0.00075 0.00066
O2 -0.00106 0.00044 -0.00108
O3 -0.00077 -0.00082 0.00039
O4 0.00073 -0.00017 0.00088
O5 -0.00150 -0.00123 -0.00150
O6 0.00073 0.00126 0.00007
O7 -0.00030 -0.00187 -0.00042
O8 0.00066 0.00054 -0.00039
O9 0.00010 -0.00188 -0.00056
O10 -0.00020 0.00138 0.00132
O11 -0.00080 -0.00102 0.00023
O12 -0.00355 0.00003 -0.00180
O13 0.00178 0.00008 -0.00038
O14 0.00066 -0.00033 -0.00010
O15 0.00064 -0.00045 -0.00005
O16 0.00005 -0.00128 0.00077
O17 -0.00048 0.00033 -0.00015
O18 -0.00061 -0.00097 0.00063
Na1 0.00052 -0.00015 0.00001
Na2 0.00063 0.00029 0.00066
Na3 0.00026 0.00074 -0.00005
Na4 0.00004 -0.00065 -0.00082
Na5 -0.00118 -0.00004 -0.00338
Na6 -0.00116 -0.00006 0.00040
Na7 0.00056 -0.00044 -0.00003
K1 -0.00046 -0.00033 -0.00045
K2 -0.00024 -0.00054 0.00026
K3 -0.00089 0.00202 0.00131
K4 0.00015 -0.00042 0.00083
K5 0.00008 -0.00183 0.00208
K6 0.00020 0.00021 0.00060
K7 -0.00014 0.00014 -0.00131
Ag1 -0.00038 -0.00070 -0.00035
Ag2 0.00074 0.00165 -0.00409
Ag3 0.00023 0.00067 0.00046
Ag4 -0.01686 -0.00413 -0.00036
Ag5 -0.00058 0.00136 -0.00061
Ag6 0.00261 0.00046 -0.00133
Ag7 0.00125 0.00034 0.00247
Hg1 0.00029 0.00009 -0.00093
Hg2 -0.00142 -0.00187 0.00052
Hg3 0.00308 0.00166 -0.00769
Hg4 0.03099 0.00025 0.01354
Hg5 0.00014 -0.00050 0.00187
Hg6 -0.00405 0.00201 0.00129
Hg7 0.00044 -0.00205 -0.00129
Hg8 -0.00062 0.00175 0.00018
Tl1 -0.00360 0.00063 0.00168
Tl2 -0.00006 0.00109 0.00024
Tl3 -0.00131 0.00153 0.00284
Tl4 0.00019 0.00137 0.00077
Tl5 -0.00105 0.00040 0.00198
Tl6 -0.00430 0.00288 -0.00870
Tl7 -0.00017 -0.00259 -0.00113

Hg4 moved by 0.00189 0.01488 -0.00001
O1 0.00020 0.00053 0.00006
O2 -0.00108 0.00048 -0.00080
O3 -0.00054 -0.00126 0.00045
O4 0.00076 -0.00035 0.00126
O5 -0.00170 -0.00112 -0.00153
O6 0.00100 0.00232 0.00058
O7 -0.00088 -0.00185 -0.00041
O8 0.00060 0.00077 -0.00080
O9 0.00006 -0.00162 -0.00121
O10 -0.00015 0.00206 0.00108
O11 0.00054 0.00044 -0.00052
O12 -0.00100 -0.00109 0.00219
O13 0.00179 -0.00016 -0.00032
O14 0.00071 0.00062 -0.00068
O15 0.00052 -0.00086 0.00119
O16 -0.00019 -0.00127 0.00070
O17 -0.00050 0.00044 -0.00003
O18 -0.00064 -0.00049 0.00107
Na1 0.00045 -0.00004 -0.00018
Na2 0.00072 0.00029 0.00053
Na3 0.00039 0.00089 0.00004
Na4 0.00061 0.00127 0.00187
Na5 -0.00122 -0.00005 -0.00331
Na6 -0.00085 -0.00006 0.00018
Na7 0.00067 -0.00039 -0.00009
K1 0.00016 -0.00011 0.00031
K2 -0.00021 -0.00059 0.00042
K3 -0.00076 0.00172 0.00112
K4 0.00013 -0.00035 0.00074
K5 0.00238 0.01388 -0.00540
K6 0.00023 0.00008 0.00064
K7 0.00034 0.00032 -0.00135
Ag1 -0.00049 -0.00100 -0.00055
Ag2 0.00063 0.00200 -0.00374
Ag3 0.00151 0.00261 -0.00129
Ag4 0.00622 -0.00073 0.00336
Ag5 -0.00198 0.00290 -0.00123
Ag6 0.00240 0.00000 -0.00099
Ag7 0.00122 0.00033 0.00250
Hg1 0.00023 0.00004 -0.00100
Hg2 0.00114 0.00117 -0.00066
Hg3 -0.00177 0.00312 -0.01470
Hg4 -0.00352 -0.02963 0.01327
Hg5 -0.00014 -0.00312 0.00162
Hg6 -0.00203 -0.00033 0.00105
Hg7 0.00155 0.00451 0.00287
Hg8 -0.00029 0.00161 -0.00013
Tl1 -0.00352 0.00107 0.00189
Tl2 0.00019 0.00155 0.00031
Tl3 -0.00127 0.00135 0.00221
Tl4 0.00030 0.00149 0.00100
Tl5 -0.00029 -0.00034 -0.00002
Tl6 -0.00233 -0.00062 -0.00145
Tl7 -0.00031 -0.00243 -0.00211

Hg4 moved by -0.00189 -0.01488 0.00001
O1 0.00009 0.00026 -0.00019
O2 -0.00084 0.00040 -0.00079
O3 -0.00082 -0.00036 0.00070
O4 0.00068 -0.00012 0.00088
O5 -0.00138 -0.00156 -0.00121
O6 0.00048 -0.00046 -0.00038
O7 0.00025 -0.00136 -0.00026
O8 0.00087 -0.00066 -0.00042
O9 0.00030 -0.00047 -0.00099
O10 -0.00023 0.00130 0.00153
O11 -0.00036 -0.00121 -0.00115
O12 -0.00143 0.00024 0.00038
O13 0.00144 0.00015 -0.00035
O14 0.00017 -0.00039 -0.00025
O15 0.00034 -0.00055 0.00012
O16 0.00020 -0.00100 0.00052
O17 -0.00036 0.00016 0.00004
O18 -0.00074 -0.00105 0.00092
Na1 0.00041 -0.00003 -0.00005
Na2 0.00058 0.00041 0.00058
Na3 0.00023 0.00069 0.00011
Na4 -0.00049 -0.00071 -0.00142
Na5 -0.00115 -0.00013 -0.00328
Na6 -0.00092 -0.00010 0.00051
Na7 0.00049 -0.00051 0.00002
K1 -0.00026 -0.00022 -0.00032
K2 -0.00028 -0.00067 0.00027
K3 -0.00021 0.00096 0.00100
K4 0.00022 -0.00031 0.00083
K5 -0.00342 -0.01058 0.00670
K6 0.00021 0.00035 0.00056
K7 0.00008 0.00037 -0.00132
Ag1 -0.00047 -0.00052 -0.00035
Ag2 0.00086 0.00123 -0.00459
Ag3 -0.00087 -0.00013 0.00100
Ag4 -0.00624 0.00066 0.00080
Ag5 -0.00013 -0.00300 0.00038
Ag6 0.00293 0.00122 -0.00176
Ag7 0.00171 0.00011 0.00266
Hg1 0.00008 0.00012 -0.00103
Hg2 0.00051 0.00033 -0.00031
Hg3 0.00427 -0.00815 0.01322
Hg4 0.00568 0.02771 -0.01334
Hg5 0.00052 -0.00106 -0.00138
Hg6 0.00240 -0.00036 0.00011
Hg7 -0.00119 -0.00489 -0.00294
Hg8 -0.00084 0.00146 0.00007
Tl1 -0.00346 0.00030 0.00199
Tl2 -0.00010 0.00068 -0.00062
Tl3 -0.00137 0.00124 0.00346
Tl4 0.00004 0.00137 0.00044
Tl5 0.00088 0.00077 0.00003
Tl6 0.00042 0.00066 -0.00029
Tl7 0.00018 -0.00258 -0.00082

Hg4 moved by 0.00200 0.00469 0.01411
O1 0.00063 0.00016 -0.00047
O2 -0.00092 0.00045 -0.00067
O3 -0.00087 -0.00056 0.00217
O4 0.00068 -0.00043 0.00176
O5 -0.00154 -0.00094 -0.00192
O6 0.00084 0.00093 0.00033
O7 -0.00090 -0.00099 -0.00100
O8 0.00059 -0.00004 0.00018
O9 -0.00020 0.00035 -0.00167
O10 0.00025 0.00014 0.00100
O11 -0.00153 -0.00352 0.00291
O12 -0.00026 -0.00027 0.00231
O13 0.00139 0.00027 -0.00058
O14 0.00068 0.00039 -0.00014
O15 -0.00052 -0.00011 0.00003
O16 -0.00019 -0.00104 0.00071
O17 -0.00020 -0.00001 -0.00117
O18 -0.00082 -0.00121 0.00133
Na1 0.00053 -0.00039 0.00096
Na2 0.00070 0.00034 0.00075
Na3 0.00048 0.00073 0.00000
Na4 0.00160 0.00344 0.00417
Na5 -0.00102 0.00021 -0.00253
Na6 -0.00071 -0.00032 0.00022
Na7 0.00069 -0.00053 -0.00014
K1 0.00016 0.00008 0.00019
K2 -0.00034 -0.00057 0.00056
K3 -0.00052 0.00148 0.00062
K4 0.00016 -0.00027 0.00101
K5 -0.00127 -0.00099 -0.00061
K6 0.00058 0.00052 0.00106
K7 -0.00057 -0.00001 -0.00122
Ag1 -0.00030 -0.00033 -0.00056
Ag2 0.00078 0.00140 -0.00393
Ag3 -0.00011 0.00112 -0.00078
Ag4 0.00716 0.00134 0.00188
Ag5 -0.00144 -0.00046 -0.00165
Ag6 0.00286 0.00051 -0.00091
Ag7 0.00116 0.00041 0.00212
Hg1 -0.00063 0.00018 -0.00090
Hg2 0.00257 0.00274 -0.00194
Hg3 0.00531 -0.01480 0.01570
Hg4 -0.01557 0.00442 -0.03915
Hg5 -0.00246 0.00469 0.00531
Hg6 -0.00002 -0.00074 0.00021
Hg7 0.00117 0.00316 0.00162
Hg8 -0.00051 0.00114 -0.00009
Tl1 -0.00329 0.00000 0.00257
Tl2 0.00034 0.00142 -0.00013
Tl3 -0.00136 0.00080 0.00262
Tl4 0.00006 0.00118 0.00124
Tl5 -0.00164 0.00128 0.00263
Tl6 0.00840 -0.00456 0.00641
Tl7 -0.00008 -0.00219 -0.00241

Hg4 moved by -0.00200 -0.00469 -0.01411
O1 -0.00035 0.00064 0.00035
O2 -0.00100 0.00043 -0.00092
O3 -0.00050 -0.00103 -0.00095
O4 0.00076 -0.00003 0.00038
O5 -0.00154 -0.00175 -0.00082
O6 0.00066 0.00092 -0.00013
O7 0.00026 -0.00221 0.00033
O8 0.00088 0.00014 -0.00138
O9 0.00056 -0.00247 -0.00053
O10 -0.00063 0.00327 0.00160
O11 0.00181 0.00289 -0.00487
O12 -0.00216 -0.00056 0.00028
O13 0.00184 -0.00029 -0.00008
O14 0.00021 -0.00016 -0.00077
O15 0.00140 -0.00130 0.00128
O16 0.00019 -0.00124 0.00050
O17 -0.00067 0.00061 0.00119
O18 -0.00056 -0.00034 0.00067
Na1 0.00032 0.00034 -0.00121
Na2 0.00061 0.00036 0.00036
Na3 0.00015 0.00085 0.00014
Na4 -0.00143 -0.00276 -0.00362
Na5 -0.00134 -0.00040 -0.00406
Na6 -0.00105 0.00015 0.00046
Na7 0.00046 -0.00037 0.00007
K1 -0.00025 -0.00042 -0.00019
K2 -0.00015 -0.00069 0.00013
K3 -0.00043 0.00117 0.00149
K4 0.00019 -0.00038 0.00056
K5 0.00009 0.00379 0.00224
K6 -0.00014 -0.00010 0.00014
K7 0.00101 0.00070 -0.00146
Ag1 -0.00066 -0.00120 -0.00034
Ag2 0.00071 0.00184 -0.00438
Ag3 0.00077 0.00139 0.00047
Ag4 -0.00720 -0.00150 0.00237
Ag5 -0.00070 0.00045 0.00079
Ag6 0.00247 0.00072 -0.00185
Ag7 0.00176 0.00004 0.00305
Hg1 0.00096 -0.00002 -0.00113
Hg2 -0.00090 -0.00121 0.00094
Hg3 -0.00278 0.00921 -0.01709
Hg4 0.01792 -0.00570 0.03891
Hg5 0.00294 -0.00909 -0.00524
Hg6 0.00033 0.00003 0.00094
Hg7 -0.00076 -0.00344 -0.00157
Hg8 -0.00062 0.00193 0.00003
Tl1 -0.00369 0.00138 0.00130
Tl2 -0.00026 0.00081 -0.00018
Tl3 -0.00128 0.00180 0.00303
Tl4 0.00029 0.00168 0.00020
Tl5 0.00213 -0.00084 -0.00254
Tl6 -0.01062 0.00478 -0.00836
Tl7 -0.00004 -0.00280 -0.00053

Hg5 moved by 0.01500 0.00000 -0.00001
O1 0.00032 0.00010 0.00058
O2 -0.00103 0.00040 -0.00072
O3 -0.00058 -0.00122 0.00063
O4 0.00045 -0.00024 0.00112
O5 -0.00084 -0.00016 -0.00026
O6 0.00058 0.00101 0.00013
O7 -0.00033 -0.00147 0.00004
O8 0.00080 0.00021 -0.00040
O9 0.00057 -0.00125 -0.00131
O10 0.03016 -0.04172 -0.01768
O11 0.02987 -0.04529 -0.00948
O12 -0.00089 -0.00053 0.00130
O13 0.00025 0.00036 -0.00031
O14 -0.00047 0.00022 -0.00066
O15 -0.00071 0.00092 0.00051
O16 -0.00085 -0.00049 0.00068
O17 0.00019 0.00004 -0.00238
O18 -0.00049 -0.00051 0.00112
Na1 -0.00026 -0.00370 0.00346
Na2 0.00045 0.00033 0.00047
Na3 0.00040 0.00056 0.00021
Na4 -0.00002 0.00028 0.00015
Na5 -0.00166 0.00006 -0.00405
Na6 -0.00084 -0.00009 0.00029
Na7 0.00075 -0.00056 0.00007
K1 0.00249 -0.00047 0.00013
K2 0.00083 -0.00150 -0.00018
K3 -0.00040 0.00126 0.00099
K4 0.00039 -0.00028 0.00081
K5 -0.00030 0.00111 0.00071
K6 0.00540 0.00086 0.00535
K7 0.00328 0.00533 -0.00075
Ag1 -0.00152 -0.00014 0.00070
Ag2 0.00069 0.00178 -0.00413
Ag3 0.00032 0.00116 0.00028
Ag4 0.00063 0.00004 0.00168
Ag5 -0.00129 0.00016 -0.00048
Ag6 0.00252 0.00080 -0.00155
Ag7 0.00247 -0.00314 0.00666
Hg1 0.00394 0.00184 -0.00980
Hg2 0.00075 0.00083 -0.00078
Hg3 0.00112 -0.00228 -0.00145
Hg4 0.00121 -0.00122 -0.00279
Hg5 -0.08331 0.08620 0.03141
Hg6 0.00176 -0.00002 0.00276
Hg7 0.00362 0.00339 -0.00328
Hg8 -0.00041 0.00154 -0.00024
Tl1 -0.00292 -0.00011 0.00203
Tl2 -0.00002 0.00035 0.00011
Tl3 -0.00145 0.00100 0.00303
Tl4 0.00079 0.00212 -0.00036
Tl5 0.00049 0.00016 -0.00035
Tl6 0.00315 -0.00531 -0.00214
Tl7 -0.00010 -0.00269 -0.00190

Hg5 moved by -0.01500 0.00000 0.00001
O1 0.00002 0.00068 -0.00071
O2 -0.00090 0.00048 -0.00088
O3 -0.00078 -0.00042 0.00052
O4 0.00099 -0.00020 0.00103
O5 -0.00224 -0.00249 -0.00250
O6 0.00092 0.00085 0.00005
O7 -0.00032 -0.00176 -0.00073
O8 0.00067 -0.00007 -0.00080
O9 -0.00023 -0.00083 -0.00090
O10 -0.03081 0.04403 0.01980
O11 -0.02895 0.04505 0.00783
O12 -0.00152 -0.00031 0.00126
O13 0.00297 -0.00037 -0.00037
O14 0.00135 0.00003 -0.00031
O15 0.00157 -0.00233 0.00081
O16 0.00084 -0.00178 0.00055
O17 -0.00106 0.00058 0.00241
O18 -0.00088 -0.00102 0.00086
Na1 0.00117 0.00359 -0.00365
Na2 0.00086 0.00037 0.00065
Na3 0.00022 0.00102 -0.00006
Na4 0.00012 0.00026 0.00025
Na5 -0.00069 -0.00022 -0.00250
Na6 -0.00094 -0.00006 0.00040
Na7 0.00040 -0.00035 -0.00014
K1 -0.00253 0.00012 -0.00015
K2 -0.00132 0.00024 0.00086
K3 -0.00055 0.00139 0.00113
K4 -0.00004 -0.00038 0.00076
K5 -0.00086 0.00173 0.00086
K6 -0.00507 -0.00044 -0.00429
K7 -0.00281 -0.00451 -0.00192
Ag1 0.00061 -0.00133 -0.00160
Ag2 0.00080 0.00145 -0.00419
Ag3 0.00037 0.00135 -0.00061
Ag4 -0.00050 -0.00015 0.00255
Ag5 -0.00084 -0.00017 -0.00038
Ag6 0.00280 0.00042 -0.00119
Ag7 0.00040 0.00359 -0.00156
Hg1 -0.00368 -0.00168 0.00767
Hg2 0.00087 0.00067 -0.00019
Hg3 0.00123 -0.00267 -0.00050
Hg4 0.00112 -0.00054 0.00276
Hg5 0.08333 -0.09007 -0.03052
Hg6 -0.00146 -0.00068 -0.00157
Hg7 -0.00321 -0.00368 0.00345
Hg8 -0.00072 0.00154 0.00019
Tl1 -0.00405 0.00148 0.00185
Tl2 0.00011 0.00188 -0.00041
Tl3 -0.00120 0.00157 0.00261
Tl4 -0.00045 0.00075 0.00179
Tl5 0.00007 0.00027 0.00038
Tl6 -0.00516 0.00548 0.00037
Tl7 -0.00002 -0.00232 -0.00102

Hg5 moved by 0.00189 0.01488 -0.00001
O1 0.00181 0.00088 -0.00190
O2 -0.00044 0.00048 0.00018
O3 -0.00164 -0.00118 -0.00114
O4 0.00109 -0.00135 0.00228
O5 -0.00271 -0.00385 -0.00064
O6 0.00092 0.00088 -0.00005
O7 -0.00108 -0.00280 -0.00094
O8 0.00064 -0.00182 -0.00227
O9 0.00120 -0.00738 -0.00034
O10 -0.04154 0.16093 0.06322
O11 -0.03081 0.21084 0.03476
O12 -0.00171 0.00001 0.00114
O13 0.00271 -0.00226 0.00057
O14 -0.00052 0.00121 -0.00083
O15 0.00445 -0.00376 0.00408
O16 0.00347 -0.00303 0.00131
O17 -0.00244 0.00502 0.00002
O18 -0.00148 -0.00183 0.00112
Na1 -0.00327 0.00907 -0.01231
Na2 0.00107 0.00015 0.00012
Na3 0.00001 0.00237 0.00009
Na4 0.00036 0.00044 0.00064
Na5 -0.00050 0.00128 0.00130
Na6 -0.00106 -0.00013 0.00059
Na7 0.00028 -0.00060 -0.00051
K1 -0.00229 -0.00170 -0.00043
K2 -0.00176 0.00124 0.00178
K3 -0.00065 0.00198 0.00148
K4 -0.00013 -0.00054 0.00011
K5 -0.00048 0.00512 0.00278
K6 0.00130 -0.00313 0.00081
K7 0.00927 0.00770 -0.00149
Ag1 0.00636 0.01180 -0.00089
Ag2 0.00112 0.00162 -0.00367
Ag3 0.00042 0.00109 0.00019
Ag4 0.00095 -0.00122 0.00246
Ag5 -0.00099 0.00007 -0.00120
Ag6 0.00234 0.00032 -0.00120
Ag7 -0.00649 0.00842 -0.00934
Hg1 -0.00122 -0.00511 0.00395
Hg2 0.00098 0.00055 0.00036
Hg3 0.00197 -0.00243 0.00029
Hg4 -0.00043 -0.00176 0.00745
Hg5 0.07717 -0.41113 -0.08939
Hg6 0.00050 -0.00051 0.00011
Hg7 0.00689 0.00184 -0.00670
Hg8 -0.00010 0.00140 -0.00039
Tl1 -0.00436 0.00388 0.00026
Tl2 0.00062 0.00413 -0.00081
Tl3 -0.00108 0.00418 0.00194
Tl4 -0.00023 0.00342 0.00181
Tl5 0.00018 0.00061 0.00119
Tl6 -0.01868 0.00683 0.00039
Tl7 0.00005 -0.00222 -0.00237

Hg5 moved by -0.00189 -0.01488 0.00001
O1 -0.00150 -0.00010 0.00179
O2 -0.00150 0.00040 -0.00179
O3 0.00029 -0.00045 0.00232
O4 0.00034 0.00087 -0.00016
O5 -0.00037 0.00115 -0.00207
O6 0.00058 0.00098 0.00023
O7 0.00044 -0.00041 0.00029
O8 0.00083 0.00195 0.00103
O9 -0.00085 0.00531 -0.00187
O10 0.04533 -0.16795 -0.06562
O11 0.02689 -0.19703 -0.03258
O12 -0.00071 -0.00084 0.00143
O13 0.00052 0.00223 -0.00123
O14 0.00139 -0.00096 -0.00008
O15 -0.00354 0.00235 -0.00276
O16 -0.00349 0.00075 -0.00010
O17 0.00159 -0.00442 -0.00009
O18 0.00012 0.00030 0.00085
Na1 0.00401 -0.00898 0.01180
Na2 0.00024 0.00054 0.00099
Na3 0.00062 -0.00079 0.00006
Na4 -0.00026 0.00010 -0.00024
Na5 -0.00186 -0.00146 -0.00795
Na6 -0.00071 -0.00004 0.00008
Na7 0.00089 -0.00029 0.00044
K1 0.00220 0.00139 0.00042
K2 0.00128 -0.00250 -0.00111
K3 -0.00030 0.00067 0.00064
K4 0.00049 -0.00012 0.00146
K5 -0.00069 -0.00224 -0.00117
K6 -0.00082 0.00356 0.00041
K7 -0.00860 -0.00683 -0.00118
Ag1 -0.00743 -0.01353 -0.00002
Ag2 0.00037 0.00162 -0.00465
Ag3 0.00026 0.00142 -0.00052
Ag4 -0.00080 0.00107 0.00174
Ag5 -0.00116 -0.00008 0.00034
Ag6 0.00298 0.00091 -0.00156
Ag7 0.00959 -0.00816 0.01472
Hg1 0.00145 0.00530 -0.00595
Hg2 0.00064 0.00094 -0.00131
Hg3 0.00038 -0.00254 -0.00223
Hg4 0.00273 -0.00003 -0.00738
Hg5 -0.07661 0.40276 0.09048
Hg6 -0.00016 -0.00019 0.00108
Hg7 -0.00670 -0.00208 0.00703
Hg8 -0.00103 0.00168 0.00032
Tl1 -0.00261 -0.00249 0.00361
Tl2 -0.00054 -0.00192 0.00054
Tl3 -0.00157 -0.00159 0.00375
Tl4 0.00058 -0.00057 -0.00038
Tl5 0.00038 -0.00018 -0.00116
Tl6 0.01658 -0.00669 -0.00213
Tl7 -0.00018 -0.00278 -0.00056

Hg5 moved by 0.00200 0.00469 0.01411
O1 0.00449 -0.00109 -0.00151
O2 -0.00079 0.00093 -0.00111
O3 -0.00156 -0.00290 -0.00150
O4 0.00113 0.00019 0.00194
O5 -0.00252 -0.00071 -0.00227
O6 0.00104 0.00179 -0.00118
O7 -0.00062 -0.00243 -0.00113
O8 0.00080 -0.00064 -0.00121
O9 0.00090 -0.00337 -0.00068
O10 -0.02346 0.08665 0.05234
O11 -0.01742 0.11434 0.03343
O12 -0.00157 -0.00129 -0.00112
O13 0.00233 -0.00086 0.00027
O14 -0.00155 0.00074 -0.00167
O15 0.00160 -0.00025 0.00362
O16 0.00272 -0.00249 0.00162
O17 0.00429 0.00192 -0.00032
O18 -0.00099 -0.00052 -0.00016
Na1 0.00226 -0.00681 -0.00124
Na2 0.00078 -0.00115 0.00195
Na3 0.00008 0.00156 -0.00015
Na4 0.00117 0.00092 0.00218
Na5 -0.00070 0.00388 0.00105
Na6 -0.00097 0.00025 0.00112
Na7 0.00036 -0.00091 -0.00020
K1 -0.00149 -0.00063 -0.00178
K2 -0.00152 0.00134 0.00128
K3 -0.00063 0.00166 0.00147
K4 -0.00052 -0.00121 0.00084
K5 -0.00036 0.00375 0.00193
K6 0.00725 -0.00110 0.00370
K7 0.00395 0.00345 -0.00321
Ag1 0.00427 0.00568 -0.00228
Ag2 0.00098 0.00169 -0.00448
Ag3 0.00068 0.00087 0.00014
Ag4 0.00006 -0.00019 0.00244
Ag5 -0.00073 -0.00089 0.00089
Ag6 0.00304 0.00016 -0.00091
Ag7 -0.00105 0.00120 -0.00305
Hg1 -0.01886 -0.00019 0.01227
Hg2 0.00058 0.00074 0.00039
Hg3 0.00169 -0.00197 0.00035
Hg4 -0.00101 0.00046 0.00710
Hg5 0.04537 -0.21064 -0.10913
Hg6 0.00372 -0.00001 0.00352
Hg7 -0.00202 -0.00323 -0.00013
Hg8 -0.00069 0.00129 0.00034
Tl1 -0.00420 0.00181 0.00114
Tl2 0.00020 0.00208 -0.00003
Tl3 -0.00099 0.00301 0.00273
Tl4 -0.00043 0.00200 0.00112
Tl5 -0.00030 0.00097 0.00233
Tl6 -0.00894 0.00346 -0.00160
Tl7 0.00013 -0.00334 -0.00148

Hg5 moved by -0.00200 -0.00469 -0.01411
O1 -0.00425 0.00191 0.00138
O2 -0.00113 -0.00006 -0.00046
O3 0.00022 0.00130 0.00267
O4 0.00031 -0.00065 0.00022
O5 -0.00056 -0.00200 -0.00050
O6 0.00045 0.00006 0.00138
O7 -0.00002 -0.00078 0.00044
O8 0.00067 0.00074 0.00002
O9 -0.00057 0.00133 -0.00154
O10 0.02476 -0.08834 -0.05071
O11 0.01633 -0.11122 -0.03602
O12 -0.00085 0.00046 0.00371
O13 0.00090 0.00084 -0.00095
O14 0.00238 -0.00049 0.00072
O15 -0.00075 -0.00116 -0.00234
O16 -0.00270 0.00022 -0.00041
O17 -0.00529 -0.00128 0.00005
O18 -0.00038 -0.00104 0.00218
Na1 -0.00142 0.00680 0.00109
Na2 0.00053 0.00188 -0.00086
Na3 0.00054 0.00002 0.00029
Na4 -0.00109 -0.00039 -0.00182
Na5 -0.00167 -0.00415 -0.00769
Na6 -0.00080 -0.00042 -0.00043
Na7 0.00079 0.00000 0.00012
K1 0.00137 0.00029 0.00178
K2 0.00104 -0.00261 -0.00058
K3 -0.00032 0.00099 0.00064
K4 0.00088 0.00057 0.00073
K5 -0.00081 -0.00091 -0.00037
K6 -0.00696 0.00155 -0.00254
K7 -0.00353 -0.00274 0.00050
Ag1 -0.00519 -0.00716 0.00138
Ag2 0.00051 0.00153 -0.00384
Ag3 0.00001 0.00163 -0.00046
Ag4 0.00007 0.00007 0.00176
Ag5 -0.00141 0.00087 -0.00175
Ag6 0.00228 0.00106 -0.00184
Ag7 0.00389 -0.00063 0.00815
Hg1 0.01969 0.00033 -0.01463
Hg2 0.00105 0.00078 -0.00137
Hg3 0.00067 -0.00300 -0.00230
Hg4 0.00326 -0.00219 -0.00699
Hg5 -0.04563 0.20736 0.11197
Hg6 -0.00331 -0.00072 -0.00225
Hg7 0.00248 0.00301 0.00013
Hg8 -0.00043 0.00178 -0.00040
Tl1 -0.00278 -0.00044 0.00276
Tl2 -0.00011 0.00016 -0.00028
Tl3 -0.00165 -0.00042 0.00293
Tl4 0.00077 0.00086 0.00035
Tl5 0.00087 -0.00054 -0.00232
Tl6 0.00711 -0.00338 -0.00020
Tl7 -0.00025 -0.00166 -0.00148

Hg6 moved by 0.01500 0.00000 -0.00001
O1 0.00024 0.00024 -0.00039
O2 -0.00060 0.00055 -0.00088
O3 -0.00130 0.00005 0.00085
O4 0.00035 0.00028 0.00105
O5 -0.00130 -0.00146 -0.00170
O6 0.00017 -0.00001 0.00036
O7 0.00056 -0.00153 -0.00098
O8 0.00087 0.00058 -0.00071
O9 0.00011 -0.00133 -0.00093
O10 -0.00034 0.00248 0.00265
O11 -0.00006 -0.00176 -0.00064
O12 -0.00032 -0.00077 0.00187
O13 0.00179 0.00012 -0.00044
O14 0.00018 -0.00431 0.00556
O15 0.00042 -0.00077 0.00093
O16 0.00078 -0.00109 0.00100
O17 -0.00031 0.00038 0.00001
O18 -0.00050 -0.00048 0.00075
Na1 0.00046 -0.00005 -0.00013
Na2 0.00060 0.00029 0.00063
Na3 0.00021 0.00075 0.00002
Na4 0.00007 0.00002 0.00015
Na5 -0.00136 0.00000 -0.00344
Na6 0.00007 0.00175 0.00748
Na7 0.00128 -0.00462 -0.00007
K1 0.00322 -0.00231 -0.00746
K2 -0.00023 -0.00057 0.00051
K3 -0.00039 0.00134 0.00111
K4 0.00022 -0.00038 0.00086
K5 -0.00053 0.00120 0.00075
K6 0.00028 0.00015 0.00062
K7 -0.00020 -0.00015 -0.00105
Ag1 -0.00043 -0.00078 -0.00036
Ag2 0.00078 0.00172 -0.00408
Ag3 0.00420 -0.00041 0.00202
Ag4 0.00774 0.00695 -0.00324
Ag5 0.00757 0.00955 -0.00622
Ag6 0.00270 0.00112 -0.00153
Ag7 0.00141 0.00621 0.00572
Hg1 -0.00001 0.00015 -0.00108
Hg2 -0.00062 0.00151 0.00025
Hg3 0.00223 -0.00330 -0.00417
Hg4 0.00538 -0.00361 0.00014
Hg5 0.00181 -0.00199 0.00355
Hg6 -0.03290 -0.01092 -0.00233
Hg7 0.00214 0.00021 0.00044
Hg8 -0.00195 0.00125 0.00055
Tl1 -0.00358 0.00060 0.00173
Tl2 -0.00014 0.00239 -0.00036
Tl3 -0.00096 0.00132 0.00234
Tl4 0.00006 0.00123 0.00102
Tl5 0.00089 0.00038 0.00009
Tl6 -0.00056 0.00048 -0.00181
Tl7 -0.00020 -0.00267 -0.00101

Hg6 moved by -0.01500 0.00000 0.00001
O1 0.00005 0.00055 0.00026
O2 -0.00132 0.00033 -0.00071
O3 -0.00007 -0.00167 0.00032
O4 0.00108 -0.00073 0.00109
O5 -0.00178 -0.00122 -0.00104
O6 0.00132 0.00184 -0.00018
O7 -0.00119 -0.00169 0.00030
O8 0.00061 -0.00044 -0.00051
O9 0.00026 -0.00077 -0.00128
O10 -0.00004 0.00087 -0.00006
O11 0.00019 0.00104 -0.00100
O12 -0.00211 -0.00003 0.00073
O13 0.00146 -0.00013 -0.00023
O14 0.00123 0.00426 -0.00609
O15 0.00045 -0.00064 0.00039
O16 -0.00075 -0.00119 0.00022
O17 -0.00055 0.00023 0.00001
O18 -0.00090 -0.00104 0.00126
Na1 0.00040 -0.00002 -0.00011
Na2 0.00070 0.00041 0.00048
Na3 0.00041 0.00083 0.00012
Na4 0.00004 0.00051 0.00024
Na5 -0.00100 -0.00017 -0.00316
Na6 -0.00189 -0.00188 -0.00670
Na7 -0.00013 0.00365 0.00000
K1 -0.00329 0.00194 0.00729
K2 -0.00026 -0.00069 0.00018
K3 -0.00057 0.00132 0.00101
K4 0.00013 -0.00028 0.00071
K5 -0.00062 0.00164 0.00082
K6 0.00017 0.00028 0.00059
K7 0.00061 0.00082 -0.00160
Ag1 -0.00052 -0.00074 -0.00053
Ag2 0.00071 0.00151 -0.00424
Ag3 -0.00347 0.00289 -0.00231
Ag4 -0.00714 -0.00684 0.00734
Ag5 -0.01006 -0.01008 0.00564
Ag6 0.00263 0.00010 -0.00121
Ag7 0.00156 -0.00579 -0.00058
Hg1 0.00031 0.00000 -0.00096
Hg2 0.00224 -0.00010 -0.00119
Hg3 0.00012 -0.00166 0.00231
Hg4 -0.00326 0.00197 -0.00011
Hg5 -0.00141 -0.00225 -0.00338
Hg6 0.03278 0.01081 0.00293
Hg7 -0.00173 -0.00041 -0.00038
Hg8 0.00082 0.00182 -0.00061
Tl1 -0.00341 0.00078 0.00214
Tl2 0.00022 -0.00019 0.00005
Tl3 -0.00168 0.00128 0.00331
Tl4 0.00028 0.00162 0.00042
Tl5 -0.00032 0.00006 -0.00007
Tl6 -0.00137 -0.00037 0.00000
Tl7 0.00008 -0.00234 -0.00193

Hg6 moved by 0.00189 0.01488 -0.00001
O1 -0.00006 0.00049 -0.00018
O2 -0.00132 -0.00008 -0.00105
O3 -0.00038 -0.00097 0.00023
O4 0.00123 -0.00042 0.00172
O5 -0.00168 -0.00139 -0.00139
O6 0.00111 0.00150 0.00003
O7 -0.00042 -0.00106 -0.00044
O8 0.00077 0.00206 -0.00064
O9 0.00022 -0.00030 -0.00111
O10 0.00091 0.00224 0.00360
O11 -0.00087 -0.00008 -0.00137
O12 -0.00150 -0.00200 0.00549
O13 0.00184 0.00019 -0.00042
O14 0.00317 -0.00025 0.00123
O15 0.00039 -0.00051 0.00003
O16 -0.00159 -0.00069 0.00128
O17 -0.00052 0.00008 -0.00040
O18 0.00071 -0.00139 -0.00017
Na1 0.00043 0.00002 0.00007
Na2 0.00082 0.00059 0.00075
Na3 0.00053 0.00073 -0.00018
Na4 -0.00042 0.00036 0.00045
Na5 -0.00121 -0.00024 -0.00285
Na6 0.00068 -0.00176 0.00242
Na7 -0.00140 0.00305 -0.00026
K1 -0.00176 0.00029 0.00276
K2 -0.00016 -0.00068 0.00035
K3 -0.00023 0.00136 0.00101
K4 0.00009 -0.00027 0.00092
K5 -0.00091 0.00110 0.00044
K6 0.00014 0.00030 0.00078
K7 0.00016 0.00083 -0.00234
Ag1 -0.00079 -0.00082 -0.00049
Ag2 0.00070 0.00143 -0.00406
Ag3 -0.00114 0.00188 -0.00041
Ag4 0.00125 -0.00019 0.00203
Ag5 0.00801 0.00709 -0.00607
Ag6 0.00289 0.00039 -0.00111
Ag7 0.00430 0.01145 0.00872
Hg1 0.00054 0.00007 -0.00083
Hg2 0.00225 0.01331 -0.00069
Hg3 0.00098 -0.00324 -0.00181
Hg4 -0.00074 -0.00092 -0.00014
Hg5 0.00074 -0.00230 0.00095
Hg6 -0.01432 -0.03924 -0.00956
Hg7 0.00126 0.00048 0.00024
Hg8 -0.00060 0.00208 -0.00123
Tl1 -0.00357 0.00054 0.00213
Tl2 0.00156 0.00433 0.00093
Tl3 -0.00129 0.00141 0.00268
Tl4 0.00015 0.00123 0.00071
Tl5 0.00000 0.00017 -0.00009
Tl6 -0.00059 -0.00008 -0.00086
Tl7 -0.00039 -0.00214 -0.00179

Hg6 moved by -0.00189 -0.01488 0.00001
O1 0.00034 0.00031 0.00006
O2 -0.00060 0.00096 -0.00054
O3 -0.00099 -0.00064 0.00094
O4 0.00020 -0.00004 0.00041
O5 -0.00140 -0.00129 -0.00135
O6 0.00038 0.00034 0.00015
O7 -0.00021 -0.00215 -0.00022
O8 0.00072 -0.00191 -0.00059
O9 0.00014 -0.00180 -0.00110
O10 -0.00130 0.00113 -0.00101
O11 0.00105 -0.00070 -0.00027
O12 -0.00095 0.00117 -0.00275
O13 0.00140 -0.00020 -0.00025
O14 -0.00232 0.00050 -0.00220
O15 0.00048 -0.00090 0.00128
O16 0.00160 -0.00159 -0.00007
O17 -0.00035 0.00052 0.00043
O18 -0.00209 -0.00020 0.00217
Na1 0.00042 -0.00008 -0.00031
Na2 0.00049 0.00012 0.00036
Na3 0.00009 0.00085 0.00032
Na4 0.00052 0.00018 -0.00006
Na5 -0.00115 0.00006 -0.00374
Na6 -0.00247 0.00157 -0.00177
Na7 0.00265 -0.00403 0.00021
K1 0.00165 -0.00059 -0.00274
K2 -0.00032 -0.00058 0.00033
K3 -0.00072 0.00130 0.00111
K4 0.00026 -0.00038 0.00065
K5 -0.00025 0.00174 0.00114
K6 0.00030 0.00013 0.00042
K7 0.00027 -0.00010 -0.00039
Ag1 -0.00017 -0.00070 -0.00041
Ag2 0.00079 0.00180 -0.00425
Ag3 0.00180 0.00064 0.00008
Ag4 -0.00109 0.00003 0.00219
Ag5 -0.01077 -0.00751 0.00556
Ag6 0.00243 0.00083 -0.00165
Ag7 -0.00173 -0.01196 -0.00422
Hg1 -0.00022 0.00008 -0.00121
Hg2 -0.00057 -0.01118 -0.00010
Hg3 0.00137 -0.00173 -0.00013
Hg4 0.00301 -0.00086 0.00017
Hg5 -0.00032 -0.00194 -0.00071
Hg6 0.01555 0.03943 0.01078
Hg7 -0.00084 -0.00065 -0.00017
Hg8 -0.00053 0.00100 0.00119
Tl1 -0.00340 0.00083 0.00174
Tl2 -0.00149 -0.00217 -0.00123
Tl3 -0.00134 0.00117 0.00298
Tl4 0.00019 0.00163 0.00073
Tl5 0.00058 0.00026 0.00012
Tl6 -0.00136 0.00017 -0.00093
Tl7 0.00026 -0.00286 -0.00114

Hg6 moved by 0.00200 0.00469 0.01411
O1 -0.00016 0.00062 0.00036
O2 -0.00075 0.00046 -0.00040
O3 -0.00034 0.00021 0.00076
O4 0.00050 -0.00024 0.00062
O5 -0.00114 -0.00151 -0.00137
O6 0.00039 -0.00007 0.00055
O7 0.00006 -0.00046 -0.00123
O8 0.00073 -0.00048 -0.00019
O9 0.00024 -0.00131 -0.00116
O10 0.00044 0.00405 0.00380
O11 0.00098 -0.00238 -0.00113
O12 -0.00048 -0.00426 0.00530
O13 0.00154 -0.00003 -0.00031
O14 0.00139 -0.00104 0.00381
O15 0.00054 -0.00066 0.00050
O16 0.00055 -0.00085 0.00056
O17 -0.00050 -0.00012 -0.00020
O18 0.00000 -0.00292 0.00116
Na1 0.00034 0.00019 -0.00029
Na2 0.00057 0.00062 0.00048
Na3 0.00038 0.00110 0.00006
Na4 -0.00081 0.00072 0.00021
Na5 -0.00146 -0.00025 -0.00259
Na6 0.00553 0.00117 0.01041
Na7 -0.00009 -0.00046 -0.00080
K1 -0.00635 0.00226 0.00777
K2 -0.00009 -0.00074 0.00061
K3 -0.00011 0.00140 0.00110
K4 0.00035 -0.00033 0.00066
K5 -0.00077 0.00153 0.00088
K6 0.00000 0.00033 0.00050
K7 0.00011 -0.00046 -0.00063
Ag1 -0.00060 -0.00081 -0.00011
Ag2 0.00075 0.00149 -0.00406
Ag3 0.00201 0.00094 0.00063
Ag4 0.00336 0.00236 0.00033
Ag5 0.00006 0.00054 -0.00277
Ag6 0.00252 0.00073 -0.00159
Ag7 0.00365 0.01169 0.00850
Hg1 0.00076 0.00006 -0.00102
Hg2 0.00261 0.01271 -0.00354
Hg3 -0.00254 -0.00393 0.00151
Hg4 0.00028 -0.00063 -0.00047
Hg5 0.00249 -0.00286 0.00346
Hg6 -0.01026 -0.02289 -0.03483
Hg7 0.00135 -0.00021 0.00030
Hg8 -0.00071 -0.00001 0.00045
Tl1 -0.00340 0.00057 0.00179
Tl2 -0.00023 0.00295 -0.00037
Tl3 -0.00169 0.00155 0.00316
Tl4 -0.00010 0.00130 0.00088
Tl5 0.00010 0.00044 -0.00040
Tl6 -0.00136 0.00004 -0.00081
Tl7 -0.00064 -0.00208 -0.00083

Hg6 moved by -0.00200 -0.00469 -0.01411
O1 0.00043 0.00018 -0.00047
O2 -0.00118 0.00041 -0.00120
O3 -0.00101 -0.00181 0.00040
O4 0.00094 -0.00022 0.00151
O5 -0.00193 -0.00117 -0.00136
O6 0.00110 0.00191 -0.00036
O7 -0.00069 -0.00273 0.00056
O8 0.00075 0.00060 -0.00102
O9 0.00012 -0.00078 -0.00104
O10 -0.00082 -0.00072 -0.00125
O11 -0.00080 0.00164 -0.00051
O12 -0.00193 0.00344 -0.00251
O13 0.00169 0.00002 -0.00036
O14 -0.00034 0.00124 -0.00471
O15 0.00034 -0.00075 0.00081
O16 -0.00056 -0.00142 0.00066
O17 -0.00036 0.00072 0.00021
O18 -0.00136 0.00136 0.00083
Na1 0.00051 -0.00026 0.00005
Na2 0.00073 0.00008 0.00063
Na3 0.00025 0.00047 0.00008
Na4 0.00089 -0.00018 0.00018
Na5 -0.00091 0.00007 -0.00399
Na6 -0.00707 -0.00130 -0.00941
Na7 0.00123 -0.00040 0.00074
K1 0.00649 -0.00266 -0.00799
K2 -0.00039 -0.00052 0.00008
K3 -0.00084 0.00126 0.00101
K4 0.00000 -0.00032 0.00091
K5 -0.00039 0.00131 0.00070
K6 0.00044 0.00010 0.00070
K7 0.00033 0.00118 -0.00206
Ag1 -0.00036 -0.00071 -0.00079
Ag2 0.00074 0.00174 -0.00426
Ag3 -0.00133 0.00158 -0.00096
Ag4 -0.00323 -0.00251 0.00387
Ag5 -0.00214 -0.00049 0.00186
Ag6 0.00280 0.00050 -0.00117
Ag7 -0.00096 -0.01203 -0.00364
Hg1 -0.00044 0.00009 -0.00101
Hg2 -0.00093 -0.01087 0.00251
Hg3 0.00481 -0.00109 -0.00341
Hg4 0.00203 -0.00115 0.00049
Hg5 -0.00222 -0.00134 -0.00338
Hg6 0.01030 0.02263 0.03620
Hg7 -0.00092 0.00005 -0.00021
Hg8 -0.00041 0.00306 -0.00052
Tl1 -0.00358 0.00080 0.00208
Tl2 0.00031 -0.00072 0.00009
Tl3 -0.00094 0.00103 0.00250
Tl4 0.00044 0.00156 0.00056
Tl5 0.00047 -0.00001 0.00041
Tl6 -0.00061 0.00004 -0.00097
Tl7 0.00052 -0.00291 -0.00209

Hg7 moved by 0.01500 0.00000 -0.00001
O1 0.00019 0.00042 0.00009
O2 -0.00088 0.00033 -0.00065
O3 -0.00091 -0.00091 0.00084
O4 0.00119 -0.00123 0.00056
O5 -0.00136 -0.00131 -0.00117
O6 0.00081 0.00117 0.00022
O7 -0.00026 -0.00145 -0.00011
O8 0.00086 -0.00078 -0.00090
O9 -0.00009 -0.00170 -0.00137
O10 0.00252 -0.00069 -0.00287
O11 0.00032 0.00177 -0.00115
O12 -0.00117 -0.00049 0.00114
O13 0.00162 -0.00006 -0.00033
O14 0.00434 0.00239 -0.00298
O15 0.00030 -0.00040 0.00077
O16 -0.00136 -0.00073 0.00053
O17 -0.00053 0.00025 0.00012
O18 -0.00082 -0.00102 0.00118
Na1 0.00051 -0.00002 -0.00013
Na2 0.00066 0.00039 0.00052
Na3 0.00030 0.00069 0.00017
Na4 0.00000 0.00030 0.00008
Na5 -0.00105 -0.00008 -0.00340
Na6 -0.00071 -0.00021 0.00028
Na7 0.00265 0.00031 -0.00062
K1 0.00453 -0.00106 0.00315
K2 -0.00029 -0.00065 0.00009
K3 -0.00032 0.00142 0.00111
K4 0.00014 -0.00036 0.00068
K5 -0.00063 0.00142 0.00097
K6 0.00021 0.00030 0.00038
K7 0.00014 0.00038 -0.00137
Ag1 -0.00085 -0.00464 -0.00486
Ag2 0.00069 0.00173 -0.00452
Ag3 -0.00110 0.00187 -0.00480
Ag4 0.00501 -0.00996 0.00197
Ag5 0.01489 -0.00434 0.02006
Ag6 0.00261 0.00046 -0.00141
Ag7 0.00553 -0.00120 0.00195
Hg1 0.00003 0.00000 -0.00078
Hg2 0.00061 0.00110 -0.00046
Hg3 0.00203 -0.00203 0.00049
Hg4 0.00093 0.00052 0.00059
Hg5 0.00366 0.00440 -0.00500
Hg6 0.00212 0.00048 0.00125
Hg7 -0.04691 0.00606 -0.00945
Hg8 -0.00062 0.00150 0.00004
Tl1 -0.00348 0.00057 0.00204
Tl2 0.00158 -0.00162 0.00123
Tl3 0.00278 0.00808 0.00868
Tl4 0.00003 0.00154 0.00037
Tl5 0.00022 0.00025 -0.00014
Tl6 -0.00032 -0.00074 -0.00070
Tl7 -0.00038 -0.00240 -0.00239

Hg7 moved by -0.01500 0.00000 0.00001
O1 0.00009 0.00037 -0.00021
O2 -0.00105 0.00055 -0.00095
O3 -0.00044 -0.00072 0.00030
O4 0.00023 0.00075 0.00161
O5 -0.00171 -0.00137 -0.00158
O6 0.00069 0.00067 -0.00003
O7 -0.00038 -0.00176 -0.00057
O8 0.00061 0.00091 -0.00032
O9 0.00044 -0.00040 -0.00084
O10 -0.00286 0.00406 0.00541
O11 -0.00014 -0.00253 -0.00050
O12 -0.00126 -0.00036 0.00143
O13 0.00162 0.00004 -0.00034
O14 -0.00355 -0.00219 0.00210
O15 0.00057 -0.00102 0.00054
O16 0.00130 -0.00151 0.00071
O17 -0.00034 0.00035 -0.00010
O18 -0.00056 -0.00053 0.00081
Na1 0.00034 -0.00004 -0.00011
Na2 0.00064 0.00032 0.00059
Na3 0.00033 0.00089 -0.00003
Na4 0.00010 0.00024 0.00031
Na5 -0.00131 -0.00011 -0.00320
Na6 -0.00106 0.00005 0.00041
Na7 -0.00154 -0.00125 0.00058
K1 -0.00479 0.00077 -0.00330
K2 -0.00019 -0.00061 0.00060
K3 -0.00063 0.00123 0.00100
K4 0.00021 -0.00029 0.00089
K5 -0.00053 0.00143 0.00061
K6 0.00023 0.00013 0.00083
K7 0.00029 0.00032 -0.00131
Ag1 -0.00017 0.00305 0.00389
Ag2 0.00080 0.00150 -0.00378
Ag3 0.00183 0.00062 0.00456
Ag4 -0.00507 0.01032 0.00234
Ag5 -0.01637 0.00408 -0.01986
Ag6 0.00271 0.00076 -0.00133
Ag7 -0.00235 0.00154 0.00316
Hg1 0.00028 0.00015 -0.00125
Hg2 0.00102 0.00041 -0.00051
Hg3 0.00032 -0.00293 -0.00240
Hg4 0.00135 -0.00229 -0.00058
Hg5 -0.00317 -0.00843 0.00502
Hg6 -0.00175 -0.00115 -0.00007
Hg7 0.04683 -0.00630 0.00875
Hg8 -0.00051 0.00157 -0.00009
Tl1 -0.00350 0.00080 0.00184
Tl2 -0.00148 0.00378 -0.00151
Tl3 -0.00538 -0.00563 -0.00313
Tl4 0.00032 0.00131 0.00108
Tl5 0.00035 0.00018 0.00017
Tl6 -0.00167 0.00085 -0.00108
Tl7 0.00026 -0.00259 -0.00056

Hg7 moved by 0.00189 0.01488 -0.00001
O1 0.00014 0.00038 -0.00030
O2 -0.00140 0.00133 -0.00046
O3 -0.00021 -0.00094 -0.00067
O4 -0.00075 -0.00196 0.00229
O5 -0.00158 -0.00164 -0.00238
O6 0.00054 0.00039 0.00051
O7 -0.00041 -0.00189 -0.00173
O8 0.00055 0.00063 -0.00020
O9 -0.00041 -0.00274 -0.00159
O10 0.00078 0.00008 0.00151
O11 0.00008 0.00164 -0.00078
O12 -0.00139 -0.00085 0.00128
O13 0.00225 -0.00030 -0.00056
O14 0.00104 -0.00060 0.00042
O15 0.00052 -0.00154 0.00118
O16 -0.00160 -0.00090 0.00059
O17 -0.00048 0.00012 0.00010
O18 0.00052 -0.00099 0.00078
Na1 0.00047 0.00018 -0.00019
Na2 0.00047 0.00035 0.00066
Na3 0.00049 0.00089 -0.00005
Na4 -0.00004 0.00043 0.00019
Na5 -0.00131 -0.00014 -0.00293
Na6 -0.00085 0.00005 0.00059
Na7 0.00223 -0.00097 -0.00096
K1 -0.00044 -0.00103 -0.00039
K2 -0.00015 -0.00073 0.00062
K3 -0.00002 0.00183 0.00089
K4 0.00028 -0.00032 0.00085
K5 -0.00097 0.00247 0.00069
K6 0.00017 0.00000 0.00056
K7 0.00011 0.00060 -0.00152
Ag1 -0.00552 0.00614 0.00851
Ag2 0.00100 0.00151 -0.00318
Ag3 -0.00047 -0.00035 0.00096
Ag4 -0.00853 0.00860 0.00411
Ag5 -0.00168 -0.00338 -0.00149
Ag6 0.00233 0.00032 -0.00151
Ag7 0.00124 -0.00011 0.00234
Hg1 0.00018 0.00010 -0.00079
Hg2 0.00080 0.00115 -0.00066
Hg3 0.00048 -0.00215 -0.00023
Hg4 0.00312 0.00384 0.00186
Hg5 0.00422 0.00021 -0.00490
Hg6 0.00072 0.00027 0.00031
Hg7 0.00069 -0.03161 -0.01217
Hg8 -0.00073 0.00129 0.00042
Tl1 -0.00363 0.00115 0.00231
Tl2 -0.00168 0.00173 -0.00117
Tl3 0.01084 0.01341 0.01153
Tl4 0.00003 0.00124 0.00193
Tl5 0.00037 0.00054 0.00012
Tl6 -0.00147 0.00360 -0.00254
Tl7 -0.00096 -0.00132 -0.00478

Hg7 moved by -0.00189 -0.01488 0.00001
O1 0.00015 0.00041 0.00018
O2 -0.00051 -0.00046 -0.00113
O3 -0.00115 -0.00068 0.00185
O4 0.00220 0.00146 -0.00013
O5 -0.00150 -0.00104 -0.00035
O6 0.00096 0.00145 -0.00032
O7 -0.00023 -0.00131 0.00107
O8 0.00093 -0.00055 -0.00102
O9 0.00078 0.00066 -0.00060
O10 -0.00115 0.00330 0.00107
O11 0.00008 -0.00234 -0.00085
O12 -0.00103 0.00001 0.00129
O13 0.00098 0.00028 -0.00010
O14 -0.00016 0.00087 -0.00138
O15 0.00035 0.00011 0.00015
O16 0.00165 -0.00139 0.00062
O17 -0.00039 0.00048 -0.00009
O18 -0.00193 -0.00056 0.00123
Na1 0.00038 -0.00024 -0.00005
Na2 0.00084 0.00036 0.00044
Na3 0.00012 0.00070 0.00020
Na4 0.00014 0.00011 0.00020
Na5 -0.00105 -0.00004 -0.00367
Na6 -0.00093 -0.00021 0.00009
Na7 -0.00110 0.00008 0.00089
K1 0.00036 0.00069 0.00040
K2 -0.00034 -0.00053 0.00006
K3 -0.00094 0.00083 0.00123
K4 0.00006 -0.00032 0.00071
K5 -0.00018 0.00036 0.00088
K6 0.00027 0.00042 0.00063
K7 0.00031 0.00010 -0.00115
Ag1 0.00479 -0.00787 -0.00981
Ag2 0.00049 0.00172 -0.00514
Ag3 0.00118 0.00287 -0.00136
Ag4 0.00819 -0.00837 0.00029
Ag5 -0.00066 0.00345 0.00044
Ag6 0.00300 0.00091 -0.00123
Ag7 0.00165 0.00058 0.00283
Hg1 0.00013 0.00006 -0.00123
Hg2 0.00083 0.00036 -0.00031
Hg3 0.00188 -0.00284 -0.00170
Hg4 -0.00072 -0.00542 -0.00173
Hg5 -0.00365 -0.00444 0.00495
Hg6 -0.00039 -0.00099 0.00086
Hg7 0.00026 0.03138 0.01307
Hg8 -0.00040 0.00177 -0.00048
Tl1 -0.00335 0.00024 0.00156
Tl2 0.00180 0.00051 0.00088
Tl3 -0.01392 -0.01124 -0.00623
Tl4 0.00031 0.00162 -0.00050
Tl5 0.00019 -0.00011 -0.00009
Tl6 -0.00049 -0.00345 0.00070
Tl7 0.00086 -0.00370 0.00191

Hg7 moved by 0.00200 0.00469 0.01411
O1 0.00027 0.00030 -0.00034
O2 -0.00049 0.00025 -0.00038
O3 -0.00105 -0.00043 -0.00018
O4 0.00057 -0.00021 0.00283
O5 -0.00189 -0.00210 -0.00235
O6 0.00069 0.00079 0.00025
O7 -0.00001 -0.00112 -0.00075
O8 0.00074 -0.00080 -0.00046
O9 -0.00028 -0.00310 -0.00114
O10 -0.00297 0.00383 0.00337
O11 -0.00046 -0.00236 -0.00046
O12 -0.00117 -0.00043 0.00123
O13 0.00292 -0.00040 -0.00053
O14 -0.00273 0.00011 0.00034
O15 0.00057 -0.00116 0.00101
O16 -0.00013 -0.00104 0.00058
O17 -0.00041 0.00030 0.00010
O18 -0.00134 -0.00113 0.00167
Na1 0.00053 0.00015 -0.00026
Na2 0.00074 0.00042 0.00048
Na3 0.00017 0.00101 0.00006
Na4 0.00011 0.00033 0.00020
Na5 -0.00132 -0.00027 -0.00299
Na6 -0.00130 -0.00001 0.00065
Na7 0.00009 -0.00112 -0.00044
K1 0.00278 -0.00145 0.00121
K2 -0.00045 -0.00069 0.00065
K3 -0.00049 0.00167 0.00104
K4 0.00002 -0.00026 0.00078
K5 -0.00053 0.00216 0.00059
K6 0.00030 0.00000 0.00050
K7 0.00023 0.00070 -0.00150
Ag1 -0.00637 0.01097 0.01202
Ag2 0.00115 0.00162 -0.00330
Ag3 -0.00255 -0.00039 0.01108
Ag4 -0.00595 0.00756 0.00233
Ag5 0.01940 -0.00656 0.01805
Ag6 0.00293 0.00040 -0.00030
Ag7 0.00129 0.00026 0.00234
Hg1 0.00003 0.00017 -0.00120
Hg2 0.00090 0.00118 -0.00063
Hg3 0.00295 -0.00146 0.00160
Hg4 0.00300 0.00337 0.00119
Hg5 -0.00140 -0.00686 0.00047
Hg6 0.00090 0.00007 0.00071
Hg7 -0.01315 -0.01971 -0.05491
Hg8 -0.00079 0.00134 0.00019
Tl1 -0.00396 0.00086 0.00219
Tl2 0.00083 0.00063 -0.00048
Tl3 0.00794 0.01275 0.00516
Tl4 -0.00017 0.00151 0.00179
Tl5 0.00050 0.00045 0.00028
Tl6 -0.00106 0.00166 -0.00205
Tl7 -0.00011 -0.00372 -0.00228

Hg7 moved by -0.00200 -0.00469 -0.01411
O1 0.00002 0.00049 0.00022
O2 -0.00143 0.00062 -0.00121
O3 -0.00030 -0.00120 0.00135
O4 0.00087 -0.00026 -0.00069
O5 -0.00118 -0.00057 -0.00039
O6 0.00081 0.00106 -0.00006
O7 -0.00063 -0.00209 0.00009
O8 0.00073 0.00092 -0.00075
O9 0.00065 0.00101 -0.00107
O10 0.00265 -0.00048 -0.00080
O11 0.00064 0.00164 -0.00117
O12 -0.00125 -0.00041 0.00134
O13 0.00030 0.00039 -0.00015
O14 0.00356 0.00014 -0.00127
O15 0.00030 -0.00025 0.00030
O16 0.00014 -0.00123 0.00064
O17 -0.00045 0.00031 -0.00009
O18 -0.00004 -0.00041 0.00033
Na1 0.00032 -0.00022 0.00003
Na2 0.00057 0.00028 0.00063
Na3 0.00046 0.00057 0.00009
Na4 -0.00001 0.00021 0.00019
Na5 -0.00104 0.00010 -0.00361
Na6 -0.00048 -0.00014 0.00003
Na7 0.00107 0.00022 0.00036
K1 -0.00294 0.00115 -0.00123
K2 -0.00003 -0.00057 0.00004
K3 -0.00046 0.00099 0.00107
K4 0.00033 -0.00039 0.00080
K5 -0.00063 0.00068 0.00099
K6 0.00014 0.00043 0.00069
K7 0.00020 -0.00001 -0.00117
Ag1 0.00585 -0.01327 -0.01372
Ag2 0.00033 0.00161 -0.00502
Ag3 0.00298 0.00282 -0.01072
Ag4 0.00597 -0.00758 0.00181
Ag5 -0.02048 0.00616 -0.01812
Ag6 0.00239 0.00082 -0.00243
Ag7 0.00161 0.00019 0.00281
Hg1 0.00028 -0.00002 -0.00083
Hg2 0.00073 0.00033 -0.00034
Hg3 -0.00056 -0.00348 -0.00349
Hg4 -0.00065 -0.00501 -0.00117
Hg5 0.00181 0.00268 -0.00018
Hg6 -0.00057 -0.00077 0.00045
Hg7 0.01268 0.02079 0.05434
Hg8 -0.00034 0.00173 -0.00025
Tl1 -0.00302 0.00051 0.00168
Tl2 -0.00073 0.00158 0.00017
Tl3 -0.01082 -0.01049 0.00047
Tl4 0.00052 0.00134 -0.00035
Tl5 0.00006 -0.00001 -0.00025
Tl6 -0.00090 -0.00158 0.00027
Tl7 -0.00002 -0.00131 -0.00067

Hg8 moved by 0.01500 0.00000 -0.00001
O1 0.00038 0.00048 -0.00016
O2 0.02035 0.00147 0.00161
O3 -0.00106 0.00020 0.00118
O4 0.00050 -0.00007 0.00094
O5 0.00374 0.00681 -0.00561
O6 0.00052 0.00074 0.00021
O7 0.01911 -0.01384 -0.01430
O8 0.00099 0.00102 0.00031
O9 0.00004 -0.00136 -0.00077
O10 -0.00014 0.00191 0.00182
O11 -0.00019 -0.00064 -0.00042
O12 -0.00058 -0.00022 0.00114
O13 0.00138 -0.00016 -0.00188
O14 -0.00191 -0.00182 0.00146
O15 -0.00016 -0.00091 0.00088
O16 -0.00013 -0.00103 0.00123
O17 -0.00038 -0.00072 -0.00002
O18 0.00098 -0.00077 0.00038
Na1 0.00116 0.00065 -0.00072
Na2 0.00198 0.00741 0.00177
Na3 0.00043 0.00090 -0.00023
Na4 -0.00005 0.00014 0.00045
Na5 -0.00131 0.00013 -0.00331
Na6 0.00045 0.00797 -0.00058
Na7 0.00362 -0.00217 -0.00761
K1 -0.00004 -0.00023 -0.00031
K2 0.00061 -0.00004 0.00137
K3 0.00032 0.00079 0.00077
K4 0.00284 -0.00640 0.00480
K5 -0.00082 0.00127 0.00051
K6 0.00034 0.00019 0.00058
K7 -0.00012 0.00032 -0.00188
Ag1 -0.00037 -0.00123 -0.00095
Ag2 0.00083 0.00149 -0.00428
Ag3 0.00129 0.00043 0.00125
Ag4 0.00054 0.00093 0.00150
Ag5 0.00303 -0.00045 0.00498
Ag6 0.01179 -0.00028 -0.00099
Ag7 0.00166 0.00033 0.00250
Hg1 -0.00030 0.00037 -0.00111
Hg2 0.00079 0.00012 0.00000
Hg3 0.00347 -0.00701 -0.00139
Hg4 0.00121 -0.00062 -0.00003
Hg5 0.00036 -0.00168 -0.00020
Hg6 -0.00123 -0.00021 0.00057
Hg7 0.00017 -0.00026 -0.00014
Hg8 -0.06250 0.00714 0.02344
Tl1 -0.00226 0.00112 0.00161
Tl2 -0.00385 0.00376 -0.00138
Tl3 -0.00106 0.00132 0.00234
Tl4 -0.00599 -0.00572 -0.00954
Tl5 0.00071 0.00003 0.00027
Tl6 -0.00082 0.00017 -0.00130
Tl7 -0.00032 -0.00180 -0.00077

Hg8 moved by -0.01500 0.00000 0.00001
O1 -0.00008 0.00032 0.00004
O2 -0.02209 -0.00062 -0.00323
O3 -0.00030 -0.00185 -0.00003
O4 0.00095 -0.00038 0.00120
O5 -0.00701 -0.00980 0.00333
O6 0.00100 0.00112 -0.00002
O7 -0.01925 0.01059 0.01383
O8 0.00047 -0.00096 -0.00155
O9 0.00032 -0.00075 -0.00145
O10 -0.00024 0.00148 0.00081
O11 0.00035 -0.00013 -0.00122
O12 -0.00186 -0.00062 0.00141
O13 0.00186 0.00013 0.00123
O14 0.00274 0.00203 -0.00238
O15 0.00104 -0.00049 0.00044
O16 0.00015 -0.00124 -0.00001
O17 -0.00049 0.00133 0.00005
O18 -0.00239 -0.00076 0.00163
Na1 -0.00031 -0.00072 0.00048
Na2 -0.00062 -0.00676 -0.00068
Na3 0.00019 0.00068 0.00039
Na4 0.00016 0.00039 -0.00006
Na5 -0.00102 -0.00032 -0.00329
Na6 -0.00230 -0.00806 0.00130
Na7 -0.00249 0.00122 0.00744
K1 -0.00006 -0.00011 0.00029
K2 -0.00111 -0.00122 -0.00071
K3 -0.00129 0.00188 0.00136
K4 -0.00251 0.00565 -0.00319
K5 -0.00033 0.00157 0.00107
K6 0.00010 0.00023 0.00062
K7 0.00054 0.00038 -0.00079
Ag1 -0.00058 -0.00028 0.00006
Ag2 0.00066 0.00174 -0.00403
Ag3 -0.00063 0.00206 -0.00154
Ag4 -0.00039 -0.00104 0.00270
Ag5 -0.00543 0.00045 -0.00620
Ag6 -0.00668 0.00151 -0.00172
Ag7 0.00125 0.00011 0.00265
Hg1 0.00062 -0.00022 -0.00093
Hg2 0.00085 0.00140 -0.00098
Hg3 -0.00107 0.00212 -0.00050
Hg4 0.00110 -0.00116 0.00005
Hg5 0.00004 -0.00258 0.00042
Hg6 0.00155 -0.00049 0.00060
Hg7 0.00029 0.00007 0.00022
Hg8 0.06111 -0.00366 -0.02369
Tl1 -0.00472 0.00025 0.00227
Tl2 0.00409 -0.00151 0.00113
Tl3 -0.00160 0.00129 0.00332
Tl4 0.00651 0.00867 0.01079
Tl5 -0.00015 0.00041 -0.00025
Tl6 -0.00112 -0.00008 -0.00049
Tl7 0.00019 -0.00324 -0.00219

Hg8 moved by 0.00189 0.01488 -0.00001
O1 0.00055 -0.00073 -0.00007
O2 -0.01699 0.13598 0.05667
O3 0.00058 -0.00185 0.00010
O4 0.00198 0.00022 -0.00021
O5 0.00060 0.01047 -0.00150
O6 0.00161 -0.00093 0.00044
O7 0.01185 0.13382 0.07421
O8 -0.00010 -0.00252 -0.00144
O9 0.00033 -0.00115 -0.00184
O10 0.00008 0.00147 0.00034
O11 0.00013 -0.00038 -0.00028
O12 -0.00068 -0.00347 0.00415
O13 -0.00039 0.00311 -0.00116
O14 -0.00151 -0.00001 0.00298
O15 0.00067 0.00001 0.00151
O16 0.00055 -0.00093 -0.00128
O17 -0.00064 -0.00117 0.00078
O18 -0.00349 -0.00271 0.00027
Na1 0.00090 -0.00003 -0.00094
Na2 0.00955 0.01259 -0.00187
Na3 0.00052 0.00093 0.00121
Na4 0.00025 0.00114 -0.00002
Na5 -0.00231 0.00335 -0.00239
Na6 0.00752 0.01607 -0.00431
Na7 -0.00183 -0.00438 0.00282
K1 0.00004 0.00004 0.00003
K2 0.00123 0.00101 0.00298
K3 -0.00178 0.00341 0.00226
K4 -0.00765 0.00603 -0.00594
K5 -0.00046 0.00186 0.00169
K6 0.00012 0.00069 0.00055
K7 0.00033 -0.00008 -0.00147
Ag1 -0.00033 -0.00015 -0.00026
Ag2 0.00037 0.00154 -0.00380
Ag3 0.00041 0.00008 0.00003
Ag4 0.00055 0.00077 0.00138
Ag5 -0.00029 -0.00188 -0.00090
Ag6 0.00597 -0.00199 -0.00034
Ag7 0.00045 -0.00053 0.00311
Hg1 -0.00039 0.00081 -0.00144
Hg2 0.00128 0.00327 -0.00216
Hg3 -0.00663 0.00160 -0.00359
Hg4 0.00095 -0.00074 -0.00042
Hg5 0.00022 -0.00220 -0.00014
Hg6 -0.00030 0.00024 -0.00120
Hg7 0.00017 -0.00034 -0.00011
Hg8 -0.00364 -0.30682 -0.14594
Tl1 -0.00250 -0.00001 0.00230
Tl2 0.01185 0.00730 0.01258
Tl3 -0.00139 0.00121 0.00445
Tl4 -0.00778 -0.01294 0.01172
Tl5 0.00017 0.00180 0.00007
Tl6 -0.00091 0.00021 -0.00103
Tl7 0.00021 -0.00307 -0.00257

Hg8 moved by -0.00189 -0.01488 0.00001
O1 -0.00027 0.00153 -0.00005
O2 0.01640 -0.14391 -0.06456
O3 -0.00194 0.00025 0.00107
O4 -0.00054 -0.00067 0.00235
O5 -0.00396 -0.01323 -0.00086
O6 -0.00013 0.00278 -0.00025
O7 -0.01267 -0.12958 -0.06823
O8 0.00155 0.00260 0.00022
O9 0.00004 -0.00095 -0.00037
O10 -0.00045 0.00193 0.00226
O11 0.00003 -0.00039 -0.00136
O12 -0.00172 0.00260 -0.00155
O13 0.00364 -0.00313 0.00050
O14 0.00236 0.00025 -0.00390
O15 0.00019 -0.00143 -0.00020
O16 -0.00054 -0.00135 0.00250
O17 -0.00021 0.00178 -0.00078
O18 0.00212 0.00117 0.00175
Na1 -0.00005 -0.00003 0.00071
Na2 -0.00850 -0.01219 0.00304
Na3 0.00010 0.00065 -0.00106
Na4 -0.00016 -0.00061 0.00041
Na5 -0.00006 -0.00352 -0.00418
Na6 -0.00901 -0.01572 0.00489
Na7 0.00296 0.00349 -0.00287
K1 -0.00013 -0.00038 -0.00004
K2 -0.00172 -0.00226 -0.00227
K3 0.00083 -0.00077 -0.00016
K4 0.00818 -0.00679 0.00766
K5 -0.00070 0.00098 -0.00011
K6 0.00033 -0.00027 0.00066
K7 0.00010 0.00078 -0.00120
Ag1 -0.00062 -0.00137 -0.00064
Ag2 0.00112 0.00169 -0.00452
Ag3 0.00029 0.00243 -0.00035
Ag4 -0.00041 -0.00089 0.00282
Ag5 -0.00182 0.00182 0.00005
Ag6 -0.00064 0.00323 -0.00240
Ag7 0.00246 0.00098 0.00205
Hg1 0.00071 -0.00067 -0.00059
Hg2 0.00036 -0.00176 0.00118
Hg3 0.00887 -0.00654 0.00164
Hg4 0.00135 -0.00102 0.00043
Hg5 0.00018 -0.00204 0.00037
Hg6 0.00062 -0.00095 0.00234
Hg7 0.00026 0.00017 0.00018
Hg8 0.00155 0.31135 0.14511
Tl1 -0.00449 0.00139 0.00158
Tl2 -0.01177 -0.00515 -0.01299
Tl3 -0.00125 0.00139 0.00119
Tl4 0.00811 0.01572 -0.01029
Tl5 0.00040 -0.00138 -0.00004
Tl6 -0.00105 -0.00011 -0.00075
Tl7 -0.00033 -0.00192 -0.00037

Hg8 moved by 0.00200 0.00469 0.01411
O1 -0.00013 -0.00003 0.00029
O2 -0.01533 0.10549 0.06978
O3 0.00027 -0.00059 0.00186
O4 0.00221 -0.00008 -0.00043
O5 -0.00648 -0.00472 0.00699
O6 0.00140 -0.00059 0.00096
O7 0.00780 0.11839 0.09044
O8 0.00028 -0.00204 -0.00161
O9 -0.00007 -0.00089 -0.00272
O10 0.00008 0.00064 -0.00059
O11 0.00066 0.00022 -0.00142
O12 -0.00113 -0.00299 0.00474
O13 -0.00253 0.00209 -0.00471
O14 0.00240 0.00331 -0.00099
O15 0.00048 0.00050 0.00024
O16 0.00098 -0.00157 -0.00193
O17 -0.00045 0.00037 0.00067
O18 -0.00332 -0.00268 0.00074
Na1 -0.00031 -0.00100 -0.00005
Na2 0.00472 0.00334 -0.00463
Na3 0.00062 0.00112 0.00177
Na4 0.00003 0.00088 -0.00023
Na5 -0.00249 0.00254 -0.00269
Na6 0.00189 0.00292 -0.00496
Na7 -0.00714 -0.00039 0.01153
K1 0.00012 -0.00004 0.00054
K2 0.00153 0.00157 0.00301
K3 -0.00190 0.00331 0.00277
K4 0.00120 -0.00398 -0.00241
K5 -0.00050 0.00183 0.00194
K6 0.00005 0.00033 0.00056
K7 0.00042 -0.00053 -0.00015
Ag1 -0.00079 0.00036 0.00046
Ag2 0.00047 0.00233 -0.00371
Ag3 -0.00066 0.00102 -0.00065
Ag4 -0.00002 -0.00061 0.00236
Ag5 0.00435 -0.00223 0.00330
Ag6 -0.00125 0.00147 -0.00384
Ag7 0.00058 -0.00018 0.00388
Hg1 0.00037 0.00036 -0.00120
Hg2 0.00148 0.00277 -0.00173
Hg3 -0.00423 -0.00144 -0.00452
Hg4 0.00090 -0.00089 -0.00014
Hg5 0.00001 -0.00241 0.00051
Hg6 0.00044 -0.00136 0.00083
Hg7 0.00026 0.00024 0.00004
Hg8 0.01484 -0.23684 -0.22085
Tl1 -0.00028 -0.00060 0.00244
Tl2 0.01049 0.00913 0.01278
Tl3 -0.00165 0.00132 0.00429
Tl4 -0.00961 0.00304 0.03899
Tl5 0.00024 0.00134 -0.00033
Tl6 -0.00123 -0.00047 0.00010
Tl7 -0.00005 -0.00309 -0.00232

Hg8 moved by -0.00200 -0.00469 -0.01411
O1 0.00042 0.00082 -0.00041
O2 0.01443 -0.11189 -0.07415
O3 -0.00164 -0.00104 -0.00069
O4 -0.00078 -0.00036 0.00256
O5 0.00297 0.00170 -0.00952
O6 0.00010 0.00244 -0.00077
O7 -0.00857 -0.11271 -0.08641
O8 0.00118 0.00214 0.00037
O9 0.00043 -0.00120 0.00051
O10 -0.00045 0.00273 0.00320
O11 -0.00049 -0.00098 -0.00022
O12 -0.00129 0.00214 -0.00217
O13 0.00575 -0.00208 0.00404
O14 -0.00154 -0.00308 0.00003
O15 0.00039 -0.00190 0.00108
O16 -0.00096 -0.00072 0.00315
O17 -0.00041 0.00023 -0.00065
O18 0.00192 0.00115 0.00125
Na1 0.00116 0.00093 -0.00019
Na2 -0.00340 -0.00261 0.00577
Na3 0.00001 0.00046 -0.00161
Na4 0.00007 -0.00034 0.00062
Na5 0.00013 -0.00271 -0.00390
Na6 -0.00369 -0.00315 0.00564
Na7 0.00852 -0.00054 -0.01186
K1 -0.00021 -0.00029 -0.00054
K2 -0.00200 -0.00279 -0.00231
K3 0.00094 -0.00066 -0.00066
K4 -0.00087 0.00334 0.00394
K5 -0.00066 0.00100 -0.00036
K6 0.00040 0.00010 0.00064
K7 0.00001 0.00121 -0.00252
Ag1 -0.00017 -0.00186 -0.00135
Ag2 0.00102 0.00091 -0.00461
Ag3 0.00134 0.00149 0.00033
Ag4 0.00016 0.00047 0.00184
Ag5 -0.00678 0.00228 -0.00437
Ag6 0.00660 -0.00026 0.00108
Ag7 0.00233 0.00061 0.00126
Hg1 -0.00006 -0.00020 -0.00084
Hg2 0.00016 -0.00126 0.00076
Hg3 0.00663 -0.00354 0.00258
Hg4 0.00141 -0.00089 0.00016
Hg5 0.00038 -0.00183 -0.00028
Hg6 -0.00010 0.00067 0.00033
Hg7 0.00018 -0.00041 0.00003
Hg8 -0.01599 0.23879 0.21850
Tl1 -0.00666 0.00197 0.00144
Tl2 -0.01051 -0.00711 -0.01323
Tl3 -0.00099 0.00127 0.00137
Tl4 0.00966 -0.00013 -0.03673
Tl5 0.00032 -0.00091 0.00036
Tl6 -0.00072 0.00056 -0.00188
Tl7 -0.00007 -0.00192 -0.00062

Tl1 moved by 0.01500 0.00000 -0.00001
O1 0.00089 0.00030 -0.00026
O2 -0.00148 -0.00014 -0.00204
O3 -0.00228 -0.00218 0.00309
O4 0.00088 -0.00084 0.00149
O5 -0.00610 -0.00369 -0.00401
O6 0.00171 0.00071 -0.00053
O7 -0.00256 0.00007 -0.00420
O8 0.00054 -0.00003 0.00170
O9 0.01028 -0.00277 -0.00319
O10 -0.00084 0.00305 0.00219
O11 -0.00207 0.00152 -0.00127
O12 -0.00170 -0.00044 0.00102
O13 0.05731 0.01394 -0.01608
O14 0.00121 0.00060 -0.00075
O15 0.01117 0.00525 -0.00132
O16 0.00083 0.00039 0.00249
O17 -0.00140 0.00059 0.00015
O18 -0.00184 -0.00051 0.00136
Na1 0.00914 -0.00837 -0.00136
Na2 0.00139 0.00041 0.00070
Na3 0.00291 -0.00271 -0.01264
Na4 0.00027 0.00031 0.00015
Na5 -0.00052 -0.00078 -0.00305
Na6 -0.00139 -0.00037 0.00081
Na7 0.00018 -0.00044 0.00002
K1 -0.00060 -0.00046 -0.00001
K2 0.00239 -0.01154 0.00058
K3 -0.00093 0.00157 0.00160
K4 0.00186 0.00978 0.00811
K5 0.00112 0.00145 0.00165
K6 -0.00001 -0.00024 0.00022
K7 0.00296 0.00332 -0.00427
Ag1 0.00064 -0.00210 -0.00144
Ag2 0.01892 0.02852 -0.01145
Ag3 -0.00001 0.00158 -0.00150
Ag4 -0.00001 -0.00034 0.00231
Ag5 -0.00079 -0.00012 -0.00058
Ag6 0.01148 -0.00042 -0.01042
Ag7 0.00195 -0.00015 0.00238
Hg1 0.00062 0.00004 -0.00096
Hg2 0.00103 0.00134 -0.00085
Hg3 0.00247 -0.00271 -0.00138
Hg4 0.00127 -0.00093 0.00021
Hg5 0.00076 -0.00307 -0.00040
Hg6 0.00008 -0.00043 0.00071
Hg7 0.00023 -0.00023 -0.00042
Hg8 0.00066 0.00238 0.00288
Tl1 -0.13639 -0.03262 0.03250
Tl2 0.00108 0.00110 -0.00024
Tl3 -0.00284 0.00946 0.00836
Tl4 0.02081 -0.00218 0.00559
Tl5 -0.00006 0.00066 0.00017
Tl6 -0.00490 -0.00408 0.00369
Tl7 -0.00031 -0.00342 -0.00156

Tl1 moved by -0.01500 0.00000 0.00001
O1 -0.00062 0.00049 0.00014
O2 -0.00044 0.00102 0.00047
O3 0.00090 0.00054 -0.00190
O4 0.00056 0.00040 0.00064
O5 0.00305 0.00099 0.00130
O6 -0.00023 0.00115 0.00072
O7 0.00196 -0.00331 0.00359
O8 0.00094 0.00015 -0.00295
O9 -0.00996 0.00071 0.00091
O10 0.00047 0.00032 0.00040
O11 0.00227 -0.00227 -0.00038
O12 -0.00071 -0.00040 0.00155
O13 -0.06109 -0.01458 0.01688
O14 -0.00035 -0.00036 -0.00019
O15 -0.01035 -0.00613 0.00266
O16 -0.00085 -0.00269 -0.00130
O17 0.00054 0.00002 -0.00014
O18 0.00047 -0.00104 0.00063
Na1 -0.00820 0.00810 0.00112
Na2 -0.00010 0.00028 0.00040
Na3 -0.00228 0.00434 0.01300
Na4 -0.00017 0.00022 0.00024
Na5 -0.00185 0.00061 -0.00354
Na6 -0.00037 0.00021 -0.00014
Na7 0.00098 -0.00046 -0.00009
K1 0.00052 0.00014 0.00000
K2 -0.00292 0.01051 0.00011
K3 -0.00002 0.00108 0.00051
K4 -0.00147 -0.01060 -0.00665
K5 -0.00229 0.00139 -0.00005
K6 0.00045 0.00067 0.00099
K7 -0.00258 -0.00268 0.00165
Ag1 -0.00159 0.00059 0.00055
Ag2 -0.01710 -0.02445 0.00290
Ag3 0.00068 0.00093 0.00119
Ag4 0.00016 0.00022 0.00189
Ag5 -0.00135 0.00010 -0.00029
Ag6 -0.00598 0.00165 0.00730
Ag7 0.00096 0.00060 0.00278
Hg1 -0.00030 0.00012 -0.00107
Hg2 0.00060 0.00015 -0.00011
Hg3 -0.00011 -0.00226 -0.00057
Hg4 0.00104 -0.00084 -0.00020
Hg5 -0.00036 -0.00116 0.00063
Hg6 0.00025 -0.00028 0.00045
Hg7 0.00021 0.00005 0.00049
Hg8 -0.00180 0.00069 -0.00299
Tl1 0.13622 0.03328 -0.02947
Tl2 -0.00101 0.00113 -0.00006
Tl3 0.00014 -0.00692 -0.00269
Tl4 -0.02064 0.00507 -0.00411
Tl5 0.00063 -0.00023 -0.00015
Tl6 0.00291 0.00427 -0.00566
Tl7 0.00019 -0.00158 -0.00138

Tl1 moved by 0.00189 0.01488 -0.00001
O1 -0.00061 -0.00196 -0.00060
O2 -0.00157 0.00101 -0.00139
O3 0.00023 -0.00504 0.00322
O4 0.00137 0.00044 0.00219
O5 -0.00462 0.00123 -0.00137
O6 0.00154 0.00099 -0.00238
O7 0.00063 -0.00113 0.00064
O8 0.00024 0.00124 -0.00016
O9 0.00152 0.01383 -0.00461
O10 -0.00019 -0.00046 0.00133
O11 0.00467 -0.00249 0.00165
O12 -0.00089 -0.00065 0.00157
O13 0.02112 0.01517 -0.00663
O14 0.00140 -0.00138 0.00079
O15 0.00060 0.09266 -0.00023
O16 0.00004 -0.00250 -0.00122
O17 0.00112 -0.00048 -0.00072
O18 -0.00193 0.00102 0.00155
Na1 -0.00759 0.00104 0.00169
Na2 0.00086 -0.00029 0.00109
Na3 -0.00157 -0.00241 0.00333
Na4 -0.00003 0.00040 0.00059
Na5 -0.00078 0.00089 -0.00347
Na6 -0.00111 0.00031 -0.00023
Na7 0.00039 -0.00024 0.00018
K1 0.00040 0.00168 -0.00043
K2 -0.00959 0.01196 0.00054
K3 -0.00061 0.00076 0.00088
K4 0.00976 0.00710 0.01132
K5 -0.00087 0.00036 0.00065
K6 -0.00043 0.00471 0.00188
K7 0.00295 0.00043 -0.00277
Ag1 0.00071 0.00006 -0.00014
Ag2 0.02727 0.04520 -0.01617
Ag3 -0.00052 0.00131 -0.00109
Ag4 0.00039 0.00208 0.00198
Ag5 -0.00063 0.00068 -0.00101
Ag6 0.00879 -0.00224 -0.00686
Ag7 0.00102 0.00081 0.00265
Hg1 0.00022 0.00010 -0.00130
Hg2 0.00088 0.00023 -0.00057
Hg3 0.00182 -0.00190 -0.00294
Hg4 0.00122 -0.00052 -0.00083
Hg5 -0.00052 0.00104 0.00026
Hg6 0.00007 -0.00050 0.00053
Hg7 0.00010 0.00036 0.00002
Hg8 0.00002 0.00090 -0.00082
Tl1 -0.05446 -0.19867 0.03803
Tl2 0.00048 0.00052 -0.00022
Tl3 0.00152 0.00514 0.01338
Tl4 0.00231 0.00177 0.00038
Tl5 -0.00020 0.00130 0.00031
Tl6 -0.00552 0.00835 -0.03503
Tl7 -0.00143 -0.00418 0.00056

Tl1 moved by -0.00189 -0.01488 0.00001
O1 0.00090 0.00277 0.00048
O2 -0.00034 -0.00014 -0.00020
O3 -0.00156 0.00346 -0.00204
O4 0.00007 -0.00088 -0.00007
O5 0.00152 -0.00393 -0.00138
O6 -0.00005 0.00088 0.00260
O7 -0.00126 -0.00207 -0.00131
O8 0.00123 -0.00113 -0.00105
O9 -0.00110 -0.01597 0.00227
O10 -0.00017 0.00384 0.00127
O11 -0.00454 0.00174 -0.00331
O12 -0.00153 -0.00018 0.00100
O13 -0.01792 -0.01493 0.00593
O14 -0.00054 0.00162 -0.00173
O15 0.00098 -0.10252 0.00260
O16 -0.00005 0.00024 0.00242
O17 -0.00200 0.00110 0.00074
O18 0.00056 -0.00257 0.00045
Na1 0.00855 -0.00112 -0.00193
Na2 0.00044 0.00100 0.00001
Na3 0.00225 0.00394 -0.00327
Na4 0.00013 0.00013 -0.00021
Na5 -0.00158 -0.00107 -0.00312
Na6 -0.00066 -0.00047 0.00091
Na7 0.00076 -0.00066 -0.00025
K1 -0.00049 -0.00201 0.00042
K2 0.00884 -0.01298 0.00015
K3 -0.00034 0.00190 0.00122
K4 -0.00963 -0.00789 -0.00997
K5 -0.00030 0.00248 0.00092
K6 0.00088 -0.00437 -0.00070
K7 -0.00255 0.00028 0.00012
Ag1 -0.00165 -0.00158 -0.00076
Ag2 -0.02409 -0.03978 0.00719
Ag3 0.00120 0.00120 0.00080
Ag4 -0.00025 -0.00224 0.00224
Ag5 -0.00152 -0.00070 0.00014
Ag6 -0.00349 0.00341 0.00414
Ag7 0.00190 -0.00037 0.00251
Hg1 0.00009 0.00005 -0.00073
Hg2 0.00075 0.00127 -0.00040
Hg3 0.00054 -0.00307 0.00099
Hg4 0.00108 -0.00126 0.00085
Hg5 0.00092 -0.00530 -0.00003
Hg6 0.00026 -0.00021 0.00063
Hg7 0.00033 -0.00054 0.00005
Hg8 -0.00115 0.00219 0.00077
Tl1 0.04523 0.20630 -0.03484
Tl2 -0.00039 0.00171 -0.00008
Tl3 -0.00413 -0.00255 -0.00752
Tl4 -0.00189 0.00107 0.00108
Tl5 0.00077 -0.00088 -0.00029
Tl6 0.00365 -0.00840 0.03380
Tl7 0.00131 -0.00082 -0.00354

Tl1 moved by 0.00200 0.00469 0.01411
O1 0.00016 -0.00019 0.00018
O2 -0.00144 0.00000 -0.00206
O3 -0.00097 -0.00317 0.00324
O4 -0.00068 -0.00297 0.00022
O5 -0.00139 -0.00086 -0.00012
O6 0.00107 0.00012 -0.00112
O7 -0.00078 -0.00153 0.00011
O8 0.00201 0.00059 -0.00196
O9 -0.00016 -0.00218 0.02800
O10 -0.00017 0.00196 0.00172
O11 -0.00101 0.00210 -0.00016
O12 -0.00069 0.00033 0.00088
O13 -0.00129 0.00229 0.01136
O14 0.00055 0.00036 -0.00144
O15 0.00285 0.01955 0.01319
O16 0.00109 -0.00469 -0.00044
O17 -0.00030 0.00008 0.00009
O18 -0.00051 -0.00073 0.00012
Na1 -0.00109 -0.00006 -0.00226
Na2 0.00069 0.00054 0.00085
Na3 -0.01179 0.00436 0.00987
Na4 0.00005 0.00030 0.00031
Na5 -0.00104 -0.00017 -0.00342
Na6 -0.00089 -0.00030 0.00057
Na7 0.00056 -0.00007 0.00069
K1 -0.00011 0.00023 -0.00021
K2 -0.00250 0.00159 -0.00233
K3 -0.00082 0.00134 0.00366
K4 0.00855 0.01074 0.00688
K5 0.00179 0.00141 0.00247
K6 0.00000 0.00132 0.00028
K7 -0.00042 -0.00035 -0.00197
Ag1 0.00082 -0.00092 0.00080
Ag2 0.00144 0.00525 -0.00942
Ag3 0.00074 0.00072 0.00048
Ag4 -0.00005 0.00076 0.00341
Ag5 -0.00080 0.00047 -0.00011
Ag6 -0.00078 0.00030 0.00319
Ag7 0.00056 0.00057 0.00253
Hg1 0.00035 0.00010 -0.00113
Hg2 0.00076 -0.00011 0.00045
Hg3 0.00133 -0.00327 -0.00168
Hg4 0.00142 -0.00085 0.00039
Hg5 0.00011 -0.00281 -0.00018
Hg6 -0.00007 -0.00020 0.00039
Hg7 0.00028 0.00039 0.00011
Hg8 -0.00057 0.00180 0.00042
Tl1 -0.00334 -0.03528 -0.08516
Tl2 -0.00010 0.00160 0.00074
Tl3 0.00844 0.02508 0.01465
Tl4 0.00013 0.00187 0.00086
Tl5 0.00013 0.00040 0.00015
Tl6 -0.00140 -0.02681 0.00052
Tl7 -0.00070 -0.00099 0.00140

Tl1 moved by -0.00200 -0.00469 -0.01411
O1 0.00012 0.00097 -0.00031
O2 -0.00048 0.00087 0.00046
O3 -0.00040 0.00156 -0.00212
O4 0.00210 0.00249 0.00191
O5 -0.00173 -0.00182 -0.00265
O6 0.00042 0.00174 0.00130
O7 0.00013 -0.00168 -0.00080
O8 -0.00052 -0.00046 0.00074
O9 0.00097 -0.00028 -0.02694
O10 -0.00021 0.00142 0.00090
O11 0.00118 -0.00284 -0.00145
O12 -0.00174 -0.00117 0.00168
O13 0.00476 -0.00221 -0.01212
O14 0.00032 -0.00012 0.00050
O15 -0.00187 -0.02081 -0.01156
O16 -0.00107 0.00237 0.00166
O17 -0.00055 0.00052 -0.00008
O18 -0.00087 -0.00082 0.00187
Na1 0.00191 0.00001 0.00203
Na2 0.00062 0.00016 0.00026
Na3 0.01215 -0.00274 -0.00956
Na4 0.00005 0.00024 0.00008
Na5 -0.00132 -0.00001 -0.00317
Na6 -0.00088 0.00014 0.00012
Na7 0.00059 -0.00082 -0.00076
K1 0.00002 -0.00055 0.00020
K2 0.00203 -0.00293 0.00297
K3 -0.00014 0.00131 -0.00151
K4 -0.00839 -0.01162 -0.00535
K5 -0.00292 0.00142 -0.00087
K6 0.00044 -0.00089 0.00093
K7 0.00085 0.00105 -0.00073
Ag1 -0.00176 -0.00062 -0.00170
Ag2 0.00007 -0.00209 0.00112
Ag3 -0.00007 0.00181 -0.00080
Ag4 0.00019 -0.00088 0.00082
Ag5 -0.00135 -0.00049 -0.00076
Ag6 0.00636 0.00095 -0.00614
Ag7 0.00234 -0.00012 0.00262
Hg1 -0.00003 0.00006 -0.00091
Hg2 0.00087 0.00160 -0.00141
Hg3 0.00102 -0.00169 -0.00024
Hg4 0.00088 -0.00092 -0.00038
Hg5 0.00029 -0.00143 0.00040
Hg6 0.00040 -0.00051 0.00078
Hg7 0.00016 -0.00056 -0.00005
Hg8 -0.00055 0.00129 -0.00046
Tl1 -0.00452 0.03694 0.08549
Tl2 0.00019 0.00063 -0.00103
Tl3 -0.01088 -0.02196 -0.00867
Tl4 0.00033 0.00097 0.00062
Tl5 0.00044 0.00003 -0.00012
Tl6 -0.00058 0.02659 -0.00243
Tl7 0.00059 -0.00406 -0.00438

Tl2 moved by 0.01500 0.00000 -0.00001
O1 0.00020 0.00045 0.00029
O2 0.02607 -0.00999 0.01414
O3 -0.00090 -0.00099 0.00071
O4 -0.00633 0.00129 -0.00103
O5 0.00167 -0.00110 -0.00338
O6 -0.00358 -0.00048 0.00110
O7 0.00137 -0.00501 -0.00238
O8 0.01834 -0.01067 -0.00832
O9 -0.00158 -0.00120 -0.00060
O10 0.00039 0.00078 0.00248
O11 0.00008 -0.00092 -0.00129
O12 -0.00042 -0.00150 0.00101
O13 0.00058 -0.00006 -0.00025
O14 -0.00085 -0.00114 0.00005
O15 0.00002 -0.00066 0.00060
O16 0.00136 -0.00352 0.00120
O17 0.00070 -0.00012 0.00193
O18 0.03782 0.04020 -0.03219
Na1 0.00019 -0.00027 -0.00037
Na2 -0.00577 -0.00161 -0.00077
Na3 0.00314 -0.00116 -0.00756
Na4 0.00075 0.00263 -0.00141
Na5 -0.00164 0.00056 -0.00343
Na6 -0.00045 0.00080 -0.00020
Na7 0.00844 0.00512 -0.00165
K1 0.00003 0.00014 -0.00019
K2 0.00013 -0.00035 0.00030
K3 0.00900 -0.00374 0.00173
K4 0.00160 -0.00097 0.00175
K5 0.00914 0.01118 0.00938
K6 0.00041 0.00018 0.00022
K7 -0.00022 -0.00003 -0.00124
Ag1 -0.00109 -0.00030 -0.00048
Ag2 0.00066 0.00193 -0.00398
Ag3 0.00085 -0.00038 0.00022
Ag4 0.00018 0.00000 0.00200
Ag5 -0.00006 -0.01365 -0.00488
Ag6 0.00161 0.00097 -0.00246
Ag7 -0.00110 0.01015 -0.00517
Hg1 -0.00064 0.00027 -0.00104
Hg2 -0.00651 0.00264 0.00650
Hg3 0.00097 -0.00259 -0.00114
Hg4 0.00126 -0.00076 0.00027
Hg5 0.00014 -0.00154 0.00009
Hg6 -0.00002 0.00120 -0.00020
Hg7 0.00175 -0.00202 0.00129
Hg8 -0.00452 0.01397 0.00759
Tl1 -0.00245 0.00099 0.00153
Tl2 -0.11271 -0.02367 0.03578
Tl3 0.00122 0.00085 0.00393
Tl4 -0.00039 0.00153 0.00221
Tl5 0.00084 0.00070 -0.00022
Tl6 -0.00042 -0.00016 -0.00098
Tl7 0.02074 -0.00794 -0.01148

Tl2 moved by -0.01500 0.00000 0.00001
O1 0.00009 0.00034 -0.00041
O2 -0.02674 0.01109 -0.01423
O3 -0.00046 -0.00063 0.00047
O4 0.00780 -0.00178 0.00317
O5 -0.00473 -0.00158 0.00062
O6 0.00505 0.00235 -0.00093
O7 -0.00201 0.00180 0.00172
O8 -0.01695 0.01036 0.00703
O9 0.00195 -0.00088 -0.00158
O10 -0.00077 0.00260 0.00009
O11 0.00009 0.00016 -0.00035
O12 -0.00204 0.00062 0.00161
O13 0.00267 0.00006 -0.00043
O14 0.00172 0.00136 -0.00099
O15 0.00085 -0.00074 0.00071
O16 -0.00133 0.00121 0.00005
O17 -0.00156 0.00073 -0.00191
O18 -0.04060 -0.04389 0.03622
Na1 0.00067 0.00021 0.00013
Na2 0.00707 0.00231 0.00177
Na3 -0.00256 0.00269 0.00762
Na4 -0.00065 -0.00210 0.00180
Na5 -0.00073 -0.00073 -0.00317
Na6 -0.00132 -0.00095 0.00088
Na7 -0.00710 -0.00585 0.00157
K1 -0.00013 -0.00046 0.00018
K2 -0.00062 -0.00090 0.00038
K3 -0.00980 0.00626 0.00041
K4 -0.00124 0.00031 -0.00016
K5 -0.01044 -0.00858 -0.00797
K6 0.00003 0.00025 0.00099
K7 0.00065 0.00073 -0.00142
Ag1 0.00014 -0.00122 -0.00041
Ag2 0.00083 0.00131 -0.00434
Ag3 -0.00018 0.00291 -0.00053
Ag4 -0.00004 -0.00012 0.00220
Ag5 -0.00191 0.01375 0.00400
Ag6 0.00372 0.00026 -0.00029
Ag7 0.00376 -0.00993 0.01058
Hg1 0.00095 -0.00011 -0.00099
Hg2 0.00820 -0.00097 -0.00760
Hg3 0.00140 -0.00237 -0.00078
Hg4 0.00105 -0.00102 -0.00025
Hg5 0.00027 -0.00272 0.00014
Hg6 0.00034 -0.00191 0.00136
Hg7 -0.00131 0.00187 -0.00123
Hg8 0.00340 -0.01082 -0.00758
Tl1 -0.00454 0.00038 0.00234
Tl2 0.11313 0.02846 -0.03966
Tl3 -0.00385 0.00174 0.00167
Tl4 0.00073 0.00133 -0.00076
Tl5 -0.00027 -0.00028 0.00025
Tl6 -0.00155 0.00023 -0.00080
Tl7 -0.02111 0.00291 0.00882

Tl2 moved by 0.00189 0.01488 -0.00001
O1 0.00016 0.00022 0.00065
O2 -0.00050 0.00608 -0.00389
O3 -0.00025 -0.00252 0.00124
O4 -0.00150 0.00329 -0.00199
O5 -0.00021 -0.00029 -0.00181
O6 -0.00174 0.00088 0.00192
O7 -0.00004 -0.00372 -0.00086
O8 -0.01032 0.04310 0.01530
O9 0.00025 0.00013 -0.00278
O10 0.00114 -0.00100 0.00507
O11 -0.00009 -0.00235 -0.00155
O12 -0.00345 -0.00575 0.00455
O13 0.00112 0.00104 -0.00203
O14 -0.00006 -0.00079 -0.00070
O15 0.00020 0.00001 -0.00005
O16 -0.00552 -0.00048 0.00308
O17 0.00027 -0.00015 0.00231
O18 0.04159 0.06134 -0.04314
Na1 0.00039 -0.00029 -0.00016
Na2 -0.00112 -0.00425 -0.00536
Na3 -0.00221 -0.00413 0.00341
Na4 0.00156 0.00206 -0.00169
Na5 -0.00112 0.00050 -0.00456
Na6 -0.00120 0.00131 -0.00007
Na7 0.00761 0.00203 -0.00002
K1 0.00045 0.00082 -0.00067
K2 0.00003 -0.00073 -0.00049
K3 -0.00464 -0.00044 -0.00027
K4 0.00075 -0.00083 0.00130
K5 0.01122 0.00573 0.00837
K6 0.00028 0.00048 0.00014
K7 0.00052 0.00205 0.00180
Ag1 -0.00150 -0.00076 -0.00240
Ag2 0.00042 0.00201 -0.00480
Ag3 -0.00017 -0.00007 0.00031
Ag4 -0.00002 0.00056 0.00204
Ag5 -0.01882 0.04986 0.01394
Ag6 0.00193 0.00084 -0.00172
Ag7 0.01129 0.04028 -0.04008
Hg1 -0.00049 0.00044 -0.00159
Hg2 0.00052 0.03669 -0.01495
Hg3 0.00238 0.00033 -0.00031
Hg4 0.00119 -0.00044 0.00022
Hg5 -0.00057 0.00107 0.00019
Hg6 0.00144 0.00297 0.00120
Hg7 -0.00229 0.00062 -0.00026
Hg8 0.00159 0.00897 0.00718
Tl1 -0.00337 0.00013 0.00259
Tl2 -0.03884 -0.23584 0.06095
Tl3 0.00091 -0.00194 0.00442
Tl4 0.00088 0.00113 0.00145
Tl5 0.00023 0.00074 -0.00051
Tl6 -0.00096 0.00016 -0.00026
Tl7 0.01068 -0.01110 -0.00470

Tl2 moved by -0.00189 -0.01488 0.00001
O1 0.00012 0.00057 -0.00077
O2 -0.00141 -0.00512 0.00224
O3 -0.00111 0.00090 -0.00007
O4 0.00292 -0.00375 0.00411
O5 -0.00288 -0.00238 -0.00091
O6 0.00321 0.00095 -0.00172
O7 -0.00060 0.00054 0.00022
O8 0.01315 -0.04673 -0.01836
O9 0.00013 -0.00222 0.00058
O10 -0.00151 0.00439 -0.00247
O11 0.00026 0.00160 -0.00008
O12 0.00103 0.00493 -0.00194
O13 0.00211 -0.00105 0.00137
O14 0.00093 0.00103 -0.00024
O15 0.00067 -0.00142 0.00137
O16 0.00541 -0.00176 -0.00183
O17 -0.00113 0.00075 -0.00229
O18 -0.04601 -0.06473 0.04795
Na1 0.00047 0.00022 -0.00008
Na2 0.00242 0.00503 0.00635
Na3 0.00280 0.00575 -0.00321
Na4 -0.00148 -0.00152 0.00208
Na5 -0.00125 -0.00067 -0.00203
Na6 -0.00056 -0.00148 0.00076
Na7 -0.00636 -0.00293 -0.00003
K1 -0.00053 -0.00113 0.00066
K2 -0.00052 -0.00053 0.00117
K3 0.00369 0.00314 0.00239
K4 -0.00041 0.00018 0.00027
K5 -0.01260 -0.00296 -0.00691
K6 0.00017 -0.00006 0.00106
K7 -0.00010 -0.00137 -0.00450
Ag1 0.00055 -0.00077 0.00151
Ag2 0.00107 0.00122 -0.00352
Ag3 0.00083 0.00258 -0.00063
Ag4 0.00016 -0.00069 0.00216
Ag5 0.01565 -0.04746 -0.01399
Ag6 0.00340 0.00038 -0.00103
Ag7 -0.00798 -0.03833 0.04322
Hg1 0.00081 -0.00028 -0.00044
Hg2 0.00120 -0.03605 0.01415
Hg3 -0.00003 -0.00526 -0.00160
Hg4 0.00111 -0.00133 -0.00020
Hg5 0.00097 -0.00531 0.00003
Hg6 -0.00108 -0.00361 -0.00006
Hg7 0.00269 -0.00079 0.00030
Hg8 -0.00266 -0.00594 -0.00718
Tl1 -0.00361 0.00124 0.00128
Tl2 0.04129 0.24031 -0.06106
Tl3 -0.00352 0.00451 0.00126
Tl4 -0.00054 0.00173 -0.00003
Tl5 0.00035 -0.00030 0.00053
Tl6 -0.00100 -0.00008 -0.00152
Tl7 -0.01070 0.00607 0.00171

Tl2 moved by 0.00200 0.00469 0.01411
O1 -0.00025 0.00085 -0.00027
O2 0.02255 -0.00917 0.02512
O3 -0.00090 -0.00076 0.00067
O4 -0.00072 0.00022 0.00392
O5 0.00040 -0.00309 -0.00534
O6 0.00123 0.00272 -0.00021
O7 0.00131 -0.00554 -0.00331
O8 -0.00750 0.02236 0.02119
O9 0.00071 -0.00077 -0.00253
O10 -0.00062 0.00104 0.00083
O11 0.00005 -0.00152 -0.00144
O12 -0.00356 -0.00203 0.00561
O13 0.00100 0.00013 -0.00285
O14 0.00035 -0.00232 0.00147
O15 0.00010 -0.00057 -0.00070
O16 -0.00091 -0.00048 0.00094
O17 -0.00033 0.00156 -0.00103
O18 -0.01763 -0.01825 0.03051
Na1 0.00010 -0.00014 0.00068
Na2 -0.00169 -0.00619 0.02038
Na3 -0.00665 0.00151 0.00863
Na4 0.00029 -0.00125 0.00046
Na5 -0.00140 0.00031 -0.00383
Na6 -0.00106 0.00128 -0.00047
Na7 0.00282 0.00136 -0.00369
K1 -0.00050 -0.00019 0.00035
K2 0.00003 -0.00054 0.00114
K3 -0.00073 -0.00138 -0.00245
K4 0.00147 -0.00082 0.00281
K5 0.01088 0.00802 0.00430
K6 0.00027 0.00010 0.00095
K7 0.00051 0.00181 0.00153
Ag1 -0.00091 0.00020 -0.00073
Ag2 0.00072 0.00181 -0.00397
Ag3 -0.00013 0.00215 -0.00004
Ag4 0.00051 0.00040 0.00144
Ag5 -0.00869 0.02336 0.00020
Ag6 0.00172 0.00152 -0.00130
Ag7 -0.00130 -0.01796 0.01888
Hg1 0.00057 -0.00041 -0.00070
Hg2 0.00681 0.00740 -0.01420
Hg3 0.00124 -0.00131 -0.00107
Hg4 0.00081 -0.00024 0.00002
Hg5 0.00020 -0.00174 0.00045
Hg6 0.00035 0.00187 0.00016
Hg7 0.00088 -0.00120 -0.00005
Hg8 -0.00137 0.01744 0.01215
Tl1 -0.00343 0.00049 0.00302
Tl2 0.01111 -0.02269 -0.12348
Tl3 -0.00212 0.00057 0.00240
Tl4 0.00094 0.00209 0.00361
Tl5 0.00032 -0.00098 -0.00005
Tl6 -0.00078 0.00005 0.00020
Tl7 -0.00706 -0.00108 -0.00029

Tl2 moved by -0.00200 -0.00469 -0.01411
O1 0.00053 -0.00006 0.00016
O2 -0.02246 0.01023 -0.02503
O3 -0.00047 -0.00086 0.00052
O4 0.00211 -0.00066 -0.00181
O5 -0.00346 0.00039 0.00256
O6 0.00022 -0.00088 0.00042
O7 -0.00195 0.00232 0.00264
O8 0.00960 -0.02396 -0.02291
O9 -0.00036 -0.00132 0.00033
O10 0.00023 0.00236 0.00171
O11 0.00012 0.00076 -0.00021
O12 0.00114 0.00115 -0.00301
O13 0.00222 -0.00014 0.00219
O14 0.00050 0.00256 -0.00242
O15 0.00076 -0.00083 0.00202
O16 0.00085 -0.00182 0.00033
O17 -0.00052 -0.00094 0.00105
O18 0.01599 0.01638 -0.02875
Na1 0.00075 0.00007 -0.00092
Na2 0.00293 0.00668 -0.01881
Na3 0.00746 0.00000 -0.00864
Na4 -0.00019 0.00180 -0.00009
Na5 -0.00097 -0.00048 -0.00277
Na6 -0.00071 -0.00143 0.00115
Na7 -0.00165 -0.00225 0.00360
K1 0.00040 -0.00014 -0.00036
K2 -0.00052 -0.00072 -0.00045
K3 -0.00023 0.00403 0.00456
K4 -0.00110 0.00016 -0.00123
K5 -0.01225 -0.00531 -0.00270
K6 0.00018 0.00033 0.00025
K7 -0.00008 -0.00114 -0.00421
Ag1 -0.00004 -0.00172 -0.00015
Ag2 0.00077 0.00144 -0.00435
Ag3 0.00081 0.00036 -0.00027
Ag4 -0.00038 -0.00053 0.00277
Ag5 0.00632 -0.02278 -0.00117
Ag6 0.00359 -0.00029 -0.00146
Ag7 0.00430 0.01894 -0.01378
Hg1 -0.00025 0.00056 -0.00133
Hg2 -0.00522 -0.00575 0.01323
Hg3 0.00111 -0.00364 -0.00086
Hg4 0.00149 -0.00153 0.00001
Hg5 0.00021 -0.00252 -0.00023
Hg6 -0.00003 -0.00259 0.00101
Hg7 -0.00041 0.00100 0.00015
Hg8 0.00037 -0.01413 -0.01198
Tl1 -0.00354 0.00089 0.00085
Tl2 -0.01321 0.02581 0.12190
Tl3 -0.00050 0.00201 0.00328
Tl4 -0.00060 0.00077 -0.00217
Tl5 0.00026 0.00142 0.00007
Tl6 -0.00117 0.00003 -0.00198
Tl7 0.00704 -0.00401 -0.00272

Tl3 moved by 0.01500 0.00000 -0.00001
O1 0.00001 0.00099 -0.00170
O2 -0.00143 0.00051 -0.00010
O3 -0.00067 -0.00122 0.00283
O4 0.00777 -0.00271 0.00028
O5 -0.00227 -0.00126 -0.00129
O6 0.00145 0.00220 -0.00055
O7 -0.00134 -0.00208 -0.00087
O8 -0.00100 -0.00043 0.00062
O9 0.01459 0.01297 -0.00340
O10 -0.00662 -0.00078 -0.00045
O11 0.00096 -0.00059 -0.00081
O12 -0.00183 -0.00058 0.00232
O13 0.00110 -0.00179 -0.00278
O14 0.00154 0.00052 0.00144
O15 0.00022 -0.00039 -0.00167
O16 0.08228 -0.01704 -0.00969
O17 -0.00075 0.00041 0.00006
O18 -0.00293 -0.00140 0.00200
Na1 0.00027 -0.00018 0.00010
Na2 0.00089 0.00024 0.00050
Na3 0.01546 0.01184 0.00090
Na4 0.00031 0.00022 0.00016
Na5 -0.00036 0.00026 -0.00411
Na6 -0.00095 -0.00005 0.00029
Na7 0.00190 -0.00445 -0.01228
K1 -0.00014 -0.00668 0.00251
K2 0.00252 -0.00143 0.00560
K3 -0.00149 0.00344 -0.00260
K4 0.00002 -0.00036 0.00111
K5 0.00661 -0.01244 0.00672
K6 -0.00017 0.00109 0.00077
K7 0.00093 0.00042 -0.00126
Ag1 0.05444 0.01604 -0.02189
Ag2 0.00070 0.00085 -0.01169
Ag3 -0.00047 0.00179 -0.00014
Ag4 -0.00017 -0.00022 0.00166
Ag5 -0.00060 -0.00021 -0.00054
Ag6 0.00310 0.00067 -0.00142
Ag7 0.01320 -0.00433 0.00204
Hg1 0.00098 -0.00021 -0.00095
Hg2 0.00104 0.00077 -0.00101
Hg3 0.00135 -0.00271 -0.00173
Hg4 0.00114 -0.00084 -0.00005
Hg5 0.00007 -0.00184 0.00040
Hg6 0.00052 -0.00038 0.00013
Hg7 0.00429 0.01195 0.00550
Hg8 -0.00030 0.00143 -0.00039
Tl1 -0.00492 0.00372 0.01142
Tl2 0.00257 0.00302 -0.00199
Tl3 -0.19945 -0.00916 0.03507
Tl4 0.00381 -0.00010 -0.00109
Tl5 -0.00050 0.00019 0.00009
Tl6 -0.00035 0.00396 -0.00011
Tl7 0.00266 -0.00365 0.00203

Tl3 moved by -0.01500 0.00000 0.00001
O1 0.00027 -0.00021 0.00160
O2 -0.00050 0.00036 -0.00152
O3 -0.00068 -0.00040 -0.00166
O4 -0.00637 0.00234 0.00151
O5 -0.00080 -0.00141 -0.00143
O6 0.00004 -0.00036 0.00075
O7 0.00071 -0.00112 0.00022
O8 0.00249 0.00058 -0.00187
O9 -0.01415 -0.01539 0.00117
O10 0.00624 0.00410 0.00304
O11 -0.00077 -0.00019 -0.00083
O12 -0.00058 -0.00025 0.00025
O13 0.00215 0.00182 0.00215
O14 -0.00069 -0.00029 -0.00238
O15 0.00064 -0.00103 0.00295
O16 -0.08975 0.01746 0.01163
O17 -0.00011 0.00019 -0.00004
O18 0.00158 -0.00014 -0.00003
Na1 0.00058 0.00011 -0.00035
Na2 0.00041 0.00047 0.00061
Na3 -0.01519 -0.01057 -0.00077
Na4 -0.00021 0.00032 0.00022
Na5 -0.00201 -0.00043 -0.00250
Na6 -0.00082 -0.00011 0.00039
Na7 -0.00070 0.00362 0.01236
K1 0.00005 0.00645 -0.00254
K2 -0.00307 0.00019 -0.00502
K3 0.00059 -0.00081 0.00473
K4 0.00034 -0.00029 0.00046
K5 -0.00777 0.01504 -0.00504
K6 0.00062 -0.00066 0.00043
K7 -0.00050 0.00027 -0.00142
Ag1 -0.05256 -0.01655 0.01957
Ag2 0.00074 0.00239 0.00336
Ag3 0.00115 0.00072 -0.00018
Ag4 0.00032 0.00009 0.00253
Ag5 -0.00156 0.00021 -0.00031
Ag6 0.00221 0.00055 -0.00134
Ag7 -0.01033 0.00480 0.00315
Hg1 -0.00066 0.00037 -0.00109
Hg2 0.00059 0.00072 0.00006
Hg3 0.00101 -0.00226 -0.00021
Hg4 0.00117 -0.00094 0.00007
Hg5 0.00032 -0.00237 -0.00016
Hg6 -0.00020 -0.00034 0.00103
Hg7 -0.00387 -0.01195 -0.00533
Hg8 -0.00084 0.00165 0.00033
Tl1 -0.00195 -0.00234 -0.00749
Tl2 -0.00249 -0.00080 0.00172
Tl3 0.20175 0.00841 -0.02851
Tl4 -0.00344 0.00291 0.00248
Tl5 0.00107 0.00024 -0.00007
Tl6 -0.00163 -0.00379 -0.00165
Tl7 -0.00282 -0.00133 -0.00504

Tl3 moved by 0.00189 0.01488 -0.00001
O1 0.00017 -0.00019 0.00113
O2 -0.00130 0.00118 -0.00087
O3 0.00020 0.00012 0.00051
O4 -0.00017 0.00918 -0.01164
O5 -0.00080 0.00008 -0.00020
O6 0.00119 0.00137 0.00003
O7 -0.00046 -0.00153 0.00039
O8 -0.00051 0.00034 0.00067
O9 0.01438 0.03791 -0.00975
O10 0.00075 -0.00030 0.00159
O11 0.00265 -0.00424 -0.00138
O12 -0.00107 -0.00082 0.00148
O13 -0.00469 0.00132 -0.00210
O14 0.00023 -0.00156 -0.00036
O15 -0.00072 -0.00206 -0.00532
O16 -0.00276 0.00759 0.00209
O17 0.00009 0.00005 0.00009
O18 0.00020 0.00065 0.00106
Na1 -0.00064 0.00058 0.00093
Na2 0.00052 0.00035 0.00057
Na3 0.01273 0.00113 0.00072
Na4 -0.00006 0.00028 0.00007
Na5 -0.00118 0.00007 -0.00385
Na6 -0.00077 -0.00008 0.00025
Na7 -0.00288 -0.00165 0.00639
K1 -0.00569 0.01223 -0.00351
K2 -0.00082 -0.00166 -0.00117
K3 0.00167 0.00285 -0.00482
K4 0.00066 -0.00014 0.00125
K5 -0.01364 0.01069 -0.00621
K6 0.00014 0.00143 0.00076
K7 0.00105 0.00083 -0.00099
Ag1 0.02193 0.00138 -0.01108
Ag2 -0.00037 0.00015 -0.00929
Ag3 0.00045 0.00123 0.00033
Ag4 0.00017 -0.00003 0.00029
Ag5 -0.00098 0.00033 -0.00036
Ag6 0.00202 0.00064 -0.00134
Ag7 -0.00196 0.00296 0.00316
Hg1 -0.00004 0.00021 -0.00119
Hg2 0.00087 0.00136 -0.00131
Hg3 0.00109 -0.00225 -0.00116
Hg4 0.00092 -0.00080 -0.00052
Hg5 -0.00010 0.00081 0.00103
Hg6 0.00023 -0.00024 0.00075
Hg7 0.00768 0.01307 0.00834
Hg8 -0.00051 0.00143 -0.00003
Tl1 0.00441 0.00386 0.02562
Tl2 -0.00008 -0.00180 -0.00002
Tl3 -0.03490 -0.11622 0.02027
Tl4 0.00100 0.00119 -0.00008
Tl5 0.00030 0.00024 -0.00046
Tl6 -0.00080 0.01799 0.00075
Tl7 0.00016 -0.00150 -0.00153

Tl3 moved by -0.00189 -0.01488 0.00001
O1 0.00012 0.00099 -0.00124
O2 -0.00063 -0.00031 -0.00072
O3 -0.00158 -0.00175 0.00069
O4 0.00170 -0.00954 0.01358
O5 -0.00228 -0.00274 -0.00250
O6 0.00030 0.00046 0.00017
O7 -0.00018 -0.00169 -0.00103
O8 0.00200 -0.00022 -0.00192
O9 -0.01558 -0.04516 0.00750
O10 -0.00111 0.00372 0.00100
O11 -0.00249 0.00354 -0.00026
O12 -0.00134 -0.00001 0.00109
O13 0.00797 -0.00133 0.00147
O14 0.00063 0.00181 -0.00058
O15 0.00160 0.00068 0.00665
O16 0.00300 -0.01004 -0.00092
O17 -0.00095 0.00055 -0.00007
O18 -0.00157 -0.00222 0.00092
Na1 0.00150 -0.00066 -0.00119
Na2 0.00078 0.00035 0.00053
Na3 -0.01228 0.00049 -0.00057
Na4 0.00016 0.00025 0.00032
Na5 -0.00118 -0.00024 -0.00274
Na6 -0.00100 -0.00008 0.00043
Na7 0.00406 0.00068 -0.00652
K1 0.00539 -0.01231 0.00343
K2 0.00035 0.00041 0.00187
K3 -0.00264 -0.00019 0.00703
K4 -0.00031 -0.00052 0.00030
K5 0.01277 -0.00802 0.00799
K6 0.00030 -0.00101 0.00043
K7 -0.00063 -0.00015 -0.00169
Ag1 -0.02266 -0.00307 0.01003
Ag2 0.00188 0.00307 0.00100
Ag3 0.00023 0.00127 -0.00064
Ag4 -0.00003 -0.00011 0.00392
Ag5 -0.00118 -0.00034 -0.00052
Ag6 0.00330 0.00057 -0.00143
Ag7 0.00493 -0.00254 0.00200
Hg1 0.00035 -0.00006 -0.00084
Hg2 0.00075 0.00013 0.00036
Hg3 0.00127 -0.00272 -0.00078
Hg4 0.00138 -0.00098 0.00055
Hg5 0.00050 -0.00509 -0.00080
Hg6 0.00010 -0.00047 0.00040
Hg7 -0.00696 -0.01287 -0.00798
Hg8 -0.00061 0.00164 -0.00005
Tl1 -0.01150 -0.00254 -0.02219
Tl2 0.00017 0.00406 -0.00027
Tl3 0.03316 0.12403 -0.01416
Tl4 -0.00068 0.00169 0.00151
Tl5 0.00027 0.00020 0.00049
Tl6 -0.00119 -0.01811 -0.00253
Tl7 -0.00033 -0.00347 -0.00153

Tl3 moved by 0.00200 0.00469 0.01411
O1 0.00005 0.00056 -0.00060
O2 0.00060 -0.00092 -0.00272
O3 -0.00123 0.00180 0.00112
O4 -0.00235 -0.01347 0.06596
O5 -0.00222 -0.00206 -0.00291
O6 0.00184 0.00475 -0.00278
O7 -0.00008 -0.00189 -0.00092
O8 0.00048 0.00060 0.00035
O9 0.00594 0.01043 0.00156
O10 0.00028 0.00262 0.00154
O11 0.00131 -0.00130 -0.00082
O12 -0.00070 0.00011 0.00108
O13 -0.00136 -0.00040 -0.00091
O14 0.00013 -0.00328 0.00010
O15 -0.00003 -0.00228 -0.00106
O16 -0.00537 0.00387 0.01110
O17 -0.00057 0.00063 -0.00036
O18 -0.00492 0.00086 0.00100
Na1 0.00001 0.00045 0.00080
Na2 0.00118 0.00023 0.00101
Na3 0.00573 0.00200 -0.00340
Na4 0.00016 -0.00068 0.00043
Na5 -0.00151 -0.00041 -0.00317
Na6 -0.00113 -0.00010 0.00043
Na7 -0.01085 0.00650 0.01201
K1 -0.00062 0.00017 -0.00225
K2 0.00297 -0.00207 0.00279
K3 -0.00367 -0.00331 0.00210
K4 0.00005 -0.00001 0.00191
K5 0.00192 -0.00483 -0.00291
K6 0.00018 0.00030 0.00118
K7 0.00083 0.00052 -0.00155
Ag1 -0.01169 -0.00639 0.00096
Ag2 -0.00074 -0.00203 0.00319
Ag3 0.00091 0.00285 0.00051
Ag4 0.00068 0.00022 0.00050
Ag5 -0.00154 0.00120 -0.00079
Ag6 0.00345 0.00240 -0.00037
Ag7 0.00183 0.00092 0.00286
Hg1 0.00037 0.00006 -0.00105
Hg2 0.00106 -0.00029 -0.00020
Hg3 0.00168 -0.00251 -0.00013
Hg4 0.00106 -0.00145 -0.00018
Hg5 0.00029 -0.00206 0.00060
Hg6 -0.00024 -0.00040 0.00102
Hg7 0.00857 0.01297 0.00211
Hg8 -0.00099 0.00310 0.00093
Tl1 0.00399 0.01104 0.01806
Tl2 0.00131 0.00175 -0.00134
Tl3 -0.00134 -0.02396 -0.12429
Tl4 -0.00034 0.00305 0.00153
Tl5 0.00031 -0.00139 0.00068
Tl6 -0.00155 0.00741 -0.00011
Tl7 0.00587 -0.00583 0.01539

Tl3 moved by -0.00200 -0.00469 -0.01411
O1 0.00023 0.00024 0.00046
O2 -0.00250 0.00179 0.00110
O3 -0.00015 -0.00343 0.00005
O4 0.00441 0.01165 -0.05796
O5 -0.00086 -0.00061 0.00019
O6 -0.00035 -0.00289 0.00297
O7 -0.00055 -0.00133 0.00028
O8 0.00099 -0.00047 -0.00156
O9 -0.00565 -0.01309 -0.00350
O10 -0.00065 0.00081 0.00104
O11 -0.00114 0.00056 -0.00082
O12 -0.00171 -0.00095 0.00150
O13 0.00459 0.00040 0.00023
O14 0.00076 0.00347 -0.00103
O15 0.00090 0.00091 0.00232
O16 0.00563 -0.00625 -0.00993
O17 -0.00030 -0.00002 0.00037
O18 0.00350 -0.00241 0.00100
Na1 0.00085 -0.00053 -0.00105
Na2 0.00013 0.00047 0.00010
Na3 -0.00506 -0.00037 0.00360
Na4 -0.00006 0.00121 -0.00005
Na5 -0.00085 0.00024 -0.00342
Na6 -0.00064 -0.00006 0.00025
Na7 0.01170 -0.00726 -0.01185
K1 0.00056 -0.00060 0.00225
K2 -0.00351 0.00086 -0.00210
K3 0.00269 0.00593 0.00001
K4 0.00030 -0.00065 -0.00034
K5 -0.00312 0.00766 0.00443
K6 0.00026 0.00012 0.00004
K7 -0.00040 0.00017 -0.00112
Ag1 0.01059 0.00490 -0.00171
Ag2 0.00240 0.00542 -0.01215
Ag3 -0.00023 -0.00031 -0.00080
Ag4 -0.00053 -0.00034 0.00369
Ag5 -0.00061 -0.00120 -0.00009
Ag6 0.00188 -0.00118 -0.00240
Ag7 0.00117 -0.00051 0.00228
Hg1 -0.00005 0.00009 -0.00098
Hg2 0.00057 0.00178 -0.00076
Hg3 0.00068 -0.00246 -0.00181
Hg4 0.00125 -0.00034 0.00019
Hg5 0.00011 -0.00221 -0.00037
Hg6 0.00056 -0.00030 0.00014
Hg7 -0.00793 -0.01287 -0.00204
Hg8 -0.00015 -0.00002 -0.00099
Tl1 -0.01117 -0.01005 -0.01449
Tl2 -0.00120 0.00051 0.00102
Tl3 -0.00195 0.02841 0.12438
Tl4 0.00069 -0.00020 -0.00010
Tl5 0.00026 0.00182 -0.00065
Tl6 -0.00041 -0.00729 -0.00165
Tl7 -0.00597 0.00080 -0.01818

Tl4 moved by 0.01500 0.00000 -0.00001
O1 0.00095 0.00008 0.00026
O2 0.00071 0.00042 -0.00141
O3 -0.00077 -0.00156 -0.00026
O4 0.00033 -0.00034 0.00032
O5 0.00982 0.01735 0.00789
O6 0.00016 0.00103 0.00060
O7 0.01663 0.00760 -0.01194
O8 0.00153 -0.00030 -0.00192
O9 -0.00388 -0.00155 -0.00321
O10 0.00144 0.00321 0.00091
O11 -0.00106 -0.00043 0.00028
O12 -0.00102 -0.00089 0.00182
O13 0.04540 -0.02354 0.00164
O14 0.00026 0.00044 -0.00044
O15 -0.00349 0.00221 0.00007
O16 0.00005 -0.00279 -0.00119
O17 -0.00063 -0.00120 -0.00009
O18 -0.00103 -0.00103 0.00061
Na1 0.00387 0.00408 -0.00075
Na2 0.00054 0.00114 0.00155
Na3 0.00213 0.00203 0.00590
Na4 0.00019 0.00041 0.00034
Na5 -0.00252 -0.00035 -0.00227
Na6 -0.00029 0.00045 -0.00077
Na7 0.00059 -0.00042 0.00007
K1 -0.00004 -0.00009 0.00021
K2 0.01053 0.01353 0.00117
K3 -0.00035 0.00138 0.00136
K4 0.00080 -0.00320 -0.00177
K5 -0.00009 0.00184 -0.00076
K6 0.00076 -0.00024 0.00054
K7 -0.00294 -0.00395 0.00217
Ag1 0.00470 -0.01892 -0.01231
Ag2 0.00319 0.00130 -0.00238
Ag3 0.00019 0.00097 0.00004
Ag4 -0.00005 -0.00010 0.00219
Ag5 -0.00089 -0.00002 -0.00024
Ag6 0.01180 -0.00140 0.00326
Ag7 0.00064 0.00013 0.00255
Hg1 -0.00150 0.00078 -0.00119
Hg2 0.00076 0.00055 -0.00031
Hg3 -0.00002 -0.00270 -0.00046
Hg4 0.00114 -0.00076 -0.00016
Hg5 0.00083 -0.00262 -0.00045
Hg6 0.00005 -0.00036 0.00031
Hg7 0.00007 -0.00021 -0.00028
Hg8 -0.00686 -0.00565 -0.00695
Tl1 0.01730 0.00014 -0.00092
Tl2 -0.00052 0.00191 0.00049
Tl3 0.00230 0.00171 0.00165
Tl4 -0.11330 0.01333 0.01459
Tl5 0.00046 0.00005 0.00011
Tl6 0.00083 -0.00144 0.00086
Tl7 0.00028 -0.00199 -0.00133

Tl4 moved by -0.01500 0.00000 0.00001
O1 -0.00066 0.00071 -0.00037
O2 -0.00264 0.00041 -0.00020
O3 -0.00061 -0.00006 0.00144
O4 0.00111 -0.00012 0.00182
O5 -0.01277 -0.02037 -0.01082
O6 0.00133 0.00083 -0.00041
O7 -0.01721 -0.01065 0.01090
O8 -0.00005 0.00042 0.00068
O9 0.00424 -0.00055 0.00099
O10 -0.00181 0.00017 0.00170
O11 0.00122 -0.00028 -0.00192
O12 -0.00140 0.00006 0.00074
O13 -0.03766 0.02143 -0.00174
O14 0.00062 -0.00018 -0.00051
O15 0.00437 -0.00361 0.00122
O16 -0.00008 0.00049 0.00239
O17 -0.00023 0.00180 0.00011
O18 -0.00037 -0.00052 0.00138
Na1 -0.00302 -0.00423 0.00049
Na2 0.00077 -0.00044 -0.00045
Na3 -0.00145 -0.00044 -0.00564
Na4 -0.00008 0.00012 0.00005
Na5 0.00016 0.00012 -0.00431
Na6 -0.00149 -0.00061 0.00144
Na7 0.00056 -0.00047 -0.00013
K1 -0.00005 -0.00024 -0.00021
K2 -0.01076 -0.01440 -0.00050
K3 -0.00060 0.00128 0.00077
K4 -0.00044 0.00251 0.00330
K5 -0.00108 0.00100 0.00237
K6 -0.00031 0.00066 0.00066
K7 0.00332 0.00463 -0.00483
Ag1 -0.00553 0.01762 0.01155
Ag2 -0.00179 0.00202 -0.00598
Ag3 0.00048 0.00155 -0.00036
Ag4 0.00019 -0.00004 0.00202
Ag5 -0.00125 0.00000 -0.00063
Ag6 -0.00650 0.00260 -0.00608
Ag7 0.00226 0.00030 0.00260
Hg1 0.00180 -0.00062 -0.00085
Hg2 0.00086 0.00094 -0.00065
Hg3 0.00240 -0.00227 -0.00148
Hg4 0.00117 -0.00102 0.00018
Hg5 -0.00041 -0.00164 0.00067
Hg6 0.00027 -0.00035 0.00085
Hg7 0.00037 0.00004 0.00034
Hg8 0.00564 0.00881 0.00702
Tl1 -0.02414 0.00117 0.00481
Tl2 0.00061 0.00034 -0.00077
Tl3 -0.00495 0.00093 0.00404
Tl4 0.10866 -0.00869 -0.01335
Tl5 0.00011 0.00038 -0.00009
Tl6 -0.00277 0.00151 -0.00263
Tl7 -0.00040 -0.00302 -0.00161

Tl4 moved by 0.00189 0.01488 -0.00001
O1 0.00076 -0.00061 0.00006
O2 0.00001 0.00177 -0.00264
O3 -0.00019 -0.00081 0.00111
O4 0.00060 -0.00037 0.00009
O5 0.01750 0.06768 0.03941
O6 0.00070 0.00012 -0.00004
O7 0.01074 0.01839 -0.01346
O8 0.00042 0.00034 -0.00056
O9 0.00096 -0.00075 -0.00050
O10 0.00116 0.00410 0.00164
O11 -0.00129 -0.00083 0.00086
O12 -0.00079 -0.00130 0.00230
O13 -0.01723 0.01832 -0.00058
O14 -0.00001 0.00061 -0.00038
O15 -0.00077 0.00009 0.00115
O16 -0.00053 -0.00126 -0.00042
O17 -0.00042 -0.00198 0.00002
O18 -0.00060 -0.00099 0.00005
Na1 0.00491 0.00429 -0.00125
Na2 0.00066 0.00226 0.00269
Na3 0.00203 -0.00047 0.00119
Na4 0.00012 0.00062 0.00033
Na5 -0.00239 0.00612 -0.00508
Na6 -0.00017 0.00044 -0.00078
Na7 0.00064 -0.00050 0.00019
K1 -0.00004 0.00032 0.00003
K2 0.01293 0.00853 0.00116
K3 -0.00040 0.00138 0.00112
K4 -0.00212 0.00125 0.00206
K5 -0.00072 0.00098 0.00081
K6 0.00032 0.00085 0.00054
K7 -0.00317 0.00697 -0.00947
Ag1 -0.01703 0.02590 0.01955
Ag2 -0.00169 0.00195 -0.00559
Ag3 0.00007 0.00077 0.00012
Ag4 0.00011 -0.00011 0.00216
Ag5 -0.00106 0.00009 -0.00018
Ag6 0.01074 -0.00349 0.00324
Ag7 0.00156 0.00056 0.00287
Hg1 -0.00091 0.00094 -0.00140
Hg2 0.00086 0.00090 -0.00070
Hg3 -0.00074 -0.00213 -0.00296
Hg4 0.00121 -0.00081 -0.00030
Hg5 0.00096 -0.00026 -0.00008
Hg6 -0.00004 -0.00053 0.00050
Hg7 0.00031 -0.00030 0.00014
Hg8 -0.00849 -0.01277 0.00629
Tl1 -0.00455 0.00143 0.00230
Tl2 0.00007 0.00089 0.00072
Tl3 -0.00236 0.00127 0.00463
Tl4 -0.00215 -0.14899 -0.05089
Tl5 0.00018 0.00075 0.00016
Tl6 -0.00054 0.00001 -0.00137
Tl7 -0.00013 -0.00160 -0.00085

Tl4 moved by -0.00189 -0.01488 0.00001
O1 -0.00048 0.00140 -0.00018
O2 -0.00192 -0.00090 0.00105
O3 -0.00116 -0.00080 0.00006
O4 0.00084 -0.00007 0.00204
O5 -0.02238 -0.07361 -0.04570
O6 0.00080 0.00172 0.00023
O7 -0.01109 -0.02129 0.01193
O8 0.00106 -0.00023 -0.00062
O9 -0.00058 -0.00133 -0.00168
O10 -0.00148 -0.00069 0.00094
O11 0.00147 0.00006 -0.00252
O12 -0.00163 0.00046 0.00028
O13 0.02090 -0.01813 -0.00014
O14 0.00088 -0.00037 -0.00056
O15 0.00168 -0.00154 0.00017
O16 0.00055 -0.00101 0.00162
O17 -0.00044 0.00258 0.00000
O18 -0.00078 -0.00056 0.00194
Na1 -0.00416 -0.00443 0.00101
Na2 0.00064 -0.00159 -0.00162
Na3 -0.00146 0.00203 -0.00109
Na4 -0.00003 -0.00008 0.00005
Na5 0.00000 -0.00614 -0.00160
Na6 -0.00159 -0.00060 0.00145
Na7 0.00052 -0.00040 -0.00026
K1 -0.00006 -0.00064 -0.00003
K2 -0.01307 -0.00966 -0.00048
K3 -0.00055 0.00128 0.00099
K4 0.00251 -0.00191 -0.00049
K5 -0.00043 0.00186 0.00075
K6 0.00012 -0.00042 0.00066
K7 0.00370 -0.00640 0.00698
Ag1 0.01523 -0.02641 -0.01937
Ag2 0.00313 0.00128 -0.00275
Ag3 0.00060 0.00175 -0.00043
Ag4 0.00003 -0.00001 0.00204
Ag5 -0.00108 -0.00011 -0.00068
Ag6 -0.00545 0.00474 -0.00600
Ag7 0.00135 -0.00012 0.00230
Hg1 0.00123 -0.00078 -0.00063
Hg2 0.00078 0.00061 -0.00028
Hg3 0.00309 -0.00285 0.00101
Hg4 0.00110 -0.00096 0.00032
Hg5 -0.00056 -0.00396 0.00032
Hg6 0.00037 -0.00018 0.00066
Hg7 0.00012 0.00013 -0.00006
Hg8 0.00734 0.01590 -0.00622
Tl1 -0.00257 -0.00005 0.00159
Tl2 0.00001 0.00132 -0.00102
Tl3 -0.00029 0.00129 0.00103
Tl4 0.00419 0.15347 0.05563
Tl5 0.00039 -0.00032 -0.00014
Tl6 -0.00142 0.00010 -0.00043
Tl7 0.00001 -0.00341 -0.00209

Tl4 moved by 0.00200 0.00469 0.01411
O1 0.00056 -0.00014 0.00054
O2 -0.00145 -0.00168 -0.00533
O3 -0.00017 -0.00272 0.00318
O4 0.00050 0.00016 -0.00233
O5 0.01773 0.06679 0.05164
O6 0.00082 0.00034 0.00010
O7 -0.01198 -0.01044 0.03296
O8 0.00077 0.00020 -0.00301
O9 0.00034 -0.00025 -0.00138
O10 -0.00094 -0.00057 0.00029
O11 0.00062 -0.00024 -0.00075
O12 -0.00135 0.00062 -0.00037
O13 -0.00396 0.00330 0.00875
O14 0.00132 0.00155 -0.00288
O15 -0.00158 0.00127 0.00080
O16 0.00046 -0.00204 -0.00079
O17 -0.00037 -0.00223 0.00076
O18 -0.00104 -0.00093 -0.00013
Na1 0.00278 0.00154 -0.00252
Na2 0.00109 0.00273 0.00243
Na3 0.00492 0.00038 0.00491
Na4 0.00032 0.00053 0.00024
Na5 -0.00016 -0.00065 -0.00577
Na6 -0.00194 -0.00152 0.00145
Na7 0.00000 -0.00028 0.00153
K1 0.00018 0.00022 0.00010
K2 0.00484 0.00388 -0.00376
K3 -0.00072 0.00156 0.00165
K4 -0.00224 0.00128 0.00021
K5 -0.00151 0.00081 0.00332
K6 0.00031 0.00069 0.00031
K7 0.00093 -0.00521 -0.00050
Ag1 -0.01574 0.02928 0.02105
Ag2 -0.00266 0.00459 -0.00646
Ag3 0.00050 0.00136 0.00011
Ag4 -0.00020 -0.00050 0.00258
Ag5 -0.00078 -0.00025 0.00034
Ag6 0.01486 -0.00259 0.00545
Ag7 0.00149 0.00061 0.00394
Hg1 -0.00101 0.00090 -0.00167
Hg2 0.00026 0.00021 0.00038
Hg3 0.00332 -0.00432 -0.00044
Hg4 0.00112 -0.00058 0.00033
Hg5 -0.00051 -0.00041 0.00014
Hg6 0.00037 -0.00045 0.00066
Hg7 -0.00011 0.00103 0.00076
Hg8 -0.01299 0.00798 0.03619
Tl1 0.00266 -0.00003 0.00156
Tl2 0.00140 0.00165 0.00271
Tl3 -0.00300 0.00078 0.00451
Tl4 0.00304 -0.09616 -0.15707
Tl5 -0.00013 0.00056 -0.00045
Tl6 -0.00106 -0.00085 -0.00038
Tl7 0.00012 -0.00176 0.00010

Tl4 moved by -0.00200 -0.00469 -0.01411
O1 -0.00027 0.00093 -0.00066
O2 -0.00046 0.00253 0.00376
O3 -0.00121 0.00113 -0.00205
O4 0.00094 -0.00061 0.00445
O5 -0.02307 -0.07437 -0.05754
O6 0.00068 0.00153 0.00008
O7 0.01203 0.00830 -0.03495
O8 0.00070 -0.00006 0.00176
O9 0.00005 -0.00184 -0.00080
O10 0.00056 0.00392 0.00230
O11 -0.00045 -0.00050 -0.00088
O12 -0.00106 -0.00145 0.00293
O13 0.00685 -0.00313 -0.00938
O14 -0.00045 -0.00132 0.00195
O15 0.00247 -0.00271 0.00052
O16 -0.00047 -0.00024 0.00201
O17 -0.00050 0.00284 -0.00074
O18 -0.00034 -0.00061 0.00211
Na1 -0.00193 -0.00160 0.00229
Na2 0.00020 -0.00207 -0.00135
Na3 -0.00416 0.00118 -0.00470
Na4 -0.00022 0.00000 0.00015
Na5 -0.00220 0.00043 -0.00081
Na6 0.00018 0.00138 -0.00078
Na7 0.00117 -0.00062 -0.00162
K1 -0.00027 -0.00054 -0.00011
K2 -0.00534 -0.00517 0.00437
K3 -0.00023 0.00110 0.00047
K4 0.00261 -0.00194 0.00137
K5 0.00030 0.00201 -0.00168
K6 0.00013 -0.00027 0.00089
K7 -0.00049 0.00586 -0.00221
Ag1 0.01405 -0.02956 -0.02143
Ag2 0.00422 -0.00140 -0.00185
Ag3 0.00018 0.00116 -0.00043
Ag4 0.00034 0.00038 0.00163
Ag5 -0.00137 0.00023 -0.00121
Ag6 -0.00973 0.00383 -0.00830
Ag7 0.00143 -0.00016 0.00123
Hg1 0.00133 -0.00074 -0.00036
Hg2 0.00135 0.00127 -0.00134
Hg3 -0.00098 -0.00063 -0.00149
Hg4 0.00119 -0.00119 -0.00031
Hg5 0.00092 -0.00382 0.00009
Hg6 -0.00005 -0.00025 0.00050
Hg7 0.00052 -0.00120 -0.00068
Hg8 0.01223 -0.00495 -0.03712
Tl1 -0.00970 0.00142 0.00232
Tl2 -0.00132 0.00058 -0.00299
Tl3 0.00032 0.00179 0.00114
Tl4 -0.00026 0.10165 0.16342
Tl5 0.00071 -0.00013 0.00048
Tl6 -0.00090 0.00094 -0.00142
Tl7 -0.00024 -0.00326 -0.00303

Tl5 moved by 0.01500 0.00000 -0.00001
O1 -0.00031 0.00183 0.00042
O2 -0.00108 0.00111 -0.00106
O3 0.02502 0.00422 0.01496
O4 0.00120 -0.00073 0.00170
O5 -0.00191 -0.00073 -0.00143
O6 0.02396 0.02754 -0.00029
O7 -0.00169 -0.00189 -0.00039
O8 0.00062 0.00051 -0.00050
O9 0.00033 -0.00048 -0.00143
O10 -0.00169 0.00061 0.00243
O11 -0.00006 -0.00016 -0.00074
O12 -0.00336 -0.00065 0.00156
O13 0.00159 0.00021 -0.00040
O14 -0.00021 -0.00099 -0.00140
O15 0.00072 -0.00066 0.00002
O16 0.00037 -0.00191 0.00101
O17 -0.00606 0.00048 -0.00077
O18 -0.00187 -0.00091 0.00130
Na1 0.00094 -0.00044 -0.00015
Na2 0.00141 -0.00045 0.00114
Na3 0.00029 0.00081 0.00008
Na4 0.01419 0.00557 -0.00141
Na5 0.00142 0.00058 -0.00285
Na6 0.00939 0.00877 0.00313
Na7 0.00054 -0.00012 -0.00008
K1 -0.00046 0.00038 -0.00060
K2 0.00056 0.00150 -0.00154
K3 -0.00251 -0.00142 0.00360
K4 -0.00116 -0.00208 0.00093
K5 -0.00038 0.00123 0.00045
K6 0.00276 0.00621 0.01073
K7 0.00024 -0.00025 -0.00170
Ag1 -0.00006 -0.00028 -0.00027
Ag2 0.00031 -0.00301 -0.00029
Ag3 -0.00018 0.00161 -0.00001
Ag4 -0.00017 0.00035 0.00299
Ag5 -0.00127 0.00002 -0.00082
Ag6 0.00286 0.00062 -0.00103
Ag7 0.00156 0.00053 0.00243
Hg1 0.01462 -0.00397 -0.00419
Hg2 0.00116 0.00020 -0.00035
Hg3 0.00869 -0.01194 -0.00764
Hg4 0.00249 -0.00166 -0.00194
Hg5 0.00041 -0.00225 -0.00049
Hg6 0.00076 -0.00072 0.00041
Hg7 0.00016 0.00001 0.00025
Hg8 -0.00014 0.00136 -0.00008
Tl1 -0.00383 0.00024 0.00197
Tl2 0.00060 0.00099 -0.00014
Tl3 -0.00211 0.00141 0.00293
Tl4 0.00035 0.00130 0.00029
Tl5 -0.09187 -0.03356 -0.01735
Tl6 -0.00053 -0.00044 -0.00062
Tl7 0.00337 0.00153 -0.00279

Tl5 moved by -0.01500 0.00000 0.00001
O1 0.00057 -0.00109 -0.00053
O2 -0.00085 -0.00023 -0.00053
O3 -0.02465 -0.00648 -0.01265
O4 0.00023 0.00029 0.00042
O5 -0.00117 -0.00196 -0.00131
O6 -0.02224 -0.02455 0.00034
O7 0.00108 -0.00129 -0.00028
O8 0.00085 -0.00041 -0.00071
O9 0.00003 -0.00162 -0.00078
O10 0.00133 0.00277 0.00017
O11 0.00023 -0.00060 -0.00093
O12 0.00096 -0.00017 0.00106
O13 0.00164 -0.00022 -0.00027
O14 0.00109 0.00126 0.00050
O15 0.00015 -0.00076 0.00129
O16 -0.00037 -0.00037 0.00020
O17 0.00516 0.00011 0.00076
O18 0.00051 -0.00066 0.00069
Na1 -0.00008 0.00038 -0.00009
Na2 -0.00011 0.00117 -0.00004
Na3 0.00033 0.00078 0.00007
Na4 -0.01374 -0.00487 0.00173
Na5 -0.00377 -0.00078 -0.00372
Na6 -0.01146 -0.00926 -0.00256
Na7 0.00062 -0.00078 0.00000
K1 0.00037 -0.00072 0.00060
K2 -0.00106 -0.00278 0.00227
K3 0.00161 0.00405 -0.00143
K4 0.00153 0.00141 0.00063
K5 -0.00078 0.00161 0.00112
K6 -0.00233 -0.00570 -0.00940
K7 0.00018 0.00094 -0.00098
Ag1 -0.00090 -0.00124 -0.00063
Ag2 0.00119 0.00620 -0.00799
Ag3 0.00085 0.00090 -0.00029
Ag4 0.00032 -0.00047 0.00121
Ag5 -0.00088 -0.00004 -0.00005
Ag6 0.00246 0.00060 -0.00173
Ag7 0.00135 -0.00009 0.00274
Hg1 -0.01443 0.00421 0.00229
Hg2 0.00046 0.00133 -0.00066
Hg3 -0.00619 0.00675 0.00560
Hg4 -0.00016 -0.00014 0.00193
Hg5 -0.00001 -0.00198 0.00073
Hg6 -0.00045 0.00002 0.00073
Hg7 0.00028 -0.00019 -0.00017
Hg8 -0.00099 0.00170 0.00001
Tl1 -0.00315 0.00113 0.00190
Tl2 -0.00051 0.00125 -0.00015
Tl3 -0.00053 0.00118 0.00273
Tl4 -0.00001 0.00156 0.00115
Tl5 0.09039 0.03387 0.01625
Tl6 -0.00141 0.00053 -0.00115
Tl7 -0.00353 -0.00656 -0.00011

Tl5 moved by 0.00189 0.01488 -0.00001
O1 0.00268 0.01002 0.00791
O2 0.00045 -0.00180 -0.00040
O3 0.00252 0.00076 -0.00067
O4 0.00113 -0.00239 0.00505
O5 -0.00129 -0.00226 -0.00160
O6 0.02548 0.04833 0.00209
O7 -0.00052 -0.00294 -0.00026
O8 0.00117 0.00121 -0.00058
O9 0.00008 -0.00109 -0.00033
O10 0.00034 0.00230 0.00075
O11 0.00014 -0.00038 -0.00207
O12 -0.00282 -0.00006 0.00075
O13 0.00181 -0.00096 -0.00073
O14 0.00043 -0.00158 -0.00090
O15 -0.00010 -0.00257 -0.00152
O16 0.00014 -0.00126 0.00099
O17 -0.00123 0.00059 -0.00059
O18 -0.00483 -0.00151 0.00326
Na1 0.00071 0.00045 0.00035
Na2 0.00068 0.00068 0.00057
Na3 0.00013 0.00084 -0.00024
Na4 0.00794 -0.00221 -0.00025
Na5 -0.00152 -0.00071 -0.00363
Na6 0.00985 0.00780 0.00310
Na7 0.00046 0.00026 -0.00021
K1 -0.00014 -0.00051 0.00055
K2 0.00132 0.00021 -0.00216
K3 -0.00391 0.00477 -0.00772
K4 -0.00178 0.00650 0.00450
K5 -0.00010 0.00110 -0.00019
K6 0.00640 -0.00030 0.00947
K7 0.00009 0.00042 -0.00101
Ag1 -0.00064 -0.00095 -0.00059
Ag2 0.00067 0.00493 -0.00723
Ag3 0.00047 0.00341 -0.00052
Ag4 0.00018 0.00061 0.00340
Ag5 -0.00078 0.00063 -0.00043
Ag6 0.00294 0.00133 -0.00094
Ag7 0.00154 0.00043 0.00255
Hg1 -0.00442 0.00078 -0.00012
Hg2 0.00173 -0.00102 0.00021
Hg3 -0.00567 0.00326 0.00306
Hg4 0.00112 -0.00151 0.00109
Hg5 0.00018 -0.00174 0.00070
Hg6 0.00039 -0.00047 0.00080
Hg7 0.00025 0.00025 0.00019
Hg8 -0.00070 0.00313 0.00065
Tl1 -0.00309 0.00167 0.00174
Tl2 0.00060 0.00156 -0.00164
Tl3 -0.00145 0.00134 0.00114
Tl4 0.00003 0.00197 0.00087
Tl5 -0.04592 -0.09485 -0.01239
Tl6 -0.00080 -0.00044 0.00008
Tl7 0.00771 0.01198 -0.00691

Tl5 moved by -0.00189 -0.01488 0.00001
O1 -0.00244 -0.00915 -0.00785
O2 -0.00235 0.00265 -0.00118
O3 -0.00383 -0.00242 0.00181
O4 0.00031 0.00191 -0.00289
O5 -0.00180 -0.00041 -0.00114
O6 -0.02141 -0.04179 -0.00251
O7 -0.00011 -0.00028 -0.00041
O8 0.00031 -0.00107 -0.00064
O9 0.00028 -0.00101 -0.00187
O10 -0.00072 0.00106 0.00189
O11 0.00002 -0.00038 0.00045
O12 0.00037 -0.00079 0.00180
O13 0.00144 0.00094 0.00005
O14 0.00045 0.00183 -0.00003
O15 0.00096 0.00116 0.00279
O16 -0.00014 -0.00103 0.00024
O17 0.00027 0.00002 0.00059
O18 0.00342 -0.00005 -0.00126
Na1 0.00015 -0.00052 -0.00060
Na2 0.00063 0.00001 0.00054
Na3 0.00049 0.00074 0.00038
Na4 -0.00775 0.00268 0.00064
Na5 -0.00083 0.00054 -0.00296
Na6 -0.01189 -0.00804 -0.00247
Na7 0.00070 -0.00115 0.00013
K1 0.00004 0.00018 -0.00057
K2 -0.00181 -0.00145 0.00286
K3 0.00290 -0.00202 0.00962
K4 0.00208 -0.00701 -0.00284
K5 -0.00105 0.00174 0.00175
K6 -0.00592 0.00064 -0.00818
K7 0.00033 0.00026 -0.00167
Ag1 -0.00031 -0.00057 -0.00031
Ag2 0.00083 -0.00168 -0.00108
Ag3 0.00020 -0.00091 0.00021
Ag4 -0.00004 -0.00073 0.00080
Ag5 -0.00137 -0.00065 -0.00044
Ag6 0.00240 -0.00010 -0.00181
Ag7 0.00138 0.00001 0.00260
Hg1 0.00485 -0.00066 -0.00191
Hg2 -0.00008 0.00250 -0.00116
Hg3 0.00811 -0.00821 -0.00499
Hg4 0.00115 -0.00025 -0.00106
Hg5 0.00023 -0.00251 -0.00049
Hg6 -0.00008 -0.00023 0.00037
Hg7 0.00019 -0.00042 -0.00012
Hg8 -0.00043 -0.00005 -0.00070
Tl1 -0.00388 -0.00028 0.00214
Tl2 -0.00051 0.00067 0.00134
Tl3 -0.00119 0.00127 0.00450
Tl4 0.00031 0.00089 0.00058
Tl5 0.04403 0.09042 0.01297
Tl6 -0.00115 0.00052 -0.00186
Tl7 -0.00776 -0.01681 0.00393

Tl5 moved by 0.00200 0.00469 0.01411
O1 0.00752 0.01039 0.02599
O2 -0.00095 0.00045 -0.00008
O3 0.01309 0.00308 0.01593
O4 0.00102 -0.00020 0.00094
O5 -0.00117 -0.00251 -0.00071
O6 0.01145 0.01991 0.00796
O7 -0.00093 -0.00197 0.00072
O8 0.00049 0.00027 -0.00108
O9 0.00019 -0.00111 -0.00167
O10 0.00138 0.00277 -0.00120
O11 0.00055 -0.00078 -0.00336
O12 -0.00268 -0.00020 0.00237
O13 0.00145 -0.00039 -0.00053
O14 0.00081 0.00025 -0.00144
O15 0.00009 -0.00295 -0.00133
O16 0.00002 -0.00046 -0.00007
O17 0.00352 -0.00085 0.00067
O18 -0.00112 -0.00063 0.00177
Na1 0.00035 0.00097 0.00035
Na2 0.00046 0.00114 -0.00055
Na3 0.00033 0.00068 0.00043
Na4 0.00124 -0.00015 -0.00363
Na5 -0.00086 -0.00136 -0.00385
Na6 0.00649 0.00555 0.00121
Na7 0.00066 -0.00031 0.00012
K1 -0.00022 -0.00085 0.00310
K2 -0.00118 -0.00284 0.00015
K3 0.00045 -0.00548 0.00630
K4 -0.00043 0.00431 0.00068
K5 -0.00061 0.00102 0.00108
K6 0.01233 0.00830 0.01363
K7 0.00008 0.00093 -0.00038
Ag1 -0.00072 -0.00116 -0.00040
Ag2 0.00109 -0.00069 -0.00229
Ag3 0.00025 0.00178 -0.00017
Ag4 0.00038 -0.00045 0.00293
Ag5 -0.00124 0.00004 -0.00021
Ag6 0.00254 0.00100 -0.00182
Ag7 0.00155 0.00041 0.00336
Hg1 -0.01581 0.00338 -0.00156
Hg2 0.00116 0.00010 -0.00028
Hg3 -0.00013 -0.00270 -0.00490
Hg4 -0.00053 -0.00095 0.00291
Hg5 -0.00013 -0.00086 0.00223
Hg6 0.00036 -0.00053 0.00026
Hg7 0.00008 0.00014 0.00035
Hg8 -0.00032 0.00204 -0.00021
Tl1 -0.00324 0.00123 0.00190
Tl2 0.00004 0.00078 -0.00049
Tl3 -0.00135 0.00086 0.00312
Tl4 0.00023 0.00172 0.00021
Tl5 -0.03820 -0.04260 -0.06859
Tl6 -0.00100 -0.00024 0.00098
Tl7 0.00116 -0.00023 -0.00083

Tl5 moved by -0.00200 -0.00469 -0.01411
O1 -0.00773 -0.00892 -0.02413
O2 -0.00098 0.00044 -0.00152
O3 -0.01396 -0.00500 -0.01457
O4 0.00041 -0.00024 0.00117
O5 -0.00191 -0.00018 -0.00203
O6 -0.00991 -0.01785 -0.00803
O7 0.00030 -0.00124 -0.00139
O8 0.00099 -0.00016 -0.00013
O9 0.00017 -0.00101 -0.00052
O10 -0.00173 0.00063 0.00381
O11 -0.00039 0.00002 0.00175
O12 0.00029 -0.00063 0.00019
O13 0.00179 0.00037 -0.00014
O14 0.00004 0.00001 0.00052
O15 0.00078 0.00149 0.00265
O16 -0.00002 -0.00181 0.00129
O17 -0.00438 0.00145 -0.00065
O18 -0.00022 -0.00092 0.00020
Na1 0.00051 -0.00102 -0.00059
Na2 0.00084 -0.00043 0.00165
Na3 0.00030 0.00090 -0.00029
Na4 -0.00125 0.00065 0.00400
Na5 -0.00151 0.00117 -0.00275
Na6 -0.00839 -0.00579 -0.00048
Na7 0.00050 -0.00060 -0.00019
K1 0.00012 0.00051 -0.00306
K2 0.00068 0.00155 0.00055
K3 -0.00140 0.00826 -0.00421
K4 0.00077 -0.00492 0.00086
K5 -0.00055 0.00183 0.00050
K6 -0.01154 -0.00767 -0.01212
K7 0.00035 -0.00023 -0.00229
Ag1 -0.00025 -0.00037 -0.00050
Ag2 0.00040 0.00394 -0.00604
Ag3 0.00043 0.00070 -0.00014
Ag4 -0.00025 0.00032 0.00123
Ag5 -0.00091 -0.00006 -0.00065
Ag6 0.00278 0.00022 -0.00093
Ag7 0.00136 0.00003 0.00180
Hg1 0.01592 -0.00315 -0.00046
Hg2 0.00047 0.00142 -0.00068
Hg3 0.00246 -0.00220 0.00302
Hg4 0.00288 -0.00083 -0.00294
Hg5 0.00053 -0.00339 -0.00201
Hg6 -0.00005 -0.00017 0.00091
Hg7 0.00036 -0.00032 -0.00029
Hg8 -0.00081 0.00103 0.00015
Tl1 -0.00373 0.00017 0.00197
Tl2 0.00003 0.00145 0.00021
Tl3 -0.00128 0.00174 0.00254
Tl4 0.00011 0.00114 0.00124
Tl5 0.03885 0.04222 0.06635
Tl6 -0.00096 0.00034 -0.00278
Tl7 -0.00134 -0.00486 -0.00205

Tl6 moved by 0.01500 0.00000 -0.00001
O1 -0.00105 0.00008 -0.00083
O2 -0.00097 -0.00005 -0.00079
O3 -0.00048 -0.00023 0.00057
O4 0.00118 -0.00043 0.00105
O5 -0.00178 -0.00236 0.00007
O6 0.00076 0.00055 -0.00004
O7 -0.00052 -0.00123 0.00060
O8 -0.00123 0.00088 0.00018
O9 0.00985 0.01140 -0.00126
O10 -0.00074 0.00777 0.00146
O11 0.01414 0.01376 -0.00824
O12 -0.00018 -0.00054 0.00238
O13 -0.00076 0.00251 -0.00232
O14 -0.00178 -0.00008 -0.00071
O15 0.00999 0.00024 -0.00432
O16 -0.00002 -0.00159 0.00045
O17 -0.00072 0.00094 0.00232
O18 -0.00113 -0.00089 0.00096
Na1 0.00404 0.00090 -0.01017
Na2 0.00073 0.00062 0.00009
Na3 0.00190 -0.00325 -0.00010
Na4 -0.00011 0.00000 -0.00023
Na5 -0.00139 -0.00053 -0.00392
Na6 -0.00089 -0.00003 0.00030
Na7 0.00048 -0.00054 0.00000
K1 0.00149 0.00183 0.00023
K2 0.00015 -0.00110 0.00019
K3 -0.00139 0.00038 -0.00012
K4 0.00114 -0.00007 0.00205
K5 0.00436 0.00781 0.00575
K6 -0.00176 0.00032 0.00022
K7 0.01187 0.00081 -0.00080
Ag1 -0.00129 -0.00165 -0.00017
Ag2 0.00051 0.00151 -0.00419
Ag3 0.00043 0.00180 -0.00062
Ag4 0.01050 0.01152 -0.01375
Ag5 -0.00125 0.00033 -0.00063
Ag6 0.00240 0.00098 -0.00157
Ag7 0.00190 -0.00027 0.00385
Hg1 0.00197 -0.00024 -0.00135
Hg2 0.00114 0.00067 -0.00073
Hg3 0.00152 -0.00277 -0.00134
Hg4 0.00445 -0.00272 0.01032
Hg5 0.00444 -0.02059 -0.00295
Hg6 0.00057 -0.00002 0.00001
Hg7 0.00088 -0.00065 0.00004
Hg8 -0.00042 0.00159 -0.00034
Tl1 -0.00734 -0.00353 0.00352
Tl2 0.00061 0.00107 0.00000
Tl3 -0.00070 0.00135 0.00208
Tl4 0.00197 0.00165 0.00030
Tl5 0.00073 0.00034 -0.00011
Tl6 -0.06810 -0.02588 0.02376
Tl7 -0.00005 -0.00231 -0.00116

Tl6 moved by -0.01500 0.00000 0.00001
O1 0.00131 0.00071 0.00070
O2 -0.00096 0.00092 -0.00082
O3 -0.00087 -0.00138 0.00059
O4 0.00028 -0.00001 0.00112
O5 -0.00130 -0.00034 -0.00279
O6 0.00074 0.00129 0.00021
O7 -0.00012 -0.00198 -0.00126
O8 0.00270 -0.00077 -0.00142
O9 -0.00961 -0.01377 -0.00090
O10 0.00035 -0.00434 0.00115
O11 -0.01174 -0.01451 0.00625
O12 -0.00222 -0.00029 0.00020
O13 0.00394 -0.00255 0.00168
O14 0.00263 0.00023 -0.00017
O15 -0.00922 -0.00170 0.00623
O16 -0.00001 -0.00066 0.00077
O17 -0.00015 -0.00032 -0.00227
O18 -0.00023 -0.00066 0.00102
Na1 -0.00316 -0.00095 0.00976
Na2 0.00058 0.00009 0.00102
Na3 -0.00125 0.00487 0.00024
Na4 0.00020 0.00054 0.00062
Na5 -0.00098 0.00035 -0.00268
Na6 -0.00087 -0.00013 0.00038
Na7 0.00068 -0.00036 -0.00007
K1 -0.00158 -0.00219 -0.00025
K2 -0.00063 -0.00016 0.00050
K3 0.00046 0.00228 0.00220
K4 -0.00077 -0.00058 -0.00047
K5 -0.00546 -0.00483 -0.00409
K6 0.00218 0.00015 0.00100
K7 -0.01168 -0.00007 -0.00192
Ag1 0.00031 0.00012 -0.00071
Ag2 0.00097 0.00171 -0.00414
Ag3 0.00024 0.00071 0.00030
Ag4 -0.01032 -0.01176 0.01816
Ag5 -0.00089 -0.00035 -0.00024
Ag6 0.00291 0.00024 -0.00118
Ag7 0.00102 0.00070 0.00133
Hg1 -0.00163 0.00040 -0.00069
Hg2 0.00048 0.00082 -0.00022
Hg3 0.00083 -0.00218 -0.00061
Hg4 -0.00218 0.00088 -0.01015
Hg5 -0.00387 0.01602 0.00312
Hg6 -0.00025 -0.00068 0.00115
Hg7 -0.00046 0.00050 0.00002
Hg8 -0.00071 0.00149 0.00027
Tl1 0.00047 0.00466 0.00055
Tl2 -0.00052 0.00117 -0.00029
Tl3 -0.00197 0.00113 0.00355
Tl4 -0.00162 0.00122 0.00113
Tl5 -0.00015 0.00010 0.00014
Tl6 0.06417 0.02693 -0.02625
Tl7 -0.00008 -0.00268 -0.00179

Tl6 moved by 0.00189 0.01488 -0.00001
O1 -0.00054 -0.00012 -0.00044
O2 -0.00071 0.00012 -0.00094
O3 -0.00044 -0.00222 0.00178
O4 -0.00094 -0.00324 -0.00326
O5 -0.00176 -0.00084 -0.00065
O6 0.00065 0.00185 -0.00096
O7 -0.00004 -0.00206 0.00098
O8 0.00172 0.00196 -0.00199
O9 0.00930 0.08019 -0.00051
O10 -0.00049 0.00026 0.00119
O11 0.00979 0.00713 -0.00188
O12 -0.00052 -0.00046 0.00182
O13 0.00601 0.00037 0.00227
O14 0.00051 -0.00400 0.00024
O15 0.00050 0.01615 -0.01832
O16 0.00308 -0.00578 0.00026
O17 -0.00019 0.00048 -0.00040
O18 -0.00151 -0.00012 0.00042
Na1 0.00155 -0.00344 -0.00181
Na2 0.00070 0.00002 0.00065
Na3 -0.00537 0.00448 0.00076
Na4 0.00002 -0.00012 0.00010
Na5 -0.00109 0.00034 -0.00356
Na6 -0.00058 0.00030 -0.00036
Na7 0.00036 0.00047 0.00053
K1 0.00247 0.00490 0.00041
K2 -0.00063 0.00045 -0.00018
K3 -0.00190 0.00165 0.00628
K4 0.00041 -0.00118 0.00109
K5 0.00720 0.00340 0.00538
K6 -0.00024 0.00457 0.00628
K7 0.00022 -0.00212 -0.00091
Ag1 0.00074 -0.00092 -0.00037
Ag2 0.00048 0.00246 -0.00440
Ag3 -0.00039 0.00217 -0.00055
Ag4 0.01455 0.03162 -0.03156
Ag5 -0.00058 0.00023 -0.00038
Ag6 0.00383 0.00087 -0.00254
Ag7 0.00038 0.00113 0.00287
Hg1 0.00037 0.00000 -0.00101
Hg2 0.00089 -0.00098 0.00007
Hg3 0.00065 -0.00243 -0.00200
Hg4 -0.00125 -0.00138 -0.00318
Hg5 -0.00462 0.00306 0.00162
Hg6 0.00064 -0.00049 0.00051
Hg7 -0.00047 0.00345 0.00064
Hg8 -0.00042 0.00169 -0.00068
Tl1 -0.00820 0.00911 -0.02869
Tl2 -0.00007 0.00126 -0.00013
Tl3 0.00262 0.01894 0.00409
Tl4 -0.00108 0.00160 -0.00011
Tl5 -0.00014 -0.00019 -0.00010
Tl6 -0.03545 -0.17133 0.07080
Tl7 -0.00002 -0.00325 0.00080

Tl6 moved by -0.00189 -0.01488 0.00001
O1 0.00083 0.00090 0.00032
O2 -0.00122 0.00075 -0.00067
O3 -0.00092 0.00060 -0.00061
O4 0.00237 0.00275 0.00538
O5 -0.00132 -0.00183 -0.00209
O6 0.00085 0.00000 0.00113
O7 -0.00059 -0.00115 -0.00163
O8 -0.00023 -0.00181 0.00075
O9 -0.00831 -0.07408 -0.00194
O10 0.00012 0.00307 0.00142
O11 -0.00957 -0.00797 0.00029
O12 -0.00190 -0.00038 0.00074
O13 -0.00273 -0.00035 -0.00291
O14 0.00034 0.00423 -0.00110
O15 0.00030 -0.01779 0.02015
O16 -0.00308 0.00349 0.00096
O17 -0.00067 0.00012 0.00040
O18 0.00012 -0.00142 0.00155
Na1 -0.00075 0.00333 0.00162
Na2 0.00061 0.00068 0.00046
Na3 0.00590 -0.00282 -0.00061
Na4 0.00008 0.00066 0.00029
Na5 -0.00127 -0.00051 -0.00303
Na6 -0.00120 -0.00046 0.00104
Na7 0.00079 -0.00136 -0.00060
K1 -0.00264 -0.00532 -0.00045
K2 0.00014 -0.00170 0.00087
K3 0.00092 0.00104 -0.00406
K4 -0.00005 0.00052 0.00050
K5 -0.00824 -0.00055 -0.00374
K6 0.00070 -0.00415 -0.00516
K7 0.00023 0.00279 -0.00178
Ag1 -0.00169 -0.00059 -0.00052
Ag2 0.00101 0.00078 -0.00392
Ag3 0.00106 0.00035 0.00023
Ag4 -0.01492 -0.03254 0.03715
Ag5 -0.00157 -0.00024 -0.00049
Ag6 0.00151 0.00035 -0.00022
Ag7 0.00252 -0.00068 0.00228
Hg1 -0.00006 0.00015 -0.00102
Hg2 0.00074 0.00247 -0.00103
Hg3 0.00170 -0.00254 0.00006
Hg4 0.00350 -0.00036 0.00312
Hg5 0.00504 -0.00721 -0.00140
Hg6 -0.00032 -0.00022 0.00066
Hg7 0.00093 -0.00366 -0.00058
Hg8 -0.00071 0.00139 0.00062
Tl1 0.00113 -0.00766 0.03202
Tl2 0.00017 0.00098 -0.00016
Tl3 -0.00524 -0.01621 0.00154
Tl4 0.00140 0.00126 0.00155
Tl5 0.00071 0.00062 0.00013
Tl6 0.03357 0.16407 -0.07381
Tl7 -0.00010 -0.00176 -0.00372

Tl6 moved by 0.00200 0.00469 0.01411
O1 -0.00083 -0.00185 -0.00132
O2 -0.00140 0.00015 -0.00239
O3 -0.00011 -0.00232 -0.00031
O4 0.00010 -0.00163 0.00020
O5 -0.00088 -0.00003 -0.00240
O6 0.00081 0.00054 -0.00301
O7 -0.00065 -0.00149 -0.00111
O8 0.00233 0.00028 -0.00135
O9 0.00353 0.01254 0.01117
O10 -0.00033 0.00179 0.00249
O11 0.00058 0.00247 0.00660
O12 -0.00095 -0.00010 0.00041
O13 -0.00354 0.00457 0.00079
O14 0.00108 0.00137 -0.00324
O15 -0.00300 0.00292 0.09607
O16 0.00059 -0.00224 0.00109
O17 0.00154 -0.00071 -0.00053
O18 -0.00031 -0.00090 -0.00029
Na1 -0.00865 -0.00140 0.00523
Na2 0.00060 0.00028 0.00144
Na3 -0.00170 0.00185 -0.00171
Na4 -0.00007 0.00059 0.00131
Na5 -0.00125 0.00029 -0.00309
Na6 -0.00098 -0.00010 0.00082
Na7 0.00050 -0.00031 0.00027
K1 0.00111 0.00217 -0.00136
K2 -0.00028 -0.00085 -0.00006
K3 -0.00195 0.00580 0.00765
K4 0.00265 -0.00046 0.00465
K5 0.00609 0.00556 0.00233
K6 -0.00057 0.00953 0.00668
K7 0.00315 -0.00029 -0.00378
Ag1 0.00007 -0.00129 -0.00051
Ag2 -0.00118 0.00060 -0.00459
Ag3 0.00075 0.00088 0.00057
Ag4 -0.01358 -0.02322 0.03102
Ag5 -0.00083 0.00016 -0.00011
Ag6 0.00315 0.00023 -0.00092
Ag7 0.00110 0.00008 0.00208
Hg1 0.00029 0.00016 -0.00140
Hg2 0.00042 0.00006 0.00067
Hg3 0.00121 -0.00182 -0.00083
Hg4 0.00805 -0.00271 0.00686
Hg5 -0.00212 -0.00082 -0.00065
Hg6 -0.00050 -0.00023 0.00066
Hg7 0.00024 -0.00058 -0.00045
Hg8 -0.00088 0.00151 0.00081
Tl1 -0.00092 -0.03010 0.00437
Tl2 -0.00002 0.00176 0.00077
Tl3 0.00069 0.00829 0.00333
Tl4 0.00158 0.00085 0.00093
Tl5 0.00044 0.00098 0.00151
Tl6 0.00533 0.00986 -0.16781
Tl7 -0.00049 -0.00269 0.00042

Tl6 moved by -0.00200 -0.00469 -0.01411
O1 0.00114 0.00267 0.00121
O2 -0.00052 0.00072 0.00079
O3 -0.00125 0.00072 0.00149
O4 0.00133 0.00116 0.00196
O5 -0.00220 -0.00265 -0.00035
O6 0.00068 0.00131 0.00320
O7 0.00002 -0.00172 0.00044
O8 -0.00085 -0.00015 0.00015
O9 -0.00315 -0.01458 -0.01361
O10 -0.00004 0.00156 0.00010
O11 -0.00037 -0.00330 -0.00827
O12 -0.00147 -0.00073 0.00217
O13 0.00682 -0.00463 -0.00148
O14 -0.00020 -0.00111 0.00228
O15 0.00383 -0.00326 -0.10304
O16 -0.00060 -0.00003 0.00013
O17 -0.00243 0.00132 0.00054
O18 -0.00108 -0.00065 0.00228
Na1 0.00963 0.00137 -0.00551
Na2 0.00070 0.00042 -0.00033
Na3 0.00233 -0.00028 0.00185
Na4 0.00017 -0.00005 -0.00093
Na5 -0.00111 -0.00047 -0.00350
Na6 -0.00079 -0.00006 -0.00014
Na7 0.00066 -0.00058 -0.00034
K1 -0.00122 -0.00254 0.00137
K2 -0.00021 -0.00040 0.00076
K3 0.00095 -0.00301 -0.00540
K4 -0.00232 -0.00019 -0.00313
K5 -0.00716 -0.00267 -0.00078
K6 0.00104 -0.00928 -0.00566
K7 -0.00273 0.00099 0.00113
Ag1 -0.00103 -0.00022 -0.00038
Ag2 0.00268 0.00265 -0.00371
Ag3 -0.00007 0.00164 -0.00089
Ag4 0.01342 0.02243 -0.02655
Ag5 -0.00131 -0.00017 -0.00076
Ag6 0.00217 0.00099 -0.00183
Ag7 0.00182 0.00036 0.00307
Hg1 0.00002 0.00000 -0.00063
Hg2 0.00120 0.00143 -0.00163
Hg3 0.00114 -0.00314 -0.00111
Hg4 -0.00559 0.00088 -0.00675
Hg5 0.00251 -0.00332 0.00093
Hg6 0.00083 -0.00048 0.00051
Hg7 0.00020 0.00041 0.00051
Hg8 -0.00025 0.00157 -0.00087
Tl1 -0.00606 0.03174 -0.00054
Tl2 0.00011 0.00047 -0.00106
Tl3 -0.00335 -0.00575 0.00230
Tl4 -0.00125 0.00201 0.00052
Tl5 0.00013 -0.00056 -0.00149
Tl6 -0.00728 -0.01051 0.17438
Tl7 0.00038 -0.00230 -0.00336

Tl7 moved by 0.01500 0.00000 -0.00001
O1 -0.00165 0.00035 0.00130
O2 -0.00800 0.00002 -0.00221
O3 0.00067 -0.00270 0.00076
O4 0.01880 0.00262 0.02224
O5 -0.00041 -0.00129 -0.00062
O6 0.01725 0.01494 -0.00393
O7 -0.00008 -0.00180 -0.00017
O8 -0.00326 0.00132 0.00307
O9 -0.00002 -0.00155 -0.00285
O10 -0.00015 0.00149 0.00159
O11 0.00028 -0.00008 -0.00093
O12 -0.00049 0.00300 -0.00081
O13 0.00223 0.00047 0.00023
O14 0.00146 -0.00100 0.00018
O15 0.00101 -0.00029 0.00192
O16 -0.00285 -0.00082 0.00117
O17 -0.00146 0.00159 -0.00245
O18 0.02882 -0.03264 -0.00647
Na1 0.00020 -0.00002 0.00035
Na2 0.00905 0.00013 0.00613
Na3 0.00107 0.00086 -0.00021
Na4 -0.00295 -0.00643 0.00331
Na5 -0.00141 -0.00023 -0.00303
Na6 -0.00008 0.00002 0.00078
Na7 0.00458 -0.00361 0.00226
K1 0.00014 -0.00025 -0.00029
K2 0.00019 -0.00043 0.00011
K3 0.00964 0.00905 0.00860
K4 0.00736 -0.00056 -0.00842
K5 -0.00308 0.00050 -0.00168
K6 -0.00075 0.00018 -0.00039
K7 0.00026 0.00003 -0.00207
Ag1 -0.00123 -0.00044 -0.00128
Ag2 0.00108 0.00182 -0.00372
Ag3 -0.00140 0.00059 -0.00213
Ag4 0.00025 -0.00001 0.00238
Ag5 -0.00148 0.00068 -0.00022
Ag6 0.00879 0.00973 0.00745
Ag7 0.00226 0.00114 0.00134
Hg1 0.00262 -0.00039 -0.00065
Hg2 0.00470 -0.00604 -0.00097
Hg3 0.00144 -0.00111 -0.00015
Hg4 0.00126 -0.00114 0.00006
Hg5 0.00016 -0.00200 0.00028
Hg6 0.00003 -0.00067 0.00009
Hg7 -0.00011 -0.00097 0.00033
Hg8 -0.00082 0.00187 -0.00006
Tl1 -0.00373 -0.00067 0.00173
Tl2 0.02116 0.00926 -0.01346
Tl3 0.00143 0.00120 0.00879
Tl4 0.00052 0.00131 0.00091
Tl5 0.00374 0.00759 -0.00161
Tl6 -0.00097 0.00008 -0.00137
Tl7 -0.11609 -0.00470 -0.01521

Tl7 moved by -0.01500 0.00000 0.00001
O1 0.00191 0.00045 -0.00140
O2 0.00612 0.00080 0.00061
O3 -0.00200 0.00106 0.00039
O4 -0.01726 -0.00299 -0.02097
O5 -0.00265 -0.00142 -0.00212
O6 -0.01588 -0.01400 0.00443
O7 -0.00057 -0.00142 -0.00051
O8 0.00474 -0.00118 -0.00429
O9 0.00037 -0.00057 0.00065
O10 -0.00023 0.00189 0.00102
O11 -0.00010 -0.00068 -0.00071
O12 -0.00194 -0.00382 0.00338
O13 0.00100 -0.00048 -0.00090
O14 -0.00064 0.00128 -0.00117
O15 -0.00014 -0.00113 -0.00061
O16 0.00280 -0.00145 0.00005
O17 0.00057 -0.00096 0.00243
O18 -0.02776 0.02883 0.00752
Na1 0.00065 -0.00005 -0.00057
Na2 -0.00749 0.00051 -0.00488
Na3 -0.00044 0.00072 0.00034
Na4 0.00299 0.00692 -0.00291
Na5 -0.00096 0.00005 -0.00356
Na6 -0.00167 -0.00018 -0.00010
Na7 -0.00345 0.00278 -0.00240
K1 -0.00023 -0.00008 0.00028
K2 -0.00067 -0.00083 0.00057
K3 -0.01072 -0.00658 -0.00665
K4 -0.00711 -0.00013 0.01021
K5 0.00189 0.00234 0.00326
K6 0.00118 0.00024 0.00159
K7 0.00017 0.00066 -0.00061
Ag1 0.00026 -0.00107 0.00038
Ag2 0.00040 0.00142 -0.00457
Ag3 0.00213 0.00172 0.00185
Ag4 -0.00012 -0.00013 0.00184
Ag5 -0.00067 -0.00068 -0.00065
Ag6 -0.00338 -0.00811 -0.00988
Ag7 0.00067 -0.00067 0.00380
Hg1 -0.00227 0.00053 -0.00138
Hg2 -0.00304 0.00749 0.00001
Hg3 0.00089 -0.00384 -0.00179
Hg4 0.00105 -0.00063 -0.00004
Hg5 0.00023 -0.00224 -0.00005
Hg6 0.00031 -0.00004 0.00108
Hg7 0.00054 0.00078 -0.00025
Hg8 -0.00031 0.00126 0.00004
Tl1 -0.00324 0.00204 0.00213
Tl2 -0.02070 -0.00698 0.01287
Tl3 -0.00406 0.00139 -0.00306
Tl4 -0.00017 0.00155 0.00055
Tl5 -0.00316 -0.00713 0.00162
Tl6 -0.00099 0.00001 -0.00042
Tl7 0.11314 0.00278 0.01356

Tl7 moved by 0.00189 0.01488 -0.00001
O1 -0.00153 -0.00046 0.00284
O2 -0.00021 0.00434 -0.00014
O3 0.00184 -0.00563 0.00231
O4 0.00476 0.00533 0.01064
O5 -0.00434 -0.00039 -0.00303
O6 0.01493 0.04171 -0.00929
O7 -0.00064 -0.00244 -0.00051
O8 0.00119 -0.00013 -0.00255
O9 0.00043 0.00143 -0.00201
O10 -0.00091 0.00097 0.00250
O11 0.00020 -0.00078 -0.00115
O12 -0.00183 -0.00259 0.00067
O13 0.00226 0.00064 -0.00044
O14 0.00276 -0.00199 0.00129
O15 0.00086 0.00189 0.00162
O16 0.00134 -0.00174 0.00093
O17 0.00106 0.00034 0.00202
O18 -0.01786 0.03145 0.00617
Na1 0.00034 -0.00131 -0.00012
Na2 0.00006 -0.00248 -0.00017
Na3 0.00003 0.00048 0.00067
Na4 -0.00752 0.01325 -0.00368
Na5 -0.00117 0.00095 -0.00361
Na6 -0.00049 0.00125 0.00078
Na7 -0.00230 -0.00013 -0.00148
K1 -0.00005 0.00029 -0.00077
K2 -0.00016 0.00016 -0.00026
K3 0.00876 0.00356 0.00830
K4 0.00248 -0.00483 -0.00217
K5 -0.00135 0.00222 0.00631
K6 -0.00058 0.00105 -0.00267
K7 0.00025 0.00027 -0.00122
Ag1 0.00004 -0.00054 -0.00026
Ag2 0.00124 0.00262 -0.00530
Ag3 -0.00722 0.02911 -0.00299
Ag4 0.00043 0.00118 0.00178
Ag5 0.00280 0.00220 -0.00312
Ag6 0.01796 0.01763 0.01825
Ag7 0.00121 -0.00023 0.00279
Hg1 0.00127 0.00023 -0.00111
Hg2 -0.00091 0.00328 0.00019
Hg3 0.00152 0.00077 0.00051
Hg4 0.00125 -0.00084 0.00030
Hg5 0.00002 -0.00180 -0.00082
Hg6 -0.00002 0.00000 0.00085
Hg7 0.00027 0.00097 -0.00161
Hg8 0.00012 0.00092 -0.00053
Tl1 -0.00444 -0.00104 0.00419
Tl2 -0.00274 -0.00577 0.00315
Tl3 -0.00212 0.00242 -0.00012
Tl4 0.00073 0.00227 0.00119
Tl5 0.00471 0.01495 -0.00292
Tl6 -0.00079 -0.00073 -0.00092
Tl7 -0.01796 -0.15426 -0.02523

Tl7 moved by -0.00189 -0.01488 0.00001
O1 0.00183 0.00126 -0.00297
O2 -0.00170 -0.00348 -0.00144
O3 -0.00323 0.00405 -0.00115
O4 -0.00307 -0.00564 -0.00789
O5 0.00123 -0.00229 0.00027
O6 -0.01565 -0.04393 0.01127
O7 0.00000 -0.00077 -0.00014
O8 0.00030 0.00026 0.00131
O9 -0.00006 -0.00355 -0.00018
O10 0.00054 0.00241 0.00010
O11 -0.00004 0.00001 -0.00049
O12 -0.00058 0.00178 0.00191
O13 0.00099 -0.00067 -0.00024
O14 -0.00185 0.00223 -0.00220
O15 0.00000 -0.00332 -0.00035
O16 -0.00135 -0.00054 0.00027
O17 -0.00196 0.00026 -0.00202
O18 0.01745 -0.03334 -0.00439
Na1 0.00052 0.00125 -0.00011
Na2 0.00123 0.00319 0.00125
Na3 0.00060 0.00110 -0.00053
Na4 0.00783 -0.01302 0.00419
Na5 -0.00119 -0.00114 -0.00298
Na6 -0.00129 -0.00141 -0.00010
Na7 0.00344 -0.00078 0.00139
K1 -0.00005 -0.00062 0.00077
K2 -0.00032 -0.00142 0.00096
K3 -0.00985 -0.00089 -0.00629
K4 -0.00215 0.00421 0.00375
K5 0.00021 0.00064 -0.00478
K6 0.00102 -0.00065 0.00392
K7 0.00017 0.00042 -0.00144
Ag1 -0.00101 -0.00098 -0.00065
Ag2 0.00025 0.00064 -0.00299
Ag3 0.00751 -0.02497 0.00251
Ag4 -0.00029 -0.00130 0.00242
Ag5 -0.00488 -0.00219 0.00221
Ag6 -0.01197 -0.01575 -0.02014
Ag7 0.00171 0.00068 0.00236
Hg1 -0.00096 -0.00008 -0.00092
Hg2 0.00254 -0.00178 -0.00114
Hg3 0.00090 -0.00569 -0.00247
Hg4 0.00106 -0.00091 -0.00028
Hg5 0.00039 -0.00244 0.00106
Hg6 0.00034 -0.00069 0.00030
Hg7 0.00017 -0.00115 0.00166
Hg8 -0.00124 0.00217 0.00047
Tl1 -0.00254 0.00244 -0.00030
Tl2 0.00275 0.00799 -0.00340
Tl3 -0.00051 0.00019 0.00582
Tl4 -0.00038 0.00061 0.00027
Tl5 -0.00419 -0.01468 0.00299
Tl6 -0.00116 0.00081 -0.00085
Tl7 0.01850 0.15146 0.01938

Tl7 moved by 0.00200 0.00469 0.01411
O1 -0.00021 0.00038 -0.00054
O2 -0.00072 0.00305 0.00282
O3 -0.00018 -0.00026 -0.00182
O4 0.02584 0.00967 0.05677
O5 -0.00298 -0.00171 -0.00277
O6 0.00640 0.01233 0.00697
O7 -0.00051 -0.00142 -0.00158
O8 0.00034 -0.00096 -0.00102
O9 -0.00101 -0.00392 -0.00508
O10 0.00041 0.00208 0.00063
O11 0.00017 -0.00088 -0.00056
O12 -0.00255 -0.00296 0.00232
O13 0.00203 -0.00054 -0.00120
O14 0.00174 -0.00033 0.00144
O15 0.00054 -0.00199 -0.00159
O16 -0.00350 0.00059 -0.00163
O17 -0.00161 0.00116 -0.00039
O18 -0.01206 0.01639 0.01443
Na1 0.00099 -0.00002 0.00143
Na2 0.00531 -0.00122 0.00012
Na3 0.00095 0.00123 0.00094
Na4 0.00021 -0.00012 -0.00286
Na5 -0.00122 -0.00003 -0.00282
Na6 -0.00114 0.00005 0.00033
Na7 0.00343 -0.00386 -0.00107
K1 0.00024 -0.00106 0.00023
K2 0.00006 -0.00070 0.00122
K3 0.01033 0.00865 0.00328
K4 -0.00680 -0.00166 0.00540
K5 -0.00323 0.00740 0.00870
K6 0.00016 -0.00115 0.00177
K7 0.00010 0.00080 -0.00095
Ag1 -0.00159 0.00004 -0.00059
Ag2 0.00084 0.00156 -0.00146
Ag3 -0.00293 0.01108 -0.00447
Ag4 0.00054 -0.00016 0.00165
Ag5 0.00097 0.00089 -0.00358
Ag6 0.01698 0.01986 0.01673
Ag7 0.00226 -0.00080 0.00270
Hg1 0.00027 0.00005 -0.00087
Hg2 -0.00033 0.00431 -0.00137
Hg3 -0.00008 -0.00251 0.00104
Hg4 0.00087 -0.00147 -0.00060
Hg5 -0.00027 -0.00282 0.00017
Hg6 0.00052 -0.00063 0.00130
Hg7 -0.00065 -0.00288 -0.00012
Hg8 0.00030 0.00025 -0.00077
Tl1 -0.00390 0.00200 0.00489
Tl2 -0.00841 -0.00211 0.00286
Tl3 0.00200 0.00126 0.01879
Tl4 0.00052 0.00226 0.00225
Tl5 0.00076 0.00061 0.00138
Tl6 -0.00062 0.00189 0.00021
Tl7 -0.02958 -0.07166 -0.12308

Tl7 moved by -0.00200 -0.00469 -0.01411
O1 0.00048 0.00042 0.00042
O2 -0.00117 -0.00219 -0.00443
O3 -0.00118 -0.00139 0.00299
O4 -0.02674 -0.00943 -0.05980
O5 -0.00013 -0.00097 0.00002
O6 -0.00474 -0.01003 -0.00678
O7 -0.00013 -0.00181 0.00093
O8 0.00116 0.00109 -0.00023
O9 0.00140 0.00182 0.00294
O10 -0.00078 0.00129 0.00197
O11 -0.00001 0.00015 -0.00107
O12 0.00015 0.00214 0.00026
O13 0.00122 0.00052 0.00053
O14 -0.00087 0.00054 -0.00237
O15 0.00034 0.00058 0.00284
O16 0.00352 -0.00289 0.00285
O17 0.00073 -0.00053 0.00041
O18 0.01108 -0.01803 -0.01231
Na1 -0.00012 -0.00005 -0.00164
Na2 -0.00397 0.00189 0.00095
Na3 -0.00034 0.00035 -0.00081
Na4 -0.00014 0.00073 0.00322
Na5 -0.00115 -0.00015 -0.00379
Na6 -0.00063 -0.00021 0.00035
Na7 -0.00233 0.00302 0.00099
K1 -0.00033 0.00074 -0.00023
K2 -0.00055 -0.00055 -0.00053
K3 -0.01149 -0.00612 -0.00117
K4 0.00701 0.00096 -0.00378
K5 0.00214 -0.00470 -0.00729
K6 0.00028 0.00155 -0.00056
K7 0.00032 -0.00011 -0.00172
Ag1 0.00064 -0.00156 -0.00031
Ag2 0.00065 0.00170 -0.00684
Ag3 0.00359 -0.00849 0.00404
Ag4 -0.00040 0.00003 0.00255
Ag5 -0.00316 -0.00093 0.00272
Ag6 -0.01082 -0.01752 -0.01874
Ag7 0.00065 0.00126 0.00247
Hg1 0.00006 0.00011 -0.00116
Hg2 0.00194 -0.00282 0.00043
Hg3 0.00248 -0.00243 -0.00298
Hg4 0.00144 -0.00030 0.00062
Hg5 0.00068 -0.00143 0.00008
Hg6 -0.00020 -0.00006 -0.00016
Hg7 0.00110 0.00273 0.00019
Hg8 -0.00142 0.00285 0.00069
Tl1 -0.00309 -0.00056 -0.00098
Tl2 0.00850 0.00435 -0.00310
Tl3 -0.00468 0.00141 -0.01335
Tl4 -0.00016 0.00062 -0.00079
Tl5 -0.00017 -0.00015 -0.00134
Tl6 -0.00133 -0.00184 -0.00198
Tl7 0.03067 0.06441 0.12479
```

### The stretched cell

Its vectors, as rows in Å, are:

```
 8.8802   0.0013   0.0074
 1.3756  10.7795   0.0056
 1.5416   3.5765  10.8313
```

It returned this stress in GPa, positive in tension:

```
 0.4438  -0.0003   0.0003
-0.0003   0.4459  -0.0009
 0.0003  -0.0009   0.4429
```

So its pressure is -0.4432 GPa from the relaxed cell's -0.0011, at a volume +1.20% from it. The largest force left on an atom is 3.8 meV/Å. Its displaced cells returned these forces in eV/Å, with the shifts in Å:

```
at rest
O1 0.00014 0.00034 -0.00002
O2 -0.00083 0.00042 -0.00064
O3 -0.00068 -0.00075 0.00049
O4 0.00068 -0.00029 0.00116
O5 -0.00146 -0.00134 -0.00135
O6 0.00070 0.00097 0.00006
O7 -0.00030 -0.00158 -0.00044
O8 0.00078 0.00004 -0.00062
O9 0.00024 -0.00100 -0.00095
O10 -0.00016 0.00171 0.00101
O11 0.00008 -0.00027 -0.00058
O12 -0.00125 -0.00046 0.00122
O13 0.00157 -0.00016 -0.00030
O14 0.00051 0.00016 -0.00059
O15 0.00034 -0.00071 0.00036
O16 -0.00005 -0.00110 0.00062
O17 -0.00050 0.00039 -0.00006
O18 -0.00067 -0.00079 0.00096
Na1 0.00045 -0.00001 -0.00021
Na2 0.00068 0.00034 0.00060
Na3 0.00022 0.00081 0.00009
Na4 0.00006 0.00025 0.00020
Na5 -0.00104 -0.00005 -0.00301
Na6 -0.00081 0.00001 0.00039
Na7 0.00053 -0.00048 -0.00001
K1 -0.00002 -0.00018 0.00008
K2 -0.00022 -0.00057 0.00031
K3 -0.00045 0.00125 0.00099
K4 0.00009 -0.00029 0.00065
K5 -0.00055 0.00137 0.00071
K6 0.00026 0.00017 0.00066
K7 0.00021 0.00031 -0.00138
Ag1 -0.00019 -0.00072 -0.00044
Ag2 0.00062 0.00158 -0.00345
Ag3 0.00021 0.00130 -0.00006
Ag4 -0.00002 -0.00012 0.00222
Ag5 -0.00102 -0.00007 -0.00031
Ag6 0.00226 0.00055 -0.00100
Ag7 0.00133 0.00013 0.00245
Hg1 0.00018 0.00007 -0.00095
Hg2 0.00084 0.00075 -0.00050
Hg3 0.00124 -0.00240 -0.00094
Hg4 0.00113 -0.00082 0.00000
Hg5 0.00013 -0.00214 0.00013
Hg6 0.00011 -0.00032 0.00055
Hg7 0.00015 0.00001 -0.00007
Hg8 -0.00052 0.00151 -0.00005
Tl1 -0.00304 0.00073 0.00138
Tl2 0.00000 0.00095 -0.00020
Tl3 -0.00125 0.00135 0.00200
Tl4 0.00004 0.00144 0.00085
Tl5 0.00022 0.00010 -0.00007
Tl6 -0.00100 0.00001 -0.00051
Tl7 0.00010 -0.00240 -0.00130

O1 moved by 0.01500 0.00000 0.00001
O1 -0.27522 0.05661 -0.04348
O2 -0.00134 -0.00006 0.00000
O3 0.00368 -0.00378 -0.00366
O4 0.00091 0.00013 0.00119
O5 -0.00090 -0.00444 -0.00060
O6 0.00443 0.00476 -0.00460
O7 -0.00023 -0.00124 0.00024
O8 0.00047 -0.00025 -0.00072
O9 0.00034 -0.00049 -0.00093
O10 0.00398 0.00587 -0.00582
O11 0.00138 -0.00164 -0.00279
O12 -0.00063 0.00098 0.00407
O13 0.00056 0.00017 -0.00021
O14 0.00016 -0.00060 -0.00086
O15 0.00241 0.00280 0.00114
O16 -0.00108 -0.00213 0.00069
O17 0.00855 -0.00200 -0.00097
O18 0.00056 -0.00142 0.00244
Na1 -0.00156 0.00249 0.00156
Na2 0.00078 0.00357 -0.00270
Na3 0.00047 0.00074 0.00023
Na4 -0.00300 -0.00099 -0.00210
Na5 -0.00328 -0.00367 -0.00363
Na6 0.00013 0.00004 -0.00034
Na7 0.00070 -0.00043 -0.00015
K1 0.00130 0.00042 0.00323
K2 0.00246 -0.00098 0.00041
K3 0.00003 0.00066 0.00141
K4 0.00293 -0.00248 0.00138
K5 -0.00080 0.00145 0.00098
K6 0.01224 0.00190 0.00314
K7 0.00112 0.00077 -0.00068
Ag1 -0.00139 -0.00197 -0.00014
Ag2 0.00009 0.00262 -0.00401
Ag3 0.00010 0.00144 -0.00009
Ag4 0.00004 0.00023 0.00247
Ag5 -0.00106 0.00009 -0.00018
Ag6 0.00147 0.00089 -0.00146
Ag7 0.00226 -0.00025 0.00363
Hg1 0.24029 -0.06185 0.04000
Hg2 0.00144 0.00108 -0.00147
Hg3 0.00042 -0.00162 0.00004
Hg4 0.00131 -0.00078 0.00041
Hg5 0.00032 -0.00053 0.00398
Hg6 0.00022 -0.00052 0.00032
Hg7 0.00017 -0.00001 0.00004
Hg8 -0.00030 0.00188 -0.00050
Tl1 -0.00226 -0.00012 0.00151
Tl2 0.00004 0.00097 -0.00061
Tl3 -0.00141 0.00138 0.00194
Tl4 0.00085 0.00193 0.00102
Tl5 -0.00021 0.00276 0.00746
Tl6 -0.00225 -0.00048 -0.00122
Tl7 -0.00166 -0.00390 -0.00084

O1 moved by -0.01500 0.00000 -0.00001
O1 0.29289 -0.06202 0.04744
O2 -0.00031 0.00092 -0.00127
O3 -0.00503 0.00218 0.00452
O4 0.00046 -0.00072 0.00112
O5 -0.00201 0.00182 -0.00211
O6 -0.00310 -0.00287 0.00467
O7 -0.00037 -0.00193 -0.00112
O8 0.00110 0.00033 -0.00052
O9 0.00013 -0.00150 -0.00096
O10 -0.00431 -0.00253 0.00791
O11 -0.00124 0.00112 0.00167
O12 -0.00188 -0.00192 -0.00168
O13 0.00257 -0.00050 -0.00040
O14 0.00085 0.00093 -0.00032
O15 -0.00179 -0.00417 -0.00039
O16 0.00099 -0.00003 0.00053
O17 -0.01029 0.00307 0.00069
O18 -0.00192 -0.00014 -0.00056
Na1 0.00245 -0.00257 -0.00200
Na2 0.00056 -0.00295 0.00396
Na3 -0.00004 0.00088 -0.00003
Na4 0.00315 0.00151 0.00258
Na5 0.00120 0.00365 -0.00238
Na6 -0.00177 -0.00001 0.00112
Na7 0.00037 -0.00054 0.00014
K1 -0.00140 -0.00078 -0.00317
K2 -0.00293 -0.00024 0.00022
K3 -0.00093 0.00184 0.00055
K4 -0.00273 0.00198 -0.00010
K5 -0.00030 0.00128 0.00044
K6 -0.01023 -0.00127 -0.00175
K7 -0.00071 -0.00013 -0.00207
Ag1 0.00102 0.00055 -0.00074
Ag2 0.00113 0.00056 -0.00289
Ag3 0.00032 0.00116 -0.00002
Ag4 -0.00008 -0.00046 0.00197
Ag5 -0.00098 -0.00022 -0.00044
Ag6 0.00307 0.00021 -0.00053
Ag7 0.00038 0.00051 0.00127
Hg1 -0.25805 0.06753 -0.04558
Hg2 0.00023 0.00041 0.00048
Hg3 0.00207 -0.00318 -0.00190
Hg4 0.00094 -0.00086 -0.00041
Hg5 -0.00009 -0.00372 -0.00379
Hg6 -0.00001 -0.00011 0.00079
Hg7 0.00012 0.00003 -0.00018
Hg8 -0.00075 0.00112 0.00039
Tl1 -0.00380 0.00158 0.00124
Tl2 -0.00005 0.00092 0.00022
Tl3 -0.00107 0.00132 0.00206
Tl4 -0.00079 0.00093 0.00067
Tl5 0.00085 -0.00256 -0.00763
Tl6 0.00026 0.00049 0.00018
Tl7 0.00188 -0.00090 -0.00178

O1 moved by 0.00190 0.01488 0.00001
O1 0.02230 -0.02884 0.00804
O2 -0.00131 0.00110 -0.00153
O3 -0.00228 -0.00092 0.00060
O4 0.00040 -0.00010 0.00060
O5 -0.00187 -0.00004 -0.00141
O6 0.00176 -0.00280 -0.00552
O7 0.00054 -0.00051 0.00018
O8 0.00084 0.00021 -0.00028
O9 0.00031 0.00018 -0.00071
O10 0.00159 0.00005 0.00140
O11 0.00011 -0.00044 0.00054
O12 -0.00126 -0.00106 0.00039
O13 0.00134 0.00270 0.00017
O14 0.00078 0.00070 -0.00048
O15 0.00328 0.00365 0.00251
O16 -0.00053 -0.00062 -0.00105
O17 -0.00460 -0.00967 -0.00032
O18 -0.00042 -0.00061 0.00035
Na1 0.00038 -0.00085 -0.00043
Na2 0.00111 -0.00044 0.00136
Na3 0.00019 0.00032 0.00025
Na4 0.00060 0.00085 0.00140
Na5 -0.00130 0.00153 -0.00299
Na6 -0.00142 -0.00031 -0.00004
Na7 0.00049 -0.00060 0.00021
K1 -0.00011 0.00261 -0.00460
K2 -0.00143 -0.00167 0.00066
K3 -0.00051 0.00182 0.00093
K4 0.00035 -0.00334 0.00266
K5 -0.00054 0.00131 0.00067
K6 0.00274 0.00299 0.00129
K7 0.00116 -0.00112 -0.00313
Ag1 -0.00012 -0.00077 -0.00043
Ag2 0.00071 0.00118 -0.00339
Ag3 0.00030 0.00101 -0.00006
Ag4 -0.00003 -0.00024 0.00198
Ag5 -0.00097 -0.00014 -0.00037
Ag6 0.00249 0.00032 -0.00096
Ag7 0.00080 0.00018 0.00267
Hg1 -0.02479 0.02950 -0.00696
Hg2 0.00062 0.00095 -0.00040
Hg3 0.00151 -0.00275 -0.00120
Hg4 0.00086 -0.00067 -0.00017
Hg5 -0.00011 -0.00137 -0.00093
Hg6 -0.00003 -0.00025 0.00072
Hg7 0.00017 0.00000 -0.00013
Hg8 -0.00042 0.00049 -0.00020
Tl1 -0.00307 -0.00168 0.00156
Tl2 0.00006 0.00077 0.00024
Tl3 -0.00071 0.00069 0.00227
Tl4 -0.00010 0.00058 0.00068
Tl5 0.00178 0.00995 0.00719
Tl6 -0.00145 -0.00051 -0.00270
Tl7 -0.00014 -0.00335 -0.00104

O1 moved by -0.00190 -0.01488 -0.00001
O1 -0.02330 0.03022 -0.00824
O2 -0.00037 -0.00026 0.00024
O3 0.00091 -0.00055 0.00035
O4 0.00097 -0.00049 0.00172
O5 -0.00106 -0.00266 -0.00130
O6 -0.00033 0.00472 0.00564
O7 -0.00117 -0.00267 -0.00108
O8 0.00072 -0.00013 -0.00095
O9 0.00017 -0.00217 -0.00118
O10 -0.00193 0.00341 0.00062
O11 0.00004 -0.00011 -0.00171
O12 -0.00125 0.00015 0.00206
O13 0.00179 -0.00302 -0.00077
O14 0.00023 -0.00037 -0.00070
O15 -0.00255 -0.00506 -0.00176
O16 0.00045 -0.00156 0.00231
O17 0.00339 0.01043 0.00012
O18 -0.00092 -0.00098 0.00158
Na1 0.00051 0.00085 0.00004
Na2 0.00026 0.00115 -0.00017
Na3 0.00025 0.00131 -0.00008
Na4 -0.00049 -0.00037 -0.00103
Na5 -0.00075 -0.00166 -0.00303
Na6 -0.00020 0.00034 0.00084
Na7 0.00058 -0.00037 -0.00023
K1 0.00006 -0.00291 0.00469
K2 0.00089 0.00027 0.00001
K3 -0.00039 0.00068 0.00104
K4 -0.00015 0.00299 -0.00141
K5 -0.00056 0.00143 0.00074
K6 -0.00218 -0.00267 0.00004
K7 -0.00071 0.00174 0.00034
Ag1 -0.00026 -0.00067 -0.00045
Ag2 0.00051 0.00198 -0.00351
Ag3 0.00011 0.00159 -0.00006
Ag4 -0.00001 0.00001 0.00246
Ag5 -0.00107 0.00000 -0.00026
Ag6 0.00204 0.00078 -0.00103
Ag7 0.00186 0.00007 0.00224
Hg1 0.02661 -0.03011 0.00540
Hg2 0.00106 0.00055 -0.00061
Hg3 0.00099 -0.00207 -0.00069
Hg4 0.00139 -0.00098 0.00017
Hg5 0.00038 -0.00291 0.00120
Hg6 0.00024 -0.00039 0.00039
Hg7 0.00012 0.00001 -0.00001
Hg8 -0.00063 0.00252 0.00010
Tl1 -0.00302 0.00314 0.00119
Tl2 -0.00006 0.00113 -0.00065
Tl3 -0.00180 0.00201 0.00172
Tl4 0.00020 0.00230 0.00102
Tl5 -0.00129 -0.00973 -0.00737
Tl6 -0.00057 0.00053 0.00167
Tl7 0.00033 -0.00144 -0.00157

O1 moved by 0.00201 0.00466 0.01412
O1 -0.06288 0.01025 -0.07281
O2 -0.00073 0.00022 -0.00076
O3 -0.00286 0.00044 -0.00322
O4 0.00087 -0.00089 0.00295
O5 -0.00181 -0.00141 -0.00200
O6 -0.00315 -0.00726 0.00002
O7 -0.00034 -0.00121 -0.00127
O8 0.00073 0.00004 0.00034
O9 0.00036 -0.00021 -0.00091
O10 -0.00265 0.00147 0.00170
O11 0.00025 -0.00048 0.00095
O12 -0.00119 -0.00058 0.00125
O13 0.00156 0.00076 -0.00056
O14 0.00111 0.00152 0.00066
O15 0.00291 0.00285 0.00118
O16 -0.00062 -0.00566 0.00227
O17 -0.00071 -0.00325 -0.01130
O18 -0.00148 -0.00145 0.00134
Na1 0.00023 0.00008 0.00012
Na2 0.00089 0.00032 0.00069
Na3 0.00034 0.00090 -0.00018
Na4 0.00097 0.00050 0.00076
Na5 -0.00087 0.00022 -0.00254
Na6 -0.00217 -0.00070 0.00057
Na7 0.00044 -0.00039 -0.00073
K1 0.00436 -0.00105 0.02333
K2 0.00066 0.00174 0.00240
K3 -0.00087 0.00232 -0.00015
K4 0.00001 -0.00144 0.00448
K5 -0.00057 0.00156 0.00027
K6 0.00115 0.00126 0.00352
K7 0.00156 -0.00198 -0.00314
Ag1 -0.00005 -0.00028 -0.00022
Ag2 0.00029 0.00088 -0.00302
Ag3 0.00035 0.00131 -0.00025
Ag4 0.00005 -0.00043 0.00177
Ag5 -0.00092 -0.00021 -0.00071
Ag6 0.00232 0.00061 -0.00062
Ag7 0.00219 0.00004 0.00164
Hg1 0.06117 -0.00884 0.03187
Hg2 0.00077 0.00119 -0.00087
Hg3 0.00170 -0.00337 -0.00079
Hg4 0.00053 -0.00061 -0.00030
Hg5 0.00064 -0.00340 -0.00059
Hg6 -0.00024 -0.00041 0.00104
Hg7 0.00030 -0.00024 -0.00026
Hg8 -0.00055 0.00122 0.00018
Tl1 -0.00314 -0.00062 0.00188
Tl2 0.00034 0.00150 -0.00061
Tl3 -0.00264 0.00241 0.00132
Tl4 0.00036 0.00129 0.00134
Tl5 0.00188 0.01020 0.02306
Tl6 -0.00194 -0.00052 -0.00220
Tl7 0.00114 -0.00022 -0.00279

O1 moved by -0.00201 -0.00466 -0.01412
O1 0.06165 -0.00882 0.07207
O2 -0.00093 0.00062 -0.00049
O3 0.00149 -0.00189 0.00425
O4 0.00050 0.00030 -0.00062
O5 -0.00110 -0.00130 -0.00070
O6 0.00455 0.00923 0.00016
O7 -0.00026 -0.00194 0.00040
O8 0.00083 0.00003 -0.00157
O9 0.00012 -0.00178 -0.00099
O10 0.00236 0.00197 0.00024
O11 -0.00009 -0.00008 -0.00215
O12 -0.00130 -0.00032 0.00124
O13 0.00157 -0.00107 -0.00006
O14 -0.00010 -0.00121 -0.00183
O15 -0.00221 -0.00427 -0.00050
O16 0.00051 0.00341 -0.00104
O17 -0.00043 0.00410 0.01124
O18 0.00013 -0.00014 0.00060
Na1 0.00065 -0.00007 -0.00051
Na2 0.00046 0.00040 0.00048
Na3 0.00010 0.00071 0.00037
Na4 -0.00089 -0.00003 -0.00040
Na5 -0.00122 -0.00036 -0.00348
Na6 0.00055 0.00071 0.00019
Na7 0.00063 -0.00057 0.00070
K1 -0.00415 0.00032 -0.02163
K2 -0.00110 -0.00293 -0.00175
K3 -0.00003 0.00017 0.00211
K4 0.00018 0.00092 -0.00317
K5 -0.00053 0.00117 0.00115
K6 -0.00054 -0.00091 -0.00219
K7 -0.00111 0.00257 0.00037
Ag1 -0.00034 -0.00116 -0.00065
Ag2 0.00095 0.00228 -0.00387
Ag3 0.00005 0.00130 0.00013
Ag4 -0.00009 0.00021 0.00268
Ag5 -0.00112 0.00008 0.00008
Ag6 0.00220 0.00050 -0.00138
Ag7 0.00049 0.00021 0.00327
Hg1 -0.06005 0.00903 -0.03307
Hg2 0.00092 0.00031 -0.00015
Hg3 0.00078 -0.00145 -0.00112
Hg4 0.00173 -0.00104 0.00032
Hg5 -0.00036 -0.00085 0.00089
Hg6 0.00045 -0.00024 0.00006
Hg7 -0.00001 0.00025 0.00012
Hg8 -0.00050 0.00179 -0.00030
Tl1 -0.00293 0.00208 0.00088
Tl2 -0.00033 0.00040 0.00019
Tl3 0.00012 0.00030 0.00268
Tl4 -0.00028 0.00159 0.00036
Tl5 -0.00087 -0.01055 -0.02487
Tl6 -0.00008 0.00052 0.00120
Tl7 -0.00095 -0.00457 0.00017

O2 moved by 0.01500 0.00000 0.00001
O1 -0.00038 -0.00007 0.00029
O2 -0.06717 0.00753 -0.00103
O3 -0.00008 -0.00154 0.00046
O4 0.00678 -0.00036 -0.00212
O5 -0.00161 -0.00296 -0.00360
O6 0.00450 -0.00094 0.00026
O7 -0.00817 0.00478 0.00566
O8 -0.00181 0.00277 -0.00175
O9 0.00048 -0.00116 -0.00141
O10 -0.00048 0.00115 0.00183
O11 0.00029 -0.00037 -0.00056
O12 -0.00088 0.00038 0.00026
O13 0.00162 0.00035 0.00066
O14 0.00169 0.00273 -0.00201
O15 0.00124 -0.00056 0.00155
O16 -0.00173 -0.00067 -0.00050
O17 -0.00061 0.00110 -0.00086
O18 0.00747 0.00086 0.00092
Na1 0.00014 0.00000 -0.00005
Na2 0.01100 0.00397 -0.00401
Na3 0.00120 0.00069 0.00013
Na4 -0.00054 -0.00019 0.00069
Na5 -0.00080 -0.00047 -0.00311
Na6 -0.00090 -0.00064 0.00076
Na7 0.00446 -0.00097 0.00006
K1 -0.00006 -0.00027 0.00000
K2 -0.00030 -0.00073 -0.00013
K3 0.00020 0.00404 0.00294
K4 -0.00034 0.00034 -0.00312
K5 -0.00197 0.00061 0.00022
K6 -0.00017 0.00048 0.00036
K7 0.00040 0.00024 -0.00186
Ag1 -0.00053 -0.00063 -0.00088
Ag2 0.00045 0.00167 -0.00358
Ag3 -0.00015 0.00118 -0.00047
Ag4 -0.00043 -0.00068 0.00286
Ag5 0.00074 -0.00165 0.00146
Ag6 0.00201 0.00031 -0.00161
Ag7 0.00349 0.00141 0.00126
Hg1 0.00147 -0.00016 -0.00087
Hg2 0.00084 -0.00056 0.00003
Hg3 0.00185 -0.00235 -0.00047
Hg4 0.00123 -0.00096 0.00007
Hg5 0.00008 -0.00161 0.00011
Hg6 0.00046 -0.00074 0.00087
Hg7 0.00025 -0.00042 0.00052
Hg8 0.02079 -0.01734 -0.01225
Tl1 -0.00351 0.00025 0.00112
Tl2 0.02531 -0.00216 0.01965
Tl3 -0.00167 0.00107 0.00380
Tl4 0.00165 0.00224 -0.00022
Tl5 0.00010 0.00144 -0.00051
Tl6 -0.00100 0.00026 -0.00105
Tl7 -0.00691 -0.00073 -0.00067

O2 moved by -0.01500 0.00000 -0.00001
O1 0.00065 0.00075 -0.00034
O2 0.06665 -0.00534 0.00153
O3 -0.00128 0.00003 0.00051
O4 -0.00538 -0.00023 0.00438
O5 -0.00121 0.00030 0.00086
O6 -0.00308 0.00286 -0.00013
O7 0.00762 -0.00777 -0.00640
O8 0.00339 -0.00276 0.00051
O9 0.00000 -0.00084 -0.00049
O10 0.00016 0.00227 0.00017
O11 -0.00014 -0.00017 -0.00061
O12 -0.00163 -0.00130 0.00219
O13 0.00149 -0.00066 -0.00127
O14 -0.00070 -0.00241 0.00084
O15 -0.00056 -0.00085 -0.00082
O16 0.00164 -0.00152 0.00174
O17 -0.00040 -0.00032 0.00075
O18 -0.00891 -0.00253 0.00096
Na1 0.00074 -0.00002 -0.00036
Na2 -0.01021 -0.00366 0.00574
Na3 -0.00076 0.00093 0.00007
Na4 0.00066 0.00069 -0.00030
Na5 -0.00129 0.00038 -0.00291
Na6 -0.00071 0.00068 0.00001
Na7 -0.00318 0.00022 -0.00036
K1 0.00002 -0.00009 0.00016
K2 -0.00012 -0.00041 0.00076
K3 -0.00104 -0.00163 -0.00102
K4 0.00059 -0.00093 0.00448
K5 0.00087 0.00212 0.00121
K6 0.00069 -0.00015 0.00095
K7 0.00003 0.00038 -0.00090
Ag1 0.00015 -0.00080 0.00001
Ag2 0.00078 0.00150 -0.00332
Ag3 0.00056 0.00141 0.00036
Ag4 0.00038 0.00045 0.00158
Ag5 -0.00280 0.00155 -0.00208
Ag6 0.00250 0.00080 -0.00040
Ag7 -0.00084 -0.00115 0.00363
Hg1 -0.00110 0.00029 -0.00104
Hg2 0.00084 0.00207 -0.00105
Hg3 0.00065 -0.00246 -0.00141
Hg4 0.00103 -0.00069 -0.00006
Hg5 0.00018 -0.00266 0.00014
Hg6 -0.00025 0.00010 0.00023
Hg7 0.00005 0.00042 -0.00066
Hg8 -0.02167 0.01943 0.01158
Tl1 -0.00256 0.00121 0.00163
Tl2 -0.02645 0.00379 -0.02155
Tl3 -0.00083 0.00163 0.00021
Tl4 -0.00157 0.00063 0.00194
Tl5 0.00035 -0.00123 0.00036
Tl6 -0.00101 -0.00024 0.00003
Tl7 0.00705 -0.00407 -0.00195

O2 moved by 0.00190 0.01488 0.00001
O1 -0.00041 0.00103 -0.00037
O2 -0.00228 -0.15343 -0.06401
O3 -0.00183 0.00136 0.00088
O4 0.00030 -0.00293 0.00250
O5 -0.00687 -0.00621 0.00274
O6 -0.00166 0.00198 -0.00148
O7 -0.00666 -0.00850 -0.00105
O8 0.00386 0.00209 0.00290
O9 0.00005 -0.00106 0.00069
O10 0.00011 0.00255 0.00091
O11 0.00006 -0.00025 -0.00046
O12 -0.00064 0.00181 -0.00023
O13 0.00307 -0.00123 0.00087
O14 0.00304 0.00328 -0.00321
O15 0.00002 -0.00141 -0.00008
O16 -0.00086 -0.00136 0.00104
O17 0.00007 0.00091 -0.00181
O18 0.00790 -0.00074 0.00324
Na1 0.00053 0.00077 0.00014
Na2 0.00274 0.00612 0.00026
Na3 0.00028 0.00117 -0.00159
Na4 -0.00048 -0.00080 0.00072
Na5 -0.00049 -0.00225 -0.00297
Na6 -0.00162 -0.00226 0.00140
Na7 0.00372 0.00622 -0.00268
K1 0.00013 -0.00045 0.00046
K2 -0.00119 -0.00153 -0.00066
K3 0.00158 0.00264 -0.00058
K4 0.00188 0.00217 0.00353
K5 -0.00099 0.00099 -0.00058
K6 0.00038 0.00000 0.00108
K7 0.00002 0.00049 -0.00216
Ag1 -0.00005 -0.00171 -0.00076
Ag2 0.00077 0.00123 -0.00341
Ag3 0.00047 0.00230 -0.00046
Ag4 -0.00033 -0.00091 0.00286
Ag5 -0.00322 0.00167 -0.00049
Ag6 0.00271 0.00030 0.00014
Ag7 0.00214 0.00054 0.00139
Hg1 0.00037 -0.00059 -0.00008
Hg2 0.00024 -0.00359 0.00084
Hg3 0.00077 -0.00338 -0.00082
Hg4 0.00115 -0.00080 0.00002
Hg5 0.00012 -0.00201 0.00059
Hg6 0.00024 -0.00087 0.00076
Hg7 0.00010 0.00078 -0.00042
Hg8 0.00442 0.14268 0.06980
Tl1 -0.00366 0.00130 0.00076
Tl2 -0.00722 0.00736 -0.00860
Tl3 -0.00123 0.00201 0.00057
Tl4 0.00033 0.00301 -0.00212
Tl5 0.00088 -0.00197 0.00054
Tl6 -0.00146 -0.00019 -0.00075
Tl7 -0.00128 0.00168 0.00029

O2 moved by -0.00190 -0.01488 -0.00001
O1 0.00069 -0.00034 0.00033
O2 0.00170 0.14607 0.05694
O3 0.00046 -0.00285 0.00011
O4 0.00105 0.00235 -0.00018
O5 0.00392 0.00345 -0.00542
O6 0.00307 -0.00002 0.00161
O7 0.00589 0.00553 0.00065
O8 -0.00235 -0.00206 -0.00423
O9 0.00043 -0.00093 -0.00259
O10 -0.00045 0.00086 0.00113
O11 0.00009 -0.00030 -0.00071
O12 -0.00187 -0.00274 0.00266
O13 0.00006 0.00090 -0.00146
O14 -0.00200 -0.00293 0.00198
O15 0.00066 0.00000 0.00080
O16 0.00077 -0.00083 0.00022
O17 -0.00109 -0.00012 0.00170
O18 -0.00937 -0.00081 -0.00134
Na1 0.00036 -0.00080 -0.00055
Na2 -0.00171 -0.00557 0.00119
Na3 0.00015 0.00044 0.00178
Na4 0.00060 0.00129 -0.00031
Na5 -0.00157 0.00213 -0.00305
Na6 -0.00002 0.00226 -0.00060
Na7 -0.00244 -0.00701 0.00238
K1 -0.00017 0.00010 -0.00030
K2 0.00075 0.00038 0.00126
K3 -0.00236 -0.00036 0.00244
K4 -0.00168 -0.00276 -0.00219
K5 -0.00012 0.00172 0.00200
K6 0.00014 0.00034 0.00024
K7 0.00041 0.00013 -0.00060
Ag1 -0.00033 0.00029 -0.00012
Ag2 0.00047 0.00195 -0.00350
Ag3 -0.00005 0.00030 0.00034
Ag4 0.00028 0.00066 0.00159
Ag5 0.00121 -0.00181 -0.00010
Ag6 0.00179 0.00080 -0.00213
Ag7 0.00053 -0.00027 0.00349
Hg1 0.00000 0.00073 -0.00183
Hg2 0.00146 0.00513 -0.00185
Hg3 0.00172 -0.00141 -0.00106
Hg4 0.00112 -0.00085 -0.00001
Hg5 0.00015 -0.00226 -0.00035
Hg6 -0.00003 0.00024 0.00035
Hg7 0.00021 -0.00079 0.00029
Hg8 -0.00636 -0.13126 -0.06442
Tl1 -0.00242 0.00018 0.00199
Tl2 0.00728 -0.00567 0.00827
Tl3 -0.00129 0.00068 0.00342
Tl4 -0.00018 -0.00007 0.00372
Tl5 -0.00045 0.00217 -0.00070
Tl6 -0.00054 0.00022 -0.00027
Tl7 0.00150 -0.00651 -0.00289

O2 moved by 0.00201 0.00466 0.01412
O1 0.00051 -0.00040 -0.00002
O2 -0.00765 -0.10627 -0.11337
O3 -0.00112 -0.00016 0.00091
O4 -0.00094 -0.00146 0.00153
O5 -0.01180 0.00042 0.00943
O6 0.00186 0.00068 -0.00238
O7 -0.00679 0.00049 -0.00525
O8 0.00214 0.00436 0.00151
O9 0.00020 -0.00075 0.00122
O10 -0.00059 0.00103 0.00379
O11 -0.00014 -0.00038 0.00019
O12 -0.00058 0.00165 -0.00159
O13 0.00320 -0.00009 0.00222
O14 0.00227 0.00182 -0.00413
O15 0.00118 -0.00081 0.00239
O16 -0.00134 -0.00138 0.00316
O17 -0.00087 -0.00062 -0.00003
O18 0.00565 0.00102 -0.00409
Na1 0.00114 0.00065 -0.00076
Na2 -0.00097 0.00161 0.00773
Na3 0.00054 0.00055 -0.00217
Na4 -0.00015 -0.00020 0.00117
Na5 -0.00009 -0.00169 -0.00313
Na6 -0.00179 -0.00217 0.00199
Na7 -0.00046 0.00073 0.00555
K1 -0.00005 0.00001 -0.00051
K2 -0.00126 -0.00137 -0.00125
K3 0.00053 0.00177 0.00322
K4 -0.00233 0.00153 -0.00035
K5 -0.00185 -0.00008 -0.00086
K6 0.00007 0.00056 0.00048
K7 0.00009 0.00036 -0.00308
Ag1 -0.00003 -0.00174 -0.00167
Ag2 0.00054 0.00133 -0.00395
Ag3 0.00099 0.00185 -0.00014
Ag4 -0.00047 -0.00072 0.00297
Ag5 -0.00088 0.00067 0.00141
Ag6 0.00443 -0.00074 0.00087
Ag7 0.00389 0.00185 0.00082
Hg1 0.00027 0.00047 -0.00130
Hg2 -0.00023 -0.00323 0.00212
Hg3 0.00136 -0.00284 -0.00039
Hg4 0.00140 -0.00085 0.00012
Hg5 0.00024 -0.00115 -0.00036
Hg6 0.00010 -0.00075 0.00112
Hg7 0.00031 0.00043 0.00017
Hg8 0.00596 0.10401 0.07500
Tl1 -0.00435 0.00055 0.00022
Tl2 0.01221 -0.00205 0.02263
Tl3 -0.00062 0.00135 -0.00012
Tl4 -0.00037 0.00048 -0.00421
Tl5 0.00019 -0.00008 0.00066
Tl6 -0.00111 -0.00013 -0.00214
Tl7 -0.00237 -0.00016 0.00275

O2 moved by -0.00201 -0.00466 -0.01412
O1 -0.00024 0.00108 -0.00003
O2 0.00846 0.10060 0.11057
O3 -0.00026 -0.00133 0.00006
O4 0.00228 0.00088 0.00082
O5 0.00885 -0.00311 -0.01211
O6 -0.00048 0.00128 0.00250
O7 0.00610 -0.00321 0.00451
O8 -0.00065 -0.00439 -0.00284
O9 0.00029 -0.00123 -0.00312
O10 0.00026 0.00241 -0.00181
O11 0.00030 -0.00017 -0.00136
O12 -0.00193 -0.00256 0.00404
O13 -0.00009 -0.00022 -0.00282
O14 -0.00126 -0.00152 0.00295
O15 -0.00049 -0.00061 -0.00166
O16 0.00124 -0.00080 -0.00194
O17 -0.00014 0.00143 -0.00011
O18 -0.00707 -0.00260 0.00609
Na1 -0.00025 -0.00068 0.00036
Na2 0.00221 -0.00103 -0.00649
Na3 -0.00010 0.00106 0.00238
Na4 0.00026 0.00068 -0.00077
Na5 -0.00198 0.00158 -0.00289
Na6 0.00016 0.00219 -0.00120
Na7 0.00165 -0.00157 -0.00571
K1 0.00000 -0.00037 0.00068
K2 0.00082 0.00022 0.00187
K3 -0.00132 0.00054 -0.00138
K4 0.00261 -0.00212 0.00183
K5 0.00075 0.00280 0.00228
K6 0.00045 -0.00023 0.00085
K7 0.00035 0.00026 0.00032
Ag1 -0.00034 0.00032 0.00081
Ag2 0.00070 0.00184 -0.00296
Ag3 -0.00057 0.00076 0.00003
Ag4 0.00043 0.00048 0.00147
Ag5 -0.00114 -0.00081 -0.00202
Ag6 0.00006 0.00185 -0.00287
Ag7 -0.00125 -0.00155 0.00405
Hg1 0.00011 -0.00035 -0.00060
Hg2 0.00192 0.00475 -0.00317
Hg3 0.00114 -0.00197 -0.00149
Hg4 0.00086 -0.00079 -0.00011
Hg5 0.00003 -0.00313 0.00061
Hg6 0.00011 0.00012 -0.00001
Hg7 -0.00001 -0.00044 -0.00030
Hg8 -0.00777 -0.09444 -0.07205
Tl1 -0.00172 0.00091 0.00254
Tl2 -0.01384 0.00362 -0.02460
Tl3 -0.00190 0.00135 0.00412
Tl4 0.00049 0.00243 0.00586
Tl5 0.00026 0.00026 -0.00081
Tl6 -0.00089 0.00016 0.00113
Tl7 0.00259 -0.00466 -0.00537

O3 moved by 0.01500 0.00000 0.00001
O1 0.00446 -0.00180 -0.00223
O2 -0.00023 -0.00080 -0.00077
O3 -0.07883 0.00083 0.01104
O4 0.00010 -0.00081 0.00096
O5 -0.00185 -0.00166 -0.00168
O6 -0.00657 -0.00797 0.00124
O7 0.00149 -0.00424 -0.00168
O8 0.00099 0.00082 -0.00103
O9 0.00031 -0.00139 -0.00164
O10 0.00104 0.00235 0.00254
O11 -0.00045 0.00024 -0.00034
O12 0.00568 0.00210 -0.00633
O13 0.00376 -0.00059 -0.00047
O14 0.00098 0.00128 -0.00033
O15 0.00053 -0.00018 -0.00032
O16 0.00019 -0.00098 0.00069
O17 0.00477 0.00443 0.00161
O18 -0.00117 -0.00066 0.00086
Na1 0.00093 -0.00006 -0.00032
Na2 0.00029 0.00050 0.00066
Na3 -0.00013 0.00093 0.00001
Na4 0.00264 -0.00279 0.00232
Na5 0.02763 0.00076 0.00263
Na6 -0.00261 -0.00186 0.00076
Na7 0.00038 -0.00038 0.00001
K1 -0.00026 -0.00041 0.00084
K2 -0.00181 -0.00102 0.00084
K3 -0.00043 0.00277 -0.00084
K4 -0.00015 0.00082 0.00093
K5 -0.00026 0.00147 0.00051
K6 0.00276 -0.00397 -0.00181
K7 0.00001 0.00055 -0.00123
Ag1 -0.00006 -0.00054 -0.00098
Ag2 0.01060 0.01329 -0.01173
Ag3 0.00166 0.00227 0.00028
Ag4 -0.00011 -0.00080 0.00168
Ag5 -0.00169 0.00148 0.00104
Ag6 0.00245 0.00052 -0.00096
Ag7 0.00095 0.00000 0.00209
Hg1 -0.00583 0.00069 -0.00174
Hg2 0.00138 -0.00083 0.00110
Hg3 0.00939 -0.01259 -0.00866
Hg4 0.00126 -0.00075 -0.00015
Hg5 0.00023 -0.00312 -0.00046
Hg6 -0.00048 0.00001 0.00082
Hg7 -0.00007 0.00052 -0.00061
Hg8 -0.00085 0.00278 0.00057
Tl1 -0.00483 0.00172 0.00097
Tl2 -0.00017 0.00139 -0.00054
Tl3 -0.00112 0.00221 0.00116
Tl4 -0.00008 0.00196 0.00126
Tl5 0.02265 0.00125 0.00933
Tl6 -0.00081 0.00018 0.00004
Tl7 0.00139 0.00006 -0.00182

O3 moved by -0.01500 0.00000 -0.00001
O1 -0.00424 0.00252 0.00221
O2 -0.00144 0.00167 -0.00050
O3 0.07576 -0.00286 -0.00973
O4 0.00127 0.00024 0.00133
O5 -0.00107 -0.00102 -0.00103
O6 0.00806 0.00998 -0.00111
O7 -0.00206 0.00099 0.00078
O8 0.00057 -0.00072 -0.00024
O9 0.00018 -0.00059 -0.00028
O10 -0.00137 0.00108 -0.00048
O11 0.00060 -0.00079 -0.00082
O12 -0.00814 -0.00300 0.00867
O13 -0.00063 0.00027 -0.00013
O14 0.00003 -0.00097 -0.00086
O15 0.00015 -0.00126 0.00105
O16 -0.00028 -0.00122 0.00054
O17 -0.00582 -0.00361 -0.00172
O18 -0.00019 -0.00090 0.00106
Na1 -0.00003 0.00005 -0.00009
Na2 0.00107 0.00017 0.00055
Na3 0.00057 0.00069 0.00018
Na4 -0.00246 0.00336 -0.00198
Na5 -0.02703 -0.00086 -0.00808
Na6 0.00099 0.00190 0.00001
Na7 0.00069 -0.00058 -0.00003
K1 0.00022 0.00005 -0.00069
K2 0.00138 -0.00011 -0.00024
K3 -0.00048 -0.00030 0.00284
K4 0.00032 -0.00140 0.00037
K5 -0.00084 0.00126 0.00091
K6 -0.00218 0.00426 0.00309
K7 0.00042 0.00007 -0.00153
Ag1 -0.00033 -0.00087 0.00007
Ag2 -0.00908 -0.01012 0.00485
Ag3 -0.00123 0.00034 -0.00040
Ag4 0.00007 0.00058 0.00278
Ag5 -0.00040 -0.00168 -0.00172
Ag6 0.00207 0.00058 -0.00102
Ag7 0.00170 0.00026 0.00282
Hg1 0.00622 -0.00056 -0.00016
Hg2 0.00033 0.00231 -0.00208
Hg3 -0.00698 0.00780 0.00685
Hg4 0.00099 -0.00090 0.00018
Hg5 0.00003 -0.00116 0.00070
Hg6 0.00070 -0.00065 0.00030
Hg7 0.00036 -0.00051 0.00047
Hg8 -0.00018 0.00024 -0.00065
Tl1 -0.00128 -0.00031 0.00177
Tl2 0.00018 0.00048 0.00013
Tl3 -0.00139 0.00050 0.00286
Tl4 0.00015 0.00093 0.00041
Tl5 -0.02357 -0.00052 -0.01024
Tl6 -0.00119 -0.00017 -0.00106
Tl7 -0.00119 -0.00489 -0.00079

O3 moved by 0.00190 0.01488 0.00001
O1 -0.00228 0.00025 0.00126
O2 -0.00153 0.00247 -0.00065
O3 -0.00850 -0.12383 -0.02461
O4 0.00047 0.00022 -0.00146
O5 -0.00149 0.00017 -0.00098
O6 -0.00118 0.01273 -0.00657
O7 -0.00090 -0.00312 -0.00087
O8 0.00082 0.00101 -0.00165
O9 0.00060 0.00092 -0.00337
O10 -0.00033 0.00039 0.00386
O11 -0.00005 0.00011 0.00006
O12 -0.00001 -0.00293 -0.00354
O13 0.00194 0.00112 -0.00030
O14 -0.00007 -0.00052 -0.00154
O15 0.00006 0.00702 0.00193
O16 0.00035 -0.00180 0.00048
O17 0.00599 0.00499 0.00201
O18 0.00040 0.00108 -0.00105
Na1 0.00040 -0.00210 -0.00096
Na2 0.00043 -0.00117 0.00134
Na3 0.00004 0.00082 0.00068
Na4 -0.00258 -0.00204 0.00552
Na5 -0.00126 0.00445 -0.00359
Na6 0.00049 0.00208 0.00068
Na7 0.00068 -0.00057 0.00007
K1 0.00054 0.00061 -0.00172
K2 -0.00082 0.00110 -0.00024
K3 -0.00037 0.00049 0.00261
K4 0.00056 -0.00264 0.00031
K5 -0.00036 0.00112 0.00135
K6 -0.00083 0.01368 0.01020
K7 0.00011 -0.00019 -0.00163
Ag1 0.00001 0.00061 -0.00138
Ag2 0.02059 0.04648 -0.03355
Ag3 0.00005 0.00147 0.00058
Ag4 -0.00010 0.00010 0.00294
Ag5 -0.00228 -0.00370 -0.00253
Ag6 0.00194 0.00228 -0.00120
Ag7 0.00133 0.00078 0.00256
Hg1 -0.00052 0.00155 -0.00138
Hg2 0.00032 -0.00078 0.00119
Hg3 -0.01422 0.04655 0.04659
Hg4 0.00113 -0.00118 0.00024
Hg5 -0.00020 -0.00262 -0.00190
Hg6 0.00082 -0.00050 0.00163
Hg7 0.00001 -0.00008 0.00035
Hg8 0.00042 0.00055 0.00048
Tl1 -0.00480 -0.00337 0.00050
Tl2 -0.00027 -0.00075 0.00042
Tl3 -0.00165 0.00230 0.00425
Tl4 -0.00071 0.00158 -0.00117
Tl5 0.00877 0.00085 0.00438
Tl6 -0.00036 -0.00135 -0.00161
Tl7 -0.00156 -0.00671 0.00107

O3 moved by -0.00190 -0.01488 -0.00001
O1 0.00253 0.00041 -0.00133
O2 -0.00012 -0.00163 -0.00062
O3 0.00734 0.12518 0.02485
O4 0.00090 -0.00080 0.00378
O5 -0.00143 -0.00285 -0.00174
O6 0.00251 -0.01069 0.00661
O7 0.00031 -0.00005 -0.00002
O8 0.00074 -0.00094 0.00042
O9 -0.00012 -0.00292 0.00150
O10 0.00001 0.00303 -0.00185
O11 0.00021 -0.00066 -0.00122
O12 -0.00249 0.00200 0.00603
O13 0.00118 -0.00145 -0.00031
O14 0.00109 0.00084 0.00037
O15 0.00061 -0.00841 -0.00120
O16 -0.00043 -0.00040 0.00076
O17 -0.00692 -0.00418 -0.00212
O18 -0.00176 -0.00264 0.00298
Na1 0.00048 0.00207 0.00056
Na2 0.00092 0.00185 -0.00013
Na3 0.00040 0.00080 -0.00050
Na4 0.00285 0.00286 -0.00534
Na5 -0.00095 -0.00459 -0.00245
Na6 -0.00212 -0.00207 0.00009
Na7 0.00038 -0.00039 -0.00009
K1 -0.00057 -0.00096 0.00188
K2 0.00039 -0.00226 0.00087
K3 -0.00052 0.00202 -0.00066
K4 -0.00037 0.00207 0.00101
K5 -0.00074 0.00161 0.00006
K6 0.00117 -0.01235 -0.00809
K7 0.00032 0.00081 -0.00114
Ag1 -0.00040 -0.00204 0.00050
Ag2 -0.02037 -0.04613 0.02904
Ag3 0.00034 0.00111 -0.00073
Ag4 0.00005 -0.00033 0.00149
Ag5 0.00027 0.00355 0.00184
Ag6 0.00258 -0.00124 -0.00078
Ag7 0.00132 -0.00053 0.00233
Hg1 0.00087 -0.00140 -0.00053
Hg2 0.00136 0.00229 -0.00221
Hg3 0.01767 -0.05271 -0.05068
Hg4 0.00114 -0.00048 -0.00022
Hg5 0.00046 -0.00164 0.00214
Hg6 -0.00062 -0.00013 -0.00052
Hg7 0.00028 0.00009 -0.00049
Hg8 -0.00147 0.00246 -0.00060
Tl1 -0.00131 0.00477 0.00233
Tl2 0.00026 0.00264 -0.00084
Tl3 -0.00087 0.00038 -0.00027
Tl4 0.00080 0.00127 0.00290
Tl5 -0.00821 -0.00053 -0.00446
Tl6 -0.00165 0.00137 0.00057
Tl7 0.00176 0.00189 -0.00369

O3 moved by 0.00201 0.00466 0.01412
O1 -0.00405 0.00072 -0.00322
O2 -0.00101 0.00131 -0.00035
O3 -0.00128 -0.06300 -0.09005
O4 0.00089 -0.00123 0.00560
O5 -0.00148 -0.00084 -0.00336
O6 -0.00105 0.00106 -0.00209
O7 -0.00017 -0.00305 -0.00348
O8 0.00081 -0.00055 0.00020
O9 -0.00025 -0.00170 -0.00017
O10 0.00092 0.00255 0.00402
O11 -0.00005 -0.00030 0.00094
O12 -0.00273 -0.00190 0.00230
O13 0.00283 -0.00058 -0.00069
O14 -0.00017 0.00107 -0.00077
O15 -0.00033 0.00359 0.00217
O16 -0.00117 -0.00113 0.00100
O17 0.00383 0.00348 -0.00055
O18 -0.00069 -0.00138 0.00087
Na1 0.00000 -0.00092 -0.00040
Na2 0.00047 -0.00002 0.00134
Na3 0.00034 0.00095 -0.00036
Na4 -0.00010 -0.00005 0.00487
Na5 0.00466 0.00143 0.00124
Na6 -0.00086 -0.00058 0.00074
Na7 0.00080 -0.00076 -0.00039
K1 0.00097 -0.00033 -0.00195
K2 0.00039 -0.00015 0.00035
K3 -0.00004 0.00185 0.00028
K4 0.00054 -0.00087 0.00167
K5 -0.00081 0.00190 0.00022
K6 -0.00058 0.01246 0.01145
K7 0.00021 0.00051 -0.00204
Ag1 -0.00012 -0.00043 -0.00048
Ag2 -0.00296 -0.00056 -0.00301
Ag3 0.00027 0.00130 0.00066
Ag4 -0.00012 -0.00056 0.00195
Ag5 -0.00257 -0.00403 -0.00462
Ag6 0.00209 0.00122 -0.00017
Ag7 0.00185 0.00054 0.00239
Hg1 -0.00134 0.00112 -0.00083
Hg2 0.00013 0.00191 -0.00147
Hg3 -0.01455 0.04919 0.05610
Hg4 0.00118 -0.00090 0.00135
Hg5 0.00007 -0.00393 -0.00200
Hg6 0.00051 -0.00067 0.00130
Hg7 0.00032 -0.00121 -0.00030
Hg8 0.00028 0.00083 0.00156
Tl1 -0.00140 0.00163 0.00215
Tl2 0.00002 0.00095 -0.00022
Tl3 0.00060 0.00143 0.00304
Tl4 -0.00102 0.00208 0.00297
Tl5 0.01688 -0.00203 0.01598
Tl6 -0.00081 0.00060 -0.00210
Tl7 -0.00009 -0.00205 -0.00354

O3 moved by -0.00201 -0.00466 -0.01412
O1 0.00432 -0.00004 0.00316
O2 -0.00063 -0.00048 -0.00093
O3 -0.00153 0.06406 0.09448
O4 0.00048 0.00064 -0.00325
O5 -0.00144 -0.00184 0.00067
O6 0.00246 0.00079 0.00222
O7 -0.00042 -0.00011 0.00262
O8 0.00076 0.00060 -0.00144
O9 0.00074 -0.00026 -0.00175
O10 -0.00121 0.00088 -0.00198
O11 0.00020 -0.00024 -0.00213
O12 0.00026 0.00102 0.00017
O13 0.00033 0.00026 0.00009
O14 0.00120 -0.00074 -0.00040
O15 0.00100 -0.00494 -0.00144
O16 0.00111 -0.00108 0.00023
O17 -0.00486 -0.00271 0.00039
O18 -0.00069 -0.00019 0.00107
Na1 0.00088 0.00090 -0.00001
Na2 0.00089 0.00071 -0.00014
Na3 0.00009 0.00067 0.00055
Na4 0.00026 0.00061 -0.00453
Na5 -0.00657 -0.00158 -0.00730
Na6 -0.00078 0.00058 0.00003
Na7 0.00026 -0.00020 0.00037
K1 -0.00100 -0.00003 0.00210
K2 -0.00083 -0.00099 0.00028
K3 -0.00086 0.00066 0.00168
K4 -0.00036 0.00030 -0.00036
K5 -0.00029 0.00083 0.00119
K6 0.00097 -0.01119 -0.00968
K7 0.00022 0.00011 -0.00072
Ag1 -0.00028 -0.00096 -0.00044
Ag2 0.00427 0.00377 -0.00402
Ag3 0.00012 0.00127 -0.00081
Ag4 0.00008 0.00033 0.00249
Ag5 0.00058 0.00385 0.00398
Ag6 0.00245 -0.00015 -0.00182
Ag7 0.00079 -0.00030 0.00248
Hg1 0.00170 -0.00100 -0.00108
Hg2 0.00157 -0.00041 0.00045
Hg3 0.01872 -0.05774 -0.06132
Hg4 0.00107 -0.00073 -0.00143
Hg5 0.00019 -0.00035 0.00224
Hg6 -0.00032 0.00003 -0.00019
Hg7 -0.00002 0.00121 0.00017
Hg8 -0.00135 0.00219 -0.00168
Tl1 -0.00471 -0.00020 0.00058
Tl2 -0.00001 0.00095 -0.00021
Tl3 -0.00312 0.00129 0.00098
Tl4 0.00109 0.00080 -0.00127
Tl5 -0.01687 0.00250 -0.01623
Tl6 -0.00119 -0.00060 0.00108
Tl7 0.00030 -0.00274 0.00090

O4 moved by 0.01500 0.00000 0.00001
O1 0.00036 0.00003 0.00025
O2 0.00524 -0.00071 -0.00281
O3 -0.00126 -0.00089 0.00084
O4 -0.05947 0.00671 -0.02650
O5 -0.00046 -0.00063 -0.00088
O6 -0.00296 -0.00229 -0.00072
O7 -0.00008 -0.00187 -0.00021
O8 0.00369 0.00008 -0.00087
O9 -0.00074 0.00340 0.00498
O10 0.00080 0.00100 0.00124
O11 -0.00042 -0.00077 -0.00095
O12 -0.00107 -0.00071 0.00122
O13 0.00143 0.00015 0.00006
O14 0.00004 -0.00238 -0.00120
O15 0.00024 0.00002 0.00148
O16 0.00448 -0.00455 0.00879
O17 -0.00013 0.00015 0.00026
O18 0.00664 -0.00180 0.00418
Na1 0.00041 -0.00012 -0.00057
Na2 -0.00023 0.00011 0.00039
Na3 -0.00157 -0.00005 -0.00157
Na4 0.00020 0.00098 -0.00016
Na5 -0.00111 0.00006 -0.00309
Na6 -0.00082 0.00012 0.00032
Na7 0.01536 -0.00765 -0.00108
K1 0.00006 0.00052 -0.00032
K2 -0.00040 -0.00054 -0.00018
K3 0.00937 0.01016 -0.00189
K4 0.00070 -0.00034 0.00084
K5 0.00414 -0.00014 0.00028
K6 0.00041 0.00038 0.00042
K7 -0.00029 0.00024 -0.00116
Ag1 0.00054 -0.00057 -0.00095
Ag2 0.00073 0.00172 -0.00420
Ag3 0.00066 0.00154 0.00143
Ag4 0.00030 0.00029 0.00208
Ag5 -0.00093 -0.00016 -0.00027
Ag6 0.00116 -0.00094 -0.00201
Ag7 -0.00090 0.00111 0.00297
Hg1 -0.00031 0.00014 -0.00100
Hg2 -0.00011 0.00128 0.00021
Hg3 0.00153 -0.00249 -0.00133
Hg4 0.00110 -0.00079 -0.00003
Hg5 -0.00010 -0.00171 0.00043
Hg6 -0.00024 0.00024 0.00020
Hg7 0.00053 -0.00157 0.00034
Hg8 -0.00072 0.00282 0.00113
Tl1 -0.00291 0.00131 -0.00030
Tl2 -0.00707 -0.00045 -0.00014
Tl3 0.00585 -0.00031 -0.00293
Tl4 -0.00032 0.00132 0.00067
Tl5 0.00070 0.00045 0.00008
Tl6 -0.00053 -0.00167 -0.00064
Tl7 0.01854 -0.00025 0.02298

O4 moved by -0.01500 0.00000 -0.00001
O1 -0.00008 0.00066 -0.00030
O2 -0.00692 0.00159 0.00159
O3 -0.00010 -0.00061 0.00014
O4 0.06227 -0.00741 0.02739
O5 -0.00248 -0.00206 -0.00182
O6 0.00439 0.00425 0.00084
O7 -0.00054 -0.00130 -0.00067
O8 -0.00214 -0.00002 -0.00037
O9 0.00126 -0.00539 -0.00687
O10 -0.00114 0.00241 0.00077
O11 0.00057 0.00022 -0.00023
O12 -0.00144 -0.00022 0.00123
O13 0.00171 -0.00048 -0.00067
O14 0.00099 0.00270 0.00002
O15 0.00044 -0.00142 -0.00076
O16 -0.00462 0.00241 -0.00770
O17 -0.00089 0.00063 -0.00039
O18 -0.00792 0.00018 -0.00217
Na1 0.00049 0.00011 0.00016
Na2 0.00160 0.00057 0.00082
Na3 0.00201 0.00168 0.00180
Na4 -0.00008 -0.00049 0.00056
Na5 -0.00096 -0.00015 -0.00292
Na6 -0.00080 -0.00010 0.00046
Na7 -0.01542 0.00768 0.00124
K1 -0.00010 -0.00087 0.00049
K2 -0.00004 -0.00061 0.00080
K3 -0.01062 -0.00825 0.00405
K4 -0.00052 -0.00023 0.00046
K5 -0.00509 0.00265 0.00103
K6 0.00012 -0.00004 0.00090
K7 0.00072 0.00038 -0.00160
Ag1 -0.00091 -0.00088 0.00009
Ag2 0.00051 0.00144 -0.00272
Ag3 -0.00026 0.00107 -0.00153
Ag4 -0.00034 -0.00051 0.00235
Ag5 -0.00110 0.00002 -0.00036
Ag6 0.00339 0.00205 0.00003
Ag7 0.00357 -0.00086 0.00194
Hg1 0.00068 -0.00001 -0.00090
Hg2 0.00179 0.00024 -0.00123
Hg3 0.00095 -0.00232 -0.00056
Hg4 0.00116 -0.00085 0.00003
Hg5 0.00036 -0.00256 -0.00017
Hg6 0.00045 -0.00087 0.00090
Hg7 -0.00023 0.00159 -0.00049
Hg8 -0.00032 0.00016 -0.00125
Tl1 -0.00317 0.00016 0.00305
Tl2 0.00704 0.00234 -0.00029
Tl3 -0.00840 0.00296 0.00740
Tl4 0.00040 0.00156 0.00103
Tl5 -0.00027 -0.00026 -0.00023
Tl6 -0.00147 0.00168 -0.00037
Tl7 -0.01846 -0.00465 -0.02492

O4 moved by 0.00190 0.01488 0.00001
O1 0.00059 0.00044 -0.00071
O2 -0.00011 -0.00235 -0.00128
O3 -0.00127 -0.00019 -0.00057
O4 0.00065 -0.04159 0.00808
O5 -0.00136 -0.00171 -0.00171
O6 -0.00096 0.00174 -0.00587
O7 -0.00042 -0.00166 -0.00058
O8 0.00225 -0.00005 -0.00026
O9 0.00285 0.00111 0.01022
O10 0.00058 0.00134 0.00004
O11 -0.00021 0.00266 0.00012
O12 -0.00103 0.00034 0.00096
O13 0.00249 -0.00055 0.00011
O14 -0.00065 0.00358 -0.00066
O15 0.00041 -0.00096 0.00151
O16 -0.00170 -0.00222 -0.00050
O17 -0.00070 0.00048 -0.00073
O18 -0.00441 -0.00214 -0.00153
Na1 0.00065 -0.00012 -0.00017
Na2 0.00064 0.00052 0.00101
Na3 -0.00075 0.00156 -0.00136
Na4 0.00044 -0.00025 0.00066
Na5 -0.00103 -0.00009 -0.00268
Na6 -0.00064 -0.00032 0.00016
Na7 -0.00849 0.01063 0.00070
K1 0.00009 -0.00051 0.00055
K2 -0.00011 -0.00053 0.00065
K3 0.00914 0.01539 -0.00322
K4 -0.00008 0.00015 0.00120
K5 -0.00047 0.00373 0.00029
K6 0.00053 -0.00017 0.00120
K7 0.00030 -0.00023 -0.00190
Ag1 -0.00052 -0.00007 -0.00058
Ag2 0.00057 0.00167 -0.00177
Ag3 -0.00012 0.00161 -0.00122
Ag4 -0.00016 -0.00137 0.00308
Ag5 -0.00128 0.00023 -0.00055
Ag6 0.00265 0.00107 -0.00057
Ag7 0.00149 0.00022 0.00217
Hg1 -0.00020 -0.00004 -0.00073
Hg2 0.00077 -0.00100 0.00064
Hg3 0.00071 -0.00278 -0.00104
Hg4 0.00107 -0.00091 -0.00012
Hg5 0.00013 -0.00318 0.00087
Hg6 0.00055 -0.00051 0.00054
Hg7 -0.00082 -0.00164 0.00076
Hg8 -0.00043 0.00208 0.00010
Tl1 -0.00366 0.00157 -0.00175
Tl2 0.00051 0.00407 -0.00103
Tl3 -0.00259 0.01100 -0.01380
Tl4 -0.00013 0.00131 0.00125
Tl5 -0.00020 -0.00193 0.00076
Tl6 -0.00115 -0.00304 -0.00101
Tl7 0.00562 0.00360 0.01039

O4 moved by -0.00190 -0.01488 -0.00001
O1 -0.00031 0.00024 0.00067
O2 -0.00152 0.00320 -0.00001
O3 -0.00008 -0.00131 0.00154
O4 0.00210 0.04208 -0.00581
O5 -0.00156 -0.00098 -0.00100
O6 0.00240 0.00024 0.00605
O7 -0.00019 -0.00150 -0.00032
O8 -0.00070 0.00014 -0.00098
O9 -0.00239 -0.00305 -0.01218
O10 -0.00090 0.00205 0.00196
O11 0.00036 -0.00318 -0.00130
O12 -0.00149 -0.00127 0.00149
O13 0.00064 0.00023 -0.00072
O14 0.00164 -0.00321 -0.00053
O15 0.00027 -0.00045 -0.00080
O16 0.00164 -0.00001 0.00175
O17 -0.00032 0.00031 0.00059
O18 0.00303 0.00061 0.00347
Na1 0.00025 0.00011 -0.00023
Na2 0.00073 0.00015 0.00020
Na3 0.00117 0.00004 0.00154
Na4 -0.00033 0.00073 -0.00027
Na5 -0.00105 -0.00001 -0.00333
Na6 -0.00097 0.00034 0.00062
Na7 0.00906 -0.01136 -0.00066
K1 -0.00012 0.00016 -0.00039
K2 -0.00033 -0.00061 -0.00003
K3 -0.01088 -0.01372 0.00553
K4 0.00026 -0.00073 0.00011
K5 -0.00041 -0.00125 0.00098
K6 0.00000 0.00050 0.00013
K7 0.00012 0.00086 -0.00086
Ag1 0.00015 -0.00137 -0.00030
Ag2 0.00067 0.00150 -0.00513
Ag3 0.00053 0.00098 0.00109
Ag4 0.00012 0.00113 0.00137
Ag5 -0.00075 -0.00036 -0.00008
Ag6 0.00190 0.00006 -0.00141
Ag7 0.00115 0.00005 0.00274
Hg1 0.00057 0.00017 -0.00117
Hg2 0.00092 0.00250 -0.00167
Hg3 0.00175 -0.00203 -0.00085
Hg4 0.00119 -0.00073 0.00011
Hg5 0.00012 -0.00108 -0.00059
Hg6 -0.00034 -0.00013 0.00056
Hg7 0.00110 0.00167 -0.00088
Hg8 -0.00062 0.00093 -0.00021
Tl1 -0.00241 -0.00011 0.00450
Tl2 -0.00049 -0.00219 0.00061
Tl3 0.00004 -0.00851 0.01803
Tl4 0.00021 0.00156 0.00046
Tl5 0.00063 0.00213 -0.00091
Tl6 -0.00084 0.00304 0.00002
Tl7 -0.00565 -0.00858 -0.01342

O4 moved by 0.00201 0.00466 0.01412
O1 0.00033 -0.00019 0.00174
O2 -0.00307 0.00108 -0.00083
O3 -0.00110 -0.00306 0.00542
O4 -0.03149 -0.00295 -0.13157
O5 0.00148 0.00175 0.00311
O6 -0.00365 -0.00828 0.00416
O7 0.00000 -0.00177 0.00182
O8 0.00162 0.00037 -0.00276
O9 0.00447 0.01056 0.01245
O10 -0.00099 -0.00003 0.00142
O11 -0.00048 0.00148 -0.00080
O12 -0.00084 -0.00020 0.00103
O13 0.00179 0.00044 0.00057
O14 0.00034 0.00217 -0.00241
O15 0.00000 0.00332 0.00247
O16 0.01113 -0.00638 0.00139
O17 0.00046 -0.00043 0.00116
O18 0.00803 -0.00429 -0.00383
Na1 0.00034 -0.00024 -0.00211
Na2 -0.00185 0.00092 -0.00007
Na3 -0.00178 -0.00012 -0.00008
Na4 -0.00041 0.00221 0.00001
Na5 -0.00072 0.00010 -0.00388
Na6 -0.00049 -0.00001 0.00021
Na7 -0.00253 0.00342 0.00468
K1 -0.00048 0.00192 0.00033
K2 -0.00166 -0.00028 -0.00161
K3 0.00162 0.00357 0.00370
K4 0.00100 -0.00086 -0.00094
K5 -0.00048 0.00278 0.00415
K6 0.00027 0.00154 -0.00094
K7 0.00010 -0.00026 -0.00132
Ag1 0.00392 -0.00288 0.00127
Ag2 0.00111 0.00191 -0.01107
Ag3 -0.00054 0.00090 0.00126
Ag4 -0.00044 -0.00052 0.00333
Ag5 -0.00089 -0.00052 0.00102
Ag6 -0.00083 -0.00614 -0.00545
Ag7 -0.00139 0.00123 0.00329
Hg1 -0.00032 0.00023 -0.00118
Hg2 0.00021 0.00102 0.00074
Hg3 0.00269 -0.00270 -0.00278
Hg4 0.00129 -0.00063 0.00053
Hg5 0.00017 -0.00127 0.00081
Hg6 0.00018 0.00031 -0.00016
Hg7 -0.00050 0.00076 0.00163
Hg8 -0.00065 0.00062 -0.00099
Tl1 -0.00282 0.00200 -0.00109
Tl2 -0.00248 -0.00085 0.00357
Tl3 -0.00284 -0.00676 0.05383
Tl4 -0.00073 0.00051 -0.00201
Tl5 0.00081 0.00317 -0.00120
Tl6 -0.00100 -0.00513 -0.00027
Tl7 0.02414 0.00646 0.05836

O4 moved by -0.00201 -0.00466 -0.01412
O1 -0.00005 0.00088 -0.00179
O2 0.00145 -0.00028 -0.00051
O3 -0.00026 0.00155 -0.00451
O4 0.03102 0.00211 0.13438
O5 -0.00437 -0.00443 -0.00581
O6 0.00501 0.01009 -0.00400
O7 -0.00061 -0.00141 -0.00270
O8 -0.00003 -0.00027 0.00153
O9 -0.00410 -0.01293 -0.01447
O10 0.00067 0.00350 0.00062
O11 0.00063 -0.00203 -0.00036
O12 -0.00164 -0.00068 0.00140
O13 0.00134 -0.00075 -0.00118
O14 0.00066 -0.00190 0.00120
O15 0.00068 -0.00476 -0.00174
O16 -0.01143 0.00427 -0.00010
O17 -0.00146 0.00121 -0.00128
O18 -0.00935 0.00267 0.00569
Na1 0.00054 0.00023 0.00169
Na2 0.00318 -0.00024 0.00129
Na3 0.00222 0.00174 0.00024
Na4 0.00052 -0.00172 0.00041
Na5 -0.00137 -0.00020 -0.00213
Na6 -0.00113 0.00003 0.00057
Na7 0.00359 -0.00438 -0.00475
K1 0.00044 -0.00227 -0.00019
K2 0.00125 -0.00086 0.00224
K3 -0.00249 -0.00102 -0.00171
K4 -0.00081 0.00029 0.00226
K5 -0.00047 -0.00025 -0.00285
K6 0.00025 -0.00121 0.00226
K7 0.00033 0.00088 -0.00145
Ag1 -0.00427 0.00147 -0.00223
Ag2 0.00008 0.00129 0.00430
Ag3 0.00096 0.00182 -0.00133
Ag4 0.00040 0.00030 0.00110
Ag5 -0.00115 0.00039 -0.00162
Ag6 0.00537 0.00724 0.00351
Ag7 0.00406 -0.00097 0.00160
Hg1 0.00070 -0.00010 -0.00072
Hg2 0.00147 0.00044 -0.00172
Hg3 -0.00020 -0.00210 0.00089
Hg4 0.00097 -0.00101 -0.00052
Hg5 0.00011 -0.00300 -0.00057
Hg6 0.00002 -0.00094 0.00126
Hg7 0.00084 -0.00065 -0.00180
Hg8 -0.00040 0.00242 0.00090
Tl1 -0.00323 -0.00051 0.00383
Tl2 0.00250 0.00275 -0.00397
Tl3 -0.00013 0.01053 -0.05518
Tl4 0.00081 0.00235 0.00371
Tl5 -0.00036 -0.00298 0.00108
Tl6 -0.00102 0.00520 -0.00076
Tl7 -0.02169 -0.01178 -0.05585

O5 moved by 0.01500 0.00000 0.00001
O1 0.00069 -0.00014 -0.00032
O2 -0.00104 -0.00500 -0.00980
O3 -0.00107 -0.00073 0.00052
O4 0.00169 -0.00032 0.00412
O5 -0.08521 -0.03112 -0.01553
O6 0.00161 0.00150 -0.00069
O7 0.00059 0.00745 0.00203
O8 0.00061 -0.00042 -0.00035
O9 0.00084 -0.00053 -0.00197
O10 -0.00051 0.00390 0.00209
O11 -0.00089 0.00076 -0.00111
O12 -0.00217 -0.00064 0.00066
O13 0.01342 0.00433 0.00305
O14 0.00357 0.00018 -0.00045
O15 0.00301 -0.00039 -0.00037
O16 0.00001 -0.00093 0.00098
O17 -0.00293 0.00294 -0.00026
O18 -0.00191 -0.00090 0.00170
Na1 0.01748 0.01452 -0.01332
Na2 0.00445 0.00050 0.00075
Na3 -0.00040 0.00093 -0.00016
Na4 0.00020 0.00013 0.00024
Na5 -0.00013 -0.00085 -0.00270
Na6 -0.00189 -0.00112 0.00109
Na7 -0.00083 -0.00050 0.00107
K1 -0.00025 -0.00025 -0.00008
K2 -0.00130 -0.00073 0.00009
K3 -0.00112 0.00163 0.00134
K4 -0.00480 0.00164 0.00108
K5 -0.00009 0.00153 0.00067
K6 -0.00014 -0.00028 0.00062
K7 -0.00002 0.00100 -0.00371
Ag1 0.00157 -0.00363 -0.00139
Ag2 0.00256 0.00077 -0.00331
Ag3 -0.00058 0.00241 -0.00266
Ag4 0.00007 -0.00007 0.00212
Ag5 -0.00029 -0.00057 -0.00063
Ag6 0.03684 -0.01165 0.02232
Ag7 0.00135 -0.00012 0.00231
Hg1 0.00106 0.00041 -0.00104
Hg2 0.00088 0.00115 -0.00082
Hg3 0.00255 -0.00201 0.00016
Hg4 0.00109 -0.00100 0.00006
Hg5 0.00083 -0.00343 -0.00057
Hg6 0.00032 -0.00047 0.00096
Hg7 0.00030 -0.00006 -0.00047
Hg8 0.00494 0.00330 -0.00634
Tl1 -0.00759 -0.00166 0.00280
Tl2 0.00324 0.00190 0.00106
Tl3 -0.00193 0.00229 0.00106
Tl4 0.01156 0.01955 0.01460
Tl5 -0.00016 0.00039 0.00024
Tl6 -0.00115 -0.00023 0.00034
Tl7 0.00109 -0.00538 -0.00200

O5 moved by -0.01500 0.00000 -0.00001
O1 -0.00043 0.00082 0.00028
O2 -0.00066 0.00581 0.00849
O3 -0.00029 -0.00076 0.00046
O4 -0.00033 -0.00026 -0.00183
O5 0.08501 0.02672 0.01387
O6 -0.00018 0.00044 0.00081
O7 -0.00121 -0.01050 -0.00287
O8 0.00095 0.00050 -0.00089
O9 -0.00034 -0.00147 0.00010
O10 0.00019 -0.00052 -0.00009
O11 0.00106 -0.00130 -0.00009
O12 -0.00033 -0.00026 0.00179
O13 -0.01025 -0.00456 -0.00356
O14 -0.00257 0.00015 -0.00074
O15 -0.00233 -0.00103 0.00112
O16 -0.00010 -0.00126 0.00025
O17 0.00194 -0.00209 0.00013
O18 0.00057 -0.00067 0.00024
Na1 -0.01706 -0.01533 0.01364
Na2 -0.00311 0.00033 0.00057
Na3 0.00086 0.00068 0.00036
Na4 -0.00009 0.00036 0.00016
Na5 -0.00196 0.00076 -0.00333
Na6 0.00028 0.00114 -0.00032
Na7 0.00189 -0.00045 -0.00109
K1 0.00021 -0.00010 0.00024
K2 0.00089 -0.00041 0.00052
K3 0.00022 0.00086 0.00063
K4 0.00498 -0.00219 0.00024
K5 -0.00102 0.00120 0.00075
K6 0.00066 0.00062 0.00070
K7 0.00047 -0.00039 0.00095
Ag1 -0.00197 0.00223 0.00052
Ag2 -0.00134 0.00239 -0.00359
Ag3 0.00099 0.00022 0.00251
Ag4 -0.00012 -0.00016 0.00232
Ag5 -0.00175 0.00044 0.00002
Ag6 -0.03483 0.01420 -0.02624
Ag7 0.00131 0.00038 0.00259
Hg1 -0.00065 -0.00029 -0.00086
Hg2 0.00080 0.00034 -0.00019
Hg3 -0.00007 -0.00280 -0.00205
Hg4 0.00117 -0.00065 -0.00005
Hg5 -0.00058 -0.00084 0.00084
Hg6 -0.00011 -0.00017 0.00014
Hg7 -0.00001 0.00008 0.00033
Hg8 -0.00575 -0.00005 0.00581
Tl1 0.00150 0.00317 -0.00001
Tl2 -0.00324 -0.00002 -0.00148
Tl3 -0.00058 0.00038 0.00292
Tl4 -0.01149 -0.01632 -0.01255
Tl5 0.00061 -0.00020 -0.00039
Tl6 -0.00087 0.00026 -0.00136
Tl7 -0.00091 0.00055 -0.00062

O5 moved by 0.00190 0.01488 0.00001
O1 -0.00287 0.00198 -0.00024
O2 -0.00247 -0.00488 0.00184
O3 -0.00105 0.00079 0.00055
O4 0.00152 -0.00075 0.00485
O5 -0.04135 -0.13726 -0.03046
O6 0.00083 0.00163 0.00084
O7 0.00296 0.00554 -0.00139
O8 0.00071 -0.00046 -0.00014
O9 0.00059 -0.00205 -0.00054
O10 0.00028 0.00683 0.00034
O11 0.00066 0.00217 -0.00424
O12 -0.00109 0.00084 0.00184
O13 0.00542 -0.00554 -0.00155
O14 0.00147 0.00059 -0.00116
O15 0.00324 -0.00261 -0.00152
O16 -0.00105 -0.00053 0.00141
O17 0.00004 0.01267 -0.00156
O18 0.00005 -0.00110 0.00422
Na1 0.01324 0.01752 -0.01255
Na2 0.00071 0.01976 0.01205
Na3 -0.00094 0.00141 -0.00103
Na4 -0.00083 -0.00079 -0.00101
Na5 -0.00087 -0.00273 -0.00263
Na6 -0.00127 -0.00076 0.00095
Na7 0.00013 -0.00020 0.00012
K1 0.00004 -0.00097 0.00075
K2 -0.00117 -0.00215 0.00062
K3 -0.00044 0.00121 0.00058
K4 0.00360 -0.00009 0.00017
K5 -0.00036 0.00184 0.00043
K6 -0.00066 -0.00090 0.00105
K7 0.00172 0.00118 0.00139
Ag1 0.00202 -0.00537 -0.00168
Ag2 0.00055 0.00191 -0.00272
Ag3 0.00016 0.00147 -0.00009
Ag4 0.00002 -0.00043 0.00228
Ag5 -0.00094 0.00019 -0.00080
Ag6 -0.01691 0.01275 -0.01218
Ag7 0.00199 -0.00022 0.00250
Hg1 0.00605 -0.00309 0.00089
Hg2 0.00115 0.00053 -0.00097
Hg3 0.00162 -0.00184 -0.00186
Hg4 0.00104 -0.00061 0.00030
Hg5 0.00136 -0.00486 0.00129
Hg6 0.00000 -0.00037 0.00048
Hg7 0.00016 -0.00031 -0.00083
Hg8 0.00822 0.01241 -0.00855
Tl1 -0.00581 0.00327 0.00147
Tl2 0.00066 0.00202 -0.00222
Tl3 -0.00122 0.00287 0.00065
Tl4 0.02010 0.06963 0.05027
Tl5 0.00078 -0.00087 -0.00096
Tl6 -0.00198 0.00058 0.00093
Tl7 0.00024 -0.00188 -0.00209

O5 moved by -0.00190 -0.01488 -0.00001
O1 0.00319 -0.00131 0.00019
O2 0.00082 0.00575 -0.00309
O3 -0.00032 -0.00231 0.00042
O4 -0.00015 0.00017 -0.00253
O5 0.03757 0.13367 0.02535
O6 0.00058 0.00033 -0.00073
O7 -0.00337 -0.00846 0.00042
O8 0.00085 0.00054 -0.00109
O9 -0.00011 0.00007 -0.00137
O10 -0.00061 -0.00342 0.00169
O11 -0.00051 -0.00269 0.00308
O12 -0.00142 -0.00176 0.00059
O13 -0.00222 0.00519 0.00092
O14 -0.00046 -0.00029 0.00000
O15 -0.00257 0.00120 0.00225
O16 0.00097 -0.00166 -0.00017
O17 -0.00108 -0.01206 0.00145
O18 -0.00142 -0.00047 -0.00232
Na1 -0.01334 -0.01823 0.01310
Na2 0.00065 -0.02034 -0.01217
Na3 0.00136 0.00022 0.00121
Na4 0.00096 0.00130 0.00142
Na5 -0.00119 0.00264 -0.00338
Na6 -0.00034 0.00080 -0.00017
Na7 0.00093 -0.00077 -0.00015
K1 -0.00009 0.00062 -0.00060
K2 0.00074 0.00102 0.00000
K3 -0.00045 0.00128 0.00139
K4 -0.00341 -0.00051 0.00114
K5 -0.00074 0.00089 0.00099
K6 0.00120 0.00124 0.00026
K7 -0.00129 -0.00056 -0.00415
Ag1 -0.00236 0.00394 0.00083
Ag2 0.00067 0.00128 -0.00418
Ag3 0.00024 0.00113 -0.00006
Ag4 -0.00007 0.00021 0.00215
Ag5 -0.00110 -0.00032 0.00017
Ag6 0.02126 -0.01187 0.01016
Ag7 0.00067 0.00047 0.00239
Hg1 -0.00575 0.00326 -0.00280
Hg2 0.00052 0.00097 -0.00003
Hg3 0.00089 -0.00294 -0.00002
Hg4 0.00122 -0.00103 -0.00030
Hg5 -0.00109 0.00059 -0.00107
Hg6 0.00021 -0.00026 0.00063
Hg7 0.00012 0.00032 0.00069
Hg8 -0.00906 -0.00935 0.00821
Tl1 -0.00027 -0.00183 0.00130
Tl2 -0.00068 -0.00014 0.00181
Tl3 -0.00129 -0.00017 0.00334
Tl4 -0.01844 -0.06390 -0.04543
Tl5 -0.00035 0.00107 0.00082
Tl6 -0.00002 -0.00056 -0.00194
Tl7 -0.00002 -0.00297 -0.00051

O5 moved by 0.00201 0.00466 0.01412
O1 -0.00005 0.00068 -0.00083
O2 -0.00343 0.00237 0.00895
O3 -0.00114 0.00015 -0.00160
O4 0.00148 -0.00083 0.00712
O5 -0.03641 -0.07260 -0.10713
O6 0.00100 0.00239 -0.00047
O7 0.00102 -0.00598 -0.01100
O8 0.00077 0.00040 0.00113
O9 0.00057 -0.00126 -0.00015
O10 0.00019 0.00810 0.00281
O11 -0.00188 -0.00088 0.00205
O12 -0.00154 -0.00056 0.00124
O13 0.01005 -0.00225 -0.00012
O14 0.00057 -0.00267 0.00269
O15 0.00033 -0.00176 0.00029
O16 -0.00145 -0.00034 0.00244
O17 -0.00092 0.00470 -0.00312
O18 0.00013 -0.00049 0.00385
Na1 -0.00623 -0.00679 0.00966
Na2 0.00092 0.02164 0.02030
Na3 -0.00105 0.00131 -0.00186
Na4 -0.00031 -0.00047 0.00019
Na5 -0.00089 -0.00144 -0.00131
Na6 -0.00072 0.00135 0.00068
Na7 0.00086 -0.00049 -0.00198
K1 -0.00033 -0.00072 -0.00019
K2 -0.00187 -0.00206 0.00131
K3 -0.00019 0.00075 0.00032
K4 0.00076 -0.00022 0.00273
K5 -0.00036 0.00139 -0.00064
K6 0.00024 -0.00002 0.00112
K7 -0.00106 0.00162 -0.00397
Ag1 0.00334 -0.00707 -0.00326
Ag2 0.00126 0.00075 -0.00247
Ag3 0.00084 0.00156 -0.00155
Ag4 0.00027 0.00056 0.00156
Ag5 -0.00131 -0.00033 -0.00070
Ag6 0.01933 -0.00374 0.01485
Ag7 0.00211 -0.00018 0.00158
Hg1 0.00183 -0.00081 0.00000
Hg2 0.00108 0.00062 -0.00097
Hg3 0.00203 -0.00163 0.00078
Hg4 0.00120 -0.00097 -0.00036
Hg5 0.00167 -0.00267 -0.00066
Hg6 -0.00021 -0.00034 0.00063
Hg7 0.00032 -0.00109 -0.00106
Hg8 -0.00110 0.00552 0.00523
Tl1 -0.00663 0.00159 0.00280
Tl2 -0.00132 0.00115 -0.00428
Tl3 -0.00120 0.00300 -0.00041
Tl4 0.01635 0.06297 0.05745
Tl5 0.00031 -0.00039 0.00043
Tl6 0.00004 0.00069 -0.00139
Tl7 0.00079 -0.00422 -0.00260

O5 moved by -0.00201 -0.00466 -0.01412
O1 0.00032 0.00001 0.00078
O2 0.00186 -0.00155 -0.01028
O3 -0.00024 -0.00163 0.00256
O4 -0.00011 0.00025 -0.00481
O5 0.03185 0.06708 0.10355
O6 0.00041 -0.00045 0.00060
O7 -0.00164 0.00276 0.01003
O8 0.00079 -0.00032 -0.00237
O9 -0.00009 -0.00073 -0.00175
O10 -0.00050 -0.00464 -0.00080
O11 0.00201 0.00034 -0.00322
O12 -0.00097 -0.00036 0.00122
O13 -0.00676 0.00194 -0.00047
O14 0.00043 0.00299 -0.00388
O15 0.00037 0.00034 0.00042
O16 0.00137 -0.00185 -0.00120
O17 -0.00008 -0.00384 0.00302
O18 -0.00150 -0.00109 -0.00196
Na1 0.00711 0.00676 -0.01020
Na2 0.00046 -0.02290 -0.02052
Na3 0.00149 0.00031 0.00205
Na4 0.00043 0.00096 0.00020
Na5 -0.00119 0.00133 -0.00469
Na6 -0.00089 -0.00132 0.00009
Na7 0.00021 -0.00047 0.00195
K1 0.00028 0.00036 0.00035
K2 0.00144 0.00092 -0.00068
K3 -0.00070 0.00174 0.00165
K4 -0.00054 -0.00037 -0.00143
K5 -0.00075 0.00134 0.00206
K6 0.00028 0.00035 0.00020
K7 0.00148 -0.00099 0.00121
Ag1 -0.00367 0.00567 0.00238
Ag2 -0.00001 0.00241 -0.00443
Ag3 -0.00045 0.00107 0.00141
Ag4 -0.00032 -0.00079 0.00287
Ag5 -0.00073 0.00020 0.00006
Ag6 -0.01553 0.00530 -0.01698
Ag7 0.00054 0.00042 0.00331
Hg1 -0.00143 0.00092 -0.00189
Hg2 0.00060 0.00089 -0.00004
Hg3 0.00046 -0.00317 -0.00267
Hg4 0.00106 -0.00068 0.00036
Hg5 -0.00139 -0.00161 0.00092
Hg6 0.00042 -0.00030 0.00048
Hg7 -0.00003 0.00109 0.00091
Hg8 0.00025 -0.00236 -0.00554
Tl1 0.00054 -0.00013 -0.00004
Tl2 0.00132 0.00074 0.00390
Tl3 -0.00130 -0.00030 0.00441
Tl4 -0.01440 -0.05594 -0.05281
Tl5 0.00014 0.00058 -0.00058
Tl6 -0.00204 -0.00067 0.00038
Tl7 -0.00059 -0.00062 -0.00002

O6 moved by 0.01500 0.00000 0.00001
O1 0.00391 0.00089 -0.00483
O2 0.00296 -0.00243 0.00101
O3 -0.00799 -0.00164 -0.00003
O4 -0.00298 -0.00153 -0.00249
O5 -0.00057 -0.00133 -0.00117
O6 -0.07556 -0.01659 0.01205
O7 0.00081 -0.00101 -0.00044
O8 0.00298 -0.00058 -0.00158
O9 -0.00029 -0.00151 -0.00020
O10 0.00057 0.00178 0.00028
O11 -0.00002 -0.00024 -0.00076
O12 0.00141 -0.00145 0.00128
O13 0.00151 -0.00132 -0.00140
O14 0.00094 0.00215 0.00074
O15 -0.00116 -0.00026 0.00020
O16 0.00000 -0.00103 0.00006
O17 0.00529 -0.00051 0.00243
O18 0.01056 0.00620 -0.00609
Na1 -0.00009 -0.00036 -0.00085
Na2 -0.00191 -0.00012 -0.00002
Na3 -0.00004 0.00097 -0.00010
Na4 0.02206 -0.00795 -0.00013
Na5 -0.00189 0.00038 -0.00344
Na6 -0.00321 -0.00096 -0.00061
Na7 0.00087 -0.00001 -0.00028
K1 0.00015 -0.00033 0.00057
K2 -0.00075 -0.00121 0.00161
K3 0.00404 0.00105 0.00273
K4 0.00640 -0.00297 -0.00161
K5 -0.00035 0.00149 0.00196
K6 0.00346 0.00085 -0.00055
K7 -0.00005 0.00038 -0.00072
Ag1 -0.00031 -0.00076 -0.00034
Ag2 0.00056 0.00139 -0.00309
Ag3 0.00033 -0.00279 0.00021
Ag4 0.00004 -0.00032 0.00152
Ag5 -0.00112 -0.00031 -0.00015
Ag6 0.00142 0.00011 -0.00216
Ag7 0.00118 -0.00008 0.00302
Hg1 -0.00566 0.00105 -0.00096
Hg2 -0.00064 0.00168 0.00035
Hg3 0.00274 -0.00264 -0.00242
Hg4 0.00114 -0.00055 -0.00001
Hg5 -0.00004 -0.00194 0.00039
Hg6 -0.00039 0.00011 0.00013
Hg7 0.00019 -0.00015 -0.00006
Hg8 -0.00073 0.00232 0.00034
Tl1 -0.00214 0.00130 0.00143
Tl2 -0.00427 -0.00105 0.00163
Tl3 -0.00062 0.00168 0.00288
Tl4 -0.00053 0.00144 0.00099
Tl5 0.02272 0.01905 0.00121
Tl6 -0.00101 -0.00013 -0.00038
Tl7 0.01614 0.00975 -0.00202

O6 moved by -0.01500 0.00000 -0.00001
O1 -0.00362 -0.00025 0.00481
O2 -0.00463 0.00331 -0.00229
O3 0.00664 0.00021 0.00101
O4 0.00436 0.00092 0.00484
O5 -0.00236 -0.00135 -0.00154
O6 0.07532 0.01932 -0.01173
O7 -0.00142 -0.00216 -0.00044
O8 -0.00141 0.00064 0.00032
O9 0.00078 -0.00049 -0.00171
O10 -0.00090 0.00164 0.00174
O11 0.00017 -0.00030 -0.00040
O12 -0.00390 0.00051 0.00116
O13 0.00162 0.00100 0.00080
O14 0.00006 -0.00183 -0.00193
O15 0.00184 -0.00117 0.00051
O16 -0.00008 -0.00117 0.00118
O17 -0.00628 0.00129 -0.00253
O18 -0.01172 -0.00769 0.00786
Na1 0.00098 0.00034 0.00044
Na2 0.00326 0.00079 0.00123
Na3 0.00048 0.00065 0.00029
Na4 -0.02013 0.00744 0.00054
Na5 -0.00018 -0.00047 -0.00258
Na6 0.00159 0.00097 0.00138
Na7 0.00019 -0.00096 0.00027
K1 -0.00019 -0.00003 -0.00041
K2 0.00032 0.00007 -0.00099
K3 -0.00511 0.00147 -0.00103
K4 -0.00637 0.00264 0.00314
K5 -0.00074 0.00124 -0.00054
K6 -0.00292 -0.00052 0.00191
K7 0.00048 0.00025 -0.00204
Ag1 -0.00007 -0.00067 -0.00053
Ag2 0.00066 0.00177 -0.00380
Ag3 0.00008 0.00539 -0.00033
Ag4 -0.00008 0.00008 0.00293
Ag5 -0.00092 0.00017 -0.00047
Ag6 0.00313 0.00102 0.00019
Ag7 0.00148 0.00033 0.00189
Hg1 0.00603 -0.00091 -0.00095
Hg2 0.00231 -0.00017 -0.00135
Hg3 -0.00025 -0.00218 0.00052
Hg4 0.00111 -0.00109 0.00002
Hg5 0.00030 -0.00234 -0.00015
Hg6 0.00061 -0.00075 0.00098
Hg7 0.00010 0.00017 -0.00008
Hg8 -0.00032 0.00067 -0.00047
Tl1 -0.00394 0.00016 0.00132
Tl2 0.00426 0.00292 -0.00201
Tl3 -0.00190 0.00102 0.00110
Tl4 0.00061 0.00143 0.00070
Tl5 -0.02246 -0.01960 -0.00122
Tl6 -0.00099 0.00015 -0.00063
Tl7 -0.01585 -0.01392 -0.00083

O6 moved by 0.00190 0.01488 0.00001
O1 0.00442 -0.00378 -0.00845
O2 -0.00222 0.00127 -0.00089
O3 -0.01049 0.01196 -0.00238
O4 -0.00304 0.00070 -0.00897
O5 -0.00082 -0.00077 -0.00010
O6 -0.02659 -0.09812 0.01714
O7 0.00187 0.00114 0.00015
O8 0.00128 -0.00152 -0.00105
O9 0.00019 -0.00189 -0.00095
O10 0.00089 0.00241 -0.00054
O11 0.00012 -0.00077 -0.00021
O12 0.00172 0.00089 0.00364
O13 0.00126 0.00090 0.00030
O14 0.00144 0.00493 0.00174
O15 0.00092 -0.00144 0.00237
O16 -0.00075 -0.00024 -0.00053
O17 0.00156 -0.00111 0.00017
O18 0.00585 -0.00382 -0.00161
Na1 -0.00003 0.00079 -0.00062
Na2 -0.00008 0.00168 -0.00053
Na3 0.00031 0.00082 0.00029
Na4 -0.00490 0.00688 -0.00083
Na5 -0.00123 -0.00108 -0.00271
Na6 -0.00607 -0.00347 -0.00167
Na7 0.00125 -0.00128 0.00040
K1 0.00000 -0.00055 0.00129
K2 -0.00133 -0.00233 0.00314
K3 0.00061 0.00481 0.00077
K4 -0.00367 0.00624 0.00392
K5 -0.00051 0.00233 0.00094
K6 0.00157 0.00426 0.00257
K7 0.00031 0.00069 -0.00115
Ag1 -0.00066 -0.00095 -0.00028
Ag2 0.00015 -0.00052 -0.00147
Ag3 0.00041 -0.00689 0.00047
Ag4 -0.00018 -0.00079 0.00067
Ag5 -0.00184 -0.00119 0.00056
Ag6 0.00021 -0.00181 -0.00410
Ag7 0.00121 -0.00026 0.00313
Hg1 -0.00514 0.00099 -0.00144
Hg2 0.00090 0.00335 -0.00190
Hg3 0.00542 -0.00542 -0.00548
Hg4 0.00082 0.00051 -0.00033
Hg5 0.00017 -0.00210 0.00111
Hg6 -0.00079 0.00044 -0.00064
Hg7 0.00036 -0.00044 -0.00003
Hg8 -0.00070 -0.00016 -0.00101
Tl1 -0.00319 0.00083 0.00061
Tl2 -0.00199 0.00077 0.00202
Tl3 0.00007 0.00170 0.00579
Tl4 0.00006 0.00063 0.00051
Tl5 0.02644 0.03967 0.00311
Tl6 -0.00138 0.00083 -0.00105
Tl7 0.01583 0.04027 -0.00580

O6 moved by -0.00190 -0.01488 -0.00001
O1 -0.00412 0.00457 0.00842
O2 0.00059 -0.00049 -0.00038
O3 0.00916 -0.01350 0.00342
O4 0.00436 -0.00132 0.01117
O5 -0.00210 -0.00194 -0.00261
O6 0.02824 0.10047 -0.01640
O7 -0.00250 -0.00434 -0.00103
O8 0.00031 0.00160 -0.00020
O9 0.00028 -0.00012 -0.00092
O10 -0.00121 0.00102 0.00255
O11 0.00003 0.00023 -0.00096
O12 -0.00425 -0.00177 -0.00120
O13 0.00188 -0.00124 -0.00091
O14 -0.00044 -0.00464 -0.00295
O15 -0.00025 -0.00003 -0.00170
O16 0.00066 -0.00196 0.00177
O17 -0.00265 0.00191 -0.00032
O18 -0.00719 0.00211 0.00354
Na1 0.00093 -0.00079 0.00022
Na2 0.00144 -0.00099 0.00173
Na3 0.00012 0.00080 -0.00011
Na4 0.00526 -0.00642 0.00123
Na5 -0.00083 0.00096 -0.00331
Na6 0.00448 0.00350 0.00247
Na7 -0.00018 0.00033 -0.00043
K1 -0.00004 0.00019 -0.00111
K2 0.00090 0.00119 -0.00254
K3 -0.00154 -0.00231 0.00116
K4 0.00361 -0.00662 -0.00235
K5 -0.00057 0.00040 0.00044
K6 -0.00101 -0.00397 -0.00115
K7 0.00011 -0.00007 -0.00161
Ag1 0.00027 -0.00048 -0.00060
Ag2 0.00107 0.00371 -0.00543
Ag3 0.00002 0.00953 -0.00060
Ag4 0.00013 0.00056 0.00380
Ag5 -0.00025 0.00103 -0.00115
Ag6 0.00438 0.00297 0.00211
Ag7 0.00145 0.00052 0.00177
Hg1 0.00551 -0.00087 -0.00046
Hg2 0.00080 -0.00189 0.00091
Hg3 -0.00290 0.00064 0.00358
Hg4 0.00143 -0.00217 0.00034
Hg5 0.00010 -0.00217 -0.00084
Hg6 0.00100 -0.00108 0.00174
Hg7 -0.00007 0.00046 -0.00011
Hg8 -0.00034 0.00320 0.00091
Tl1 -0.00289 0.00065 0.00213
Tl2 0.00198 0.00116 -0.00245
Tl3 -0.00257 0.00102 -0.00179
Tl4 0.00001 0.00226 0.00119
Tl5 -0.02822 -0.04373 -0.00261
Tl6 -0.00062 -0.00082 0.00005
Tl7 -0.01375 -0.04129 0.00170

O6 moved by 0.00201 0.00466 0.01412
O1 -0.00254 -0.00566 -0.00101
O2 -0.00072 -0.00107 -0.00253
O3 -0.00335 -0.00323 -0.00069
O4 -0.00154 -0.00563 0.00369
O5 -0.00188 -0.00032 -0.00166
O6 -0.00327 -0.01748 -0.03506
O7 0.00001 -0.00126 -0.00056
O8 0.00251 0.00046 0.00001
O9 0.00021 0.00002 0.00138
O10 -0.00044 0.00117 0.00187
O11 0.00015 -0.00015 0.00065
O12 -0.00054 -0.00001 0.00057
O13 0.00113 0.00151 0.00094
O14 0.00041 0.00059 -0.00046
O15 0.00114 0.00302 0.00631
O16 0.00012 -0.00152 0.00114
O17 0.00260 -0.00001 0.00034
O18 -0.00401 -0.00318 0.00058
Na1 -0.00061 -0.00100 -0.00110
Na2 0.00040 0.00007 0.00156
Na3 -0.00004 0.00092 -0.00089
Na4 -0.00021 0.00190 0.00463
Na5 -0.00135 0.00060 -0.00276
Na6 -0.00157 -0.00048 -0.00005
Na7 0.00043 0.00028 0.00013
K1 0.00030 0.00040 -0.00076
K2 -0.00054 -0.00060 0.00084
K3 0.00192 0.00145 0.00719
K4 -0.00356 0.00391 0.00721
K5 0.00060 0.00152 -0.00157
K6 -0.00067 0.00297 0.00005
K7 0.00046 0.00007 -0.00219
Ag1 0.00007 -0.00071 -0.00039
Ag2 0.00044 0.00155 -0.00386
Ag3 0.00024 0.00004 0.00019
Ag4 -0.00024 0.00001 0.00208
Ag5 -0.00129 -0.00005 -0.00004
Ag6 0.00261 0.00046 -0.00099
Ag7 0.00115 0.00021 0.00208
Hg1 0.00030 0.00014 -0.00101
Hg2 0.00089 -0.00003 0.00026
Hg3 0.00190 -0.00231 -0.00102
Hg4 0.00105 -0.00001 0.00002
Hg5 0.00017 -0.00223 -0.00073
Hg6 -0.00001 -0.00016 0.00057
Hg7 0.00035 0.00019 -0.00006
Hg8 -0.00051 0.00142 0.00045
Tl1 -0.00351 -0.00144 0.00076
Tl2 0.00002 0.00229 -0.00038
Tl3 -0.00144 0.00144 0.00041
Tl4 0.00047 0.00100 0.00078
Tl5 0.01051 0.01723 0.00838
Tl6 -0.00123 -0.00063 -0.00339
Tl7 0.00257 0.00232 0.00818

O6 moved by -0.00201 -0.00466 -0.01412
O1 0.00281 0.00632 0.00095
O2 -0.00093 0.00191 0.00126
O3 0.00197 0.00175 0.00163
O4 0.00295 0.00510 -0.00135
O5 -0.00104 -0.00236 -0.00105
O6 0.00565 0.01913 0.03482
O7 -0.00061 -0.00190 -0.00033
O8 -0.00099 -0.00039 -0.00124
O9 0.00027 -0.00200 -0.00329
O10 0.00012 0.00225 0.00015
O11 0.00001 -0.00039 -0.00182
O12 -0.00197 -0.00090 0.00188
O13 0.00199 -0.00182 -0.00154
O14 0.00061 -0.00027 -0.00072
O15 -0.00046 -0.00440 -0.00552
O16 -0.00021 -0.00067 0.00009
O17 -0.00358 0.00078 -0.00047
O18 0.00262 0.00160 0.00138
Na1 0.00149 0.00097 0.00068
Na2 0.00095 0.00061 -0.00034
Na3 0.00048 0.00070 0.00109
Na4 0.00022 -0.00135 -0.00422
Na5 -0.00073 -0.00070 -0.00325
Na6 -0.00006 0.00049 0.00082
Na7 0.00063 -0.00125 -0.00016
K1 -0.00033 -0.00075 0.00092
K2 0.00010 -0.00055 -0.00021
K3 -0.00324 0.00112 -0.00579
K4 0.00339 -0.00412 -0.00560
K5 -0.00173 0.00121 0.00301
K6 0.00126 -0.00268 0.00153
K7 -0.00003 0.00056 -0.00058
Ag1 -0.00045 -0.00073 -0.00049
Ag2 0.00079 0.00161 -0.00304
Ag3 0.00017 0.00259 -0.00030
Ag4 0.00019 -0.00024 0.00235
Ag5 -0.00076 -0.00008 -0.00059
Ag6 0.00193 0.00066 -0.00099
Ag7 0.00151 0.00004 0.00282
Hg1 0.00005 -0.00001 -0.00090
Hg2 0.00080 0.00153 -0.00128
Hg3 0.00059 -0.00251 -0.00088
Hg4 0.00121 -0.00164 -0.00001
Hg5 0.00009 -0.00203 0.00099
Hg6 0.00021 -0.00048 0.00053
Hg7 -0.00006 -0.00018 -0.00008
Hg8 -0.00053 0.00159 -0.00055
Tl1 -0.00257 0.00287 0.00200
Tl2 0.00000 -0.00040 -0.00004
Tl3 -0.00107 0.00125 0.00358
Tl4 -0.00038 0.00187 0.00092
Tl5 -0.00999 -0.01695 -0.00834
Tl6 -0.00078 0.00066 0.00236
Tl7 -0.00254 -0.00744 -0.01070

O7 moved by 0.01500 0.00000 0.00001
O1 0.00021 0.00120 -0.00036
O2 -0.00867 -0.00499 -0.00465
O3 0.00107 -0.00157 0.00064
O4 0.00091 -0.00044 0.00150
O5 -0.00052 0.00169 -0.00109
O6 0.00182 0.00304 -0.00045
O7 -0.04509 -0.02248 0.02218
O8 0.00044 -0.00023 -0.00116
O9 0.00080 -0.00097 -0.00039
O10 -0.00122 0.00231 0.00158
O11 0.00042 0.00028 -0.00017
O12 -0.00315 -0.00006 0.00151
O13 -0.00090 -0.00434 0.00658
O14 0.00212 0.00046 -0.00362
O15 0.00058 -0.00133 0.00076
O16 0.00117 -0.00136 0.00211
O17 -0.00096 0.00064 0.00004
O18 -0.00130 -0.00083 0.00094
Na1 -0.00007 -0.00044 -0.00029
Na2 0.00114 0.00033 -0.00003
Na3 0.00075 0.00097 -0.00020
Na4 0.00015 0.00051 0.00014
Na5 0.00402 -0.00334 -0.00385
Na6 0.00979 0.00731 -0.00990
Na7 0.00023 -0.00028 0.00043
K1 -0.00036 -0.00059 -0.00028
K2 0.00228 -0.00093 -0.00092
K3 -0.00079 0.00140 0.00117
K4 -0.00018 0.00060 0.00056
K5 -0.00081 0.00144 0.00134
K6 0.00002 0.00037 0.00070
K7 0.00096 -0.00036 -0.00117
Ag1 -0.00031 0.00042 -0.00082
Ag2 0.00060 0.00100 -0.00328
Ag3 -0.00159 0.00082 -0.00060
Ag4 -0.00034 -0.00075 0.00270
Ag5 0.00004 -0.00047 0.00026
Ag6 0.00206 0.00108 -0.00128
Ag7 0.00148 0.00015 0.00231
Hg1 0.00125 -0.00046 -0.00087
Hg2 0.00069 0.00036 -0.00032
Hg3 0.00051 -0.00076 -0.00227
Hg4 0.00109 -0.00134 -0.00033
Hg5 0.00011 -0.00287 0.00006
Hg6 0.00092 -0.00050 0.00086
Hg7 0.00023 -0.00007 0.00029
Hg8 0.01887 0.01389 0.00437
Tl1 -0.00507 0.00195 0.00070
Tl2 0.00162 0.00096 0.00120
Tl3 -0.00220 0.00126 0.00235
Tl4 0.01711 0.00984 -0.01613
Tl5 -0.00108 0.00002 -0.00052
Tl6 -0.00119 0.00029 -0.00088
Tl7 0.00035 -0.00281 -0.00136

O7 moved by -0.01500 0.00000 -0.00001
O1 0.00007 -0.00050 0.00032
O2 0.00710 0.00564 0.00330
O3 -0.00247 0.00010 0.00034
O4 0.00045 -0.00014 0.00081
O5 -0.00233 -0.00447 -0.00161
O6 -0.00040 -0.00108 0.00057
O7 0.04417 0.01811 -0.02355
O8 0.00112 0.00030 -0.00009
O9 -0.00032 -0.00102 -0.00150
O10 0.00088 0.00110 0.00045
O11 -0.00026 -0.00081 -0.00101
O12 0.00065 -0.00089 0.00097
O13 0.00399 0.00400 -0.00718
O14 -0.00112 -0.00015 0.00241
O15 0.00010 -0.00009 -0.00004
O16 -0.00125 -0.00084 -0.00087
O17 -0.00006 0.00015 -0.00016
O18 -0.00003 -0.00074 0.00097
Na1 0.00096 0.00042 -0.00013
Na2 0.00020 0.00034 0.00124
Na3 -0.00031 0.00066 0.00039
Na4 -0.00004 -0.00002 0.00027
Na5 -0.00613 0.00343 -0.00211
Na6 -0.01117 -0.00688 0.01007
Na7 0.00085 -0.00068 -0.00046
K1 0.00032 0.00023 0.00044
K2 -0.00258 -0.00012 0.00170
K3 -0.00010 0.00109 0.00080
K4 0.00037 -0.00118 0.00075
K5 -0.00030 0.00129 0.00008
K6 0.00050 -0.00004 0.00061
K7 -0.00053 0.00097 -0.00158
Ag1 -0.00008 -0.00183 -0.00005
Ag2 0.00062 0.00218 -0.00364
Ag3 0.00201 0.00180 0.00051
Ag4 0.00029 0.00051 0.00174
Ag5 -0.00208 0.00034 -0.00089
Ag6 0.00245 0.00003 -0.00071
Ag7 0.00118 0.00011 0.00259
Hg1 -0.00087 0.00059 -0.00103
Hg2 0.00100 0.00113 -0.00069
Hg3 0.00195 -0.00406 0.00038
Hg4 0.00117 -0.00031 0.00035
Hg5 0.00015 -0.00140 0.00019
Hg6 -0.00070 -0.00014 0.00024
Hg7 0.00006 0.00009 -0.00042
Hg8 -0.02006 -0.00984 -0.00381
Tl1 -0.00099 -0.00046 0.00203
Tl2 -0.00164 0.00093 -0.00162
Tl3 -0.00031 0.00143 0.00164
Tl4 -0.01696 -0.00716 0.01811
Tl5 0.00152 0.00016 0.00037
Tl6 -0.00081 -0.00027 -0.00013
Tl7 -0.00016 -0.00201 -0.00124

O7 moved by 0.00190 0.01488 0.00001
O1 0.00050 0.00149 -0.00007
O2 0.00439 -0.00812 0.00231
O3 -0.00307 -0.00206 -0.00028
O4 0.00043 -0.00035 0.00106
O5 0.00749 0.00481 -0.00909
O6 0.00142 0.00391 -0.00063
O7 -0.02583 -0.17290 -0.03353
O8 0.00169 0.00262 -0.00238
O9 0.00007 -0.00105 -0.00106
O10 -0.00165 0.00258 0.00414
O11 0.00023 0.00035 -0.00101
O12 -0.00320 0.00740 -0.01029
O13 -0.00068 0.00034 -0.00395
O14 0.00030 -0.00228 -0.00127
O15 0.00031 -0.00056 0.00033
O16 0.00133 -0.00171 0.00263
O17 -0.00082 0.00277 0.00033
O18 -0.00039 0.00116 0.00089
Na1 -0.00005 -0.00082 -0.00001
Na2 0.00002 -0.00146 0.00051
Na3 0.00043 0.00124 0.00022
Na4 0.00062 -0.00059 0.00058
Na5 0.00023 0.00410 -0.00280
Na6 0.00696 0.01204 -0.00935
Na7 0.00123 0.00003 -0.00122
K1 -0.00054 -0.00058 -0.00063
K2 0.00019 0.00202 -0.00116
K3 -0.00002 0.00029 0.00083
K4 0.00099 -0.00178 0.00116
K5 -0.00063 0.00105 0.00121
K6 0.00037 -0.00047 0.00028
K7 0.00033 -0.00040 -0.00072
Ag1 -0.00027 0.00128 0.00002
Ag2 0.00088 0.00250 -0.00425
Ag3 0.00005 0.00153 0.00027
Ag4 -0.00017 -0.00005 0.00248
Ag5 -0.00067 0.00037 0.00019
Ag6 0.00084 0.00205 -0.00275
Ag7 0.00152 0.00051 0.00177
Hg1 0.00064 -0.00107 -0.00107
Hg2 -0.00112 -0.00224 0.00265
Hg3 0.00883 -0.00147 0.00307
Hg4 0.00138 -0.00113 0.00061
Hg5 0.00021 -0.00340 -0.00036
Hg6 0.00028 0.00013 0.00151
Hg7 0.00034 -0.00032 0.00056
Hg8 -0.00838 0.13108 0.07677
Tl1 -0.00179 0.00113 0.00109
Tl2 -0.00321 -0.00078 -0.00313
Tl3 -0.00186 0.00143 0.00178
Tl4 0.01090 0.02026 -0.01692
Tl5 -0.00028 -0.00121 -0.00006
Tl6 -0.00067 -0.00042 -0.00036
Tl7 -0.00008 -0.00327 -0.00074

O7 moved by -0.00190 -0.01488 -0.00001
O1 -0.00020 -0.00080 0.00003
O2 -0.00606 0.00885 -0.00397
O3 0.00168 0.00055 0.00125
O4 0.00094 -0.00023 0.00124
O5 -0.01056 -0.00770 0.00646
O6 0.00000 -0.00195 0.00075
O7 0.02559 0.17641 0.03827
O8 -0.00013 -0.00253 0.00110
O9 0.00041 -0.00094 -0.00084
O10 0.00132 0.00086 -0.00207
O11 -0.00007 -0.00088 -0.00015
O12 0.00067 -0.00827 0.01261
O13 0.00380 -0.00065 0.00337
O14 0.00072 0.00260 0.00009
O15 0.00036 -0.00084 0.00039
O16 -0.00139 -0.00049 -0.00139
O17 -0.00019 -0.00197 -0.00045
O18 -0.00098 -0.00273 0.00103
Na1 0.00094 0.00078 -0.00041
Na2 0.00134 0.00214 0.00069
Na3 0.00001 0.00039 -0.00002
Na4 -0.00050 0.00108 -0.00017
Na5 -0.00268 -0.00342 -0.00297
Na6 -0.00812 -0.01175 0.00944
Na7 -0.00018 -0.00100 0.00120
K1 0.00049 0.00022 0.00079
K2 -0.00052 -0.00310 0.00189
K3 -0.00089 0.00221 0.00115
K4 -0.00081 0.00120 0.00014
K5 -0.00048 0.00168 0.00022
K6 0.00015 0.00080 0.00104
K7 0.00011 0.00100 -0.00203
Ag1 -0.00010 -0.00269 -0.00092
Ag2 0.00036 0.00068 -0.00266
Ag3 0.00035 0.00106 -0.00038
Ag4 0.00012 -0.00018 0.00196
Ag5 -0.00135 -0.00051 -0.00080
Ag6 0.00367 -0.00096 0.00077
Ag7 0.00112 -0.00025 0.00314
Hg1 -0.00029 0.00118 -0.00084
Hg2 0.00278 0.00374 -0.00365
Hg3 -0.00633 -0.00327 -0.00495
Hg4 0.00088 -0.00052 -0.00061
Hg5 0.00005 -0.00089 0.00061
Hg6 -0.00006 -0.00076 -0.00040
Hg7 -0.00004 0.00032 -0.00069
Hg8 0.00727 -0.13538 -0.08272
Tl1 -0.00426 0.00032 0.00168
Tl2 0.00328 0.00267 0.00277
Tl3 -0.00065 0.00126 0.00223
Tl4 -0.01118 -0.01765 0.01951
Tl5 0.00070 0.00140 -0.00007
Tl6 -0.00133 0.00044 -0.00066
Tl7 0.00027 -0.00155 -0.00187

O7 moved by 0.00201 0.00466 0.01412
O1 0.00090 0.00130 -0.00117
O2 0.00574 -0.00452 -0.00525
O3 -0.00240 -0.00149 -0.00253
O4 0.00085 -0.00048 0.00344
O5 0.00377 -0.00018 -0.01419
O6 0.00104 0.00264 -0.00050
O7 0.00897 -0.09091 -0.13214
O8 0.00106 0.00039 0.00148
O9 0.00023 -0.00160 -0.00004
O10 -0.00168 0.00412 0.00408
O11 -0.00099 -0.00132 0.00060
O12 -0.00087 -0.00258 0.00100
O13 0.00731 -0.00524 0.00181
O14 -0.00197 -0.00178 0.00306
O15 0.00075 -0.00204 0.00105
O16 -0.00056 -0.00065 0.00383
O17 -0.00088 0.00134 -0.00052
O18 -0.00034 -0.00039 0.00148
Na1 0.00123 0.00108 0.00049
Na2 -0.00024 -0.00070 0.00167
Na3 -0.00061 0.00091 -0.00159
Na4 0.00026 -0.00005 0.00076
Na5 -0.00016 0.00240 0.00032
Na6 -0.00889 -0.00606 0.01539
Na7 0.00124 -0.00057 -0.00211
K1 -0.00072 -0.00101 -0.00090
K2 0.00273 0.00116 0.00389
K3 0.00023 0.00060 0.00018
K4 0.00053 -0.00075 0.00239
K5 -0.00004 0.00149 -0.00114
K6 0.00041 -0.00011 0.00076
K7 -0.00047 0.00209 -0.00257
Ag1 0.00027 -0.00193 0.00016
Ag2 0.00117 0.00054 -0.00322
Ag3 -0.00053 0.00022 0.00007
Ag4 0.00034 0.00064 0.00169
Ag5 0.00039 0.00035 0.00035
Ag6 0.00273 0.00092 -0.00081
Ag7 0.00217 -0.00009 0.00131
Hg1 0.00042 -0.00073 -0.00071
Hg2 0.00097 0.00035 -0.00125
Hg3 0.00392 -0.00110 0.00235
Hg4 0.00128 -0.00106 -0.00042
Hg5 0.00049 -0.00323 -0.00059
Hg6 -0.00034 -0.00023 0.00015
Hg7 0.00042 -0.00147 0.00014
Hg8 -0.01340 0.10898 0.09098
Tl1 -0.00645 0.00237 0.00162
Tl2 -0.00286 0.00013 -0.00366
Tl3 -0.00209 0.00217 0.00123
Tl4 -0.00528 -0.00173 0.03082
Tl5 -0.00012 -0.00027 0.00090
Tl6 -0.00005 0.00101 -0.00174
Tl7 0.00016 -0.00293 -0.00230

O7 moved by -0.00201 -0.00466 -0.01412
O1 -0.00062 -0.00061 0.00112
O2 -0.00740 0.00486 0.00389
O3 0.00105 0.00000 0.00351
O4 0.00053 -0.00010 -0.00113
O5 -0.00668 -0.00239 0.01157
O6 0.00038 -0.00071 0.00063
O7 -0.00975 0.09582 0.13463
O8 0.00049 -0.00035 -0.00272
O9 0.00025 -0.00039 -0.00187
O10 0.00133 -0.00069 -0.00204
O11 0.00113 0.00077 -0.00176
O12 -0.00162 0.00163 0.00152
O13 -0.00419 0.00489 -0.00241
O14 0.00300 0.00213 -0.00425
O15 -0.00006 0.00063 -0.00032
O16 0.00050 -0.00155 -0.00258
O17 -0.00014 -0.00054 0.00040
O18 -0.00104 -0.00120 0.00044
Na1 -0.00034 -0.00110 -0.00089
Na2 0.00162 0.00138 -0.00050
Na3 0.00106 0.00072 0.00178
Na4 -0.00014 0.00055 -0.00036
Na5 -0.00204 -0.00224 -0.00628
Na6 0.00760 0.00643 -0.01484
Na7 -0.00020 -0.00040 0.00213
K1 0.00067 0.00064 0.00105
K2 -0.00271 -0.00204 -0.00281
K3 -0.00114 0.00191 0.00181
K4 -0.00036 0.00018 -0.00110
K5 -0.00106 0.00124 0.00256
K6 0.00011 0.00045 0.00056
K7 0.00090 -0.00149 -0.00019
Ag1 -0.00067 0.00055 -0.00101
Ag2 0.00007 0.00262 -0.00368
Ag3 0.00095 0.00239 -0.00019
Ag4 -0.00039 -0.00088 0.00275
Ag5 -0.00242 -0.00049 -0.00097
Ag6 0.00176 0.00018 -0.00120
Ag7 0.00047 0.00033 0.00359
Hg1 -0.00005 0.00085 -0.00120
Hg2 0.00073 0.00118 0.00023
Hg3 -0.00152 -0.00370 -0.00430
Hg4 0.00098 -0.00059 0.00042
Hg5 -0.00023 -0.00106 0.00084
Hg6 0.00055 -0.00041 0.00095
Hg7 -0.00013 0.00147 -0.00027
Hg8 0.01239 -0.11370 -0.09600
Tl1 0.00038 -0.00091 0.00115
Tl2 0.00296 0.00179 0.00334
Tl3 -0.00043 0.00053 0.00279
Tl4 0.00484 0.00381 -0.02804
Tl5 0.00055 0.00048 -0.00103
Tl6 -0.00195 -0.00098 0.00072
Tl7 0.00004 -0.00189 -0.00032

O8 moved by 0.01500 0.00000 0.00001
O1 -0.00018 0.00045 -0.00006
O2 -0.00344 0.00390 0.00008
O3 -0.00047 -0.00074 0.00047
O4 0.00361 0.00085 0.00125
O5 -0.00162 -0.00139 -0.00132
O6 0.00291 0.00118 0.00156
O7 -0.00064 -0.00062 -0.00041
O8 -0.06488 -0.02551 0.06238
O9 0.00506 -0.00048 -0.00414
O10 -0.00030 0.00183 0.00081
O11 0.00189 0.00054 -0.00025
O12 -0.01028 -0.00048 0.00187
O13 0.00083 -0.00023 -0.00208
O14 0.00033 0.00006 -0.00030
O15 0.00027 -0.00047 -0.00054
O16 0.00019 0.00108 0.00008
O17 -0.00063 0.00043 -0.00057
O18 0.00735 -0.00851 -0.00964
Na1 0.00022 0.00007 -0.00011
Na2 0.00137 0.00055 0.00094
Na3 0.00945 0.00696 -0.00850
Na4 -0.00040 -0.00034 0.00063
Na5 -0.00131 -0.00006 -0.00257
Na6 -0.00033 -0.00035 0.00034
Na7 0.00040 -0.00165 -0.00032
K1 0.00007 -0.00021 0.00013
K2 -0.00006 -0.00079 0.00064
K3 0.00248 0.00053 0.00096
K4 0.00013 -0.00031 0.00058
K5 -0.00376 0.00195 -0.00009
K6 0.00011 0.00029 0.00081
K7 0.00343 0.00187 -0.00007
Ag1 -0.00037 -0.00061 -0.00039
Ag2 0.00053 0.00149 -0.00355
Ag3 0.00021 0.00168 -0.00031
Ag4 0.00027 -0.00026 0.00183
Ag5 -0.00176 0.00108 -0.00035
Ag6 0.00234 0.00054 -0.00088
Ag7 0.00196 0.00001 0.00204
Hg1 0.00064 0.00001 -0.00080
Hg2 0.03642 0.03117 -0.03825
Hg3 0.00111 -0.00227 -0.00058
Hg4 0.00123 -0.00095 -0.00013
Hg5 0.00021 -0.00224 0.00022
Hg6 0.00024 -0.00034 0.00053
Hg7 0.00027 -0.00022 -0.00001
Hg8 -0.00028 0.00066 -0.00029
Tl1 -0.00320 0.00029 0.00287
Tl2 0.01729 -0.01204 -0.00661
Tl3 -0.00300 0.00032 0.00233
Tl4 0.00078 0.00104 0.00094
Tl5 0.00011 0.00052 -0.00045
Tl6 -0.00283 0.00121 0.00092
Tl7 -0.00389 -0.00147 -0.00151

O8 moved by -0.01500 0.00000 -0.00001
O1 0.00045 0.00024 0.00002
O2 0.00176 -0.00304 -0.00134
O3 -0.00089 -0.00076 0.00049
O4 -0.00222 -0.00138 0.00106
O5 -0.00129 -0.00129 -0.00138
O6 -0.00147 0.00076 -0.00140
O7 0.00004 -0.00254 -0.00048
O8 0.06528 0.02493 -0.06377
O9 -0.00457 -0.00150 0.00218
O10 -0.00002 0.00158 0.00121
O11 -0.00173 -0.00111 -0.00093
O12 0.00781 -0.00060 0.00080
O13 0.00229 -0.00009 0.00147
O14 0.00068 0.00027 -0.00089
O15 0.00041 -0.00094 0.00125
O16 -0.00028 -0.00325 0.00115
O17 -0.00038 0.00036 0.00044
O18 -0.00876 0.00700 0.01179
Na1 0.00067 -0.00008 -0.00030
Na2 -0.00002 0.00013 0.00027
Na3 -0.00886 -0.00500 0.00818
Na4 0.00051 0.00084 -0.00022
Na5 -0.00077 -0.00004 -0.00344
Na6 -0.00127 0.00037 0.00044
Na7 0.00066 0.00066 0.00030
K1 -0.00011 -0.00014 0.00003
K2 -0.00037 -0.00036 -0.00001
K3 -0.00287 0.00201 0.00127
K4 0.00006 -0.00027 0.00072
K5 0.00245 0.00078 0.00151
K6 0.00041 0.00005 0.00051
K7 -0.00298 -0.00123 -0.00267
Ag1 -0.00002 -0.00082 -0.00049
Ag2 0.00070 0.00168 -0.00335
Ag3 0.00020 0.00091 0.00019
Ag4 -0.00031 0.00004 0.00260
Ag5 -0.00029 -0.00118 -0.00028
Ag6 0.00218 0.00057 -0.00112
Ag7 0.00071 0.00025 0.00286
Hg1 -0.00027 0.00012 -0.00110
Hg2 -0.03417 -0.02952 0.03708
Hg3 0.00138 -0.00254 -0.00130
Hg4 0.00103 -0.00070 0.00013
Hg5 0.00005 -0.00202 0.00004
Hg6 -0.00002 -0.00030 0.00058
Hg7 0.00002 0.00022 -0.00013
Hg8 -0.00077 0.00235 0.00018
Tl1 -0.00286 0.00117 -0.00009
Tl2 -0.01712 0.01404 0.00628
Tl3 0.00049 0.00235 0.00169
Tl4 -0.00070 0.00184 0.00077
Tl5 0.00033 -0.00031 0.00029
Tl6 0.00081 -0.00116 -0.00191
Tl7 0.00407 -0.00336 -0.00111

O8 moved by 0.00190 0.01488 0.00001
O1 -0.00019 0.00056 -0.00005
O2 0.00159 0.00261 0.00314
O3 0.00010 0.00013 -0.00050
O4 0.00110 -0.00027 0.00153
O5 -0.00194 -0.00178 -0.00075
O6 0.00037 -0.00049 0.00126
O7 -0.00061 0.00115 -0.00087
O8 -0.03123 -0.14819 0.07731
O9 0.00131 -0.00267 -0.00150
O10 0.00020 0.00273 0.00056
O11 0.00100 0.00117 -0.00052
O12 0.00112 -0.00454 -0.00152
O13 0.00097 -0.00214 -0.00073
O14 -0.00023 0.00076 -0.00015
O15 0.00039 -0.00186 0.00121
O16 0.00002 0.00070 -0.00002
O17 -0.00036 -0.00050 -0.00075
O18 -0.00232 -0.00910 0.00381
Na1 0.00023 0.00030 -0.00050
Na2 0.00070 0.00171 -0.00032
Na3 0.01028 0.01189 -0.01323
Na4 -0.00182 0.00199 0.00052
Na5 -0.00144 -0.00058 -0.00056
Na6 0.00062 -0.00190 0.00047
Na7 -0.00022 -0.00143 0.00001
K1 0.00033 -0.00064 0.00043
K2 -0.00014 -0.00096 0.00091
K3 0.00079 0.00348 0.00101
K4 0.00005 0.00001 -0.00010
K5 -0.00178 0.00369 0.00075
K6 0.00014 0.00014 0.00074
K7 0.00123 0.00699 0.00259
Ag1 -0.00010 -0.00086 0.00004
Ag2 0.00059 0.00121 -0.00281
Ag3 -0.00009 0.00126 0.00006
Ag4 -0.00010 0.00039 0.00216
Ag5 0.00127 -0.00728 -0.00093
Ag6 0.00219 0.00007 -0.00048
Ag7 0.00024 0.00061 0.00320
Hg1 0.00065 0.00014 -0.00039
Hg2 0.02717 0.09993 -0.08012
Hg3 -0.00130 -0.00505 -0.00177
Hg4 0.00068 -0.00013 -0.00036
Hg5 0.00028 -0.00400 0.00010
Hg6 0.00058 0.00148 -0.00070
Hg7 -0.00073 0.00083 -0.00109
Hg8 0.00045 -0.00130 -0.00157
Tl1 -0.00312 0.00178 0.00172
Tl2 -0.00763 0.04442 0.00902
Tl3 -0.00196 0.00159 0.00244
Tl4 -0.00022 0.00166 0.00089
Tl5 0.00064 0.00111 -0.00030
Tl6 -0.00052 0.00175 -0.00072
Tl7 0.00082 -0.00260 -0.00244

O8 moved by -0.00190 -0.01488 -0.00001
O1 0.00047 0.00012 0.00000
O2 -0.00323 -0.00171 -0.00435
O3 -0.00148 -0.00162 0.00150
O4 0.00027 -0.00035 0.00078
O5 -0.00098 -0.00090 -0.00194
O6 0.00103 0.00243 -0.00116
O7 0.00000 -0.00432 0.00000
O8 0.03530 0.14905 -0.08477
O9 -0.00086 0.00066 -0.00036
O10 -0.00053 0.00068 0.00145
O11 -0.00085 -0.00171 -0.00065
O12 -0.00378 0.00351 0.00452
O13 0.00216 0.00181 0.00016
O14 0.00124 -0.00045 -0.00104
O15 0.00028 0.00045 -0.00049
O16 -0.00010 -0.00288 0.00124
O17 -0.00065 0.00129 0.00063
O18 0.00101 0.00741 -0.00198
Na1 0.00067 -0.00032 0.00008
Na2 0.00066 -0.00103 0.00153
Na3 -0.00939 -0.01001 0.01274
Na4 0.00195 -0.00151 -0.00012
Na5 -0.00064 0.00049 -0.00546
Na6 -0.00225 0.00194 0.00030
Na7 0.00127 0.00047 -0.00003
K1 -0.00037 0.00028 -0.00027
K2 -0.00029 -0.00018 -0.00029
K3 -0.00165 -0.00098 0.00099
K4 0.00013 -0.00058 0.00141
K5 0.00062 -0.00096 0.00066
K6 0.00039 0.00019 0.00058
K7 -0.00088 -0.00659 -0.00572
Ag1 -0.00028 -0.00057 -0.00091
Ag2 0.00064 0.00196 -0.00409
Ag3 0.00051 0.00136 -0.00017
Ag4 0.00006 -0.00061 0.00227
Ag5 -0.00329 0.00707 0.00031
Ag6 0.00234 0.00104 -0.00152
Ag7 0.00242 -0.00024 0.00168
Hg1 -0.00029 -0.00001 -0.00151
Hg2 -0.02719 -0.10232 0.08446
Hg3 0.00381 0.00027 -0.00012
Hg4 0.00157 -0.00152 0.00037
Hg5 -0.00001 -0.00028 0.00015
Hg6 -0.00038 -0.00210 0.00183
Hg7 0.00103 -0.00082 0.00095
Hg8 -0.00148 0.00428 0.00145
Tl1 -0.00295 -0.00031 0.00102
Tl2 0.00660 -0.03938 -0.00806
Tl3 -0.00056 0.00113 0.00155
Tl4 0.00029 0.00121 0.00079
Tl5 -0.00019 -0.00093 0.00016
Tl6 -0.00148 -0.00177 -0.00030
Tl7 -0.00065 -0.00218 -0.00015

O8 moved by 0.00201 0.00466 0.01412
O1 -0.00009 0.00074 0.00082
O2 -0.00139 0.00499 0.00180
O3 -0.00079 -0.00140 0.00135
O4 0.00086 0.00019 -0.00095
O5 -0.00137 -0.00106 0.00041
O6 -0.00009 0.00024 0.00143
O7 -0.00094 -0.00221 0.00212
O8 0.04444 0.02087 -0.13570
O9 -0.00189 -0.00215 0.00014
O10 -0.00022 0.00201 0.00078
O11 0.00198 0.00258 -0.00063
O12 -0.00372 -0.00591 -0.00698
O13 0.00012 -0.00262 0.00542
O14 0.00018 0.00054 -0.00106
O15 0.00019 -0.00086 0.00108
O16 -0.00016 -0.00278 0.00000
O17 -0.00023 0.00043 0.00083
O18 -0.01259 0.00528 0.00812
Na1 0.00004 -0.00015 -0.00099
Na2 0.00048 0.00016 -0.00065
Na3 -0.00433 -0.00276 0.01092
Na4 0.00029 0.00070 -0.00043
Na5 -0.00104 -0.00004 -0.00409
Na6 -0.00131 0.00025 0.00037
Na7 0.00036 -0.00084 0.00056
K1 0.00026 -0.00077 0.00024
K2 -0.00014 -0.00005 -0.00010
K3 0.00327 0.00177 0.00472
K4 0.00035 -0.00057 -0.00077
K5 -0.00395 0.00289 0.00300
K6 0.00027 -0.00012 0.00018
K7 0.00080 0.00508 0.00543
Ag1 0.00004 -0.00074 0.00017
Ag2 0.00051 0.00228 -0.00355
Ag3 0.00027 0.00087 0.00024
Ag4 -0.00015 -0.00014 0.00233
Ag5 -0.00011 -0.00298 -0.00026
Ag6 0.00198 0.00054 -0.00140
Ag7 0.00029 -0.00017 0.00320
Hg1 -0.00004 0.00011 -0.00119
Hg2 -0.01982 -0.04777 0.08862
Hg3 0.00251 -0.00157 -0.00200
Hg4 0.00084 -0.00076 0.00068
Hg5 0.00039 -0.00428 -0.00004
Hg6 0.00018 0.00024 0.00057
Hg7 -0.00040 0.00067 -0.00036
Hg8 0.00066 -0.00032 -0.00133
Tl1 -0.00096 0.00117 0.00000
Tl2 -0.00754 0.02902 0.01907
Tl3 -0.00045 0.00241 0.00260
Tl4 -0.00123 0.00164 -0.00134
Tl5 0.00044 0.00053 -0.00067
Tl6 -0.00042 -0.00064 -0.00084
Tl7 0.00345 -0.00458 -0.00175

O8 moved by -0.00201 -0.00466 -0.01412
O1 0.00037 -0.00007 -0.00088
O2 -0.00028 -0.00405 -0.00302
O3 -0.00058 -0.00009 -0.00038
O4 0.00051 -0.00078 0.00326
O5 -0.00155 -0.00162 -0.00312
O6 0.00149 0.00169 -0.00131
O7 0.00033 -0.00093 -0.00301
O8 -0.04142 -0.01993 0.13378
O9 0.00238 0.00017 -0.00202
O10 -0.00011 0.00140 0.00125
O11 -0.00187 -0.00315 -0.00053
O12 0.00110 0.00468 0.00951
O13 0.00304 0.00234 -0.00607
O14 0.00084 -0.00021 -0.00014
O15 0.00049 -0.00055 -0.00035
O16 0.00007 0.00058 0.00124
O17 -0.00078 0.00035 -0.00097
O18 0.01101 -0.00686 -0.00608
Na1 0.00086 0.00014 0.00059
Na2 0.00088 0.00052 0.00186
Na3 0.00509 0.00473 -0.01104
Na4 -0.00018 -0.00020 0.00084
Na5 -0.00103 -0.00006 -0.00192
Na6 -0.00030 -0.00024 0.00041
Na7 0.00071 -0.00012 -0.00057
K1 -0.00030 0.00043 -0.00008
K2 -0.00029 -0.00110 0.00072
K3 -0.00395 0.00073 -0.00268
K4 -0.00017 0.00000 0.00209
K5 0.00282 -0.00017 -0.00161
K6 0.00025 0.00046 0.00115
K7 -0.00053 -0.00513 -0.00902
Ag1 -0.00042 -0.00070 -0.00106
Ag2 0.00073 0.00088 -0.00335
Ag3 0.00014 0.00173 -0.00036
Ag4 0.00010 -0.00009 0.00211
Ag5 -0.00194 0.00285 -0.00036
Ag6 0.00256 0.00056 -0.00060
Ag7 0.00237 0.00042 0.00170
Hg1 0.00041 0.00002 -0.00071
Hg2 0.02059 0.04743 -0.08860
Hg3 -0.00001 -0.00324 0.00012
Hg4 0.00143 -0.00089 -0.00068
Hg5 -0.00012 0.00004 0.00029
Hg6 0.00003 -0.00088 0.00054
Hg7 0.00070 -0.00067 0.00023
Hg8 -0.00169 0.00331 0.00122
Tl1 -0.00514 0.00029 0.00276
Tl2 0.00699 -0.02564 -0.01902
Tl3 -0.00205 0.00029 0.00140
Tl4 0.00132 0.00122 0.00307
Tl5 0.00000 -0.00032 0.00053
Tl6 -0.00160 0.00066 -0.00019
Tl7 -0.00325 -0.00025 -0.00087

O9 moved by 0.01500 0.00000 0.00001
O1 0.00025 0.00040 0.00007
O2 -0.00058 0.00020 -0.00064
O3 -0.00062 -0.00040 -0.00016
O4 -0.00033 0.00249 0.00496
O5 -0.00088 -0.00107 -0.00118
O6 0.00017 0.00100 0.00010
O7 0.00026 -0.00183 -0.00046
O8 0.00558 0.00052 -0.00370
O9 -0.05811 -0.00982 -0.01115
O10 0.00096 0.00116 0.00090
O11 -0.00044 -0.00663 -0.00095
O12 -0.00111 -0.00010 0.00075
O13 0.00931 -0.00147 0.00811
O14 0.00035 0.00044 -0.00098
O15 -0.00268 0.00032 0.00109
O16 -0.00235 -0.00733 0.00032
O17 -0.00051 0.00035 -0.00033
O18 0.00070 -0.00025 0.00165
Na1 0.00025 0.00122 0.00144
Na2 0.00055 0.00026 0.00063
Na3 0.01942 -0.00469 -0.00021
Na4 -0.00001 0.00031 0.00012
Na5 -0.00115 0.00002 -0.00282
Na6 -0.00077 0.00001 0.00038
Na7 0.00103 -0.00017 0.00016
K1 0.00027 -0.00079 0.00021
K2 -0.00038 0.00031 -0.00024
K3 0.00214 0.00140 0.00303
K4 0.00011 -0.00065 0.00023
K5 0.00411 0.00102 0.00122
K6 0.00040 -0.00023 0.00050
K7 -0.00264 -0.00120 -0.00128
Ag1 -0.00106 0.00067 -0.00043
Ag2 0.00021 0.00252 -0.00303
Ag3 0.00041 0.00100 0.00002
Ag4 -0.00058 0.00025 0.00277
Ag5 -0.00128 0.00013 -0.00045
Ag6 0.00254 0.00042 -0.00128
Ag7 0.00029 0.00050 0.00224
Hg1 -0.00009 0.00010 -0.00089
Hg2 0.00044 0.00015 0.00040
Hg3 0.00111 -0.00240 -0.00075
Hg4 0.00116 -0.00098 -0.00032
Hg5 0.00055 -0.00117 0.00051
Hg6 0.00003 -0.00028 0.00061
Hg7 -0.00013 -0.00058 -0.00032
Hg8 -0.00064 0.00165 -0.00034
Tl1 0.00708 0.00058 -0.00062
Tl2 -0.00163 0.00126 0.00049
Tl3 0.01310 0.01419 0.00195
Tl4 -0.00393 0.00268 0.00100
Tl5 0.00035 -0.00001 -0.00005
Tl6 0.00892 0.00666 -0.00058
Tl7 -0.00012 -0.00218 -0.00259

O9 moved by -0.01500 0.00000 -0.00001
O1 0.00004 0.00029 -0.00012
O2 -0.00107 0.00065 -0.00063
O3 -0.00075 -0.00111 0.00114
O4 0.00167 -0.00307 -0.00263
O5 -0.00206 -0.00162 -0.00154
O6 0.00124 0.00095 0.00003
O7 -0.00086 -0.00134 -0.00045
O8 -0.00404 -0.00044 0.00252
O9 0.06019 0.00640 0.00874
O10 -0.00128 0.00226 0.00112
O11 0.00059 0.00602 -0.00023
O12 -0.00141 -0.00083 0.00170
O13 -0.00629 0.00116 -0.00886
O14 0.00067 -0.00012 -0.00021
O15 0.00338 -0.00171 -0.00032
O16 0.00225 0.00517 0.00092
O17 -0.00051 0.00043 0.00020
O18 -0.00205 -0.00130 0.00030
Na1 0.00065 -0.00121 -0.00183
Na2 0.00080 0.00042 0.00058
Na3 -0.02095 0.00710 0.00047
Na4 0.00013 0.00018 0.00027
Na5 -0.00093 -0.00012 -0.00320
Na6 -0.00085 0.00001 0.00040
Na7 0.00003 -0.00080 -0.00018
K1 -0.00031 0.00042 -0.00004
K2 -0.00005 -0.00147 0.00087
K3 -0.00304 0.00109 -0.00104
K4 0.00006 0.00008 0.00107
K5 -0.00465 0.00167 0.00049
K6 0.00013 0.00056 0.00081
K7 0.00310 0.00185 -0.00147
Ag1 0.00070 -0.00210 -0.00046
Ag2 0.00104 0.00065 -0.00386
Ag3 0.00000 0.00160 -0.00013
Ag4 0.00053 -0.00048 0.00170
Ag5 -0.00076 -0.00026 -0.00017
Ag6 0.00201 0.00067 -0.00072
Ag7 0.00236 -0.00025 0.00267
Hg1 0.00045 0.00003 -0.00101
Hg2 0.00124 0.00137 -0.00143
Hg3 0.00138 -0.00242 -0.00114
Hg4 0.00110 -0.00067 0.00033
Hg5 -0.00028 -0.00309 -0.00026
Hg6 0.00018 -0.00035 0.00050
Hg7 0.00041 0.00059 0.00016
Hg8 -0.00041 0.00136 0.00023
Tl1 -0.01316 0.00090 0.00351
Tl2 0.00162 0.00060 -0.00091
Tl3 -0.01579 -0.01149 0.00205
Tl4 0.00402 0.00019 0.00072
Tl5 0.00009 0.00020 -0.00010
Tl6 -0.01083 -0.00602 -0.00047
Tl7 0.00033 -0.00264 -0.00002

O9 moved by 0.00190 0.01488 0.00001
O1 0.00065 0.00146 0.00037
O2 -0.00095 0.00035 -0.00035
O3 -0.00108 0.00125 -0.00093
O4 0.00492 0.00153 0.01300
O5 -0.00092 -0.00242 -0.00129
O6 0.00012 0.00016 0.00146
O7 -0.00020 -0.00168 -0.00104
O8 0.00192 -0.00162 -0.00177
O9 -0.01577 -0.14800 -0.01286
O10 0.00094 0.00463 0.00054
O11 -0.00752 0.00555 -0.00037
O12 -0.00122 -0.00015 0.00098
O13 0.00438 -0.00397 0.00125
O14 -0.00055 0.00309 -0.00411
O15 0.00286 0.00142 0.02064
O16 -0.00922 0.00806 0.00109
O17 -0.00121 0.00073 0.00057
O18 0.00035 -0.00188 0.00074
Na1 0.00244 0.00054 -0.00210
Na2 0.00046 0.00065 0.00028
Na3 -0.00343 0.00727 0.00009
Na4 0.00001 0.00025 -0.00006
Na5 -0.00131 -0.00045 -0.00281
Na6 -0.00103 0.00002 0.00085
Na7 0.00133 -0.00150 -0.00169
K1 -0.00019 -0.00440 0.00105
K2 0.00042 -0.00096 0.00145
K3 0.00006 0.00400 0.00153
K4 -0.00065 0.00043 -0.00070
K5 -0.00005 0.00433 0.00137
K6 0.00075 -0.00308 -0.00155
K7 -0.00172 0.00090 -0.00162
Ag1 -0.00432 0.00106 0.00068
Ag2 0.00161 0.00180 -0.00317
Ag3 0.00149 0.00002 0.00054
Ag4 -0.00010 0.00039 0.00962
Ag5 -0.00202 -0.00020 -0.00072
Ag6 0.00101 0.00037 -0.00034
Ag7 0.00380 -0.00129 0.00221
Hg1 0.00015 0.00006 -0.00084
Hg2 0.00063 0.00111 0.00014
Hg3 0.00170 -0.00212 -0.00015
Hg4 0.00192 -0.00155 0.00147
Hg5 0.00000 -0.00839 -0.00021
Hg6 -0.00019 0.00049 0.00003
Hg7 -0.00065 -0.00174 -0.00165
Hg8 -0.00083 0.00149 0.00010
Tl1 -0.00370 0.01603 -0.00509
Tl2 -0.00038 0.00214 -0.00020
Tl3 0.01472 0.04280 -0.00039
Tl4 -0.00098 0.00194 0.00152
Tl5 0.00072 -0.00008 -0.00021
Tl6 0.01135 0.06911 -0.01208
Tl7 -0.00048 0.00003 -0.00516

O9 moved by -0.00190 -0.01488 -0.00001
O1 -0.00038 -0.00078 -0.00043
O2 -0.00070 0.00048 -0.00092
O3 -0.00031 -0.00278 0.00194
O4 -0.00353 -0.00222 -0.01048
O5 -0.00200 -0.00025 -0.00139
O6 0.00127 0.00179 -0.00136
O7 -0.00040 -0.00150 0.00020
O8 -0.00031 0.00171 0.00047
O9 0.01532 0.14904 0.01078
O10 -0.00124 -0.00119 0.00145
O11 0.00780 -0.00606 -0.00082
O12 -0.00127 -0.00075 0.00147
O13 -0.00107 0.00365 -0.00178
O14 0.00153 -0.00283 0.00301
O15 -0.00219 -0.00284 -0.02034
O16 0.00888 -0.01009 0.00019
O17 0.00020 0.00006 -0.00071
O18 -0.00171 0.00029 0.00117
Na1 -0.00155 -0.00060 0.00167
Na2 0.00090 0.00002 0.00093
Na3 0.00384 -0.00567 0.00011
Na4 0.00010 0.00024 0.00045
Na5 -0.00076 0.00036 -0.00320
Na6 -0.00058 0.00000 -0.00008
Na7 -0.00026 0.00056 0.00166
K1 0.00016 0.00406 -0.00088
K2 -0.00086 -0.00015 -0.00082
K3 -0.00097 -0.00151 0.00054
K4 0.00083 -0.00103 0.00200
K5 -0.00104 -0.00160 0.00008
K6 -0.00022 0.00342 0.00289
K7 0.00214 -0.00031 -0.00114
Ag1 0.00396 -0.00241 -0.00154
Ag2 -0.00034 0.00141 -0.00375
Ag3 -0.00110 0.00260 -0.00068
Ag4 0.00012 -0.00074 -0.00524
Ag5 -0.00004 0.00009 0.00007
Ag6 0.00355 0.00072 -0.00168
Ag7 -0.00111 0.00155 0.00270
Hg1 0.00021 0.00007 -0.00106
Hg2 0.00105 0.00035 -0.00112
Hg3 0.00080 -0.00270 -0.00176
Hg4 0.00032 -0.00012 -0.00147
Hg5 0.00026 0.00412 0.00048
Hg6 0.00041 -0.00113 0.00107
Hg7 0.00086 0.00169 0.00142
Hg8 -0.00022 0.00152 -0.00024
Tl1 -0.00243 -0.01465 0.00764
Tl2 0.00038 -0.00021 -0.00020
Tl3 -0.01572 -0.03544 0.00461
Tl4 0.00099 0.00095 0.00016
Tl5 -0.00028 0.00027 0.00007
Tl6 -0.01387 -0.07662 0.01143
Tl7 0.00065 -0.00484 0.00254

O9 moved by 0.00201 0.00466 0.01412
O1 0.00032 0.00091 0.00008
O2 -0.00129 0.00200 0.00115
O3 -0.00144 -0.00231 0.00159
O4 0.00753 0.01056 0.01469
O5 -0.00221 -0.00114 -0.00055
O6 0.00119 0.00061 0.00278
O7 0.00030 -0.00181 0.00026
O8 -0.00138 -0.00061 0.00028
O9 -0.01945 -0.05829 -0.06033
O10 0.00014 0.00177 0.00023
O11 -0.00140 0.00016 -0.00159
O12 -0.00160 -0.00101 0.00202
O13 0.01128 -0.00179 0.00010
O14 0.00030 0.00051 -0.00021
O15 0.00219 0.01240 0.00779
O16 -0.00398 0.00323 -0.00084
O17 -0.00099 0.00065 0.00015
O18 -0.00075 0.00017 0.00276
Na1 0.00214 -0.00084 -0.00082
Na2 0.00066 0.00008 0.00006
Na3 0.00248 0.00165 0.00464
Na4 0.00011 0.00048 -0.00038
Na5 -0.00089 0.00006 -0.00305
Na6 -0.00100 0.00026 0.00007
Na7 0.00105 -0.00193 -0.00094
K1 0.00015 -0.00146 0.00075
K2 -0.00033 0.00050 0.00135
K3 0.00126 0.00192 -0.00382
K4 -0.00102 -0.00165 -0.00105
K5 -0.00039 0.00234 0.00336
K6 0.00042 -0.00087 0.00037
K7 -0.00067 0.00032 -0.00011
Ag1 -0.00174 0.00060 0.00013
Ag2 0.00218 0.00349 -0.00055
Ag3 -0.00003 0.00079 -0.00047
Ag4 -0.00019 -0.00069 0.00343
Ag5 -0.00104 -0.00017 -0.00095
Ag6 0.00424 -0.00084 -0.00298
Ag7 0.00262 -0.00035 0.00265
Hg1 0.00010 0.00001 -0.00084
Hg2 0.00102 0.00220 -0.00192
Hg3 0.00150 -0.00244 -0.00128
Hg4 0.00089 -0.00111 -0.00001
Hg5 -0.00008 -0.00331 0.00025
Hg6 0.00017 -0.00008 0.00033
Hg7 -0.00038 -0.00100 -0.00041
Hg8 -0.00031 0.00077 -0.00142
Tl1 -0.00453 0.00237 0.02608
Tl2 0.00011 -0.00025 -0.00107
Tl3 0.00304 0.00740 0.00661
Tl4 -0.00255 0.00245 0.00068
Tl5 0.00010 0.00080 -0.00087
Tl6 0.00388 0.02465 0.00822
Tl7 -0.00168 -0.00221 -0.00629

O9 moved by -0.00201 -0.00466 -0.01412
O1 -0.00005 -0.00023 -0.00012
O2 -0.00038 -0.00114 -0.00243
O3 0.00007 0.00082 -0.00062
O4 -0.00605 -0.01096 -0.01217
O5 -0.00071 -0.00155 -0.00215
O6 0.00024 0.00133 -0.00265
O7 -0.00091 -0.00136 -0.00114
O8 0.00297 0.00068 -0.00155
O9 0.02005 0.05615 0.06128
O10 -0.00046 0.00166 0.00180
O11 0.00151 -0.00065 0.00043
O12 -0.00091 0.00009 0.00042
O13 -0.00827 0.00148 -0.00069
O14 0.00071 -0.00017 -0.00101
O15 -0.00154 -0.01429 -0.00737
O16 0.00386 -0.00540 0.00206
O17 -0.00002 0.00013 -0.00027
O18 -0.00057 -0.00175 -0.00085
Na1 -0.00126 0.00082 0.00039
Na2 0.00070 0.00060 0.00115
Na3 -0.00195 -0.00005 -0.00444
Na4 0.00000 0.00001 0.00079
Na5 -0.00119 -0.00016 -0.00296
Na6 -0.00061 -0.00024 0.00071
Na7 0.00001 0.00095 0.00092
K1 -0.00019 0.00110 -0.00059
K2 -0.00010 -0.00164 -0.00074
K3 -0.00219 0.00058 0.00600
K4 0.00121 0.00108 0.00235
K5 -0.00051 0.00038 -0.00184
K6 0.00011 0.00119 0.00093
K7 0.00108 0.00029 -0.00266
Ag1 0.00136 -0.00203 -0.00102
Ag2 -0.00093 -0.00031 -0.00636
Ag3 0.00045 0.00180 0.00038
Ag4 0.00016 0.00047 0.00105
Ag5 -0.00099 0.00003 0.00033
Ag6 0.00025 0.00195 0.00100
Ag7 0.00004 0.00060 0.00225
Hg1 0.00027 0.00012 -0.00107
Hg2 0.00066 -0.00071 0.00092
Hg3 0.00099 -0.00237 -0.00061
Hg4 0.00138 -0.00053 0.00002
Hg5 0.00034 -0.00099 0.00000
Hg6 0.00004 -0.00055 0.00078
Hg7 0.00066 0.00100 0.00026
Hg8 -0.00074 0.00224 0.00131
Tl1 -0.00193 -0.00070 -0.02631
Tl2 -0.00012 0.00214 0.00068
Tl3 -0.00543 -0.00431 -0.00276
Tl4 0.00264 0.00041 0.00101
Tl5 0.00035 -0.00060 0.00072
Tl6 -0.00588 -0.02485 -0.00913
Tl7 0.00185 -0.00259 0.00365

O10 moved by 0.01500 0.00000 0.00001
O1 0.00430 0.00161 -0.00373
O2 -0.00115 0.00075 -0.00114
O3 0.00052 -0.00108 0.00154
O4 0.00166 0.00032 -0.00005
O5 -0.00180 -0.00085 -0.00109
O6 0.00144 0.00194 -0.00066
O7 -0.00136 -0.00295 -0.00144
O8 0.00064 0.00043 -0.00079
O9 0.00136 -0.00007 -0.00111
O10 -0.06254 0.03611 0.01985
O11 -0.00821 0.00014 -0.00151
O12 -0.00178 -0.00045 0.00129
O13 0.00152 -0.00093 -0.00023
O14 0.00196 -0.00049 -0.00045
O15 0.00070 -0.00044 0.00074
O16 0.00955 -0.00591 0.00358
O17 -0.00534 -0.00082 0.00244
O18 -0.00054 0.00000 0.00032
Na1 0.00049 -0.00028 -0.00087
Na2 0.00137 -0.00051 0.00134
Na3 0.00021 0.00169 -0.00022
Na4 0.00024 0.00033 0.00036
Na5 0.00247 -0.00029 -0.00327
Na6 -0.00088 0.00030 0.00082
Na7 0.00020 -0.00050 -0.00040
K1 -0.00508 -0.00142 -0.00217
K2 0.00536 -0.00238 -0.00138
K3 -0.00068 0.00118 0.00115
K4 -0.00045 -0.00112 0.00081
K5 -0.00042 0.00129 0.00118
K6 -0.00166 0.00112 0.00005
K7 0.00075 -0.00012 -0.00175
Ag1 0.02389 0.01558 -0.00281
Ag2 0.00136 0.00212 -0.00290
Ag3 -0.00004 0.00161 -0.00071
Ag4 -0.00007 -0.00017 0.00246
Ag5 -0.00042 -0.00020 -0.00042
Ag6 0.00243 0.00062 -0.00095
Ag7 0.00008 -0.00366 0.00581
Hg1 0.00501 -0.00115 -0.00002
Hg2 0.00084 0.00031 -0.00002
Hg3 0.00153 -0.00233 -0.00117
Hg4 0.00115 -0.00080 0.00040
Hg5 0.03088 -0.04800 -0.01324
Hg6 -0.00005 0.00078 0.00086
Hg7 0.00271 0.00066 -0.00367
Hg8 -0.00047 0.00178 0.00013
Tl1 -0.00367 0.00083 0.00143
Tl2 0.00056 0.00223 -0.00126
Tl3 -0.00760 0.00316 0.00297
Tl4 0.00165 0.00257 -0.00048
Tl5 -0.00120 0.00077 0.00146
Tl6 -0.00156 -0.00022 -0.00051
Tl7 0.00017 -0.00311 -0.00044

O10 moved by -0.01500 0.00000 -0.00001
O1 -0.00399 -0.00089 0.00360
O2 -0.00051 0.00010 -0.00013
O3 -0.00189 -0.00043 -0.00059
O4 -0.00028 -0.00092 0.00241
O5 -0.00111 -0.00183 -0.00160
O6 -0.00002 0.00001 0.00078
O7 0.00074 -0.00023 0.00055
O8 0.00092 -0.00035 -0.00045
O9 -0.00089 -0.00198 -0.00079
O10 0.06270 -0.03090 -0.01820
O11 0.00847 -0.00038 0.00034
O12 -0.00073 -0.00046 0.00116
O13 0.00158 0.00060 -0.00037
O14 -0.00097 0.00082 -0.00074
O15 -0.00002 -0.00098 -0.00001
O16 -0.00965 0.00369 -0.00228
O17 0.00432 0.00159 -0.00253
O18 -0.00080 -0.00158 0.00160
Na1 0.00040 0.00027 0.00046
Na2 -0.00002 0.00119 -0.00013
Na3 0.00023 -0.00006 0.00040
Na4 -0.00013 0.00016 0.00004
Na5 -0.00456 0.00018 -0.00279
Na6 -0.00073 -0.00028 -0.00003
Na7 0.00087 -0.00046 0.00038
K1 0.00499 0.00105 0.00230
K2 -0.00547 0.00095 0.00181
K3 -0.00021 0.00132 0.00082
K4 0.00064 0.00055 0.00049
K5 -0.00069 0.00145 0.00024
K6 0.00219 -0.00080 0.00128
K7 -0.00032 0.00073 -0.00101
Ag1 -0.02542 -0.01846 0.00233
Ag2 -0.00013 0.00104 -0.00401
Ag3 0.00045 0.00099 0.00059
Ag4 0.00003 -0.00007 0.00197
Ag5 -0.00162 0.00006 -0.00021
Ag6 0.00209 0.00049 -0.00104
Ag7 0.00254 0.00394 -0.00093
Hg1 -0.00456 0.00126 -0.00184
Hg2 0.00084 0.00118 -0.00098
Hg3 0.00095 -0.00247 -0.00071
Hg4 0.00111 -0.00084 -0.00039
Hg5 -0.03022 0.04344 0.01362
Hg6 0.00025 -0.00142 0.00024
Hg7 -0.00242 -0.00063 0.00355
Hg8 -0.00058 0.00123 -0.00024
Tl1 -0.00239 0.00065 0.00132
Tl2 -0.00058 -0.00035 0.00087
Tl3 0.00504 -0.00048 0.00104
Tl4 -0.00157 0.00032 0.00217
Tl5 0.00164 -0.00058 -0.00159
Tl6 -0.00048 0.00026 -0.00051
Tl7 0.00002 -0.00170 -0.00217

O10 moved by 0.00190 0.01488 0.00001
O1 0.00484 -0.00173 -0.00061
O2 -0.00142 0.00139 -0.00164
O3 0.00011 -0.00219 0.00188
O4 0.00010 -0.00048 -0.00067
O5 0.00068 0.00357 0.00349
O6 0.00087 0.00178 -0.00083
O7 0.00016 -0.00097 0.00164
O8 0.00089 0.00111 -0.00067
O9 -0.00018 0.00213 -0.00182
O10 0.02779 -0.19890 -0.03069
O11 -0.00562 -0.00631 0.00716
O12 -0.00159 -0.00105 0.00078
O13 -0.00118 0.00152 -0.00050
O14 0.00188 -0.00065 0.00051
O15 -0.00111 0.00209 -0.00070
O16 -0.00604 0.00030 -0.00026
O17 -0.00221 0.00319 -0.00641
O18 -0.00029 0.00057 -0.00018
Na1 0.00073 -0.00254 0.00134
Na2 0.00079 -0.00156 0.00190
Na3 0.00049 0.00006 0.00062
Na4 0.00076 0.00068 0.00117
Na5 -0.00116 0.00364 -0.00467
Na6 -0.00066 0.00041 -0.00022
Na7 0.00111 -0.00004 0.00033
K1 -0.00143 0.00149 -0.00088
K2 -0.00323 0.00405 0.00181
K3 -0.00037 0.00080 0.00118
K4 -0.00023 -0.00157 0.00084
K5 -0.00071 -0.00051 0.00020
K6 0.00133 0.00100 0.00090
K7 -0.00105 -0.00161 -0.00120
Ag1 0.02388 0.01549 -0.00353
Ag2 0.00056 0.00304 -0.00354
Ag3 -0.00023 0.00135 -0.00002
Ag4 -0.00032 -0.00010 0.00223
Ag5 -0.00187 0.00044 -0.00055
Ag6 0.00188 0.00118 -0.00186
Ag7 0.00068 0.00317 -0.00691
Hg1 -0.00059 0.00338 -0.00642
Hg2 0.00059 0.00014 0.00007
Hg3 0.00101 -0.00263 -0.00132
Hg4 0.00136 -0.00045 -0.00166
Hg5 -0.03872 0.16915 0.04157
Hg6 0.00076 0.00016 0.00263
Hg7 -0.00173 -0.00120 0.00257
Hg8 -0.00033 0.00128 -0.00101
Tl1 -0.00173 -0.00163 0.00236
Tl2 -0.00079 -0.00144 -0.00011
Tl3 -0.00433 -0.00012 0.00423
Tl4 0.00164 0.00367 -0.00241
Tl5 -0.00098 0.00093 0.00112
Tl6 0.00534 -0.00231 -0.00050
Tl7 -0.00009 -0.00316 -0.00059

O10 moved by -0.00190 -0.01488 -0.00001
O1 -0.00453 0.00238 0.00057
O2 -0.00023 -0.00053 0.00038
O3 -0.00145 0.00069 -0.00090
O4 0.00126 -0.00010 0.00298
O5 -0.00361 -0.00623 -0.00619
O6 0.00054 0.00016 0.00095
O7 -0.00078 -0.00220 -0.00249
O8 0.00068 -0.00101 -0.00057
O9 0.00062 -0.00407 -0.00009
O10 -0.02306 0.19240 0.02789
O11 0.00529 0.00649 -0.00797
O12 -0.00092 0.00013 0.00169
O13 0.00425 -0.00181 -0.00011
O14 -0.00082 0.00095 -0.00169
O15 0.00176 -0.00347 0.00138
O16 0.00593 -0.00247 0.00148
O17 0.00115 -0.00240 0.00620
O18 -0.00107 -0.00215 0.00211
Na1 0.00016 0.00251 -0.00169
Na2 0.00057 0.00222 -0.00069
Na3 -0.00005 0.00155 -0.00043
Na4 -0.00064 -0.00018 -0.00078
Na5 -0.00093 -0.00375 -0.00140
Na6 -0.00096 -0.00038 0.00099
Na7 -0.00005 -0.00092 -0.00034
K1 0.00141 -0.00181 0.00105
K2 0.00300 -0.00528 -0.00129
K3 -0.00052 0.00169 0.00079
K4 0.00041 0.00100 0.00047
K5 -0.00040 0.00320 0.00120
K6 -0.00081 -0.00064 0.00043
K7 0.00144 0.00219 -0.00155
Ag1 -0.02604 -0.01831 0.00310
Ag2 0.00066 0.00013 -0.00338
Ag3 0.00064 0.00125 -0.00012
Ag4 0.00026 -0.00013 0.00220
Ag5 -0.00015 -0.00057 -0.00007
Ag6 0.00264 -0.00008 -0.00014
Ag7 0.00208 -0.00278 0.01200
Hg1 0.00105 -0.00314 0.00435
Hg2 0.00108 0.00135 -0.00108
Hg3 0.00147 -0.00216 -0.00058
Hg4 0.00091 -0.00118 0.00162
Hg5 0.03568 -0.16283 -0.03700
Hg6 -0.00057 -0.00082 -0.00149
Hg7 0.00206 0.00119 -0.00277
Hg8 -0.00072 0.00172 0.00089
Tl1 -0.00431 0.00307 0.00041
Tl2 0.00078 0.00329 -0.00025
Tl3 0.00185 0.00279 -0.00023
Tl4 -0.00148 -0.00088 0.00403
Tl5 0.00142 -0.00073 -0.00126
Tl6 -0.00717 0.00230 -0.00050
Tl7 0.00029 -0.00166 -0.00202

O10 moved by 0.00201 0.00466 0.01412
O1 -0.00446 0.00101 0.00071
O2 -0.00027 0.00055 0.00176
O3 0.00108 0.00128 0.00297
O4 0.00081 -0.00123 0.00115
O5 0.00020 -0.00053 0.00210
O6 0.00014 -0.00006 0.00113
O7 0.00027 0.00133 0.00214
O8 0.00061 0.00001 -0.00073
O9 0.00011 -0.00034 -0.00187
O10 0.02026 -0.08800 -0.07786
O11 -0.00099 -0.00771 -0.00581
O12 -0.00155 0.00002 0.00495
O13 -0.00072 0.00072 -0.00064
O14 0.00164 -0.00054 0.00154
O15 -0.00033 -0.00030 -0.00158
O16 0.00556 -0.00365 -0.00157
O17 0.00179 -0.00579 0.00191
O18 -0.00054 -0.00063 0.00163
Na1 -0.00017 0.00024 0.00154
Na2 0.00026 0.00130 -0.00090
Na3 0.00057 0.00086 0.00100
Na4 -0.00036 0.00018 -0.00129
Na5 -0.00237 -0.00130 -0.00634
Na6 -0.00069 -0.00031 -0.00128
Na7 0.00041 -0.00010 -0.00041
K1 -0.00091 -0.00023 0.00231
K2 -0.00148 0.00057 0.00323
K3 -0.00051 0.00125 0.00054
K4 0.00091 0.00047 0.00031
K5 -0.00071 0.00057 0.00061
K6 -0.00110 0.00160 0.00106
K7 -0.00008 -0.00027 -0.00030
Ag1 0.00071 -0.00304 0.00070
Ag2 0.00093 0.00165 -0.00228
Ag3 -0.00041 0.00146 -0.00009
Ag4 -0.00014 0.00009 0.00182
Ag5 -0.00136 -0.00014 -0.00008
Ag6 0.00157 0.00103 -0.00169
Ag7 0.00535 -0.01518 0.02947
Hg1 0.00374 0.00070 -0.00228
Hg2 0.00131 0.00080 -0.00105
Hg3 0.00109 -0.00360 -0.00251
Hg4 0.00118 -0.00091 -0.00069
Hg5 -0.02570 0.10834 0.04465
Hg6 0.00143 0.00186 0.00270
Hg7 -0.00408 0.00036 0.00294
Hg8 0.00000 0.00045 -0.00194
Tl1 -0.00183 -0.00013 0.00202
Tl2 0.00091 0.00365 -0.00210
Tl3 -0.00455 0.00157 0.00303
Tl4 0.00036 0.00273 -0.00138
Tl5 0.00075 -0.00017 -0.00181
Tl6 0.00107 -0.00086 0.00066
Tl7 0.00033 -0.00164 -0.00207

O10 moved by -0.00201 -0.00466 -0.01412
O1 0.00475 -0.00033 -0.00074
O2 -0.00139 0.00029 -0.00302
O3 -0.00248 -0.00280 -0.00203
O4 0.00055 0.00065 0.00116
O5 -0.00312 -0.00215 -0.00481
O6 0.00127 0.00201 -0.00101
O7 -0.00089 -0.00456 -0.00304
O8 0.00095 0.00006 -0.00051
O9 0.00036 -0.00163 -0.00003
O10 -0.01977 0.08816 0.07853
O11 0.00100 0.00747 0.00445
O12 -0.00096 -0.00093 -0.00252
O13 0.00385 -0.00104 0.00004
O14 -0.00061 0.00085 -0.00273
O15 0.00100 -0.00110 0.00230
O16 -0.00569 0.00147 0.00279
O17 -0.00282 0.00667 -0.00206
O18 -0.00080 -0.00093 0.00028
Na1 0.00106 -0.00026 -0.00194
Na2 0.00110 -0.00062 0.00210
Na3 -0.00014 0.00075 -0.00081
Na4 0.00048 0.00030 0.00169
Na5 0.00008 0.00110 -0.00033
Na6 -0.00094 0.00034 0.00206
Na7 0.00066 -0.00086 0.00040
K1 0.00088 -0.00012 -0.00214
K2 0.00120 -0.00182 -0.00267
K3 -0.00039 0.00125 0.00144
K4 -0.00072 -0.00105 0.00100
K5 -0.00039 0.00215 0.00081
K6 0.00163 -0.00127 0.00026
K7 0.00051 0.00089 -0.00246
Ag1 -0.00091 0.00172 -0.00164
Ag2 0.00031 0.00153 -0.00464
Ag3 0.00082 0.00114 -0.00004
Ag4 0.00009 -0.00032 0.00261
Ag5 -0.00069 0.00002 -0.00052
Ag6 0.00296 0.00007 -0.00030
Ag7 -0.00226 0.01461 -0.02305
Hg1 -0.00341 -0.00059 0.00039
Hg2 0.00038 0.00069 0.00004
Hg3 0.00141 -0.00118 0.00064
Hg4 0.00108 -0.00073 0.00069
Hg5 0.02474 -0.10887 -0.04368
Hg6 -0.00121 -0.00244 -0.00155
Hg7 0.00434 -0.00035 -0.00311
Hg8 -0.00103 0.00257 0.00184
Tl1 -0.00423 0.00159 0.00074
Tl2 -0.00089 -0.00177 0.00169
Tl3 0.00204 0.00111 0.00099
Tl4 -0.00024 0.00016 0.00306
Tl5 -0.00031 0.00036 0.00167
Tl6 -0.00304 0.00087 -0.00168
Tl7 -0.00014 -0.00318 -0.00052

O11 moved by 0.01500 0.00000 0.00001
O1 0.00144 0.00020 0.00000
O2 -0.00062 0.00038 -0.00088
O3 -0.00121 -0.00081 0.00045
O4 0.00019 -0.00051 0.00071
O5 -0.00244 -0.00063 -0.00350
O6 0.00061 0.00102 0.00013
O7 0.00003 -0.00147 -0.00165
O8 0.00258 0.00077 0.00097
O9 -0.00026 -0.00860 0.00010
O10 -0.00853 -0.00286 0.00252
O11 -0.05185 0.03641 0.00615
O12 -0.00207 -0.00048 0.00069
O13 0.00560 0.00064 -0.00145
O14 0.00222 0.00184 -0.00145
O15 0.00639 -0.00538 0.00855
O16 0.00069 -0.00159 0.00057
O17 -0.00116 0.00014 -0.00161
O18 -0.00100 -0.00078 0.00087
Na1 0.00621 -0.00077 0.00365
Na2 0.00072 0.00019 0.00104
Na3 -0.00122 0.00117 -0.00014
Na4 0.00047 0.00047 0.00062
Na5 -0.00075 0.00025 -0.00236
Na6 -0.00110 0.00000 0.00044
Na7 0.00037 -0.00037 -0.00001
K1 -0.00087 -0.00057 -0.00008
K2 -0.00100 -0.00023 0.00041
K3 -0.00041 0.00184 0.00179
K4 -0.00085 -0.00032 0.00044
K5 0.00200 -0.00016 -0.00036
K6 0.00063 -0.00152 -0.00035
K7 0.00235 -0.00069 -0.00156
Ag1 0.00058 -0.00044 -0.00078
Ag2 0.00117 0.00164 -0.00322
Ag3 0.00036 0.00112 0.00018
Ag4 0.00237 -0.00277 0.00424
Ag5 -0.00085 0.00002 -0.00045
Ag6 0.00289 0.00017 -0.00080
Ag7 0.00067 0.00048 0.00118
Hg1 -0.00146 0.00022 -0.00109
Hg2 0.00071 0.00112 -0.00119
Hg3 0.00139 -0.00264 -0.00046
Hg4 0.00203 -0.00060 -0.00158
Hg5 0.02939 -0.03289 -0.00991
Hg6 -0.00020 -0.00117 0.00163
Hg7 0.00039 -0.00002 -0.00067
Hg8 -0.00078 0.00160 0.00056
Tl1 -0.00532 0.00564 -0.00098
Tl2 0.00002 0.00074 -0.00019
Tl3 -0.00040 0.00380 0.00237
Tl4 -0.00104 0.00025 0.00198
Tl5 0.00007 0.00015 0.00040
Tl6 0.01056 0.00832 -0.00449
Tl7 0.00028 -0.00234 -0.00129

O11 moved by -0.01500 0.00000 -0.00001
O1 -0.00118 0.00047 -0.00007
O2 -0.00105 0.00047 -0.00038
O3 -0.00015 -0.00068 0.00052
O4 0.00118 -0.00007 0.00161
O5 -0.00049 -0.00206 0.00082
O6 0.00080 0.00091 -0.00001
O7 -0.00065 -0.00169 0.00077
O8 -0.00104 -0.00064 -0.00215
O9 0.00077 0.00671 -0.00201
O10 0.00816 0.00600 -0.00066
O11 0.05397 -0.03762 -0.00771
O12 -0.00044 -0.00044 0.00176
O13 -0.00250 -0.00090 0.00079
O14 -0.00121 -0.00156 0.00029
O15 -0.00578 0.00405 -0.00801
O16 -0.00080 -0.00060 0.00067
O17 0.00013 0.00066 0.00154
O18 -0.00036 -0.00080 0.00106
Na1 -0.00525 0.00074 -0.00399
Na2 0.00063 0.00050 0.00016
Na3 0.00166 0.00041 0.00033
Na4 -0.00036 0.00003 -0.00022
Na5 -0.00132 -0.00035 -0.00367
Na6 -0.00051 0.00003 0.00033
Na7 0.00069 -0.00059 -0.00001
K1 0.00083 0.00024 0.00025
K2 0.00058 -0.00093 0.00021
K3 -0.00049 0.00065 0.00017
K4 0.00103 -0.00025 0.00088
K5 -0.00309 0.00291 0.00180
K6 -0.00012 0.00187 0.00168
K7 -0.00120 0.00143 -0.00123
Ag1 -0.00096 -0.00100 -0.00010
Ag2 0.00005 0.00152 -0.00369
Ag3 0.00005 0.00149 -0.00030
Ag4 -0.00248 0.00258 0.00018
Ag5 -0.00118 -0.00016 -0.00018
Ag6 0.00163 0.00094 -0.00119
Ag7 0.00201 -0.00023 0.00375
Hg1 0.00186 -0.00009 -0.00079
Hg2 0.00099 0.00038 0.00015
Hg3 0.00111 -0.00217 -0.00142
Hg4 0.00024 -0.00106 0.00159
Hg5 -0.02969 0.02920 0.01049
Hg6 0.00039 0.00053 -0.00054
Hg7 -0.00008 0.00004 0.00050
Hg8 -0.00026 0.00141 -0.00067
Tl1 -0.00077 -0.00423 0.00375
Tl2 -0.00002 0.00113 -0.00023
Tl3 -0.00212 -0.00112 0.00162
Tl4 0.00116 0.00261 -0.00028
Tl5 0.00038 0.00005 -0.00054
Tl6 -0.01460 -0.00827 0.00377
Tl7 -0.00009 -0.00247 -0.00132

O11 moved by 0.00190 0.01488 0.00001
O1 -0.00105 0.00034 -0.00005
O2 -0.00090 0.00046 -0.00077
O3 -0.00024 -0.00045 0.00027
O4 0.00012 0.00267 0.00205
O5 -0.00057 0.00105 -0.00317
O6 0.00072 0.00047 0.00036
O7 0.00028 -0.00104 -0.00197
O8 0.00184 0.00146 0.00204
O9 -0.00615 0.00465 -0.00169
O10 -0.00086 -0.00558 -0.00479
O11 0.02820 -0.20893 -0.03598
O12 -0.00138 -0.00089 0.00148
O13 0.00028 0.00148 -0.00141
O14 0.00059 -0.00014 -0.00135
O15 -0.00278 -0.00148 -0.00222
O16 -0.00201 0.00025 0.00051
O17 -0.00087 -0.00067 0.00354
O18 0.00003 -0.00003 0.00244
Na1 0.00085 0.00410 0.00004
Na2 0.00068 0.00096 0.00055
Na3 0.00032 -0.00016 0.00004
Na4 -0.00023 0.00028 -0.00031
Na5 -0.00136 -0.00081 -0.00399
Na6 -0.00086 0.00004 0.00059
Na7 0.00036 -0.00090 0.00008
K1 0.00060 0.00030 0.00009
K2 0.00079 -0.00171 -0.00024
K3 -0.00016 0.00115 0.00026
K4 0.00019 0.00006 0.00123
K5 -0.00003 0.00229 -0.00069
K6 -0.00086 0.00078 0.00032
K7 -0.00135 0.00129 -0.00101
Ag1 -0.00102 -0.00387 -0.00095
Ag2 0.00044 0.00109 -0.00364
Ag3 0.00016 0.00130 -0.00019
Ag4 0.00013 0.00039 0.00161
Ag5 -0.00054 -0.00058 0.00012
Ag6 0.00245 0.00039 -0.00065
Ag7 0.00300 -0.00110 0.00501
Hg1 0.00195 0.00048 -0.00059
Hg2 0.00086 0.00224 -0.00235
Hg3 0.00115 -0.00228 -0.00129
Hg4 0.00173 -0.00006 -0.00329
Hg5 -0.03682 0.19664 0.05059
Hg6 -0.00108 -0.00006 -0.00108
Hg7 0.00198 0.00155 -0.00303
Hg8 -0.00079 0.00159 0.00061
Tl1 -0.00138 -0.00105 0.00404
Tl2 -0.00047 -0.00092 -0.00060
Tl3 -0.00134 -0.00209 0.00237
Tl4 -0.00011 0.00082 0.00130
Tl5 0.00043 0.00009 -0.00046
Tl6 0.01475 0.00692 -0.00195
Tl7 0.00038 -0.00280 -0.00173

O11 moved by -0.00190 -0.01488 -0.00001
O1 0.00136 0.00034 -0.00001
O2 -0.00076 0.00040 -0.00049
O3 -0.00113 -0.00107 0.00069
O4 0.00123 -0.00325 0.00029
O5 -0.00236 -0.00373 0.00046
O6 0.00069 0.00147 -0.00024
O7 -0.00090 -0.00215 0.00105
O8 -0.00025 -0.00139 -0.00328
O9 0.00653 -0.00662 -0.00022
O10 0.00073 0.00838 0.00665
O11 -0.03210 0.22281 0.03827
O12 -0.00114 -0.00003 0.00096
O13 0.00284 -0.00182 0.00082
O14 0.00044 0.00048 0.00015
O15 0.00352 0.00001 0.00301
O16 0.00195 -0.00246 0.00073
O17 -0.00017 0.00150 -0.00373
O18 -0.00136 -0.00153 -0.00051
Na1 0.00005 -0.00415 -0.00043
Na2 0.00068 -0.00029 0.00066
Na3 0.00011 0.00179 0.00015
Na4 0.00035 0.00022 0.00071
Na5 -0.00070 0.00072 -0.00198
Na6 -0.00077 -0.00001 0.00019
Na7 0.00070 -0.00007 -0.00010
K1 -0.00067 -0.00067 0.00006
K2 -0.00124 0.00058 0.00087
K3 -0.00072 0.00135 0.00172
K4 -0.00001 -0.00063 0.00007
K5 -0.00106 0.00088 0.00237
K6 0.00139 -0.00047 0.00100
K7 0.00184 -0.00065 -0.00176
Ag1 0.00074 0.00254 0.00005
Ag2 0.00080 0.00207 -0.00326
Ag3 0.00026 0.00130 0.00007
Ag4 -0.00016 -0.00065 0.00285
Ag5 -0.00149 0.00044 -0.00074
Ag6 0.00207 0.00071 -0.00134
Ag7 -0.00038 0.00135 -0.00021
Hg1 -0.00159 -0.00038 -0.00131
Hg2 0.00081 -0.00074 0.00134
Hg3 0.00135 -0.00251 -0.00059
Hg4 0.00054 -0.00157 0.00331
Hg5 0.04080 -0.21541 -0.05395
Hg6 0.00129 -0.00058 0.00222
Hg7 -0.00170 -0.00157 0.00287
Hg8 -0.00026 0.00142 -0.00072
Tl1 -0.00468 0.00256 -0.00128
Tl2 0.00046 0.00281 0.00019
Tl3 -0.00114 0.00479 0.00164
Tl4 0.00017 0.00204 0.00044
Tl5 0.00000 0.00011 0.00034
Tl6 -0.01678 -0.00670 0.00094
Tl7 -0.00018 -0.00202 -0.00090

O11 moved by 0.00201 0.00466 0.01412
O1 -0.00221 0.00167 0.00139
O2 -0.00081 0.00055 0.00003
O3 -0.00036 -0.00009 0.00174
O4 0.00012 0.00134 0.00098
O5 -0.00175 -0.00393 0.00172
O6 0.00053 0.00120 0.00130
O7 0.00031 -0.00186 0.00025
O8 0.00161 0.00057 0.00025
O9 -0.00215 0.00029 -0.00214
O10 -0.00201 0.00618 -0.00803
O11 0.01076 -0.09921 -0.07133
O12 -0.00059 -0.00034 0.00208
O13 0.00138 -0.00002 -0.00094
O14 0.00099 -0.00055 -0.00047
O15 0.00792 -0.00459 0.00126
O16 -0.00133 -0.00051 0.00026
O17 -0.00253 0.00276 0.00524
O18 0.00009 -0.00036 0.00214
Na1 0.00375 -0.00111 0.01937
Na2 0.00081 0.00086 -0.00065
Na3 0.00022 0.00040 0.00043
Na4 -0.00097 -0.00052 -0.00131
Na5 -0.00146 -0.00113 -0.00406
Na6 -0.00063 0.00014 0.00031
Na7 0.00051 -0.00052 0.00008
K1 0.00053 -0.00013 0.00053
K2 0.00066 -0.00123 -0.00022
K3 -0.00011 0.00090 0.00085
K4 0.00033 -0.00015 0.00021
K5 -0.00002 0.00259 0.00273
K6 -0.00189 -0.00139 -0.00067
K7 0.00096 0.00088 0.00132
Ag1 -0.00129 -0.00251 -0.00044
Ag2 0.00081 0.00174 -0.00361
Ag3 -0.00002 0.00139 -0.00011
Ag4 0.00032 0.00046 0.00217
Ag5 -0.00080 -0.00006 -0.00001
Ag6 0.00162 0.00164 -0.00210
Ag7 0.00260 -0.00071 0.00443
Hg1 0.00443 -0.00057 -0.00025
Hg2 0.00057 0.00119 -0.00169
Hg3 -0.00017 -0.00220 -0.00294
Hg4 0.00043 0.00022 0.00152
Hg5 -0.01656 0.09098 0.04133
Hg6 -0.00017 -0.00083 -0.00006
Hg7 0.00045 0.00057 -0.00068
Hg8 -0.00025 0.00194 -0.00057
Tl1 -0.00315 0.00297 0.00205
Tl2 -0.00057 -0.00029 -0.00064
Tl3 -0.00120 -0.00006 0.00235
Tl4 0.00094 0.00252 0.00053
Tl5 0.00040 -0.00094 -0.00209
Tl6 -0.00112 0.00262 0.00733
Tl7 0.00013 -0.00277 -0.00110

O11 moved by -0.00201 -0.00466 -0.01412
O1 0.00249 -0.00097 -0.00142
O2 -0.00085 0.00030 -0.00130
O3 -0.00100 -0.00142 -0.00074
O4 0.00124 -0.00191 0.00133
O5 -0.00116 0.00126 -0.00440
O6 0.00088 0.00075 -0.00117
O7 -0.00091 -0.00131 -0.00112
O8 -0.00003 -0.00050 -0.00150
O9 0.00260 -0.00231 0.00022
O10 0.00179 -0.00319 0.01007
O11 -0.01128 0.10087 0.07116
O12 -0.00191 -0.00057 0.00036
O13 0.00173 -0.00031 0.00034
O14 0.00003 0.00088 -0.00072
O15 -0.00725 0.00323 -0.00051
O16 0.00123 -0.00168 0.00097
O17 0.00154 -0.00201 -0.00540
O18 -0.00143 -0.00121 -0.00022
Na1 -0.00312 0.00152 -0.02147
Na2 0.00054 -0.00018 0.00186
Na3 0.00021 0.00123 -0.00024
Na4 0.00108 0.00100 0.00170
Na5 -0.00061 0.00103 -0.00196
Na6 -0.00098 -0.00012 0.00046
Na7 0.00055 -0.00045 -0.00010
K1 -0.00057 -0.00023 -0.00038
K2 -0.00108 0.00009 0.00084
K3 -0.00078 0.00159 0.00113
K4 -0.00015 -0.00042 0.00109
K5 -0.00109 0.00050 -0.00112
K6 0.00243 0.00173 0.00200
K7 -0.00052 -0.00025 -0.00408
Ag1 0.00093 0.00108 -0.00045
Ag2 0.00043 0.00143 -0.00330
Ag3 0.00043 0.00121 -0.00001
Ag4 -0.00034 -0.00071 0.00228
Ag5 -0.00123 -0.00007 -0.00061
Ag6 0.00291 -0.00053 0.00010
Ag7 0.00006 0.00097 0.00046
Hg1 -0.00407 0.00071 -0.00165
Hg2 0.00111 0.00031 0.00069
Hg3 0.00262 -0.00257 0.00099
Hg4 0.00184 -0.00190 -0.00143
Hg5 0.01762 -0.09796 -0.04060
Hg6 0.00037 0.00019 0.00115
Hg7 -0.00014 -0.00054 0.00052
Hg8 -0.00080 0.00107 0.00045
Tl1 -0.00292 -0.00148 0.00069
Tl2 0.00055 0.00217 0.00023
Tl3 -0.00129 0.00276 0.00165
Tl4 -0.00085 0.00036 0.00115
Tl5 0.00004 0.00112 0.00192
Tl6 -0.00088 -0.00252 -0.00834
Tl7 0.00006 -0.00205 -0.00150

O12 moved by 0.01500 0.00000 0.00001
O1 0.00076 0.00026 -0.00002
O2 -0.00046 0.00099 -0.00017
O3 0.00620 -0.00039 -0.00215
O4 0.00087 -0.00009 0.00148
O5 -0.00238 -0.00106 -0.00162
O6 0.00336 0.00365 -0.00044
O7 -0.00220 -0.00328 0.00079
O8 -0.00830 0.00377 -0.00320
O9 0.00039 -0.00099 -0.00134
O10 -0.00068 0.00144 0.00086
O11 -0.00073 -0.00029 0.00023
O12 -0.07536 -0.00335 0.04662
O13 0.00212 -0.00009 -0.00077
O14 0.00270 -0.00075 -0.00230
O15 0.00025 -0.00068 0.00076
O16 0.00083 -0.00137 0.00033
O17 -0.00306 -0.00025 -0.00105
O18 -0.00448 0.00017 0.00317
Na1 0.00074 -0.00028 -0.00010
Na2 0.00134 -0.00023 0.00033
Na3 -0.00067 0.00045 0.00086
Na4 0.01074 -0.00778 -0.00296
Na5 0.00263 -0.00014 -0.00471
Na6 0.02648 -0.01971 0.00421
Na7 0.00025 -0.00034 -0.00002
K1 -0.00026 -0.00011 0.00010
K2 -0.00061 -0.00021 -0.00038
K3 -0.00173 0.00082 0.00112
K4 -0.00035 -0.00048 0.00065
K5 0.00041 0.00135 0.00083
K6 -0.00002 0.00042 0.00113
K7 0.00009 0.00061 -0.00056
Ag1 0.00011 -0.00041 -0.00020
Ag2 0.00070 0.00092 -0.00294
Ag3 -0.00180 0.00027 -0.00075
Ag4 -0.00031 -0.00100 0.00287
Ag5 -0.00036 -0.00033 -0.00077
Ag6 0.00246 -0.00095 0.00004
Ag7 0.00122 0.00041 0.00293
Hg1 0.00086 -0.00048 -0.00213
Hg2 0.03920 0.03576 -0.04165
Hg3 -0.00022 -0.00337 0.00054
Hg4 0.00311 -0.00082 0.00057
Hg5 0.00039 -0.00263 -0.00013
Hg6 0.00097 -0.00059 0.00130
Hg7 0.00017 -0.00011 0.00000
Hg8 0.00012 0.00194 -0.00018
Tl1 -0.00353 0.00106 0.00182
Tl2 0.00084 -0.00139 -0.00206
Tl3 -0.00187 0.00155 0.00247
Tl4 0.00027 0.00184 0.00052
Tl5 -0.00189 -0.00116 -0.00081
Tl6 -0.00006 0.00054 -0.00053
Tl7 0.00080 -0.00313 -0.00254

O12 moved by -0.01500 0.00000 -0.00001
O1 -0.00049 0.00043 -0.00002
O2 -0.00121 -0.00015 -0.00111
O3 -0.00761 -0.00113 0.00323
O4 0.00050 -0.00050 0.00083
O5 -0.00053 -0.00163 -0.00109
O6 -0.00195 -0.00169 0.00056
O7 0.00161 0.00015 -0.00169
O8 0.00978 -0.00347 0.00175
O9 0.00009 -0.00100 -0.00056
O10 0.00036 0.00198 0.00116
O11 0.00090 -0.00025 -0.00142
O12 0.07274 0.00327 -0.04452
O13 0.00100 -0.00024 0.00017
O14 -0.00169 0.00104 0.00110
O15 0.00044 -0.00073 -0.00005
O16 -0.00094 -0.00082 0.00091
O17 0.00206 0.00100 0.00087
O18 0.00322 -0.00181 -0.00128
Na1 0.00015 0.00027 -0.00031
Na2 0.00001 0.00093 0.00089
Na3 0.00112 0.00117 -0.00069
Na4 -0.01126 0.00904 0.00361
Na5 -0.00471 0.00002 -0.00127
Na6 -0.02664 0.01823 -0.00320
Na7 0.00082 -0.00063 0.00001
K1 0.00023 -0.00025 0.00005
K2 0.00019 -0.00094 0.00099
K3 0.00085 0.00167 0.00086
K4 0.00054 -0.00009 0.00065
K5 -0.00153 0.00138 0.00059
K6 0.00054 -0.00009 0.00018
K7 0.00034 0.00001 -0.00222
Ag1 -0.00050 -0.00102 -0.00068
Ag2 0.00053 0.00226 -0.00398
Ag3 0.00223 0.00236 0.00064
Ag4 0.00027 0.00078 0.00158
Ag5 -0.00169 0.00019 0.00015
Ag6 0.00206 0.00209 -0.00205
Ag7 0.00144 -0.00015 0.00196
Hg1 -0.00045 0.00060 0.00023
Hg2 -0.03810 -0.03441 0.04069
Hg3 0.00259 -0.00162 -0.00240
Hg4 -0.00088 -0.00081 -0.00058
Hg5 -0.00013 -0.00163 0.00039
Hg6 -0.00073 -0.00003 -0.00019
Hg7 0.00012 0.00013 -0.00014
Hg8 -0.00116 0.00107 0.00007
Tl1 -0.00253 0.00040 0.00093
Tl2 -0.00084 0.00330 0.00166
Tl3 -0.00062 0.00114 0.00152
Tl4 -0.00019 0.00103 0.00118
Tl5 0.00232 0.00135 0.00064
Tl6 -0.00196 -0.00053 -0.00047
Tl7 -0.00064 -0.00168 -0.00004

O12 moved by 0.00190 0.01488 0.00001
O1 0.00165 -0.00046 -0.00011
O2 0.00005 0.00267 0.00081
O3 0.00271 -0.00344 -0.00082
O4 0.00046 0.00057 0.00121
O5 -0.00176 0.00001 -0.00190
O6 0.00006 0.00273 0.00013
O7 -0.00011 0.00596 -0.00510
O8 -0.00023 -0.00346 -0.00543
O9 0.00063 -0.00074 -0.00172
O10 -0.00022 0.00108 0.00167
O11 -0.00005 -0.00070 -0.00021
O12 -0.01502 -0.13606 0.11850
O13 0.00146 0.00052 -0.00156
O14 -0.00019 0.00104 0.00116
O15 0.00027 0.00016 -0.00014
O16 0.00034 -0.00039 0.00037
O17 -0.00097 0.00271 0.00611
O18 -0.00786 0.01094 0.00129
Na1 0.00070 -0.00068 -0.00032
Na2 0.00053 -0.00239 -0.00032
Na3 -0.00083 -0.00017 0.00157
Na4 -0.00540 0.01035 0.00231
Na5 -0.00040 0.00339 -0.00517
Na6 -0.01724 0.01506 -0.00256
Na7 0.00032 -0.00097 -0.00003
K1 0.00007 0.00005 -0.00047
K2 -0.00003 -0.00029 0.00079
K3 -0.00218 0.00053 0.00082
K4 -0.00023 -0.00074 0.00065
K5 0.00082 0.00094 0.00169
K6 0.00065 0.00046 0.00036
K7 0.00040 0.00100 0.00017
Ag1 -0.00007 -0.00032 -0.00037
Ag2 0.00040 0.00140 -0.00322
Ag3 -0.00174 -0.00081 -0.00045
Ag4 0.00058 0.00034 0.00142
Ag5 -0.00011 -0.00016 -0.00067
Ag6 0.00220 -0.00103 0.00008
Ag7 0.00090 -0.00070 0.00217
Hg1 -0.00251 0.00088 -0.00284
Hg2 0.04778 0.10573 -0.10867
Hg3 -0.00290 -0.00111 0.00096
Hg4 0.00086 -0.00130 0.00037
Hg5 0.00005 -0.00178 -0.00081
Hg6 0.00001 -0.00193 -0.00275
Hg7 0.00006 -0.00038 0.00006
Hg8 -0.00029 -0.00152 -0.00180
Tl1 -0.00313 0.00051 0.00224
Tl2 -0.00088 -0.00461 -0.00041
Tl3 -0.00152 0.00099 0.00271
Tl4 -0.00038 0.00069 0.00225
Tl5 -0.00028 0.00046 -0.00005
Tl6 -0.00097 0.00007 -0.00017
Tl7 0.00361 -0.00510 -0.00373

O12 moved by -0.00190 -0.01488 -0.00001
O1 -0.00138 0.00114 0.00006
O2 -0.00171 -0.00181 -0.00208
O3 -0.00410 0.00205 0.00182
O4 0.00090 -0.00115 0.00110
O5 -0.00115 -0.00271 -0.00080
O6 0.00133 -0.00086 0.00001
O7 -0.00046 -0.00916 0.00428
O8 0.00193 0.00368 0.00371
O9 -0.00014 -0.00125 -0.00019
O10 -0.00010 0.00233 0.00032
O11 0.00019 0.00016 -0.00095
O12 0.01046 0.13213 -0.11013
O13 0.00166 -0.00084 0.00094
O14 0.00120 -0.00072 -0.00234
O15 0.00040 -0.00158 0.00087
O16 -0.00043 -0.00180 0.00086
O17 -0.00005 -0.00197 -0.00622
O18 0.00649 -0.01250 0.00062
Na1 0.00019 0.00067 -0.00008
Na2 0.00082 0.00305 0.00151
Na3 0.00126 0.00179 -0.00138
Na4 0.00498 -0.00948 -0.00176
Na5 -0.00170 -0.00351 -0.00078
Na6 0.01643 -0.01535 0.00342
Na7 0.00074 0.00001 0.00001
K1 -0.00011 -0.00040 0.00063
K2 -0.00039 -0.00087 -0.00016
K3 0.00127 0.00197 0.00115
K4 0.00041 0.00017 0.00066
K5 -0.00191 0.00179 -0.00027
K6 -0.00014 -0.00012 0.00097
K7 0.00003 -0.00037 -0.00291
Ag1 -0.00031 -0.00111 -0.00051
Ag2 0.00084 0.00177 -0.00369
Ag3 0.00218 0.00344 0.00035
Ag4 -0.00062 -0.00057 0.00302
Ag5 -0.00194 0.00000 0.00003
Ag6 0.00232 0.00217 -0.00209
Ag7 0.00177 0.00098 0.00274
Hg1 0.00289 -0.00073 0.00095
Hg2 -0.04430 -0.10121 0.10179
Hg3 0.00527 -0.00391 -0.00286
Hg4 0.00140 -0.00033 -0.00038
Hg5 0.00022 -0.00249 0.00108
Hg6 0.00020 0.00130 0.00388
Hg7 0.00024 0.00039 -0.00020
Hg8 -0.00076 0.00451 0.00169
Tl1 -0.00294 0.00096 0.00051
Tl2 0.00090 0.00646 -0.00002
Tl3 -0.00099 0.00170 0.00129
Tl4 0.00046 0.00218 -0.00054
Tl5 0.00073 -0.00025 -0.00010
Tl6 -0.00103 -0.00004 -0.00085
Tl7 -0.00342 0.00030 0.00112

O12 moved by 0.00201 0.00466 0.01412
O1 0.00340 -0.00106 -0.00006
O2 -0.00143 -0.00007 -0.00241
O3 -0.00604 -0.00522 0.00309
O4 0.00063 -0.00025 0.00111
O5 -0.00218 -0.00022 -0.00169
O6 0.00082 0.00408 -0.00139
O7 -0.00017 -0.01029 0.00149
O8 0.00016 -0.00347 -0.00964
O9 -0.00008 -0.00109 -0.00031
O10 -0.00018 0.00104 0.00508
O11 -0.00054 -0.00009 0.00045
O12 0.03046 0.05860 -0.11989
O13 0.00210 -0.00034 0.00059
O14 -0.00011 0.00018 -0.00218
O15 0.00000 -0.00047 0.00205
O16 -0.00124 -0.00050 0.00163
O17 -0.00133 0.00735 0.00880
O18 0.00183 -0.00134 -0.00307
Na1 0.00104 -0.00100 -0.00087
Na2 0.00066 -0.00211 0.00177
Na3 0.00069 0.00097 -0.00100
Na4 -0.00048 0.00270 0.00511
Na5 -0.00070 0.00186 0.00120
Na6 -0.00310 0.00252 0.00309
Na7 0.00081 -0.00087 0.00043
K1 0.00013 0.00021 -0.00143
K2 -0.00093 0.00032 -0.00140
K3 0.00011 0.00140 0.00180
K4 -0.00051 -0.00097 0.00082
K5 -0.00100 0.00155 0.00034
K6 0.00121 -0.00048 -0.00050
K7 -0.00011 -0.00005 -0.00272
Ag1 -0.00004 -0.00058 -0.00089
Ag2 0.00082 0.00290 -0.00476
Ag3 0.00056 0.00132 0.00022
Ag4 0.00001 0.00004 0.00290
Ag5 -0.00133 0.00001 0.00036
Ag6 0.00281 0.00007 -0.00049
Ag7 0.00096 -0.00077 0.00043
Hg1 -0.00508 0.00044 -0.00480
Hg2 -0.03019 -0.06702 0.10944
Hg3 0.00789 0.00495 0.00167
Hg4 0.00388 -0.00050 0.00050
Hg5 0.00019 -0.00225 -0.00236
Hg6 0.00066 0.00234 0.00164
Hg7 0.00005 -0.00016 -0.00008
Hg8 -0.00047 0.00329 0.00193
Tl1 -0.00331 0.00099 0.00119
Tl2 -0.00054 0.00231 0.00289
Tl3 -0.00045 0.00133 0.00195
Tl4 0.00039 0.00210 -0.00070
Tl5 0.00003 -0.00051 0.00101
Tl6 0.00006 0.00045 -0.00155
Tl7 -0.00079 -0.00363 -0.00070

O12 moved by -0.00201 -0.00466 -0.01412
O1 -0.00307 0.00172 0.00000
O2 -0.00024 0.00092 0.00113
O3 0.00464 0.00371 -0.00212
O4 0.00074 -0.00034 0.00122
O5 -0.00075 -0.00245 -0.00103
O6 0.00061 -0.00213 0.00150
O7 -0.00042 0.00708 -0.00241
O8 0.00152 0.00393 0.00838
O9 0.00056 -0.00090 -0.00160
O10 -0.00016 0.00236 -0.00306
O11 0.00069 -0.00044 -0.00160
O12 -0.03362 -0.06276 0.12336
O13 0.00103 0.00002 -0.00120
O14 0.00113 0.00015 0.00102
O15 0.00067 -0.00093 -0.00134
O16 0.00117 -0.00172 -0.00040
O17 0.00027 -0.00645 -0.00883
O18 -0.00318 -0.00030 0.00500
Na1 -0.00014 0.00098 0.00046
Na2 0.00071 0.00277 -0.00055
Na3 -0.00025 0.00065 0.00119
Na4 0.00045 -0.00210 -0.00471
Na5 -0.00159 -0.00214 -0.00628
Na6 0.00128 -0.00234 -0.00232
Na7 0.00025 -0.00009 -0.00045
K1 -0.00018 -0.00056 0.00159
K2 0.00049 -0.00145 0.00202
K3 -0.00101 0.00109 0.00016
K4 0.00068 0.00040 0.00049
K5 -0.00011 0.00118 0.00107
K6 -0.00068 0.00082 0.00182
K7 0.00054 0.00066 -0.00005
Ag1 -0.00034 -0.00084 0.00001
Ag2 0.00042 0.00026 -0.00214
Ag3 -0.00017 0.00127 -0.00034
Ag4 -0.00004 -0.00026 0.00154
Ag5 -0.00070 -0.00014 -0.00099
Ag6 0.00172 0.00101 -0.00149
Ag7 0.00170 0.00107 0.00449
Hg1 0.00539 -0.00033 0.00285
Hg2 0.03320 0.07141 -0.11246
Hg3 -0.00550 -0.00980 -0.00343
Hg4 -0.00166 -0.00115 -0.00050
Hg5 0.00009 -0.00203 0.00261
Hg6 -0.00047 -0.00301 -0.00056
Hg7 0.00025 0.00017 -0.00006
Hg8 -0.00057 -0.00029 -0.00204
Tl1 -0.00276 0.00047 0.00157
Tl2 0.00058 -0.00042 -0.00333
Tl3 -0.00207 0.00138 0.00204
Tl4 -0.00032 0.00077 0.00240
Tl5 0.00039 0.00070 -0.00114
Tl6 -0.00207 -0.00043 0.00054
Tl7 0.00097 -0.00118 -0.00193

O13 moved by 0.01500 0.00000 0.00001
O1 -0.00087 0.00025 0.00015
O2 -0.00076 0.00192 0.00061
O3 0.00149 -0.00061 0.00144
O4 0.00055 0.00066 0.00111
O5 0.01034 0.00095 0.00505
O6 0.00064 0.00067 -0.00028
O7 -0.00268 -0.00353 0.00666
O8 0.00006 -0.00047 -0.00194
O9 0.00809 0.00074 0.00786
O10 -0.00018 -0.00104 -0.00052
O11 0.00414 -0.00207 -0.00075
O12 -0.00068 -0.00062 0.00177
O13 -0.11733 0.00942 -0.00318
O14 -0.00042 -0.00042 -0.00001
O15 0.00868 -0.01415 0.00395
O16 0.00317 -0.00017 0.00075
O17 0.00052 0.00039 -0.00009
O18 0.00077 -0.00129 0.00058
Na1 -0.00326 0.00122 0.00024
Na2 0.00019 -0.00002 0.00011
Na3 0.00528 0.00210 0.00406
Na4 -0.00022 0.00027 0.00026
Na5 -0.00119 0.00185 -0.00401
Na6 -0.00015 0.00036 -0.00002
Na7 0.00090 -0.00053 -0.00015
K1 0.00044 0.00018 -0.00010
K2 0.00264 -0.00204 0.00055
K3 -0.00009 0.00098 0.00016
K4 0.00310 -0.00008 0.00177
K5 -0.00178 0.00122 0.00100
K6 -0.00006 0.00136 0.00107
K7 0.00467 0.00510 -0.00442
Ag1 -0.00088 0.00492 0.00511
Ag2 -0.00400 -0.00235 -0.00740
Ag3 0.00026 0.00120 0.00042
Ag4 0.00003 0.00050 0.00178
Ag5 -0.00113 -0.00026 0.00035
Ag6 -0.00380 0.00420 0.00272
Ag7 0.00111 0.00039 0.00263
Hg1 0.00068 -0.00009 -0.00104
Hg2 0.00065 0.00054 -0.00036
Hg3 0.00043 -0.00240 -0.00185
Hg4 0.00098 -0.00063 -0.00027
Hg5 -0.00119 -0.00085 0.00057
Hg6 0.00030 -0.00014 0.00038
Hg7 0.00019 0.00064 0.00110
Hg8 -0.00083 -0.00055 -0.00355
Tl1 0.05202 0.01314 -0.01303
Tl2 -0.00103 0.00064 -0.00055
Tl3 -0.00190 -0.00495 0.00077
Tl4 0.03473 -0.01971 -0.00288
Tl5 0.00018 0.00027 -0.00030
Tl6 -0.00345 0.00470 -0.00707
Tl7 0.00067 -0.00187 -0.00112

O13 moved by -0.01500 0.00000 -0.00001
O1 0.00115 0.00044 -0.00019
O2 -0.00089 -0.00109 -0.00188
O3 -0.00290 -0.00081 -0.00053
O4 0.00082 -0.00124 0.00122
O5 -0.01332 -0.00372 -0.00790
O6 0.00075 0.00129 0.00042
O7 0.00220 0.00037 -0.00754
O8 0.00152 0.00054 0.00062
O9 -0.00752 -0.00276 -0.00954
O10 -0.00012 0.00443 0.00253
O11 -0.00396 0.00155 -0.00042
O12 -0.00181 -0.00028 0.00067
O13 0.11794 -0.01148 0.00439
O14 0.00143 0.00074 -0.00118
O15 -0.00792 0.01242 -0.00318
O16 -0.00333 -0.00208 0.00043
O17 -0.00151 0.00038 -0.00004
O18 -0.00211 -0.00029 0.00133
Na1 0.00415 -0.00122 -0.00066
Na2 0.00115 0.00070 0.00110
Na3 -0.00490 -0.00048 -0.00388
Na4 0.00033 0.00022 0.00015
Na5 -0.00091 -0.00196 -0.00200
Na6 -0.00146 -0.00033 0.00078
Na7 0.00017 -0.00044 0.00013
K1 -0.00047 -0.00053 0.00027
K2 -0.00306 0.00100 0.00007
K3 -0.00080 0.00151 0.00181
K4 -0.00288 -0.00056 -0.00054
K5 0.00066 0.00151 0.00042
K6 0.00059 -0.00104 0.00025
K7 -0.00431 -0.00469 0.00183
Ag1 0.00044 -0.00630 -0.00604
Ag2 0.00547 0.00541 0.00053
Ag3 0.00014 0.00140 -0.00053
Ag4 -0.00008 -0.00074 0.00266
Ag5 -0.00091 0.00014 -0.00097
Ag6 0.00834 -0.00309 -0.00464
Ag7 0.00154 -0.00013 0.00228
Hg1 -0.00034 0.00022 -0.00086
Hg2 0.00102 0.00093 -0.00062
Hg3 0.00205 -0.00241 -0.00002
Hg4 0.00127 -0.00101 0.00027
Hg5 0.00146 -0.00342 -0.00031
Hg6 -0.00009 -0.00050 0.00072
Hg7 0.00009 -0.00063 -0.00125
Hg8 -0.00027 0.00355 0.00340
Tl1 -0.05185 -0.01101 0.01445
Tl2 0.00101 0.00127 0.00016
Tl3 -0.00056 0.00762 0.00325
Tl4 -0.03864 0.02428 0.00397
Tl5 0.00028 -0.00009 0.00015
Tl6 0.00147 -0.00469 0.00604
Tl7 -0.00048 -0.00293 -0.00150

O13 moved by 0.00190 0.01488 0.00001
O1 0.00035 0.00315 -0.00002
O2 -0.00032 -0.00051 -0.00010
O3 -0.00083 0.00060 -0.00021
O4 0.00098 -0.00061 0.00188
O5 0.00442 -0.00695 -0.00142
O6 -0.00045 0.00215 0.00152
O7 -0.00476 -0.00082 -0.00465
O8 0.00063 -0.00198 -0.00274
O9 -0.00009 -0.00441 -0.00021
O10 -0.00094 0.00312 0.00128
O11 0.00134 0.00105 -0.00107
O12 -0.00111 0.00019 0.00087
O13 -0.00272 -0.04212 0.00177
O14 0.00026 0.00052 -0.00094
O15 -0.01027 -0.00130 0.00005
O16 0.00135 0.00146 0.00384
O17 -0.00052 0.00060 0.00009
O18 -0.00052 -0.00129 0.00100
Na1 -0.00027 0.00113 -0.00053
Na2 0.00027 0.00034 0.00007
Na3 0.00330 0.00913 0.00900
Na4 0.00005 0.00007 0.00013
Na5 -0.00084 -0.00078 -0.00291
Na6 -0.00091 -0.00030 0.00108
Na7 0.00054 -0.00055 -0.00041
K1 -0.00014 -0.00184 0.00014
K2 0.00009 -0.00408 0.00073
K3 -0.00041 0.00146 0.00072
K4 0.00169 -0.00045 -0.00263
K5 -0.00100 0.00205 0.00075
K6 0.00074 -0.00102 0.00049
K7 0.00290 0.00872 -0.00492
Ag1 -0.00042 -0.00095 -0.00039
Ag2 0.00175 0.00033 -0.00358
Ag3 0.00041 0.00142 0.00008
Ag4 -0.00008 -0.00050 0.00229
Ag5 -0.00109 -0.00012 -0.00015
Ag6 0.00067 0.00150 0.00014
Ag7 0.00228 -0.00060 0.00199
Hg1 -0.00014 -0.00034 -0.00079
Hg2 0.00056 0.00030 0.00025
Hg3 0.00159 -0.00263 -0.00047
Hg4 0.00104 -0.00095 0.00029
Hg5 0.00033 -0.00430 -0.00002
Hg6 0.00025 -0.00011 0.00041
Hg7 0.00009 -0.00020 -0.00024
Hg8 -0.00070 0.00415 0.00061
Tl1 0.01682 0.01561 -0.00414
Tl2 -0.00018 0.00195 -0.00041
Tl3 -0.00309 0.00218 0.00124
Tl4 -0.01498 0.01848 -0.00033
Tl5 0.00043 -0.00084 -0.00020
Tl6 0.00110 0.00060 0.00292
Tl7 0.00059 -0.00177 -0.00207

O13 moved by -0.00190 -0.01488 -0.00001
O1 -0.00006 -0.00246 -0.00004
O2 -0.00134 0.00137 -0.00117
O3 -0.00053 -0.00211 0.00119
O4 0.00039 0.00002 0.00043
O5 -0.00739 0.00430 -0.00130
O6 0.00187 -0.00021 -0.00142
O7 0.00411 -0.00238 0.00373
O8 0.00095 0.00207 0.00150
O9 0.00053 0.00243 -0.00173
O10 0.00059 0.00029 0.00076
O11 -0.00121 -0.00159 -0.00010
O12 -0.00140 -0.00111 0.00158
O13 0.00633 0.04262 -0.00283
O14 0.00075 -0.00020 -0.00025
O15 0.01104 -0.00010 0.00066
O16 -0.00140 -0.00365 -0.00256
O17 -0.00050 0.00018 -0.00022
O18 -0.00083 -0.00029 0.00091
Na1 0.00118 -0.00116 0.00012
Na2 0.00109 0.00033 0.00114
Na3 -0.00283 -0.00753 -0.00858
Na4 0.00007 0.00042 0.00027
Na5 -0.00123 0.00069 -0.00310
Na6 -0.00070 0.00033 -0.00030
Na7 0.00052 -0.00042 0.00039
K1 0.00009 0.00149 0.00001
K2 -0.00047 0.00324 -0.00015
K3 -0.00049 0.00103 0.00125
K4 -0.00149 -0.00028 0.00380
K5 -0.00010 0.00067 0.00067
K6 -0.00022 0.00136 0.00083
K7 -0.00280 -0.00856 0.00261
Ag1 0.00003 -0.00045 -0.00048
Ag2 -0.00049 0.00287 -0.00333
Ag3 0.00000 0.00118 -0.00020
Ag4 0.00003 0.00027 0.00215
Ag5 -0.00095 -0.00001 -0.00048
Ag6 0.00386 -0.00041 -0.00215
Ag7 0.00039 0.00085 0.00291
Hg1 0.00053 0.00047 -0.00111
Hg2 0.00112 0.00119 -0.00126
Hg3 0.00090 -0.00218 -0.00142
Hg4 0.00122 -0.00070 -0.00029
Hg5 -0.00006 0.00003 0.00027
Hg6 -0.00003 -0.00053 0.00069
Hg7 0.00020 0.00021 0.00010
Hg8 -0.00036 -0.00114 -0.00074
Tl1 -0.02306 -0.01444 0.00695
Tl2 0.00018 -0.00006 0.00001
Tl3 0.00057 0.00054 0.00276
Tl4 0.01497 -0.01589 0.00203
Tl5 0.00000 0.00104 0.00006
Tl6 -0.00311 -0.00061 -0.00394
Tl7 -0.00040 -0.00305 -0.00053

O13 moved by 0.00201 0.00466 0.01412
O1 0.00020 0.00164 -0.00041
O2 0.00023 0.00126 0.00170
O3 -0.00069 -0.00029 -0.00001
O4 0.00110 0.00005 0.00208
O5 0.00456 -0.00444 -0.00051
O6 -0.00069 0.00201 0.00163
O7 0.00453 -0.00578 0.00153
O8 -0.00102 -0.00087 0.00467
O9 0.00891 -0.00149 -0.00076
O10 -0.00034 0.00170 0.00066
O11 -0.00020 -0.00095 -0.00094
O12 -0.00160 -0.00140 0.00249
O13 -0.01464 -0.01013 -0.05945
O14 0.00043 -0.00018 0.00031
O15 -0.00202 -0.00115 -0.00264
O16 0.00215 0.00301 0.00272
O17 -0.00032 0.00060 -0.00017
O18 -0.00141 -0.00051 0.00192
Na1 0.00006 -0.00015 0.00024
Na2 0.00008 -0.00024 -0.00004
Na3 0.00668 0.01059 0.02783
Na4 0.00018 0.00016 -0.00001
Na5 -0.00125 0.00020 -0.00281
Na6 -0.00053 0.00058 -0.00017
Na7 0.00062 -0.00060 -0.00086
K1 -0.00014 -0.00045 0.00036
K2 0.00021 -0.00167 0.00387
K3 -0.00076 0.00114 -0.00036
K4 0.00195 -0.00163 0.00087
K5 -0.00033 0.00124 0.00041
K6 0.00061 -0.00024 0.00098
K7 0.00027 -0.00009 0.00287
Ag1 -0.00071 0.00008 -0.00058
Ag2 0.00126 0.00167 -0.00342
Ag3 0.00005 0.00137 -0.00022
Ag4 0.00008 -0.00008 0.00189
Ag5 -0.00109 -0.00022 -0.00061
Ag6 0.00072 0.00135 -0.00118
Ag7 0.00236 -0.00036 0.00225
Hg1 -0.00021 -0.00016 -0.00079
Hg2 0.00146 0.00214 -0.00189
Hg3 0.00080 -0.00216 -0.00111
Hg4 0.00112 -0.00083 -0.00017
Hg5 0.00004 -0.00181 0.00048
Hg6 0.00007 -0.00030 0.00057
Hg7 0.00014 -0.00017 -0.00009
Hg8 -0.00186 0.00130 -0.00389
Tl1 -0.00630 0.00273 0.01378
Tl2 -0.00007 -0.00038 -0.00225
Tl3 -0.00419 -0.00043 0.00185
Tl4 0.00083 0.00395 0.00950
Tl5 0.00023 -0.00051 -0.00021
Tl6 -0.00235 0.00321 0.00054
Tl7 0.00085 -0.00231 -0.00238

O13 moved by -0.00201 -0.00466 -0.01412
O1 0.00008 -0.00097 0.00037
O2 -0.00191 -0.00042 -0.00299
O3 -0.00068 -0.00121 0.00099
O4 0.00027 -0.00063 0.00022
O5 -0.00759 0.00178 -0.00219
O6 0.00212 -0.00008 -0.00153
O7 -0.00518 0.00269 -0.00240
O8 0.00257 0.00092 -0.00587
O9 -0.00833 -0.00052 -0.00111
O10 0.00001 0.00171 0.00136
O11 0.00035 0.00041 -0.00023
O12 -0.00091 0.00048 -0.00005
O13 0.01741 0.00914 0.05606
O14 0.00059 0.00051 -0.00150
O15 0.00268 -0.00021 0.00336
O16 -0.00220 -0.00516 -0.00148
O17 -0.00069 0.00019 0.00005
O18 0.00005 -0.00106 0.00000
Na1 0.00085 0.00012 -0.00066
Na2 0.00128 0.00092 0.00125
Na3 -0.00564 -0.00800 -0.02506
Na4 -0.00006 0.00034 0.00041
Na5 -0.00083 -0.00030 -0.00321
Na6 -0.00109 -0.00056 0.00095
Na7 0.00044 -0.00036 0.00085
K1 0.00011 0.00009 -0.00019
K2 -0.00064 0.00055 -0.00324
K3 -0.00014 0.00136 0.00233
K4 -0.00174 0.00084 0.00022
K5 -0.00076 0.00149 0.00101
K6 -0.00009 0.00058 0.00034
K7 0.00014 0.00069 -0.00564
Ag1 0.00032 -0.00150 -0.00029
Ag2 -0.00002 0.00153 -0.00348
Ag3 0.00036 0.00123 0.00011
Ag4 -0.00012 -0.00015 0.00255
Ag5 -0.00095 0.00008 -0.00002
Ag6 0.00382 -0.00026 -0.00083
Ag7 0.00031 0.00060 0.00265
Hg1 0.00059 0.00030 -0.00112
Hg2 0.00023 -0.00064 0.00087
Hg3 0.00170 -0.00265 -0.00078
Hg4 0.00114 -0.00081 0.00017
Hg5 0.00022 -0.00247 -0.00023
Hg6 0.00014 -0.00033 0.00054
Hg7 0.00015 0.00019 -0.00005
Hg8 0.00086 0.00168 0.00383
Tl1 -0.00026 -0.00135 -0.01082
Tl2 0.00008 0.00226 0.00185
Tl3 0.00166 0.00312 0.00215
Tl4 -0.00050 -0.00120 -0.00771
Tl5 0.00021 0.00071 0.00006
Tl6 0.00034 -0.00317 -0.00152
Tl7 -0.00066 -0.00251 -0.00022

O14 moved by 0.01500 0.00000 0.00001
O1 -0.00020 0.00066 0.00055
O2 0.00037 0.00279 0.00027
O3 -0.00022 -0.00139 -0.00010
O4 0.00020 -0.00139 0.00143
O5 0.00161 -0.00076 -0.00190
O6 0.00114 0.00187 -0.00040
O7 0.00133 -0.00199 -0.00316
O8 0.00061 -0.00067 -0.00071
O9 0.00009 -0.00202 -0.00080
O10 0.00131 0.00286 0.00158
O11 0.00176 -0.00039 -0.00027
O12 0.00096 -0.00142 0.00058
O13 0.00064 -0.00029 -0.00022
O14 -0.08788 -0.00096 0.01069
O15 0.00063 -0.00128 0.00124
O16 -0.00160 0.00024 0.00199
O17 -0.00081 0.00034 0.00023
O18 0.00075 -0.00189 0.00017
Na1 0.00033 0.00025 -0.00057
Na2 0.00011 0.00032 0.00073
Na3 0.00054 0.00075 -0.00001
Na4 -0.00015 0.00044 0.00022
Na5 -0.00134 0.00009 -0.00273
Na6 0.00734 -0.00913 -0.01306
Na7 0.00461 0.00441 0.00143
K1 0.00064 -0.00021 -0.00106
K2 0.00023 -0.00061 0.00044
K3 -0.00013 0.00100 0.00084
K4 0.00048 -0.00038 0.00079
K5 -0.00089 0.00173 0.00080
K6 0.00006 0.00011 0.00062
K7 0.00079 0.00081 -0.00186
Ag1 -0.00074 -0.00166 -0.00099
Ag2 0.00046 0.00150 -0.00330
Ag3 0.05210 -0.02607 0.03307
Ag4 0.01570 0.03143 -0.02558
Ag5 -0.00102 -0.00095 0.00071
Ag6 0.00149 -0.00011 -0.00291
Ag7 0.00149 -0.00110 0.00144
Hg1 0.00069 -0.00004 -0.00078
Hg2 0.00111 0.00245 -0.00059
Hg3 0.00084 -0.00278 -0.00101
Hg4 0.00104 -0.00056 0.00019
Hg5 -0.00063 -0.00302 -0.00128
Hg6 -0.00102 0.00275 0.00009
Hg7 0.00419 0.00006 -0.00394
Hg8 -0.00277 -0.00005 0.00271
Tl1 -0.00230 0.00150 0.00114
Tl2 -0.00122 0.00062 0.00004
Tl3 -0.00010 0.00098 0.00163
Tl4 -0.00015 0.00103 0.00192
Tl5 -0.00031 0.00008 0.00026
Tl6 -0.00329 0.00022 0.00034
Tl7 0.00119 -0.00016 -0.00081

O14 moved by -0.01500 0.00000 -0.00001
O1 0.00049 0.00002 -0.00061
O2 -0.00202 -0.00198 -0.00156
O3 -0.00117 -0.00009 0.00107
O4 0.00115 0.00081 0.00091
O5 -0.00453 -0.00193 -0.00079
O6 0.00026 0.00008 0.00052
O7 -0.00191 -0.00116 0.00231
O8 0.00095 0.00076 -0.00053
O9 0.00040 0.00004 -0.00109
O10 -0.00162 0.00051 0.00038
O11 -0.00168 -0.00009 -0.00090
O12 -0.00344 0.00054 0.00187
O13 0.00249 -0.00003 -0.00039
O14 0.08565 0.00228 -0.01379
O15 0.00006 -0.00013 -0.00056
O16 0.00152 -0.00241 -0.00072
O17 -0.00019 0.00045 -0.00036
O18 -0.00214 0.00033 0.00176
Na1 0.00056 -0.00027 0.00016
Na2 0.00125 0.00036 0.00048
Na3 -0.00011 0.00086 0.00020
Na4 0.00027 0.00004 0.00018
Na5 -0.00074 -0.00018 -0.00328
Na6 -0.00897 0.00942 0.01421
Na7 -0.00351 -0.00547 -0.00147
K1 -0.00069 -0.00014 0.00118
K2 -0.00067 -0.00053 0.00019
K3 -0.00077 0.00150 0.00113
K4 -0.00030 -0.00019 0.00052
K5 -0.00022 0.00099 0.00062
K6 0.00047 0.00023 0.00070
K7 -0.00037 -0.00020 -0.00090
Ag1 0.00037 0.00025 0.00013
Ag2 0.00078 0.00167 -0.00361
Ag3 -0.04819 0.02661 -0.03084
Ag4 -0.01579 -0.03093 0.02945
Ag5 -0.00099 0.00083 -0.00136
Ag6 0.00304 0.00120 0.00094
Ag7 0.00113 0.00139 0.00347
Hg1 -0.00035 0.00017 -0.00111
Hg2 0.00057 -0.00096 -0.00041
Hg3 0.00169 -0.00203 -0.00089
Hg4 0.00126 -0.00113 -0.00019
Hg5 0.00092 -0.00127 0.00161
Hg6 0.00094 -0.00333 0.00090
Hg7 -0.00387 -0.00004 0.00375
Hg8 0.00173 0.00307 -0.00283
Tl1 -0.00377 -0.00003 0.00162
Tl2 0.00121 0.00127 -0.00045
Tl3 -0.00239 0.00170 0.00234
Tl4 0.00023 0.00185 -0.00022
Tl5 0.00077 0.00011 -0.00040
Tl6 0.00125 -0.00015 -0.00142
Tl7 -0.00098 -0.00466 -0.00181

O14 moved by 0.00190 0.01488 0.00001
O1 -0.00067 0.00102 0.00139
O2 0.00185 0.00348 -0.00004
O3 0.00050 -0.00166 0.00148
O4 -0.00188 0.00327 0.00247
O5 -0.00106 -0.00083 -0.00456
O6 0.00273 0.00562 -0.00132
O7 0.00020 -0.00410 -0.00207
O8 0.00065 0.00056 -0.00043
O9 0.00049 0.00180 -0.00158
O10 -0.00063 0.00114 0.00068
O11 0.00199 -0.00082 -0.00137
O12 -0.00186 0.00040 0.00096
O13 0.00087 0.00026 -0.00072
O14 -0.01273 -0.11426 0.03691
O15 0.00036 0.00143 -0.00143
O16 0.00148 0.00005 0.00343
O17 -0.00079 0.00086 -0.00030
O18 -0.00277 0.00137 0.00255
Na1 0.00011 -0.00037 0.00026
Na2 0.00057 -0.00050 0.00086
Na3 0.00020 0.00045 0.00013
Na4 0.00004 -0.00030 0.00013
Na5 -0.00112 0.00044 -0.00329
Na6 -0.00868 0.01400 0.01647
Na7 0.00507 0.02023 0.00489
K1 -0.00006 0.00107 -0.00117
K2 -0.00007 -0.00017 0.00022
K3 -0.00058 -0.00056 0.00077
K4 0.00046 -0.00092 0.00133
K5 -0.00057 0.00073 0.00057
K6 0.00010 0.00034 0.00081
K7 0.00063 -0.00002 -0.00109
Ag1 -0.00006 -0.00044 -0.00051
Ag2 0.00057 0.00205 -0.00388
Ag3 -0.01229 0.00961 -0.00686
Ag4 0.03084 0.06357 -0.05112
Ag5 -0.00050 0.00071 -0.00137
Ag6 0.00155 0.00085 -0.00049
Ag7 0.00087 0.00128 0.00294
Hg1 0.00093 -0.00006 -0.00078
Hg2 0.00076 -0.00101 0.00017
Hg3 0.00170 -0.00095 -0.00099
Hg4 0.00160 -0.00027 0.00007
Hg5 0.00008 -0.00110 0.00019
Hg6 -0.00384 0.00024 0.00006
Hg7 0.00265 -0.00103 -0.00037
Hg8 -0.00255 0.00149 0.00355
Tl1 -0.00246 -0.00079 0.00197
Tl2 -0.00126 0.00023 -0.00229
Tl3 -0.00076 -0.00038 -0.00099
Tl4 0.00033 0.00182 0.00225
Tl5 -0.00084 -0.00145 0.00056
Tl6 -0.00130 -0.00434 0.00204
Tl7 -0.00085 -0.00404 -0.00098

O14 moved by -0.00190 -0.01488 -0.00001
O1 0.00094 -0.00033 -0.00143
O2 -0.00355 -0.00269 -0.00123
O3 -0.00185 0.00015 -0.00051
O4 0.00328 -0.00389 -0.00016
O5 -0.00188 -0.00186 0.00184
O6 -0.00133 -0.00368 0.00144
O7 -0.00081 0.00097 0.00120
O8 0.00091 -0.00049 -0.00082
O9 -0.00002 -0.00379 -0.00032
O10 0.00030 0.00228 0.00134
O11 -0.00181 0.00027 0.00019
O12 -0.00064 -0.00133 0.00149
O13 0.00226 -0.00058 0.00011
O14 0.01257 0.11354 -0.03443
O15 0.00031 -0.00282 0.00212
O16 -0.00157 -0.00225 -0.00221
O17 -0.00022 -0.00007 0.00018
O18 0.00142 -0.00293 -0.00063
Na1 0.00078 0.00036 -0.00067
Na2 0.00079 0.00118 0.00034
Na3 0.00023 0.00117 0.00006
Na4 0.00008 0.00079 0.00027
Na5 -0.00096 -0.00053 -0.00273
Na6 0.00673 -0.01389 -0.01516
Na7 -0.00461 -0.02331 -0.00556
K1 0.00002 -0.00143 0.00130
K2 -0.00036 -0.00097 0.00041
K3 -0.00032 0.00306 0.00120
K4 -0.00028 0.00035 -0.00002
K5 -0.00054 0.00200 0.00086
K6 0.00042 0.00000 0.00051
K7 -0.00019 0.00065 -0.00167
Ag1 -0.00032 -0.00099 -0.00036
Ag2 0.00067 0.00111 -0.00302
Ag3 0.01280 -0.00675 0.00671
Ag4 -0.02895 -0.06086 0.05215
Ag5 -0.00153 -0.00083 0.00074
Ag6 0.00299 0.00027 -0.00146
Ag7 0.00179 -0.00103 0.00198
Hg1 -0.00056 0.00019 -0.00113
Hg2 0.00092 0.00251 -0.00117
Hg3 0.00077 -0.00385 -0.00091
Hg4 0.00067 -0.00136 -0.00006
Hg5 0.00018 -0.00317 0.00006
Hg6 0.00405 -0.00090 0.00106
Hg7 -0.00239 0.00103 0.00026
Hg8 0.00154 0.00151 -0.00372
Tl1 -0.00362 0.00224 0.00079
Tl2 0.00128 0.00166 0.00190
Tl3 -0.00175 0.00309 0.00501
Tl4 -0.00025 0.00106 -0.00054
Tl5 0.00129 0.00164 -0.00070
Tl6 -0.00066 0.00435 -0.00311
Tl7 0.00103 -0.00081 -0.00166

O14 moved by 0.00201 0.00466 0.01412
O1 -0.00040 0.00072 0.00171
O2 -0.00121 -0.00067 -0.00296
O3 -0.00002 -0.00204 0.00084
O4 -0.00074 0.00073 -0.00013
O5 -0.00091 -0.00169 0.00104
O6 0.00265 0.00460 -0.00115
O7 -0.00285 -0.00271 0.00295
O8 0.00100 0.00052 -0.00120
O9 -0.00005 -0.00354 0.00042
O10 -0.00003 0.00266 0.00274
O11 0.00001 -0.00106 -0.00036
O12 -0.00284 0.00159 -0.00092
O13 0.00181 -0.00044 0.00054
O14 0.00032 -0.00363 -0.08091
O15 0.00040 -0.00133 0.00125
O16 -0.00014 0.00105 0.00308
O17 -0.00080 0.00030 0.00049
O18 0.00072 -0.00061 -0.00050
Na1 0.00058 0.00032 -0.00072
Na2 0.00072 0.00072 0.00072
Na3 -0.00002 0.00055 -0.00016
Na4 -0.00002 0.00026 0.00034
Na5 -0.00071 -0.00062 -0.00361
Na6 -0.01356 0.01937 0.02937
Na7 0.00420 0.01232 0.00682
K1 -0.00014 0.00042 -0.00348
K2 -0.00027 -0.00098 -0.00113
K3 -0.00049 0.00115 0.00166
K4 -0.00004 -0.00011 0.00041
K5 -0.00039 0.00157 0.00078
K6 0.00003 0.00002 0.00021
K7 0.00027 0.00068 -0.00183
Ag1 -0.00005 -0.00155 -0.00068
Ag2 0.00072 0.00173 -0.00380
Ag3 0.01990 -0.00743 0.01512
Ag4 -0.01335 -0.02404 0.03056
Ag5 -0.00166 -0.00086 0.00159
Ag6 0.00343 -0.00065 -0.00186
Ag7 0.00053 -0.00030 0.00206
Hg1 0.00084 0.00012 -0.00108
Hg2 0.00072 0.00006 0.00101
Hg3 0.00209 -0.00243 -0.00078
Hg4 0.00088 -0.00087 0.00043
Hg5 -0.00008 -0.00231 -0.00090
Hg6 0.00403 0.00118 0.00337
Hg7 -0.00117 0.00093 0.00022
Hg8 0.00045 0.00432 -0.00025
Tl1 -0.00310 0.00155 0.00026
Tl2 -0.00006 0.00038 0.00115
Tl3 0.00074 0.00069 0.00149
Tl4 0.00014 0.00162 -0.00100
Tl5 -0.00103 -0.00080 -0.00055
Tl6 -0.00156 -0.00035 -0.00265
Tl7 0.00056 -0.00110 0.00012

O14 moved by -0.00201 -0.00466 -0.01412
O1 0.00068 -0.00003 -0.00175
O2 -0.00045 0.00152 0.00168
O3 -0.00135 0.00054 0.00014
O4 0.00211 -0.00133 0.00246
O5 -0.00201 -0.00100 -0.00376
O6 -0.00122 -0.00261 0.00126
O7 0.00221 -0.00047 -0.00381
O8 0.00056 -0.00045 -0.00004
O9 0.00053 0.00157 -0.00232
O10 -0.00029 0.00075 -0.00072
O11 0.00014 0.00053 -0.00081
O12 0.00033 -0.00250 0.00335
O13 0.00132 0.00011 -0.00114
O14 0.00135 0.00330 0.07790
O15 0.00028 -0.00010 -0.00054
O16 0.00004 -0.00329 -0.00188
O17 -0.00021 0.00049 -0.00061
O18 -0.00207 -0.00096 0.00242
Na1 0.00031 -0.00034 0.00031
Na2 0.00063 -0.00004 0.00049
Na3 0.00046 0.00107 0.00035
Na4 0.00013 0.00023 0.00006
Na5 -0.00136 0.00052 -0.00241
Na6 0.01076 -0.01802 -0.02693
Na7 -0.00330 -0.01394 -0.00687
K1 0.00011 -0.00079 0.00370
K2 -0.00016 -0.00016 0.00174
K3 -0.00040 0.00135 0.00031
K4 0.00022 -0.00046 0.00090
K5 -0.00072 0.00116 0.00064
K6 0.00049 0.00031 0.00111
K7 0.00016 -0.00006 -0.00093
Ag1 -0.00034 0.00013 -0.00019
Ag2 0.00052 0.00143 -0.00310
Ag3 -0.01893 0.00964 -0.01530
Ag4 0.01352 0.02417 -0.02584
Ag5 -0.00039 0.00074 -0.00222
Ag6 0.00111 0.00174 -0.00011
Ag7 0.00213 0.00055 0.00284
Hg1 -0.00047 0.00001 -0.00083
Hg2 0.00096 0.00143 -0.00201
Hg3 0.00042 -0.00237 -0.00111
Hg4 0.00138 -0.00079 -0.00042
Hg5 0.00035 -0.00197 0.00116
Hg6 -0.00391 -0.00179 -0.00228
Hg7 0.00143 -0.00093 -0.00032
Hg8 -0.00149 -0.00129 0.00014
Tl1 -0.00297 -0.00007 0.00250
Tl2 0.00006 0.00152 -0.00156
Tl3 -0.00326 0.00202 0.00252
Tl4 -0.00006 0.00127 0.00270
Tl5 0.00146 0.00097 0.00039
Tl6 -0.00042 0.00044 0.00161
Tl7 -0.00037 -0.00373 -0.00275

O15 moved by 0.01500 0.00000 0.00001
O1 0.00224 0.00300 0.00151
O2 0.00007 -0.00001 0.00026
O3 -0.00050 -0.00105 -0.00014
O4 0.00058 -0.00021 0.00077
O5 0.00122 0.00127 -0.00262
O6 -0.00079 0.00175 0.00086
O7 -0.00006 -0.00163 -0.00003
O8 0.00071 0.00010 -0.00078
O9 -0.00281 0.00191 0.00048
O10 0.00020 0.00021 0.00074
O11 0.00621 -0.00426 0.00798
O12 -0.00135 -0.00051 0.00089
O13 0.00981 -0.01186 -0.00009
O14 0.00079 0.00015 -0.00057
O15 -0.06660 0.01318 -0.00712
O16 0.00012 -0.00091 0.00042
O17 0.00339 -0.00247 -0.00144
O18 -0.00077 -0.00063 0.00086
Na1 0.03102 -0.00067 -0.00235
Na2 -0.00035 0.00023 0.00135
Na3 0.00061 0.00122 0.00081
Na4 0.00020 0.00051 0.00076
Na5 -0.00113 0.00039 -0.00295
Na6 -0.00078 0.00001 0.00029
Na7 0.00061 -0.00041 -0.00007
K1 -0.00018 -0.00123 0.00070
K2 -0.00015 -0.00043 0.00030
K3 -0.00045 0.00112 0.00053
K4 0.00794 -0.00062 0.00421
K5 -0.00061 0.00105 0.00014
K6 0.00256 -0.00209 0.00028
K7 -0.00358 0.00011 0.00111
Ag1 -0.00006 -0.00016 -0.00016
Ag2 0.00065 0.00258 -0.00372
Ag3 0.00022 0.00116 0.00014
Ag4 -0.00104 0.00073 0.00169
Ag5 -0.00099 -0.00006 -0.00031
Ag6 0.00262 0.00036 -0.00087
Ag7 0.00114 0.00030 0.00221
Hg1 -0.00363 0.00056 -0.00161
Hg2 0.00081 0.00070 -0.00051
Hg3 0.00104 -0.00218 -0.00102
Hg4 0.00090 -0.00071 -0.00095
Hg5 -0.00092 0.00211 0.00027
Hg6 0.00008 -0.00037 0.00066
Hg7 0.00002 0.00012 0.00005
Hg8 -0.00111 0.00174 0.00002
Tl1 0.00780 -0.00202 0.00316
Tl2 -0.00037 0.00077 -0.00041
Tl3 -0.00150 0.00024 0.00190
Tl4 -0.00384 0.00063 -0.00066
Tl5 0.00050 -0.00044 -0.00027
Tl6 0.00888 -0.00121 -0.00518
Tl7 0.00065 -0.00206 -0.00142

O15 moved by -0.01500 0.00000 -0.00001
O1 -0.00195 -0.00235 -0.00157
O2 -0.00174 0.00086 -0.00155
O3 -0.00088 -0.00045 0.00112
O4 0.00078 -0.00039 0.00152
O5 -0.00412 -0.00390 -0.00012
O6 0.00221 0.00018 -0.00075
O7 -0.00055 -0.00152 -0.00087
O8 0.00085 -0.00002 -0.00044
O9 0.00325 -0.00399 -0.00241
O10 -0.00052 0.00319 0.00128
O11 -0.00596 0.00366 -0.00902
O12 -0.00116 -0.00041 0.00154
O13 -0.00680 0.01174 -0.00052
O14 0.00022 0.00017 -0.00062
O15 0.06483 -0.01420 0.00944
O16 -0.00021 -0.00129 0.00082
O17 -0.00439 0.00323 0.00130
O18 -0.00058 -0.00094 0.00106
Na1 -0.02736 0.00066 0.00154
Na2 0.00171 0.00045 -0.00013
Na3 -0.00019 0.00038 -0.00062
Na4 -0.00009 -0.00002 -0.00036
Na5 -0.00094 -0.00049 -0.00307
Na6 -0.00084 0.00002 0.00049
Na7 0.00045 -0.00055 0.00006
K1 0.00014 0.00089 -0.00055
K2 -0.00030 -0.00071 0.00032
K3 -0.00045 0.00138 0.00145
K4 -0.00818 0.00004 -0.00335
K5 -0.00049 0.00168 0.00127
K6 -0.00209 0.00256 0.00107
K7 0.00405 0.00051 -0.00392
Ag1 -0.00031 -0.00127 -0.00072
Ag2 0.00064 0.00060 -0.00317
Ag3 0.00019 0.00144 -0.00026
Ag4 0.00098 -0.00099 0.00277
Ag5 -0.00105 -0.00008 -0.00031
Ag6 0.00192 0.00072 -0.00111
Ag7 0.00151 -0.00004 0.00269
Hg1 0.00400 -0.00042 -0.00029
Hg2 0.00087 0.00080 -0.00050
Hg3 0.00146 -0.00263 -0.00087
Hg4 0.00135 -0.00093 0.00094
Hg5 0.00118 -0.00633 -0.00002
Hg6 0.00013 -0.00027 0.00045
Hg7 0.00027 -0.00011 -0.00020
Hg8 0.00006 0.00125 -0.00012
Tl1 -0.01385 0.00280 -0.00037
Tl2 0.00037 0.00112 0.00001
Tl3 -0.00100 0.00249 0.00210
Tl4 0.00393 0.00223 0.00236
Tl5 -0.00007 0.00064 0.00013
Tl6 -0.01083 0.00133 0.00334
Tl7 -0.00046 -0.00275 -0.00118

O15 moved by 0.00190 0.01488 0.00001
O1 0.00383 0.00458 0.00212
O2 -0.00057 -0.00036 -0.00040
O3 -0.00010 0.00684 0.00225
O4 0.00139 -0.00063 0.00539
O5 -0.00081 -0.00298 -0.00202
O6 0.00096 0.00033 0.00426
O7 -0.00089 -0.00138 -0.00179
O8 0.00101 -0.00115 -0.00045
O9 0.00086 0.00139 0.01266
O10 0.00015 0.00428 0.00046
O11 -0.00388 -0.00088 -0.00294
O12 -0.00124 0.00040 0.00113
O13 -0.01067 -0.00060 0.00076
O14 -0.00004 0.00236 -0.00189
O15 0.00602 -0.15062 -0.00772
O16 -0.00131 0.00093 0.00156
O17 -0.00389 0.00059 0.00092
O18 -0.00042 -0.00186 0.00136
Na1 0.00682 0.00407 -0.00112
Na2 0.00059 0.00124 0.00011
Na3 0.00118 0.00128 -0.00147
Na4 0.00056 -0.00023 -0.00127
Na5 -0.00092 -0.00168 -0.00305
Na6 -0.00082 -0.00053 0.00094
Na7 0.00075 -0.00088 -0.00031
K1 -0.00142 -0.00358 0.00201
K2 0.00074 -0.00308 0.00026
K3 -0.00020 0.00238 0.00067
K4 -0.00069 0.00288 -0.00049
K5 -0.00076 0.00255 0.00027
K6 -0.00181 0.02564 0.00525
K7 -0.00087 0.00199 -0.00100
Ag1 -0.00094 -0.00147 -0.00018
Ag2 -0.00658 -0.00330 -0.00378
Ag3 0.00080 0.00074 0.00090
Ag4 0.00013 -0.00322 0.00103
Ag5 -0.00134 0.00003 -0.00025
Ag6 0.00189 0.00160 -0.00067
Ag7 0.00192 -0.00046 0.00231
Hg1 -0.00072 0.00010 -0.00048
Hg2 0.00093 0.00133 -0.00054
Hg3 0.00188 -0.00304 -0.00083
Hg4 0.00079 -0.00102 0.00056
Hg5 0.00156 -0.00499 0.00133
Hg6 0.00001 -0.00009 0.00054
Hg7 0.00039 -0.00088 -0.00033
Hg8 -0.00081 0.00227 0.00098
Tl1 0.00317 0.10053 -0.00993
Tl2 0.00001 0.00159 -0.00035
Tl3 -0.00104 -0.00027 0.00067
Tl4 0.00231 0.00184 0.00241
Tl5 0.00031 -0.00189 -0.00173
Tl6 0.00127 0.01716 -0.00443
Tl7 0.00052 0.00008 -0.00358

O15 moved by -0.00190 -0.01488 -0.00001
O1 -0.00361 -0.00392 -0.00221
O2 -0.00109 0.00120 -0.00086
O3 -0.00123 -0.00838 -0.00137
O4 -0.00001 0.00004 -0.00306
O5 -0.00213 0.00026 -0.00068
O6 0.00045 0.00166 -0.00414
O7 0.00027 -0.00180 0.00089
O8 0.00056 0.00121 -0.00079
O9 -0.00036 -0.00337 -0.01424
O10 -0.00048 -0.00083 0.00158
O11 0.00392 0.00042 0.00172
O12 -0.00127 -0.00131 0.00130
O13 0.01358 0.00023 -0.00134
O14 0.00103 -0.00204 0.00069
O15 -0.00459 0.14317 0.01014
O16 0.00121 -0.00312 -0.00029
O17 0.00289 0.00023 -0.00104
O18 -0.00092 0.00028 0.00056
Na1 -0.00607 -0.00414 0.00070
Na2 0.00076 -0.00056 0.00109
Na3 -0.00074 0.00035 0.00165
Na4 -0.00046 0.00072 0.00170
Na5 -0.00117 0.00159 -0.00296
Na6 -0.00079 0.00055 -0.00016
Na7 0.00031 -0.00009 0.00029
K1 0.00141 0.00325 -0.00189
K2 -0.00117 0.00194 0.00036
K3 -0.00069 0.00013 0.00131
K4 0.00088 -0.00346 0.00180
K5 -0.00034 0.00020 0.00116
K6 0.00261 -0.02729 -0.00455
K7 0.00128 -0.00137 -0.00176
Ag1 0.00056 0.00003 -0.00069
Ag2 0.00771 0.00649 -0.00311
Ag3 -0.00039 0.00186 -0.00100
Ag4 -0.00018 0.00292 0.00346
Ag5 -0.00070 -0.00016 -0.00037
Ag6 0.00265 -0.00048 -0.00134
Ag7 0.00074 0.00071 0.00258
Hg1 0.00111 0.00002 -0.00142
Hg2 0.00075 0.00016 -0.00046
Hg3 0.00059 -0.00174 -0.00102
Hg4 0.00145 -0.00065 -0.00054
Hg5 -0.00130 0.00066 -0.00111
Hg6 0.00020 -0.00053 0.00057
Hg7 -0.00010 0.00088 0.00018
Hg8 -0.00024 0.00075 -0.00108
Tl1 -0.00977 -0.09123 0.01177
Tl2 -0.00002 0.00030 -0.00006
Tl3 -0.00147 0.00296 0.00328
Tl4 -0.00221 0.00104 -0.00069
Tl5 0.00015 0.00209 0.00163
Tl6 -0.00320 -0.01695 0.00299
Tl7 -0.00033 -0.00489 0.00096

O15 moved by 0.00201 0.00466 0.01412
O1 0.00222 0.00386 0.00091
O2 0.00044 -0.00041 0.00157
O3 -0.00114 0.00317 0.00238
O4 0.00194 0.00058 0.00407
O5 -0.00171 -0.00331 -0.00107
O6 0.00049 0.00276 0.00672
O7 -0.00008 -0.00160 -0.00015
O8 0.00000 0.00059 -0.00005
O9 0.00083 0.01965 0.00462
O10 0.00032 0.00133 -0.00085
O11 0.00727 -0.00434 0.00039
O12 -0.00087 -0.00072 0.00299
O13 0.00198 -0.00215 -0.00319
O14 0.00121 -0.00096 0.00038
O15 -0.01165 -0.05208 -0.13421
O16 -0.00044 -0.00015 0.00007
O17 -0.00387 0.00157 -0.00021
O18 -0.00161 -0.00050 0.00224
Na1 0.00338 0.00153 0.00334
Na2 0.00064 0.00059 -0.00059
Na3 0.00129 0.00029 0.00091
Na4 0.00074 -0.00089 -0.00187
Na5 -0.00085 -0.00090 -0.00327
Na6 -0.00080 -0.00011 -0.00021
Na7 0.00051 -0.00015 -0.00033
K1 -0.00050 -0.00105 0.00202
K2 -0.00029 -0.00087 0.00051
K3 -0.00044 0.00019 -0.00121
K4 0.00408 0.00099 0.00510
K5 -0.00171 0.00049 0.00012
K6 -0.00036 0.01104 0.00341
K7 0.00011 0.00047 0.00036
Ag1 -0.00063 -0.00039 -0.00046
Ag2 0.00128 0.00161 -0.00318
Ag3 -0.00011 0.00267 -0.00104
Ag4 0.00112 0.00478 -0.00018
Ag5 -0.00114 0.00006 -0.00087
Ag6 0.00140 0.00121 -0.00113
Ag7 0.00157 0.00038 0.00286
Hg1 -0.00071 0.00005 -0.00032
Hg2 0.00096 0.00062 -0.00134
Hg3 0.00094 -0.00342 -0.00158
Hg4 0.00171 -0.00041 -0.00069
Hg5 0.00040 0.00062 0.00245
Hg6 0.00035 -0.00087 0.00062
Hg7 0.00035 0.00020 0.00011
Hg8 -0.00042 0.00247 -0.00045
Tl1 -0.00195 0.03041 0.01136
Tl2 -0.00006 0.00056 -0.00136
Tl3 -0.00331 -0.00457 0.00196
Tl4 -0.00012 0.00205 0.00119
Tl5 -0.00028 -0.00241 -0.00185
Tl6 -0.00389 -0.01379 0.10366
Tl7 0.00145 -0.00075 -0.00454

O15 moved by -0.00201 -0.00466 -0.01412
O1 -0.00194 -0.00317 -0.00093
O2 -0.00212 0.00127 -0.00285
O3 -0.00024 -0.00468 -0.00139
O4 -0.00058 -0.00115 -0.00178
O5 -0.00122 0.00062 -0.00160
O6 0.00091 -0.00086 -0.00665
O7 -0.00052 -0.00157 -0.00071
O8 0.00156 -0.00051 -0.00120
O9 -0.00031 -0.02110 -0.00627
O10 -0.00064 0.00208 0.00286
O11 -0.00700 0.00376 -0.00160
O12 -0.00162 -0.00020 -0.00053
O13 0.00130 0.00177 0.00259
O14 -0.00021 0.00125 -0.00155
O15 0.01280 0.05210 0.12772
O16 0.00033 -0.00203 0.00115
O17 0.00286 -0.00077 0.00010
O18 0.00026 -0.00107 -0.00032
Na1 -0.00266 -0.00155 -0.00376
Na2 0.00072 0.00009 0.00180
Na3 -0.00085 0.00134 -0.00070
Na4 -0.00063 0.00140 0.00227
Na5 -0.00123 0.00081 -0.00274
Na6 -0.00082 0.00014 0.00097
Na7 0.00055 -0.00081 0.00031
K1 0.00046 0.00068 -0.00185
K2 -0.00015 -0.00025 0.00011
K3 -0.00046 0.00231 0.00318
K4 -0.00443 -0.00156 -0.00424
K5 0.00060 0.00224 0.00131
K6 0.00097 -0.01121 -0.00210
K7 0.00029 0.00016 -0.00310
Ag1 0.00024 -0.00103 -0.00041
Ag2 0.00004 0.00162 -0.00371
Ag3 0.00051 -0.00006 0.00091
Ag4 -0.00110 -0.00494 0.00465
Ag5 -0.00090 -0.00019 0.00024
Ag6 0.00312 -0.00014 -0.00086
Ag7 0.00109 -0.00013 0.00205
Hg1 0.00108 0.00008 -0.00159
Hg2 0.00072 0.00087 0.00034
Hg3 0.00155 -0.00138 -0.00033
Hg4 0.00050 -0.00124 0.00067
Hg5 -0.00011 -0.00490 -0.00218
Hg6 -0.00013 0.00023 0.00048
Hg7 -0.00006 -0.00018 -0.00025
Hg8 -0.00062 0.00052 0.00033
Tl1 -0.00428 -0.02905 -0.00889
Tl2 0.00006 0.00134 0.00096
Tl3 0.00078 0.00719 0.00205
Tl4 0.00016 0.00082 0.00049
Tl5 0.00073 0.00263 0.00169
Tl6 0.00194 0.01252 -0.09701
Tl7 -0.00126 -0.00408 0.00197

O16 moved by 0.01500 0.00000 0.00001
O1 -0.00089 -0.00004 -0.00033
O2 -0.00250 -0.00019 -0.00159
O3 -0.00046 -0.00037 -0.00087
O4 0.00524 -0.00259 0.01335
O5 -0.00140 -0.00237 -0.00252
O6 0.00074 0.00025 0.00047
O7 0.00092 -0.00036 -0.00156
O8 0.00103 0.00010 -0.00081
O9 -0.00211 -0.00988 -0.00186
O10 0.00944 -0.00551 0.00796
O11 0.00082 -0.00236 -0.00136
O12 -0.00037 -0.00018 -0.00027
O13 0.00483 0.00083 0.00125
O14 -0.00106 0.00187 -0.00104
O15 0.00050 -0.00199 0.00035
O16 -0.14122 0.02170 0.01209
O17 -0.00038 -0.00042 0.00042
O18 0.00492 0.00284 -0.00241
Na1 0.00026 0.00067 -0.00029
Na2 0.00060 0.00071 0.00110
Na3 0.00546 0.00812 0.00103
Na4 -0.00045 0.00014 0.00025
Na5 -0.00159 -0.00062 -0.00326
Na6 -0.00051 -0.00022 0.00063
Na7 0.00517 -0.00054 0.00167
K1 0.00370 0.00813 -0.00212
K2 0.00187 -0.00125 -0.00060
K3 0.00088 0.00174 0.00073
K4 0.00037 -0.00004 0.00078
K5 -0.00221 0.00330 -0.00057
K6 -0.00010 0.00007 0.00077
K7 0.00023 0.00050 -0.00190
Ag1 -0.00849 -0.00348 0.00332
Ag2 0.00104 0.00125 -0.00214
Ag3 0.00090 0.00071 -0.00081
Ag4 -0.00012 -0.00039 0.00237
Ag5 -0.00086 0.00114 0.00102
Ag6 0.00200 0.00016 -0.00064
Ag7 0.03211 -0.00613 -0.01291
Hg1 0.00093 0.00045 -0.00138
Hg2 0.00081 0.00045 -0.00045
Hg3 0.00164 -0.00197 -0.00019
Hg4 0.00108 -0.00104 -0.00010
Hg5 -0.00059 0.00142 0.00194
Hg6 0.00089 -0.00201 0.00152
Hg7 -0.00120 -0.00168 0.00040
Hg8 -0.00069 0.00217 0.00084
Tl1 -0.00210 0.00060 0.00238
Tl2 0.00137 -0.00473 0.00059
Tl3 0.08313 -0.01249 -0.01032
Tl4 -0.00018 0.00111 0.00128
Tl5 0.00056 0.00016 -0.00015
Tl6 -0.00109 0.00300 -0.00085
Tl7 -0.00282 -0.00078 -0.00509

O16 moved by -0.01500 0.00000 -0.00001
O1 0.00118 0.00070 0.00034
O2 0.00086 0.00102 0.00027
O3 -0.00093 -0.00110 0.00186
O4 -0.00385 0.00195 -0.01082
O5 -0.00152 -0.00032 -0.00019
O6 0.00066 0.00168 -0.00035
O7 -0.00150 -0.00279 0.00070
O8 0.00056 0.00003 -0.00046
O9 0.00250 0.00777 -0.00001
O10 -0.00975 0.00901 -0.00606
O11 -0.00067 0.00182 0.00020
O12 -0.00213 -0.00073 0.00272
O13 -0.00167 -0.00111 -0.00181
O14 0.00205 -0.00161 -0.00015
O15 0.00018 0.00059 0.00036
O16 0.13801 -0.02273 -0.01146
O17 -0.00062 0.00121 -0.00056
O18 -0.00626 -0.00441 0.00431
Na1 0.00063 -0.00069 -0.00012
Na2 0.00075 -0.00003 0.00011
Na3 -0.00499 -0.00670 -0.00086
Na4 0.00056 0.00034 0.00016
Na5 -0.00049 0.00052 -0.00276
Na6 -0.00110 0.00025 0.00013
Na7 -0.00409 -0.00039 -0.00156
K1 -0.00383 -0.00845 0.00226
K2 -0.00233 0.00010 0.00113
K3 -0.00175 0.00071 0.00128
K4 -0.00018 -0.00053 0.00052
K5 0.00111 -0.00058 0.00199
K6 0.00063 0.00027 0.00054
K7 0.00019 0.00011 -0.00086
Ag1 0.00812 0.00202 -0.00414
Ag2 0.00022 0.00191 -0.00478
Ag3 -0.00048 0.00189 0.00070
Ag4 0.00009 0.00014 0.00204
Ag5 -0.00123 -0.00124 -0.00163
Ag6 0.00253 0.00094 -0.00136
Ag7 -0.03315 0.00775 0.01899
Hg1 -0.00060 -0.00031 -0.00052
Hg2 0.00087 0.00102 -0.00054
Hg3 0.00085 -0.00285 -0.00169
Hg4 0.00118 -0.00062 0.00011
Hg5 0.00085 -0.00569 -0.00171
Hg6 -0.00069 0.00141 -0.00043
Hg7 0.00157 0.00167 -0.00057
Hg8 -0.00037 0.00086 -0.00094
Tl1 -0.00392 0.00083 0.00034
Tl2 -0.00140 0.00662 -0.00095
Tl3 -0.07879 0.01294 0.01362
Tl4 0.00023 0.00175 0.00040
Tl5 -0.00010 0.00003 0.00000
Tl6 -0.00092 -0.00299 -0.00015
Tl7 0.00299 -0.00401 0.00245

O16 moved by 0.00190 0.01488 0.00001
O1 -0.00105 0.00090 -0.00494
O2 -0.00062 0.00003 -0.00101
O3 -0.00053 -0.00143 0.00051
O4 -0.00219 -0.00123 -0.00225
O5 -0.00128 -0.00092 -0.00090
O6 0.00078 0.00173 -0.00063
O7 -0.00041 -0.00201 0.00013
O8 0.00294 0.00155 -0.00320
O9 -0.00620 0.00770 0.00109
O10 -0.00371 0.00277 -0.00079
O11 -0.00032 0.00088 -0.00046
O12 -0.00142 0.00031 0.00148
O13 0.00290 0.00240 0.00324
O14 0.00163 0.00136 0.00113
O15 0.00054 0.00114 0.00066
O16 0.00447 -0.08629 0.00063
O17 -0.00126 0.00088 -0.00026
O18 -0.00063 -0.00010 0.00032
Na1 0.00063 -0.00053 -0.00032
Na2 0.00072 0.00001 0.00082
Na3 0.00727 0.02916 0.00248
Na4 0.00014 0.00018 0.00043
Na5 -0.00094 0.00041 -0.00284
Na6 -0.00080 0.00012 0.00001
Na7 0.00154 0.00497 0.00003
K1 0.00798 0.02766 -0.00615
K2 0.00020 0.00330 -0.00012
K3 0.00033 -0.00051 0.00350
K4 0.00007 -0.00091 0.00061
K5 -0.00033 0.00122 0.00081
K6 -0.00052 -0.00031 0.00139
K7 -0.00017 -0.00138 -0.00144
Ag1 0.00190 0.00046 -0.00090
Ag2 0.00057 0.00213 -0.00316
Ag3 -0.00042 0.00176 -0.00044
Ag4 -0.00021 -0.00032 0.00300
Ag5 -0.00141 0.00024 -0.00028
Ag6 0.00244 0.00068 -0.00126
Ag7 -0.00451 0.00241 0.00582
Hg1 0.00186 -0.00045 -0.00054
Hg2 0.00079 -0.00061 0.00082
Hg3 0.00105 -0.00240 -0.00092
Hg4 0.00128 -0.00097 0.00013
Hg5 0.00064 -0.00360 -0.00050
Hg6 0.00026 -0.00011 0.00082
Hg7 0.00041 0.00002 -0.00002
Hg8 -0.00043 0.00172 -0.00045
Tl1 -0.00144 -0.00087 -0.00181
Tl2 -0.00207 0.00127 0.00050
Tl3 -0.00705 0.01094 0.00435
Tl4 -0.00155 0.00146 0.00020
Tl5 -0.00048 0.00010 0.00072
Tl6 -0.00140 -0.00411 -0.00016
Tl7 0.00010 -0.00282 0.00024

O16 moved by -0.00190 -0.01488 -0.00001
O1 0.00130 -0.00022 0.00481
O2 -0.00104 0.00083 -0.00026
O3 -0.00083 -0.00009 0.00047
O4 0.00354 0.00067 0.00449
O5 -0.00163 -0.00175 -0.00179
O6 0.00063 0.00022 0.00075
O7 -0.00019 -0.00116 -0.00100
O8 -0.00141 -0.00150 0.00200
O9 0.00679 -0.00980 -0.00302
O10 0.00337 0.00062 0.00280
O11 0.00048 -0.00143 -0.00071
O12 -0.00109 -0.00123 0.00098
O13 0.00019 -0.00272 -0.00389
O14 -0.00060 -0.00104 -0.00230
O15 0.00014 -0.00254 0.00005
O16 -0.00417 0.08506 0.00167
O17 0.00024 -0.00009 0.00014
O18 -0.00072 -0.00146 0.00159
Na1 0.00026 0.00050 -0.00009
Na2 0.00064 0.00066 0.00039
Na3 -0.00775 -0.03025 -0.00254
Na4 -0.00002 0.00031 -0.00003
Na5 -0.00114 -0.00050 -0.00318
Na6 -0.00081 -0.00009 0.00076
Na7 -0.00048 -0.00593 -0.00005
K1 -0.00745 -0.02612 0.00566
K2 -0.00063 -0.00444 0.00077
K3 -0.00124 0.00300 -0.00156
K4 0.00012 0.00033 0.00070
K5 -0.00076 0.00150 0.00061
K6 0.00102 0.00065 -0.00005
K7 0.00062 0.00199 -0.00132
Ag1 -0.00225 -0.00188 0.00000
Ag2 0.00066 0.00104 -0.00375
Ag3 0.00083 0.00085 0.00032
Ag4 0.00016 0.00008 0.00144
Ag5 -0.00062 -0.00037 -0.00034
Ag6 0.00208 0.00043 -0.00074
Ag7 0.00735 -0.00232 -0.00098
Hg1 -0.00146 0.00058 -0.00135
Hg2 0.00090 0.00210 -0.00184
Hg3 0.00144 -0.00241 -0.00097
Hg4 0.00098 -0.00067 -0.00012
Hg5 -0.00037 -0.00066 0.00075
Hg6 -0.00004 -0.00054 0.00027
Hg7 -0.00013 0.00000 -0.00011
Hg8 -0.00061 0.00128 0.00034
Tl1 -0.00464 0.00233 0.00460
Tl2 0.00212 0.00060 -0.00095
Tl3 0.00424 -0.00809 -0.00031
Tl4 0.00163 0.00140 0.00150
Tl5 0.00091 0.00010 -0.00086
Tl6 -0.00060 0.00414 -0.00084
Tl7 0.00010 -0.00200 -0.00282

O16 moved by 0.00201 0.00466 0.01412
O1 -0.00025 -0.00111 0.00060
O2 -0.00199 0.00076 0.00170
O3 -0.00054 -0.00107 0.00079
O4 0.00800 -0.00288 0.00155
O5 -0.00106 -0.00060 0.00022
O6 0.00021 0.00012 0.00082
O7 0.00116 0.00011 0.00206
O8 0.00098 -0.00002 -0.00183
O9 -0.00228 0.00139 -0.00194
O10 0.00238 0.00019 -0.00106
O11 -0.00003 -0.00020 -0.00094
O12 -0.00149 -0.00039 0.00228
O13 0.00243 0.00372 0.00204
O14 0.00200 0.00324 0.00137
O15 0.00023 0.00064 -0.00034
O16 -0.00056 -0.02760 -0.03713
O17 -0.00013 0.00031 0.00029
O18 -0.00157 -0.00269 0.00264
Na1 0.00044 -0.00016 -0.00031
Na2 0.00058 0.00039 0.00003
Na3 0.00406 0.01236 0.00583
Na4 0.00016 0.00047 -0.00011
Na5 -0.00163 0.00029 -0.00355
Na6 -0.00089 0.00001 -0.00069
Na7 0.00290 0.00072 0.00653
K1 0.00058 0.00075 0.00330
K2 0.00027 0.00009 0.00543
K3 -0.00063 0.00323 0.00031
K4 0.00019 -0.00045 0.00002
K5 -0.00041 0.00156 0.00140
K6 0.00035 0.00023 0.00058
K7 -0.00012 -0.00027 -0.00084
Ag1 0.00046 -0.00067 -0.00013
Ag2 0.00024 0.00234 -0.00242
Ag3 -0.00080 0.00136 -0.00049
Ag4 -0.00043 -0.00087 0.00272
Ag5 -0.00120 -0.00057 0.00030
Ag6 0.00201 0.00029 -0.00148
Ag7 -0.00905 0.00424 0.00637
Hg1 -0.00071 0.00047 -0.00126
Hg2 0.00077 0.00098 -0.00046
Hg3 0.00105 -0.00248 -0.00148
Hg4 0.00103 -0.00079 0.00012
Hg5 0.00027 -0.00154 0.00083
Hg6 0.00061 0.00013 0.00045
Hg7 0.00003 -0.00007 -0.00001
Hg8 0.00003 -0.00021 -0.00202
Tl1 -0.00076 -0.00177 -0.00007
Tl2 0.00000 0.00267 -0.00038
Tl3 -0.00425 0.00568 0.01273
Tl4 -0.00210 0.00070 -0.00020
Tl5 0.00042 0.00041 -0.00066
Tl6 -0.00127 -0.00128 0.00018
Tl7 0.00034 -0.00218 -0.00362

O16 moved by -0.00201 -0.00466 -0.01412
O1 0.00053 0.00182 -0.00063
O2 0.00031 0.00008 -0.00295
O3 -0.00082 -0.00043 0.00018
O4 -0.00657 0.00226 0.00073
O5 -0.00186 -0.00208 -0.00291
O6 0.00121 0.00183 -0.00070
O7 -0.00180 -0.00330 -0.00296
O8 0.00058 0.00009 0.00058
O9 0.00278 -0.00335 0.00007
O10 -0.00273 0.00324 0.00311
O11 0.00018 -0.00034 -0.00023
O12 -0.00101 -0.00052 0.00016
O13 0.00067 -0.00409 -0.00265
O14 -0.00096 -0.00287 -0.00255
O15 0.00045 -0.00207 0.00109
O16 0.00087 0.02565 0.03781
O17 -0.00088 0.00048 -0.00041
O18 0.00022 0.00111 -0.00073
Na1 0.00046 0.00014 -0.00011
Na2 0.00077 0.00029 0.00118
Na3 -0.00374 -0.01108 -0.00554
Na4 -0.00004 0.00002 0.00051
Na5 -0.00043 -0.00039 -0.00247
Na6 -0.00073 0.00001 0.00148
Na7 -0.00153 -0.00151 -0.00529
K1 -0.00067 -0.00127 -0.00310
K2 -0.00092 -0.00121 -0.00557
K3 -0.00027 -0.00072 0.00167
K4 -0.00001 -0.00012 0.00129
K5 -0.00069 0.00116 0.00003
K6 0.00018 0.00011 0.00073
K7 0.00055 0.00089 -0.00193
Ag1 -0.00079 -0.00076 -0.00078
Ag2 0.00099 0.00082 -0.00450
Ag3 0.00120 0.00124 0.00037
Ag4 0.00037 0.00062 0.00173
Ag5 -0.00083 0.00043 -0.00091
Ag6 0.00251 0.00081 -0.00050
Ag7 0.01188 -0.00409 -0.00175
Hg1 0.00109 -0.00035 -0.00064
Hg2 0.00091 0.00051 -0.00054
Hg3 0.00144 -0.00233 -0.00040
Hg4 0.00123 -0.00085 -0.00012
Hg5 -0.00001 -0.00273 -0.00058
Hg6 -0.00038 -0.00078 0.00065
Hg7 0.00025 0.00008 -0.00013
Hg8 -0.00108 0.00322 0.00190
Tl1 -0.00534 0.00328 0.00281
Tl2 0.00003 -0.00078 -0.00002
Tl3 0.00115 -0.00284 -0.00863
Tl4 0.00220 0.00218 0.00189
Tl5 0.00002 -0.00022 0.00052
Tl6 -0.00073 0.00129 -0.00120
Tl7 -0.00014 -0.00263 0.00102

O17 moved by 0.01500 0.00000 0.00001
O1 0.00994 -0.00507 0.00027
O2 -0.00095 0.00102 -0.00121
O3 0.00464 0.00505 0.00241
O4 0.00107 -0.00053 0.00220
O5 -0.00391 -0.00052 -0.00174
O6 0.00650 0.00238 0.00203
O7 -0.00076 -0.00185 -0.00068
O8 0.00065 0.00019 -0.00036
O9 0.00024 -0.00170 -0.00123
O10 -0.00504 0.00065 0.00449
O11 -0.00055 -0.00055 -0.00259
O12 -0.00382 -0.00056 0.00083
O13 0.00257 -0.00030 -0.00021
O14 0.00019 -0.00009 -0.00079
O15 0.00424 -0.00459 -0.00245
O16 0.00007 -0.00188 0.00126
O17 -0.29932 0.05694 -0.04300
O18 -0.00190 -0.00251 0.00401
Na1 0.00484 0.00042 0.00006
Na2 0.00779 0.00599 -0.00419
Na3 0.00012 0.00093 -0.00001
Na4 0.00423 0.00041 0.00107
Na5 0.00397 -0.00409 -0.00313
Na6 -0.00051 0.00053 0.00080
Na7 0.00045 -0.00041 -0.00008
K1 -0.00108 0.00043 -0.00232
K2 0.00012 0.00172 -0.00023
K3 -0.00062 0.00106 0.00131
K4 -0.00210 -0.00189 0.00110
K5 -0.00050 0.00139 0.00063
K6 0.00586 0.00075 -0.00234
K7 0.00032 -0.00036 -0.00230
Ag1 0.00016 -0.00053 -0.00029
Ag2 0.00070 0.00106 -0.00287
Ag3 0.00018 0.00169 -0.00012
Ag4 0.00000 -0.00011 0.00241
Ag5 -0.00111 -0.00015 -0.00037
Ag6 0.00258 0.00059 -0.00086
Ag7 0.00132 0.00026 0.00199
Hg1 0.26714 -0.05549 0.03571
Hg2 0.00117 0.00030 -0.00061
Hg3 0.00165 -0.00312 -0.00174
Hg4 0.00116 -0.00090 0.00024
Hg5 0.00068 -0.00419 0.00559
Hg6 0.00022 -0.00043 0.00050
Hg7 0.00007 -0.00004 -0.00002
Hg8 -0.00046 0.00130 -0.00003
Tl1 -0.00400 0.00239 0.00111
Tl2 0.00113 0.00151 -0.00046
Tl3 -0.00156 0.00190 0.00172
Tl4 -0.00010 0.00150 0.00093
Tl5 -0.00540 0.00007 0.00495
Tl6 -0.00128 0.00027 0.00149
Tl7 -0.00095 -0.00086 -0.00280

O17 moved by -0.01500 0.00000 -0.00001
O1 -0.00889 0.00539 -0.00019
O2 -0.00073 -0.00018 -0.00006
O3 -0.00594 -0.00661 -0.00146
O4 0.00031 -0.00005 0.00012
O5 0.00096 -0.00227 -0.00096
O6 -0.00507 -0.00039 -0.00198
O7 0.00014 -0.00133 -0.00020
O8 0.00090 -0.00013 -0.00087
O9 0.00024 -0.00029 -0.00066
O10 0.00463 0.00281 -0.00250
O11 0.00074 -0.00002 0.00136
O12 0.00130 -0.00030 0.00170
O13 0.00054 -0.00002 -0.00040
O14 0.00081 0.00040 -0.00040
O15 -0.00354 0.00324 0.00322
O16 -0.00018 -0.00033 -0.00001
O17 0.28039 -0.05046 0.03913
O18 0.00059 0.00090 -0.00203
Na1 -0.00398 -0.00037 -0.00042
Na2 -0.00644 -0.00515 0.00525
Na3 0.00032 0.00069 0.00019
Na4 -0.00437 -0.00006 -0.00111
Na5 -0.00606 0.00387 -0.00289
Na6 -0.00109 -0.00050 -0.00002
Na7 0.00062 -0.00055 0.00006
K1 0.00105 -0.00076 0.00242
K2 -0.00052 -0.00282 0.00083
K3 -0.00027 0.00143 0.00067
K4 0.00230 0.00126 0.00022
K5 -0.00061 0.00135 0.00080
K6 -0.00651 -0.00062 0.00404
K7 0.00013 0.00097 -0.00047
Ag1 -0.00055 -0.00091 -0.00059
Ag2 0.00052 0.00211 -0.00404
Ag3 0.00023 0.00091 0.00000
Ag4 -0.00004 -0.00012 0.00203
Ag5 -0.00093 0.00002 -0.00025
Ag6 0.00193 0.00052 -0.00114
Ag7 0.00136 0.00000 0.00292
Hg1 -0.24806 0.05054 -0.03407
Hg2 0.00053 0.00120 -0.00043
Hg3 0.00082 -0.00168 -0.00013
Hg4 0.00110 -0.00075 -0.00023
Hg5 -0.00044 -0.00009 -0.00523
Hg6 -0.00001 -0.00021 0.00060
Hg7 0.00022 0.00005 -0.00012
Hg8 -0.00058 0.00172 -0.00009
Tl1 -0.00207 -0.00094 0.00165
Tl2 -0.00112 0.00039 0.00004
Tl3 -0.00095 0.00080 0.00227
Tl4 0.00020 0.00139 0.00078
Tl5 0.00579 0.00018 -0.00495
Tl6 -0.00076 -0.00025 -0.00253
Tl7 0.00111 -0.00397 0.00022

O17 moved by 0.00190 0.01488 0.00001
O1 -0.00109 -0.01004 -0.00027
O2 -0.00014 0.00093 -0.00204
O3 0.00394 0.00407 0.00207
O4 0.00050 -0.00021 0.00042
O5 0.00074 0.01091 -0.00124
O6 0.00054 -0.00026 0.00049
O7 -0.00012 0.00072 -0.00029
O8 0.00080 -0.00084 -0.00025
O9 0.00020 -0.00075 -0.00081
O10 -0.00194 0.00452 -0.00587
O11 -0.00027 -0.00137 0.00207
O12 -0.00220 0.00194 0.00770
O13 0.00170 0.00003 -0.00014
O14 0.00041 0.00061 -0.00087
O15 -0.00200 -0.00067 0.00146
O16 -0.00084 -0.00060 0.00053
O17 0.01674 -0.06735 0.00410
O18 -0.00141 -0.00116 -0.00175
Na1 0.00063 0.01162 0.00320
Na2 0.00403 0.01190 -0.00525
Na3 0.00020 0.00074 -0.00006
Na4 0.00158 0.00556 0.00234
Na5 0.00092 -0.00253 -0.00306
Na6 -0.00054 -0.00048 0.00038
Na7 0.00051 -0.00061 0.00022
K1 0.00003 -0.00031 0.00039
K2 0.00017 -0.00104 0.00030
K3 -0.00043 0.00145 0.00095
K4 -0.00064 0.00015 0.00061
K5 -0.00058 0.00131 0.00056
K6 0.00249 0.00351 0.00024
K7 -0.00028 0.00036 -0.00205
Ag1 -0.00065 -0.00203 -0.00027
Ag2 0.00042 0.00062 -0.00278
Ag3 0.00019 0.00106 0.00006
Ag4 -0.00006 -0.00015 0.00225
Ag5 -0.00109 -0.00018 -0.00028
Ag6 0.00380 -0.00033 -0.00004
Ag7 0.00184 -0.00025 0.00336
Hg1 -0.02487 0.02954 -0.00489
Hg2 0.00117 0.00306 -0.00179
Hg3 0.00112 -0.00399 -0.00215
Hg4 0.00110 -0.00070 -0.00030
Hg5 0.00000 0.00229 0.00099
Hg6 0.00019 -0.00054 0.00021
Hg7 0.00008 -0.00016 -0.00001
Hg8 -0.00154 0.00015 0.00057
Tl1 -0.00288 0.00012 0.00135
Tl2 -0.00026 0.00065 0.00125
Tl3 -0.00119 0.00117 0.00238
Tl4 -0.00150 -0.00060 -0.00090
Tl5 -0.00026 0.00034 -0.00073
Tl6 -0.00044 0.00013 -0.00141
Tl7 0.00120 -0.00230 -0.00085

O17 moved by -0.00190 -0.01488 -0.00001
O1 0.00155 0.01075 0.00028
O2 -0.00152 -0.00008 0.00075
O3 -0.00537 -0.00557 -0.00112
O4 0.00087 -0.00038 0.00189
O5 -0.00364 -0.01341 -0.00148
O6 0.00086 0.00218 -0.00036
O7 -0.00048 -0.00389 -0.00060
O8 0.00076 0.00092 -0.00099
O9 0.00028 -0.00125 -0.00108
O10 0.00166 -0.00111 0.00799
O11 0.00041 0.00081 -0.00323
O12 -0.00030 -0.00286 -0.00533
O13 0.00143 -0.00035 -0.00046
O14 0.00060 -0.00028 -0.00032
O15 0.00267 -0.00076 -0.00074
O16 0.00075 -0.00158 0.00070
O17 -0.01629 0.06642 -0.00373
O18 0.00006 -0.00044 0.00369
Na1 0.00000 -0.01070 -0.00301
Na2 -0.00230 -0.01057 0.00573
Na3 0.00023 0.00088 0.00024
Na4 -0.00154 -0.00506 -0.00205
Na5 -0.00299 0.00178 -0.00298
Na6 -0.00108 0.00050 0.00041
Na7 0.00055 -0.00036 -0.00024
K1 -0.00007 -0.00005 -0.00021
K2 -0.00061 -0.00012 0.00032
K3 -0.00046 0.00105 0.00102
K4 0.00081 -0.00070 0.00070
K5 -0.00052 0.00143 0.00086
K6 -0.00199 -0.00315 0.00110
K7 0.00071 0.00026 -0.00073
Ag1 0.00027 0.00060 -0.00061
Ag2 0.00082 0.00255 -0.00413
Ag3 0.00022 0.00154 -0.00017
Ag4 0.00001 -0.00008 0.00219
Ag5 -0.00095 0.00004 -0.00034
Ag6 0.00074 0.00142 -0.00195
Ag7 0.00082 0.00051 0.00154
Hg1 0.02354 -0.02876 0.00274
Hg2 0.00051 -0.00157 0.00077
Hg3 0.00138 -0.00081 0.00027
Hg4 0.00116 -0.00095 0.00031
Hg5 0.00028 -0.00656 -0.00078
Hg6 0.00002 -0.00010 0.00090
Hg7 0.00021 0.00017 -0.00013
Hg8 0.00048 0.00285 -0.00067
Tl1 -0.00320 0.00136 0.00140
Tl2 0.00027 0.00125 -0.00165
Tl3 -0.00131 0.00153 0.00161
Tl4 0.00156 0.00346 0.00257
Tl5 0.00073 -0.00015 0.00055
Tl6 -0.00157 -0.00011 0.00040
Tl7 -0.00100 -0.00249 -0.00176

O17 moved by 0.00201 0.00466 0.01412
O1 -0.00010 -0.00354 -0.01126
O2 -0.00138 -0.00093 -0.00045
O3 0.00284 0.00308 -0.00009
O4 0.00096 -0.00096 0.00242
O5 -0.00119 0.00112 -0.00394
O6 0.00352 0.00065 0.00049
O7 -0.00019 -0.00053 -0.00100
O8 0.00030 -0.00081 0.00068
O9 -0.00003 -0.00035 -0.00090
O10 0.00118 -0.00384 0.00286
O11 -0.00160 0.00305 0.00444
O12 -0.00270 0.00619 0.01015
O13 0.00168 0.00004 -0.00041
O14 0.00073 0.00002 -0.00010
O15 -0.00132 0.00002 0.00009
O16 0.00018 -0.00126 0.00101
O17 -0.06043 -0.00693 -0.06220
O18 0.00030 -0.00536 0.00792
Na1 -0.00034 0.00948 0.00828
Na2 0.00066 0.00006 0.00743
Na3 0.00034 0.00083 -0.00022
Na4 0.00101 0.00292 0.00767
Na5 0.00010 -0.00326 0.00107
Na6 -0.00028 -0.00051 0.00031
Na7 0.00064 -0.00030 -0.00016
K1 -0.00020 -0.00016 -0.00023
K2 -0.00036 -0.00024 0.00059
K3 -0.00020 0.00121 0.00070
K4 0.00001 -0.00027 0.00125
K5 -0.00086 0.00085 -0.00023
K6 -0.00188 0.00102 0.00323
K7 -0.00069 -0.00024 -0.00204
Ag1 0.00048 0.00025 -0.00055
Ag2 0.00059 0.00084 -0.00291
Ag3 0.00011 0.00153 -0.00023
Ag4 -0.00006 -0.00004 0.00218
Ag5 -0.00120 0.00002 -0.00037
Ag6 0.00278 0.00039 -0.00052
Ag7 0.00083 0.00027 0.00112
Hg1 0.05884 -0.00609 0.02854
Hg2 0.00260 0.00204 -0.00428
Hg3 0.00036 -0.00396 -0.00141
Hg4 0.00123 -0.00083 -0.00115
Hg5 -0.00202 -0.00052 0.00069
Hg6 0.00013 -0.00077 0.00039
Hg7 0.00025 0.00000 0.00004
Hg8 -0.00087 0.00181 0.00058
Tl1 -0.00294 -0.00003 0.00163
Tl2 0.00176 0.00282 -0.00167
Tl3 -0.00122 0.00140 0.00168
Tl4 -0.00054 0.00084 0.00108
Tl5 -0.00120 -0.00026 0.00119
Tl6 0.00131 -0.00059 -0.00122
Tl7 -0.00190 -0.00015 -0.00205

O17 moved by -0.00201 -0.00466 -0.01412
O1 0.00050 0.00417 0.01112
O2 -0.00028 0.00178 -0.00081
O3 -0.00421 -0.00455 0.00109
O4 0.00040 0.00037 -0.00011
O5 -0.00173 -0.00385 0.00122
O6 -0.00213 0.00127 -0.00034
O7 -0.00041 -0.00264 0.00013
O8 0.00127 0.00090 -0.00193
O9 0.00050 -0.00165 -0.00100
O10 -0.00146 0.00717 -0.00091
O11 0.00170 -0.00349 -0.00551
O12 0.00020 -0.00721 -0.00780
O13 0.00145 -0.00036 -0.00020
O14 0.00029 0.00031 -0.00108
O15 0.00200 -0.00146 0.00061
O16 -0.00027 -0.00092 0.00022
O17 0.06092 0.00754 0.06356
O18 -0.00166 0.00383 -0.00604
Na1 0.00103 -0.00878 -0.00837
Na2 0.00077 0.00078 -0.00631
Na3 0.00009 0.00079 0.00041
Na4 -0.00161 -0.00278 -0.00830
Na5 -0.00216 0.00304 -0.00712
Na6 -0.00134 0.00053 0.00046
Na7 0.00042 -0.00066 0.00014
K1 0.00016 -0.00021 0.00042
K2 -0.00008 -0.00092 0.00004
K3 -0.00070 0.00128 0.00127
K4 0.00018 -0.00028 0.00005
K5 -0.00024 0.00188 0.00165
K6 0.00242 -0.00068 -0.00192
K7 0.00110 0.00086 -0.00071
Ag1 -0.00086 -0.00168 -0.00032
Ag2 0.00065 0.00232 -0.00398
Ag3 0.00030 0.00107 0.00011
Ag4 0.00002 -0.00019 0.00225
Ag5 -0.00084 -0.00016 -0.00026
Ag6 0.00174 0.00072 -0.00148
Ag7 0.00183 -0.00001 0.00379
Hg1 -0.05930 0.00617 -0.03104
Hg2 -0.00094 -0.00055 0.00330
Hg3 0.00215 -0.00085 -0.00049
Hg4 0.00103 -0.00082 0.00114
Hg5 0.00228 -0.00372 -0.00028
Hg6 0.00007 0.00014 0.00073
Hg7 0.00004 0.00002 -0.00018
Hg8 -0.00017 0.00121 -0.00070
Tl1 -0.00313 0.00150 0.00113
Tl2 -0.00177 -0.00093 0.00126
Tl3 -0.00129 0.00130 0.00232
Tl4 0.00062 0.00204 0.00062
Tl5 0.00167 0.00044 -0.00139
Tl6 -0.00329 0.00061 0.00022
Tl7 0.00211 -0.00466 -0.00057

O18 moved by 0.01500 0.00000 0.00001
O1 0.00137 0.00044 -0.00108
O2 0.00742 0.00816 0.00244
O3 -0.00117 0.00040 0.00017
O4 0.00791 -0.00493 0.01082
O5 -0.00271 -0.00045 -0.00060
O6 0.01172 0.00604 -0.00666
O7 -0.00095 -0.00119 -0.00009
O8 0.00889 -0.00276 -0.01356
O9 0.00162 -0.00013 -0.00153
O10 -0.00003 0.00209 0.00100
O11 -0.00024 0.00047 0.00003
O12 -0.00512 -0.00719 0.00665
O13 0.00301 -0.00019 -0.00127
O14 0.00195 -0.00213 0.00143
O15 0.00025 -0.00044 -0.00070
O16 0.00551 -0.00176 -0.00089
O17 -0.00176 -0.00018 0.00132
O18 -0.11988 -0.02335 0.04791
Na1 0.00102 -0.00019 -0.00020
Na2 0.01269 0.00452 0.01206
Na3 -0.00131 0.00062 0.00162
Na4 0.00677 0.00472 -0.00356
Na5 -0.00059 -0.00008 -0.00339
Na6 -0.00202 0.00052 -0.00016
Na7 -0.00234 -0.00011 -0.00055
K1 -0.00009 -0.00015 0.00041
K2 -0.00070 -0.00057 0.00061
K3 -0.00450 0.00057 0.00005
K4 -0.00158 0.00005 0.00164
K5 0.00205 0.00055 -0.00047
K6 0.00068 -0.00011 0.00164
K7 0.00065 0.00082 0.00005
Ag1 0.00067 -0.00094 0.00028
Ag2 0.00110 0.00110 -0.00342
Ag3 0.00070 0.00696 -0.00177
Ag4 0.00028 0.00034 0.00167
Ag5 0.00049 -0.00037 -0.00195
Ag6 0.00443 0.00098 -0.00022
Ag7 -0.00076 -0.00394 0.00667
Hg1 -0.00142 0.00045 -0.00170
Hg2 0.00557 0.00098 -0.00577
Hg3 0.00158 -0.00273 -0.00101
Hg4 0.00104 -0.00079 -0.00010
Hg5 0.00029 -0.00294 0.00008
Hg6 0.00023 0.00102 0.00077
Hg7 -0.00006 0.00128 -0.00116
Hg8 0.00122 -0.00161 -0.00219
Tl1 -0.00412 -0.00026 0.00209
Tl2 0.03867 0.03950 -0.03646
Tl3 -0.00343 0.00255 -0.00264
Tl4 -0.00028 0.00158 0.00044
Tl5 -0.00091 -0.00380 0.00099
Tl6 -0.00141 -0.00068 0.00023
Tl7 0.02764 -0.02273 -0.00984

O18 moved by -0.01500 0.00000 -0.00001
O1 -0.00112 0.00025 0.00105
O2 -0.00895 -0.00716 -0.00367
O3 -0.00019 -0.00190 0.00080
O4 -0.00665 0.00443 -0.00867
O5 -0.00023 -0.00225 -0.00210
O6 -0.01055 -0.00427 0.00695
O7 0.00032 -0.00195 -0.00077
O8 -0.00722 0.00264 0.01201
O9 -0.00113 -0.00186 -0.00038
O10 -0.00030 0.00134 0.00101
O11 0.00040 -0.00101 -0.00120
O12 0.00258 0.00630 -0.00421
O13 0.00012 -0.00013 0.00067
O14 -0.00094 0.00246 -0.00264
O15 0.00043 -0.00097 0.00143
O16 -0.00567 -0.00042 0.00215
O17 0.00072 0.00099 -0.00151
O18 0.11936 0.01778 -0.04530
Na1 -0.00014 0.00018 -0.00020
Na2 -0.01104 -0.00359 -0.01019
Na3 0.00175 0.00099 -0.00144
Na4 -0.00667 -0.00439 0.00410
Na5 -0.00149 -0.00003 -0.00262
Na6 0.00041 -0.00050 0.00094
Na7 0.00342 -0.00085 0.00054
K1 0.00005 -0.00021 -0.00025
K2 0.00027 -0.00057 0.00001
K3 0.00361 0.00192 0.00193
K4 0.00175 -0.00062 -0.00033
K5 -0.00319 0.00216 0.00179
K6 -0.00016 0.00045 -0.00032
K7 -0.00022 -0.00019 -0.00281
Ag1 -0.00106 -0.00049 -0.00116
Ag2 0.00013 0.00207 -0.00347
Ag3 -0.00031 -0.00438 0.00166
Ag4 -0.00033 -0.00058 0.00277
Ag5 -0.00254 0.00025 0.00133
Ag6 0.00011 0.00014 -0.00177
Ag7 0.00343 0.00419 -0.00177
Hg1 0.00182 -0.00033 -0.00020
Hg2 -0.00369 0.00029 0.00464
Hg3 0.00091 -0.00208 -0.00088
Hg4 0.00122 -0.00085 0.00011
Hg5 -0.00002 -0.00133 0.00018
Hg6 -0.00002 -0.00165 0.00035
Hg7 0.00036 -0.00128 0.00102
Hg8 -0.00222 0.00459 0.00206
Tl1 -0.00195 0.00172 0.00066
Tl2 -0.03734 -0.03550 0.03407
Tl3 0.00093 0.00015 0.00668
Tl4 0.00036 0.00129 0.00126
Tl5 0.00135 0.00404 -0.00115
Tl6 -0.00060 0.00070 -0.00124
Tl7 -0.02987 0.02003 0.00818

O18 moved by 0.00190 0.01488 0.00001
O1 -0.00034 0.00062 -0.00084
O2 0.00191 0.00121 0.00149
O3 -0.00062 0.00124 -0.00080
O4 0.00065 -0.00215 -0.00070
O5 -0.00173 -0.00153 -0.00083
O6 0.00900 -0.00221 -0.00303
O7 -0.00043 0.00041 -0.00061
O8 -0.00591 -0.00755 0.00765
O9 0.00094 -0.00204 0.00030
O10 0.00064 0.00303 0.00063
O11 0.00005 0.00057 -0.00031
O12 -0.00075 0.01020 -0.00256
O13 0.00125 -0.00060 0.00008
O14 -0.00041 0.00214 -0.00075
O15 0.00048 -0.00176 0.00086
O16 0.00426 -0.00096 -0.00217
O17 -0.00235 0.00019 -0.00444
O18 -0.03696 -0.11070 0.04249
Na1 0.00040 0.00062 -0.00015
Na2 0.00861 0.00705 0.00929
Na3 0.00004 0.00254 0.00052
Na4 0.00462 0.01127 -0.00734
Na5 -0.00108 -0.00108 -0.00154
Na6 -0.00009 -0.00180 0.00085
Na7 -0.00026 -0.00149 0.00027
K1 0.00022 -0.00041 0.00054
K2 -0.00019 -0.00095 0.00080
K3 -0.00046 0.00324 0.00083
K4 0.00029 0.00070 -0.00017
K5 -0.00174 0.00308 -0.00149
K6 -0.00012 0.00017 0.00173
K7 0.00024 -0.00003 -0.00260
Ag1 -0.00018 -0.00092 0.00043
Ag2 0.00045 0.00118 -0.00265
Ag3 -0.00014 -0.00070 0.00064
Ag4 -0.00003 -0.00092 0.00210
Ag5 -0.00049 0.00099 -0.00112
Ag6 0.00160 0.00075 -0.00042
Ag7 -0.00002 -0.00473 0.00566
Hg1 0.00172 -0.00039 -0.00043
Hg2 0.00269 0.00156 -0.00088
Hg3 0.00010 -0.00430 -0.00094
Hg4 0.00131 -0.00060 -0.00051
Hg5 0.00040 -0.00330 0.00073
Hg6 0.00044 -0.00061 -0.00144
Hg7 -0.00012 0.00001 -0.00044
Hg8 -0.00034 -0.00080 -0.00169
Tl1 -0.00294 0.00222 0.00092
Tl2 0.04640 0.06325 -0.04841
Tl3 -0.00221 0.00298 0.00255
Tl4 -0.00023 0.00128 0.00073
Tl5 -0.00007 -0.00123 0.00048
Tl6 -0.00123 0.00049 -0.00070
Tl7 -0.02720 0.03076 0.00751

O18 moved by -0.00190 -0.01488 -0.00001
O1 0.00061 0.00006 0.00080
O2 -0.00353 -0.00037 -0.00274
O3 -0.00074 -0.00275 0.00178
O4 0.00077 0.00153 0.00308
O5 -0.00119 -0.00117 -0.00188
O6 -0.00759 0.00417 0.00316
O7 -0.00018 -0.00359 -0.00027
O8 0.00746 0.00768 -0.00891
O9 -0.00045 0.00005 -0.00220
O10 -0.00097 0.00041 0.00136
O11 0.00011 -0.00111 -0.00086
O12 -0.00175 -0.01128 0.00510
O13 0.00188 0.00028 -0.00069
O14 0.00143 -0.00186 -0.00043
O15 0.00020 0.00035 -0.00015
O16 -0.00435 -0.00124 0.00340
O17 0.00133 0.00062 0.00430
O18 0.03415 0.10857 -0.03924
Na1 0.00050 -0.00064 -0.00025
Na2 -0.00716 -0.00645 -0.00795
Na3 0.00039 -0.00091 -0.00032
Na4 -0.00500 -0.01173 0.00867
Na5 -0.00100 0.00099 -0.00448
Na6 -0.00153 0.00184 -0.00009
Na7 0.00131 0.00054 -0.00030
K1 -0.00026 0.00006 -0.00037
K2 -0.00024 -0.00020 -0.00018
K3 -0.00044 -0.00076 0.00114
K4 -0.00011 -0.00127 0.00148
K5 0.00062 -0.00037 0.00286
K6 0.00065 0.00017 -0.00041
K7 0.00019 0.00065 -0.00016
Ag1 -0.00019 -0.00051 -0.00130
Ag2 0.00078 0.00199 -0.00425
Ag3 0.00055 0.00337 -0.00076
Ag4 -0.00002 0.00071 0.00234
Ag5 -0.00154 -0.00105 0.00049
Ag6 0.00294 0.00039 -0.00155
Ag7 0.00272 0.00499 -0.00077
Hg1 -0.00134 0.00051 -0.00147
Hg2 -0.00079 -0.00049 -0.00025
Hg3 0.00239 -0.00051 -0.00094
Hg4 0.00095 -0.00104 0.00053
Hg5 -0.00013 -0.00098 -0.00047
Hg6 -0.00022 0.00001 0.00257
Hg7 0.00043 0.00000 0.00030
Hg8 -0.00072 0.00381 0.00159
Tl1 -0.00313 -0.00076 0.00184
Tl2 -0.04381 -0.05964 0.04536
Tl3 -0.00031 -0.00028 0.00141
Tl4 0.00031 0.00160 0.00097
Tl5 0.00051 0.00140 -0.00063
Tl6 -0.00078 -0.00048 -0.00031
Tl7 0.02632 -0.03531 -0.00986

O18 moved by 0.00201 0.00466 0.01412
O1 0.00152 -0.00033 0.00004
O2 0.00079 0.00356 -0.00551
O3 -0.00080 -0.00192 0.00059
O4 0.00433 -0.00404 -0.00278
O5 -0.00097 0.00172 0.00071
O6 -0.00222 -0.00115 -0.00049
O7 -0.00042 -0.00098 0.00008
O8 -0.01049 0.00139 0.00790
O9 0.00121 -0.00152 0.00118
O10 -0.00051 0.00114 0.00199
O11 -0.00006 0.00146 0.00029
O12 0.00064 0.00233 -0.00381
O13 0.00125 -0.00021 0.00070
O14 -0.00039 0.00218 -0.00234
O15 0.00028 -0.00062 0.00158
O16 -0.00137 -0.00132 0.00182
O17 0.00165 -0.00270 0.00628
O18 0.02009 -0.00405 -0.08146
Na1 0.00078 -0.00051 -0.00163
Na2 0.01550 0.00657 0.02281
Na3 0.00059 0.00136 -0.00097
Na4 -0.00086 -0.00182 0.00671
Na5 -0.00109 0.00060 -0.00276
Na6 -0.00035 -0.00070 0.00098
Na7 0.00186 -0.00047 0.00125
K1 -0.00010 -0.00007 -0.00039
K2 -0.00021 -0.00040 -0.00001
K3 -0.00013 0.00201 0.00245
K4 -0.00013 -0.00041 -0.00019
K5 -0.00097 0.00172 0.00260
K6 0.00066 0.00039 -0.00011
K7 0.00021 -0.00045 -0.00293
Ag1 -0.00012 -0.00080 -0.00080
Ag2 0.00030 0.00195 -0.00367
Ag3 0.00016 -0.00193 0.00105
Ag4 -0.00049 -0.00057 0.00269
Ag5 -0.00217 0.00073 0.00086
Ag6 0.00201 0.00092 -0.00058
Ag7 0.00139 0.00131 0.00037
Hg1 -0.00259 0.00105 -0.00147
Hg2 -0.00128 -0.00012 0.00652
Hg3 0.00143 -0.00221 -0.00089
Hg4 0.00152 -0.00069 0.00007
Hg5 0.00036 -0.00244 -0.00087
Hg6 0.00000 -0.00138 0.00052
Hg7 0.00027 -0.00016 0.00042
Hg8 -0.00092 -0.00008 -0.00071
Tl1 -0.00279 0.00152 0.00026
Tl2 -0.01347 -0.01438 0.02882
Tl3 -0.00079 0.00185 0.00166
Tl4 -0.00049 0.00056 -0.00001
Tl5 0.00028 0.00138 0.00020
Tl6 -0.00113 -0.00043 -0.00162
Tl7 -0.01173 0.01119 0.01270

O18 moved by -0.00201 -0.00466 -0.01412
O1 -0.00123 0.00100 -0.00009
O2 -0.00243 -0.00273 0.00420
O3 -0.00056 0.00042 0.00038
O4 -0.00298 0.00349 0.00512
O5 -0.00194 -0.00436 -0.00339
O6 0.00361 0.00309 0.00060
O7 -0.00019 -0.00218 -0.00097
O8 0.01235 -0.00139 -0.00928
O9 -0.00076 -0.00046 -0.00310
O10 0.00018 0.00227 0.00003
O11 0.00021 -0.00203 -0.00146
O12 -0.00314 -0.00323 0.00626
O13 0.00188 -0.00011 -0.00131
O14 0.00140 -0.00186 0.00115
O15 0.00040 -0.00079 -0.00086
O16 0.00121 -0.00087 -0.00056
O17 -0.00263 0.00344 -0.00634
O18 -0.02286 0.00217 0.08217
Na1 0.00011 0.00049 0.00120
Na2 -0.01277 -0.00532 -0.01989
Na3 -0.00015 0.00024 0.00114
Na4 0.00092 0.00222 -0.00631
Na5 -0.00099 -0.00070 -0.00326
Na6 -0.00126 0.00073 -0.00020
Na7 -0.00078 -0.00048 -0.00127
K1 0.00006 -0.00028 0.00055
K2 -0.00022 -0.00074 0.00063
K3 -0.00076 0.00048 -0.00049
K4 0.00030 -0.00016 0.00151
K5 -0.00035 0.00090 -0.00170
K6 -0.00013 -0.00005 0.00143
K7 0.00021 0.00108 0.00017
Ag1 -0.00027 -0.00064 -0.00009
Ag2 0.00093 0.00121 -0.00323
Ag3 0.00025 0.00454 -0.00117
Ag4 0.00045 0.00034 0.00174
Ag5 0.00013 -0.00087 -0.00147
Ag6 0.00254 0.00019 -0.00140
Ag7 0.00129 -0.00099 0.00449
Hg1 0.00293 -0.00091 -0.00043
Hg2 0.00304 0.00157 -0.00756
Hg3 0.00106 -0.00260 -0.00100
Hg4 0.00074 -0.00095 -0.00007
Hg5 -0.00010 -0.00182 0.00111
Hg6 0.00021 0.00074 0.00059
Hg7 0.00003 0.00016 -0.00056
Hg8 -0.00014 0.00309 0.00061
Tl1 -0.00328 -0.00006 0.00251
Tl2 0.01357 0.01637 -0.02886
Tl3 -0.00169 0.00082 0.00233
Tl4 0.00055 0.00230 0.00170
Tl5 0.00015 -0.00119 -0.00034
Tl6 -0.00086 0.00047 0.00060
Tl7 0.01180 -0.01606 -0.01549

Na1 moved by 0.01500 0.00000 0.00001
O1 -0.00186 0.00053 -0.00002
O2 -0.00113 0.00055 0.00010
O3 -0.00021 -0.00085 -0.00001
O4 0.00064 -0.00009 0.00098
O5 0.01606 0.01025 -0.01497
O6 0.00017 0.00055 -0.00083
O7 -0.00082 -0.00201 0.00061
O8 0.00056 -0.00016 -0.00096
O9 0.00004 0.00103 0.00021
O10 -0.00011 0.00199 0.00025
O11 0.00577 -0.00060 0.00234
O12 -0.00096 -0.00024 0.00174
O13 -0.00214 -0.00042 -0.00011
O14 0.00039 -0.00016 -0.00033
O15 0.02811 0.00207 -0.00125
O16 -0.00023 -0.00089 0.00056
O17 0.00390 0.00014 -0.00134
O18 -0.00009 -0.00091 0.00127
Na1 -0.07406 -0.01107 0.02058
Na2 0.00089 -0.00024 -0.00515
Na3 0.00072 0.00074 0.00008
Na4 -0.00053 0.00044 0.00032
Na5 -0.00145 -0.00034 -0.00316
Na6 -0.00067 0.00001 0.00026
Na7 0.00065 -0.00050 -0.00009
K1 0.00037 -0.00008 0.00012
K2 0.00018 -0.00086 0.00038
K3 -0.00029 0.00116 0.00077
K4 0.00224 -0.00033 0.00081
K5 -0.00105 0.00154 0.00104
K6 0.00333 0.00705 0.00193
K7 0.00404 0.00073 0.00176
Ag1 -0.00067 -0.00044 -0.00021
Ag2 -0.00015 0.00134 -0.00364
Ag3 0.00024 0.00115 0.00002
Ag4 0.00015 0.00028 0.00213
Ag5 -0.00107 0.00000 -0.00026
Ag6 -0.00008 0.00053 -0.00081
Ag7 0.00149 0.00008 0.00268
Hg1 0.00472 -0.00309 -0.00135
Hg2 0.00089 0.00068 -0.00057
Hg3 0.00115 -0.00235 -0.00092
Hg4 0.00106 -0.00080 0.00010
Hg5 -0.00055 -0.00544 0.00308
Hg6 0.00015 -0.00032 0.00046
Hg7 0.00022 0.00004 0.00001
Hg8 0.00018 0.00185 -0.00103
Tl1 0.00520 -0.00801 0.00143
Tl2 -0.00025 0.00094 -0.00049
Tl3 -0.00142 0.00029 0.00191
Tl4 0.00345 0.00558 0.00148
Tl5 0.00074 0.00031 -0.00032
Tl6 0.00227 0.00078 -0.01073
Tl7 -0.00013 -0.00245 -0.00074

Na1 moved by -0.01500 0.00000 -0.00001
O1 0.00215 0.00015 -0.00002
O2 -0.00053 0.00029 -0.00138
O3 -0.00117 -0.00064 0.00099
O4 0.00072 -0.00050 0.00133
O5 -0.01849 -0.01212 0.01150
O6 0.00124 0.00139 0.00097
O7 0.00022 -0.00114 -0.00149
O8 0.00100 0.00023 -0.00029
O9 0.00043 -0.00304 -0.00212
O10 -0.00020 0.00142 0.00177
O11 -0.00569 0.00006 -0.00358
O12 -0.00154 -0.00067 0.00071
O13 0.00527 0.00010 -0.00050
O14 0.00062 0.00049 -0.00086
O15 -0.03027 -0.00349 0.00246
O16 0.00014 -0.00131 0.00067
O17 -0.00492 0.00061 0.00119
O18 -0.00125 -0.00066 0.00064
Na1 0.07761 0.01022 -0.02075
Na2 0.00041 0.00092 0.00634
Na3 -0.00028 0.00088 0.00011
Na4 0.00065 0.00006 0.00008
Na5 -0.00063 0.00024 -0.00286
Na6 -0.00095 0.00002 0.00052
Na7 0.00041 -0.00046 0.00007
K1 -0.00041 -0.00028 0.00005
K2 -0.00061 -0.00028 0.00024
K3 -0.00060 0.00134 0.00120
K4 -0.00206 -0.00024 0.00049
K5 -0.00005 0.00119 0.00038
K6 -0.00281 -0.00679 -0.00062
K7 -0.00356 -0.00010 -0.00446
Ag1 0.00029 -0.00099 -0.00067
Ag2 0.00140 0.00183 -0.00326
Ag3 0.00017 0.00145 -0.00013
Ag4 -0.00019 -0.00052 0.00231
Ag5 -0.00097 -0.00013 -0.00037
Ag6 0.00464 0.00054 -0.00114
Ag7 0.00117 0.00017 0.00223
Hg1 -0.00435 0.00319 -0.00056
Hg2 0.00079 0.00081 -0.00044
Hg3 0.00134 -0.00246 -0.00097
Hg4 0.00120 -0.00085 -0.00010
Hg5 0.00077 0.00123 -0.00285
Hg6 0.00007 -0.00032 0.00065
Hg7 0.00007 -0.00002 -0.00015
Hg8 -0.00124 0.00115 0.00093
Tl1 -0.01140 0.00960 0.00135
Tl2 0.00025 0.00096 0.00009
Tl3 -0.00109 0.00241 0.00208
Tl4 -0.00338 -0.00267 0.00020
Tl5 -0.00030 -0.00012 0.00017
Tl6 -0.00433 -0.00076 0.00982
Tl7 0.00033 -0.00235 -0.00187

Na1 moved by 0.00190 0.01488 0.00001
O1 0.00240 -0.00080 0.00009
O2 -0.00086 0.00122 -0.00011
O3 -0.00068 -0.00283 0.00016
O4 0.00056 -0.00037 0.00093
O5 0.01605 0.01641 -0.01807
O6 0.00029 0.00175 -0.00131
O7 -0.00080 -0.00237 0.00117
O8 0.00083 0.00031 -0.00092
O9 0.00142 -0.00032 -0.00199
O10 -0.00043 -0.00075 0.00203
O11 0.00006 0.00391 -0.00288
O12 -0.00149 -0.00107 0.00049
O13 0.00231 0.00081 -0.00092
O14 0.00075 -0.00028 -0.00012
O15 0.00342 0.00386 0.00046
O16 0.00061 -0.00167 0.00055
O17 0.00061 0.01097 0.00537
O18 -0.00078 -0.00015 0.00027
Na1 -0.02041 -0.05889 0.02464
Na2 -0.00019 -0.00206 0.00201
Na3 0.00022 0.00083 0.00043
Na4 0.00037 0.00097 0.00157
Na5 -0.00092 0.00139 -0.00285
Na6 -0.00077 0.00036 0.00033
Na7 0.00054 -0.00038 -0.00007
K1 -0.00005 0.00027 -0.00053
K2 -0.00026 0.00045 0.00030
K3 -0.00046 0.00109 0.00121
K4 0.00044 -0.00132 0.00070
K5 -0.00041 0.00136 0.00188
K6 0.00710 0.00689 0.00208
K7 0.00095 -0.00085 -0.00067
Ag1 0.00001 0.00045 -0.00018
Ag2 0.00093 0.00237 -0.00364
Ag3 0.00000 0.00135 -0.00033
Ag4 -0.00002 0.00013 0.00217
Ag5 -0.00095 0.00001 -0.00052
Ag6 0.00033 0.00460 -0.00638
Ag7 0.00097 0.00042 0.00210
Hg1 -0.00576 0.00260 -0.00154
Hg2 0.00068 0.00041 -0.00009
Hg3 0.00119 -0.00173 -0.00077
Hg4 0.00122 -0.00083 -0.00035
Hg5 -0.00325 0.00649 -0.00858
Hg6 0.00009 -0.00027 0.00075
Hg7 0.00018 0.00022 0.00008
Hg8 0.00024 0.00145 -0.00128
Tl1 -0.00969 0.00145 0.00191
Tl2 -0.00028 0.00073 -0.00026
Tl3 -0.00142 0.00181 0.00228
Tl4 0.00475 0.00589 0.00073
Tl5 -0.00014 0.00066 0.00081
Tl6 0.00045 -0.00329 -0.00227
Tl7 0.00009 -0.00365 -0.00079

Na1 moved by -0.00190 -0.01488 -0.00001
O1 -0.00211 0.00149 -0.00013
O2 -0.00080 -0.00038 -0.00118
O3 -0.00069 0.00135 0.00083
O4 0.00080 -0.00022 0.00137
O5 -0.01795 -0.01840 0.01434
O6 0.00112 0.00018 0.00144
O7 0.00019 -0.00077 -0.00202
O8 0.00074 -0.00024 -0.00031
O9 -0.00094 -0.00166 0.00008
O10 0.00011 0.00416 -0.00002
O11 0.00010 -0.00445 0.00169
O12 -0.00101 0.00015 0.00195
O13 0.00083 -0.00110 0.00031
O14 0.00027 0.00060 -0.00107
O15 -0.00264 -0.00522 0.00026
O16 -0.00070 -0.00052 0.00068
O17 -0.00127 -0.01120 -0.00613
O18 -0.00057 -0.00142 0.00164
Na1 0.01989 0.05924 -0.02338
Na2 0.00151 0.00276 -0.00073
Na3 0.00022 0.00078 -0.00024
Na4 -0.00025 -0.00048 -0.00118
Na5 -0.00115 -0.00149 -0.00317
Na6 -0.00085 -0.00034 0.00045
Na7 0.00053 -0.00058 0.00006
K1 0.00001 -0.00063 0.00069
K2 -0.00017 -0.00159 0.00032
K3 -0.00043 0.00141 0.00076
K4 -0.00026 0.00075 0.00061
K5 -0.00069 0.00137 -0.00045
K6 -0.00670 -0.00663 -0.00080
K7 -0.00054 0.00146 -0.00211
Ag1 -0.00039 -0.00187 -0.00070
Ag2 0.00031 0.00080 -0.00327
Ag3 0.00041 0.00125 0.00021
Ag4 -0.00003 -0.00036 0.00226
Ag5 -0.00109 -0.00014 -0.00011
Ag6 0.00418 -0.00344 0.00427
Ag7 0.00169 -0.00016 0.00281
Hg1 0.00612 -0.00250 -0.00040
Hg2 0.00100 0.00109 -0.00092
Hg3 0.00130 -0.00308 -0.00112
Hg4 0.00103 -0.00082 0.00035
Hg5 0.00359 -0.01086 0.00905
Hg6 0.00012 -0.00037 0.00036
Hg7 0.00011 -0.00020 -0.00022
Hg8 -0.00131 0.00153 0.00118
Tl1 0.00353 -0.00003 0.00086
Tl2 0.00028 0.00116 -0.00014
Tl3 -0.00109 0.00089 0.00172
Tl4 -0.00458 -0.00297 0.00093
Tl5 0.00058 -0.00047 -0.00096
Tl6 -0.00241 0.00332 0.00118
Tl7 0.00011 -0.00116 -0.00181

Na1 moved by 0.00201 0.00466 0.01412
O1 0.00233 -0.00043 0.00024
O2 -0.00072 0.00099 -0.00108
O3 -0.00074 -0.00212 0.00039
O4 0.00030 -0.00023 -0.00079
O5 -0.00718 -0.00535 0.00760
O6 -0.00007 0.00086 -0.00115
O7 -0.00058 -0.00167 0.00079
O8 0.00086 -0.00018 -0.00146
O9 0.00215 -0.00259 -0.00133
O10 -0.00088 0.00249 0.00259
O11 0.00432 0.00051 0.01984
O12 -0.00120 -0.00075 0.00039
O13 0.00187 -0.00025 0.00003
O14 0.00023 0.00047 -0.00105
O15 0.00231 0.00035 0.00424
O16 0.00006 -0.00136 0.00054
O17 0.00055 0.00639 0.00878
O18 -0.00065 -0.00056 -0.00065
Na1 0.00605 0.00143 -0.05698
Na2 -0.00479 0.00062 0.00928
Na3 0.00010 0.00107 0.00019
Na4 0.00037 0.00153 0.00160
Na5 -0.00099 0.00078 -0.00311
Na6 -0.00078 0.00020 0.00053
Na7 0.00057 -0.00058 0.00012
K1 0.00009 -0.00015 -0.00038
K2 -0.00009 -0.00014 0.00012
K3 -0.00044 0.00134 0.00142
K4 0.00038 -0.00081 0.00044
K5 -0.00031 0.00247 0.00297
K6 0.00373 0.00408 -0.00088
K7 0.00322 0.00030 -0.00020
Ag1 -0.00015 -0.00079 -0.00032
Ag2 0.00066 0.00195 -0.00364
Ag3 0.00035 0.00087 0.00017
Ag4 0.00012 -0.00026 0.00249
Ag5 -0.00100 -0.00016 -0.00002
Ag6 0.00309 -0.00299 0.00147
Ag7 0.00134 -0.00004 0.00264
Hg1 -0.00426 0.00184 -0.00213
Hg2 0.00061 0.00058 0.00014
Hg3 0.00133 -0.00217 -0.00091
Hg4 0.00106 -0.00088 0.00092
Hg5 0.00212 -0.01119 -0.00042
Hg6 0.00010 -0.00013 0.00039
Hg7 0.00014 0.00002 -0.00015
Hg8 -0.00081 0.00080 -0.00011
Tl1 -0.00558 0.00204 -0.00087
Tl2 -0.00034 0.00086 0.00058
Tl3 -0.00112 0.00236 0.00265
Tl4 0.00117 0.00211 -0.00124
Tl5 0.00012 0.00073 0.00049
Tl6 -0.00946 -0.00141 0.00468
Tl7 0.00047 -0.00286 0.00023

Na1 moved by -0.00201 -0.00466 -0.01412
O1 -0.00205 0.00112 -0.00028
O2 -0.00094 -0.00016 -0.00020
O3 -0.00062 0.00062 0.00058
O4 0.00107 -0.00037 0.00313
O5 0.00430 0.00273 -0.01019
O6 0.00150 0.00109 0.00128
O7 -0.00002 -0.00149 -0.00167
O8 0.00070 0.00026 0.00022
O9 -0.00164 0.00058 -0.00057
O10 0.00055 0.00094 -0.00057
O11 -0.00391 -0.00154 -0.01926
O12 -0.00131 -0.00016 0.00204
O13 0.00125 -0.00007 -0.00063
O14 0.00079 -0.00016 -0.00014
O15 -0.00144 -0.00175 -0.00350
O16 -0.00015 -0.00084 0.00070
O17 -0.00131 -0.00633 -0.00924
O18 -0.00070 -0.00102 0.00258
Na1 -0.00599 -0.00020 0.05511
Na2 0.00627 0.00005 -0.00820
Na3 0.00033 0.00055 -0.00001
Na4 -0.00026 -0.00106 -0.00121
Na5 -0.00109 -0.00088 -0.00291
Na6 -0.00083 -0.00017 0.00025
Na7 0.00049 -0.00038 -0.00013
K1 -0.00013 -0.00021 0.00054
K2 -0.00034 -0.00101 0.00050
K3 -0.00045 0.00116 0.00055
K4 -0.00021 0.00024 0.00087
K5 -0.00079 0.00028 -0.00151
K6 -0.00321 -0.00374 0.00225
K7 -0.00276 0.00032 -0.00256
Ag1 -0.00023 -0.00065 -0.00056
Ag2 0.00057 0.00121 -0.00327
Ag3 0.00006 0.00174 -0.00029
Ag4 -0.00016 0.00002 0.00195
Ag5 -0.00104 0.00002 -0.00060
Ag6 0.00145 0.00413 -0.00346
Ag7 0.00132 0.00029 0.00226
Hg1 0.00461 -0.00172 0.00022
Hg2 0.00107 0.00091 -0.00115
Hg3 0.00115 -0.00264 -0.00097
Hg4 0.00120 -0.00077 -0.00092
Hg5 -0.00186 0.00692 0.00064
Hg6 0.00011 -0.00051 0.00072
Hg7 0.00016 -0.00001 0.00001
Hg8 -0.00025 0.00221 0.00001
Tl1 -0.00045 -0.00061 0.00359
Tl2 0.00035 0.00104 -0.00099
Tl3 -0.00138 0.00036 0.00134
Tl4 -0.00110 0.00073 0.00291
Tl5 0.00032 -0.00054 -0.00063
Tl6 0.00735 0.00138 -0.00567
Tl7 -0.00028 -0.00194 -0.00286

Na2 moved by 0.01500 0.00000 0.00001
O1 0.00026 0.00076 0.00005
O2 0.01007 0.00152 -0.00440
O3 -0.00108 -0.00094 0.00038
O4 -0.00023 -0.00022 -0.00139
O5 0.00233 -0.00185 -0.00155
O6 -0.00189 0.00054 0.00029
O7 0.00017 -0.00230 -0.00126
O8 0.00148 -0.00004 -0.00091
O9 0.00012 -0.00120 -0.00089
O10 0.00054 0.00173 0.00046
O11 0.00012 -0.00028 -0.00044
O12 -0.00059 -0.00069 0.00117
O13 0.00109 -0.00052 -0.00076
O14 -0.00006 0.00012 -0.00045
O15 -0.00069 -0.00067 0.00044
O16 -0.00012 -0.00105 0.00051
O17 0.00661 0.00260 -0.00181
O18 0.01105 0.00553 0.01182
Na1 0.00071 -0.00089 -0.00581
Na2 -0.04411 -0.01068 -0.00591
Na3 0.00031 0.00082 0.00008
Na4 0.00336 0.00623 0.00143
Na5 -0.00146 0.00011 -0.00320
Na6 -0.00065 0.00029 0.00019
Na7 0.00101 -0.00036 -0.00039
K1 0.00009 -0.00024 0.00028
K2 -0.00004 -0.00074 0.00047
K3 0.00079 0.00091 -0.00020
K4 0.00584 0.00023 0.00309
K5 -0.00062 0.00141 0.00086
K6 0.00112 0.00064 0.00014
K7 0.00016 0.00030 -0.00104
Ag1 -0.00039 -0.00067 -0.00048
Ag2 0.00054 0.00159 -0.00342
Ag3 0.00030 0.00051 0.00025
Ag4 -0.00005 -0.00010 0.00219
Ag5 -0.00124 0.00005 -0.00025
Ag6 0.00395 -0.00353 -0.00210
Ag7 0.00148 0.00014 0.00262
Hg1 -0.00137 -0.00453 0.00369
Hg2 -0.00009 0.00092 -0.00007
Hg3 0.00130 -0.00247 -0.00110
Hg4 0.00116 -0.00076 0.00003
Hg5 -0.00006 -0.00171 0.00014
Hg6 0.00006 -0.00015 0.00043
Hg7 0.00016 -0.00017 0.00007
Hg8 0.00072 0.01031 0.00122
Tl1 -0.00236 0.00082 0.00130
Tl2 -0.00634 -0.00011 -0.00117
Tl3 -0.00104 0.00119 0.00256
Tl4 -0.00009 0.00142 0.00133
Tl5 0.00097 0.00004 -0.00035
Tl6 -0.00094 0.00004 -0.00059
Tl7 0.00771 -0.00388 0.00260

Na2 moved by -0.01500 0.00000 -0.00001
O1 0.00004 -0.00007 -0.00010
O2 -0.01113 -0.00026 0.00258
O3 -0.00030 -0.00055 0.00059
O4 0.00160 -0.00037 0.00374
O5 -0.00523 -0.00097 -0.00130
O6 0.00329 0.00141 -0.00015
O7 -0.00077 -0.00085 0.00037
O8 0.00009 0.00011 -0.00033
O9 0.00036 -0.00079 -0.00101
O10 -0.00086 0.00169 0.00157
O11 0.00003 -0.00026 -0.00072
O12 -0.00192 -0.00023 0.00126
O13 0.00205 0.00019 0.00015
O14 0.00108 0.00020 -0.00073
O15 0.00137 -0.00075 0.00026
O16 0.00003 -0.00115 0.00073
O17 -0.00761 -0.00195 0.00181
O18 -0.01268 -0.00735 -0.01062
Na1 0.00024 0.00088 0.00541
Na2 0.04530 0.01140 0.00834
Na3 0.00012 0.00080 0.00011
Na4 -0.00324 -0.00583 -0.00105
Na5 -0.00062 -0.00020 -0.00281
Na6 -0.00096 -0.00027 0.00059
Na7 0.00006 -0.00060 0.00037
K1 -0.00013 -0.00011 -0.00011
K2 -0.00040 -0.00040 0.00015
K3 -0.00167 0.00158 0.00215
K4 -0.00556 -0.00079 -0.00173
K5 -0.00048 0.00133 0.00056
K6 -0.00059 -0.00031 0.00119
K7 0.00026 0.00033 -0.00172
Ag1 0.00001 -0.00077 -0.00039
Ag2 0.00070 0.00158 -0.00348
Ag3 0.00011 0.00211 -0.00037
Ag4 0.00000 -0.00014 0.00225
Ag5 -0.00079 -0.00019 -0.00037
Ag6 0.00058 0.00471 0.00013
Ag7 0.00118 0.00012 0.00228
Hg1 0.00162 0.00466 -0.00559
Hg2 0.00176 0.00060 -0.00092
Hg3 0.00119 -0.00234 -0.00078
Hg4 0.00110 -0.00089 -0.00002
Hg5 0.00032 -0.00256 0.00010
Hg6 0.00015 -0.00048 0.00068
Hg7 0.00014 0.00018 -0.00022
Hg8 -0.00179 -0.00724 -0.00135
Tl1 -0.00371 0.00066 0.00146
Tl2 0.00632 0.00197 0.00090
Tl3 -0.00147 0.00152 0.00143
Tl4 0.00015 0.00144 0.00036
Tl5 -0.00053 0.00014 0.00021
Tl6 -0.00106 -0.00002 -0.00042
Tl7 -0.00767 -0.00088 -0.00535

Na2 moved by 0.00190 0.01488 0.00001
O1 0.00339 -0.00081 -0.00012
O2 0.00443 0.00598 -0.00210
O3 -0.00057 -0.00230 0.00056
O4 0.00034 -0.00007 0.00140
O5 -0.00090 0.01927 0.01615
O6 -0.00007 0.00230 -0.00059
O7 -0.00024 -0.00347 -0.00105
O8 0.00108 0.00136 -0.00132
O9 0.00015 -0.00070 -0.00131
O10 -0.00092 -0.00007 0.00267
O11 -0.00007 0.00037 -0.00021
O12 -0.00174 -0.00312 -0.00039
O13 0.00115 -0.00016 -0.00094
O14 0.00041 -0.00068 0.00011
O15 0.00010 0.00021 0.00036
O16 0.00031 -0.00146 0.00073
O17 0.00575 0.01087 -0.00456
O18 0.00479 0.00630 0.00593
Na1 -0.00009 -0.00246 0.00021
Na2 -0.01587 -0.06781 -0.00501
Na3 0.00020 0.00072 0.00027
Na4 0.00694 0.00612 0.00201
Na5 -0.00072 0.00160 -0.00336
Na6 -0.00078 0.00106 0.00029
Na7 0.00079 -0.00033 -0.00055
K1 -0.00025 0.00012 -0.00055
K2 -0.00021 0.00028 0.00030
K3 -0.00072 0.00073 0.00129
K4 0.00141 -0.00193 0.00121
K5 -0.00042 0.00120 0.00099
K6 0.00093 0.00028 0.00005
K7 0.00021 -0.00009 -0.00105
Ag1 -0.00004 -0.00015 -0.00044
Ag2 0.00063 0.00213 -0.00360
Ag3 0.00011 0.00128 -0.00012
Ag4 0.00004 0.00013 0.00214
Ag5 -0.00113 0.00028 -0.00069
Ag6 -0.00366 0.00638 -0.00073
Ag7 0.00131 0.00041 0.00219
Hg1 -0.00908 0.00822 -0.00997
Hg2 -0.00034 0.00220 0.00277
Hg3 0.00161 -0.00119 -0.00074
Hg4 0.00119 -0.00088 0.00001
Hg5 0.00007 -0.00226 -0.00135
Hg6 0.00004 -0.00007 0.00074
Hg7 0.00019 -0.00003 0.00002
Hg8 0.00663 0.01406 -0.00150
Tl1 -0.00287 0.00009 0.00174
Tl2 -0.00278 -0.00345 -0.00526
Tl3 -0.00134 0.00134 0.00194
Tl4 0.00083 0.00328 0.00277
Tl5 -0.00049 0.00054 0.00066
Tl6 -0.00073 -0.00034 -0.00052
Tl7 0.00105 -0.00531 -0.00140

Na2 moved by -0.00190 -0.01488 -0.00001
O1 -0.00311 0.00150 0.00007
O2 -0.00581 -0.00498 0.00062
O3 -0.00080 0.00081 0.00040
O4 0.00103 -0.00052 0.00091
O5 -0.00200 -0.02069 -0.01752
O6 0.00149 -0.00037 0.00071
O7 -0.00036 0.00031 0.00016
O8 0.00048 -0.00130 0.00008
O9 0.00033 -0.00130 -0.00059
O10 0.00060 0.00349 -0.00064
O11 0.00022 -0.00091 -0.00096
O12 -0.00076 0.00225 0.00286
O13 0.00199 -0.00017 0.00033
O14 0.00060 0.00100 -0.00128
O15 0.00058 -0.00162 0.00037
O16 -0.00040 -0.00073 0.00051
O17 -0.00711 -0.01076 0.00519
O18 -0.00626 -0.00781 -0.00418
Na1 0.00101 0.00243 -0.00068
Na2 0.01733 0.06759 0.00430
Na3 0.00024 0.00090 -0.00008
Na4 -0.00697 -0.00571 -0.00163
Na5 -0.00136 -0.00170 -0.00264
Na6 -0.00083 -0.00103 0.00048
Na7 0.00028 -0.00064 0.00053
K1 0.00022 -0.00048 0.00071
K2 -0.00022 -0.00143 0.00032
K3 -0.00018 0.00177 0.00069
K4 -0.00125 0.00135 0.00009
K5 -0.00068 0.00154 0.00043
K6 -0.00041 0.00006 0.00127
K7 0.00022 0.00071 -0.00172
Ag1 -0.00034 -0.00129 -0.00044
Ag2 0.00060 0.00103 -0.00330
Ag3 0.00030 0.00131 0.00001
Ag4 -0.00008 -0.00037 0.00230
Ag5 -0.00091 -0.00041 0.00006
Ag6 0.00805 -0.00515 -0.00122
Ag7 0.00134 -0.00016 0.00271
Hg1 0.00955 -0.00820 0.00827
Hg2 0.00204 -0.00070 -0.00385
Hg3 0.00088 -0.00363 -0.00114
Hg4 0.00107 -0.00077 0.00000
Hg5 0.00020 -0.00201 0.00159
Hg6 0.00017 -0.00056 0.00037
Hg7 0.00010 0.00003 -0.00016
Hg8 -0.00746 -0.01077 0.00132
Tl1 -0.00321 0.00137 0.00102
Tl2 0.00276 0.00528 0.00497
Tl3 -0.00116 0.00136 0.00206
Tl4 -0.00079 -0.00042 -0.00106
Tl5 0.00093 -0.00034 -0.00081
Tl6 -0.00127 0.00036 -0.00050
Tl7 -0.00079 0.00048 -0.00121

Na2 moved by 0.00201 0.00466 0.01412
O1 -0.00196 0.00115 0.00014
O2 -0.00279 0.00240 0.00631
O3 -0.00064 -0.00056 0.00100
O4 0.00028 0.00020 0.00021
O5 -0.00086 0.01729 0.02123
O6 -0.00038 0.00035 0.00124
O7 -0.00084 -0.00225 0.00046
O8 0.00126 -0.00047 -0.00186
O9 0.00022 -0.00124 -0.00151
O10 0.00036 0.00230 -0.00049
O11 0.00045 -0.00017 -0.00174
O12 -0.00160 -0.00215 0.00218
O13 0.00092 -0.00065 -0.00098
O14 0.00054 0.00013 -0.00034
O15 0.00087 -0.00097 -0.00074
O16 0.00052 -0.00106 -0.00004
O17 -0.00230 -0.00071 0.00732
O18 0.01194 0.00859 0.02032
Na1 -0.00518 0.00114 0.00833
Na2 -0.01462 -0.02608 -0.08324
Na3 0.00005 0.00081 0.00073
Na4 0.00346 0.00366 -0.00120
Na5 -0.00139 -0.00044 -0.00352
Na6 -0.00091 0.00026 0.00007
Na7 0.00040 -0.00067 0.00007
K1 0.00011 -0.00035 0.00062
K2 -0.00010 -0.00086 0.00049
K3 -0.00136 0.00140 0.00147
K4 0.00333 -0.00037 0.00025
K5 -0.00013 0.00162 0.00147
K6 -0.00006 -0.00022 0.00065
K7 0.00051 0.00050 -0.00007
Ag1 -0.00046 -0.00067 -0.00020
Ag2 0.00066 0.00187 -0.00327
Ag3 0.00010 0.00099 -0.00007
Ag4 0.00003 -0.00013 0.00213
Ag5 -0.00074 -0.00047 -0.00056
Ag6 -0.00179 0.00380 -0.00265
Ag7 0.00118 -0.00020 0.00335
Hg1 0.00532 -0.00680 0.00287
Hg2 -0.00024 0.00479 0.00118
Hg3 0.00162 -0.00217 -0.00119
Hg4 0.00106 -0.00085 0.00020
Hg5 0.00001 -0.00252 0.00113
Hg6 0.00015 -0.00004 0.00046
Hg7 0.00011 0.00010 -0.00013
Hg8 0.00296 0.00368 -0.00496
Tl1 -0.00279 0.00102 0.00159
Tl2 -0.00255 -0.00575 0.01860
Tl3 -0.00131 0.00136 0.00249
Tl4 0.00124 0.00394 0.00261
Tl5 0.00063 0.00018 -0.00102
Tl6 -0.00135 0.00005 0.00038
Tl7 0.00613 -0.00476 -0.00167

Na2 moved by -0.00201 -0.00466 -0.01412
O1 0.00225 -0.00047 -0.00018
O2 0.00119 -0.00149 -0.00761
O3 -0.00073 -0.00094 -0.00003
O4 0.00108 -0.00078 0.00210
O5 -0.00206 -0.01809 -0.02251
O6 0.00178 0.00159 -0.00112
O7 0.00023 -0.00091 -0.00135
O8 0.00031 0.00054 0.00063
O9 0.00026 -0.00076 -0.00039
O10 -0.00068 0.00113 0.00252
O11 -0.00030 -0.00036 0.00056
O12 -0.00089 0.00124 0.00025
O13 0.00221 0.00031 0.00037
O14 0.00047 0.00020 -0.00085
O15 -0.00018 -0.00045 0.00146
O16 -0.00062 -0.00113 0.00128
O17 0.00123 0.00137 -0.00736
O18 -0.01468 -0.01072 -0.02017
Na1 0.00594 -0.00114 -0.00860
Na2 0.01750 0.02550 0.08515
Na3 0.00039 0.00081 -0.00055
Na4 -0.00336 -0.00317 0.00163
Na5 -0.00069 0.00035 -0.00249
Na6 -0.00070 -0.00024 0.00071
Na7 0.00067 -0.00030 -0.00008
K1 -0.00015 -0.00001 -0.00046
K2 -0.00033 -0.00029 0.00013
K3 0.00048 0.00110 0.00050
K4 -0.00313 -0.00021 0.00104
K5 -0.00098 0.00111 -0.00005
K6 0.00059 0.00056 0.00067
K7 -0.00008 0.00012 -0.00268
Ag1 0.00009 -0.00077 -0.00068
Ag2 0.00057 0.00130 -0.00363
Ag3 0.00031 0.00161 -0.00005
Ag4 -0.00007 -0.00010 0.00231
Ag5 -0.00130 0.00034 -0.00006
Ag6 0.00632 -0.00271 0.00064
Ag7 0.00148 0.00046 0.00154
Hg1 -0.00495 0.00687 -0.00480
Hg2 0.00192 -0.00336 -0.00221
Hg3 0.00087 -0.00264 -0.00069
Hg4 0.00120 -0.00079 -0.00020
Hg5 0.00026 -0.00176 -0.00089
Hg6 0.00006 -0.00059 0.00065
Hg7 0.00018 -0.00009 -0.00002
Hg8 -0.00402 -0.00072 0.00481
Tl1 -0.00328 0.00045 0.00116
Tl2 0.00256 0.00781 -0.01943
Tl3 -0.00118 0.00135 0.00151
Tl4 -0.00121 -0.00105 -0.00092
Tl5 -0.00019 0.00001 0.00087
Tl6 -0.00065 -0.00003 -0.00139
Tl7 -0.00593 -0.00007 -0.00094

Na3 moved by 0.01500 0.00000 0.00001
O1 0.00039 0.00028 0.00009
O2 0.00014 0.00036 -0.00042
O3 -0.00103 -0.00088 0.00072
O4 -0.00111 -0.00104 -0.00048
O5 -0.00209 -0.00241 -0.00225
O6 0.00044 0.00110 -0.00022
O7 0.00022 -0.00144 -0.00145
O8 0.00985 0.00860 -0.00955
O9 0.02144 -0.00766 0.00054
O10 -0.00017 0.00198 0.00130
O11 -0.00136 0.00002 -0.00047
O12 -0.00215 -0.00141 0.00216
O13 0.00671 0.00228 0.00474
O14 0.00083 0.00010 -0.00088
O15 0.00074 0.00021 0.00114
O16 0.00516 0.00586 0.00176
O17 -0.00061 0.00039 0.00009
O18 -0.00221 -0.00076 0.00157
Na1 0.00094 -0.00007 -0.00037
Na2 0.00077 0.00030 0.00042
Na3 -0.06514 -0.01507 0.01256
Na4 0.00031 0.00021 0.00009
Na5 -0.00095 -0.00021 -0.00306
Na6 -0.00103 0.00010 0.00038
Na7 0.00033 0.00050 0.00088
K1 -0.00021 0.00018 0.00000
K2 -0.00196 -0.00080 0.00032
K3 -0.00011 0.00008 0.00554
K4 -0.00025 -0.00031 0.00061
K5 0.00157 0.00136 0.00053
K6 0.00035 0.00002 0.00050
K7 0.00161 0.00689 0.00001
Ag1 0.00029 -0.00105 -0.00097
Ag2 0.00112 0.00167 -0.00331
Ag3 0.00020 0.00140 0.00002
Ag4 -0.00001 0.00004 0.00261
Ag5 -0.00057 -0.00062 -0.00055
Ag6 0.00282 0.00034 -0.00101
Ag7 0.00086 -0.00178 0.00228
Hg1 -0.00002 0.00010 -0.00101
Hg2 0.00226 0.00194 -0.00172
Hg3 0.00149 -0.00237 -0.00107
Hg4 0.00117 -0.00075 0.00014
Hg5 0.00019 -0.00244 0.00000
Hg6 -0.00001 -0.00008 0.00056
Hg7 0.00013 0.00022 -0.00028
Hg8 -0.00038 0.00167 0.00015
Tl1 -0.00072 -0.00145 -0.01078
Tl2 0.00263 -0.00183 -0.00649
Tl3 0.01402 0.01193 0.00210
Tl4 0.00150 0.00279 0.00424
Tl5 0.00021 -0.00007 -0.00001
Tl6 0.00054 -0.00563 -0.00099
Tl7 0.00088 -0.00280 -0.00058

Na3 moved by -0.01500 0.00000 -0.00001
O1 -0.00012 0.00040 -0.00014
O2 -0.00181 0.00049 -0.00086
O3 -0.00033 -0.00062 0.00026
O4 0.00247 0.00044 0.00278
O5 -0.00083 -0.00026 -0.00044
O6 0.00096 0.00084 0.00034
O7 -0.00084 -0.00173 0.00058
O8 -0.00846 -0.00888 0.00882
O9 -0.01893 0.00484 -0.00256
O10 -0.00016 0.00144 0.00072
O11 0.00152 -0.00057 -0.00070
O12 -0.00036 0.00048 0.00029
O13 -0.00347 -0.00261 -0.00533
O14 0.00018 0.00022 -0.00031
O15 -0.00006 -0.00163 -0.00042
O16 -0.00529 -0.00793 -0.00050
O17 -0.00040 0.00040 -0.00021
O18 0.00085 -0.00081 0.00036
Na1 -0.00005 0.00006 -0.00003
Na2 0.00058 0.00037 0.00079
Na3 0.06331 0.01761 -0.01278
Na4 -0.00019 0.00028 0.00031
Na5 -0.00113 0.00011 -0.00296
Na6 -0.00059 -0.00008 0.00040
Na7 0.00073 -0.00146 -0.00090
K1 0.00017 -0.00054 0.00016
K2 0.00153 -0.00039 0.00035
K3 -0.00082 0.00240 -0.00356
K4 0.00043 -0.00026 0.00069
K5 -0.00269 0.00136 0.00090
K6 0.00017 0.00032 0.00082
K7 -0.00114 -0.00631 -0.00278
Ag1 -0.00066 -0.00037 0.00010
Ag2 0.00012 0.00150 -0.00359
Ag3 0.00020 0.00120 -0.00014
Ag4 -0.00004 -0.00027 0.00183
Ag5 -0.00147 0.00049 -0.00007
Ag6 0.00171 0.00076 -0.00098
Ag7 0.00183 0.00204 0.00262
Hg1 0.00039 0.00003 -0.00090
Hg2 -0.00058 -0.00043 0.00070
Hg3 0.00100 -0.00243 -0.00082
Hg4 0.00109 -0.00090 -0.00014
Hg5 0.00007 -0.00182 0.00026
Hg6 0.00022 -0.00055 0.00055
Hg7 0.00016 -0.00021 0.00014
Hg8 -0.00067 0.00134 -0.00026
Tl1 -0.00538 0.00287 0.01342
Tl2 -0.00262 0.00375 0.00616
Tl3 -0.01620 -0.00899 0.00190
Tl4 -0.00141 0.00006 -0.00260
Tl5 0.00023 0.00026 -0.00014
Tl6 -0.00252 0.00566 -0.00002
Tl7 -0.00068 -0.00202 -0.00202

Na3 moved by 0.00190 0.01488 0.00001
O1 0.00010 -0.00015 0.00026
O2 -0.00083 0.00079 -0.00099
O3 -0.00061 -0.00077 0.00065
O4 -0.00040 0.00049 -0.00020
O5 -0.00142 -0.00090 -0.00115
O6 0.00083 0.00098 0.00012
O7 -0.00008 -0.00116 -0.00063
O8 0.00767 0.01120 -0.00962
O9 -0.00303 0.00546 -0.00142
O10 0.00071 0.00088 0.00126
O11 0.00027 -0.00125 -0.00073
O12 -0.00172 -0.00152 0.00187
O13 0.00346 0.00832 0.00711
O14 0.00049 -0.00020 -0.00078
O15 0.00080 -0.00018 -0.00028
O16 0.00846 0.02992 0.00273
O17 -0.00039 0.00031 -0.00001
O18 -0.00105 0.00097 0.00107
Na1 0.00044 0.00002 0.00004
Na2 0.00070 0.00025 0.00060
Na3 -0.02436 -0.07322 -0.00169
Na4 0.00015 0.00020 0.00011
Na5 -0.00114 -0.00002 -0.00327
Na6 -0.00088 0.00013 0.00033
Na7 0.00113 0.00072 0.00157
K1 0.00027 0.00112 -0.00020
K2 -0.00068 0.00236 -0.00524
K3 -0.00168 -0.00050 -0.00064
K4 0.00006 -0.00014 0.00111
K5 0.00009 0.00084 0.00048
K6 0.00025 0.00043 0.00070
K7 0.00745 0.00959 0.00096
Ag1 0.00001 -0.00102 -0.00085
Ag2 0.00057 0.00151 -0.00372
Ag3 0.00029 0.00133 0.00000
Ag4 0.00007 0.00003 0.00203
Ag5 -0.00109 0.00004 -0.00004
Ag6 0.00227 0.00067 -0.00098
Ag7 -0.00305 0.00566 0.00372
Hg1 0.00005 0.00018 -0.00108
Hg2 0.00210 0.00257 -0.00237
Hg3 0.00139 -0.00227 -0.00099
Hg4 0.00118 -0.00072 -0.00007
Hg5 -0.00007 -0.00056 0.00042
Hg6 0.00006 -0.00036 0.00091
Hg7 0.00003 0.00014 0.00011
Hg8 -0.00041 0.00166 0.00026
Tl1 -0.00612 -0.00225 0.00490
Tl2 -0.00138 -0.00395 0.00137
Tl3 0.01167 0.00144 0.00211
Tl4 0.00144 0.00040 0.00125
Tl5 0.00023 0.00012 -0.00019
Tl6 -0.00453 0.00312 -0.00019
Tl7 0.00027 -0.00275 -0.00065

Na3 moved by -0.00190 -0.01488 -0.00001
O1 0.00017 0.00083 -0.00031
O2 -0.00084 0.00005 -0.00029
O3 -0.00076 -0.00073 0.00032
O4 0.00177 -0.00107 0.00251
O5 -0.00150 -0.00179 -0.00155
O6 0.00058 0.00096 0.00000
O7 -0.00052 -0.00200 -0.00026
O8 -0.00651 -0.01139 0.00901
O9 0.00353 -0.00738 -0.00049
O10 -0.00102 0.00253 0.00076
O11 -0.00012 0.00072 -0.00044
O12 -0.00079 0.00059 0.00058
O13 -0.00038 -0.00863 -0.00800
O14 0.00052 0.00052 -0.00041
O15 -0.00013 -0.00125 0.00102
O16 -0.00757 -0.02936 -0.00121
O17 -0.00061 0.00048 -0.00011
O18 -0.00030 -0.00253 0.00084
Na1 0.00045 -0.00003 -0.00046
Na2 0.00065 0.00043 0.00060
Na3 0.02433 0.07219 0.00128
Na4 -0.00003 0.00029 0.00029
Na5 -0.00094 -0.00008 -0.00275
Na6 -0.00074 -0.00010 0.00044
Na7 -0.00006 -0.00167 -0.00158
K1 -0.00030 -0.00146 0.00036
K2 0.00024 -0.00350 0.00580
K3 0.00077 0.00301 0.00258
K4 0.00012 -0.00043 0.00019
K5 -0.00119 0.00190 0.00094
K6 0.00027 -0.00009 0.00062
K7 -0.00717 -0.00911 -0.00377
Ag1 -0.00039 -0.00042 -0.00004
Ag2 0.00066 0.00165 -0.00319
Ag3 0.00012 0.00127 -0.00011
Ag4 -0.00012 -0.00027 0.00241
Ag5 -0.00094 -0.00018 -0.00058
Ag6 0.00225 0.00043 -0.00101
Ag7 0.00564 -0.00528 0.00122
Hg1 0.00032 -0.00005 -0.00083
Hg2 -0.00043 -0.00104 0.00136
Hg3 0.00110 -0.00254 -0.00090
Hg4 0.00108 -0.00093 0.00007
Hg5 0.00033 -0.00372 -0.00017
Hg6 0.00015 -0.00027 0.00020
Hg7 0.00026 -0.00012 -0.00026
Hg8 -0.00064 0.00135 -0.00036
Tl1 -0.00001 0.00378 -0.00207
Tl2 0.00141 0.00579 -0.00181
Tl3 -0.01406 0.00125 0.00190
Tl4 -0.00133 0.00248 0.00046
Tl5 0.00021 0.00007 0.00004
Tl6 0.00259 -0.00312 -0.00083
Tl7 -0.00007 -0.00206 -0.00196

Na3 moved by 0.00201 0.00466 0.01412
O1 0.00027 0.00032 -0.00027
O2 -0.00070 -0.00108 -0.00249
O3 -0.00077 -0.00020 -0.00007
O4 -0.00143 -0.00130 0.00104
O5 -0.00175 -0.00233 -0.00296
O6 0.00054 0.00120 -0.00099
O7 -0.00046 -0.00129 -0.00229
O8 -0.00415 -0.00709 0.01158
O9 0.00072 0.00047 0.00362
O10 -0.00018 0.00201 0.00189
O11 -0.00022 -0.00058 -0.00024
O12 -0.00075 0.00043 -0.00011
O13 0.00609 0.01009 0.02453
O14 0.00043 0.00009 -0.00094
O15 0.00119 -0.00202 0.00145
O16 0.00390 0.01128 0.00610
O17 -0.00057 0.00024 -0.00029
O18 0.00050 -0.00001 -0.00028
Na1 0.00048 0.00031 -0.00015
Na2 0.00067 0.00048 0.00118
Na3 -0.00104 -0.02593 -0.06972
Na4 -0.00007 0.00016 0.00048
Na5 -0.00099 -0.00034 -0.00271
Na6 -0.00074 -0.00019 0.00071
Na7 0.00149 0.00191 0.00150
K1 -0.00008 0.00005 -0.00033
K2 -0.00030 -0.00503 0.00287
K3 0.00345 -0.00125 0.00741
K4 0.00001 0.00023 0.00157
K5 -0.00044 0.00111 0.00004
K6 0.00023 0.00031 0.00073
K7 0.00411 0.00611 -0.00291
Ag1 -0.00011 -0.00126 -0.00113
Ag2 0.00080 0.00062 -0.00360
Ag3 0.00039 0.00137 0.00003
Ag4 -0.00007 -0.00005 0.00232
Ag5 -0.00137 0.00061 0.00005
Ag6 0.00239 0.00061 -0.00047
Ag7 -0.00037 0.00262 0.00180
Hg1 0.00035 0.00006 -0.00090
Hg2 0.00027 -0.00035 0.00148
Hg3 0.00119 -0.00252 -0.00055
Hg4 0.00126 -0.00083 -0.00008
Hg5 0.00020 -0.00167 -0.00001
Hg6 0.00004 -0.00053 0.00073
Hg7 0.00022 -0.00009 -0.00002
Hg8 -0.00076 0.00268 0.00138
Tl1 -0.01556 0.00410 0.01086
Tl2 -0.00679 0.00309 0.00737
Tl3 0.00502 0.00288 -0.00169
Tl4 0.00552 0.00151 0.00486
Tl5 0.00023 -0.00020 0.00034
Tl6 -0.00217 0.00115 -0.00233
Tl7 -0.00006 -0.00197 -0.00030

Na3 moved by -0.00201 -0.00466 -0.01412
O1 0.00000 0.00036 0.00022
O2 -0.00095 0.00190 0.00119
O3 -0.00060 -0.00130 0.00105
O4 0.00276 0.00070 0.00128
O5 -0.00118 -0.00034 0.00025
O6 0.00087 0.00074 0.00110
O7 -0.00015 -0.00187 0.00141
O8 0.00540 0.00682 -0.01252
O9 -0.00038 -0.00243 -0.00554
O10 -0.00014 0.00140 0.00013
O11 0.00038 0.00003 -0.00093
O12 -0.00175 -0.00135 0.00257
O13 -0.00352 -0.01141 -0.02779
O14 0.00058 0.00023 -0.00025
O15 -0.00052 0.00061 -0.00074
O16 -0.00387 -0.01309 -0.00497
O17 -0.00043 0.00055 0.00017
O18 -0.00186 -0.00154 0.00220
Na1 0.00042 -0.00033 -0.00026
Na2 0.00068 0.00020 0.00003
Na3 0.00237 0.02850 0.07242
Na4 0.00018 0.00033 -0.00008
Na5 -0.00109 0.00024 -0.00331
Na6 -0.00088 0.00022 0.00006
Na7 -0.00040 -0.00282 -0.00150
K1 0.00004 -0.00041 0.00049
K2 -0.00013 0.00392 -0.00223
K3 -0.00428 0.00368 -0.00536
K4 0.00017 -0.00080 -0.00027
K5 -0.00066 0.00162 0.00137
K6 0.00030 0.00003 0.00059
K7 -0.00369 -0.00551 0.00020
Ag1 -0.00027 -0.00017 0.00025
Ag2 0.00044 0.00255 -0.00330
Ag3 0.00002 0.00123 -0.00015
Ag4 0.00003 -0.00018 0.00212
Ag5 -0.00067 -0.00073 -0.00067
Ag6 0.00215 0.00049 -0.00153
Ag7 0.00304 -0.00236 0.00308
Hg1 0.00002 0.00007 -0.00100
Hg2 0.00140 0.00185 -0.00251
Hg3 0.00131 -0.00229 -0.00134
Hg4 0.00100 -0.00082 0.00008
Hg5 0.00006 -0.00260 0.00027
Hg6 0.00017 -0.00011 0.00038
Hg7 0.00008 0.00010 -0.00012
Hg8 -0.00029 0.00034 -0.00148
Tl1 0.00970 -0.00269 -0.00828
Tl2 0.00663 -0.00119 -0.00765
Tl3 -0.00758 -0.00020 0.00561
Tl4 -0.00548 0.00135 -0.00322
Tl5 0.00021 0.00039 -0.00048
Tl6 0.00016 -0.00110 0.00134
Tl7 0.00027 -0.00284 -0.00230

Na4 moved by 0.01500 0.00000 0.00001
O1 -0.00293 0.00128 0.00109
O2 -0.00143 -0.00005 -0.00061
O3 0.00183 -0.00385 0.00097
O4 0.00082 0.00007 0.00052
O5 -0.00131 -0.00226 -0.00146
O6 0.02089 -0.00635 -0.00060
O7 -0.00021 -0.00103 -0.00043
O8 0.00033 -0.00181 0.00030
O9 0.00017 -0.00104 -0.00086
O10 0.00002 0.00239 0.00031
O11 0.00049 -0.00062 -0.00162
O12 0.01006 -0.00745 0.00122
O13 0.00129 -0.00014 -0.00015
O14 0.00029 0.00017 -0.00065
O15 0.00049 -0.00022 0.00090
O16 -0.00055 -0.00095 0.00074
O17 0.00390 0.00148 0.00053
O18 0.00604 0.00325 -0.00230
Na1 -0.00015 0.00038 0.00009
Na2 0.00398 0.00698 0.00159
Na3 0.00047 0.00087 -0.00009
Na4 -0.07168 0.01280 0.01162
Na5 -0.00100 -0.00501 0.00137
Na6 0.00002 -0.00035 0.00048
Na7 0.00072 -0.00056 0.00001
K1 0.00027 -0.00016 0.00005
K2 0.00012 -0.00076 0.00026
K3 0.00088 0.00112 0.00159
K4 0.00090 -0.00070 0.00039
K5 -0.00121 0.00129 0.00110
K6 0.00033 -0.00062 -0.00557
K7 0.00031 0.00032 -0.00166
Ag1 -0.00050 -0.00090 -0.00055
Ag2 0.00080 0.00219 -0.00399
Ag3 0.00019 0.00100 -0.00009
Ag4 0.00012 0.00001 0.00233
Ag5 -0.00117 0.00007 0.00002
Ag6 0.00205 0.00048 -0.00124
Ag7 0.00144 -0.00006 0.00234
Hg1 0.00601 -0.00089 0.00147
Hg2 0.01076 0.00043 -0.01385
Hg3 -0.00100 -0.00134 0.00005
Hg4 0.00116 -0.00041 0.00107
Hg5 0.00007 -0.00185 0.00118
Hg6 0.00015 -0.00076 -0.00013
Hg7 0.00010 -0.00009 0.00002
Hg8 -0.00063 0.00173 -0.00012
Tl1 -0.00281 0.00063 0.00135
Tl2 0.00066 0.00239 -0.00049
Tl3 -0.00098 0.00121 0.00214
Tl4 0.00017 0.00149 0.00111
Tl5 0.01327 0.00590 -0.00287
Tl6 -0.00118 0.00001 -0.00063
Tl7 -0.00279 -0.00975 0.00184

Na4 moved by -0.01500 0.00000 -0.00001
O1 0.00323 -0.00061 -0.00115
O2 -0.00023 0.00089 -0.00066
O3 -0.00327 0.00228 0.00005
O4 0.00055 -0.00067 0.00180
O5 -0.00160 -0.00043 -0.00124
O6 -0.02130 0.00930 0.00069
O7 -0.00040 -0.00214 -0.00045
O8 0.00124 0.00187 -0.00154
O9 0.00031 -0.00096 -0.00103
O10 -0.00035 0.00103 0.00171
O11 -0.00034 0.00008 0.00046
O12 -0.01193 0.00583 0.00096
O13 0.00184 -0.00019 -0.00046
O14 0.00072 0.00016 -0.00054
O15 0.00019 -0.00120 -0.00018
O16 0.00046 -0.00124 0.00049
O17 -0.00470 -0.00058 -0.00034
O18 -0.00740 -0.00471 0.00412
Na1 0.00104 -0.00040 -0.00050
Na2 -0.00262 -0.00620 -0.00036
Na3 -0.00003 0.00075 0.00028
Na4 0.07294 -0.01269 -0.01110
Na5 -0.00113 0.00490 -0.00738
Na6 -0.00164 0.00036 0.00029
Na7 0.00034 -0.00040 -0.00002
K1 -0.00031 -0.00020 0.00011
K2 -0.00055 -0.00039 0.00036
K3 -0.00178 0.00139 0.00037
K4 -0.00072 0.00014 0.00091
K5 0.00010 0.00144 0.00033
K6 0.00025 0.00096 0.00691
K7 0.00012 0.00030 -0.00110
Ag1 0.00012 -0.00053 -0.00032
Ag2 0.00043 0.00098 -0.00292
Ag3 0.00022 0.00160 -0.00003
Ag4 -0.00016 -0.00025 0.00211
Ag5 -0.00087 -0.00021 -0.00064
Ag6 0.00247 0.00063 -0.00076
Ag7 0.00122 0.00031 0.00257
Hg1 -0.00562 0.00103 -0.00333
Hg2 -0.00892 0.00099 0.01257
Hg3 0.00350 -0.00343 -0.00193
Hg4 0.00111 -0.00123 -0.00106
Hg5 0.00019 -0.00242 -0.00093
Hg6 0.00006 0.00012 0.00125
Hg7 0.00019 0.00010 -0.00016
Hg8 -0.00041 0.00128 0.00001
Tl1 -0.00326 0.00084 0.00140
Tl2 -0.00068 -0.00049 0.00009
Tl3 -0.00152 0.00149 0.00186
Tl4 -0.00009 0.00138 0.00058
Tl5 -0.01315 -0.00583 0.00279
Tl6 -0.00082 0.00001 -0.00038
Tl7 0.00302 0.00494 -0.00444

Na4 moved by 0.00190 0.01488 0.00001
O1 -0.00149 0.00122 0.00032
O2 -0.00135 -0.00063 -0.00070
O3 -0.00347 -0.00337 0.00142
O4 0.00143 -0.00083 0.00325
O5 -0.00156 -0.00249 -0.00177
O6 -0.00433 0.00760 0.00025
O7 -0.00003 -0.00238 -0.00050
O8 0.00014 0.00163 -0.00055
O9 0.00029 -0.00100 -0.00070
O10 -0.00005 0.00222 0.00070
O11 0.00035 -0.00031 -0.00154
O12 -0.00794 0.00950 0.00124
O13 0.00156 -0.00034 -0.00032
O14 0.00068 -0.00041 -0.00042
O15 0.00062 -0.00115 -0.00065
O16 -0.00021 -0.00113 0.00090
O17 0.00032 0.00581 0.00128
O18 0.00496 0.01111 -0.00629
Na1 0.00056 0.00075 0.00095
Na2 0.00714 0.00636 0.00179
Na3 0.00022 0.00077 0.00000
Na4 0.00317 -0.05656 0.00837
Na5 -0.00554 0.00368 -0.00883
Na6 -0.00091 0.00031 0.00044
Na7 0.00050 -0.00026 -0.00014
K1 0.00002 -0.00028 0.00019
K2 -0.00013 -0.00065 0.00020
K3 -0.00074 0.00089 0.00083
K4 -0.00009 0.00003 0.00096
K5 -0.00068 0.00104 -0.00013
K6 -0.00041 -0.00308 0.00135
K7 0.00027 0.00033 -0.00129
Ag1 -0.00034 -0.00085 -0.00063
Ag2 0.00078 0.00290 -0.00453
Ag3 0.00042 0.00211 -0.00023
Ag4 0.00013 0.00010 0.00218
Ag5 -0.00106 0.00036 -0.00006
Ag6 0.00234 0.00098 -0.00105
Ag7 0.00147 0.00041 0.00234
Hg1 0.00230 -0.00043 -0.00068
Hg2 0.00062 -0.00511 0.00154
Hg3 0.00162 0.00654 0.00112
Hg4 0.00191 -0.00008 0.00245
Hg5 0.00013 -0.00195 0.00084
Hg6 -0.00010 -0.00029 0.00089
Hg7 0.00017 0.00012 -0.00006
Hg8 -0.00065 0.00241 0.00031
Tl1 -0.00296 0.00087 0.00134
Tl2 0.00245 0.00262 -0.00267
Tl3 -0.00125 0.00135 0.00103
Tl4 0.00020 0.00177 0.00104
Tl5 0.00678 -0.00217 -0.00059
Tl6 -0.00127 -0.00031 -0.00008
Tl7 -0.00697 0.01023 -0.00502

Na4 moved by -0.00190 -0.01488 -0.00001
O1 0.00177 -0.00055 -0.00037
O2 -0.00032 0.00147 -0.00056
O3 0.00198 0.00154 -0.00024
O4 -0.00006 0.00024 -0.00091
O5 -0.00137 -0.00020 -0.00094
O6 0.00558 -0.00566 -0.00014
O7 -0.00058 -0.00078 -0.00038
O8 0.00142 -0.00155 -0.00069
O9 0.00019 -0.00099 -0.00120
O10 -0.00027 0.00120 0.00132
O11 -0.00020 -0.00023 0.00038
O12 0.00597 -0.01078 0.00102
O13 0.00158 0.00001 -0.00029
O14 0.00034 0.00073 -0.00076
O15 0.00006 -0.00026 0.00137
O16 0.00012 -0.00106 0.00033
O17 -0.00123 -0.00501 -0.00129
O18 -0.00580 -0.01174 0.00730
Na1 0.00033 -0.00076 -0.00134
Na2 -0.00565 -0.00560 -0.00056
Na3 0.00022 0.00084 0.00019
Na4 -0.00379 0.05668 -0.00716
Na5 0.00352 -0.00377 0.00288
Na6 -0.00071 -0.00029 0.00034
Na7 0.00056 -0.00070 0.00011
K1 -0.00006 -0.00007 -0.00004
K2 -0.00030 -0.00049 0.00043
K3 -0.00016 0.00160 0.00114
K4 0.00028 -0.00061 0.00035
K5 -0.00042 0.00169 0.00156
K6 0.00097 0.00339 -0.00011
K7 0.00016 0.00029 -0.00147
Ag1 -0.00004 -0.00058 -0.00024
Ag2 0.00045 0.00027 -0.00238
Ag3 -0.00002 0.00049 0.00012
Ag4 -0.00017 -0.00034 0.00225
Ag5 -0.00098 -0.00049 -0.00057
Ag6 0.00219 0.00011 -0.00094
Ag7 0.00119 -0.00016 0.00258
Hg1 -0.00196 0.00058 -0.00122
Hg2 0.00096 0.00660 -0.00245
Hg3 0.00084 -0.01159 -0.00303
Hg4 0.00033 -0.00159 -0.00249
Hg5 0.00013 -0.00232 -0.00059
Hg6 0.00032 -0.00034 0.00022
Hg7 0.00012 -0.00011 -0.00008
Hg8 -0.00040 0.00060 -0.00043
Tl1 -0.00312 0.00059 0.00141
Tl2 -0.00248 -0.00072 0.00226
Tl3 -0.00126 0.00135 0.00296
Tl4 -0.00012 0.00110 0.00066
Tl5 -0.00636 0.00243 0.00045
Tl6 -0.00073 0.00033 -0.00094
Tl7 0.00700 -0.01482 0.00229

Na4 moved by 0.00201 0.00466 0.01412
O1 -0.00287 0.00214 0.00061
O2 -0.00058 0.00048 0.00011
O3 0.00072 0.00306 0.00361
O4 0.00059 0.00005 0.00144
O5 -0.00144 -0.00295 -0.00112
O6 0.00088 0.00135 0.00484
O7 -0.00027 -0.00142 -0.00001
O8 0.00094 0.00062 -0.00129
O9 0.00018 -0.00124 -0.00136
O10 0.00004 0.00284 -0.00097
O11 0.00059 -0.00085 -0.00237
O12 -0.00542 0.00438 0.00586
O13 0.00159 -0.00029 -0.00048
O14 0.00056 -0.00008 -0.00039
O15 0.00097 -0.00229 -0.00156
O16 -0.00010 -0.00088 0.00033
O17 0.00157 0.00431 0.00811
O18 -0.00194 -0.00390 0.00790
Na1 0.00054 0.00157 0.00116
Na2 0.00417 0.00441 -0.00106
Na3 0.00013 0.00073 0.00037
Na4 0.00444 -0.01036 -0.04512
Na5 0.00162 -0.00643 -0.00125
Na6 -0.00084 0.00008 0.00008
Na7 0.00052 -0.00043 -0.00003
K1 -0.00009 -0.00050 0.00094
K2 -0.00011 -0.00105 0.00043
K3 -0.00005 0.00085 0.00106
K4 -0.00001 0.00046 0.00043
K5 -0.00033 0.00070 0.00277
K6 -0.00657 0.00085 0.01025
K7 0.00034 0.00060 -0.00071
Ag1 -0.00044 -0.00105 -0.00040
Ag2 0.00067 0.00124 -0.00289
Ag3 0.00015 0.00147 -0.00008
Ag4 0.00027 0.00010 0.00212
Ag5 -0.00101 -0.00007 -0.00034
Ag6 0.00198 0.00091 -0.00129
Ag7 0.00150 0.00012 0.00310
Hg1 0.00581 -0.00169 0.00078
Hg2 -0.00901 0.00151 0.00644
Hg3 0.00198 -0.00003 -0.00279
Hg4 0.00209 0.00047 0.00342
Hg5 0.00008 -0.00166 0.00222
Hg6 0.00003 -0.00012 0.00054
Hg7 0.00003 0.00004 -0.00003
Hg8 -0.00033 0.00156 -0.00034
Tl1 -0.00305 0.00116 0.00139
Tl2 -0.00070 -0.00001 0.00003
Tl3 -0.00125 0.00124 0.00200
Tl4 0.00024 0.00167 0.00091
Tl5 0.00208 -0.00029 -0.00385
Tl6 -0.00149 -0.00012 0.00078
Tl7 0.00064 -0.00326 -0.00417

Na4 moved by -0.00201 -0.00466 -0.01412
O1 0.00314 -0.00146 -0.00066
O2 -0.00108 0.00037 -0.00138
O3 -0.00210 -0.00460 -0.00258
O4 0.00078 -0.00064 0.00087
O5 -0.00148 0.00025 -0.00158
O6 0.00065 0.00054 -0.00472
O7 -0.00034 -0.00175 -0.00087
O8 0.00063 -0.00054 0.00004
O9 0.00030 -0.00076 -0.00054
O10 -0.00037 0.00058 0.00298
O11 -0.00045 0.00031 0.00120
O12 0.00305 -0.00537 -0.00340
O13 0.00155 -0.00004 -0.00012
O14 0.00045 0.00041 -0.00080
O15 -0.00028 0.00084 0.00228
O16 0.00001 -0.00131 0.00090
O17 -0.00178 -0.00318 -0.00717
O18 0.00065 0.00245 -0.00600
Na1 0.00036 -0.00156 -0.00155
Na2 -0.00280 -0.00374 0.00223
Na3 0.00030 0.00089 -0.00018
Na4 -0.00555 0.01069 0.04438
Na5 -0.00369 0.00629 -0.00481
Na6 -0.00077 -0.00005 0.00070
Na7 0.00054 -0.00053 0.00001
K1 0.00005 0.00014 -0.00077
K2 -0.00032 -0.00010 0.00019
K3 -0.00085 0.00165 0.00091
K4 0.00019 -0.00103 0.00087
K5 -0.00078 0.00205 -0.00138
K6 0.00694 -0.00052 -0.00879
K7 0.00009 0.00003 -0.00205
Ag1 0.00006 -0.00038 -0.00048
Ag2 0.00057 0.00194 -0.00402
Ag3 0.00026 0.00113 -0.00003
Ag4 -0.00032 -0.00034 0.00232
Ag5 -0.00103 -0.00006 -0.00029
Ag6 0.00254 0.00019 -0.00070
Ag7 0.00116 0.00014 0.00181
Hg1 -0.00543 0.00185 -0.00262
Hg2 0.01087 -0.00002 -0.00748
Hg3 0.00052 -0.00475 0.00094
Hg4 0.00012 -0.00220 -0.00354
Hg5 0.00019 -0.00262 -0.00197
Hg6 0.00018 -0.00051 0.00057
Hg7 0.00026 -0.00003 -0.00011
Hg8 -0.00071 0.00145 0.00022
Tl1 -0.00302 0.00032 0.00137
Tl2 0.00067 0.00190 -0.00042
Tl3 -0.00126 0.00147 0.00200
Tl4 -0.00017 0.00121 0.00079
Tl5 -0.00155 0.00052 0.00371
Tl6 -0.00051 0.00015 -0.00179
Tl7 -0.00041 -0.00164 0.00159

Na5 moved by 0.01500 0.00000 0.00001
O1 -0.00210 0.00034 0.00049
O2 -0.00059 0.00093 0.00017
O3 0.02529 -0.00438 0.00346
O4 0.00061 -0.00027 0.00150
O5 -0.00055 -0.00130 -0.00134
O6 -0.00015 0.00087 -0.00011
O7 0.00480 -0.00084 -0.00047
O8 0.00051 -0.00032 -0.00047
O9 0.00013 -0.00126 -0.00069
O10 0.00336 0.00115 -0.00058
O11 0.00036 -0.00064 -0.00095
O12 0.00241 -0.00028 0.00112
O13 0.00144 0.00006 -0.00058
O14 0.00021 0.00012 -0.00019
O15 0.00024 -0.00057 0.00053
O16 -0.00059 -0.00093 0.00000
O17 0.00451 0.00174 -0.00001
O18 -0.00023 -0.00088 0.00087
Na1 0.00004 0.00016 -0.00015
Na2 0.00026 0.00071 0.00017
Na3 0.00031 0.00070 0.00017
Na4 0.00015 -0.00433 0.00452
Na5 -0.07087 -0.00832 -0.01764
Na6 0.00223 -0.00224 -0.00443
Na7 0.00065 -0.00053 -0.00010
K1 0.00047 -0.00019 0.00045
K2 0.00585 -0.00391 0.00457
K3 -0.00029 0.00124 0.00091
K4 0.00070 -0.00002 0.00055
K5 -0.00067 0.00150 0.00070
K6 0.00392 -0.00423 -0.00095
K7 0.00029 0.00049 -0.00112
Ag1 -0.00107 -0.00037 -0.00220
Ag2 0.00318 0.00498 -0.00573
Ag3 0.00049 0.00132 0.00004
Ag4 0.00003 -0.00001 0.00212
Ag5 -0.00098 0.00031 0.00000
Ag6 0.00204 0.00076 -0.00122
Ag7 0.00142 -0.00006 0.00280
Hg1 0.00880 0.01263 0.00157
Hg2 0.00180 0.00120 -0.00100
Hg3 0.00446 0.00608 0.01045
Hg4 0.00115 -0.00086 0.00017
Hg5 -0.00029 -0.00141 0.00041
Hg6 -0.00006 -0.00032 0.00031
Hg7 0.00026 -0.00013 -0.00019
Hg8 -0.00073 0.00035 -0.00109
Tl1 -0.00241 0.00104 0.00131
Tl2 -0.00045 0.00107 -0.00042
Tl3 -0.00047 0.00123 0.00160
Tl4 -0.00132 0.00042 0.00249
Tl5 0.00277 -0.00062 0.00013
Tl6 -0.00121 0.00013 -0.00059
Tl7 -0.00012 -0.00236 -0.00130

Na5 moved by -0.01500 0.00000 -0.00001
O1 0.00239 0.00032 -0.00052
O2 -0.00108 -0.00009 -0.00144
O3 -0.02937 0.00291 -0.00313
O4 0.00076 -0.00031 0.00080
O5 -0.00238 -0.00139 -0.00137
O6 0.00156 0.00106 0.00024
O7 -0.00535 -0.00249 -0.00048
O8 0.00105 0.00041 -0.00078
O9 0.00035 -0.00073 -0.00121
O10 -0.00367 0.00228 0.00266
O11 -0.00021 0.00011 -0.00021
O12 -0.00493 -0.00065 0.00132
O13 0.00171 -0.00037 -0.00003
O14 0.00080 0.00020 -0.00099
O15 0.00043 -0.00085 0.00019
O16 0.00051 -0.00127 0.00122
O17 -0.00552 -0.00093 -0.00011
O18 -0.00113 -0.00069 0.00104
Na1 0.00086 -0.00018 -0.00026
Na2 0.00109 -0.00004 0.00104
Na3 0.00013 0.00092 0.00002
Na4 0.00002 0.00483 -0.00413
Na5 0.07129 0.00819 0.01230
Na6 -0.00383 0.00223 0.00512
Na7 0.00041 -0.00044 0.00008
K1 -0.00051 -0.00016 -0.00028
K2 -0.00621 0.00271 -0.00387
K3 -0.00061 0.00126 0.00106
K4 -0.00052 -0.00055 0.00076
K5 -0.00043 0.00123 0.00072
K6 -0.00343 0.00463 0.00229
K7 0.00014 0.00013 -0.00164
Ag1 0.00072 -0.00105 0.00131
Ag2 -0.00203 -0.00187 -0.00114
Ag3 -0.00008 0.00128 -0.00015
Ag4 -0.00008 -0.00022 0.00231
Ag5 -0.00106 -0.00045 -0.00063
Ag6 0.00249 0.00034 -0.00077
Ag7 0.00123 0.00032 0.00210
Hg1 -0.00836 -0.01215 -0.00341
Hg2 -0.00012 0.00028 0.00000
Hg3 -0.00197 -0.01100 -0.01249
Hg4 0.00111 -0.00078 -0.00016
Hg5 0.00057 -0.00288 -0.00017
Hg6 0.00027 -0.00031 0.00081
Hg7 0.00003 0.00014 0.00005
Hg8 -0.00030 0.00266 0.00099
Tl1 -0.00367 0.00042 0.00145
Tl2 0.00046 0.00082 0.00001
Tl3 -0.00204 0.00147 0.00240
Tl4 0.00139 0.00248 -0.00081
Tl5 -0.00233 0.00078 -0.00027
Tl6 -0.00079 -0.00011 -0.00042
Tl7 0.00033 -0.00245 -0.00131

Na5 moved by 0.00190 0.01488 0.00001
O1 -0.00379 0.00241 0.00018
O2 -0.00122 -0.00165 -0.00149
O3 0.00362 0.00323 0.00093
O4 0.00078 -0.00035 0.00136
O5 -0.00214 -0.00392 -0.00183
O6 0.00102 -0.00012 0.00102
O7 -0.00285 0.00231 0.00097
O8 0.00073 -0.00053 -0.00042
O9 0.00030 -0.00145 -0.00067
O10 0.00006 0.00537 -0.00165
O11 0.00041 -0.00112 -0.00155
O12 -0.00088 0.00303 0.00220
O13 0.00343 -0.00111 -0.00002
O14 0.00060 0.00062 -0.00132
O15 0.00077 -0.00238 -0.00002
O16 -0.00068 -0.00055 0.00081
O17 -0.00381 -0.00075 -0.00226
O18 -0.00064 -0.00183 0.00198
Na1 0.00011 0.00149 0.00023
Na2 0.00078 0.00203 -0.00043
Na3 0.00007 0.00084 -0.00020
Na4 -0.00487 0.00401 -0.00673
Na5 -0.01859 -0.04102 -0.00775
Na6 -0.00235 -0.00107 0.00182
Na7 0.00046 -0.00052 0.00023
K1 0.00019 -0.00070 0.00087
K2 -0.00249 -0.00211 -0.00102
K3 -0.00044 0.00144 0.00082
K4 0.00043 0.00092 0.00036
K5 -0.00052 0.00158 0.00047
K6 -0.00370 0.00211 0.00205
K7 0.00032 0.00110 -0.00116
Ag1 -0.00005 -0.00139 -0.00276
Ag2 0.00300 0.00221 -0.00409
Ag3 0.00065 0.00164 0.00012
Ag4 -0.00009 -0.00035 0.00227
Ag5 -0.00111 0.00009 0.00000
Ag6 0.00238 0.00065 -0.00084
Ag7 0.00168 -0.00027 0.00297
Hg1 0.02123 0.01049 0.00371
Hg2 0.00128 0.00196 -0.00172
Hg3 0.00905 0.00052 0.00898
Hg4 0.00109 -0.00079 0.00031
Hg5 0.00021 -0.00081 0.00368
Hg6 0.00017 -0.00048 0.00040
Hg7 0.00016 -0.00005 -0.00026
Hg8 -0.00021 0.00482 0.00150
Tl1 -0.00367 0.00182 0.00104
Tl2 0.00060 0.00147 -0.00004
Tl3 -0.00084 0.00145 0.00158
Tl4 -0.00032 0.00724 -0.00153
Tl5 0.00124 -0.00072 -0.00121
Tl6 -0.00147 0.00049 -0.00022
Tl7 -0.00008 -0.00133 -0.00157

Na5 moved by -0.00190 -0.01488 -0.00001
O1 0.00404 -0.00171 -0.00022
O2 -0.00044 0.00250 0.00022
O3 -0.00489 -0.00468 0.00006
O4 0.00059 -0.00024 0.00096
O5 -0.00078 0.00123 -0.00086
O6 0.00040 0.00206 -0.00090
O7 0.00260 -0.00627 -0.00213
O8 0.00083 0.00063 -0.00083
O9 0.00018 -0.00055 -0.00123
O10 -0.00037 -0.00193 0.00368
O11 -0.00026 0.00058 0.00038
O12 -0.00164 -0.00394 0.00025
O13 -0.00031 0.00079 -0.00059
O14 0.00041 -0.00030 0.00013
O15 -0.00009 0.00096 0.00074
O16 0.00059 -0.00164 0.00043
O17 0.00281 0.00221 0.00214
O18 -0.00071 0.00026 -0.00006
Na1 0.00078 -0.00150 -0.00064
Na2 0.00057 -0.00134 0.00164
Na3 0.00036 0.00078 0.00039
Na4 0.00493 -0.00353 0.00706
Na5 0.01576 0.04064 0.00190
Na6 0.00072 0.00111 -0.00102
Na7 0.00060 -0.00045 -0.00025
K1 -0.00023 0.00034 -0.00070
K2 0.00203 0.00099 0.00163
K3 -0.00045 0.00106 0.00115
K4 -0.00024 -0.00149 0.00095
K5 -0.00058 0.00115 0.00095
K6 0.00420 -0.00178 -0.00072
K7 0.00011 -0.00048 -0.00160
Ag1 -0.00033 -0.00001 0.00189
Ag2 -0.00181 0.00097 -0.00281
Ag3 -0.00025 0.00096 -0.00024
Ag4 0.00004 0.00011 0.00217
Ag5 -0.00092 -0.00023 -0.00062
Ag6 0.00214 0.00045 -0.00115
Ag7 0.00098 0.00053 0.00193
Hg1 -0.02034 -0.01000 -0.00548
Hg2 0.00040 -0.00049 0.00071
Hg3 -0.00669 -0.00528 -0.01102
Hg4 0.00116 -0.00086 -0.00031
Hg5 0.00006 -0.00347 -0.00340
Hg6 0.00004 -0.00016 0.00071
Hg7 0.00013 0.00006 0.00012
Hg8 -0.00079 -0.00182 -0.00159
Tl1 -0.00240 -0.00036 0.00172
Tl2 -0.00060 0.00042 -0.00036
Tl3 -0.00166 0.00125 0.00242
Tl4 0.00043 -0.00450 0.00328
Tl5 -0.00079 0.00090 0.00106
Tl6 -0.00054 -0.00047 -0.00079
Tl7 0.00027 -0.00347 -0.00104

Na5 moved by 0.00201 0.00466 0.01412
O1 -0.00189 0.00108 0.00061
O2 -0.00103 -0.00014 -0.00096
O3 0.00816 -0.00103 0.00490
O4 0.00063 0.00001 0.00029
O5 -0.00130 -0.00183 0.00004
O6 0.00032 0.00096 0.00053
O7 -0.00145 -0.00010 0.00337
O8 0.00115 0.00209 -0.00243
O9 0.00043 -0.00100 -0.00096
O10 0.00008 0.00132 -0.00221
O11 0.00082 -0.00161 -0.00172
O12 -0.00231 -0.00112 0.00564
O13 0.00120 -0.00023 0.00002
O14 0.00077 0.00001 -0.00132
O15 0.00052 -0.00126 0.00000
O16 -0.00053 -0.00072 0.00005
O17 -0.00117 0.00007 0.00339
O18 -0.00099 0.00032 0.00109
Na1 0.00016 0.00065 -0.00020
Na2 0.00049 0.00058 -0.00014
Na3 0.00013 0.00057 0.00039
Na4 0.00264 -0.00507 0.00168
Na5 -0.02720 -0.01637 -0.03990
Na6 -0.00450 0.00156 0.00283
Na7 0.00049 -0.00043 0.00022
K1 0.00038 -0.00020 0.00064
K2 0.00312 -0.00298 0.00019
K3 -0.00069 0.00109 0.00102
K4 0.00038 0.00022 0.00034
K5 -0.00035 0.00123 0.00112
K6 -0.00244 0.00190 0.00012
K7 0.00047 0.00065 -0.00086
Ag1 -0.00274 -0.00511 0.00422
Ag2 0.00090 0.00233 -0.00436
Ag3 0.00073 0.00174 0.00016
Ag4 -0.00008 -0.00018 0.00233
Ag5 -0.00102 0.00024 0.00004
Ag6 0.00215 0.00092 -0.00138
Ag7 0.00208 -0.00022 0.00439
Hg1 0.01080 0.00756 -0.00238
Hg2 0.00056 -0.00152 0.00197
Hg3 0.01407 0.00800 0.01115
Hg4 0.00121 -0.00084 0.00083
Hg5 -0.00062 0.00281 0.00401
Hg6 -0.00001 0.00002 0.00098
Hg7 0.00006 0.00032 0.00005
Hg8 -0.00044 0.00328 0.00066
Tl1 -0.00292 0.00093 0.00119
Tl2 0.00002 -0.00007 -0.00029
Tl3 -0.00173 0.00097 0.00222
Tl4 0.00075 0.00148 -0.00177
Tl5 0.00119 -0.00057 -0.00090
Tl6 -0.00176 0.00002 -0.00009
Tl7 0.00029 -0.00237 -0.00086

Na5 moved by -0.00201 -0.00466 -0.01412
O1 0.00217 -0.00040 -0.00065
O2 -0.00064 0.00097 -0.00033
O3 -0.00971 -0.00045 -0.00388
O4 0.00074 -0.00060 0.00203
O5 -0.00163 -0.00086 -0.00275
O6 0.00110 0.00099 -0.00041
O7 0.00094 -0.00330 -0.00431
O8 0.00041 -0.00202 0.00120
O9 0.00005 -0.00100 -0.00094
O10 -0.00027 0.00219 0.00470
O11 -0.00067 0.00105 0.00055
O12 0.00001 0.00042 -0.00413
O13 0.00194 -0.00010 -0.00063
O14 0.00025 0.00032 0.00014
O15 0.00016 -0.00015 0.00073
O16 0.00044 -0.00147 0.00118
O17 0.00019 0.00081 -0.00348
O18 -0.00036 -0.00189 0.00082
Na1 0.00073 -0.00066 -0.00022
Na2 0.00087 0.00010 0.00135
Na3 0.00030 0.00105 -0.00021
Na4 -0.00253 0.00559 -0.00122
Na5 0.02505 0.01628 0.03436
Na6 0.00294 -0.00154 -0.00206
Na7 0.00057 -0.00053 -0.00024
K1 -0.00042 -0.00015 -0.00048
K2 -0.00355 0.00182 0.00040
K3 -0.00021 0.00141 0.00096
K4 -0.00020 -0.00079 0.00097
K5 -0.00075 0.00150 0.00030
K6 0.00297 -0.00158 0.00117
K7 -0.00004 -0.00002 -0.00190
Ag1 0.00231 0.00359 -0.00500
Ag2 0.00036 0.00087 -0.00256
Ag3 -0.00033 0.00086 -0.00028
Ag4 0.00003 -0.00006 0.00210
Ag5 -0.00102 -0.00038 -0.00067
Ag6 0.00238 0.00018 -0.00061
Ag7 0.00058 0.00047 0.00052
Hg1 -0.01037 -0.00734 0.00037
Hg2 0.00111 0.00298 -0.00300
Hg3 -0.01200 -0.01310 -0.01334
Hg4 0.00105 -0.00081 -0.00083
Hg5 0.00089 -0.00702 -0.00369
Hg6 0.00023 -0.00065 0.00012
Hg7 0.00023 -0.00031 -0.00019
Hg8 -0.00059 -0.00027 -0.00075
Tl1 -0.00316 0.00054 0.00157
Tl2 -0.00002 0.00196 -0.00012
Tl3 -0.00078 0.00173 0.00178
Tl4 -0.00067 0.00142 0.00345
Tl5 -0.00074 0.00076 0.00077
Tl6 -0.00025 0.00000 -0.00093
Tl7 -0.00009 -0.00244 -0.00175

Na6 moved by 0.01500 0.00000 0.00001
O1 0.00109 -0.00039 -0.00137
O2 -0.00093 -0.00037 -0.00140
O3 -0.00248 0.00079 0.00019
O4 0.00067 -0.00012 0.00145
O5 -0.00255 -0.00168 -0.00100
O6 -0.00170 -0.00404 0.00126
O7 0.01006 0.00449 -0.01246
O8 0.00125 0.00142 -0.00168
O9 0.00028 -0.00123 -0.00109
O10 -0.00024 0.00187 0.00110
O11 -0.00022 -0.00028 -0.00035
O12 0.02457 -0.02006 0.00172
O13 0.00222 -0.00035 -0.00004
O14 0.00865 -0.00874 -0.01190
O15 0.00037 -0.00072 0.00037
O16 0.00025 -0.00113 0.00050
O17 -0.00021 0.00063 0.00038
O18 -0.00189 0.00010 0.00132
Na1 0.00059 0.00002 -0.00021
Na2 0.00083 0.00035 0.00047
Na3 0.00000 0.00077 0.00021
Na4 0.00089 0.00004 0.00011
Na5 0.00198 -0.00196 -0.00673
Na6 -0.06369 0.01389 0.02135
Na7 0.00011 -0.00062 0.00000
K1 -0.00020 -0.00025 0.00017
K2 -0.00132 -0.00058 0.00169
K3 -0.00079 0.00155 0.00069
K4 -0.00020 0.00010 0.00064
K5 -0.00026 0.00133 0.00073
K6 0.00062 0.00022 0.00090
K7 0.00014 0.00041 -0.00118
Ag1 -0.00003 -0.00087 -0.00046
Ag2 0.00064 0.00144 -0.00332
Ag3 0.00385 -0.00133 -0.00083
Ag4 0.00139 0.00068 -0.00110
Ag5 -0.00072 -0.00015 -0.00043
Ag6 0.00247 0.00083 -0.00092
Ag7 0.00133 0.00037 0.00281
Hg1 -0.00120 0.00018 -0.00139
Hg2 0.00046 -0.00329 0.00267
Hg3 0.00489 -0.00237 -0.00146
Hg4 0.00139 -0.00084 0.00017
Hg5 0.00017 -0.00231 0.00009
Hg6 0.00081 0.00111 0.00617
Hg7 0.00031 0.00003 -0.00051
Hg8 0.00095 0.00951 -0.00003
Tl1 -0.00353 0.00061 0.00149
Tl2 0.00045 0.00056 -0.00031
Tl3 -0.00132 0.00148 0.00170
Tl4 0.00065 0.00207 -0.00059
Tl5 0.00930 0.00859 0.00302
Tl6 -0.00102 0.00031 -0.00069
Tl7 0.00091 -0.00205 -0.00184

Na6 moved by -0.01500 0.00000 -0.00001
O1 -0.00081 0.00107 0.00131
O2 -0.00074 0.00122 0.00012
O3 0.00112 -0.00230 0.00079
O4 0.00070 -0.00046 0.00087
O5 -0.00038 -0.00101 -0.00170
O6 0.00311 0.00599 -0.00113
O7 -0.01091 -0.00804 0.01216
O8 0.00031 -0.00135 0.00044
O9 0.00020 -0.00077 -0.00081
O10 -0.00009 0.00155 0.00092
O11 0.00037 -0.00026 -0.00081
O12 -0.02856 0.02068 0.00047
O13 0.00092 0.00002 -0.00057
O14 -0.00766 0.00884 0.01037
O15 0.00031 -0.00069 0.00035
O16 -0.00034 -0.00107 0.00073
O17 -0.00080 0.00016 -0.00051
O18 0.00054 -0.00166 0.00060
Na1 0.00031 -0.00003 -0.00020
Na2 0.00052 0.00033 0.00074
Na3 0.00044 0.00085 -0.00002
Na4 -0.00077 0.00045 0.00029
Na5 -0.00407 0.00190 0.00077
Na6 0.06355 -0.01497 -0.02058
Na7 0.00095 -0.00034 -0.00002
K1 0.00016 -0.00011 -0.00001
K2 0.00087 -0.00057 -0.00109
K3 -0.00011 0.00095 0.00128
K4 0.00038 -0.00067 0.00066
K5 -0.00084 0.00140 0.00069
K6 -0.00010 0.00012 0.00042
K7 0.00029 0.00021 -0.00158
Ag1 -0.00035 -0.00056 -0.00042
Ag2 0.00060 0.00172 -0.00358
Ag3 -0.00340 0.00386 0.00068
Ag4 -0.00145 -0.00093 0.00551
Ag5 -0.00131 0.00002 -0.00020
Ag6 0.00206 0.00027 -0.00107
Ag7 0.00133 -0.00011 0.00209
Hg1 0.00156 -0.00005 -0.00052
Hg2 0.00121 0.00477 -0.00365
Hg3 -0.00245 -0.00243 -0.00041
Hg4 0.00087 -0.00081 -0.00016
Hg5 0.00010 -0.00196 0.00017
Hg6 -0.00056 -0.00176 -0.00512
Hg7 -0.00001 -0.00002 0.00037
Hg8 -0.00195 -0.00653 -0.00007
Tl1 -0.00255 0.00086 0.00127
Tl2 -0.00045 0.00133 -0.00009
Tl3 -0.00119 0.00122 0.00229
Tl4 -0.00056 0.00082 0.00227
Tl5 -0.00862 -0.00813 -0.00310
Tl6 -0.00099 -0.00029 -0.00033
Tl7 -0.00071 -0.00277 -0.00077

Na6 moved by 0.00190 0.01488 0.00001
O1 0.00028 -0.00008 -0.00083
O2 -0.00149 -0.00184 -0.00221
O3 -0.00279 0.00176 -0.00066
O4 0.00079 -0.00062 0.00127
O5 -0.00271 -0.00203 0.00046
O6 -0.00055 -0.00301 0.00094
O7 0.00782 0.01006 -0.01288
O8 0.00048 -0.00166 0.00018
O9 0.00024 -0.00102 -0.00070
O10 0.00012 0.00209 0.00051
O11 0.00002 -0.00025 -0.00043
O12 -0.01707 0.01472 0.00067
O13 0.00199 -0.00054 0.00040
O14 -0.00751 0.01411 0.01373
O15 0.00034 -0.00125 0.00041
O16 -0.00024 -0.00097 0.00059
O17 0.00005 -0.00013 -0.00045
O18 -0.00032 -0.00256 0.00080
Na1 0.00046 0.00035 -0.00013
Na2 0.00097 0.00135 0.00048
Na3 0.00028 0.00091 -0.00015
Na4 -0.00019 0.00056 0.00019
Na5 -0.00287 -0.00112 -0.00127
Na6 0.00592 -0.06182 -0.00051
Na7 0.00026 0.00013 0.00090
K1 -0.00001 -0.00033 0.00042
K2 -0.00043 -0.00207 0.00020
K3 -0.00029 0.00195 0.00069
K4 -0.00016 0.00058 0.00048
K5 -0.00076 0.00157 0.00042
K6 0.00045 0.00042 0.00105
K7 0.00019 0.00042 -0.00161
Ag1 -0.00016 -0.00098 -0.00037
Ag2 0.00056 0.00100 -0.00309
Ag3 -0.00208 0.00278 0.00040
Ag4 -0.00012 -0.00155 0.00197
Ag5 -0.00102 -0.00017 -0.00021
Ag6 0.00267 0.00032 -0.00071
Ag7 0.00131 0.00006 0.00248
Hg1 -0.00067 0.00045 -0.00032
Hg2 -0.00111 0.00755 -0.00519
Hg3 0.00143 -0.00439 -0.00102
Hg4 0.00114 -0.00081 -0.00022
Hg5 0.00013 -0.00219 0.00047
Hg6 0.00196 -0.00192 0.00296
Hg7 0.00005 0.00016 -0.00009
Hg8 0.00735 0.01680 -0.00282
Tl1 -0.00338 0.00110 0.00110
Tl2 0.00093 0.00221 0.00067
Tl3 -0.00124 0.00138 0.00195
Tl4 0.00062 0.00201 -0.00112
Tl5 0.00906 0.00714 0.00267
Tl6 -0.00096 0.00038 -0.00065
Tl7 0.00030 -0.00102 -0.00173

Na6 moved by -0.00190 -0.01488 -0.00001
O1 -0.00001 0.00076 0.00078
O2 -0.00016 0.00271 0.00095
O3 0.00140 -0.00325 0.00163
O4 0.00058 0.00003 0.00105
O5 -0.00019 -0.00067 -0.00319
O6 0.00197 0.00498 -0.00083
O7 -0.00891 -0.01352 0.01267
O8 0.00108 0.00173 -0.00141
O9 0.00024 -0.00098 -0.00120
O10 -0.00044 0.00133 0.00150
O11 0.00013 -0.00029 -0.00075
O12 0.01382 -0.01533 0.00167
O13 0.00114 0.00022 -0.00101
O14 0.00887 -0.01390 -0.01551
O15 0.00034 -0.00017 0.00031
O16 0.00015 -0.00123 0.00065
O17 -0.00105 0.00092 0.00032
O18 -0.00103 0.00098 0.00111
Na1 0.00043 -0.00036 -0.00028
Na2 0.00038 -0.00067 0.00073
Na3 0.00016 0.00071 0.00034
Na4 0.00030 -0.00007 0.00021
Na5 0.00080 0.00099 -0.00476
Na6 -0.00662 0.06216 0.00118
Na7 0.00081 -0.00110 -0.00094
K1 -0.00003 -0.00003 -0.00025
K2 -0.00001 0.00092 0.00039
K3 -0.00060 0.00055 0.00127
K4 0.00035 -0.00115 0.00083
K5 -0.00034 0.00116 0.00100
K6 0.00008 -0.00008 0.00027
K7 0.00024 0.00020 -0.00116
Ag1 -0.00022 -0.00045 -0.00051
Ag2 0.00068 0.00216 -0.00381
Ag3 0.00250 -0.00017 -0.00053
Ag4 0.00006 0.00128 0.00249
Ag5 -0.00102 0.00004 -0.00041
Ag6 0.00185 0.00079 -0.00129
Ag7 0.00135 0.00020 0.00243
Hg1 0.00103 -0.00031 -0.00157
Hg2 0.00271 -0.00598 0.00412
Hg3 0.00108 -0.00041 -0.00087
Hg4 0.00112 -0.00083 0.00023
Hg5 0.00013 -0.00208 -0.00021
Hg6 -0.00172 0.00131 -0.00181
Hg7 0.00024 -0.00014 -0.00005
Hg8 -0.00869 -0.01425 0.00287
Tl1 -0.00269 0.00036 0.00166
Tl2 -0.00095 -0.00032 -0.00108
Tl3 -0.00126 0.00133 0.00204
Tl4 -0.00054 0.00089 0.00282
Tl5 -0.00836 -0.00683 -0.00275
Tl6 -0.00105 -0.00036 -0.00036
Tl7 -0.00011 -0.00380 -0.00088

Na6 moved by 0.00201 0.00466 0.01412
O1 -0.00043 -0.00020 0.00000
O2 -0.00070 0.00053 0.00004
O3 -0.00115 0.00042 0.00033
O4 0.00065 -0.00059 0.00111
O5 -0.00130 -0.00115 -0.00069
O6 -0.00085 -0.00259 0.00076
O7 -0.00627 -0.00519 0.01352
O8 0.00069 -0.00027 -0.00052
O9 0.00024 -0.00059 -0.00135
O10 0.00033 0.00122 -0.00066
O11 0.00009 -0.00009 -0.00066
O12 -0.00001 -0.00102 0.00443
O13 0.00139 0.00040 -0.00080
O14 -0.01351 0.01968 0.02657
O15 0.00025 -0.00034 -0.00038
O16 0.00015 -0.00144 -0.00040
O17 0.00009 0.00019 -0.00024
O18 -0.00119 -0.00075 0.00144
Na1 0.00034 0.00007 -0.00001
Na2 0.00060 0.00059 0.00028
Na3 0.00021 0.00078 0.00037
Na4 0.00015 0.00036 -0.00015
Na5 -0.00586 0.00137 -0.00036
Na6 0.01443 -0.02047 -0.06355
Na7 0.00036 0.00035 0.00036
K1 -0.00003 -0.00002 0.00091
K2 0.00058 -0.00105 0.00687
K3 -0.00053 0.00133 0.00068
K4 0.00019 -0.00004 0.00056
K5 -0.00049 0.00134 0.00077
K6 0.00042 0.00033 0.00099
K7 0.00018 0.00013 -0.00100
Ag1 -0.00024 -0.00065 -0.00026
Ag2 0.00048 0.00149 -0.00319
Ag3 -0.00214 0.00268 -0.00068
Ag4 -0.00261 -0.00131 0.00584
Ag5 -0.00080 0.00009 -0.00067
Ag6 0.00223 0.00066 -0.00124
Ag7 0.00132 0.00070 0.00322
Hg1 -0.00090 0.00058 -0.00046
Hg2 0.00219 -0.00162 -0.00044
Hg3 0.00107 -0.00305 -0.00185
Hg4 0.00112 -0.00096 -0.00010
Hg5 0.00008 -0.00193 0.00086
Hg6 0.00701 0.00044 0.01013
Hg7 0.00008 0.00029 0.00011
Hg8 0.00114 0.00269 -0.00464
Tl1 -0.00276 0.00026 0.00167
Tl2 -0.00019 0.00098 -0.00061
Tl3 -0.00135 0.00131 0.00206
Tl4 -0.00075 0.00071 0.00175
Tl5 0.00637 0.00533 0.00105
Tl6 -0.00101 -0.00048 0.00009
Tl7 0.00069 -0.00152 -0.00174

Na6 moved by -0.00201 -0.00466 -0.01412
O1 0.00068 0.00087 -0.00003
O2 -0.00096 0.00031 -0.00132
O3 -0.00021 -0.00192 0.00065
O4 0.00072 0.00000 0.00120
O5 -0.00162 -0.00155 -0.00201
O6 0.00227 0.00455 -0.00064
O7 0.00533 0.00167 -0.01415
O8 0.00088 0.00036 -0.00073
O9 0.00024 -0.00141 -0.00055
O10 -0.00063 0.00220 0.00267
O11 0.00007 -0.00046 -0.00052
O12 -0.00230 -0.00004 -0.00196
O13 0.00175 -0.00072 0.00019
O14 0.01580 -0.02071 -0.02946
O15 0.00043 -0.00107 0.00110
O16 -0.00026 -0.00075 0.00162
O17 -0.00109 0.00060 0.00012
O18 -0.00015 -0.00082 0.00048
Na1 0.00055 -0.00007 -0.00040
Na2 0.00076 0.00009 0.00093
Na3 0.00023 0.00083 -0.00018
Na4 -0.00004 0.00013 0.00054
Na5 0.00371 -0.00146 -0.00565
Na6 -0.01709 0.02226 0.06600
Na7 0.00071 -0.00132 -0.00038
K1 -0.00001 -0.00033 -0.00074
K2 -0.00100 -0.00012 -0.00614
K3 -0.00036 0.00117 0.00130
K4 -0.00001 -0.00053 0.00074
K5 -0.00061 0.00139 0.00065
K6 0.00010 0.00001 0.00033
K7 0.00025 0.00050 -0.00176
Ag1 -0.00014 -0.00079 -0.00062
Ag2 0.00076 0.00168 -0.00371
Ag3 0.00252 -0.00007 0.00055
Ag4 0.00261 0.00106 -0.00145
Ag5 -0.00124 -0.00023 0.00005
Ag6 0.00230 0.00044 -0.00075
Ag7 0.00134 -0.00045 0.00169
Hg1 0.00124 -0.00044 -0.00144
Hg2 -0.00051 0.00309 -0.00052
Hg3 0.00145 -0.00175 -0.00003
Hg4 0.00113 -0.00068 0.00012
Hg5 0.00018 -0.00234 -0.00060
Hg6 -0.00702 -0.00111 -0.00932
Hg7 0.00021 -0.00028 -0.00025
Hg8 -0.00216 0.00041 0.00456
Tl1 -0.00331 0.00121 0.00109
Tl2 0.00019 0.00090 0.00021
Tl3 -0.00114 0.00138 0.00194
Tl4 0.00082 0.00217 -0.00007
Tl5 -0.00583 -0.00509 -0.00124
Tl6 -0.00100 0.00050 -0.00111
Tl7 -0.00050 -0.00329 -0.00087

Na7 moved by 0.01500 0.00000 0.00001
O1 0.00030 0.00028 -0.00013
O2 0.00289 0.00294 -0.00302
O3 -0.00084 -0.00058 0.00073
O4 0.01666 -0.01163 -0.00082
O5 -0.00282 -0.00157 -0.00073
O6 0.00106 0.00165 -0.00032
O7 -0.00062 -0.00083 0.00012
O8 0.00065 -0.00069 -0.00054
O9 0.00074 -0.00026 -0.00072
O10 -0.00050 0.00234 0.00072
O11 -0.00008 -0.00043 -0.00053
O12 -0.00154 -0.00063 0.00162
O13 0.00193 -0.00020 -0.00025
O14 0.00455 0.00456 0.00138
O15 0.00042 -0.00050 0.00026
O16 0.00459 -0.00068 0.00213
O17 -0.00059 0.00038 0.00007
O18 -0.00355 -0.00121 0.00291
Na1 0.00057 -0.00002 -0.00018
Na2 0.00115 0.00054 0.00033
Na3 0.00003 0.00144 0.00092
Na4 0.00025 0.00019 0.00018
Na5 -0.00092 -0.00013 -0.00304
Na6 -0.00123 -0.00021 0.00034
Na7 -0.05083 0.00415 0.00634
K1 -0.00069 0.00000 -0.00013
K2 -0.00043 -0.00059 0.00037
K3 -0.00235 0.00083 0.00096
K4 -0.00033 -0.00019 0.00060
K5 -0.00005 0.00127 0.00068
K6 0.00028 0.00018 0.00068
K7 0.00021 0.00032 -0.00127
Ag1 0.00048 -0.00092 -0.00019
Ag2 0.00075 0.00151 -0.00369
Ag3 0.00548 0.00536 0.00491
Ag4 0.00036 0.00105 0.00165
Ag5 -0.00004 -0.00068 -0.00051
Ag6 0.00284 0.00069 -0.00064
Ag7 0.00485 -0.00133 0.00593
Hg1 0.00008 0.00011 -0.00102
Hg2 0.00103 0.00107 -0.00084
Hg3 0.00150 -0.00240 -0.00100
Hg4 0.00115 -0.00074 0.00008
Hg5 0.00028 -0.00244 0.00001
Hg6 0.00079 -0.00253 0.00048
Hg7 0.00211 0.00127 -0.00129
Hg8 0.00235 -0.00129 -0.00733
Tl1 -0.00341 0.00062 0.00145
Tl2 0.00742 0.00666 -0.00092
Tl3 -0.00015 -0.00231 -0.00872
Tl4 0.00006 0.00149 0.00020
Tl5 0.00018 -0.00002 0.00006
Tl6 -0.00108 -0.00018 -0.00052
Tl7 0.00410 -0.00574 0.00231

Na7 moved by -0.01500 0.00000 -0.00001
O1 -0.00003 0.00041 0.00008
O2 -0.00476 -0.00229 0.00204
O3 -0.00052 -0.00092 0.00024
O4 -0.01413 0.01000 0.00293
O5 -0.00010 -0.00111 -0.00196
O6 0.00037 0.00030 0.00044
O7 0.00001 -0.00233 -0.00100
O8 0.00091 0.00078 -0.00070
O9 -0.00026 -0.00174 -0.00119
O10 0.00017 0.00108 0.00130
O11 0.00024 -0.00012 -0.00064
O12 -0.00097 -0.00028 0.00082
O13 0.00120 -0.00013 -0.00036
O14 -0.00358 -0.00416 -0.00256
O15 0.00026 -0.00092 0.00046
O16 -0.00468 -0.00154 -0.00098
O17 -0.00042 0.00040 -0.00019
O18 0.00221 -0.00035 -0.00100
Na1 0.00032 0.00000 -0.00023
Na2 0.00020 0.00014 0.00088
Na3 0.00042 0.00018 -0.00073
Na4 -0.00014 0.00030 0.00022
Na5 -0.00116 0.00004 -0.00298
Na6 -0.00039 0.00023 0.00044
Na7 0.05110 -0.00394 -0.00645
K1 0.00066 -0.00037 0.00032
K2 0.00000 -0.00056 0.00025
K3 0.00145 0.00173 0.00100
K4 0.00051 -0.00038 0.00069
K5 -0.00106 0.00146 0.00074
K6 0.00024 0.00016 0.00064
K7 0.00022 0.00030 -0.00150
Ag1 -0.00086 -0.00052 -0.00069
Ag2 0.00049 0.00165 -0.00322
Ag3 -0.00498 -0.00264 -0.00491
Ag4 -0.00042 -0.00129 0.00280
Ag5 -0.00201 0.00055 -0.00011
Ag6 0.00169 0.00041 -0.00134
Ag7 -0.00228 0.00161 -0.00114
Hg1 0.00029 0.00002 -0.00088
Hg2 0.00065 0.00042 -0.00016
Hg3 0.00100 -0.00241 -0.00088
Hg4 0.00111 -0.00090 -0.00008
Hg5 -0.00001 -0.00183 0.00024
Hg6 -0.00057 0.00192 0.00063
Hg7 -0.00179 -0.00125 0.00113
Hg8 -0.00339 0.00430 0.00728
Tl1 -0.00267 0.00085 0.00131
Tl2 -0.00755 -0.00490 0.00056
Tl3 -0.00243 0.00497 0.01266
Tl4 0.00002 0.00138 0.00150
Tl5 0.00026 0.00021 -0.00020
Tl6 -0.00092 0.00020 -0.00049
Tl7 -0.00387 0.00087 -0.00492

Na7 moved by 0.00190 0.01488 0.00001
O1 0.00022 0.00021 0.00009
O2 -0.00106 0.00734 -0.00172
O3 -0.00060 -0.00083 0.00024
O4 -0.00473 0.01019 0.00214
O5 -0.00166 -0.00108 -0.00138
O6 0.00121 0.00019 0.00103
O7 -0.00015 -0.00100 -0.00065
O8 -0.00037 -0.00086 -0.00056
O9 0.00061 -0.00198 -0.00212
O10 -0.00023 0.00224 0.00123
O11 0.00017 -0.00072 -0.00049
O12 -0.00114 -0.00099 0.00100
O13 0.00157 -0.00023 -0.00039
O14 0.00624 0.02294 0.00616
O15 0.00042 -0.00109 0.00083
O16 0.00047 0.00441 0.00018
O17 -0.00045 0.00026 0.00018
O18 -0.00067 -0.00191 0.00151
Na1 0.00044 0.00009 -0.00034
Na2 0.00086 0.00050 0.00031
Na3 0.00116 0.00196 0.00218
Na4 0.00000 0.00047 0.00019
Na5 -0.00107 -0.00009 -0.00295
Na6 -0.00100 0.00062 0.00107
Na7 -0.00234 -0.06044 -0.00963
K1 -0.00002 0.00067 -0.00293
K2 -0.00018 -0.00066 0.00044
K3 -0.00122 0.01070 -0.00024
K4 -0.00003 -0.00021 -0.00003
K5 -0.00076 0.00181 0.00099
K6 0.00024 0.00016 0.00054
K7 0.00030 0.00065 -0.00145
Ag1 -0.00034 -0.00079 -0.00049
Ag2 0.00061 0.00155 -0.00322
Ag3 0.00594 0.00176 0.00388
Ag4 0.00118 0.00238 0.00089
Ag5 -0.00092 -0.00075 -0.00018
Ag6 0.00215 0.00030 -0.00080
Ag7 0.00146 -0.00112 0.00248
Hg1 0.00016 0.00013 -0.00104
Hg2 0.00086 0.00196 -0.00121
Hg3 0.00142 -0.00215 -0.00081
Hg4 0.00113 -0.00076 -0.00010
Hg5 0.00006 -0.00234 -0.00027
Hg6 -0.00405 0.00371 -0.00036
Hg7 0.00101 -0.00049 -0.00077
Hg8 -0.00171 -0.00241 0.00027
Tl1 -0.00308 0.00095 0.00168
Tl2 0.00606 0.00334 0.00027
Tl3 -0.00510 0.00046 0.00871
Tl4 0.00007 0.00139 0.00095
Tl5 0.00051 0.00072 -0.00016
Tl6 -0.00111 0.00092 -0.00069
Tl7 -0.00253 -0.00211 -0.00435

Na7 moved by -0.00190 -0.01488 -0.00001
O1 0.00006 0.00047 -0.00013
O2 -0.00085 -0.00669 0.00075
O3 -0.00076 -0.00067 0.00073
O4 0.00658 -0.01101 0.00012
O5 -0.00126 -0.00160 -0.00132
O6 0.00018 0.00175 -0.00092
O7 -0.00046 -0.00217 -0.00023
O8 0.00196 0.00094 -0.00068
O9 -0.00015 -0.00003 0.00024
O10 -0.00010 0.00119 0.00079
O11 -0.00001 0.00017 -0.00068
O12 -0.00136 0.00007 0.00143
O13 0.00156 -0.00010 -0.00021
O14 -0.00459 -0.02047 -0.00670
O15 0.00026 -0.00033 -0.00010
O16 -0.00056 -0.00661 0.00103
O17 -0.00056 0.00053 -0.00030
O18 -0.00067 0.00032 0.00041
Na1 0.00045 -0.00011 -0.00007
Na2 0.00050 0.00018 0.00090
Na3 -0.00073 -0.00035 -0.00203
Na4 0.00011 0.00002 0.00021
Na5 -0.00101 -0.00001 -0.00307
Na6 -0.00061 -0.00059 -0.00029
Na7 0.00253 0.05785 0.00874
K1 -0.00002 -0.00104 0.00306
K2 -0.00025 -0.00048 0.00018
K3 0.00035 -0.00838 0.00224
K4 0.00021 -0.00036 0.00134
K5 -0.00034 0.00092 0.00043
K6 0.00029 0.00017 0.00078
K7 0.00013 -0.00003 -0.00132
Ag1 -0.00004 -0.00064 -0.00038
Ag2 0.00062 0.00162 -0.00368
Ag3 -0.00547 0.00084 -0.00396
Ag4 -0.00123 -0.00258 0.00358
Ag5 -0.00112 0.00061 -0.00044
Ag6 0.00238 0.00080 -0.00119
Ag7 0.00124 0.00136 0.00245
Hg1 0.00021 0.00000 -0.00087
Hg2 0.00081 -0.00047 0.00022
Hg3 0.00107 -0.00266 -0.00108
Hg4 0.00113 -0.00088 0.00010
Hg5 0.00021 -0.00193 0.00051
Hg6 0.00418 -0.00426 0.00145
Hg7 -0.00071 0.00049 0.00063
Hg8 0.00070 0.00537 -0.00046
Tl1 -0.00300 0.00052 0.00107
Tl2 -0.00613 -0.00144 -0.00065
Tl3 0.00258 0.00233 -0.00467
Tl4 0.00001 0.00148 0.00075
Tl5 -0.00007 -0.00053 0.00003
Tl6 -0.00090 -0.00091 -0.00033
Tl7 0.00273 -0.00267 0.00172

Na7 moved by 0.00201 0.00466 0.01412
O1 0.00004 0.00052 -0.00076
O2 -0.00038 0.00040 0.00521
O3 -0.00065 -0.00069 0.00003
O4 -0.00074 0.00281 0.00592
O5 -0.00063 -0.00128 -0.00342
O6 0.00064 0.00122 0.00037
O7 0.00014 -0.00253 -0.00224
O8 0.00011 -0.00026 -0.00001
O9 0.00056 -0.00284 -0.00172
O10 -0.00058 0.00230 0.00058
O11 0.00009 -0.00034 -0.00049
O12 -0.00126 -0.00066 0.00164
O13 0.00147 -0.00055 -0.00104
O14 0.00404 0.01250 0.00670
O15 0.00031 -0.00108 0.00027
O16 0.00193 0.00041 0.00573
O17 -0.00056 0.00057 -0.00019
O18 -0.00146 -0.00084 0.00254
Na1 0.00038 -0.00003 -0.00009
Na2 0.00042 -0.00006 0.00076
Na3 0.00132 0.00261 0.00174
Na4 0.00007 0.00019 0.00022
Na5 -0.00112 0.00017 -0.00283
Na6 -0.00090 0.00107 0.00068
Na7 0.00108 -0.02831 -0.04626
K1 -0.00016 -0.00237 0.00252
K2 0.00007 -0.00040 0.00122
K3 -0.00072 0.00312 -0.00135
K4 0.00032 -0.00078 0.00154
K5 -0.00081 0.00171 0.00066
K6 0.00022 0.00005 0.00083
K7 0.00030 0.00038 -0.00131
Ag1 -0.00059 -0.00036 0.00008
Ag2 0.00065 0.00149 -0.00314
Ag3 0.00629 0.00404 0.00337
Ag4 0.00056 0.00077 0.00137
Ag5 -0.00109 -0.00017 -0.00074
Ag6 0.00203 0.00076 -0.00077
Ag7 0.00722 -0.00189 0.00436
Hg1 0.00036 -0.00006 -0.00085
Hg2 0.00092 0.00095 -0.00085
Hg3 0.00134 -0.00205 -0.00073
Hg4 0.00113 -0.00084 -0.00010
Hg5 0.00021 -0.00268 -0.00003
Hg6 -0.00109 0.00039 -0.00044
Hg7 0.00008 -0.00079 -0.00045
Hg8 -0.00725 0.00353 0.01022
Tl1 -0.00305 0.00099 0.00210
Tl2 0.00106 0.00241 -0.00356
Tl3 -0.01353 0.00825 0.01352
Tl4 0.00015 0.00162 0.00230
Tl5 0.00027 0.00013 0.00012
Tl6 -0.00102 0.00080 -0.00043
Tl7 0.00180 -0.00428 -0.00270

Na7 moved by -0.00201 -0.00466 -0.01412
O1 0.00023 0.00016 0.00072
O2 -0.00143 0.00036 -0.00634
O3 -0.00071 -0.00081 0.00095
O4 0.00208 -0.00335 -0.00359
O5 -0.00229 -0.00140 0.00070
O6 0.00077 0.00073 -0.00025
O7 -0.00074 -0.00064 0.00135
O8 0.00145 0.00033 -0.00123
O9 -0.00009 0.00085 -0.00018
O10 0.00026 0.00112 0.00144
O11 0.00006 -0.00020 -0.00068
O12 -0.00125 -0.00026 0.00080
O13 0.00166 0.00023 0.00043
O14 -0.00284 -0.01145 -0.00785
O15 0.00037 -0.00033 0.00045
O16 -0.00231 -0.00281 -0.00579
O17 -0.00045 0.00021 0.00006
O18 0.00011 -0.00073 -0.00062
Na1 0.00051 0.00001 -0.00032
Na2 0.00093 0.00073 0.00044
Na3 -0.00090 -0.00101 -0.00158
Na4 0.00004 0.00030 0.00018
Na5 -0.00095 -0.00027 -0.00319
Na6 -0.00071 -0.00102 0.00010
Na7 0.00011 0.02689 0.04735
K1 0.00012 0.00204 -0.00237
K2 -0.00050 -0.00074 -0.00061
K3 -0.00017 -0.00058 0.00334
K4 -0.00014 0.00020 -0.00023
K5 -0.00030 0.00102 0.00077
K6 0.00031 0.00029 0.00049
K7 0.00012 0.00024 -0.00145
Ag1 0.00021 -0.00107 -0.00096
Ag2 0.00059 0.00168 -0.00376
Ag3 -0.00575 -0.00136 -0.00344
Ag4 -0.00062 -0.00101 0.00309
Ag5 -0.00094 0.00004 0.00012
Ag6 0.00249 0.00035 -0.00122
Ag7 -0.00464 0.00216 0.00051
Hg1 0.00001 0.00019 -0.00105
Hg2 0.00076 0.00055 -0.00015
Hg3 0.00115 -0.00275 -0.00115
Hg4 0.00113 -0.00080 0.00010
Hg5 0.00005 -0.00159 0.00029
Hg6 0.00132 -0.00105 0.00154
Hg7 0.00019 0.00080 0.00031
Hg8 0.00601 -0.00053 -0.01012
Tl1 -0.00302 0.00048 0.00065
Tl2 -0.00103 -0.00050 0.00317
Tl3 0.01126 -0.00567 -0.00975
Tl4 -0.00007 0.00125 -0.00059
Tl5 0.00017 0.00007 -0.00027
Tl6 -0.00098 -0.00079 -0.00058
Tl7 -0.00162 -0.00055 0.00006

K1 moved by 0.01500 0.00000 0.00001
O1 0.00153 0.00007 0.00446
O2 -0.00087 0.00058 -0.00071
O3 -0.00092 -0.00016 0.00138
O4 0.00077 -0.00019 0.00063
O5 -0.00169 -0.00125 -0.00167
O6 0.00088 0.00097 0.00037
O7 -0.00064 -0.00206 -0.00098
O8 0.00087 0.00038 -0.00045
O9 0.00053 -0.00122 -0.00074
O10 -0.00518 0.00092 0.00105
O11 -0.00076 0.00047 -0.00013
O12 -0.00150 -0.00034 0.00139
O13 0.00202 -0.00033 -0.00044
O14 0.00118 0.00004 -0.00078
O15 0.00018 -0.00211 0.00034
O16 0.00378 0.00620 -0.00166
O17 -0.00158 0.00058 -0.00016
O18 -0.00075 -0.00054 0.00080
Na1 0.00083 -0.00008 -0.00012
Na2 0.00078 0.00009 0.00081
Na3 0.00003 0.00112 -0.00004
Na4 0.00035 0.00025 0.00009
Na5 -0.00054 0.00010 -0.00271
Na6 -0.00099 0.00004 0.00039
Na7 -0.00014 -0.00039 -0.00010
K1 -0.02172 -0.00946 -0.00177
K2 -0.00001 0.00355 0.00358
K3 -0.00054 0.00127 0.00106
K4 -0.00028 -0.00029 0.00065
K5 -0.00033 0.00117 0.00067
K6 0.00329 0.00201 -0.00372
K7 -0.00001 -0.00108 -0.00147
Ag1 0.00068 0.00028 -0.00074
Ag2 0.00082 0.00142 -0.00355
Ag3 0.00025 0.00131 0.00008
Ag4 0.00080 0.00262 0.00646
Ag5 -0.00042 -0.00011 -0.00014
Ag6 0.00240 0.00048 -0.00100
Ag7 0.00689 0.00379 -0.00093
Hg1 0.00226 -0.00131 0.00196
Hg2 0.00080 0.00051 -0.00037
Hg3 0.00119 -0.00247 -0.00124
Hg4 0.00151 -0.00067 0.00012
Hg5 0.00231 -0.00459 -0.00082
Hg6 0.00287 -0.00227 -0.00532
Hg7 0.00406 -0.00085 0.00218
Hg8 -0.00052 0.00161 0.00009
Tl1 -0.00361 0.00125 0.00122
Tl2 0.00007 0.00140 -0.00079
Tl3 -0.00144 -0.00403 0.00329
Tl4 0.00007 0.00144 0.00108
Tl5 -0.00023 0.00007 -0.00014
Tl6 0.00045 0.00223 -0.00032
Tl7 0.00027 -0.00241 -0.00103

K1 moved by -0.01500 0.00000 -0.00001
O1 -0.00118 0.00060 -0.00440
O2 -0.00080 0.00027 -0.00056
O3 -0.00044 -0.00134 -0.00039
O4 0.00060 -0.00039 0.00170
O5 -0.00123 -0.00144 -0.00103
O6 0.00054 0.00097 -0.00025
O7 0.00003 -0.00111 0.00009
O8 0.00069 -0.00030 -0.00079
O9 -0.00005 -0.00079 -0.00116
O10 0.00489 0.00251 0.00099
O11 0.00093 -0.00103 -0.00105
O12 -0.00101 -0.00058 0.00106
O13 0.00112 0.00001 -0.00016
O14 -0.00016 0.00029 -0.00040
O15 0.00051 0.00069 0.00038
O16 -0.00374 -0.00838 0.00289
O17 0.00056 0.00021 0.00004
O18 -0.00060 -0.00104 0.00112
Na1 0.00006 0.00007 -0.00029
Na2 0.00057 0.00059 0.00040
Na3 0.00041 0.00050 0.00023
Na4 -0.00023 0.00025 0.00031
Na5 -0.00153 -0.00020 -0.00332
Na6 -0.00062 -0.00002 0.00038
Na7 0.00121 -0.00056 0.00006
K1 0.02146 0.00917 0.00149
K2 -0.00038 -0.00470 -0.00297
K3 -0.00036 0.00122 0.00091
K4 0.00046 -0.00028 0.00066
K5 -0.00078 0.00157 0.00075
K6 -0.00276 -0.00164 0.00496
K7 0.00045 0.00170 -0.00130
Ag1 -0.00107 -0.00173 -0.00013
Ag2 0.00041 0.00174 -0.00336
Ag3 0.00016 0.00129 -0.00020
Ag4 -0.00088 -0.00283 -0.00198
Ag5 -0.00161 -0.00003 -0.00048
Ag6 0.00212 0.00063 -0.00099
Ag7 -0.00435 -0.00366 0.00593
Hg1 -0.00187 0.00145 -0.00390
Hg2 0.00088 0.00099 -0.00063
Hg3 0.00130 -0.00233 -0.00065
Hg4 0.00075 -0.00097 -0.00010
Hg5 -0.00210 0.00036 0.00108
Hg6 -0.00270 0.00167 0.00657
Hg7 -0.00361 0.00081 -0.00222
Hg8 -0.00052 0.00140 -0.00020
Tl1 -0.00247 0.00022 0.00154
Tl2 -0.00007 0.00049 0.00040
Tl3 -0.00108 0.00668 0.00071
Tl4 0.00001 0.00143 0.00062
Tl5 0.00066 0.00012 0.00000
Tl6 -0.00246 -0.00217 -0.00069
Tl7 -0.00007 -0.00240 -0.00158

K1 moved by 0.00190 0.01488 0.00001
O1 0.00090 0.00297 -0.00114
O2 -0.00092 0.00018 -0.00034
O3 -0.00094 0.00013 0.00020
O4 0.00138 -0.00070 0.00333
O5 -0.00156 -0.00211 -0.00168
O6 0.00058 0.00063 0.00084
O7 -0.00075 -0.00199 -0.00120
O8 0.00076 -0.00038 -0.00108
O9 -0.00032 -0.00517 -0.00082
O10 -0.00203 0.00340 0.00054
O11 -0.00043 0.00036 -0.00059
O12 -0.00122 -0.00023 0.00156
O13 0.00197 -0.00189 -0.00009
O14 0.00056 0.00140 -0.00039
O15 -0.00075 -0.00417 0.00068
O16 0.00838 0.02471 -0.00793
O17 -0.00006 0.00021 -0.00007
O18 -0.00065 -0.00099 0.00112
Na1 0.00060 0.00042 -0.00032
Na2 0.00063 0.00061 0.00036
Na3 0.00055 0.00208 -0.00014
Na4 0.00011 0.00014 -0.00011
Na5 -0.00099 -0.00054 -0.00282
Na6 -0.00090 -0.00012 0.00061
Na7 0.00063 0.00036 -0.00263
K1 -0.01176 -0.05312 0.00725
K2 0.00382 0.00411 0.00635
K3 -0.00039 0.00166 0.00085
K4 0.00001 0.00055 -0.00039
K5 -0.00071 0.00194 0.00066
K6 0.00335 -0.00067 -0.00256
K7 -0.00147 0.00385 -0.00100
Ag1 -0.00051 -0.00056 0.00006
Ag2 0.00074 0.00137 -0.00294
Ag3 0.00020 0.00114 -0.00005
Ag4 0.00253 0.00197 0.00830
Ag5 -0.00114 -0.00025 -0.00029
Ag6 0.00214 0.00052 -0.00081
Ag7 0.00708 0.00066 0.00022
Hg1 -0.00227 0.00015 -0.00160
Hg2 0.00085 0.00086 -0.00037
Hg3 0.00148 -0.00236 -0.00087
Hg4 0.00133 -0.00078 0.00023
Hg5 0.00017 -0.00394 0.00007
Hg6 -0.00144 0.00017 0.00226
Hg7 -0.00014 -0.00076 -0.00071
Hg8 -0.00058 0.00173 0.00003
Tl1 -0.00342 0.00267 0.00118
Tl2 0.00029 0.00190 -0.00064
Tl3 -0.00754 0.01337 -0.00105
Tl4 0.00011 0.00190 0.00108
Tl5 0.00072 -0.00034 -0.00076
Tl6 0.00102 0.00489 0.00006
Tl7 0.00004 -0.00195 -0.00235

K1 moved by -0.00190 -0.01488 -0.00001
O1 -0.00064 -0.00233 0.00110
O2 -0.00074 0.00067 -0.00093
O3 -0.00042 -0.00164 0.00077
O4 -0.00001 0.00012 -0.00104
O5 -0.00135 -0.00056 -0.00101
O6 0.00084 0.00133 -0.00073
O7 0.00015 -0.00117 0.00033
O8 0.00080 0.00045 -0.00017
O9 0.00081 0.00319 -0.00109
O10 0.00169 -0.00001 0.00149
O11 0.00058 -0.00089 -0.00058
O12 -0.00129 -0.00069 0.00088
O13 0.00116 0.00157 -0.00051
O14 0.00046 -0.00108 -0.00079
O15 0.00140 0.00274 0.00004
O16 -0.00904 -0.02882 0.00993
O17 -0.00097 0.00058 -0.00006
O18 -0.00069 -0.00058 0.00079
Na1 0.00030 -0.00044 -0.00009
Na2 0.00073 0.00006 0.00085
Na3 -0.00011 -0.00048 0.00034
Na4 0.00000 0.00035 0.00052
Na5 -0.00109 0.00045 -0.00319
Na6 -0.00072 0.00015 0.00017
Na7 0.00043 -0.00133 0.00264
K1 0.01220 0.05503 -0.00809
K2 -0.00431 -0.00529 -0.00584
K3 -0.00051 0.00083 0.00112
K4 0.00018 -0.00113 0.00168
K5 -0.00039 0.00079 0.00076
K6 -0.00285 0.00096 0.00388
K7 0.00187 -0.00319 -0.00176
Ag1 0.00013 -0.00087 -0.00094
Ag2 0.00050 0.00180 -0.00397
Ag3 0.00021 0.00146 -0.00007
Ag4 -0.00252 -0.00219 -0.00371
Ag5 -0.00090 0.00012 -0.00033
Ag6 0.00239 0.00059 -0.00119
Ag7 -0.00451 -0.00040 0.00471
Hg1 0.00270 -0.00004 -0.00029
Hg2 0.00082 0.00063 -0.00063
Hg3 0.00101 -0.00245 -0.00102
Hg4 0.00093 -0.00086 -0.00022
Hg5 0.00010 -0.00034 0.00018
Hg6 0.00167 -0.00085 -0.00117
Hg7 0.00041 0.00079 0.00056
Hg8 -0.00047 0.00127 -0.00014
Tl1 -0.00265 -0.00120 0.00158
Tl2 -0.00030 0.00000 0.00024
Tl3 0.00520 -0.01095 0.00514
Tl4 -0.00005 0.00097 0.00061
Tl5 -0.00029 0.00054 0.00064
Tl6 -0.00295 -0.00477 -0.00103
Tl7 0.00016 -0.00286 -0.00025

K1 moved by 0.00201 0.00466 0.01412
O1 0.00337 -0.00344 0.02288
O2 -0.00094 0.00073 -0.00125
O3 -0.00007 -0.00221 -0.00104
O4 0.00053 0.00008 0.00196
O5 -0.00166 -0.00092 -0.00195
O6 0.00114 0.00193 -0.00092
O7 -0.00081 -0.00238 -0.00145
O8 0.00083 0.00026 -0.00070
O9 0.00021 -0.00143 -0.00054
O10 -0.00332 0.00152 0.00358
O11 -0.00032 0.00003 -0.00008
O12 -0.00124 -0.00090 0.00002
O13 0.00156 -0.00063 0.00002
O14 -0.00048 -0.00051 -0.00367
O15 0.00057 -0.00015 0.00172
O16 0.00099 0.00267 0.00286
O17 -0.00268 0.00092 -0.00026
O18 -0.00036 -0.00044 0.00035
Na1 0.00056 -0.00046 -0.00050
Na2 0.00085 -0.00022 0.00126
Na3 0.00023 0.00099 -0.00031
Na4 0.00007 0.00032 0.00091
Na5 -0.00064 0.00051 -0.00264
Na6 -0.00077 0.00028 0.00116
Na7 0.00029 -0.00305 0.00257
K1 -0.00716 -0.01092 -0.05084
K2 0.00431 0.00704 0.00444
K3 -0.00040 0.00126 0.00123
K4 -0.00006 -0.00113 0.00118
K5 -0.00057 0.00143 0.00062
K6 -0.00331 -0.00194 0.00220
K7 -0.00018 0.00090 -0.00233
Ag1 0.00010 -0.00044 -0.00069
Ag2 0.00045 0.00176 -0.00376
Ag3 0.00096 0.00074 0.00051
Ag4 0.00532 0.00730 0.01118
Ag5 -0.00110 -0.00049 0.00023
Ag6 0.00231 0.00045 -0.00069
Ag7 -0.00012 -0.00066 0.00092
Hg1 0.00627 -0.00172 0.00251
Hg2 0.00070 0.00086 -0.00012
Hg3 0.00122 -0.00159 -0.00032
Hg4 0.00165 -0.00056 0.00013
Hg5 0.00049 -0.00334 -0.00149
Hg6 -0.00653 0.00301 0.00783
Hg7 0.00296 -0.00099 0.00083
Hg8 -0.00081 0.00169 0.00051
Tl1 -0.00319 0.00100 0.00116
Tl2 -0.00007 0.00070 0.00020
Tl3 -0.00085 0.00088 -0.00008
Tl4 0.00026 0.00158 0.00102
Tl5 -0.00028 0.00053 0.00263
Tl6 -0.00003 0.00208 -0.00180
Tl7 -0.00019 -0.00297 -0.00107

K1 moved by -0.00201 -0.00466 -0.01412
O1 -0.00335 0.00456 -0.02452
O2 -0.00072 0.00011 -0.00001
O3 -0.00131 0.00072 0.00204
O4 0.00084 -0.00067 0.00038
O5 -0.00125 -0.00177 -0.00075
O6 0.00027 0.00000 0.00105
O7 0.00021 -0.00078 0.00057
O8 0.00074 -0.00019 -0.00054
O9 0.00027 -0.00058 -0.00137
O10 0.00300 0.00190 -0.00160
O11 0.00047 -0.00057 -0.00109
O12 -0.00126 -0.00001 0.00244
O13 0.00157 0.00031 -0.00063
O14 0.00147 0.00081 0.00244
O15 0.00011 -0.00127 -0.00100
O16 -0.00105 -0.00480 -0.00163
O17 0.00169 -0.00014 0.00014
O18 -0.00099 -0.00114 0.00157
Na1 0.00033 0.00045 0.00009
Na2 0.00050 0.00090 -0.00006
Na3 0.00021 0.00064 0.00050
Na4 0.00004 0.00017 -0.00052
Na5 -0.00145 -0.00061 -0.00338
Na6 -0.00085 -0.00025 -0.00039
Na7 0.00077 0.00204 -0.00257
K1 0.00740 0.00972 0.05229
K2 -0.00482 -0.00833 -0.00385
K3 -0.00050 0.00123 0.00074
K4 0.00025 0.00056 0.00013
K5 -0.00054 0.00130 0.00080
K6 0.00387 0.00230 -0.00086
K7 0.00061 -0.00028 -0.00043
Ag1 -0.00049 -0.00099 -0.00018
Ag2 0.00079 0.00140 -0.00314
Ag3 -0.00054 0.00186 -0.00062
Ag4 -0.00514 -0.00724 -0.00641
Ag5 -0.00094 0.00035 -0.00086
Ag6 0.00221 0.00065 -0.00130
Ag7 0.00283 0.00092 0.00395
Hg1 -0.00598 0.00189 -0.00451
Hg2 0.00098 0.00063 -0.00089
Hg3 0.00127 -0.00322 -0.00157
Hg4 0.00062 -0.00109 -0.00011
Hg5 -0.00022 -0.00093 0.00175
Hg6 0.00650 -0.00357 -0.00651
Hg7 -0.00260 0.00098 -0.00097
Hg8 -0.00023 0.00132 -0.00062
Tl1 -0.00288 0.00047 0.00160
Tl2 0.00007 0.00120 -0.00061
Tl3 -0.00171 0.00191 0.00405
Tl4 -0.00018 0.00129 0.00068
Tl5 0.00073 -0.00033 -0.00281
Tl6 -0.00196 -0.00203 0.00078
Tl7 0.00039 -0.00184 -0.00154

K2 moved by 0.01500 0.00000 0.00001
O1 0.00284 -0.00115 0.00103
O2 -0.00092 -0.00054 -0.00141
O3 -0.00228 -0.00115 0.00151
O4 0.00051 -0.00016 -0.00042
O5 -0.00255 -0.00218 -0.00269
O6 0.00017 -0.00008 0.00014
O7 0.00204 -0.00161 0.00197
O8 0.00093 0.00009 -0.00058
O9 0.00007 -0.00033 -0.00126
O10 0.00506 -0.00194 0.00020
O11 -0.00071 0.00085 0.00008
O12 -0.00165 -0.00023 0.00045
O13 0.00441 -0.00026 -0.00023
O14 0.00096 0.00025 -0.00074
O15 0.00041 0.00023 -0.00003
O16 0.00206 -0.00094 0.00092
O17 -0.00019 0.00074 -0.00037
O18 -0.00116 -0.00070 0.00101
Na1 0.00084 -0.00010 -0.00010
Na2 0.00086 0.00032 0.00071
Na3 -0.00153 0.00059 0.00032
Na4 0.00039 0.00029 0.00025
Na5 0.00496 -0.00307 0.00065
Na6 -0.00190 -0.00006 0.00143
Na7 0.00031 -0.00042 0.00030
K1 0.00015 0.00391 0.00357
K2 -0.04258 0.00372 -0.00627
K3 -0.00063 0.00130 0.00101
K4 -0.00026 -0.00019 0.00061
K5 -0.00029 0.00122 0.00053
K6 0.00102 0.00065 0.00067
K7 -0.00006 0.00046 -0.00148
Ag1 0.00205 -0.00001 -0.00137
Ag2 0.00775 0.00053 -0.00422
Ag3 0.00016 0.00146 -0.00011
Ag4 -0.00009 -0.00017 0.00220
Ag5 -0.00082 -0.00020 -0.00040
Ag6 0.00287 0.00021 -0.00104
Ag7 0.00046 0.00001 -0.00039
Hg1 -0.00230 -0.00193 -0.00018
Hg2 0.00072 0.00064 -0.00042
Hg3 0.00195 -0.00282 -0.00135
Hg4 0.00112 -0.00079 -0.00010
Hg5 0.00114 -0.00386 -0.00076
Hg6 0.00011 -0.00024 0.00067
Hg7 0.00010 0.00011 -0.00032
Hg8 0.00031 0.00286 0.00118
Tl1 -0.00020 -0.00899 0.00194
Tl2 0.00038 0.00118 -0.00003
Tl3 0.00130 0.00056 0.00495
Tl4 0.01082 0.01322 0.00115
Tl5 0.00100 0.00149 -0.00150
Tl6 -0.00059 -0.00043 -0.00043
Tl7 0.00051 -0.00236 -0.00111

K2 moved by -0.01500 0.00000 -0.00001
O1 -0.00255 0.00188 -0.00109
O2 -0.00074 0.00139 0.00014
O3 0.00091 -0.00035 -0.00051
O4 0.00086 -0.00043 0.00271
O5 -0.00036 -0.00053 -0.00002
O6 0.00124 0.00202 -0.00002
O7 -0.00281 -0.00170 -0.00309
O8 0.00063 -0.00002 -0.00066
O9 0.00041 -0.00166 -0.00063
O10 -0.00576 0.00572 0.00205
O11 0.00087 -0.00140 -0.00125
O12 -0.00085 -0.00069 0.00200
O13 -0.00129 -0.00009 -0.00038
O14 0.00005 0.00008 -0.00044
O15 0.00026 -0.00168 0.00077
O16 -0.00214 -0.00125 0.00035
O17 -0.00083 0.00004 0.00024
O18 -0.00019 -0.00088 0.00091
Na1 0.00005 0.00009 -0.00031
Na2 0.00050 0.00036 0.00051
Na3 0.00196 0.00107 -0.00017
Na4 -0.00028 0.00021 0.00015
Na5 -0.00711 0.00304 -0.00674
Na6 0.00029 0.00008 -0.00062
Na7 0.00075 -0.00055 -0.00032
K1 -0.00022 -0.00425 -0.00339
K2 0.04273 -0.00460 0.00691
K3 -0.00027 0.00119 0.00096
K4 0.00045 -0.00038 0.00070
K5 -0.00081 0.00151 0.00089
K6 -0.00049 -0.00030 0.00065
K7 0.00050 0.00016 -0.00128
Ag1 -0.00249 -0.00142 0.00052
Ag2 -0.00624 0.00258 -0.00274
Ag3 0.00025 0.00114 0.00000
Ag4 0.00004 -0.00006 0.00224
Ag5 -0.00122 0.00006 -0.00022
Ag6 0.00165 0.00090 -0.00094
Ag7 0.00222 0.00025 0.00531
Hg1 0.00272 0.00204 -0.00171
Hg2 0.00096 0.00085 -0.00059
Hg3 0.00054 -0.00200 -0.00055
Hg4 0.00114 -0.00086 0.00010
Hg5 -0.00091 -0.00041 0.00102
Hg6 0.00010 -0.00040 0.00044
Hg7 0.00019 -0.00009 0.00019
Hg8 -0.00138 0.00015 -0.00129
Tl1 -0.00584 0.01029 0.00080
Tl2 -0.00038 0.00071 -0.00037
Tl3 -0.00380 0.00213 -0.00088
Tl4 -0.01099 -0.01067 0.00056
Tl5 -0.00057 -0.00127 0.00133
Tl6 -0.00142 0.00045 -0.00060
Tl7 -0.00031 -0.00245 -0.00150

K2 moved by 0.00190 0.01488 0.00001
O1 0.00016 -0.00063 0.00292
O2 -0.00100 -0.00064 -0.00124
O3 -0.00134 0.00094 0.00055
O4 0.00070 -0.00025 0.00125
O5 -0.00176 -0.00302 -0.00255
O6 0.00000 -0.00084 0.00069
O7 -0.00045 0.00101 0.00071
O8 0.00059 -0.00031 0.00009
O9 0.00109 -0.00143 0.00018
O10 -0.00121 0.00616 0.00082
O11 0.00032 -0.00131 -0.00085
O12 -0.00094 -0.00018 0.00193
O13 0.00041 -0.00379 -0.00009
O14 0.00053 0.00058 -0.00118
O15 0.00049 -0.00312 0.00080
O16 -0.00044 0.00289 0.00013
O17 0.00180 -0.00031 0.00018
O18 -0.00073 -0.00115 0.00127
Na1 0.00021 0.00104 -0.00004
Na2 0.00053 0.00122 0.00004
Na3 -0.00020 0.00373 -0.00551
Na4 -0.00008 0.00019 -0.00025
Na5 -0.00354 -0.00158 -0.00422
Na6 -0.00095 -0.00150 0.00055
Na7 0.00049 -0.00056 0.00024
K1 0.00413 0.00453 0.00673
K2 -0.00134 -0.03841 -0.00151
K3 -0.00051 0.00143 0.00065
K4 0.00022 0.00106 0.00085
K5 -0.00052 0.00146 0.00047
K6 0.00078 0.00074 0.00060
K7 0.00050 0.00134 -0.00146
Ag1 -0.00050 -0.00229 -0.00076
Ag2 0.00030 0.00001 -0.00312
Ag3 0.00038 0.00136 0.00006
Ag4 -0.00008 -0.00033 0.00213
Ag5 -0.00106 -0.00013 -0.00024
Ag6 0.00221 0.00055 -0.00044
Ag7 0.00130 -0.00066 0.00412
Hg1 -0.00590 0.00772 -0.00406
Hg2 0.00099 0.00130 -0.00096
Hg3 0.00166 -0.00311 -0.00094
Hg4 0.00106 -0.00078 0.00005
Hg5 -0.00056 -0.00032 0.00151
Hg6 0.00017 -0.00036 0.00046
Hg7 0.00010 -0.00007 -0.00014
Hg8 0.00012 0.00321 0.00170
Tl1 -0.01346 0.01295 0.00058
Tl2 0.00032 0.00083 -0.00006
Tl3 -0.00161 0.00037 0.00140
Tl4 0.01538 0.01027 0.00165
Tl5 0.00237 0.00076 -0.00288
Tl6 -0.00143 0.00105 -0.00104
Tl7 0.00035 -0.00164 -0.00165

K2 moved by -0.00190 -0.01488 -0.00001
O1 0.00021 0.00160 -0.00299
O2 -0.00066 0.00148 -0.00003
O3 -0.00003 -0.00243 0.00043
O4 0.00067 -0.00035 0.00107
O5 -0.00116 0.00032 -0.00016
O6 0.00141 0.00278 -0.00057
O7 -0.00026 -0.00423 -0.00169
O8 0.00098 0.00039 -0.00133
O9 -0.00062 -0.00056 -0.00209
O10 0.00072 -0.00263 0.00129
O11 -0.00017 0.00078 -0.00032
O12 -0.00157 -0.00073 0.00052
O13 0.00270 0.00316 -0.00049
O14 0.00049 -0.00026 -0.00001
O15 0.00019 0.00169 -0.00007
O16 0.00036 -0.00506 0.00111
O17 -0.00278 0.00109 -0.00031
O18 -0.00061 -0.00043 0.00065
Na1 0.00068 -0.00105 -0.00037
Na2 0.00082 -0.00053 0.00116
Na3 0.00064 -0.00211 0.00576
Na4 0.00019 0.00030 0.00065
Na5 0.00149 0.00145 -0.00178
Na6 -0.00066 0.00152 0.00026
Na7 0.00057 -0.00040 -0.00026
K1 -0.00410 -0.00485 -0.00644
K2 0.00120 0.03736 0.00209
K3 -0.00038 0.00107 0.00132
K4 -0.00003 -0.00164 0.00046
K5 -0.00059 0.00127 0.00095
K6 -0.00026 -0.00039 0.00072
K7 -0.00007 -0.00072 -0.00130
Ag1 0.00013 0.00087 -0.00012
Ag2 0.00091 0.00317 -0.00377
Ag3 0.00003 0.00124 -0.00017
Ag4 0.00004 0.00010 0.00231
Ag5 -0.00098 0.00000 -0.00039
Ag6 0.00231 0.00056 -0.00155
Ag7 0.00137 0.00090 0.00075
Hg1 0.00616 -0.00735 0.00208
Hg2 0.00069 0.00020 -0.00005
Hg3 0.00083 -0.00170 -0.00094
Hg4 0.00120 -0.00086 -0.00005
Hg5 0.00081 -0.00396 -0.00125
Hg6 0.00005 -0.00028 0.00065
Hg7 0.00019 0.00008 0.00000
Hg8 -0.00118 -0.00019 -0.00183
Tl1 0.00765 -0.01174 0.00218
Tl2 -0.00032 0.00106 -0.00035
Tl3 -0.00092 0.00235 0.00258
Tl4 -0.01565 -0.00756 0.00004
Tl5 -0.00190 -0.00057 0.00270
Tl6 -0.00058 -0.00104 0.00002
Tl7 -0.00016 -0.00317 -0.00096

K2 moved by 0.00201 0.00466 0.01412
O1 0.00048 0.00017 0.00296
O2 -0.00130 -0.00085 -0.00211
O3 -0.00053 -0.00085 0.00075
O4 0.00021 0.00011 -0.00095
O5 -0.00186 -0.00163 -0.00094
O6 0.00166 0.00284 -0.00022
O7 -0.00152 -0.00218 0.00389
O8 0.00104 0.00046 -0.00102
O9 -0.00003 0.00008 0.00012
O10 -0.00153 0.00443 0.00351
O11 0.00017 -0.00103 -0.00097
O12 -0.00183 0.00018 -0.00042
O13 0.00169 -0.00088 0.00315
O14 0.00067 0.00020 -0.00220
O15 0.00039 -0.00143 0.00069
O16 -0.00069 -0.00017 0.00662
O17 -0.00026 0.00026 0.00031
O18 -0.00045 -0.00046 0.00055
Na1 0.00048 0.00029 -0.00034
Na2 0.00080 0.00058 0.00061
Na3 -0.00010 -0.00355 0.00262
Na4 0.00000 0.00013 0.00023
Na5 0.00272 -0.00257 -0.00311
Na6 0.00034 -0.00071 0.00688
Na7 0.00056 -0.00039 0.00097
K1 0.00441 0.00713 0.00442
K2 -0.01065 -0.01296 -0.03233
K3 -0.00047 0.00102 0.00142
K4 -0.00005 0.00021 0.00062
K5 -0.00041 0.00122 0.00072
K6 0.00043 0.00036 0.00020
K7 0.00018 0.00059 -0.00157
Ag1 -0.00059 -0.00195 -0.00068
Ag2 -0.00014 0.00154 -0.00418
Ag3 0.00041 0.00136 0.00008
Ag4 -0.00021 -0.00024 0.00245
Ag5 -0.00109 -0.00005 0.00019
Ag6 0.00245 0.00046 -0.00080
Ag7 -0.00196 0.00183 0.00752
Hg1 -0.00039 0.00023 -0.00223
Hg2 0.00064 0.00034 -0.00001
Hg3 0.00185 -0.00240 -0.00047
Hg4 0.00117 -0.00074 0.00018
Hg5 -0.00044 -0.00029 0.00096
Hg6 0.00027 -0.00034 0.00076
Hg7 -0.00011 0.00028 0.00010
Hg8 0.00070 0.00455 0.00237
Tl1 -0.00578 0.00375 -0.00148
Tl2 0.00013 0.00016 0.00094
Tl3 0.00359 -0.00102 0.00429
Tl4 0.00696 0.00630 -0.00329
Tl5 -0.00068 -0.00156 -0.00045
Tl6 -0.00125 -0.00014 -0.00092
Tl7 -0.00001 -0.00270 -0.00031

K2 moved by -0.00201 -0.00466 -0.01412
O1 -0.00019 0.00056 -0.00301
O2 -0.00035 0.00171 0.00084
O3 -0.00083 -0.00065 0.00021
O4 0.00116 -0.00070 0.00326
O5 -0.00106 -0.00106 -0.00178
O6 -0.00025 -0.00090 0.00034
O7 0.00054 -0.00125 -0.00524
O8 0.00052 -0.00038 -0.00022
O9 0.00051 -0.00206 -0.00201
O10 0.00106 -0.00091 -0.00140
O11 -0.00002 0.00049 -0.00020
O12 -0.00066 -0.00110 0.00287
O13 0.00142 0.00054 -0.00378
O14 0.00034 0.00013 0.00103
O15 0.00029 0.00000 0.00005
O16 0.00080 -0.00204 -0.00457
O17 -0.00076 0.00052 -0.00044
O18 -0.00089 -0.00112 0.00136
Na1 0.00041 -0.00031 -0.00007
Na2 0.00055 0.00009 0.00061
Na3 0.00053 0.00513 -0.00245
Na4 0.00012 0.00036 0.00018
Na5 -0.00479 0.00249 -0.00287
Na6 -0.00197 0.00076 -0.00621
Na7 0.00051 -0.00058 -0.00099
K1 -0.00436 -0.00735 -0.00422
K2 0.01055 0.01180 0.03231
K3 -0.00042 0.00148 0.00055
K4 0.00023 -0.00079 0.00069
K5 -0.00070 0.00151 0.00070
K6 0.00009 -0.00002 0.00112
K7 0.00025 0.00003 -0.00119
Ag1 0.00022 0.00052 -0.00021
Ag2 0.00134 0.00163 -0.00272
Ag3 0.00000 0.00124 -0.00020
Ag4 0.00016 0.00001 0.00198
Ag5 -0.00095 -0.00009 -0.00081
Ag6 0.00207 0.00065 -0.00119
Ag7 0.00455 -0.00154 -0.00251
Hg1 0.00080 -0.00015 0.00034
Hg2 0.00104 0.00116 -0.00099
Hg3 0.00063 -0.00241 -0.00141
Hg4 0.00109 -0.00090 -0.00017
Hg5 0.00070 -0.00399 -0.00072
Hg6 -0.00006 -0.00030 0.00035
Hg7 0.00040 -0.00027 -0.00024
Hg8 -0.00180 -0.00155 -0.00250
Tl1 -0.00032 -0.00221 0.00426
Tl2 -0.00014 0.00172 -0.00133
Tl3 -0.00604 0.00370 -0.00026
Tl4 -0.00687 -0.00340 0.00507
Tl5 0.00113 0.00176 0.00032
Tl6 -0.00075 0.00016 -0.00011
Tl7 0.00020 -0.00211 -0.00230

K3 moved by 0.01500 0.00000 0.00001
O1 0.00061 0.00022 -0.00049
O2 -0.00025 0.00238 -0.00035
O3 -0.00065 -0.00068 0.00089
O4 0.01088 0.00884 -0.00108
O5 -0.00213 -0.00125 -0.00102
O6 0.00538 0.00147 0.00214
O7 -0.00064 -0.00110 0.00017
O8 0.00319 0.00089 0.00241
O9 0.00284 -0.00081 0.00042
O10 -0.00040 0.00181 0.00095
O11 0.00012 0.00001 -0.00033
O12 -0.00253 -0.00202 0.00251
O13 0.00192 -0.00016 -0.00068
O14 0.00082 -0.00001 -0.00063
O15 0.00034 -0.00046 0.00029
O16 0.00127 -0.00047 0.00003
O17 -0.00068 0.00043 0.00021
O18 -0.00473 -0.00030 0.00169
Na1 0.00060 -0.00004 -0.00021
Na2 0.00190 -0.00008 -0.00040
Na3 0.00059 -0.00047 0.00457
Na4 0.00139 -0.00022 0.00060
Na5 -0.00088 -0.00006 -0.00328
Na6 -0.00115 0.00021 0.00028
Na7 -0.00136 -0.00105 0.00015
K1 -0.00011 -0.00011 0.00012
K2 -0.00040 -0.00061 0.00032
K3 -0.04838 -0.01516 -0.00693
K4 -0.00065 -0.00014 0.00062
K5 0.00495 0.00076 -0.00239
K6 0.00039 0.00012 0.00085
K7 0.00065 0.00065 -0.00069
Ag1 0.00014 -0.00087 -0.00023
Ag2 0.00071 0.00159 -0.00371
Ag3 0.00024 0.00184 0.00002
Ag4 -0.00013 -0.00003 0.00213
Ag5 -0.00067 -0.00042 -0.00053
Ag6 0.00264 0.00065 -0.00079
Ag7 0.00120 0.00001 0.00269
Hg1 -0.00013 0.00013 -0.00117
Hg2 0.00911 0.00670 -0.00407
Hg3 0.00165 -0.00219 -0.00095
Hg4 0.00142 -0.00102 0.00005
Hg5 0.00020 -0.00231 0.00002
Hg6 0.00016 -0.00009 0.00084
Hg7 0.00029 0.00045 -0.00026
Hg8 0.00025 0.00007 -0.00124
Tl1 -0.00348 0.00068 0.00109
Tl2 0.00883 -0.00426 -0.00001
Tl3 -0.00224 0.00357 -0.00196
Tl4 0.00016 0.00151 0.00054
Tl5 -0.00174 -0.00306 0.00226
Tl6 -0.00176 -0.00116 -0.00134
Tl7 0.01027 0.00562 0.00594

K3 moved by -0.01500 0.00000 -0.00001
O1 -0.00035 0.00047 0.00045
O2 -0.00150 -0.00144 -0.00087
O3 -0.00069 -0.00083 0.00008
O4 -0.00911 -0.00879 0.00321
O5 -0.00079 -0.00143 -0.00169
O6 -0.00377 0.00047 -0.00173
O7 0.00004 -0.00206 -0.00106
O8 -0.00216 -0.00089 -0.00392
O9 -0.00234 -0.00118 -0.00238
O10 0.00007 0.00160 0.00107
O11 0.00004 -0.00054 -0.00084
O12 0.00005 0.00113 -0.00009
O13 0.00121 -0.00016 0.00008
O14 0.00019 0.00034 -0.00056
O15 0.00034 -0.00095 0.00043
O16 -0.00136 -0.00172 0.00120
O17 -0.00033 0.00036 -0.00034
O18 0.00338 -0.00131 0.00021
Na1 0.00029 0.00003 -0.00020
Na2 -0.00056 0.00077 0.00163
Na3 -0.00012 0.00209 -0.00440
Na4 -0.00127 0.00071 -0.00018
Na5 -0.00120 -0.00003 -0.00274
Na6 -0.00046 -0.00019 0.00050
Na7 0.00244 0.00003 -0.00016
K1 0.00007 -0.00025 0.00004
K2 -0.00003 -0.00053 0.00030
K3 0.04768 0.01689 0.00902
K4 0.00084 -0.00044 0.00067
K5 -0.00600 0.00196 0.00375
K6 0.00013 0.00021 0.00047
K7 -0.00022 -0.00003 -0.00208
Ag1 -0.00053 -0.00057 -0.00065
Ag2 0.00052 0.00158 -0.00320
Ag3 0.00017 0.00077 -0.00014
Ag4 0.00009 -0.00020 0.00230
Ag5 -0.00137 0.00029 -0.00009
Ag6 0.00189 0.00046 -0.00120
Ag7 0.00147 0.00025 0.00221
Hg1 0.00050 0.00000 -0.00073
Hg2 -0.00768 -0.00538 0.00309
Hg3 0.00083 -0.00263 -0.00093
Hg4 0.00085 -0.00064 -0.00005
Hg5 0.00006 -0.00195 0.00023
Hg6 0.00005 -0.00055 0.00027
Hg7 0.00001 -0.00044 0.00012
Hg8 -0.00131 0.00293 0.00113
Tl1 -0.00258 0.00078 0.00168
Tl2 -0.00898 0.00628 -0.00042
Tl3 -0.00029 -0.00087 0.00595
Tl4 -0.00008 0.00136 0.00116
Tl5 0.00215 0.00330 -0.00246
Tl6 -0.00026 0.00120 0.00035
Tl7 -0.00997 -0.01025 -0.00838

K3 moved by 0.00190 0.01488 0.00001
O1 -0.00039 0.00097 0.00092
O2 0.00201 0.00193 -0.00067
O3 0.00085 -0.00170 0.00127
O4 0.01153 0.01464 -0.00258
O5 -0.00116 -0.00142 -0.00186
O6 0.00107 0.00463 -0.00069
O7 -0.00019 -0.00250 -0.00075
O8 0.00037 0.00247 -0.00033
O9 0.00073 0.00176 -0.00100
O10 -0.00026 0.00128 0.00116
O11 0.00067 -0.00041 -0.00094
O12 -0.00184 -0.00133 0.00183
O13 0.00135 0.00009 -0.00052
O14 0.00030 -0.00163 -0.00009
O15 0.00021 0.00047 -0.00112
O16 0.00063 -0.00284 0.00317
O17 -0.00071 0.00062 -0.00011
O18 -0.00186 0.00137 0.00127
Na1 0.00038 -0.00016 -0.00005
Na2 0.00050 -0.00020 0.00084
Na3 -0.00088 -0.00097 -0.00122
Na4 0.00009 -0.00015 -0.00004
Na5 -0.00103 0.00014 -0.00327
Na6 -0.00056 0.00069 0.00021
Na7 -0.00017 0.00914 -0.00116
K1 -0.00001 0.00024 -0.00004
K2 -0.00018 -0.00040 0.00000
K3 -0.02286 -0.04127 0.00813
K4 0.00020 -0.00051 0.00216
K5 -0.00003 -0.00017 0.00043
K6 0.00017 0.00015 0.00066
K7 0.00055 0.00032 -0.00086
Ag1 -0.00001 -0.00070 -0.00047
Ag2 0.00065 0.00182 -0.00402
Ag3 0.00022 0.00187 0.00003
Ag4 0.00030 0.00135 0.00194
Ag5 -0.00109 0.00016 -0.00029
Ag6 0.00246 0.00099 -0.00107
Ag7 0.00081 0.00076 0.00248
Hg1 0.00062 0.00001 -0.00090
Hg2 0.00642 0.00244 -0.00209
Hg3 0.00118 -0.00190 -0.00094
Hg4 0.00069 -0.00052 0.00006
Hg5 0.00007 -0.00152 0.00024
Hg6 0.00014 -0.00028 0.00067
Hg7 0.00026 0.00048 0.00008
Hg8 -0.00094 0.00350 0.00127
Tl1 -0.00284 0.00014 0.00152
Tl2 -0.00364 -0.00088 -0.00196
Tl3 0.00064 0.00276 -0.00390
Tl4 0.00010 0.00149 0.00106
Tl5 -0.00267 0.00308 -0.00733
Tl6 -0.00190 -0.00012 0.00320
Tl7 0.00907 -0.00021 0.00578

K3 moved by -0.00190 -0.01488 -0.00001
O1 0.00067 -0.00029 -0.00096
O2 -0.00377 -0.00084 -0.00048
O3 -0.00220 0.00020 -0.00029
O4 -0.00927 -0.01437 0.00456
O5 -0.00176 -0.00127 -0.00085
O6 0.00032 -0.00268 0.00077
O7 -0.00041 -0.00066 -0.00013
O8 0.00116 -0.00240 -0.00091
O9 -0.00024 -0.00375 -0.00092
O10 -0.00006 0.00213 0.00087
O11 -0.00052 -0.00013 -0.00022
O12 -0.00066 0.00041 0.00061
O13 0.00178 -0.00041 -0.00009
O14 0.00071 0.00196 -0.00111
O15 0.00047 -0.00188 0.00185
O16 -0.00072 0.00064 -0.00190
O17 -0.00030 0.00016 -0.00001
O18 0.00051 -0.00293 0.00066
Na1 0.00052 0.00014 -0.00036
Na2 0.00086 0.00087 0.00037
Na3 0.00133 0.00256 0.00145
Na4 0.00002 0.00064 0.00044
Na5 -0.00105 -0.00024 -0.00274
Na6 -0.00106 -0.00068 0.00058
Na7 0.00120 -0.00992 0.00112
K1 -0.00003 -0.00060 0.00020
K2 -0.00025 -0.00074 0.00062
K3 0.02110 0.04270 -0.00605
K4 -0.00002 -0.00007 -0.00086
K5 -0.00110 0.00290 0.00101
K6 0.00036 0.00019 0.00066
K7 -0.00012 0.00031 -0.00190
Ag1 -0.00038 -0.00074 -0.00041
Ag2 0.00058 0.00135 -0.00288
Ag3 0.00020 0.00073 -0.00014
Ag4 -0.00035 -0.00164 0.00248
Ag5 -0.00095 -0.00029 -0.00033
Ag6 0.00207 0.00011 -0.00092
Ag7 0.00184 -0.00050 0.00242
Hg1 -0.00025 0.00012 -0.00100
Hg2 -0.00484 -0.00093 0.00108
Hg3 0.00130 -0.00291 -0.00094
Hg4 0.00159 -0.00114 -0.00005
Hg5 0.00019 -0.00275 0.00001
Hg6 0.00007 -0.00036 0.00044
Hg7 0.00003 -0.00048 -0.00022
Hg8 -0.00013 -0.00049 -0.00138
Tl1 -0.00323 0.00133 0.00124
Tl2 0.00365 0.00273 0.00155
Tl3 -0.00311 -0.00006 0.00783
Tl4 -0.00003 0.00138 0.00064
Tl5 0.00315 -0.00294 0.00733
Tl6 -0.00010 0.00014 -0.00426
Tl7 -0.00874 -0.00462 -0.00830

K3 moved by 0.00201 0.00466 0.01412
O1 0.00042 0.00043 -0.00092
O2 0.00195 -0.00055 0.00201
O3 -0.00193 0.00073 -0.00027
O4 0.00206 0.00126 0.00420
O5 -0.00110 -0.00178 -0.00205
O6 0.00323 0.00172 0.00668
O7 -0.00013 -0.00200 -0.00126
O8 0.00066 0.00090 0.00343
O9 0.00256 0.00010 -0.00618
O10 -0.00006 0.00175 0.00052
O11 0.00102 -0.00108 -0.00066
O12 -0.00144 -0.00105 0.00240
O13 0.00076 -0.00024 -0.00158
O14 0.00034 -0.00060 0.00032
O15 -0.00014 -0.00057 -0.00216
O16 0.00003 0.00084 -0.00010
O17 -0.00028 0.00040 -0.00036
O18 -0.00231 -0.00010 0.00274
Na1 0.00023 0.00018 0.00023
Na2 -0.00037 0.00056 0.00108
Na3 0.00415 -0.00191 0.00652
Na4 0.00077 -0.00014 0.00023
Na5 -0.00109 -0.00014 -0.00303
Na6 -0.00104 0.00001 0.00013
Na7 0.00012 0.00125 -0.00231
K1 0.00005 -0.00017 0.00033
K2 -0.00020 -0.00084 0.00075
K3 -0.01949 -0.00570 -0.02686
K4 0.00049 0.00133 0.00465
K5 -0.00282 0.00098 0.00042
K6 0.00050 0.00034 0.00136
K7 0.00090 0.00083 -0.00057
Ag1 -0.00035 -0.00060 -0.00035
Ag2 0.00048 0.00113 -0.00342
Ag3 0.00014 0.00180 -0.00015
Ag4 0.00023 0.00051 0.00150
Ag5 -0.00107 -0.00008 -0.00063
Ag6 0.00220 0.00098 -0.00072
Ag7 0.00186 0.00012 0.00251
Hg1 -0.00044 0.00001 -0.00088
Hg2 0.00331 0.00257 -0.00372
Hg3 0.00131 -0.00278 -0.00119
Hg4 0.00080 -0.00068 -0.00033
Hg5 0.00006 -0.00156 0.00045
Hg6 0.00017 -0.00034 0.00067
Hg7 0.00024 0.00003 0.00000
Hg8 -0.00084 0.00314 0.00159
Tl1 -0.00246 0.00030 0.00390
Tl2 0.00035 -0.00147 -0.00376
Tl3 -0.00407 -0.00288 0.00291
Tl4 0.00033 0.00148 0.00142
Tl5 0.00148 -0.00740 0.00531
Tl6 -0.00228 0.00413 0.00479
Tl7 0.01076 0.00485 0.00052

K3 moved by -0.00201 -0.00466 -0.01412
O1 -0.00015 0.00026 0.00088
O2 -0.00370 0.00157 -0.00315
O3 0.00057 -0.00223 0.00124
O4 -0.00074 -0.00190 -0.00188
O5 -0.00182 -0.00091 -0.00065
O6 -0.00140 0.00016 -0.00597
O7 -0.00048 -0.00117 0.00038
O8 0.00070 -0.00085 -0.00476
O9 -0.00207 -0.00212 0.00410
O10 -0.00026 0.00167 0.00149
O11 -0.00088 0.00054 -0.00051
O12 -0.00107 0.00013 0.00005
O13 0.00238 -0.00009 0.00099
O14 0.00068 0.00093 -0.00151
O15 0.00081 -0.00085 0.00288
O16 -0.00012 -0.00305 0.00132
O17 -0.00072 0.00038 0.00023
O18 0.00096 -0.00147 -0.00081
Na1 0.00066 -0.00019 -0.00064
Na2 0.00171 0.00012 0.00013
Na3 -0.00378 0.00359 -0.00641
Na4 -0.00065 0.00063 0.00017
Na5 -0.00099 0.00004 -0.00299
Na6 -0.00058 0.00002 0.00065
Na7 0.00094 -0.00227 0.00228
K1 -0.00008 -0.00019 -0.00017
K2 -0.00023 -0.00030 -0.00013
K3 0.01828 0.00824 0.02846
K4 -0.00030 -0.00187 -0.00327
K5 0.00171 0.00176 0.00103
K6 0.00003 0.00000 -0.00004
K7 -0.00049 -0.00022 -0.00220
Ag1 -0.00003 -0.00083 -0.00053
Ag2 0.00076 0.00204 -0.00348
Ag3 0.00028 0.00080 0.00004
Ag4 -0.00027 -0.00076 0.00293
Ag5 -0.00097 -0.00006 0.00001
Ag6 0.00233 0.00013 -0.00127
Ag7 0.00080 0.00014 0.00239
Hg1 0.00080 0.00012 -0.00102
Hg2 -0.00160 -0.00105 0.00271
Hg3 0.00118 -0.00203 -0.00069
Hg4 0.00146 -0.00097 0.00034
Hg5 0.00021 -0.00271 -0.00019
Hg6 0.00004 -0.00029 0.00044
Hg7 0.00005 -0.00002 -0.00014
Hg8 -0.00022 -0.00013 -0.00170
Tl1 -0.00360 0.00117 -0.00115
Tl2 -0.00031 0.00334 0.00336
Tl3 0.00158 0.00562 0.00111
Tl4 -0.00026 0.00139 0.00028
Tl5 -0.00101 0.00750 -0.00543
Tl6 0.00032 -0.00421 -0.00592
Tl7 -0.01040 -0.00958 -0.00315

K4 moved by 0.01500 0.00000 0.00001
O1 0.00297 0.00021 -0.00047
O2 -0.00133 0.00229 -0.00383
O3 -0.00092 -0.00025 0.00083
O4 0.00130 -0.00054 0.00212
O5 -0.00634 0.00278 -0.00134
O6 0.00717 -0.00363 -0.00318
O7 -0.00058 -0.00064 -0.00024
O8 0.00082 -0.00001 -0.00033
O9 0.00027 -0.00175 -0.00190
O10 -0.00071 0.00146 0.00204
O11 -0.00086 -0.00005 -0.00027
O12 -0.00170 -0.00072 0.00074
O13 0.00455 0.00106 0.00084
O14 0.00090 0.00048 -0.00090
O15 0.00863 -0.00252 0.00460
O16 0.00023 -0.00116 0.00071
O17 -0.00271 -0.00004 0.00030
O18 -0.00232 -0.00038 0.00083
Na1 0.00260 0.00007 -0.00021
Na2 0.00633 0.00094 0.00300
Na3 -0.00012 0.00082 0.00006
Na4 0.00087 -0.00005 0.00007
Na5 -0.00043 0.00021 -0.00288
Na6 -0.00110 -0.00021 0.00061
Na7 0.00011 -0.00056 0.00032
K1 -0.00039 -0.00022 -0.00002
K2 -0.00057 -0.00040 0.00016
K3 -0.00119 0.00146 0.00146
K4 -0.04040 -0.00303 -0.00167
K5 -0.00025 0.00135 0.00057
K6 0.00352 -0.00527 0.00271
K7 0.00021 0.00021 -0.00375
Ag1 0.00016 -0.00085 -0.00053
Ag2 0.00116 0.00172 -0.00331
Ag3 0.00018 0.00189 -0.00014
Ag4 -0.00007 -0.00038 0.00222
Ag5 -0.00073 -0.00016 -0.00039
Ag6 0.00343 0.00016 -0.00014
Ag7 0.00116 0.00006 0.00228
Hg1 0.00585 0.00725 -0.00331
Hg2 0.00086 0.00091 -0.00054
Hg3 0.00119 -0.00263 -0.00083
Hg4 0.00115 -0.00087 0.00000
Hg5 0.00033 -0.00248 -0.00050
Hg6 0.00014 -0.00040 0.00075
Hg7 0.00011 0.00012 -0.00026
Hg8 0.00197 -0.00597 0.00307
Tl1 -0.00165 0.00997 0.00694
Tl2 0.00139 0.00137 0.00076
Tl3 -0.00140 0.00188 0.00172
Tl4 0.00075 -0.00094 -0.00099
Tl5 -0.00113 -0.00155 0.00015
Tl6 -0.00004 0.00009 0.00195
Tl7 0.00670 -0.00112 -0.00978

K4 moved by -0.01500 0.00000 -0.00001
O1 -0.00270 0.00043 0.00043
O2 -0.00040 -0.00143 0.00251
O3 -0.00044 -0.00125 0.00015
O4 0.00008 -0.00004 0.00021
O5 0.00345 -0.00553 -0.00138
O6 -0.00559 0.00532 0.00306
O7 -0.00003 -0.00253 -0.00064
O8 0.00075 0.00008 -0.00091
O9 0.00021 -0.00024 0.00000
O10 0.00038 0.00196 -0.00002
O11 0.00102 -0.00049 -0.00091
O12 -0.00080 -0.00019 0.00170
O13 -0.00143 -0.00137 -0.00144
O14 0.00011 -0.00017 -0.00029
O15 -0.00748 0.00112 -0.00335
O16 -0.00032 -0.00104 0.00053
O17 0.00168 0.00086 -0.00044
O18 0.00100 -0.00120 0.00108
Na1 -0.00170 -0.00009 -0.00018
Na2 -0.00507 -0.00028 -0.00185
Na3 0.00056 0.00079 0.00013
Na4 -0.00076 0.00053 0.00032
Na5 -0.00165 -0.00031 -0.00314
Na6 -0.00052 0.00023 0.00017
Na7 0.00096 -0.00041 -0.00034
K1 0.00035 -0.00014 0.00018
K2 0.00014 -0.00075 0.00046
K3 0.00030 0.00104 0.00053
K4 0.04003 0.00277 0.00284
K5 -0.00085 0.00138 0.00085
K6 -0.00300 0.00554 -0.00136
K7 0.00024 0.00041 0.00099
Ag1 -0.00055 -0.00058 -0.00035
Ag2 0.00008 0.00145 -0.00360
Ag3 0.00023 0.00072 0.00002
Ag4 0.00003 0.00015 0.00221
Ag5 -0.00131 0.00003 -0.00024
Ag6 0.00110 0.00095 -0.00186
Ag7 0.00150 0.00020 0.00262
Hg1 -0.00554 -0.00734 0.00147
Hg2 0.00082 0.00058 -0.00047
Hg3 0.00130 -0.00218 -0.00105
Hg4 0.00111 -0.00078 0.00000
Hg5 -0.00007 -0.00179 0.00076
Hg6 0.00008 -0.00024 0.00036
Hg7 0.00018 -0.00011 0.00012
Hg8 -0.00302 0.00907 -0.00325
Tl1 -0.00445 -0.00841 -0.00411
Tl2 -0.00139 0.00052 -0.00116
Tl3 -0.00111 0.00082 0.00227
Tl4 -0.00066 0.00385 0.00271
Tl5 0.00156 0.00178 -0.00029
Tl6 -0.00195 -0.00007 -0.00297
Tl7 -0.00641 -0.00366 0.00697

K4 moved by 0.00190 0.01488 0.00001
O1 -0.00171 -0.00268 -0.00003
O2 -0.00028 0.00305 -0.00001
O3 0.00038 -0.00317 0.00058
O4 0.00071 0.00012 0.00053
O5 -0.00019 -0.00084 -0.00153
O6 -0.00118 0.00711 0.00196
O7 0.00056 -0.00306 -0.00050
O8 0.00077 0.00033 -0.00098
O9 -0.00012 -0.00031 -0.00272
O10 -0.00106 0.00050 0.00244
O11 -0.00008 0.00010 -0.00051
O12 -0.00150 -0.00092 0.00061
O13 0.00216 -0.00004 -0.00138
O14 0.00046 -0.00042 -0.00023
O15 0.00102 0.00228 0.00119
O16 0.00023 -0.00175 0.00063
O17 -0.00234 0.00096 0.00001
O18 -0.00055 0.00020 0.00045
Na1 0.00067 -0.00103 -0.00042
Na2 0.00192 -0.00128 0.00132
Na3 0.00015 0.00096 0.00059
Na4 -0.00026 0.00058 0.00091
Na5 -0.00070 0.00115 -0.00289
Na6 -0.00047 0.00080 0.00035
Na7 0.00058 -0.00043 -0.00051
K1 -0.00007 0.00066 -0.00110
K2 -0.00016 0.00079 0.00037
K3 -0.00039 0.00104 0.00279
K4 -0.00784 -0.03361 -0.00458
K5 -0.00056 0.00125 0.00096
K6 -0.00433 0.00303 -0.00149
K7 -0.00015 -0.00084 -0.00102
Ag1 0.00001 -0.00022 -0.00043
Ag2 0.00090 0.00275 -0.00363
Ag3 -0.00006 0.00126 -0.00008
Ag4 0.00005 0.00010 0.00225
Ag5 -0.00104 0.00004 -0.00044
Ag6 0.00210 0.00059 -0.00140
Ag7 0.00119 0.00029 0.00223
Hg1 0.01261 0.00665 -0.00337
Hg2 0.00074 0.00043 -0.00013
Hg3 0.00108 -0.00162 -0.00063
Hg4 0.00122 -0.00085 0.00004
Hg5 0.00020 -0.00240 -0.00080
Hg6 0.00006 -0.00028 0.00057
Hg7 0.00011 0.00003 -0.00002
Hg8 -0.00559 0.00664 -0.00456
Tl1 0.00698 0.00779 0.01039
Tl2 -0.00046 0.00059 -0.00035
Tl3 -0.00130 0.00162 0.00223
Tl4 -0.00278 0.00302 0.00198
Tl5 -0.00159 0.00654 0.00260
Tl6 -0.00064 -0.00085 -0.00011
Tl7 0.00058 -0.00666 -0.00206

K4 moved by -0.00190 -0.01488 -0.00001
O1 0.00198 0.00312 0.00005
O2 -0.00141 -0.00219 -0.00130
O3 -0.00176 0.00169 0.00039
O4 0.00066 -0.00071 0.00177
O5 -0.00274 -0.00183 -0.00118
O6 0.00277 -0.00532 -0.00203
O7 -0.00114 -0.00010 -0.00038
O8 0.00080 -0.00025 -0.00026
O9 0.00060 -0.00168 0.00081
O10 0.00074 0.00292 -0.00043
O11 0.00023 -0.00065 -0.00065
O12 -0.00100 0.00001 0.00184
O13 0.00094 -0.00012 0.00092
O14 0.00055 0.00074 -0.00095
O15 -0.00037 -0.00369 -0.00048
O16 -0.00032 -0.00044 0.00060
O17 0.00134 -0.00018 -0.00013
O18 -0.00079 -0.00179 0.00146
Na1 0.00022 0.00101 0.00000
Na2 -0.00054 0.00198 -0.00011
Na3 0.00029 0.00065 -0.00040
Na4 0.00037 -0.00009 -0.00051
Na5 -0.00138 -0.00125 -0.00313
Na6 -0.00115 -0.00078 0.00042
Na7 0.00049 -0.00053 0.00050
K1 0.00003 -0.00102 0.00126
K2 -0.00027 -0.00193 0.00026
K3 -0.00050 0.00147 -0.00082
K4 0.00808 0.03333 0.00574
K5 -0.00054 0.00148 0.00046
K6 0.00490 -0.00268 0.00283
K7 0.00059 0.00146 -0.00177
Ag1 -0.00039 -0.00121 -0.00044
Ag2 0.00034 0.00042 -0.00327
Ag3 0.00047 0.00134 -0.00004
Ag4 -0.00009 -0.00033 0.00218
Ag5 -0.00100 -0.00017 -0.00018
Ag6 0.00243 0.00051 -0.00060
Ag7 0.00147 -0.00004 0.00268
Hg1 -0.01255 -0.00673 0.00156
Hg2 0.00094 0.00107 -0.00088
Hg3 0.00142 -0.00319 -0.00126
Hg4 0.00104 -0.00080 -0.00004
Hg5 0.00007 -0.00187 0.00105
Hg6 0.00015 -0.00036 0.00054
Hg7 0.00018 -0.00002 -0.00012
Hg8 0.00442 -0.00357 0.00434
Tl1 -0.01285 -0.00622 -0.00742
Tl2 0.00046 0.00130 -0.00004
Tl3 -0.00121 0.00108 0.00177
Tl4 0.00283 -0.00014 -0.00026
Tl5 0.00207 -0.00646 -0.00280
Tl6 -0.00137 0.00086 -0.00093
Tl7 -0.00041 0.00184 -0.00052

K4 moved by 0.00201 0.00466 0.01412
O1 0.00052 0.00124 0.00304
O2 -0.00430 0.00459 -0.00244
O3 -0.00011 -0.00183 0.00165
O4 0.00092 0.00030 -0.00073
O5 -0.00114 -0.00129 0.00078
O6 -0.00138 0.00558 0.00587
O7 -0.00015 -0.00146 0.00115
O8 0.00072 -0.00059 -0.00190
O9 -0.00027 -0.00209 -0.00282
O10 -0.00035 0.00146 0.00115
O11 -0.00027 0.00045 -0.00113
O12 -0.00137 -0.00063 0.00115
O13 0.00312 -0.00312 0.00079
O14 0.00065 0.00063 -0.00098
O15 0.00513 -0.00148 0.00590
O16 0.00019 -0.00136 0.00000
O17 -0.00088 0.00043 0.00056
O18 0.00014 -0.00134 0.00011
Na1 0.00088 -0.00030 -0.00052
Na2 0.00387 0.00013 0.00027
Na3 0.00012 0.00131 0.00103
Na4 -0.00021 0.00065 0.00012
Na5 -0.00097 0.00009 -0.00317
Na6 -0.00074 0.00007 0.00036
Na7 0.00046 -0.00111 0.00097
K1 -0.00007 -0.00090 0.00055
K2 -0.00028 0.00006 0.00022
K3 -0.00053 0.00262 0.00505
K4 -0.00883 -0.01572 -0.03204
K5 -0.00052 0.00161 0.00131
K6 0.00146 -0.00223 -0.00093
K7 -0.00222 0.00035 0.00277
Ag1 -0.00007 -0.00054 -0.00029
Ag2 0.00104 0.00261 -0.00341
Ag3 0.00019 0.00086 -0.00011
Ag4 -0.00012 -0.00043 0.00230
Ag5 -0.00092 -0.00033 -0.00012
Ag6 0.00213 0.00019 -0.00170
Ag7 0.00105 0.00004 0.00265
Hg1 0.00146 0.00113 -0.00280
Hg2 0.00072 0.00100 -0.00028
Hg3 0.00138 -0.00209 -0.00109
Hg4 0.00112 -0.00087 0.00024
Hg5 0.00019 -0.00289 0.00001
Hg6 0.00016 -0.00019 0.00039
Hg7 0.00003 0.00012 -0.00009
Hg8 0.00164 -0.00402 -0.00248
Tl1 0.00708 0.01298 0.00703
Tl2 0.00086 0.00126 0.00154
Tl3 -0.00097 0.00191 0.00298
Tl4 -0.00316 0.00316 0.00015
Tl5 -0.00029 0.00534 -0.00046
Tl6 0.00037 -0.00017 0.00346
Tl7 -0.00742 -0.00521 0.00406

K4 moved by -0.00201 -0.00466 -0.01412
O1 -0.00024 -0.00060 -0.00308
O2 0.00257 -0.00375 0.00101
O3 -0.00126 0.00033 -0.00068
O4 0.00043 -0.00090 0.00305
O5 -0.00181 -0.00136 -0.00349
O6 0.00314 -0.00398 -0.00608
O7 -0.00045 -0.00170 -0.00203
O8 0.00085 0.00066 0.00065
O9 0.00074 0.00009 0.00093
O10 0.00001 0.00196 0.00089
O11 0.00042 -0.00099 -0.00003
O12 -0.00113 -0.00028 0.00129
O13 0.00001 0.00300 -0.00116
O14 0.00036 -0.00031 -0.00021
O15 -0.00394 0.00008 -0.00472
O16 -0.00028 -0.00083 0.00124
O17 -0.00014 0.00035 -0.00069
O18 -0.00148 -0.00024 0.00181
Na1 0.00002 0.00028 0.00011
Na2 -0.00251 0.00055 0.00096
Na3 0.00031 0.00032 -0.00083
Na4 0.00032 -0.00015 0.00028
Na5 -0.00110 -0.00018 -0.00284
Na6 -0.00088 -0.00005 0.00041
Na7 0.00060 0.00016 -0.00099
K1 0.00003 0.00054 -0.00039
K2 -0.00015 -0.00120 0.00040
K3 -0.00037 -0.00015 -0.00315
K4 0.00793 0.01502 0.03303
K5 -0.00058 0.00112 0.00011
K6 -0.00097 0.00259 0.00222
K7 0.00260 0.00027 -0.00549
Ag1 -0.00030 -0.00089 -0.00059
Ag2 0.00020 0.00056 -0.00349
Ag3 0.00023 0.00174 -0.00001
Ag4 0.00007 0.00020 0.00214
Ag5 -0.00112 0.00020 -0.00050
Ag6 0.00240 0.00091 -0.00029
Ag7 0.00161 0.00021 0.00226
Hg1 -0.00102 -0.00096 0.00090
Hg2 0.00096 0.00049 -0.00072
Hg3 0.00111 -0.00272 -0.00080
Hg4 0.00113 -0.00078 -0.00023
Hg5 0.00008 -0.00139 0.00023
Hg6 0.00005 -0.00045 0.00071
Hg7 0.00026 -0.00011 -0.00005
Hg8 -0.00267 0.00701 0.00242
Tl1 -0.01294 -0.01127 -0.00419
Tl2 -0.00086 0.00064 -0.00194
Tl3 -0.00154 0.00079 0.00102
Tl4 0.00321 -0.00028 0.00153
Tl5 0.00074 -0.00518 0.00034
Tl6 -0.00234 0.00018 -0.00445
Tl7 0.00773 0.00043 -0.00669

K5 moved by 0.01500 0.00000 0.00001
O1 -0.00011 0.00039 -0.00002
O2 -0.00225 0.00016 -0.00173
O3 -0.00039 -0.00059 0.00012
O4 0.00522 -0.00080 0.00075
O5 -0.00099 -0.00121 -0.00126
O6 0.00089 0.00097 0.00127
O7 -0.00056 -0.00162 0.00014
O8 -0.00221 -0.00078 -0.00349
O9 0.00432 -0.00103 -0.00165
O10 -0.00002 0.00153 0.00087
O11 0.00261 -0.00009 -0.00044
O12 -0.00028 0.00080 0.00019
O13 0.00034 -0.00047 0.00020
O14 0.00017 0.00019 -0.00038
O15 0.00028 -0.00091 -0.00078
O16 -0.00171 -0.00067 0.00086
O17 -0.00044 0.00035 -0.00039
O18 0.00198 -0.00230 0.00080
Na1 -0.00005 0.00020 0.00006
Na2 0.00061 0.00048 0.00102
Na3 0.00236 0.00119 -0.00022
Na4 -0.00060 0.00020 0.00055
Na5 -0.00116 0.00000 -0.00279
Na6 -0.00052 -0.00024 0.00049
Na7 0.00104 -0.00075 -0.00026
K1 0.00020 -0.00037 0.00009
K2 0.00005 -0.00057 0.00042
K3 0.00500 0.00110 -0.00212
K4 0.00039 -0.00033 0.00066
K5 -0.04107 0.00595 -0.00917
K6 0.00016 0.00031 0.00077
K7 0.00369 -0.00245 -0.00461
Ag1 -0.00078 0.00007 -0.00060
Ag2 0.00034 0.00152 -0.00329
Ag3 0.00023 0.00119 -0.00022
Ag4 0.00002 -0.00024 0.00183
Ag5 -0.00147 0.00047 -0.00012
Ag6 0.00193 0.00060 -0.00092
Ag7 0.00165 0.00008 0.00192
Hg1 0.00041 0.00002 -0.00084
Hg2 0.00427 -0.00480 0.00553
Hg3 0.00090 -0.00250 -0.00084
Hg4 0.00051 0.00198 -0.00150
Hg5 0.00043 -0.00208 0.00027
Hg6 0.00016 -0.00064 0.00046
Hg7 0.00010 -0.00041 0.00013
Hg8 -0.00078 0.00167 0.00003
Tl1 -0.00138 0.00022 0.00374
Tl2 0.00895 0.01109 0.00653
Tl3 0.00577 -0.01252 0.00840
Tl4 0.00042 0.00115 0.00014
Tl5 0.00041 0.00053 -0.00028
Tl6 0.00348 0.00685 0.00346
Tl7 -0.00245 -0.00289 -0.00369

K5 moved by -0.01500 0.00000 -0.00001
O1 0.00039 0.00030 -0.00002
O2 0.00059 0.00067 0.00046
O3 -0.00098 -0.00090 0.00085
O4 -0.00401 0.00043 0.00166
O5 -0.00192 -0.00147 -0.00145
O6 0.00050 0.00097 -0.00115
O7 -0.00005 -0.00154 -0.00103
O8 0.00400 0.00084 0.00227
O9 -0.00444 -0.00091 -0.00058
O10 -0.00030 0.00187 0.00115
O11 -0.00247 -0.00047 -0.00073
O12 -0.00222 -0.00170 0.00224
O13 0.00278 0.00013 -0.00080
O14 0.00084 0.00014 -0.00081
O15 0.00040 -0.00051 0.00152
O16 0.00161 -0.00153 0.00037
O17 -0.00056 0.00043 0.00026
O18 -0.00326 0.00075 0.00119
Na1 0.00095 -0.00021 -0.00046
Na2 0.00074 0.00020 0.00019
Na3 -0.00190 0.00044 0.00040
Na4 0.00071 0.00030 -0.00016
Na5 -0.00092 -0.00010 -0.00322
Na6 -0.00110 0.00026 0.00029
Na7 0.00003 -0.00021 0.00024
K1 -0.00024 0.00001 0.00007
K2 -0.00048 -0.00057 0.00020
K3 -0.00596 0.00141 0.00415
K4 -0.00021 -0.00024 0.00065
K5 0.04035 -0.00372 0.01069
K6 0.00037 0.00003 0.00054
K7 -0.00324 0.00303 0.00180
Ag1 0.00039 -0.00151 -0.00028
Ag2 0.00089 0.00165 -0.00361
Ag3 0.00018 0.00140 0.00010
Ag4 -0.00006 0.00001 0.00261
Ag5 -0.00057 -0.00060 -0.00050
Ag6 0.00260 0.00050 -0.00108
Ag7 0.00101 0.00017 0.00298
Hg1 -0.00005 0.00011 -0.00106
Hg2 -0.00251 0.00620 -0.00641
Hg3 0.00159 -0.00231 -0.00105
Hg4 0.00179 -0.00359 0.00148
Hg5 -0.00017 -0.00217 -0.00001
Hg6 0.00005 0.00001 0.00064
Hg7 0.00019 0.00042 -0.00027
Hg8 -0.00027 0.00135 -0.00014
Tl1 -0.00470 0.00125 -0.00099
Tl2 -0.00882 -0.00900 -0.00677
Tl3 -0.00830 0.01544 -0.00450
Tl4 -0.00035 0.00173 0.00155
Tl5 0.00004 -0.00034 0.00013
Tl6 -0.00553 -0.00693 -0.00457
Tl7 0.00266 -0.00194 0.00104

K5 moved by 0.00190 0.01488 0.00001
O1 0.00019 0.00028 0.00019
O2 -0.00175 0.00012 -0.00210
O3 -0.00054 -0.00098 0.00108
O4 -0.00022 0.00243 0.00209
O5 -0.00123 -0.00087 -0.00149
O6 0.00085 0.00192 0.00005
O7 -0.00026 -0.00191 -0.00015
O8 0.00098 0.00218 -0.00019
O9 0.00048 0.00200 -0.00093
O10 -0.00022 -0.00015 0.00078
O11 -0.00112 0.00045 0.00035
O12 -0.00115 -0.00072 0.00142
O13 0.00127 0.00050 -0.00058
O14 0.00083 -0.00051 -0.00018
O15 0.00002 0.00048 -0.00105
O16 0.00166 -0.00143 0.00071
O17 -0.00048 0.00033 -0.00063
O18 -0.00113 0.00086 0.00089
Na1 0.00055 0.00000 0.00096
Na2 0.00071 0.00018 0.00098
Na3 0.00049 0.00032 -0.00004
Na4 -0.00010 -0.00007 -0.00035
Na5 -0.00092 0.00015 -0.00320
Na6 -0.00081 0.00019 0.00031
Na7 0.00050 -0.00006 0.00018
K1 -0.00019 0.00040 -0.00002
K2 -0.00033 -0.00046 0.00015
K3 -0.00033 -0.00023 0.00074
K4 0.00011 -0.00041 0.00095
K5 -0.00069 -0.04170 0.00117
K6 0.00035 0.00053 0.00082
K7 -0.00245 0.00028 0.00023
Ag1 0.00085 0.00088 -0.00165
Ag2 0.00051 0.00156 -0.00424
Ag3 0.00013 0.00165 -0.00004
Ag4 0.00007 0.00032 0.00195
Ag5 -0.00117 0.00037 -0.00007
Ag6 0.00246 0.00086 -0.00113
Ag7 0.00091 0.00051 0.00186
Hg1 0.00005 0.00009 -0.00091
Hg2 -0.00132 0.00060 -0.00239
Hg3 0.00091 -0.00213 -0.00164
Hg4 0.00390 0.01081 -0.00646
Hg5 -0.00024 0.00149 0.00125
Hg6 -0.00009 -0.00067 0.00078
Hg7 0.00017 0.00101 0.00036
Hg8 -0.00070 0.00198 0.00026
Tl1 -0.00277 -0.00035 0.00204
Tl2 0.01024 0.00509 0.00487
Tl3 -0.01385 0.01047 -0.00565
Tl4 0.00043 0.00094 0.00039
Tl5 0.00007 -0.00010 -0.00036
Tl6 0.00554 0.00202 0.00311
Tl7 -0.00112 -0.00151 0.00464

K5 moved by -0.00190 -0.01488 -0.00001
O1 0.00009 0.00041 -0.00024
O2 0.00010 0.00072 0.00083
O3 -0.00083 -0.00051 -0.00011
O4 0.00139 -0.00276 0.00037
O5 -0.00168 -0.00182 -0.00121
O6 0.00055 0.00002 0.00008
O7 -0.00035 -0.00126 -0.00075
O8 0.00061 -0.00211 -0.00103
O9 0.00002 -0.00399 -0.00097
O10 -0.00010 0.00358 0.00124
O11 0.00128 -0.00140 -0.00174
O12 -0.00136 -0.00020 0.00102
O13 0.00186 -0.00083 -0.00002
O14 0.00018 0.00084 -0.00101
O15 0.00066 -0.00190 0.00179
O16 -0.00177 -0.00076 0.00052
O17 -0.00053 0.00046 0.00051
O18 -0.00020 -0.00241 0.00106
Na1 0.00034 -0.00001 -0.00138
Na2 0.00064 0.00050 0.00023
Na3 -0.00005 0.00129 0.00023
Na4 0.00022 0.00058 0.00075
Na5 -0.00116 -0.00025 -0.00281
Na6 -0.00081 -0.00017 0.00047
Na7 0.00056 -0.00091 -0.00020
K1 0.00015 -0.00076 0.00018
K2 -0.00010 -0.00069 0.00047
K3 -0.00053 0.00273 0.00122
K4 0.00007 -0.00016 0.00035
K5 0.00002 0.04478 0.00017
K6 0.00017 -0.00019 0.00050
K7 0.00288 0.00038 -0.00300
Ag1 -0.00123 -0.00225 0.00071
Ag2 0.00073 0.00160 -0.00266
Ag3 0.00028 0.00095 -0.00007
Ag4 -0.00011 -0.00056 0.00250
Ag5 -0.00087 -0.00051 -0.00055
Ag6 0.00207 0.00024 -0.00087
Ag7 0.00175 -0.00027 0.00305
Hg1 0.00032 0.00004 -0.00100
Hg2 0.00301 0.00094 0.00137
Hg3 0.00158 -0.00269 -0.00023
Hg4 -0.00177 -0.01293 0.00673
Hg5 0.00049 -0.00579 -0.00104
Hg6 0.00030 0.00003 0.00033
Hg7 0.00012 -0.00099 -0.00050
Hg8 -0.00035 0.00103 -0.00037
Tl1 -0.00330 0.00183 0.00073
Tl2 -0.01007 -0.00318 -0.00516
Tl3 0.01109 -0.00763 0.00950
Tl4 -0.00036 0.00194 0.00131
Tl5 0.00038 0.00030 0.00021
Tl6 -0.00765 -0.00200 -0.00419
Tl7 0.00132 -0.00332 -0.00722

K5 moved by 0.00201 0.00466 0.01412
O1 0.00039 0.00026 -0.00041
O2 -0.00172 -0.00086 -0.00232
O3 -0.00080 -0.00017 -0.00003
O4 0.00046 0.00026 0.00508
O5 -0.00138 -0.00145 -0.00264
O6 0.00196 0.00136 -0.00233
O7 0.00028 -0.00130 -0.00236
O8 -0.00019 0.00078 0.00163
O9 0.00094 0.00051 0.00131
O10 0.00028 0.00058 0.00094
O11 -0.00107 -0.00146 0.00216
O12 -0.00101 0.00050 0.00050
O13 0.00163 0.00002 -0.00069
O14 0.00066 -0.00020 -0.00033
O15 -0.00029 -0.00071 -0.00060
O16 -0.00088 -0.00091 0.00145
O17 -0.00057 0.00024 -0.00115
O18 -0.00153 -0.00228 0.00411
Na1 0.00074 0.00107 0.00201
Na2 0.00082 0.00055 0.00142
Na3 0.00033 0.00050 -0.00055
Na4 0.00031 -0.00072 0.00239
Na5 -0.00102 -0.00021 -0.00256
Na6 -0.00077 -0.00024 0.00052
Na7 0.00054 -0.00011 -0.00011
K1 -0.00009 -0.00006 -0.00002
K2 -0.00039 -0.00074 0.00038
K3 -0.00278 0.00086 0.00067
K4 -0.00001 -0.00007 0.00128
K5 -0.01387 -0.01010 -0.02432
K6 0.00045 0.00036 0.00114
K7 -0.00312 0.00162 -0.00083
Ag1 -0.00031 -0.00116 -0.00043
Ag2 0.00063 0.00114 -0.00351
Ag3 0.00030 0.00179 -0.00008
Ag4 -0.00015 0.00002 0.00198
Ag5 -0.00135 0.00039 -0.00025
Ag6 0.00255 0.00067 -0.00058
Ag7 0.00144 0.00049 0.00157
Hg1 -0.00004 0.00006 -0.00080
Hg2 0.00471 -0.00330 0.00135
Hg3 0.00102 -0.00263 -0.00067
Hg4 0.00085 -0.00204 -0.00170
Hg5 -0.00009 0.00086 0.00103
Hg6 0.00001 -0.00076 0.00081
Hg7 0.00032 0.00015 -0.00010
Hg8 -0.00083 0.00257 0.00092
Tl1 -0.00205 0.00009 0.00338
Tl2 0.01164 0.00903 0.00206
Tl3 0.00108 -0.00465 -0.00157
Tl4 -0.00099 0.00167 0.00280
Tl5 -0.00012 -0.00081 0.00044
Tl6 0.00603 0.00505 0.00090
Tl7 -0.00289 0.00348 0.00681

K5 moved by -0.00201 -0.00466 -0.01412
O1 -0.00011 0.00042 0.00036
O2 0.00006 0.00170 0.00105
O3 -0.00057 -0.00132 0.00100
O4 0.00079 -0.00067 -0.00267
O5 -0.00154 -0.00125 -0.00005
O6 -0.00053 0.00058 0.00243
O7 -0.00089 -0.00187 0.00147
O8 0.00179 -0.00069 -0.00282
O9 -0.00070 -0.00250 -0.00333
O10 -0.00060 0.00284 0.00108
O11 0.00123 0.00057 -0.00352
O12 -0.00149 -0.00141 0.00194
O13 0.00150 -0.00035 0.00007
O14 0.00035 0.00052 -0.00085
O15 0.00098 -0.00071 0.00132
O16 0.00077 -0.00128 -0.00021
O17 -0.00044 0.00055 0.00103
O18 0.00039 0.00084 -0.00167
Na1 0.00015 -0.00111 -0.00246
Na2 0.00053 0.00013 -0.00021
Na3 0.00011 0.00112 0.00074
Na4 -0.00018 0.00120 -0.00195
Na5 -0.00106 0.00011 -0.00346
Na6 -0.00085 0.00026 0.00026
Na7 0.00052 -0.00086 0.00009
K1 0.00005 -0.00030 0.00018
K2 -0.00004 -0.00040 0.00024
K3 0.00190 0.00163 0.00127
K4 0.00019 -0.00050 0.00002
K5 0.01267 0.01273 0.02527
K6 0.00007 -0.00003 0.00018
K7 0.00357 -0.00099 -0.00191
Ag1 -0.00008 -0.00027 -0.00045
Ag2 0.00061 0.00203 -0.00339
Ag3 0.00011 0.00081 -0.00004
Ag4 0.00011 -0.00025 0.00246
Ag5 -0.00070 -0.00052 -0.00037
Ag6 0.00198 0.00044 -0.00142
Ag7 0.00122 -0.00023 0.00334
Hg1 0.00041 0.00007 -0.00110
Hg2 -0.00299 0.00476 -0.00238
Hg3 0.00147 -0.00218 -0.00122
Hg4 0.00142 0.00045 0.00167
Hg5 0.00033 -0.00515 -0.00080
Hg6 0.00020 0.00013 0.00030
Hg7 -0.00003 -0.00014 -0.00004
Hg8 -0.00021 0.00044 -0.00103
Tl1 -0.00404 0.00138 -0.00063
Tl2 -0.01144 -0.00703 -0.00246
Tl3 -0.00350 0.00728 0.00564
Tl4 0.00108 0.00123 -0.00113
Tl5 0.00056 0.00100 -0.00059
Tl6 -0.00814 -0.00508 -0.00190
Tl7 0.00303 -0.00816 -0.00927

K6 moved by 0.01500 0.00000 0.00001
O1 0.01064 0.00127 -0.00111
O2 -0.00126 0.00060 -0.00084
O3 0.00176 -0.00201 -0.00021
O4 0.00083 -0.00004 0.00106
O5 -0.00186 -0.00224 -0.00102
O6 0.00387 0.00187 -0.00174
O7 -0.00054 -0.00144 -0.00029
O8 0.00063 -0.00007 -0.00055
O9 0.00038 -0.00052 -0.00096
O10 -0.00210 0.00305 -0.00062
O11 0.00046 -0.00146 -0.00255
O12 -0.00153 -0.00002 0.00213
O13 0.00123 0.00036 -0.00006
O14 0.00030 0.00002 -0.00076
O15 0.00268 -0.00328 0.00015
O16 -0.00041 -0.00182 0.00100
O17 0.00626 0.00196 -0.00389
O18 -0.00025 -0.00123 0.00147
Na1 0.00351 0.00660 0.00088
Na2 0.00153 0.00091 -0.00006
Na3 0.00031 0.00079 0.00005
Na4 0.00006 -0.00045 -0.00675
Na5 0.00265 -0.00453 -0.00495
Na6 -0.00045 0.00015 0.00046
Na7 0.00055 -0.00051 -0.00005
K1 0.00301 0.00254 -0.00503
K2 0.00054 -0.00015 0.00025
K3 -0.00031 0.00114 0.00125
K4 0.00335 -0.00532 0.00314
K5 -0.00066 0.00147 0.00090
K6 -0.05398 -0.00261 0.00382
K7 0.00102 0.00015 -0.00175
Ag1 -0.00051 -0.00158 -0.00010
Ag2 0.00041 0.00160 -0.00334
Ag3 0.00015 0.00126 -0.00007
Ag4 0.00006 0.00008 0.00239
Ag5 -0.00105 -0.00008 -0.00024
Ag6 0.00205 0.00059 -0.00112
Ag7 0.00183 -0.00010 0.00295
Hg1 0.01166 -0.00022 -0.00081
Hg2 0.00102 0.00094 -0.00081
Hg3 0.00122 -0.00271 -0.00123
Hg4 0.00115 -0.00081 0.00033
Hg5 0.00476 -0.00185 0.00621
Hg6 0.00017 -0.00040 0.00036
Hg7 0.00013 -0.00005 0.00001
Hg8 -0.00041 0.00140 -0.00022
Tl1 -0.00324 0.00011 0.00135
Tl2 0.00018 0.00098 -0.00018
Tl3 -0.00162 0.00132 0.00203
Tl4 0.00058 0.00148 0.00086
Tl5 0.00307 0.00613 0.01029
Tl6 -0.00293 -0.00014 -0.00096
Tl7 -0.00088 -0.00312 -0.00095

K6 moved by -0.01500 0.00000 -0.00001
O1 -0.01185 -0.00083 0.00098
O2 -0.00040 0.00025 -0.00043
O3 -0.00318 0.00061 0.00124
O4 0.00054 -0.00054 0.00126
O5 -0.00106 -0.00046 -0.00168
O6 -0.00251 0.00008 0.00181
O7 -0.00006 -0.00172 -0.00059
O8 0.00093 0.00014 -0.00069
O9 0.00010 -0.00146 -0.00094
O10 0.00176 0.00040 0.00261
O11 -0.00030 0.00090 0.00136
O12 -0.00097 -0.00089 0.00033
O13 0.00189 -0.00069 -0.00055
O14 0.00071 0.00030 -0.00043
O15 -0.00197 0.00175 0.00057
O16 0.00032 -0.00036 0.00023
O17 -0.00612 -0.00100 0.00341
O18 -0.00109 -0.00035 0.00045
Na1 -0.00264 -0.00654 -0.00128
Na2 -0.00018 -0.00022 0.00125
Na3 0.00013 0.00083 0.00014
Na4 -0.00002 0.00094 0.00713
Na5 -0.00470 0.00436 -0.00109
Na6 -0.00117 -0.00013 0.00031
Na7 0.00051 -0.00045 0.00003
K1 -0.00305 -0.00293 0.00526
K2 -0.00097 -0.00101 0.00038
K3 -0.00058 0.00136 0.00072
K4 -0.00316 0.00482 -0.00187
K5 -0.00045 0.00127 0.00052
K6 0.05481 0.00310 -0.00194
K7 -0.00059 0.00048 -0.00100
Ag1 0.00013 0.00014 -0.00078
Ag2 0.00082 0.00158 -0.00357
Ag3 0.00026 0.00134 -0.00005
Ag4 -0.00010 -0.00031 0.00204
Ag5 -0.00099 -0.00005 -0.00038
Ag6 0.00247 0.00052 -0.00088
Ag7 0.00083 0.00035 0.00196
Hg1 -0.01129 0.00032 -0.00115
Hg2 0.00066 0.00056 -0.00020
Hg3 0.00126 -0.00210 -0.00065
Hg4 0.00110 -0.00083 -0.00033
Hg5 -0.00438 -0.00241 -0.00579
Hg6 0.00005 -0.00024 0.00075
Hg7 0.00016 0.00006 -0.00015
Hg8 -0.00064 0.00161 0.00011
Tl1 -0.00282 0.00134 0.00141
Tl2 -0.00018 0.00091 -0.00022
Tl3 -0.00088 0.00138 0.00197
Tl4 -0.00050 0.00140 0.00084
Tl5 -0.00258 -0.00601 -0.01059
Tl6 0.00091 0.00013 -0.00011
Tl7 0.00106 -0.00170 -0.00165

K6 moved by 0.00190 0.01488 0.00001
O1 0.00311 0.00310 -0.00011
O2 -0.00057 0.00024 -0.00022
O3 -0.00436 0.01209 0.00858
O4 0.00091 -0.00062 0.00268
O5 -0.00196 -0.00247 -0.00110
O6 0.00177 0.00513 0.00135
O7 -0.00013 -0.00223 -0.00053
O8 0.00088 -0.00002 -0.00092
O9 -0.00013 -0.00413 -0.00092
O10 0.00054 0.00257 0.00195
O11 -0.00157 0.00043 -0.00252
O12 -0.00103 -0.00015 0.00053
O13 0.00271 -0.00144 -0.00043
O14 0.00042 0.00032 -0.00082
O15 -0.00182 0.02677 0.00386
O16 -0.00019 -0.00166 0.00090
O17 0.00098 0.00382 -0.00080
O18 -0.00089 -0.00081 0.00128
Na1 0.00777 0.00674 0.00115
Na2 0.00126 0.00046 0.00003
Na3 0.00008 0.00109 0.00017
Na4 -0.00075 -0.00297 0.00124
Na5 -0.00495 0.00190 -0.00162
Na6 -0.00071 0.00027 0.00048
Na7 0.00054 -0.00049 -0.00014
K1 0.00218 -0.00086 -0.00272
K2 0.00035 -0.00001 0.00027
K3 -0.00047 0.00122 0.00121
K4 -0.00488 0.00260 -0.00199
K5 -0.00043 0.00172 0.00081
K6 -0.00933 -0.06788 -0.02724
K7 -0.00016 0.00043 -0.00107
Ag1 -0.00041 -0.00042 -0.00066
Ag2 0.00097 0.00489 -0.00479
Ag3 0.00031 0.00139 -0.00007
Ag4 -0.00003 -0.00061 0.00228
Ag5 -0.00097 -0.00002 -0.00028
Ag6 0.00212 0.00070 -0.00109
Ag7 0.00137 0.00009 0.00224
Hg1 0.00283 0.00071 -0.00066
Hg2 0.00095 0.00041 -0.00017
Hg3 0.00057 -0.00046 0.00126
Hg4 0.00114 -0.00096 0.00037
Hg5 0.00121 -0.00538 0.00042
Hg6 0.00005 -0.00024 0.00061
Hg7 0.00021 -0.00022 -0.00020
Hg8 -0.00052 0.00195 -0.00011
Tl1 -0.00355 0.00523 0.00116
Tl2 0.00000 0.00121 -0.00042
Tl3 -0.00049 0.00241 0.00163
Tl4 -0.00033 0.00211 0.00117
Tl5 0.00661 -0.00016 0.00932
Tl6 -0.00107 0.00390 0.00763
Tl7 -0.00008 -0.00172 -0.00288

K6 moved by -0.00190 -0.01488 -0.00001
O1 -0.00288 -0.00241 0.00004
O2 -0.00109 0.00061 -0.00105
O3 0.00320 -0.01465 -0.00841
O4 0.00046 0.00004 -0.00037
O5 -0.00097 -0.00022 -0.00159
O6 -0.00039 -0.00316 -0.00131
O7 -0.00048 -0.00094 -0.00035
O8 0.00068 0.00009 -0.00032
O9 0.00062 0.00214 -0.00097
O10 -0.00087 0.00083 0.00007
O11 0.00169 -0.00095 0.00133
O12 -0.00147 -0.00077 0.00191
O13 0.00041 0.00111 -0.00018
O14 0.00059 0.00000 -0.00037
O15 0.00222 -0.02612 -0.00255
O16 0.00010 -0.00054 0.00034
O17 -0.00193 -0.00304 0.00067
O18 -0.00045 -0.00076 0.00063
Na1 -0.00673 -0.00668 -0.00153
Na2 0.00010 0.00021 0.00118
Na3 0.00035 0.00053 0.00002
Na4 0.00082 0.00348 -0.00075
Na5 0.00291 -0.00198 -0.00441
Na6 -0.00090 -0.00025 0.00030
Na7 0.00052 -0.00047 0.00012
K1 -0.00221 0.00054 0.00287
K2 -0.00079 -0.00113 0.00035
K3 -0.00042 0.00128 0.00076
K4 0.00501 -0.00319 0.00327
K5 -0.00067 0.00101 0.00062
K6 0.01000 0.06702 0.02878
K7 0.00058 0.00019 -0.00169
Ag1 0.00004 -0.00102 -0.00021
Ag2 0.00026 -0.00181 -0.00211
Ag3 0.00010 0.00121 -0.00004
Ag4 -0.00002 0.00037 0.00216
Ag5 -0.00107 -0.00011 -0.00034
Ag6 0.00241 0.00040 -0.00091
Ag7 0.00128 0.00016 0.00266
Hg1 -0.00247 -0.00057 -0.00125
Hg2 0.00073 0.00109 -0.00084
Hg3 0.00191 -0.00435 -0.00315
Hg4 0.00111 -0.00069 -0.00036
Hg5 -0.00098 0.00108 -0.00021
Hg6 0.00016 -0.00040 0.00050
Hg7 0.00008 0.00023 0.00006
Hg8 -0.00053 0.00106 -0.00001
Tl1 -0.00253 -0.00374 0.00161
Tl2 0.00000 0.00068 0.00001
Tl3 -0.00202 0.00029 0.00236
Tl4 0.00041 0.00077 0.00053
Tl5 -0.00622 0.00045 -0.00953
Tl6 -0.00094 -0.00384 -0.00852
Tl7 0.00027 -0.00310 0.00027

K6 moved by 0.00201 0.00466 0.01412
O1 0.00444 0.00159 0.00229
O2 -0.00107 0.00082 -0.00082
O3 -0.00387 0.01179 0.01077
O4 0.00054 0.00017 -0.00011
O5 -0.00169 -0.00140 -0.00091
O6 0.00015 0.00429 -0.00106
O7 -0.00023 -0.00214 -0.00024
O8 0.00094 0.00007 -0.00123
O9 -0.00002 -0.00404 -0.00050
O10 -0.00070 0.00241 0.00155
O11 -0.00137 -0.00036 -0.00251
O12 -0.00076 -0.00066 -0.00002
O13 0.00228 -0.00072 0.00002
O14 0.00042 0.00035 -0.00117
O15 -0.00049 0.01228 0.00260
O16 -0.00002 -0.00067 0.00043
O17 -0.00249 0.00157 0.00239
O18 0.00022 0.00005 -0.00009
Na1 0.00421 0.00393 -0.00185
Na2 0.00044 -0.00009 0.00060
Na3 0.00003 0.00095 0.00019
Na4 -0.00600 0.00062 0.00967
Na5 -0.00345 0.00166 -0.00355
Na6 -0.00052 0.00045 0.00061
Na7 0.00056 -0.00061 0.00015
K1 -0.00314 -0.00268 0.00165
K2 0.00004 -0.00041 -0.00015
K3 -0.00027 0.00121 0.00177
K4 0.00078 -0.00216 -0.00101
K5 -0.00042 0.00163 0.00118
K6 -0.00506 -0.04784 -0.04528
K7 0.00000 0.00063 -0.00131
Ag1 -0.00029 -0.00121 -0.00053
Ag2 0.00090 0.00374 -0.00465
Ag3 0.00028 0.00096 0.00005
Ag4 0.00001 -0.00068 0.00225
Ag5 -0.00099 -0.00015 -0.00005
Ag6 0.00219 0.00051 -0.00125
Ag7 0.00133 -0.00005 0.00272
Hg1 0.00128 0.00072 -0.00055
Hg2 0.00064 0.00046 0.00022
Hg3 0.00101 -0.00051 0.00051
Hg4 0.00113 -0.00084 0.00054
Hg5 0.00500 -0.00361 0.00318
Hg6 0.00010 -0.00013 0.00039
Hg7 -0.00003 -0.00002 -0.00023
Hg8 -0.00053 0.00159 -0.00012
Tl1 -0.00360 0.00341 0.00063
Tl2 -0.00035 0.00064 0.00028
Tl3 -0.00089 0.00184 0.00240
Tl4 -0.00008 0.00160 0.00068
Tl5 0.01189 0.00780 0.01265
Tl6 -0.00152 0.00648 0.00636
Tl7 -0.00094 -0.00523 0.00058

K6 moved by -0.00201 -0.00466 -0.01412
O1 -0.00415 -0.00093 -0.00233
O2 -0.00059 0.00003 -0.00046
O3 0.00266 -0.01426 -0.01028
O4 0.00083 -0.00075 0.00243
O5 -0.00123 -0.00128 -0.00180
O6 0.00118 -0.00230 0.00086
O7 -0.00038 -0.00103 -0.00065
O8 0.00062 0.00000 -0.00001
O9 0.00049 0.00202 -0.00138
O10 0.00038 0.00101 0.00049
O11 0.00149 -0.00018 0.00133
O12 -0.00175 -0.00025 0.00246
O13 0.00085 0.00040 -0.00062
O14 0.00059 -0.00002 -0.00002
O15 0.00109 -0.01317 -0.00188
O16 -0.00007 -0.00152 0.00080
O17 0.00143 -0.00079 -0.00248
O18 -0.00157 -0.00164 0.00201
Na1 -0.00331 -0.00394 0.00138
Na2 0.00091 0.00076 0.00062
Na3 0.00040 0.00067 0.00000
Na4 0.00625 -0.00010 -0.00940
Na5 0.00137 -0.00174 -0.00244
Na6 -0.00110 -0.00043 0.00017
Na7 0.00051 -0.00036 -0.00017
K1 0.00308 0.00231 -0.00152
K2 -0.00047 -0.00073 0.00077
K3 -0.00063 0.00129 0.00020
K4 -0.00056 0.00156 0.00235
K5 -0.00069 0.00111 0.00024
K6 0.00577 0.04871 0.04761
K7 0.00042 -0.00001 -0.00146
Ag1 -0.00009 -0.00023 -0.00034
Ag2 0.00034 -0.00059 -0.00225
Ag3 0.00013 0.00164 -0.00016
Ag4 -0.00006 0.00043 0.00219
Ag5 -0.00104 0.00002 -0.00057
Ag6 0.00234 0.00059 -0.00074
Ag7 0.00132 0.00030 0.00218
Hg1 -0.00092 -0.00058 -0.00133
Hg2 0.00104 0.00104 -0.00123
Hg3 0.00147 -0.00431 -0.00238
Hg4 0.00113 -0.00080 -0.00053
Hg5 -0.00459 -0.00071 -0.00289
Hg6 0.00011 -0.00050 0.00072
Hg7 0.00032 0.00003 0.00009
Hg8 -0.00052 0.00142 0.00001
Tl1 -0.00247 -0.00194 0.00212
Tl2 0.00035 0.00126 -0.00068
Tl3 -0.00160 0.00087 0.00159
Tl4 0.00016 0.00128 0.00102
Tl5 -0.01180 -0.00780 -0.01312
Tl6 -0.00051 -0.00627 -0.00723
Tl7 0.00113 0.00042 -0.00320

K7 moved by 0.01500 0.00000 0.00001
O1 0.00105 0.00116 0.00099
O2 -0.00064 0.00021 -0.00073
O3 -0.00089 -0.00083 0.00054
O4 0.00018 -0.00014 0.00105
O5 -0.00172 0.00021 -0.00318
O6 0.00044 0.00110 0.00031
O7 0.00044 -0.00157 -0.00128
O8 0.00398 0.00070 -0.00057
O9 -0.00264 -0.00259 -0.00095
O10 0.00037 0.00040 0.00106
O11 0.00151 -0.00218 0.00057
O12 -0.00138 -0.00026 0.00083
O13 0.00608 0.00223 -0.00171
O14 0.00109 0.00050 -0.00073
O15 -0.00349 -0.00131 0.00102
O16 -0.00003 -0.00150 0.00039
O17 -0.00042 -0.00011 -0.00085
O18 -0.00025 -0.00082 0.00091
Na1 0.00423 0.00025 0.00232
Na2 0.00063 0.00034 0.00092
Na3 0.00157 0.00802 0.00167
Na4 0.00015 0.00029 0.00030
Na5 -0.00096 0.00004 -0.00278
Na6 -0.00088 -0.00001 0.00037
Na7 0.00053 -0.00040 0.00006
K1 -0.00026 -0.00183 0.00024
K2 -0.00050 -0.00025 0.00020
K3 -0.00001 0.00153 0.00157
K4 0.00006 -0.00065 -0.00178
K5 0.00291 -0.00173 -0.00228
K6 0.00107 -0.00031 0.00048
K7 -0.02427 -0.00923 -0.00115
Ag1 0.00015 -0.00060 -0.00070
Ag2 0.00078 0.00172 -0.00332
Ag3 0.00024 0.00125 0.00000
Ag4 -0.00039 -0.00051 0.00266
Ag5 -0.00098 0.00002 -0.00032
Ag6 0.00277 0.00033 -0.00098
Ag7 0.00098 0.00040 0.00213
Hg1 -0.00148 0.00052 -0.00082
Hg2 0.00008 0.00036 -0.00044
Hg3 0.00114 -0.00246 -0.00097
Hg4 0.00140 -0.00074 -0.00082
Hg5 0.00255 0.00574 0.00094
Hg6 -0.00031 -0.00034 0.00050
Hg7 0.00008 -0.00007 -0.00001
Hg8 -0.00081 0.00167 0.00016
Tl1 -0.00037 0.00305 -0.00042
Tl2 -0.00041 0.00130 0.00004
Tl3 -0.00054 0.00210 0.00230
Tl4 -0.00299 -0.00115 0.00288
Tl5 0.00025 -0.00001 -0.00017
Tl6 0.00982 -0.00148 0.00109
Tl7 0.00013 -0.00238 -0.00144

K7 moved by -0.01500 0.00000 -0.00001
O1 -0.00077 -0.00048 -0.00104
O2 -0.00102 0.00064 -0.00054
O3 -0.00048 -0.00066 0.00044
O4 0.00119 -0.00045 0.00125
O5 -0.00122 -0.00290 0.00049
O6 0.00097 0.00084 -0.00019
O7 -0.00105 -0.00160 0.00039
O8 -0.00243 -0.00062 -0.00065
O9 0.00310 0.00057 -0.00095
O10 -0.00070 0.00304 0.00096
O11 -0.00205 0.00148 -0.00171
O12 -0.00113 -0.00067 0.00162
O13 -0.00290 -0.00236 0.00095
O14 -0.00007 -0.00017 -0.00046
O15 0.00414 -0.00012 -0.00027
O16 -0.00006 -0.00070 0.00084
O17 -0.00060 0.00091 0.00074
O18 -0.00112 -0.00075 0.00101
Na1 -0.00338 -0.00027 -0.00279
Na2 0.00073 0.00034 0.00028
Na3 -0.00119 -0.00636 -0.00147
Na4 -0.00003 0.00020 0.00010
Na5 -0.00112 -0.00014 -0.00324
Na6 -0.00073 0.00003 0.00040
Na7 0.00054 -0.00057 -0.00008
K1 0.00021 0.00148 -0.00008
K2 0.00007 -0.00090 0.00042
K3 -0.00088 0.00097 0.00041
K4 0.00010 0.00008 0.00309
K5 -0.00403 0.00452 0.00375
K6 -0.00055 0.00064 0.00084
K7 0.02529 0.00995 -0.00158
Ag1 -0.00053 -0.00084 -0.00018
Ag2 0.00046 0.00145 -0.00358
Ag3 0.00017 0.00135 -0.00012
Ag4 0.00035 0.00026 0.00179
Ag5 -0.00105 -0.00016 -0.00030
Ag6 0.00176 0.00077 -0.00101
Ag7 0.00168 -0.00015 0.00279
Hg1 0.00186 -0.00039 -0.00108
Hg2 0.00162 0.00115 -0.00061
Hg3 0.00136 -0.00235 -0.00092
Hg4 0.00086 -0.00091 0.00085
Hg5 -0.00235 -0.01017 -0.00069
Hg6 0.00053 -0.00029 0.00060
Hg7 0.00021 0.00009 -0.00013
Hg8 -0.00024 0.00134 -0.00026
Tl1 -0.00571 -0.00154 0.00313
Tl2 0.00042 0.00057 -0.00046
Tl3 -0.00196 0.00062 0.00169
Tl4 0.00312 0.00401 -0.00117
Tl5 0.00019 0.00021 0.00002
Tl6 -0.01156 0.00144 -0.00203
Tl7 0.00006 -0.00243 -0.00117

K7 moved by 0.00190 0.01488 0.00001
O1 0.00070 -0.00104 -0.00186
O2 -0.00087 0.00059 -0.00065
O3 -0.00047 -0.00129 0.00085
O4 0.00055 -0.00081 0.00073
O5 -0.00080 -0.00035 -0.00057
O6 0.00074 0.00136 -0.00030
O7 -0.00087 -0.00220 0.00164
O8 0.00276 0.00684 0.00258
O9 -0.00165 -0.00040 -0.00098
O10 -0.00051 -0.00030 0.00107
O11 -0.00078 0.00058 -0.00006
O12 -0.00096 0.00021 0.00054
O13 0.00719 0.00839 -0.00446
O14 0.00108 -0.00019 -0.00016
O15 -0.00034 0.00093 0.00007
O16 0.00015 -0.00286 0.00051
O17 -0.00115 0.00046 -0.00070
O18 -0.00012 -0.00119 0.00020
Na1 0.00135 -0.00118 0.00046
Na2 0.00066 -0.00006 0.00098
Na3 0.00701 0.01031 0.00271
Na4 0.00008 0.00027 0.00050
Na5 -0.00085 0.00073 -0.00291
Na6 -0.00072 0.00010 0.00014
Na7 0.00055 -0.00013 -0.00004
K1 -0.00142 0.00329 -0.00030
K2 -0.00010 0.00048 0.00023
K3 -0.00005 0.00124 0.00158
K4 -0.00001 -0.00147 0.00079
K5 -0.00283 0.00125 0.00199
K6 0.00020 0.00025 0.00095
K7 -0.01257 -0.03922 -0.00071
Ag1 0.00008 0.00015 0.00005
Ag2 0.00027 0.00215 -0.00364
Ag3 0.00016 0.00144 -0.00015
Ag4 -0.00006 0.00011 0.00246
Ag5 -0.00091 0.00033 -0.00052
Ag6 0.00216 0.00072 -0.00136
Ag7 0.00101 0.00075 0.00222
Hg1 0.00098 0.00051 0.00011
Hg2 -0.00002 -0.00182 0.00132
Hg3 0.00077 -0.00247 -0.00100
Hg4 0.00136 -0.00084 -0.00047
Hg5 0.00452 0.00500 0.00072
Hg6 -0.00049 0.00019 -0.00035
Hg7 0.00019 0.00023 0.00023
Hg8 -0.00060 0.00108 -0.00073
Tl1 0.00023 0.00069 0.00015
Tl2 -0.00044 0.00272 0.00083
Tl3 -0.00108 0.00190 0.00203
Tl4 -0.00429 0.00727 -0.00615
Tl5 -0.00035 0.00023 0.00052
Tl6 0.00083 -0.00256 -0.00019
Tl7 -0.00020 -0.00241 -0.00077

K7 moved by -0.00190 -0.01488 -0.00001
O1 -0.00043 0.00173 0.00183
O2 -0.00079 0.00026 -0.00063
O3 -0.00090 -0.00020 0.00013
O4 0.00082 0.00022 0.00158
O5 -0.00211 -0.00231 -0.00214
O6 0.00067 0.00058 0.00042
O7 0.00026 -0.00097 -0.00252
O8 -0.00112 -0.00652 -0.00340
O9 0.00210 -0.00159 -0.00092
O10 0.00019 0.00373 0.00094
O11 0.00087 -0.00117 -0.00111
O12 -0.00154 -0.00114 0.00191
O13 -0.00367 -0.00823 0.00338
O14 -0.00007 0.00052 -0.00103
O15 0.00103 -0.00233 0.00065
O16 -0.00024 0.00066 0.00072
O17 0.00015 0.00032 0.00057
O18 -0.00123 -0.00037 0.00172
Na1 -0.00044 0.00117 -0.00085
Na2 0.00070 0.00074 0.00023
Na3 -0.00643 -0.00854 -0.00246
Na4 0.00004 0.00022 -0.00011
Na5 -0.00123 -0.00083 -0.00312
Na6 -0.00090 -0.00008 0.00064
Na7 0.00052 -0.00083 0.00002
K1 0.00141 -0.00369 0.00047
K2 -0.00033 -0.00163 0.00039
K3 -0.00084 0.00125 0.00040
K4 0.00019 0.00090 0.00054
K5 0.00174 0.00145 -0.00058
K6 0.00032 0.00009 0.00037
K7 0.01272 0.03909 -0.00189
Ag1 -0.00046 -0.00159 -0.00092
Ag2 0.00096 0.00101 -0.00326
Ag3 0.00025 0.00116 0.00004
Ag4 0.00002 -0.00035 0.00198
Ag5 -0.00113 -0.00047 -0.00011
Ag6 0.00237 0.00038 -0.00063
Ag7 0.00164 -0.00049 0.00269
Hg1 -0.00062 -0.00040 -0.00204
Hg2 0.00171 0.00334 -0.00237
Hg3 0.00172 -0.00234 -0.00089
Hg4 0.00090 -0.00081 0.00047
Hg5 -0.00444 -0.00939 -0.00047
Hg6 0.00070 -0.00087 0.00152
Hg7 0.00010 -0.00022 -0.00037
Hg8 -0.00045 0.00193 0.00062
Tl1 -0.00630 0.00078 0.00258
Tl2 0.00044 -0.00085 -0.00122
Tl3 -0.00142 0.00080 0.00196
Tl4 0.00428 -0.00429 0.00769
Tl5 0.00079 -0.00004 -0.00068
Tl6 -0.00287 0.00256 -0.00083
Tl7 0.00040 -0.00239 -0.00183

K7 moved by 0.00201 0.00466 0.01412
O1 0.00105 -0.00174 -0.00178
O2 -0.00128 -0.00023 -0.00206
O3 -0.00049 -0.00117 0.00001
O4 0.00080 -0.00096 0.00122
O5 -0.00345 0.00200 -0.00451
O6 0.00131 0.00125 -0.00096
O7 -0.00021 -0.00117 -0.00129
O8 0.00299 0.00632 0.00657
O9 -0.00053 -0.00119 0.00038
O10 -0.00056 0.00116 0.00209
O11 -0.00019 0.00019 0.00229
O12 -0.00039 0.00115 -0.00094
O13 0.00076 -0.00050 0.00407
O14 0.00029 0.00042 -0.00097
O15 0.00213 -0.00020 0.00170
O16 -0.00048 -0.00168 0.00118
O17 -0.00155 -0.00015 -0.00071
O18 0.00089 -0.00226 -0.00059
Na1 0.00399 -0.00004 0.00090
Na2 0.00098 0.00050 0.00191
Na3 0.00378 0.00652 -0.00141
Na4 -0.00020 0.00038 0.00097
Na5 -0.00073 0.00037 -0.00253
Na6 -0.00059 -0.00020 0.00075
Na7 0.00064 -0.00044 0.00007
K1 -0.00056 0.00114 -0.00108
K2 -0.00030 -0.00028 0.00012
K3 0.00038 0.00169 0.00182
K4 -0.00216 -0.00006 0.00469
K5 -0.00397 0.00296 0.00115
K6 -0.00003 0.00049 0.00075
K7 -0.00594 -0.01271 -0.02595
Ag1 0.00010 -0.00085 -0.00061
Ag2 0.00062 0.00138 -0.00358
Ag3 0.00028 0.00125 0.00001
Ag4 -0.00010 -0.00017 0.00258
Ag5 -0.00125 0.00015 -0.00006
Ag6 0.00312 0.00009 -0.00045
Ag7 0.00124 0.00005 0.00177
Hg1 0.00118 0.00098 0.00007
Hg2 -0.00107 -0.00168 0.00812
Hg3 0.00094 -0.00246 -0.00065
Hg4 0.00123 -0.00083 -0.00015
Hg5 0.00237 0.00085 -0.00122
Hg6 0.00018 -0.00109 0.00122
Hg7 0.00013 -0.00011 -0.00007
Hg8 -0.00107 0.00144 0.00096
Tl1 -0.00451 -0.00005 0.00092
Tl2 -0.00010 0.00449 0.00197
Tl3 -0.00105 0.00190 0.00172
Tl4 0.00154 -0.00454 0.00223
Tl5 -0.00030 0.00044 0.00096
Tl6 0.00089 -0.00058 -0.00278
Tl7 -0.00070 -0.00221 -0.00074

K7 moved by -0.00201 -0.00466 -0.01412
O1 -0.00078 0.00244 0.00174
O2 -0.00039 0.00107 0.00079
O3 -0.00087 -0.00031 0.00096
O4 0.00057 0.00037 0.00110
O5 0.00056 -0.00472 0.00182
O6 0.00010 0.00069 0.00109
O7 -0.00039 -0.00199 0.00039
O8 -0.00126 -0.00556 -0.00692
O9 0.00101 -0.00079 -0.00227
O10 0.00025 0.00225 -0.00007
O11 0.00032 -0.00075 -0.00345
O12 -0.00210 -0.00204 0.00336
O13 0.00240 0.00025 -0.00468
O14 0.00072 -0.00009 -0.00022
O15 -0.00145 -0.00122 -0.00099
O16 0.00038 -0.00051 0.00006
O17 0.00056 0.00094 0.00058
O18 -0.00223 0.00066 0.00250
Na1 -0.00313 0.00003 -0.00131
Na2 0.00037 0.00019 -0.00071
Na3 -0.00333 -0.00489 0.00154
Na4 0.00030 0.00011 -0.00057
Na5 -0.00135 -0.00048 -0.00349
Na6 -0.00102 0.00022 0.00003
Na7 0.00042 -0.00052 -0.00009
K1 0.00052 -0.00148 0.00125
K2 -0.00013 -0.00087 0.00050
K3 -0.00126 0.00082 0.00016
K4 0.00238 -0.00052 -0.00341
K5 0.00284 -0.00023 0.00024
K6 0.00056 -0.00015 0.00058
K7 0.00621 0.01256 0.02210
Ag1 -0.00048 -0.00058 -0.00027
Ag2 0.00062 0.00178 -0.00332
Ag3 0.00013 0.00136 -0.00013
Ag4 0.00006 -0.00006 0.00186
Ag5 -0.00079 -0.00028 -0.00056
Ag6 0.00140 0.00101 -0.00155
Ag7 0.00141 0.00020 0.00313
Hg1 -0.00083 -0.00089 -0.00201
Hg2 0.00273 0.00318 -0.00890
Hg3 0.00154 -0.00236 -0.00124
Hg4 0.00103 -0.00082 0.00015
Hg5 -0.00212 -0.00509 0.00151
Hg6 0.00002 0.00044 -0.00010
Hg7 0.00017 0.00013 -0.00007
Hg8 0.00003 0.00158 -0.00107
Tl1 -0.00158 0.00151 0.00185
Tl2 0.00012 -0.00257 -0.00236
Tl3 -0.00145 0.00080 0.00227
Tl4 -0.00145 0.00744 -0.00048
Tl5 0.00075 -0.00025 -0.00111
Tl6 -0.00291 0.00060 0.00175
Tl7 0.00089 -0.00259 -0.00187

Ag1 moved by 0.01500 0.00000 0.00001
O1 -0.00107 0.00057 0.00023
O2 -0.00117 0.00061 -0.00048
O3 -0.00054 -0.00056 0.00050
O4 0.00141 -0.00074 0.00557
O5 0.00030 0.00064 0.00145
O6 0.00059 0.00051 0.00050
O7 -0.00042 -0.00165 0.00009
O8 0.00061 0.00014 -0.00038
O9 -0.00064 -0.00508 -0.00113
O10 0.02503 0.02453 -0.00911
O11 0.00084 -0.00124 -0.00155
O12 -0.00095 -0.00038 0.00131
O13 0.00092 -0.00030 -0.00072
O14 -0.00004 0.00036 -0.00043
O15 0.00046 -0.00149 0.00014
O16 -0.00843 0.00207 0.00144
O17 -0.00015 -0.00012 0.00077
O18 0.00019 -0.00090 0.00095
Na1 -0.00004 0.00026 -0.00018
Na2 0.00047 0.00052 0.00028
Na3 0.00069 0.00095 0.00006
Na4 -0.00025 0.00013 0.00001
Na5 -0.00194 0.00021 -0.00565
Na6 -0.00064 0.00002 0.00031
Na7 0.00121 -0.00072 -0.00046
K1 0.00086 -0.00062 0.00041
K2 0.00208 -0.00118 -0.00025
K3 -0.00011 0.00139 0.00072
K4 0.00045 -0.00013 0.00067
K5 -0.00113 0.00248 0.00030
K6 -0.00006 -0.00002 0.00067
K7 0.00055 0.00054 -0.00120
Ag1 -0.09000 -0.02877 0.01855
Ag2 0.00796 0.00375 0.00752
Ag3 0.00014 0.00111 -0.00004
Ag4 0.00004 -0.00024 0.00193
Ag5 -0.00121 0.00006 0.00008
Ag6 0.00136 0.00103 -0.00116
Ag7 0.01341 0.00044 0.01362
Hg1 0.00132 0.00054 -0.00156
Hg2 0.00090 0.00091 -0.00064
Hg3 0.00103 -0.00220 -0.00062
Hg4 0.00104 -0.00085 0.00020
Hg5 -0.00099 0.00500 0.00299
Hg6 0.00015 -0.00063 0.00052
Hg7 -0.00050 -0.00468 -0.00427
Hg8 -0.00042 0.00158 -0.00048
Tl1 -0.00193 0.00176 0.00229
Tl2 -0.00058 0.00009 -0.00024
Tl3 0.04608 0.01526 -0.02066
Tl4 0.00515 -0.01444 -0.00956
Tl5 0.00064 -0.00011 -0.00034
Tl6 -0.00187 0.00135 -0.00021
Tl7 -0.00073 -0.00181 -0.00269

Ag1 moved by -0.01500 0.00000 -0.00001
O1 0.00135 0.00011 -0.00028
O2 -0.00049 0.00024 -0.00078
O3 -0.00081 -0.00094 0.00049
O4 -0.00003 0.00013 -0.00322
O5 -0.00323 -0.00333 -0.00418
O6 0.00082 0.00142 -0.00038
O7 -0.00019 -0.00151 -0.00099
O8 0.00096 -0.00007 -0.00084
O9 0.00111 0.00304 -0.00077
O10 -0.02429 -0.01951 0.01073
O11 -0.00070 0.00073 0.00039
O12 -0.00156 -0.00054 0.00113
O13 0.00223 -0.00002 0.00010
O14 0.00108 -0.00004 -0.00076
O15 0.00022 0.00006 0.00059
O16 0.00819 -0.00423 -0.00017
O17 -0.00086 0.00090 -0.00089
O18 -0.00154 -0.00069 0.00097
Na1 0.00093 -0.00027 -0.00023
Na2 0.00088 0.00016 0.00093
Na3 -0.00026 0.00068 0.00012
Na4 0.00037 0.00036 0.00039
Na5 -0.00015 -0.00031 -0.00038
Na6 -0.00097 0.00000 0.00047
Na7 -0.00014 -0.00025 0.00043
K1 -0.00090 0.00025 -0.00025
K2 -0.00246 0.00004 0.00086
K3 -0.00078 0.00111 0.00125
K4 -0.00026 -0.00044 0.00063
K5 0.00003 0.00024 0.00112
K6 0.00058 0.00036 0.00065
K7 -0.00013 0.00008 -0.00156
Ag1 0.09134 0.02685 -0.02028
Ag2 -0.00714 -0.00074 -0.01503
Ag3 0.00026 0.00149 -0.00006
Ag4 -0.00009 0.00001 0.00251
Ag5 -0.00082 -0.00020 -0.00069
Ag6 0.00316 0.00007 -0.00083
Ag7 -0.01021 -0.00003 -0.00821
Hg1 -0.00094 -0.00041 -0.00034
Hg2 0.00078 0.00059 -0.00038
Hg3 0.00145 -0.00261 -0.00127
Hg4 0.00122 -0.00080 -0.00020
Hg5 0.00127 -0.00923 -0.00273
Hg6 0.00006 -0.00001 0.00058
Hg7 0.00080 0.00473 0.00416
Hg8 -0.00063 0.00142 0.00037
Tl1 -0.00414 -0.00031 0.00046
Tl2 0.00057 0.00181 -0.00017
Tl3 -0.05129 -0.01340 0.02606
Tl4 -0.00518 0.01701 0.01113
Tl5 -0.00020 0.00031 0.00020
Tl6 -0.00013 -0.00131 -0.00081
Tl7 0.00092 -0.00300 0.00007

Ag1 moved by 0.00190 0.01488 0.00001
O1 -0.00126 0.00048 0.00061
O2 -0.00079 -0.00057 -0.00139
O3 -0.00051 0.00058 0.00031
O4 0.00093 0.00028 -0.00081
O5 -0.00414 -0.00540 -0.00593
O6 0.00065 0.00068 0.00021
O7 0.00080 0.00026 -0.00244
O8 0.00087 -0.00011 -0.00057
O9 0.00150 0.00005 -0.00029
O10 0.02076 0.01997 -0.01027
O11 0.00045 -0.00367 -0.00156
O12 -0.00091 -0.00009 0.00121
O13 0.00709 -0.00115 0.00000
O14 -0.00053 0.00059 -0.00145
O15 0.00091 -0.00163 0.00086
O16 -0.00381 0.00081 0.00065
O17 -0.00028 -0.00102 0.00149
O18 -0.00079 -0.00098 0.00096
Na1 0.00066 0.00116 -0.00069
Na2 0.00070 0.00093 0.00042
Na3 -0.00006 0.00057 -0.00035
Na4 -0.00016 0.00012 -0.00011
Na5 -0.00081 -0.00075 -0.00776
Na6 -0.00094 -0.00023 0.00056
Na7 0.00042 -0.00056 0.00035
K1 0.00109 -0.00020 0.00026
K2 0.00077 -0.00232 -0.00061
K3 -0.00055 0.00130 0.00108
K4 0.00000 0.00025 0.00069
K5 0.00015 0.00295 -0.00038
K6 -0.00064 0.00056 0.00013
K7 0.00038 0.00120 -0.00180
Ag1 -0.04033 -0.06270 -0.01261
Ag2 0.00552 0.00173 0.00283
Ag3 0.00085 0.00133 -0.00069
Ag4 0.00031 -0.00052 0.00238
Ag5 -0.00142 0.00021 -0.00014
Ag6 0.00309 0.00036 -0.00017
Ag7 0.00988 -0.00095 0.01189
Hg1 0.00147 0.00106 -0.00232
Hg2 0.00086 0.00091 -0.00048
Hg3 0.00177 -0.00274 -0.00068
Hg4 0.00109 -0.00106 0.00055
Hg5 0.00050 0.01122 0.00292
Hg6 0.00010 -0.00043 0.00051
Hg7 -0.00331 0.00653 0.00996
Hg8 -0.00095 0.00227 0.00091
Tl1 -0.00429 0.00184 0.00107
Tl2 0.00041 0.00078 0.00074
Tl3 0.01918 0.00372 -0.00899
Tl4 -0.01567 0.02461 0.02113
Tl5 0.00071 -0.00020 -0.00049
Tl6 -0.00203 0.00011 -0.00093
Tl7 0.00035 -0.00215 -0.00066

Ag1 moved by -0.00190 -0.01488 -0.00001
O1 0.00154 0.00020 -0.00065
O2 -0.00088 0.00141 0.00010
O3 -0.00087 -0.00208 0.00067
O4 0.00043 -0.00087 0.00312
O5 0.00121 0.00267 0.00314
O6 0.00076 0.00125 -0.00009
O7 -0.00141 -0.00341 0.00157
O8 0.00070 0.00018 -0.00066
O9 -0.00103 -0.00204 -0.00160
O10 -0.01927 -0.01510 0.01180
O11 -0.00030 0.00306 0.00040
O12 -0.00160 -0.00082 0.00123
O13 -0.00388 0.00082 -0.00062
O14 0.00151 -0.00026 0.00026
O15 -0.00022 0.00021 -0.00014
O16 0.00375 -0.00302 0.00058
O17 -0.00074 0.00179 -0.00160
O18 -0.00056 -0.00060 0.00095
Na1 0.00023 -0.00116 0.00027
Na2 0.00065 -0.00024 0.00079
Na3 0.00049 0.00104 0.00053
Na4 0.00028 0.00037 0.00051
Na5 -0.00127 0.00064 0.00170
Na6 -0.00068 0.00026 0.00022
Na7 0.00065 -0.00040 -0.00036
K1 -0.00112 -0.00015 -0.00010
K2 -0.00121 0.00117 0.00123
K3 -0.00034 0.00119 0.00089
K4 0.00018 -0.00082 0.00062
K5 -0.00127 -0.00027 0.00185
K6 0.00115 -0.00021 0.00118
K7 0.00005 -0.00057 -0.00097
Ag1 0.03770 0.06038 0.01252
Ag2 -0.00432 0.00150 -0.00979
Ag3 -0.00043 0.00126 0.00057
Ag4 -0.00036 0.00029 0.00206
Ag5 -0.00062 -0.00035 -0.00047
Ag6 0.00145 0.00073 -0.00182
Ag7 -0.00712 0.00115 -0.00688
Hg1 -0.00109 -0.00092 0.00041
Hg2 0.00082 0.00059 -0.00053
Hg3 0.00072 -0.00207 -0.00121
Hg4 0.00116 -0.00059 -0.00054
Hg5 -0.00014 -0.01527 -0.00268
Hg6 0.00012 -0.00021 0.00059
Hg7 0.00343 -0.00627 -0.00965
Hg8 -0.00011 0.00073 -0.00102
Tl1 -0.00181 -0.00038 0.00168
Tl2 -0.00041 0.00111 -0.00114
Tl3 -0.02197 -0.00082 0.01313
Tl4 0.01649 -0.02275 -0.02030
Tl5 -0.00027 0.00039 0.00034
Tl6 0.00001 -0.00008 -0.00008
Tl7 -0.00016 -0.00265 -0.00194

Ag1 moved by 0.00201 0.00466 0.01412
O1 -0.00013 0.00038 0.00038
O2 -0.00127 -0.00012 -0.00197
O3 -0.00110 -0.00114 0.00077
O4 0.00034 -0.00023 0.00283
O5 -0.00303 -0.00351 -0.00487
O6 0.00076 0.00098 0.00014
O7 -0.00032 -0.00052 -0.00058
O8 0.00083 0.00045 -0.00012
O9 0.00057 -0.00001 -0.00054
O10 0.00598 0.00644 -0.00095
O11 -0.00005 -0.00186 -0.00078
O12 -0.00089 -0.00030 0.00072
O13 0.00846 -0.00111 -0.00093
O14 -0.00039 0.00031 -0.00101
O15 0.00079 -0.00087 0.00037
O16 0.00146 -0.00106 0.00083
O17 -0.00026 0.00005 0.00031
O18 0.00005 -0.00012 0.00026
Na1 0.00069 0.00060 -0.00034
Na2 0.00062 0.00055 0.00077
Na3 -0.00033 0.00043 -0.00056
Na4 -0.00015 0.00003 0.00020
Na5 -0.00267 -0.00221 0.00073
Na6 -0.00085 0.00000 0.00060
Na7 0.00080 -0.00061 0.00057
K1 0.00012 0.00028 -0.00021
K2 -0.00058 -0.00136 -0.00008
K3 -0.00025 0.00123 0.00107
K4 0.00001 -0.00009 0.00082
K5 -0.00054 0.00087 0.00072
K6 0.00027 0.00002 0.00044
K7 0.00006 0.00110 -0.00179
Ag1 -0.00267 -0.03656 -0.05335
Ag2 0.01067 0.00409 0.00609
Ag3 0.00066 0.00120 -0.00075
Ag4 0.00068 -0.00085 0.00210
Ag5 -0.00110 0.00052 0.00041
Ag6 0.00287 0.00042 -0.00047
Ag7 0.01014 0.00076 0.00873
Hg1 0.00039 0.00029 -0.00132
Hg2 0.00085 0.00071 -0.00043
Hg3 0.00142 -0.00215 -0.00030
Hg4 0.00103 -0.00101 0.00015
Hg5 0.00116 0.00238 -0.00028
Hg6 0.00016 -0.00047 0.00085
Hg7 -0.00473 0.01080 0.01347
Hg8 -0.00114 0.00197 0.00106
Tl1 -0.00437 0.00157 0.00265
Tl2 0.00004 -0.00089 0.00042
Tl3 -0.00898 -0.00423 0.00377
Tl4 -0.01477 0.02485 0.02173
Tl5 0.00059 -0.00019 -0.00019
Tl6 -0.00119 0.00016 -0.00072
Tl7 -0.00065 -0.00200 -0.00132

Ag1 moved by -0.00201 -0.00466 -0.01412
O1 0.00042 0.00031 -0.00044
O2 -0.00040 0.00096 0.00067
O3 -0.00025 -0.00035 0.00023
O4 0.00103 -0.00037 -0.00045
O5 0.00010 0.00078 0.00212
O6 0.00065 0.00096 -0.00002
O7 -0.00026 -0.00264 -0.00037
O8 0.00073 -0.00037 -0.00112
O9 -0.00009 -0.00200 -0.00136
O10 -0.00636 -0.00303 0.00294
O11 0.00021 0.00131 -0.00037
O12 -0.00162 -0.00062 0.00171
O13 -0.00535 0.00079 0.00032
O14 0.00141 0.00002 -0.00017
O15 -0.00011 -0.00056 0.00037
O16 -0.00163 -0.00111 0.00043
O17 -0.00076 0.00074 -0.00045
O18 -0.00139 -0.00145 0.00165
Na1 0.00021 -0.00061 -0.00007
Na2 0.00073 0.00013 0.00045
Na3 0.00077 0.00119 0.00075
Na4 0.00027 0.00047 0.00020
Na5 0.00066 0.00218 -0.00682
Na6 -0.00077 0.00002 0.00018
Na7 0.00027 -0.00036 -0.00059
K1 -0.00017 -0.00064 0.00037
K2 0.00014 0.00022 0.00071
K3 -0.00065 0.00127 0.00090
K4 0.00017 -0.00048 0.00049
K5 -0.00057 0.00185 0.00071
K6 0.00025 0.00033 0.00088
K7 0.00037 -0.00048 -0.00098
Ag1 0.00226 0.03570 0.05305
Ag2 -0.01026 -0.00114 -0.01371
Ag3 -0.00026 0.00140 0.00064
Ag4 -0.00072 0.00061 0.00233
Ag5 -0.00093 -0.00066 -0.00101
Ag6 0.00167 0.00066 -0.00152
Ag7 -0.00697 -0.00039 -0.00361
Hg1 -0.00003 -0.00017 -0.00057
Hg2 0.00083 0.00079 -0.00058
Hg3 0.00108 -0.00268 -0.00160
Hg4 0.00123 -0.00063 -0.00015
Hg5 -0.00087 -0.00670 0.00047
Hg6 0.00005 -0.00017 0.00027
Hg7 0.00462 -0.01007 -0.01281
Hg8 0.00008 0.00105 -0.00116
Tl1 -0.00171 -0.00011 0.00010
Tl2 -0.00004 0.00275 -0.00081
Tl3 0.00653 0.00696 0.00010
Tl4 0.01558 -0.02310 -0.02062
Tl5 -0.00015 0.00039 0.00004
Tl6 -0.00081 -0.00014 -0.00030
Tl7 0.00084 -0.00281 -0.00130

Ag2 moved by 0.01500 0.00000 0.00001
O1 -0.00038 0.00050 -0.00034
O2 -0.00100 0.00060 -0.00076
O3 0.00896 0.01868 -0.01123
O4 0.00079 -0.00036 0.00171
O5 0.00049 -0.00165 -0.00086
O6 0.00065 0.00051 0.00003
O7 -0.00030 -0.00133 0.00006
O8 0.00069 0.00003 -0.00072
O9 -0.00017 0.00004 0.00042
O10 0.00059 0.00157 0.00129
O11 0.00064 -0.00052 -0.00037
O12 -0.00117 -0.00069 0.00149
O13 -0.00332 0.00158 0.00051
O14 0.00035 0.00013 -0.00046
O15 0.00035 -0.00790 0.00341
O16 0.00035 -0.00119 0.00020
O17 -0.00041 0.00018 -0.00004
O18 -0.00019 -0.00101 0.00063
Na1 -0.00033 0.00040 -0.00018
Na2 0.00060 0.00036 0.00065
Na3 0.00072 0.00070 0.00025
Na4 0.00024 0.00038 0.00019
Na5 0.00159 0.00207 -0.00380
Na6 -0.00078 -0.00005 0.00026
Na7 0.00066 -0.00050 0.00001
K1 0.00018 -0.00008 -0.00016
K2 0.00664 -0.00175 -0.00105
K3 -0.00035 0.00127 0.00082
K4 0.00063 -0.00007 0.00095
K5 -0.00083 0.00129 0.00078
K6 0.00006 0.00054 0.00085
K7 0.00038 -0.00006 -0.00128
Ag1 0.00756 0.00337 0.00859
Ag2 -0.04470 -0.03430 0.01868
Ag3 0.00015 0.00102 -0.00056
Ag4 -0.00002 0.00004 0.00219
Ag5 -0.00111 -0.00018 -0.00047
Ag6 0.00041 -0.00131 -0.00101
Ag7 0.00106 0.00019 0.00226
Hg1 0.00043 0.00014 -0.00099
Hg2 0.00075 0.00079 -0.00062
Hg3 0.00312 -0.00307 -0.00902
Hg4 0.00113 -0.00093 0.00009
Hg5 0.00008 -0.00172 0.00027
Hg6 0.00015 -0.00036 0.00056
Hg7 0.00009 0.00024 0.00027
Hg8 -0.00044 0.00108 -0.00025
Tl1 0.01512 0.02374 -0.00881
Tl2 -0.00009 0.00066 -0.00013
Tl3 -0.00139 0.00016 0.00155
Tl4 0.00240 -0.00121 -0.00222
Tl5 -0.00018 0.00012 0.00032
Tl6 -0.00125 -0.00016 -0.00249
Tl7 0.00043 -0.00198 -0.00137

Ag2 moved by -0.01500 0.00000 -0.00001
O1 0.00066 0.00017 0.00031
O2 -0.00067 0.00025 -0.00052
O3 -0.01071 -0.02004 0.01204
O4 0.00058 -0.00023 0.00062
O5 -0.00341 -0.00104 -0.00185
O6 0.00075 0.00143 0.00009
O7 -0.00028 -0.00185 -0.00094
O8 0.00087 0.00005 -0.00052
O9 0.00066 -0.00203 -0.00233
O10 -0.00090 0.00186 0.00074
O11 -0.00048 -0.00001 -0.00079
O12 -0.00134 -0.00023 0.00094
O13 0.00616 -0.00188 -0.00106
O14 0.00067 0.00019 -0.00073
O15 0.00033 0.00651 -0.00266
O16 -0.00047 -0.00100 0.00104
O17 -0.00059 0.00061 -0.00009
O18 -0.00115 -0.00056 0.00129
Na1 0.00122 -0.00042 -0.00023
Na2 0.00076 0.00031 0.00055
Na3 -0.00028 0.00092 -0.00006
Na4 -0.00013 0.00010 0.00022
Na5 -0.00362 -0.00212 -0.00224
Na6 -0.00083 0.00008 0.00052
Na7 0.00040 -0.00046 -0.00003
K1 -0.00023 -0.00027 0.00033
K2 -0.00734 0.00066 0.00172
K3 -0.00054 0.00123 0.00116
K4 -0.00044 -0.00050 0.00036
K5 -0.00028 0.00144 0.00064
K6 0.00047 -0.00022 0.00046
K7 0.00005 0.00068 -0.00148
Ag1 -0.00755 -0.00463 -0.00887
Ag2 0.04668 0.03805 -0.02628
Ag3 0.00026 0.00158 0.00045
Ag4 -0.00003 -0.00027 0.00225
Ag5 -0.00094 0.00005 -0.00016
Ag6 0.00409 0.00241 -0.00096
Ag7 0.00160 0.00007 0.00264
Hg1 -0.00007 -0.00001 -0.00091
Hg2 0.00093 0.00071 -0.00039
Hg3 -0.00068 -0.00168 0.00712
Hg4 0.00113 -0.00072 -0.00008
Hg5 0.00019 -0.00255 -0.00001
Hg6 0.00007 -0.00027 0.00055
Hg7 0.00020 -0.00022 -0.00041
Hg8 -0.00060 0.00193 0.00013
Tl1 -0.02158 -0.02326 0.01171
Tl2 0.00009 0.00123 -0.00027
Tl3 -0.00109 0.00256 0.00247
Tl4 -0.00219 0.00400 0.00387
Tl5 0.00067 0.00007 -0.00045
Tl6 -0.00075 0.00017 0.00147
Tl7 -0.00025 -0.00283 -0.00125

Ag2 moved by 0.00190 0.01488 0.00001
O1 0.00110 -0.00017 -0.00078
O2 -0.00076 0.00007 -0.00081
O3 0.01267 0.04789 -0.02093
O4 0.00083 -0.00023 0.00148
O5 -0.00201 -0.00097 -0.00220
O6 0.00051 -0.00118 0.00074
O7 -0.00089 -0.00056 -0.00172
O8 0.00068 -0.00033 0.00025
O9 0.00112 -0.00079 0.00109
O10 0.00047 0.00309 0.00057
O11 0.00021 -0.00081 -0.00024
O12 -0.00191 -0.00059 0.00278
O13 -0.00292 -0.00072 0.00068
O14 0.00040 0.00064 -0.00056
O15 0.00132 -0.00670 0.00229
O16 -0.00032 -0.00052 0.00122
O17 -0.00102 -0.00054 -0.00047
O18 -0.00109 -0.00116 0.00149
Na1 0.00010 0.00086 -0.00004
Na2 0.00067 0.00089 0.00073
Na3 0.00037 0.00072 -0.00090
Na4 0.00068 0.00151 -0.00067
Na5 0.00272 0.00041 -0.00289
Na6 -0.00094 -0.00056 0.00048
Na7 0.00048 -0.00051 -0.00009
K1 -0.00015 -0.00036 0.00032
K2 -0.00033 -0.00218 0.00071
K3 -0.00043 0.00148 0.00040
K4 0.00029 0.00089 0.00137
K5 -0.00065 0.00135 0.00026
K6 0.00024 0.00360 0.00187
K7 0.00037 0.00082 -0.00178
Ag1 0.00300 -0.00041 0.00318
Ag2 -0.04072 -0.09126 0.03056
Ag3 0.00020 0.00095 -0.00005
Ag4 -0.00008 -0.00023 0.00202
Ag5 -0.00128 -0.00043 -0.00036
Ag6 0.00013 0.00925 0.00789
Ag7 0.00147 0.00000 0.00248
Hg1 -0.00017 -0.00016 -0.00087
Hg2 0.00074 0.00154 -0.00121
Hg3 0.00611 -0.01087 -0.01193
Hg4 0.00107 -0.00046 -0.00035
Hg5 0.00028 -0.00208 0.00024
Hg6 0.00019 -0.00050 0.00051
Hg7 0.00025 -0.00014 -0.00003
Hg8 -0.00065 0.00141 0.00070
Tl1 0.02444 0.04158 -0.01307
Tl2 0.00030 0.00124 -0.00019
Tl3 -0.00203 0.00024 -0.00084
Tl4 0.00011 0.00142 0.00351
Tl5 -0.00431 0.00402 -0.00298
Tl6 -0.00113 0.00090 -0.00194
Tl7 0.00035 -0.00138 -0.00182

Ag2 moved by -0.00190 -0.01488 -0.00001
O1 -0.00082 0.00085 0.00073
O2 -0.00090 0.00077 -0.00046
O3 -0.01307 -0.04664 0.01952
O4 0.00053 -0.00035 0.00078
O5 -0.00090 -0.00173 -0.00052
O6 0.00090 0.00311 -0.00062
O7 0.00028 -0.00260 0.00083
O8 0.00089 0.00040 -0.00148
O9 -0.00063 -0.00121 -0.00295
O10 -0.00078 0.00035 0.00145
O11 -0.00005 0.00025 -0.00092
O12 -0.00060 -0.00033 -0.00033
O13 0.00598 0.00040 -0.00127
O14 0.00061 -0.00032 -0.00062
O15 -0.00065 0.00516 -0.00150
O16 0.00023 -0.00167 0.00002
O17 0.00000 0.00132 0.00035
O18 -0.00024 -0.00042 0.00043
Na1 0.00078 -0.00087 -0.00036
Na2 0.00068 -0.00022 0.00048
Na3 0.00007 0.00090 0.00108
Na4 -0.00056 -0.00101 0.00106
Na5 -0.00474 -0.00050 -0.00314
Na6 -0.00067 0.00058 0.00030
Na7 0.00059 -0.00046 0.00007
K1 0.00012 0.00000 -0.00017
K2 -0.00007 0.00102 -0.00009
K3 -0.00046 0.00101 0.00156
K4 -0.00010 -0.00146 -0.00006
K5 -0.00045 0.00138 0.00116
K6 0.00028 -0.00319 -0.00054
K7 0.00006 -0.00020 -0.00098
Ag1 -0.00337 -0.00108 -0.00403
Ag2 0.04267 0.09467 -0.03514
Ag3 0.00021 0.00165 -0.00006
Ag4 0.00003 0.00000 0.00242
Ag5 -0.00077 0.00028 -0.00026
Ag6 0.00456 -0.00871 -0.01043
Ag7 0.00119 0.00026 0.00243
Hg1 0.00055 0.00029 -0.00103
Hg2 0.00094 -0.00004 0.00020
Hg3 -0.00361 0.00600 0.01002
Hg4 0.00118 -0.00119 0.00035
Hg5 -0.00002 -0.00219 0.00002
Hg6 0.00002 -0.00013 0.00059
Hg7 0.00004 0.00014 -0.00012
Hg8 -0.00039 0.00159 -0.00081
Tl1 -0.03238 -0.04238 0.01650
Tl2 -0.00030 0.00065 -0.00021
Tl3 -0.00048 0.00245 0.00479
Tl4 0.00003 0.00144 -0.00176
Tl5 0.00469 -0.00376 0.00277
Tl6 -0.00088 -0.00089 0.00088
Tl7 -0.00016 -0.00344 -0.00081

Ag2 moved by 0.00201 0.00466 0.01412
O1 -0.00014 0.00032 0.00017
O2 -0.00095 0.00039 -0.00120
O3 -0.00355 -0.01277 0.00416
O4 0.00004 0.00142 -0.00692
O5 -0.00132 -0.00058 -0.00083
O6 0.00097 0.00210 -0.00080
O7 -0.00032 -0.00201 -0.00033
O8 0.00065 0.00054 -0.00065
O9 0.00086 -0.00061 0.00258
O10 0.00064 0.00199 0.00206
O11 0.00039 -0.00067 -0.00057
O12 -0.00097 -0.00036 0.00030
O13 -0.00403 0.00019 0.00054
O14 0.00060 -0.00012 -0.00081
O15 0.00040 -0.00357 0.00167
O16 0.00115 -0.00080 0.00160
O17 -0.00011 0.00065 0.00008
O18 -0.00074 -0.00017 0.00061
Na1 0.00008 0.00015 -0.00027
Na2 0.00070 0.00037 0.00087
Na3 0.00044 0.00050 -0.00028
Na4 -0.00024 -0.00031 0.00088
Na5 -0.00180 -0.00004 -0.00353
Na6 -0.00073 0.00015 0.00054
Na7 0.00030 -0.00025 0.00023
K1 -0.00013 0.00028 -0.00033
K2 -0.00028 -0.00079 -0.00046
K3 -0.00068 0.00081 0.00103
K4 0.00034 -0.00008 0.00099
K5 -0.00045 0.00058 0.00075
K6 0.00034 -0.00002 0.00026
K7 0.00040 0.00024 -0.00158
Ag1 0.01256 0.00451 0.00873
Ag2 0.00385 -0.00228 -0.04104
Ag3 0.00072 0.00136 -0.00024
Ag4 -0.00019 0.00010 0.00234
Ag5 -0.00115 0.00005 0.00060
Ag6 0.00042 0.01127 0.00718
Ag7 0.00107 0.00023 0.00229
Hg1 0.00034 0.00015 -0.00101
Hg2 0.00088 0.00033 -0.00016
Hg3 -0.00731 -0.00131 0.01514
Hg4 0.00107 -0.00033 -0.00004
Hg5 0.00019 -0.00163 -0.00024
Hg6 0.00019 -0.00032 0.00059
Hg7 -0.00017 0.00089 0.00049
Hg8 -0.00066 0.00179 0.00048
Tl1 0.00005 0.00496 -0.00351
Tl2 0.00025 0.00042 0.00017
Tl3 -0.00753 -0.00245 0.00673
Tl4 0.00184 -0.00026 -0.00057
Tl5 0.00224 -0.00201 0.00139
Tl6 -0.00107 0.00011 -0.00139
Tl7 0.00057 -0.00311 0.00141

Ag2 moved by -0.00201 -0.00466 -0.01412
O1 0.00041 0.00036 -0.00022
O2 -0.00071 0.00045 -0.00007
O3 0.00215 0.01131 -0.00316
O4 0.00130 -0.00198 0.00905
O5 -0.00160 -0.00211 -0.00188
O6 0.00043 -0.00015 0.00091
O7 -0.00029 -0.00115 -0.00056
O8 0.00092 -0.00047 -0.00059
O9 -0.00038 -0.00138 -0.00450
O10 -0.00094 0.00145 -0.00002
O11 -0.00024 0.00013 -0.00059
O12 -0.00155 -0.00057 0.00214
O13 0.00710 -0.00050 -0.00111
O14 0.00041 0.00044 -0.00038
O15 0.00030 0.00208 -0.00088
O16 -0.00124 -0.00139 -0.00035
O17 -0.00090 0.00014 -0.00020
O18 -0.00060 -0.00141 0.00130
Na1 0.00080 -0.00017 -0.00015
Na2 0.00066 0.00031 0.00034
Na3 -0.00001 0.00112 0.00046
Na4 0.00035 0.00079 -0.00047
Na5 -0.00031 -0.00006 -0.00248
Na6 -0.00089 -0.00013 0.00024
Na7 0.00076 -0.00072 -0.00025
K1 0.00009 -0.00062 0.00049
K2 -0.00013 -0.00036 0.00107
K3 -0.00022 0.00168 0.00095
K4 -0.00016 -0.00049 0.00032
K5 -0.00064 0.00215 0.00067
K6 0.00018 0.00034 0.00105
K7 0.00003 0.00038 -0.00119
Ag1 -0.01206 -0.00571 -0.00890
Ag2 -0.00381 0.00586 0.03421
Ag3 -0.00032 0.00124 0.00014
Ag4 0.00014 -0.00033 0.00210
Ag5 -0.00088 -0.00019 -0.00123
Ag6 0.00427 -0.01099 -0.00963
Ag7 0.00159 0.00002 0.00261
Hg1 0.00003 -0.00002 -0.00089
Hg2 0.00080 0.00117 -0.00085
Hg3 0.01010 -0.00331 -0.01750
Hg4 0.00119 -0.00132 0.00005
Hg5 0.00008 -0.00265 0.00049
Hg6 0.00002 -0.00031 0.00051
Hg7 0.00046 -0.00086 -0.00061
Hg8 -0.00038 0.00122 -0.00059
Tl1 -0.00607 -0.00337 0.00605
Tl2 -0.00025 0.00147 -0.00057
Tl3 0.00488 0.00507 -0.00232
Tl4 -0.00175 0.00313 0.00228
Tl5 -0.00178 0.00221 -0.00152
Tl6 -0.00093 -0.00011 0.00033
Tl7 -0.00036 -0.00171 -0.00400

Ag3 moved by 0.01500 0.00000 0.00001
O1 0.00002 0.00045 0.00012
O2 -0.00119 0.00073 0.00014
O3 0.00077 -0.00108 0.00047
O4 0.00114 -0.00069 0.00041
O5 -0.00222 -0.00130 -0.00056
O6 0.00084 0.00116 0.00001
O7 -0.00211 -0.00150 -0.00100
O8 0.00078 -0.00027 -0.00045
O9 0.00045 0.00029 -0.00165
O10 -0.00041 0.00131 0.00052
O11 0.00023 -0.00035 -0.00082
O12 -0.00327 -0.00218 0.00247
O13 0.00163 0.00004 -0.00054
O14 0.04896 -0.01792 0.01812
O15 0.00036 -0.00011 -0.00017
O16 0.00065 -0.00181 -0.00030
O17 -0.00054 0.00038 -0.00016
O18 -0.00017 -0.00121 0.00097
Na1 0.00048 -0.00022 0.00002
Na2 0.00077 0.00023 0.00051
Na3 0.00022 0.00089 0.00026
Na4 0.00004 0.00047 0.00007
Na5 -0.00075 0.00037 -0.00262
Na6 0.00279 -0.00273 -0.00167
Na7 0.00571 0.00454 0.00391
K1 0.00002 -0.00019 0.00087
K2 -0.00026 -0.00039 0.00047
K3 -0.00041 0.00125 0.00091
K4 0.00006 -0.00054 0.00072
K5 -0.00053 0.00129 0.00083
K6 0.00020 0.00028 0.00071
K7 0.00025 0.00026 -0.00129
Ag1 -0.00025 -0.00007 -0.00016
Ag2 0.00056 0.00158 -0.00289
Ag3 -0.09792 0.03979 -0.04618
Ag4 -0.00262 -0.00633 0.00753
Ag5 0.01468 -0.00354 -0.00820
Ag6 0.02460 -0.01180 0.02308
Ag7 0.00176 0.00049 0.00282
Hg1 0.00032 0.00005 -0.00091
Hg2 0.00057 0.00095 -0.00137
Hg3 0.00743 0.00744 0.00347
Hg4 0.00122 0.00044 -0.00091
Hg5 0.00012 -0.00200 0.00042
Hg6 0.00389 -0.00229 0.00258
Hg7 -0.00126 -0.00078 -0.00251
Hg8 0.00034 0.00135 -0.00108
Tl1 -0.00332 -0.00006 0.00204
Tl2 0.00047 0.00031 -0.00062
Tl3 -0.00208 0.00157 0.00267
Tl4 -0.00012 0.00119 0.00110
Tl5 -0.00031 0.00033 -0.00019
Tl6 -0.00090 -0.00075 0.00015
Tl7 -0.00169 -0.00934 -0.00203

Ag3 moved by -0.01500 0.00000 -0.00001
O1 0.00025 0.00023 -0.00016
O2 -0.00048 0.00012 -0.00142
O3 -0.00212 -0.00042 0.00050
O4 0.00022 0.00008 0.00188
O5 -0.00065 -0.00141 -0.00211
O6 0.00059 0.00081 0.00010
O7 0.00149 -0.00165 0.00011
O8 0.00078 0.00033 -0.00079
O9 0.00003 -0.00227 -0.00024
O10 0.00008 0.00212 0.00150
O11 -0.00008 -0.00020 -0.00035
O12 0.00076 0.00125 -0.00002
O13 0.00151 -0.00036 -0.00007
O14 -0.05134 0.02024 -0.02154
O15 0.00032 -0.00131 0.00089
O16 -0.00073 -0.00038 0.00154
O17 -0.00048 0.00040 0.00004
O18 -0.00118 -0.00038 0.00094
Na1 0.00041 0.00021 -0.00043
Na2 0.00058 0.00045 0.00069
Na3 0.00022 0.00073 -0.00007
Na4 0.00008 0.00002 0.00033
Na5 -0.00132 -0.00046 -0.00339
Na6 -0.00446 0.00282 0.00249
Na7 -0.00475 -0.00563 -0.00405
K1 -0.00006 -0.00017 -0.00071
K2 -0.00017 -0.00076 0.00014
K3 -0.00048 0.00125 0.00107
K4 0.00012 -0.00002 0.00058
K5 -0.00058 0.00144 0.00059
K6 0.00032 0.00006 0.00061
K7 0.00018 0.00037 -0.00148
Ag1 -0.00013 -0.00137 -0.00072
Ag2 0.00067 0.00158 -0.00401
Ag3 0.09954 -0.03890 0.04756
Ag4 0.00260 0.00613 -0.00312
Ag5 -0.01547 0.00323 0.00707
Ag6 -0.01946 0.01231 -0.02390
Ag7 0.00090 -0.00023 0.00208
Hg1 0.00005 0.00009 -0.00099
Hg2 0.00111 0.00055 0.00035
Hg3 -0.00446 -0.01181 -0.00514
Hg4 0.00102 -0.00208 0.00091
Hg5 0.00015 -0.00227 -0.00017
Hg6 -0.00366 0.00166 -0.00148
Hg7 0.00151 0.00079 0.00233
Hg8 -0.00137 0.00164 0.00099
Tl1 -0.00275 0.00153 0.00071
Tl2 -0.00047 0.00157 0.00021
Tl3 -0.00042 0.00113 0.00133
Tl4 0.00019 0.00167 0.00059
Tl5 0.00074 -0.00013 0.00004
Tl6 -0.00111 0.00078 -0.00118
Tl7 0.00181 0.00464 -0.00056

Ag3 moved by 0.00190 0.01488 0.00001
O1 0.00026 0.00004 0.00008
O2 -0.00099 0.00148 -0.00028
O3 0.00047 -0.00073 0.00035
O4 0.00095 -0.00005 0.00040
O5 -0.00045 -0.00131 -0.00116
O6 -0.00334 -0.00673 0.00182
O7 -0.00103 -0.00127 -0.00169
O8 0.00117 -0.00010 -0.00107
O9 -0.00003 -0.00209 -0.00111
O10 0.00011 0.00167 0.00107
O11 -0.00009 -0.00026 -0.00050
O12 -0.00256 -0.00268 0.00222
O13 0.00148 0.00000 -0.00028
O14 -0.01930 0.00909 -0.00717
O15 0.00020 -0.00118 0.00194
O16 -0.00054 -0.00066 0.00047
O17 -0.00012 0.00010 0.00021
O18 0.00502 -0.00360 -0.00235
Na1 0.00030 0.00004 -0.00064
Na2 -0.00011 0.00041 0.00035
Na3 0.00031 0.00084 0.00017
Na4 -0.00025 0.00113 0.00012
Na5 -0.00098 0.00034 -0.00261
Na6 -0.00293 0.00146 0.00135
Na7 0.00512 0.00011 0.00276
K1 -0.00001 -0.00034 -0.00036
K2 -0.00006 -0.00051 0.00036
K3 0.00009 0.00175 0.00126
K4 0.00067 -0.00043 0.00015
K5 -0.00065 0.00172 0.00114
K6 0.00022 0.00028 0.00028
K7 0.00017 0.00045 -0.00147
Ag1 -0.00038 -0.00058 -0.00050
Ag2 0.00033 0.00126 -0.00317
Ag3 0.02654 -0.03563 0.01472
Ag4 0.00000 0.00345 -0.00098
Ag5 -0.00176 -0.00238 -0.00058
Ag6 -0.00817 0.00408 -0.01144
Ag7 0.00140 0.00007 0.00270
Hg1 0.00006 0.00006 -0.00101
Hg2 0.00024 0.00207 -0.00115
Hg3 0.00468 0.00204 0.00241
Hg4 0.00173 0.00062 -0.00080
Hg5 0.00006 -0.00228 -0.00016
Hg6 -0.00109 0.00027 0.00042
Hg7 0.00050 -0.00168 -0.00143
Hg8 -0.00117 0.00048 0.00001
Tl1 -0.00282 0.00072 0.00090
Tl2 -0.00154 -0.00025 0.00130
Tl3 -0.00082 0.00130 0.00368
Tl4 -0.00024 0.00096 0.00117
Tl5 0.00047 0.00217 -0.00038
Tl6 -0.00046 0.00080 -0.00117
Tl7 -0.00063 0.02347 -0.00024

Ag3 moved by -0.00190 -0.01488 -0.00001
O1 0.00002 0.00064 -0.00013
O2 -0.00067 -0.00063 -0.00099
O3 -0.00182 -0.00076 0.00063
O4 0.00037 -0.00052 0.00181
O5 -0.00242 -0.00138 -0.00154
O6 0.00475 0.00861 -0.00171
O7 0.00040 -0.00189 0.00080
O8 0.00040 0.00017 -0.00017
O9 0.00051 0.00009 -0.00078
O10 -0.00044 0.00175 0.00095
O11 0.00024 -0.00029 -0.00067
O12 0.00003 0.00174 0.00024
O13 0.00165 -0.00032 -0.00032
O14 0.02018 -0.00911 0.00597
O15 0.00048 -0.00025 -0.00119
O16 0.00044 -0.00153 0.00077
O17 -0.00089 0.00068 -0.00033
O18 -0.00636 0.00200 0.00426
Na1 0.00059 -0.00005 0.00022
Na2 0.00146 0.00027 0.00086
Na3 0.00012 0.00078 0.00002
Na4 0.00036 -0.00063 0.00028
Na5 -0.00109 -0.00044 -0.00340
Na6 0.00129 -0.00144 -0.00057
Na7 -0.00415 -0.00108 -0.00284
K1 -0.00003 -0.00002 0.00052
K2 -0.00037 -0.00064 0.00026
K3 -0.00098 0.00074 0.00072
K4 -0.00048 -0.00014 0.00115
K5 -0.00045 0.00101 0.00028
K6 0.00031 0.00006 0.00104
K7 0.00026 0.00017 -0.00129
Ag1 0.00000 -0.00086 -0.00038
Ag2 0.00091 0.00190 -0.00373
Ag3 -0.02643 0.04008 -0.01526
Ag4 -0.00004 -0.00368 0.00539
Ag5 -0.00034 0.00226 -0.00005
Ag6 0.01279 -0.00289 0.00968
Ag7 0.00126 0.00019 0.00221
Hg1 0.00031 0.00007 -0.00089
Hg2 0.00143 -0.00057 0.00014
Hg3 -0.00194 -0.00674 -0.00420
Hg4 0.00053 -0.00225 0.00079
Hg5 0.00021 -0.00198 0.00041
Hg6 0.00132 -0.00091 0.00070
Hg7 -0.00021 0.00169 0.00133
Hg8 0.00012 0.00253 -0.00012
Tl1 -0.00325 0.00075 0.00184
Tl2 0.00153 0.00213 -0.00169
Tl3 -0.00168 0.00141 0.00029
Tl4 0.00032 0.00191 0.00053
Tl5 -0.00003 -0.00195 0.00023
Tl6 -0.00154 -0.00077 0.00016
Tl7 0.00110 -0.02996 -0.00210

Ag3 moved by 0.00201 0.00466 0.01412
O1 0.00014 0.00026 -0.00016
O2 -0.00130 0.00045 -0.00036
O3 0.00012 -0.00018 0.00096
O4 0.00219 -0.00153 0.00235
O5 -0.00366 -0.00104 -0.00246
O6 -0.00030 -0.00096 0.00066
O7 -0.00121 -0.00110 -0.00079
O8 0.00067 0.00010 -0.00046
O9 0.00024 -0.00064 -0.00171
O10 -0.00071 0.00178 0.00099
O11 0.00026 -0.00042 -0.00061
O12 -0.00251 -0.00161 0.00212
O13 0.00201 -0.00001 -0.00058
O14 0.02868 -0.00879 0.01354
O15 0.00049 0.00010 -0.00049
O16 -0.00083 -0.00130 0.00024
O17 -0.00044 0.00042 -0.00019
O18 -0.00045 -0.00085 0.00097
Na1 0.00048 -0.00028 -0.00001
Na2 0.00073 0.00025 0.00049
Na3 0.00032 0.00087 0.00020
Na4 -0.00007 0.00038 0.00020
Na5 -0.00090 0.00027 -0.00269
Na6 -0.00184 0.00073 -0.00021
Na7 0.00701 0.00328 0.00294
K1 0.00012 -0.00023 0.00057
K2 -0.00023 -0.00041 0.00045
K3 -0.00020 0.00148 0.00093
K4 0.00019 -0.00037 0.00047
K5 -0.00073 0.00150 0.00085
K6 0.00023 0.00020 0.00065
K7 0.00026 0.00025 -0.00130
Ag1 -0.00024 -0.00120 -0.00093
Ag2 0.00004 0.00155 -0.00347
Ag3 -0.04502 0.01300 -0.04823
Ag4 -0.00013 -0.00536 0.00534
Ag5 -0.00358 -0.00024 -0.00223
Ag6 0.02082 -0.01001 0.01881
Ag7 0.00158 0.00035 0.00286
Hg1 0.00016 0.00003 -0.00094
Hg2 0.00068 0.00085 -0.00103
Hg3 0.00523 0.00276 0.00039
Hg4 0.00077 -0.00127 -0.00057
Hg5 0.00047 -0.00190 0.00020
Hg6 0.00206 -0.00076 0.00137
Hg7 -0.00387 0.00142 0.00936
Hg8 0.00052 0.00112 -0.00072
Tl1 -0.00398 0.00003 0.00224
Tl2 -0.00006 0.00095 0.00015
Tl3 -0.00112 0.00180 0.00288
Tl4 0.00010 0.00143 0.00112
Tl5 0.00036 0.00043 -0.00009
Tl6 -0.00123 -0.00011 0.00018
Tl7 -0.00226 0.00253 -0.00415

Ag3 moved by -0.00201 -0.00466 -0.01412
O1 0.00014 0.00042 0.00012
O2 -0.00035 0.00039 -0.00090
O3 -0.00150 -0.00129 0.00005
O4 -0.00086 0.00095 -0.00010
O5 0.00074 -0.00167 -0.00026
O6 0.00170 0.00287 -0.00054
O7 0.00061 -0.00206 -0.00007
O8 0.00090 -0.00004 -0.00078
O9 0.00024 -0.00134 -0.00022
O10 0.00039 0.00163 0.00100
O11 -0.00012 -0.00010 -0.00056
O12 0.00000 0.00069 0.00033
O13 0.00116 -0.00030 -0.00003
O14 -0.02847 0.00966 -0.01474
O15 0.00019 -0.00148 0.00121
O16 0.00077 -0.00090 0.00099
O17 -0.00057 0.00037 0.00006
O18 -0.00088 -0.00076 0.00094
Na1 0.00042 0.00026 -0.00040
Na2 0.00062 0.00042 0.00071
Na3 0.00011 0.00075 -0.00001
Na4 0.00018 0.00011 0.00020
Na5 -0.00117 -0.00037 -0.00333
Na6 0.00023 -0.00072 0.00096
Na7 -0.00612 -0.00431 -0.00300
K1 -0.00016 -0.00012 -0.00040
K2 -0.00021 -0.00072 0.00017
K3 -0.00070 0.00101 0.00104
K4 -0.00001 -0.00021 0.00083
K5 -0.00037 0.00123 0.00058
K6 0.00029 0.00013 0.00067
K7 0.00017 0.00037 -0.00146
Ag1 -0.00013 -0.00022 0.00005
Ag2 0.00119 0.00162 -0.00346
Ag3 0.04506 -0.01044 0.04794
Ag4 0.00007 0.00515 -0.00088
Ag5 0.00153 0.00012 0.00163
Ag6 -0.01545 0.01057 -0.02002
Ag7 0.00107 -0.00009 0.00205
Hg1 0.00020 0.00010 -0.00096
Hg2 0.00100 0.00065 0.00002
Hg3 -0.00247 -0.00744 -0.00227
Hg4 0.00149 -0.00039 0.00058
Hg5 -0.00021 -0.00239 0.00007
Hg6 -0.00182 0.00011 -0.00025
Hg7 0.00438 -0.00138 -0.01007
Hg8 -0.00156 0.00189 0.00060
Tl1 -0.00212 0.00139 0.00052
Tl2 0.00006 0.00094 -0.00057
Tl3 -0.00140 0.00091 0.00110
Tl4 -0.00003 0.00145 0.00057
Tl5 0.00010 -0.00024 -0.00006
Tl6 -0.00077 0.00011 -0.00118
Tl7 0.00250 -0.00731 0.00163

Ag4 moved by 0.01500 0.00000 0.00001
O1 0.00020 0.00032 0.00005
O2 -0.00124 0.00016 -0.00099
O3 -0.00077 -0.00081 0.00041
O4 0.00101 -0.00048 0.00073
O5 -0.00137 -0.00131 -0.00105
O6 0.00077 0.00081 -0.00013
O7 -0.00062 -0.00169 0.00003
O8 0.00107 -0.00007 -0.00075
O9 -0.00030 -0.00098 -0.00104
O10 -0.00021 0.00142 0.00099
O11 0.00252 -0.00043 -0.00052
O12 -0.00155 0.00019 0.00107
O13 0.00162 -0.00022 -0.00019
O14 0.01628 0.02781 -0.02601
O15 -0.00067 -0.00041 0.00151
O16 -0.00016 -0.00127 0.00026
O17 -0.00048 0.00035 -0.00010
O18 -0.00036 -0.00084 0.00043
Na1 0.00061 -0.00002 -0.00007
Na2 0.00065 0.00040 0.00064
Na3 0.00024 0.00090 0.00000
Na4 0.00020 0.00038 0.00045
Na5 -0.00098 -0.00012 -0.00305
Na6 0.00062 -0.00027 -0.00248
Na7 0.00093 0.00069 0.00019
K1 0.00083 0.00226 0.00470
K2 -0.00028 -0.00063 0.00014
K3 -0.00056 0.00159 0.00115
K4 0.00004 -0.00021 0.00054
K5 -0.00052 0.00146 0.00053
K6 0.00034 0.00016 0.00070
K7 -0.00015 0.00032 -0.00143
Ag1 -0.00013 -0.00039 0.00019
Ag2 0.00062 0.00153 -0.00361
Ag3 -0.00243 0.00168 0.00006
Ag4 -0.05465 -0.04015 0.03942
Ag5 -0.00109 -0.00120 0.00053
Ag6 0.00237 0.00036 -0.00105
Ag7 0.00102 -0.00004 0.00224
Hg1 0.00006 0.00008 -0.00098
Hg2 -0.00008 0.00028 -0.00025
Hg3 0.00178 -0.00267 -0.00046
Hg4 0.01724 0.00346 0.00441
Hg5 0.00068 -0.00121 -0.00023
Hg6 0.00715 -0.00028 0.00294
Hg7 0.00496 -0.00875 -0.00397
Hg8 -0.00008 0.00193 -0.00032
Tl1 -0.00313 0.00105 0.00118
Tl2 0.00010 0.00084 0.00034
Tl3 -0.00150 0.00144 0.00266
Tl4 -0.00008 0.00147 0.00057
Tl5 -0.00001 0.00015 0.00018
Tl6 0.00929 0.01303 -0.01956
Tl7 0.00025 -0.00206 -0.00093

Ag4 moved by -0.01500 0.00000 -0.00001
O1 0.00007 0.00036 -0.00010
O2 -0.00044 0.00066 -0.00031
O3 -0.00059 -0.00069 0.00055
O4 0.00037 -0.00012 0.00159
O5 -0.00155 -0.00137 -0.00164
O6 0.00065 0.00113 0.00024
O7 0.00001 -0.00147 -0.00090
O8 0.00049 0.00016 -0.00048
O9 0.00080 -0.00091 -0.00085
O10 -0.00012 0.00199 0.00104
O11 -0.00233 -0.00011 -0.00064
O12 -0.00097 -0.00110 0.00136
O13 0.00150 -0.00010 -0.00042
O14 -0.01521 -0.02838 0.02553
O15 0.00135 -0.00097 -0.00094
O16 0.00005 -0.00092 0.00097
O17 -0.00052 0.00043 -0.00003
O18 -0.00097 -0.00075 0.00149
Na1 0.00027 0.00001 -0.00034
Na2 0.00070 0.00028 0.00057
Na3 0.00020 0.00071 0.00018
Na4 -0.00008 0.00011 -0.00004
Na5 -0.00109 0.00002 -0.00297
Na6 -0.00222 0.00027 0.00328
Na7 0.00015 -0.00164 -0.00019
K1 -0.00084 -0.00263 -0.00458
K2 -0.00015 -0.00052 0.00048
K3 -0.00034 0.00091 0.00081
K4 0.00014 -0.00036 0.00078
K5 -0.00059 0.00128 0.00088
K6 0.00018 0.00019 0.00063
K7 0.00059 0.00031 -0.00135
Ag1 -0.00025 -0.00105 -0.00107
Ag2 0.00061 0.00164 -0.00330
Ag3 0.00278 0.00097 -0.00023
Ag4 0.05365 0.04056 -0.03543
Ag5 -0.00093 0.00108 -0.00114
Ag6 0.00216 0.00074 -0.00094
Ag7 0.00163 0.00030 0.00265
Hg1 0.00031 0.00005 -0.00092
Hg2 0.00176 0.00125 -0.00076
Hg3 0.00072 -0.00216 -0.00140
Hg4 -0.01381 -0.00474 -0.00412
Hg5 -0.00041 -0.00305 0.00048
Hg6 -0.00722 -0.00044 -0.00182
Hg7 -0.00450 0.00837 0.00371
Hg8 -0.00095 0.00110 0.00019
Tl1 -0.00294 0.00038 0.00158
Tl2 -0.00010 0.00105 -0.00073
Tl3 -0.00100 0.00123 0.00135
Tl4 0.00016 0.00141 0.00112
Tl5 0.00044 0.00004 -0.00032
Tl6 -0.01152 -0.01281 0.01827
Tl7 -0.00007 -0.00274 -0.00169

Ag4 moved by 0.00190 0.01488 0.00001
O1 0.00050 0.00017 -0.00036
O2 -0.00144 -0.00033 -0.00099
O3 -0.00139 -0.00044 0.00000
O4 0.00112 -0.00161 0.00105
O5 -0.00141 -0.00167 -0.00051
O6 0.00051 0.00029 0.00041
O7 -0.00097 -0.00145 0.00046
O8 0.00067 0.00053 -0.00081
O9 0.00054 -0.00045 -0.00179
O10 -0.00021 0.00169 0.00121
O11 -0.00226 0.00058 0.00014
O12 -0.00217 0.00019 0.00130
O13 0.00218 -0.00063 -0.00019
O14 0.03241 0.06045 -0.05113
O15 0.00106 -0.00385 0.00654
O16 -0.00032 -0.00127 -0.00012
O17 -0.00050 0.00035 0.00002
O18 -0.00018 -0.00168 0.00064
Na1 0.00087 0.00018 -0.00046
Na2 0.00070 0.00060 0.00051
Na3 0.00037 0.00095 0.00009
Na4 0.00020 0.00047 0.00038
Na5 -0.00093 -0.00030 -0.00300
Na6 0.00016 -0.00154 -0.00084
Na7 0.00173 0.00197 0.00002
K1 0.00275 0.00186 0.00731
K2 -0.00028 -0.00079 0.00024
K3 -0.00037 0.00281 0.00118
K4 -0.00018 -0.00003 0.00026
K5 -0.00068 0.00184 0.00069
K6 0.00046 -0.00035 0.00023
K7 -0.00021 0.00059 -0.00149
Ag1 -0.00031 -0.00106 -0.00098
Ag2 0.00077 0.00143 -0.00322
Ag3 -0.00626 0.00567 -0.00608
Ag4 -0.04644 -0.10630 0.07708
Ag5 -0.00167 -0.00033 0.00008
Ag6 0.00226 0.00018 -0.00088
Ag7 0.00203 -0.00024 0.00215
Hg1 -0.00025 0.00011 -0.00099
Hg2 0.00180 0.00045 -0.00067
Hg3 0.00170 -0.00280 -0.00093
Hg4 0.00679 -0.00142 0.00209
Hg5 0.00030 -0.00329 0.00024
Hg6 0.00745 -0.00114 0.00272
Hg7 -0.00848 0.00809 0.00512
Hg8 0.00039 0.00216 -0.00089
Tl1 -0.00337 0.00305 0.00159
Tl2 0.00002 0.00149 0.00012
Tl3 -0.00142 0.00143 0.00232
Tl4 -0.00001 0.00142 0.00039
Tl5 0.00046 0.00056 -0.00061
Tl6 0.01137 0.03259 -0.03778
Tl7 0.00018 -0.00122 -0.00174

Ag4 moved by -0.00190 -0.01488 -0.00001
O1 -0.00021 0.00051 0.00029
O2 -0.00022 0.00116 -0.00028
O3 0.00000 -0.00104 0.00096
O4 0.00025 0.00104 0.00128
O5 -0.00152 -0.00102 -0.00220
O6 0.00089 0.00163 -0.00029
O7 0.00036 -0.00171 -0.00134
O8 0.00089 -0.00048 -0.00042
O9 -0.00005 -0.00148 -0.00011
O10 -0.00009 0.00172 0.00078
O11 0.00243 -0.00110 -0.00130
O12 -0.00033 -0.00110 0.00114
O13 0.00094 0.00031 -0.00042
O14 -0.03352 -0.06320 0.05354
O15 -0.00038 0.00245 -0.00587
O16 0.00023 -0.00091 0.00137
O17 -0.00051 0.00043 -0.00015
O18 -0.00118 0.00008 0.00129
Na1 0.00002 -0.00020 0.00005
Na2 0.00066 0.00009 0.00070
Na3 0.00006 0.00067 0.00010
Na4 -0.00009 0.00003 0.00003
Na5 -0.00115 0.00020 -0.00300
Na6 -0.00179 0.00156 0.00161
Na7 -0.00069 -0.00299 -0.00004
K1 -0.00285 -0.00223 -0.00729
K2 -0.00015 -0.00036 0.00039
K3 -0.00051 -0.00025 0.00080
K4 0.00036 -0.00054 0.00105
K5 -0.00043 0.00090 0.00072
K6 0.00006 0.00069 0.00111
K7 0.00064 0.00004 -0.00129
Ag1 -0.00007 -0.00037 0.00011
Ag2 0.00047 0.00173 -0.00368
Ag3 0.00675 -0.00313 0.00608
Ag4 0.04742 0.10866 -0.07432
Ag5 -0.00036 0.00021 -0.00072
Ag6 0.00227 0.00093 -0.00111
Ag7 0.00061 0.00050 0.00276
Hg1 0.00060 0.00002 -0.00091
Hg2 -0.00011 0.00106 -0.00034
Hg3 0.00079 -0.00202 -0.00095
Hg4 -0.00439 -0.00025 -0.00206
Hg5 -0.00004 -0.00099 0.00002
Hg6 -0.00734 0.00051 -0.00163
Hg7 0.00919 -0.00842 -0.00545
Hg8 -0.00144 0.00085 0.00077
Tl1 -0.00269 -0.00160 0.00117
Tl2 -0.00001 0.00042 -0.00053
Tl3 -0.00109 0.00125 0.00165
Tl4 0.00008 0.00145 0.00132
Tl5 0.00000 -0.00035 0.00047
Tl6 -0.01276 -0.03178 0.03512
Tl7 0.00001 -0.00359 -0.00088

Ag4 moved by 0.00201 0.00466 0.01412
O1 0.00049 0.00002 -0.00053
O2 -0.00047 0.00068 -0.00030
O3 -0.00143 0.00009 -0.00013
O4 0.00073 0.00010 0.00194
O5 -0.00152 -0.00137 -0.00172
O6 -0.00002 -0.00067 0.00057
O7 -0.00009 -0.00136 -0.00077
O8 0.00041 0.00018 -0.00052
O9 0.00079 0.00615 -0.00240
O10 0.00004 0.00166 0.00066
O11 0.00150 -0.00086 -0.00040
O12 -0.00097 -0.00103 0.00210
O13 0.00135 -0.00019 -0.00056
O14 -0.01380 -0.02381 0.02745
O15 -0.00004 -0.00271 0.00033
O16 0.00000 -0.00045 0.00059
O17 -0.00032 0.00038 -0.00010
O18 -0.00100 -0.00112 0.00137
Na1 0.00050 0.00002 0.00002
Na2 0.00065 0.00035 0.00052
Na3 0.00064 0.00063 0.00020
Na4 0.00022 0.00029 0.00018
Na5 -0.00109 -0.00008 -0.00290
Na6 -0.00350 -0.00037 0.00379
Na7 0.00042 -0.00079 -0.00036
K1 0.00481 0.00576 0.00916
K2 -0.00026 -0.00073 0.00054
K3 -0.00051 0.00153 0.00044
K4 0.00001 -0.00016 0.00059
K5 -0.00096 0.00131 0.00057
K6 0.00049 0.00005 0.00053
K7 0.00046 0.00057 -0.00118
Ag1 -0.00049 -0.00061 -0.00069
Ag2 0.00063 0.00134 -0.00321
Ag3 0.00291 -0.00094 0.00164
Ag4 0.01547 0.02979 -0.06563
Ag5 -0.00110 -0.00040 -0.00032
Ag6 0.00211 0.00074 -0.00081
Ag7 0.00186 0.00014 0.00254
Hg1 -0.00042 0.00010 -0.00103
Hg2 0.00150 0.00090 -0.00117
Hg3 0.00157 -0.00261 -0.00071
Hg4 0.00677 0.00045 0.00049
Hg5 -0.00014 -0.00200 0.00037
Hg6 -0.00202 0.00007 0.00019
Hg7 -0.00202 0.00315 0.00088
Hg8 -0.00076 0.00116 0.00019
Tl1 -0.00294 0.00135 0.00275
Tl2 -0.00008 0.00106 -0.00071
Tl3 -0.00176 -0.00032 0.00116
Tl4 0.00009 0.00148 0.00114
Tl5 0.00092 0.00110 0.00002
Tl6 -0.00993 -0.01761 0.02508
Tl7 0.00037 -0.00246 -0.00175

Ag4 moved by -0.00201 -0.00466 -0.01412
O1 -0.00021 0.00065 0.00047
O2 -0.00121 0.00015 -0.00099
O3 0.00005 -0.00159 0.00107
O4 0.00065 -0.00069 0.00038
O5 -0.00139 -0.00132 -0.00098
O6 0.00142 0.00258 -0.00045
O7 -0.00052 -0.00180 -0.00011
O8 0.00115 -0.00010 -0.00071
O9 -0.00030 -0.00813 0.00052
O10 -0.00037 0.00175 0.00137
O11 -0.00131 0.00031 -0.00076
O12 -0.00155 0.00012 0.00034
O13 0.00177 -0.00012 -0.00004
O14 0.01443 0.02348 -0.02883
O15 0.00072 0.00137 0.00018
O16 -0.00011 -0.00174 0.00065
O17 -0.00068 0.00040 -0.00002
O18 -0.00034 -0.00046 0.00054
Na1 0.00038 -0.00004 -0.00043
Na2 0.00070 0.00033 0.00069
Na3 -0.00020 0.00098 -0.00002
Na4 -0.00010 0.00021 0.00023
Na5 -0.00099 -0.00002 -0.00311
Na6 0.00184 0.00036 -0.00297
Na7 0.00066 -0.00015 0.00035
K1 -0.00503 -0.00636 -0.00932
K2 -0.00017 -0.00042 0.00008
K3 -0.00038 0.00099 0.00153
K4 0.00018 -0.00041 0.00073
K5 -0.00016 0.00142 0.00084
K6 0.00003 0.00031 0.00081
K7 -0.00003 0.00005 -0.00160
Ag1 0.00011 -0.00083 -0.00020
Ag2 0.00060 0.00181 -0.00369
Ag3 -0.00254 0.00355 -0.00179
Ag4 -0.01550 -0.02987 0.07124
Ag5 -0.00095 0.00025 -0.00029
Ag6 0.00242 0.00036 -0.00117
Ag7 0.00080 0.00010 0.00235
Hg1 0.00078 0.00003 -0.00088
Hg2 0.00019 0.00060 0.00016
Hg3 0.00094 -0.00221 -0.00117
Hg4 -0.00438 -0.00206 -0.00053
Hg5 0.00041 -0.00225 -0.00012
Hg6 0.00230 -0.00071 0.00095
Hg7 0.00238 -0.00321 -0.00098
Hg8 -0.00028 0.00186 -0.00031
Tl1 -0.00312 0.00006 0.00000
Tl2 0.00008 0.00083 0.00032
Tl3 -0.00074 0.00301 0.00284
Tl4 -0.00001 0.00139 0.00056
Tl5 -0.00046 -0.00088 -0.00017
Tl6 0.00827 0.01837 -0.02657
Tl7 -0.00018 -0.00234 -0.00087

Ag5 moved by 0.01500 0.00000 0.00001
O1 0.00010 0.00040 0.00007
O2 0.00096 -0.00203 0.00009
O3 -0.00135 -0.00191 -0.00066
O4 0.00077 -0.00057 0.00138
O5 -0.00072 -0.00136 -0.00176
O6 0.00061 0.00020 0.00005
O7 0.00077 -0.00138 0.00083
O8 0.00005 0.00238 -0.00034
O9 -0.00002 -0.00196 -0.00062
O10 0.00044 0.00077 0.00089
O11 0.00024 0.00018 -0.00054
O12 -0.00058 0.00038 0.00052
O13 0.00146 -0.00022 -0.00035
O14 0.00047 0.00068 -0.00144
O15 0.00037 -0.00103 0.00034
O16 0.00017 -0.00152 0.00053
O17 -0.00059 0.00033 -0.00022
O18 0.00083 -0.00045 -0.00058
Na1 0.00040 0.00007 -0.00020
Na2 0.00045 0.00025 0.00097
Na3 0.00066 0.00068 -0.00029
Na4 -0.00009 0.00022 0.00024
Na5 -0.00100 -0.00015 -0.00298
Na6 -0.00051 -0.00002 0.00059
Na7 0.00152 -0.00051 -0.00023
K1 0.00057 -0.00037 -0.00003
K2 -0.00001 -0.00064 0.00023
K3 -0.00010 0.00113 0.00092
K4 0.00039 -0.00035 0.00074
K5 -0.00100 0.00128 0.00046
K6 0.00023 0.00022 0.00067
K7 0.00025 0.00042 -0.00166
Ag1 -0.00039 -0.00110 -0.00037
Ag2 0.00053 0.00134 -0.00351
Ag3 0.01469 -0.00124 -0.00383
Ag4 -0.00010 -0.00076 0.00237
Ag5 -0.05303 0.02173 0.00963
Ag6 0.00249 0.00117 -0.00423
Ag7 0.00470 -0.00056 -0.00889
Hg1 0.00028 0.00001 -0.00088
Hg2 0.00054 0.00016 0.00008
Hg3 0.00051 -0.01265 -0.01025
Hg4 0.00066 -0.00179 0.00006
Hg5 -0.00007 -0.00206 0.00049
Hg6 0.00984 0.00841 -0.00263
Hg7 0.01516 -0.00104 0.01881
Hg8 0.00300 0.00186 0.00476
Tl1 -0.00279 0.00111 0.00152
Tl2 0.00040 -0.01441 -0.00190
Tl3 -0.00077 0.00133 0.00121
Tl4 0.00021 0.00143 0.00117
Tl5 0.00005 0.00033 -0.00028
Tl6 -0.00123 0.00056 -0.00042
Tl7 -0.00037 0.00104 -0.00043

Ag5 moved by -0.01500 0.00000 -0.00001
O1 0.00017 0.00029 -0.00011
O2 -0.00258 0.00289 -0.00130
O3 -0.00007 0.00050 0.00171
O4 0.00059 -0.00002 0.00094
O5 -0.00218 -0.00133 -0.00096
O6 0.00081 0.00178 0.00006
O7 -0.00136 -0.00180 -0.00172
O8 0.00152 -0.00240 -0.00091
O9 0.00050 -0.00004 -0.00128
O10 -0.00077 0.00265 0.00115
O11 -0.00009 -0.00074 -0.00064
O12 -0.00192 -0.00129 0.00193
O13 0.00167 -0.00011 -0.00027
O14 0.00050 -0.00036 0.00025
O15 0.00031 -0.00039 0.00039
O16 -0.00020 -0.00068 0.00070
O17 -0.00042 0.00045 0.00010
O18 -0.00219 -0.00112 0.00251
Na1 0.00049 -0.00008 -0.00021
Na2 0.00090 0.00042 0.00024
Na3 -0.00023 0.00094 0.00049
Na4 0.00021 0.00026 0.00016
Na5 -0.00109 0.00005 -0.00304
Na6 -0.00110 0.00006 0.00019
Na7 -0.00044 -0.00046 0.00019
K1 -0.00062 0.00001 0.00018
K2 -0.00042 -0.00051 0.00039
K3 -0.00080 0.00136 0.00105
K4 -0.00020 -0.00023 0.00057
K5 -0.00010 0.00146 0.00096
K6 0.00029 0.00011 0.00065
K7 0.00018 0.00021 -0.00110
Ag1 0.00000 -0.00034 -0.00050
Ag2 0.00071 0.00183 -0.00340
Ag3 -0.01546 0.00403 0.00417
Ag4 0.00005 0.00054 0.00207
Ag5 0.05193 -0.02224 -0.00928
Ag6 0.00207 -0.00005 0.00230
Ag7 -0.00206 0.00076 0.01349
Hg1 0.00009 0.00012 -0.00102
Hg2 0.00115 0.00134 -0.00111
Hg3 0.00224 0.00754 0.00810
Hg4 0.00161 0.00013 -0.00004
Hg5 0.00033 -0.00222 -0.00023
Hg6 -0.00920 -0.00853 0.00345
Hg7 -0.01550 0.00120 -0.01996
Hg8 -0.00378 0.00110 -0.00454
Tl1 -0.00328 0.00036 0.00124
Tl2 -0.00055 0.01627 0.00140
Tl3 -0.00175 0.00137 0.00278
Tl4 -0.00014 0.00145 0.00054
Tl5 0.00040 -0.00015 0.00014
Tl6 -0.00078 -0.00053 -0.00060
Tl7 0.00058 -0.00591 -0.00219

Ag5 moved by 0.00190 0.01488 0.00001
O1 0.00029 0.00026 -0.00016
O2 -0.00218 0.00206 -0.00016
O3 0.00078 -0.00470 -0.00275
O4 0.00061 -0.00002 0.00062
O5 -0.00187 -0.00103 -0.00172
O6 0.00046 -0.00020 0.00046
O7 -0.00057 -0.00107 0.00005
O8 0.00182 -0.00699 -0.00139
O9 0.00040 -0.00128 -0.00098
O10 -0.00022 0.00212 0.00075
O11 0.00019 -0.00073 -0.00041
O12 -0.00142 -0.00039 0.00126
O13 0.00135 -0.00020 -0.00043
O14 -0.00039 0.00111 -0.00171
O15 0.00035 -0.00065 0.00046
O16 0.00117 -0.00099 -0.00014
O17 -0.00060 0.00029 0.00006
O18 -0.00081 0.00028 0.00133
Na1 0.00050 0.00007 -0.00033
Na2 0.00077 0.00065 0.00010
Na3 -0.00028 0.00098 0.00077
Na4 0.00018 0.00065 0.00005
Na5 -0.00066 0.00005 -0.00277
Na6 -0.00086 -0.00008 0.00062
Na7 0.00004 -0.00109 0.00014
K1 0.00001 -0.00039 -0.00031
K2 -0.00032 -0.00063 0.00036
K3 -0.00076 0.00150 0.00093
K4 0.00003 -0.00018 0.00036
K5 -0.00008 0.00173 0.00096
K6 0.00024 0.00022 0.00056
K7 0.00031 0.00072 -0.00133
Ag1 -0.00008 -0.00050 0.00009
Ag2 0.00050 0.00122 -0.00321
Ag3 -0.00120 -0.00093 0.00034
Ag4 -0.00117 -0.00032 0.00210
Ag5 0.01363 -0.08904 -0.04880
Ag6 0.00194 -0.00114 -0.00129
Ag7 -0.00184 -0.00175 0.00953
Hg1 0.00010 0.00007 -0.00101
Hg2 0.00147 0.00202 -0.00245
Hg3 -0.00655 0.04441 0.04694
Hg4 -0.00033 0.00211 -0.00145
Hg5 0.00026 -0.00216 -0.00074
Hg6 0.01148 0.00684 -0.00280
Hg7 -0.00076 -0.00344 -0.00160
Hg8 -0.00042 -0.00019 -0.00120
Tl1 -0.00314 0.00141 0.00167
Tl2 -0.01122 0.04526 0.00683
Tl3 -0.00150 0.00175 0.00307
Tl4 0.00006 0.00156 0.00060
Tl5 0.00023 0.00072 -0.00024
Tl6 -0.00068 0.00027 -0.00042
Tl7 0.00074 -0.00027 -0.00107

Ag5 moved by -0.00190 -0.01488 -0.00001
O1 -0.00001 0.00042 0.00011
O2 0.00055 -0.00120 -0.00107
O3 -0.00219 0.00325 0.00379
O4 0.00076 -0.00057 0.00170
O5 -0.00105 -0.00166 -0.00099
O6 0.00096 0.00217 -0.00035
O7 -0.00003 -0.00211 -0.00094
O8 -0.00025 0.00704 0.00016
O9 0.00008 -0.00071 -0.00092
O10 -0.00011 0.00131 0.00126
O11 -0.00003 0.00019 -0.00075
O12 -0.00107 -0.00051 0.00117
O13 0.00178 -0.00013 -0.00018
O14 0.00138 -0.00079 0.00052
O15 0.00033 -0.00076 0.00027
O16 -0.00123 -0.00120 0.00137
O17 -0.00041 0.00050 -0.00018
O18 -0.00057 -0.00192 0.00064
Na1 0.00039 -0.00008 -0.00008
Na2 0.00058 0.00002 0.00111
Na3 0.00071 0.00065 -0.00058
Na4 -0.00006 -0.00016 0.00035
Na5 -0.00143 -0.00015 -0.00325
Na6 -0.00076 0.00011 0.00016
Na7 0.00102 0.00013 -0.00016
K1 -0.00005 0.00002 0.00047
K2 -0.00011 -0.00051 0.00027
K3 -0.00014 0.00099 0.00104
K4 0.00015 -0.00040 0.00095
K5 -0.00102 0.00101 0.00046
K6 0.00028 0.00011 0.00076
K7 0.00012 -0.00009 -0.00143
Ag1 -0.00029 -0.00093 -0.00096
Ag2 0.00074 0.00196 -0.00370
Ag3 0.00171 0.00353 -0.00048
Ag4 0.00111 0.00009 0.00234
Ag5 -0.01684 0.08922 0.04685
Ag6 0.00259 0.00228 -0.00070
Ag7 0.00447 0.00209 -0.00463
Hg1 0.00027 0.00006 -0.00089
Hg2 0.00022 -0.00052 0.00144
Hg3 0.00856 -0.04759 -0.04662
Hg4 0.00256 -0.00372 0.00143
Hg5 0.00001 -0.00212 0.00098
Hg6 -0.01068 -0.00709 0.00362
Hg7 0.00119 0.00339 0.00159
Hg8 -0.00063 0.00321 0.00110
Tl1 -0.00293 0.00005 0.00108
Tl2 0.01209 -0.04579 -0.00805
Tl3 -0.00101 0.00095 0.00093
Tl4 0.00001 0.00132 0.00110
Tl5 0.00022 -0.00053 0.00010
Tl6 -0.00133 -0.00024 -0.00060
Tl7 -0.00055 -0.00459 -0.00154

Ag5 moved by 0.00201 0.00466 0.01412
O1 0.00030 0.00026 -0.00045
O2 0.00057 0.00033 0.00119
O3 0.00100 -0.00430 -0.00437
O4 0.00071 -0.00046 0.00240
O5 -0.00182 -0.00167 -0.00170
O6 0.00077 0.00132 0.00018
O7 0.00027 -0.00101 0.00029
O8 0.00101 -0.00254 -0.00059
O9 0.00013 -0.00154 -0.00143
O10 -0.00022 0.00154 0.00121
O11 0.00000 0.00005 -0.00034
O12 -0.00167 -0.00063 0.00199
O13 0.00210 -0.00010 -0.00076
O14 0.00120 -0.00062 0.00110
O15 0.00035 -0.00067 -0.00018
O16 0.00160 -0.00123 0.00084
O17 -0.00060 0.00039 -0.00010
O18 -0.00211 -0.00099 0.00250
Na1 0.00051 -0.00018 0.00010
Na2 0.00074 0.00007 0.00035
Na3 -0.00012 0.00113 0.00057
Na4 0.00039 0.00057 0.00002
Na5 -0.00062 0.00023 -0.00270
Na6 -0.00090 0.00009 0.00010
Na7 0.00029 -0.00053 -0.00044
K1 0.00020 -0.00026 0.00047
K2 -0.00031 -0.00051 0.00080
K3 -0.00071 0.00136 0.00065
K4 0.00003 -0.00037 0.00081
K5 -0.00027 0.00168 0.00073
K6 0.00032 0.00021 0.00087
K7 0.00024 0.00026 -0.00107
Ag1 0.00018 -0.00058 0.00035
Ag2 0.00042 0.00142 -0.00243
Ag3 -0.00600 0.00102 -0.00144
Ag4 0.00040 0.00003 0.00198
Ag5 0.00816 -0.07361 -0.10137
Ag6 -0.00031 -0.00329 0.00661
Ag7 -0.01031 0.00505 0.02195
Hg1 0.00003 0.00004 -0.00091
Hg2 0.00130 0.00136 -0.00146
Hg3 -0.00808 0.05933 0.05351
Hg4 0.00082 -0.00075 -0.00144
Hg5 0.00013 -0.00280 0.00139
Hg6 -0.00153 -0.00217 -0.00047
Hg7 0.01907 -0.00311 0.01724
Hg8 0.00455 -0.00007 0.00331
Tl1 -0.00316 0.00049 0.00196
Tl2 -0.00704 0.02560 -0.00155
Tl3 -0.00138 0.00149 0.00173
Tl4 0.00024 0.00167 0.00149
Tl5 -0.00016 0.00044 0.00010
Tl6 -0.00113 0.00024 -0.00016
Tl7 0.00049 -0.00369 -0.00329

Ag5 moved by -0.00201 -0.00466 -0.01412
O1 -0.00003 0.00043 0.00040
O2 -0.00224 0.00056 -0.00245
O3 -0.00242 0.00289 0.00539
O4 0.00066 -0.00012 -0.00008
O5 -0.00109 -0.00102 -0.00100
O6 0.00064 0.00063 -0.00006
O7 -0.00085 -0.00217 -0.00117
O8 0.00056 0.00257 -0.00065
O9 0.00035 -0.00046 -0.00046
O10 -0.00011 0.00190 0.00078
O11 0.00016 -0.00059 -0.00082
O12 -0.00082 -0.00027 0.00044
O13 0.00102 -0.00023 0.00015
O14 -0.00019 0.00094 -0.00231
O15 0.00033 -0.00075 0.00091
O16 -0.00168 -0.00096 0.00039
O17 -0.00041 0.00040 -0.00003
O18 0.00076 -0.00060 -0.00056
Na1 0.00038 0.00016 -0.00051
Na2 0.00061 0.00060 0.00086
Na3 0.00056 0.00048 -0.00037
Na4 -0.00028 -0.00008 0.00038
Na5 -0.00146 -0.00033 -0.00332
Na6 -0.00071 -0.00006 0.00068
Na7 0.00078 -0.00044 0.00041
K1 -0.00025 -0.00010 -0.00031
K2 -0.00011 -0.00063 -0.00018
K3 -0.00018 0.00113 0.00132
K4 0.00016 -0.00020 0.00050
K5 -0.00083 0.00106 0.00069
K6 0.00020 0.00012 0.00045
K7 0.00019 0.00037 -0.00169
Ag1 -0.00057 -0.00087 -0.00123
Ag2 0.00081 0.00176 -0.00446
Ag3 0.00642 0.00158 0.00131
Ag4 -0.00044 -0.00027 0.00247
Ag5 -0.00945 0.07100 0.09964
Ag6 0.00465 0.00425 -0.00821
Ag7 0.01377 -0.00515 -0.01841
Hg1 0.00034 0.00009 -0.00099
Hg2 0.00039 0.00015 0.00044
Hg3 0.00985 -0.06082 -0.05279
Hg4 0.00144 -0.00091 0.00145
Hg5 0.00014 -0.00147 -0.00115
Hg6 0.00168 0.00149 0.00165
Hg7 -0.01986 0.00344 -0.01825
Hg8 -0.00531 0.00300 -0.00320
Tl1 -0.00291 0.00098 0.00080
Tl2 0.00725 -0.02431 0.00120
Tl3 -0.00113 0.00121 0.00225
Tl4 -0.00016 0.00120 0.00023
Tl5 0.00061 -0.00025 -0.00024
Tl6 -0.00087 -0.00022 -0.00086
Tl7 -0.00029 -0.00113 0.00069

Ag6 moved by 0.01500 0.00000 0.00001
O1 -0.00066 0.00067 0.00004
O2 -0.00107 0.00090 0.00156
O3 -0.00049 -0.00110 0.00038
O4 -0.00043 0.00023 -0.00220
O5 0.03569 -0.02602 0.02100
O6 -0.00015 -0.00105 0.00121
O7 -0.00049 -0.00297 0.00058
O8 0.00086 -0.00004 -0.00091
O9 0.00050 -0.00231 0.00155
O10 0.00001 0.00130 0.00038
O11 0.00071 -0.00016 -0.00140
O12 -0.00105 -0.00055 0.00180
O13 -0.00451 -0.00099 -0.00080
O14 -0.00029 -0.00045 0.00095
O15 0.00070 -0.00114 -0.00047
O16 -0.00032 -0.00088 0.00032
O17 -0.00018 0.00190 -0.00006
O18 0.00148 -0.00172 0.00070
Na1 -0.00192 -0.00165 0.00155
Na2 0.00238 -0.00583 -0.00194
Na3 0.00077 0.00075 0.00016
Na4 -0.00015 0.00035 -0.00010
Na5 -0.00126 0.00010 -0.00315
Na6 -0.00060 0.00040 0.00020
Na7 0.00111 -0.00067 -0.00027
K1 0.00012 -0.00032 0.00016
K2 0.00039 -0.00070 0.00047
K3 -0.00007 0.00140 0.00082
K4 0.00126 -0.00060 0.00045
K5 -0.00089 0.00161 0.00098
K6 0.00005 0.00005 0.00065
K7 0.00072 0.00014 -0.00048
Ag1 -0.00110 0.00022 0.00002
Ag2 -0.00121 -0.00042 -0.00458
Ag3 0.02193 -0.01182 0.01995
Ag4 0.00008 -0.00014 0.00204
Ag5 -0.00083 -0.00040 -0.00289
Ag6 -0.08043 0.01831 -0.04821
Ag7 0.00143 0.00017 0.00273
Hg1 0.00112 -0.00042 -0.00070
Hg2 0.00081 0.00090 -0.00058
Hg3 0.00080 0.00570 -0.00359
Hg4 0.00118 -0.00109 0.00029
Hg5 -0.00002 -0.00243 0.00062
Hg6 0.00015 -0.00011 0.00036
Hg7 0.00009 -0.00033 0.00033
Hg8 0.00863 0.00369 -0.00618
Tl1 0.00295 0.00556 -0.00235
Tl2 -0.00109 0.00034 -0.00086
Tl3 -0.00080 0.00064 0.00310
Tl4 0.00894 0.00833 0.01006
Tl5 0.00043 0.00034 -0.00031
Tl6 -0.00129 0.00118 -0.00035
Tl7 0.00605 0.01114 0.00711

Ag6 moved by -0.01500 0.00000 -0.00001
O1 0.00094 0.00001 -0.00009
O2 -0.00058 -0.00009 -0.00283
O3 -0.00087 -0.00041 0.00058
O4 0.00179 -0.00082 0.00444
O5 -0.03598 0.02168 -0.02166
O6 0.00156 0.00295 -0.00108
O7 -0.00010 -0.00016 -0.00144
O8 0.00070 0.00013 -0.00032
O9 -0.00003 0.00031 -0.00348
O10 -0.00033 0.00212 0.00164
O11 -0.00056 -0.00038 0.00022
O12 -0.00145 -0.00037 0.00064
O13 0.00762 0.00067 0.00021
O14 0.00127 0.00080 -0.00215
O15 0.00000 -0.00029 0.00118
O16 0.00022 -0.00131 0.00092
O17 -0.00084 -0.00110 -0.00007
O18 -0.00285 0.00017 0.00125
Na1 0.00280 0.00164 -0.00196
Na2 -0.00100 0.00640 0.00313
Na3 -0.00034 0.00087 0.00002
Na4 0.00026 0.00014 0.00050
Na5 -0.00081 -0.00020 -0.00286
Na6 -0.00101 -0.00037 0.00058
Na7 -0.00004 -0.00029 0.00025
K1 -0.00016 -0.00004 0.00000
K2 -0.00082 -0.00044 0.00016
K3 -0.00082 0.00110 0.00116
K4 -0.00108 0.00003 0.00086
K5 -0.00022 0.00113 0.00044
K6 0.00047 0.00028 0.00067
K7 -0.00029 0.00049 -0.00228
Ag1 0.00071 -0.00165 -0.00090
Ag2 0.00247 0.00356 -0.00235
Ag3 -0.02214 0.01498 -0.02121
Ag4 -0.00013 -0.00010 0.00239
Ag5 -0.00124 0.00030 0.00219
Ag6 0.08308 -0.01580 0.04554
Ag7 0.00123 0.00008 0.00218
Hg1 -0.00074 0.00055 -0.00120
Hg2 0.00087 0.00059 -0.00042
Hg3 0.00155 -0.01051 0.00169
Hg4 0.00108 -0.00054 -0.00029
Hg5 0.00029 -0.00184 -0.00036
Hg6 0.00007 -0.00053 0.00076
Hg7 0.00020 0.00034 -0.00048
Hg8 -0.00942 -0.00064 0.00593
Tl1 -0.00924 -0.00409 0.00536
Tl2 0.00110 0.00156 0.00046
Tl3 -0.00170 0.00206 0.00092
Tl4 -0.00874 -0.00541 -0.00820
Tl5 0.00002 -0.00014 0.00016
Tl6 -0.00071 -0.00116 -0.00066
Tl7 -0.00602 -0.01627 -0.01003

Ag6 moved by 0.00190 0.01488 0.00001
O1 0.00037 0.00011 0.00009
O2 -0.00111 0.00027 -0.00162
O3 -0.00069 0.00099 0.00065
O4 -0.00093 0.00047 -0.00633
O5 -0.00968 0.00969 -0.00619
O6 0.00013 -0.00164 0.00093
O7 0.00019 -0.00032 -0.00048
O8 0.00078 -0.00045 -0.00050
O9 0.00015 -0.00133 -0.00203
O10 -0.00008 0.00228 0.00123
O11 -0.00023 -0.00037 0.00054
O12 -0.00274 -0.00188 0.00148
O13 0.00440 0.00023 -0.00019
O14 -0.00026 0.00046 -0.00168
O15 0.00021 0.00030 0.00064
O16 -0.00047 -0.00090 0.00030
O17 -0.00042 -0.00030 0.00005
O18 0.00003 -0.00079 0.00120
Na1 0.00016 0.00377 -0.00500
Na2 -0.00313 0.00579 0.00221
Na3 0.00008 0.00095 0.00015
Na4 -0.00005 0.00071 0.00040
Na5 -0.00086 0.00005 -0.00269
Na6 -0.00051 -0.00020 0.00053
Na7 0.00074 -0.00078 0.00024
K1 -0.00008 -0.00022 0.00000
K2 -0.00048 -0.00055 0.00026
K3 -0.00031 0.00170 0.00126
K4 -0.00015 -0.00024 0.00028
K5 -0.00054 0.00170 0.00076
K6 0.00027 0.00030 0.00056
K7 0.00006 0.00049 -0.00179
Ag1 0.00017 -0.00084 -0.00049
Ag2 -0.00157 0.01083 0.00564
Ag3 -0.00899 0.00458 -0.00836
Ag4 -0.00020 -0.00047 0.00254
Ag5 -0.00038 -0.00191 -0.00413
Ag6 0.00887 -0.06966 0.01009
Ag7 0.00145 0.00014 0.00266
Hg1 -0.00008 0.00020 -0.00101
Hg2 0.00075 0.00138 -0.00102
Hg3 0.01000 0.02648 -0.00953
Hg4 0.00126 -0.00148 0.00015
Hg5 0.00031 -0.00251 -0.00017
Hg6 0.00059 -0.00057 0.00068
Hg7 -0.00001 -0.00030 -0.00012
Hg8 -0.00028 -0.00065 0.00099
Tl1 -0.00326 -0.00109 0.00153
Tl2 0.00018 0.00102 0.00057
Tl3 -0.00117 0.00128 0.00401
Tl4 -0.00086 -0.00150 0.00009
Tl5 0.00024 0.00085 0.00005
Tl6 -0.00067 0.00036 -0.00101
Tl7 0.00883 0.01358 0.01170

Ag6 moved by -0.00190 -0.01488 -0.00001
O1 -0.00009 0.00058 -0.00013
O2 -0.00055 0.00058 0.00034
O3 -0.00068 -0.00245 0.00038
O4 0.00230 -0.00106 0.00866
O5 0.00683 -0.01216 0.00350
O6 0.00125 0.00353 -0.00081
O7 -0.00080 -0.00284 -0.00041
O8 0.00079 0.00053 -0.00074
O9 0.00033 -0.00068 0.00014
O10 -0.00025 0.00114 0.00080
O11 0.00038 -0.00018 -0.00171
O12 0.00022 0.00095 0.00096
O13 -0.00130 -0.00055 -0.00041
O14 0.00124 -0.00014 0.00051
O15 0.00048 -0.00171 0.00007
O16 0.00037 -0.00129 0.00093
O17 -0.00058 0.00108 -0.00018
O18 -0.00135 -0.00081 0.00070
Na1 0.00077 -0.00385 0.00471
Na2 0.00462 -0.00524 -0.00103
Na3 0.00036 0.00067 0.00004
Na4 0.00016 -0.00021 0.00000
Na5 -0.00122 -0.00014 -0.00332
Na6 -0.00111 0.00024 0.00025
Na7 0.00032 -0.00019 -0.00026
K1 0.00004 -0.00014 0.00016
K2 0.00005 -0.00060 0.00036
K3 -0.00059 0.00080 0.00071
K4 0.00033 -0.00033 0.00103
K5 -0.00056 0.00103 0.00066
K6 0.00025 0.00004 0.00075
K7 0.00037 0.00014 -0.00098
Ag1 -0.00055 -0.00059 -0.00038
Ag2 0.00262 -0.00709 -0.01199
Ag3 0.00930 -0.00204 0.00801
Ag4 0.00016 0.00024 0.00189
Ag5 -0.00165 0.00175 0.00344
Ag6 -0.00417 0.06904 -0.01091
Ag7 0.00121 0.00012 0.00224
Hg1 0.00045 -0.00007 -0.00089
Hg2 0.00093 0.00012 0.00002
Hg3 -0.00693 -0.02944 0.00678
Hg4 0.00100 -0.00015 -0.00015
Hg5 -0.00005 -0.00176 0.00043
Hg6 -0.00038 -0.00007 0.00042
Hg7 0.00030 0.00031 -0.00001
Hg8 -0.00079 0.00363 -0.00108
Tl1 -0.00279 0.00261 0.00123
Tl2 -0.00018 0.00087 -0.00096
Tl3 -0.00133 0.00142 -0.00001
Tl4 0.00092 0.00432 0.00159
Tl5 0.00020 -0.00064 -0.00020
Tl6 -0.00134 -0.00033 0.00001
Tl7 -0.00926 -0.01897 -0.01503

Ag6 moved by 0.00201 0.00466 0.01412
O1 -0.00030 0.00039 0.00043
O2 -0.00152 0.00157 0.00084
O3 -0.00063 -0.00044 0.00139
O4 -0.00090 0.00051 -0.00607
O5 0.02255 -0.01396 0.01625
O6 -0.00066 -0.00284 0.00152
O7 -0.00044 -0.00296 0.00041
O8 0.00090 0.00036 -0.00119
O9 -0.00003 -0.00056 -0.00324
O10 -0.00007 0.00103 0.00059
O11 0.00023 0.00002 -0.00154
O12 -0.00072 -0.00001 0.00142
O13 0.00537 0.00053 -0.00120
O14 -0.00162 0.00090 -0.00161
O15 0.00044 -0.00014 0.00012
O16 0.00013 -0.00130 0.00005
O17 -0.00032 0.00121 0.00014
O18 0.00050 -0.00045 0.00117
Na1 0.00029 -0.00407 0.00257
Na2 -0.00141 0.00185 -0.00073
Na3 0.00021 0.00087 0.00064
Na4 -0.00022 0.00038 -0.00002
Na5 -0.00121 0.00017 -0.00333
Na6 -0.00062 0.00025 0.00007
Na7 0.00099 -0.00045 0.00017
K1 -0.00003 -0.00003 0.00031
K2 -0.00029 -0.00004 0.00034
K3 -0.00017 0.00131 0.00134
K4 0.00093 -0.00078 -0.00015
K5 -0.00051 0.00136 0.00121
K6 0.00013 0.00013 0.00042
K7 0.00023 0.00000 -0.00076
Ag1 -0.00031 0.00014 -0.00012
Ag2 -0.00033 0.01327 0.00499
Ag3 0.02105 -0.01146 0.01939
Ag4 -0.00012 -0.00012 0.00245
Ag5 -0.00379 -0.00049 0.00587
Ag6 -0.04692 -0.00372 -0.06873
Ag7 0.00125 0.00022 0.00261
Hg1 0.00064 -0.00016 -0.00087
Hg2 0.00079 0.00050 -0.00012
Hg3 -0.00015 -0.00479 -0.00556
Hg4 0.00115 -0.00068 0.00042
Hg5 -0.00001 -0.00208 0.00047
Hg6 0.00015 -0.00011 0.00029
Hg7 0.00004 -0.00023 0.00104
Hg8 0.00091 0.00196 -0.00312
Tl1 -0.00834 -0.00343 0.00598
Tl2 -0.00106 0.00073 0.00024
Tl3 -0.00124 0.00131 0.00374
Tl4 0.00490 0.00485 0.00630
Tl5 0.00057 0.00072 -0.00068
Tl6 -0.00111 -0.00088 0.00021
Tl7 0.01075 0.01965 0.01376

Ag6 moved by -0.00201 -0.00466 -0.01412
O1 0.00058 0.00030 -0.00048
O2 -0.00016 -0.00072 -0.00211
O3 -0.00071 -0.00105 -0.00045
O4 0.00224 -0.00111 0.00828
O5 -0.02466 0.01072 -0.01898
O6 0.00207 0.00476 -0.00141
O7 -0.00018 -0.00021 -0.00130
O8 0.00066 -0.00028 -0.00005
O9 0.00050 -0.00145 0.00131
O10 -0.00024 0.00239 0.00143
O11 -0.00007 -0.00056 0.00037
O12 -0.00179 -0.00091 0.00103
O13 -0.00219 -0.00085 0.00059
O14 0.00262 -0.00055 0.00046
O15 0.00024 -0.00129 0.00060
O16 -0.00023 -0.00089 0.00118
O17 -0.00070 -0.00042 -0.00027
O18 -0.00180 -0.00116 0.00074
Na1 0.00061 0.00400 -0.00296
Na2 0.00280 -0.00119 0.00197
Na3 0.00022 0.00075 -0.00045
Na4 0.00033 0.00011 0.00042
Na5 -0.00086 -0.00027 -0.00268
Na6 -0.00100 -0.00022 0.00070
Na7 0.00009 -0.00052 -0.00020
K1 -0.00001 -0.00033 -0.00015
K2 -0.00014 -0.00110 0.00028
K3 -0.00072 0.00119 0.00063
K4 -0.00075 0.00021 0.00145
K5 -0.00060 0.00137 0.00021
K6 0.00039 0.00021 0.00090
K7 0.00020 0.00062 -0.00201
Ag1 -0.00007 -0.00156 -0.00074
Ag2 0.00139 -0.00935 -0.01140
Ag3 -0.02154 0.01468 -0.02038
Ag4 0.00007 -0.00012 0.00198
Ag5 0.00194 0.00050 -0.00691
Ag6 0.05247 0.00528 0.06808
Ag7 0.00142 0.00003 0.00228
Hg1 -0.00027 0.00029 -0.00103
Hg2 0.00089 0.00100 -0.00088
Hg3 0.00259 -0.00018 0.00375
Hg4 0.00111 -0.00096 -0.00042
Hg5 0.00027 -0.00219 -0.00022
Hg6 0.00007 -0.00052 0.00082
Hg7 0.00025 0.00024 -0.00120
Hg8 -0.00197 0.00104 0.00303
Tl1 0.00204 0.00486 -0.00303
Tl2 0.00106 0.00115 -0.00066
Tl3 -0.00126 0.00137 0.00030
Tl4 -0.00473 -0.00195 -0.00453
Tl5 -0.00012 -0.00052 0.00053
Tl6 -0.00089 0.00090 -0.00122
Tl7 -0.01140 -0.02558 -0.01714

Ag7 moved by 0.01500 0.00000 0.00001
O1 0.00108 -0.00031 0.00097
O2 0.00133 0.00096 0.00160
O3 -0.00106 -0.00069 0.00109
O4 -0.00156 0.00017 -0.00158
O5 -0.00144 -0.00068 -0.00074
O6 0.00055 0.00087 -0.00007
O7 -0.00015 -0.00140 0.00038
O8 0.00142 -0.00113 -0.00144
O9 -0.00080 0.00161 -0.00029
O10 -0.00142 0.00116 0.00540
O11 -0.00060 0.00152 0.00027
O12 -0.00137 -0.00088 0.00099
O13 0.00135 0.00082 0.00050
O14 0.00070 -0.00033 -0.00132
O15 0.00015 -0.00009 0.00044
O16 0.03437 -0.01198 -0.01232
O17 -0.00052 0.00092 -0.00076
O18 -0.00280 -0.00194 0.00171
Na1 0.00061 -0.00039 -0.00009
Na2 0.00082 0.00030 0.00043
Na3 -0.00028 -0.00353 -0.00023
Na4 0.00017 0.00037 0.00033
Na5 -0.00094 0.00030 -0.00234
Na6 -0.00081 -0.00001 0.00038
Na7 0.00416 -0.00084 0.00598
K1 0.00566 0.00501 -0.00404
K2 -0.00111 -0.00049 -0.00305
K3 -0.00058 0.00074 0.00174
K4 -0.00008 -0.00040 0.00042
K5 -0.00023 0.00090 0.00094
K6 0.00077 0.00015 0.00060
K7 -0.00014 0.00004 -0.00133
Ag1 0.01137 0.00625 0.00440
Ag2 0.00035 0.00176 -0.00375
Ag3 0.00064 0.00132 0.00015
Ag4 -0.00033 0.00063 0.00257
Ag5 0.00237 -0.00365 -0.01224
Ag6 0.00237 0.00066 -0.00114
Ag7 -0.06709 0.00873 0.02097
Hg1 -0.00124 -0.00008 -0.00058
Hg2 0.00093 0.00080 -0.00096
Hg3 0.00105 -0.00271 -0.00116
Hg4 0.00133 -0.00107 -0.00024
Hg5 0.00115 -0.01027 0.00007
Hg6 0.00017 0.00220 0.00174
Hg7 0.00424 -0.00067 -0.00049
Hg8 -0.00030 0.00045 -0.00066
Tl1 -0.00255 0.00023 0.00052
Tl2 -0.00208 0.01053 -0.00592
Tl3 0.01044 -0.00377 0.00242
Tl4 -0.00074 0.00159 0.00092
Tl5 0.00032 0.00017 -0.00001
Tl6 -0.00050 -0.00111 -0.00061
Tl7 0.00093 -0.00276 -0.00045

Ag7 moved by -0.01500 0.00000 -0.00001
O1 -0.00080 0.00099 -0.00100
O2 -0.00299 -0.00011 -0.00290
O3 -0.00031 -0.00080 -0.00010
O4 0.00290 -0.00075 0.00387
O5 -0.00148 -0.00200 -0.00197
O6 0.00085 0.00107 0.00020
O7 -0.00045 -0.00177 -0.00126
O8 0.00016 0.00123 0.00017
O9 0.00127 -0.00360 -0.00160
O10 0.00104 0.00228 -0.00345
O11 0.00074 -0.00206 -0.00144
O12 -0.00114 -0.00003 0.00147
O13 0.00179 -0.00114 -0.00110
O14 0.00034 0.00064 0.00012
O15 0.00053 -0.00133 0.00028
O16 -0.03088 0.00832 0.01253
O17 -0.00048 -0.00012 0.00064
O18 0.00138 0.00029 0.00028
Na1 0.00028 0.00037 -0.00032
Na2 0.00052 0.00037 0.00077
Na3 0.00070 0.00510 0.00041
Na4 -0.00005 0.00012 0.00007
Na5 -0.00114 -0.00039 -0.00368
Na6 -0.00081 0.00004 0.00039
Na7 -0.00297 -0.00014 -0.00584
K1 -0.00558 -0.00525 0.00409
K2 0.00065 -0.00065 0.00366
K3 -0.00031 0.00175 0.00024
K4 0.00027 -0.00017 0.00089
K5 -0.00087 0.00183 0.00049
K6 -0.00024 0.00019 0.00072
K7 0.00056 0.00058 -0.00143
Ag1 -0.01225 -0.00788 -0.00577
Ag2 0.00088 0.00141 -0.00316
Ag3 -0.00023 0.00128 -0.00026
Ag4 0.00029 -0.00088 0.00186
Ag5 -0.00439 0.00355 0.01187
Ag6 0.00216 0.00044 -0.00085
Ag7 0.06666 -0.00713 -0.01476
Hg1 0.00160 0.00020 -0.00132
Hg2 0.00074 0.00069 -0.00003
Hg3 0.00144 -0.00210 -0.00072
Hg4 0.00094 -0.00057 0.00025
Hg5 -0.00083 0.00599 0.00015
Hg6 -0.00002 -0.00280 -0.00063
Hg7 -0.00420 0.00078 0.00045
Hg8 -0.00075 0.00257 0.00055
Tl1 -0.00352 0.00124 0.00222
Tl2 0.00216 -0.00846 0.00542
Tl3 -0.01288 0.00644 0.00155
Tl4 0.00082 0.00127 0.00077
Tl5 0.00012 0.00003 -0.00014
Tl6 -0.00149 0.00113 -0.00042
Tl7 -0.00070 -0.00206 -0.00215

Ag7 moved by 0.00190 0.01488 0.00001
O1 -0.00011 0.00036 0.00003
O2 0.00071 0.00074 0.00119
O3 -0.00086 -0.00007 0.00080
O4 0.00138 -0.00027 0.00185
O5 -0.00171 -0.00157 -0.00145
O6 0.00048 0.00059 0.00028
O7 -0.00027 -0.00118 -0.00068
O8 0.00075 0.00026 -0.00116
O9 0.00048 -0.00214 -0.00094
O10 -0.00414 0.00495 -0.01485
O11 0.00033 -0.00129 -0.00100
O12 -0.00099 -0.00140 0.00046
O13 0.00179 -0.00080 -0.00050
O14 -0.00070 0.00143 -0.00140
O15 0.00048 -0.00124 0.00082
O16 -0.00286 0.00092 0.00337
O17 -0.00038 0.00006 0.00011
O18 -0.00499 -0.00530 0.00431
Na1 0.00042 0.00024 -0.00046
Na2 0.00070 0.00062 0.00014
Na3 -0.00170 0.00591 0.00105
Na4 -0.00011 0.00058 0.00013
Na5 -0.00121 -0.00038 -0.00313
Na6 -0.00057 -0.00009 0.00100
Na7 -0.00048 -0.00158 -0.00085
K1 0.00442 0.00053 -0.00183
K2 -0.00045 -0.00132 0.00194
K3 -0.00058 0.00183 0.00087
K4 0.00000 -0.00013 0.00049
K5 -0.00055 0.00171 0.00100
K6 0.00010 0.00016 0.00050
K7 0.00045 0.00086 -0.00169
Ag1 0.00152 -0.00087 0.00111
Ag2 0.00064 0.00147 -0.00334
Ag3 0.00062 0.00119 0.00019
Ag4 -0.00024 -0.00037 0.00243
Ag5 -0.00125 -0.00240 0.00425
Ag6 0.00232 0.00057 -0.00092
Ag7 0.00090 -0.05650 0.03234
Hg1 0.00045 0.00033 -0.00126
Hg2 0.00032 0.00159 -0.00112
Hg3 0.00076 -0.00268 -0.00052
Hg4 0.00104 -0.00073 0.00014
Hg5 -0.00275 0.00525 -0.00133
Hg6 0.00555 0.00883 0.00727
Hg7 -0.00078 -0.00024 0.00018
Hg8 -0.00038 0.00061 -0.00036
Tl1 -0.00332 0.00130 0.00142
Tl2 0.00884 0.03586 -0.03104
Tl3 -0.00413 0.00398 0.00229
Tl4 -0.00011 0.00179 0.00105
Tl5 0.00052 0.00025 0.00001
Tl6 -0.00141 0.00079 -0.00091
Tl7 0.00110 -0.00302 -0.00217

Ag7 moved by -0.00190 -0.01488 -0.00001
O1 0.00040 0.00032 -0.00008
O2 -0.00237 0.00013 -0.00244
O3 -0.00050 -0.00143 0.00018
O4 -0.00002 -0.00031 0.00047
O5 -0.00121 -0.00111 -0.00124
O6 0.00092 0.00134 -0.00016
O7 -0.00034 -0.00199 -0.00020
O8 0.00083 -0.00032 -0.00008
O9 0.00000 0.00013 -0.00096
O10 0.00368 -0.00182 0.01660
O11 -0.00020 0.00078 -0.00018
O12 -0.00152 0.00046 0.00197
O13 0.00134 0.00047 -0.00011
O14 0.00172 -0.00108 0.00019
O15 0.00020 -0.00018 -0.00009
O16 0.00264 -0.00299 -0.00208
O17 -0.00063 0.00073 -0.00024
O18 0.00361 0.00367 -0.00231
Na1 0.00047 -0.00026 0.00005
Na2 0.00064 0.00006 0.00106
Na3 0.00222 -0.00443 -0.00088
Na4 0.00023 -0.00008 0.00027
Na5 -0.00086 0.00028 -0.00287
Na6 -0.00104 0.00011 -0.00021
Na7 0.00152 0.00062 0.00081
K1 -0.00440 -0.00089 0.00195
K2 0.00001 0.00019 -0.00130
K3 -0.00031 0.00067 0.00110
K4 0.00018 -0.00044 0.00082
K5 -0.00054 0.00103 0.00043
K6 0.00043 0.00018 0.00081
K7 -0.00002 -0.00023 -0.00108
Ag1 -0.00194 -0.00051 -0.00204
Ag2 0.00059 0.00170 -0.00357
Ag3 -0.00020 0.00140 -0.00030
Ag4 0.00018 0.00014 0.00202
Ag5 -0.00077 0.00218 -0.00486
Ag6 0.00220 0.00053 -0.00107
Ag7 0.00216 0.05774 -0.02943
Hg1 -0.00009 -0.00020 -0.00064
Hg2 0.00137 -0.00008 0.00008
Hg3 0.00173 -0.00212 -0.00136
Hg4 0.00121 -0.00091 -0.00013
Hg5 0.00297 -0.00945 0.00155
Hg6 -0.00503 -0.00871 -0.00561
Hg7 0.00106 0.00023 -0.00029
Hg8 -0.00067 0.00239 0.00026
Tl1 -0.00275 0.00017 0.00134
Tl2 -0.00928 -0.03535 0.03234
Tl3 0.00158 -0.00127 0.00171
Tl4 0.00021 0.00108 0.00065
Tl5 -0.00008 -0.00005 -0.00016
Tl6 -0.00058 -0.00076 -0.00011
Tl7 -0.00088 -0.00180 -0.00045

Ag7 moved by 0.00201 0.00466 0.01412
O1 0.00126 0.00035 -0.00091
O2 -0.00124 -0.00029 -0.00101
O3 -0.00112 -0.00037 0.00060
O4 0.00119 -0.00058 0.00201
O5 -0.00167 -0.00129 -0.00220
O6 0.00115 0.00142 -0.00052
O7 -0.00041 -0.00206 -0.00135
O8 0.00044 0.00076 -0.00031
O9 0.00002 -0.00133 -0.00059
O10 0.00137 -0.00624 0.02464
O11 -0.00111 0.00220 0.00066
O12 -0.00072 -0.00112 -0.00104
O13 0.00178 -0.00073 -0.00036
O14 -0.00082 0.00110 -0.00137
O15 0.00014 -0.00092 0.00099
O16 -0.01283 0.00372 0.00496
O17 -0.00090 0.00126 -0.00165
O18 0.00175 0.00023 -0.00139
Na1 0.00066 -0.00033 0.00001
Na2 0.00086 0.00016 0.00141
Na3 -0.00060 0.00323 -0.00064
Na4 -0.00010 0.00026 0.00088
Na5 -0.00076 0.00034 -0.00125
Na6 -0.00040 -0.00005 0.00131
Na7 0.00392 -0.00129 0.00188
K1 -0.00136 -0.00121 -0.00137
K2 -0.00302 0.00113 0.00521
K3 -0.00028 0.00139 0.00105
K4 -0.00011 -0.00044 0.00086
K5 -0.00102 0.00093 0.00017
K6 0.00072 -0.00010 0.00089
K7 -0.00005 0.00028 -0.00205
Ag1 0.01146 0.00740 0.00262
Ag2 0.00043 0.00161 -0.00359
Ag3 0.00073 0.00146 0.00033
Ag4 -0.00032 -0.00039 0.00253
Ag5 -0.01171 0.00710 0.01969
Ag6 0.00255 0.00074 -0.00091
Ag7 0.01257 0.00961 -0.07672
Hg1 -0.00072 -0.00064 0.00006
Hg2 0.00046 0.00052 -0.00071
Hg3 0.00015 -0.00297 0.00038
Hg4 0.00120 -0.00087 -0.00040
Hg5 0.00294 -0.01226 -0.00236
Hg6 0.00459 0.00740 0.00587
Hg7 -0.00038 -0.00023 -0.00026
Hg8 -0.00057 0.00169 0.00093
Tl1 -0.00327 0.00094 0.00124
Tl2 -0.00462 -0.02371 0.01940
Tl3 -0.00152 0.00228 0.00224
Tl4 -0.00016 0.00178 0.00213
Tl5 0.00016 0.00011 0.00073
Tl6 0.00012 0.00024 -0.00132
Tl7 -0.00080 -0.00224 -0.00130

Ag7 moved by -0.00201 -0.00466 -0.01412
O1 -0.00099 0.00034 0.00086
O2 -0.00039 0.00113 -0.00022
O3 -0.00025 -0.00110 0.00038
O4 0.00020 -0.00001 0.00032
O5 -0.00126 -0.00141 -0.00052
O6 0.00025 0.00052 0.00064
O7 -0.00020 -0.00109 0.00047
O8 0.00112 -0.00073 -0.00092
O9 0.00047 -0.00070 -0.00131
O10 -0.00225 0.01053 -0.02415
O11 0.00127 -0.00274 -0.00182
O12 -0.00177 0.00019 0.00345
O13 0.00135 0.00040 -0.00025
O14 0.00182 -0.00075 0.00015
O15 0.00054 -0.00051 -0.00025
O16 0.01273 -0.00586 -0.00340
O17 -0.00010 -0.00047 0.00153
O18 -0.00311 -0.00184 0.00333
Na1 0.00023 0.00032 -0.00042
Na2 0.00049 0.00052 -0.00021
Na3 0.00104 -0.00160 0.00085
Na4 0.00021 0.00023 -0.00048
Na5 -0.00132 -0.00043 -0.00477
Na6 -0.00121 0.00007 -0.00052
Na7 -0.00277 0.00028 -0.00188
K1 0.00127 0.00081 0.00156
K2 0.00266 -0.00230 -0.00469
K3 -0.00062 0.00112 0.00092
K4 0.00030 -0.00013 0.00044
K5 -0.00009 0.00181 0.00125
K6 -0.00020 0.00043 0.00043
K7 0.00049 0.00035 -0.00072
Ag1 -0.01238 -0.00900 -0.00373
Ag2 0.00082 0.00156 -0.00330
Ag3 -0.00030 0.00114 -0.00044
Ag4 0.00026 0.00015 0.00192
Ag5 0.00891 -0.00689 -0.01893
Ag6 0.00198 0.00037 -0.00108
Ag7 -0.00817 -0.01046 0.08125
Hg1 0.00109 0.00077 -0.00196
Hg2 0.00122 0.00100 -0.00031
Hg3 0.00231 -0.00184 -0.00224
Hg4 0.00106 -0.00078 0.00041
Hg5 -0.00270 0.00799 0.00260
Hg6 -0.00414 -0.00741 -0.00447
Hg7 0.00064 0.00024 0.00013
Hg8 -0.00047 0.00130 -0.00103
Tl1 -0.00280 0.00054 0.00151
Tl2 0.00449 0.02508 -0.01973
Tl3 -0.00107 0.00045 0.00177
Tl4 0.00024 0.00108 -0.00044
Tl5 0.00029 0.00009 -0.00087
Tl6 -0.00212 -0.00020 0.00030
Tl7 0.00101 -0.00258 -0.00132

Hg1 moved by 0.01500 0.00000 0.00001
O1 0.25847 -0.06034 0.05003
O2 0.00046 0.00045 -0.00074
O3 -0.00669 -0.00066 -0.00029
O4 0.00019 -0.00062 0.00079
O5 -0.00062 0.00449 -0.00167
O6 -0.00516 -0.00366 0.00257
O7 0.00076 -0.00125 -0.00046
O8 0.00123 0.00046 -0.00106
O9 -0.00003 -0.00100 -0.00100
O10 0.00456 0.00019 0.00468
O11 -0.00160 0.00173 0.00351
O12 -0.00062 -0.00326 -0.00352
O13 0.00208 -0.00056 -0.00067
O14 0.00102 0.00084 -0.00020
O15 -0.00348 -0.00116 0.00009
O16 0.00072 0.00048 -0.00097
O17 0.24761 -0.05423 0.04316
O18 -0.00229 0.00095 -0.00231
Na1 0.00496 -0.00653 -0.00338
Na2 -0.00078 -0.00884 0.00929
Na3 0.00001 0.00070 0.00033
Na4 0.00584 0.00165 0.00485
Na5 0.00749 0.01959 0.00042
Na6 -0.00219 -0.00066 -0.00032
Na7 0.00043 -0.00050 0.00020
K1 0.00205 -0.00297 0.00725
K2 -0.00275 -0.00633 0.00193
K3 -0.00077 0.00173 0.00021
K4 0.00583 0.01181 -0.00283
K5 -0.00032 0.00120 0.00049
K6 0.01174 0.00137 -0.00020
K7 -0.00146 0.00133 -0.00042
Ag1 0.00095 0.00043 -0.00075
Ag2 0.00087 0.00119 -0.00319
Ag3 0.00034 0.00116 -0.00005
Ag4 -0.00015 -0.00053 0.00174
Ag5 -0.00092 -0.00017 -0.00046
Ag6 0.00320 0.00016 -0.00051
Ag7 -0.00010 0.00058 0.00153
Hg1 -0.54895 0.11156 -0.07502
Hg2 -0.00014 0.00016 0.00135
Hg3 0.00206 -0.00248 -0.00118
Hg4 0.00100 -0.00075 -0.00074
Hg5 0.00360 -0.00369 -0.01889
Hg6 -0.00006 0.00006 0.00101
Hg7 0.00004 0.00006 -0.00016
Hg8 -0.00096 0.00097 0.00037
Tl1 -0.00260 0.00071 0.00156
Tl2 -0.00073 0.00038 0.00052
Tl3 -0.00046 0.00106 0.00218
Tl4 -0.00163 0.00058 0.00010
Tl5 0.01465 -0.00631 -0.01656
Tl6 0.00082 -0.00005 -0.00061
Tl7 0.00252 -0.00153 -0.00192

Hg1 moved by -0.01500 0.00000 -0.00001
O1 -0.23985 0.05523 -0.04620
O2 -0.00211 0.00040 -0.00053
O3 0.00537 -0.00080 0.00127
O4 0.00118 0.00002 0.00153
O5 -0.00233 -0.00719 -0.00104
O6 0.00654 0.00558 -0.00241
O7 -0.00137 -0.00192 -0.00043
O8 0.00033 -0.00038 -0.00018
O9 0.00051 -0.00101 -0.00090
O10 -0.00501 0.00308 -0.00250
O11 0.00173 -0.00225 -0.00468
O12 -0.00194 0.00235 0.00596
O13 0.00107 0.00024 0.00006
O14 -0.00002 -0.00052 -0.00099
O15 0.00415 -0.00029 0.00062
O16 -0.00081 -0.00266 0.00220
O17 -0.26756 0.06045 -0.04712
O18 0.00094 -0.00254 0.00425
Na1 -0.00411 0.00660 0.00300
Na2 0.00222 0.00957 -0.00813
Na3 0.00042 0.00092 -0.00014
Na4 -0.00579 -0.00116 -0.00451
Na5 -0.00967 -0.02013 -0.00652
Na6 0.00057 0.00069 0.00111
Na7 0.00063 -0.00047 -0.00022
K1 -0.00207 0.00258 -0.00703
K2 0.00228 0.00518 -0.00131
K3 -0.00013 0.00077 0.00175
K4 -0.00556 -0.01210 0.00406
K5 -0.00078 0.00153 0.00092
K6 -0.01121 -0.00104 0.00153
K7 0.00188 -0.00071 -0.00236
Ag1 -0.00131 -0.00185 -0.00013
Ag2 0.00036 0.00198 -0.00370
Ag3 0.00007 0.00144 -0.00006
Ag4 0.00011 0.00030 0.00270
Ag5 -0.00112 0.00003 -0.00017
Ag6 0.00133 0.00094 -0.00148
Ag7 0.00274 -0.00033 0.00336
Hg1 0.55003 -0.11071 0.07305
Hg2 0.00182 0.00133 -0.00236
Hg3 0.00043 -0.00234 -0.00071
Hg4 0.00125 -0.00090 0.00075
Hg5 -0.00337 -0.00058 0.01943
Hg6 0.00027 -0.00070 0.00009
Hg7 0.00025 -0.00005 0.00002
Hg8 -0.00009 0.00204 -0.00048
Tl1 -0.00348 0.00077 0.00119
Tl2 0.00074 0.00151 -0.00092
Tl3 -0.00204 0.00164 0.00181
Tl4 0.00170 0.00229 0.00160
Tl5 -0.01400 0.00633 0.01614
Tl6 -0.00282 0.00007 -0.00039
Tl7 -0.00232 -0.00326 -0.00069

Hg1 moved by 0.00190 0.01488 0.00001
O1 -0.03263 0.03134 -0.00684
O2 -0.00089 -0.00021 0.00002
O3 -0.00081 0.00065 0.00096
O4 0.00070 -0.00045 0.00131
O5 -0.00101 -0.00384 -0.00129
O6 0.00093 0.00119 0.00005
O7 -0.00069 -0.00261 -0.00085
O8 0.00078 0.00018 -0.00064
O9 0.00024 -0.00101 -0.00102
O10 -0.00079 0.00489 0.00126
O11 0.00002 0.00039 -0.00090
O12 -0.00171 0.00005 0.00080
O13 0.00147 -0.00060 -0.00044
O14 0.00047 0.00014 -0.00043
O15 0.00034 -0.00078 0.00026
O16 0.00042 -0.00146 0.00098
O17 -0.02009 0.02875 -0.00511
O18 -0.00049 -0.00106 0.00169
Na1 -0.00211 0.00210 0.00075
Na2 -0.00413 0.00802 -0.00785
Na3 0.00023 0.00091 0.00008
Na4 -0.00015 0.00004 -0.00081
Na5 0.01212 0.01096 0.00061
Na6 -0.00087 0.00030 0.00070
Na7 0.00056 -0.00042 -0.00014
K1 -0.00113 -0.00025 -0.00082
K2 -0.00247 0.00638 -0.00154
K3 -0.00042 0.00125 0.00084
K4 0.00818 0.00709 -0.00166
K5 -0.00056 0.00138 0.00067
K6 0.00145 0.00100 0.00105
K7 0.00045 0.00084 -0.00046
Ag1 0.00042 0.00035 -0.00061
Ag2 0.00073 0.00130 -0.00326
Ag3 0.00020 0.00128 -0.00009
Ag4 -0.00002 -0.00013 0.00218
Ag5 -0.00106 -0.00007 -0.00035
Ag6 0.00189 0.00070 -0.00117
Ag7 0.00101 0.00047 0.00152
Hg1 0.04079 -0.09420 0.01933
Hg2 0.00084 0.00034 -0.00043
Hg3 0.00150 -0.00259 -0.00117
Hg4 0.00110 -0.00085 0.00002
Hg5 0.00221 -0.00742 -0.00123
Hg6 0.00015 -0.00029 0.00059
Hg7 0.00007 0.00004 0.00001
Hg8 -0.00030 0.00206 0.00002
Tl1 -0.00302 0.00073 0.00141
Tl2 0.00007 0.00118 -0.00070
Tl3 -0.00141 0.00147 0.00198
Tl4 0.00051 0.00202 0.00124
Tl5 -0.00194 0.00059 0.00138
Tl6 -0.00110 -0.00003 -0.00042
Tl7 -0.00003 -0.00214 -0.00138

Hg1 moved by -0.00190 -0.01488 -0.00001
O1 0.03247 -0.03001 0.00665
O2 -0.00077 0.00105 -0.00129
O3 -0.00053 -0.00215 0.00002
O4 0.00067 -0.00014 0.00100
O5 -0.00191 0.00112 -0.00141
O6 0.00047 0.00075 0.00006
O7 0.00008 -0.00057 -0.00003
O8 0.00078 -0.00010 -0.00059
O9 0.00024 -0.00099 -0.00088
O10 0.00038 -0.00156 0.00091
O11 0.00013 -0.00094 -0.00027
O12 -0.00081 -0.00098 0.00161
O13 0.00165 0.00028 -0.00017
O14 0.00055 0.00019 -0.00075
O15 0.00033 -0.00062 0.00047
O16 -0.00052 -0.00073 0.00025
O17 0.01973 -0.02845 0.00511
O18 -0.00086 -0.00050 0.00022
Na1 0.00297 -0.00212 -0.00114
Na2 0.00535 -0.00723 0.00885
Na3 0.00021 0.00071 0.00011
Na4 0.00027 0.00046 0.00121
Na5 -0.01463 -0.01143 -0.00675
Na6 -0.00075 -0.00026 0.00008
Na7 0.00050 -0.00054 0.00012
K1 0.00108 -0.00009 0.00097
K2 0.00210 -0.00774 0.00223
K3 -0.00047 0.00125 0.00113
K4 -0.00773 -0.00746 0.00288
K5 -0.00054 0.00136 0.00075
K6 -0.00092 -0.00065 0.00028
K7 -0.00002 -0.00021 -0.00229
Ag1 -0.00081 -0.00179 -0.00026
Ag2 0.00051 0.00187 -0.00364
Ag3 0.00021 0.00132 -0.00002
Ag4 -0.00002 -0.00011 0.00226
Ag5 -0.00098 -0.00006 -0.00027
Ag6 0.00262 0.00041 -0.00083
Ag7 0.00165 -0.00021 0.00339
Hg1 -0.04030 0.09444 -0.02101
Hg2 0.00083 0.00116 -0.00057
Hg3 0.00099 -0.00222 -0.00072
Hg4 0.00116 -0.00080 -0.00001
Hg5 -0.00190 0.00317 0.00137
Hg6 0.00006 -0.00035 0.00052
Hg7 0.00022 -0.00003 -0.00015
Hg8 -0.00075 0.00095 -0.00013
Tl1 -0.00305 0.00073 0.00134
Tl2 -0.00008 0.00071 0.00029
Tl3 -0.00109 0.00123 0.00201
Tl4 -0.00042 0.00086 0.00046
Tl5 0.00236 -0.00034 -0.00147
Tl6 -0.00091 0.00004 -0.00060
Tl7 0.00023 -0.00267 -0.00122

Hg1 moved by 0.00201 0.00466 0.01412
O1 0.05360 -0.00668 0.03235
O2 -0.00065 0.00104 -0.00108
O3 -0.00203 -0.00062 0.00088
O4 0.00059 -0.00016 0.00088
O5 -0.00133 0.00021 -0.00099
O6 0.00021 0.00012 0.00038
O7 -0.00025 -0.00198 -0.00030
O8 0.00096 0.00063 -0.00109
O9 0.00027 -0.00090 -0.00090
O10 0.00094 -0.00270 0.00169
O11 -0.00026 0.00050 0.00032
O12 -0.00244 -0.00221 -0.00245
O13 0.00150 -0.00017 -0.00026
O14 0.00070 0.00037 -0.00070
O15 -0.00064 -0.00024 0.00086
O16 -0.00023 -0.00063 0.00019
O17 0.05021 -0.00372 0.03055
O18 -0.00147 -0.00014 0.00027
Na1 -0.00028 -0.00047 -0.00118
Na2 0.00340 -0.00730 0.00508
Na3 0.00015 0.00072 0.00020
Na4 0.00278 0.00029 0.00171
Na5 0.00626 0.00934 -0.00452
Na6 -0.00137 0.00067 0.00075
Na7 0.00046 -0.00054 0.00010
K1 0.00260 -0.00145 0.00392
K2 -0.00045 -0.00188 -0.00053
K3 -0.00068 0.00137 0.00094
K4 0.00085 0.00104 -0.00123
K5 -0.00043 0.00138 0.00080
K6 0.00188 0.00080 0.00099
K7 0.00025 0.00158 -0.00030
Ag1 -0.00047 -0.00149 -0.00042
Ag2 0.00064 0.00153 -0.00344
Ag3 0.00026 0.00122 -0.00004
Ag4 -0.00006 -0.00020 0.00210
Ag5 -0.00096 -0.00014 -0.00029
Ag6 0.00247 0.00048 -0.00093
Ag7 0.00144 -0.00006 0.00314
Hg1 -0.10816 0.00909 -0.07722
Hg2 0.00021 -0.00036 0.00121
Hg3 0.00186 -0.00208 -0.00113
Hg4 0.00104 -0.00081 0.00003
Hg5 -0.00645 0.00132 0.00954
Hg6 0.00005 -0.00011 0.00053
Hg7 0.00031 0.00020 -0.00032
Hg8 -0.00058 0.00127 -0.00002
Tl1 -0.00292 0.00047 0.00139
Tl2 -0.00006 0.00047 0.00018
Tl3 -0.00117 0.00120 0.00203
Tl4 -0.00015 0.00120 0.00039
Tl5 -0.00186 0.00079 -0.00184
Tl6 -0.00114 0.00004 -0.00084
Tl7 0.00064 -0.00233 -0.00128

Hg1 moved by -0.00201 -0.00466 -0.01412
O1 -0.05330 0.00700 -0.03323
O2 -0.00101 -0.00021 -0.00020
O3 0.00068 -0.00089 0.00007
O4 0.00077 -0.00043 0.00144
O5 -0.00160 -0.00286 -0.00173
O6 0.00118 0.00179 -0.00028
O7 -0.00036 -0.00118 -0.00059
O8 0.00060 -0.00056 -0.00013
O9 0.00020 -0.00109 -0.00100
O10 -0.00131 0.00598 0.00037
O11 0.00037 -0.00101 -0.00145
O12 -0.00006 0.00131 0.00493
O13 0.00163 -0.00015 -0.00035
O14 0.00031 -0.00004 -0.00048
O15 0.00132 -0.00116 -0.00012
O16 0.00014 -0.00157 0.00105
O17 -0.05133 0.00478 -0.03015
O18 0.00013 -0.00146 0.00166
Na1 0.00119 0.00043 0.00075
Na2 -0.00207 0.00808 -0.00384
Na3 0.00029 0.00090 -0.00002
Na4 -0.00270 0.00021 -0.00131
Na5 -0.00842 -0.00952 -0.00139
Na6 -0.00025 -0.00066 0.00003
Na7 0.00060 -0.00043 -0.00012
K1 -0.00260 0.00107 -0.00375
K2 0.00001 0.00079 0.00114
K3 -0.00022 0.00113 0.00103
K4 -0.00072 -0.00167 0.00255
K5 -0.00067 0.00135 0.00062
K6 -0.00134 -0.00046 0.00035
K7 0.00018 -0.00094 -0.00245
Ag1 0.00009 0.00006 -0.00047
Ag2 0.00059 0.00163 -0.00346
Ag3 0.00015 0.00138 -0.00007
Ag4 0.00002 -0.00004 0.00234
Ag5 -0.00108 0.00001 -0.00034
Ag6 0.00206 0.00063 -0.00106
Ag7 0.00121 0.00032 0.00175
Hg1 0.10893 -0.00883 0.07520
Hg2 0.00148 0.00189 -0.00226
Hg3 0.00062 -0.00274 -0.00075
Hg4 0.00121 -0.00084 -0.00003
Hg5 0.00655 -0.00559 -0.00909
Hg6 0.00016 -0.00053 0.00057
Hg7 -0.00001 -0.00018 0.00018
Hg8 -0.00047 0.00174 -0.00008
Tl1 -0.00316 0.00100 0.00137
Tl2 0.00006 0.00143 -0.00058
Tl3 -0.00134 0.00150 0.00196
Tl4 0.00023 0.00166 0.00131
Tl5 0.00236 -0.00056 0.00173
Tl6 -0.00086 -0.00002 -0.00019
Tl7 -0.00045 -0.00247 -0.00133

Hg2 moved by 0.01500 0.00000 0.00001
O1 0.00074 0.00004 -0.00009
O2 -0.00083 -0.00019 -0.00158
O3 -0.00017 -0.00133 -0.00016
O4 -0.00027 -0.00025 0.00061
O5 -0.00143 -0.00103 -0.00121
O6 -0.00076 0.00120 0.00023
O7 -0.00045 -0.00355 0.00036
O8 0.03584 0.02323 -0.03489
O9 -0.00016 -0.00116 -0.00065
O10 -0.00017 0.00146 0.00159
O11 -0.00007 -0.00024 -0.00086
O12 0.03774 0.04056 -0.05110
O13 0.00139 -0.00042 0.00045
O14 0.00078 0.00005 -0.00073
O15 0.00031 -0.00061 0.00046
O16 -0.00007 -0.00114 0.00056
O17 -0.00019 0.00069 0.00168
O18 0.00389 0.00053 -0.00234
Na1 0.00050 -0.00018 -0.00040
Na2 -0.00024 -0.00075 -0.00006
Na3 0.00164 0.00191 -0.00108
Na4 0.00982 -0.00115 -0.01115
Na5 -0.00007 0.00027 -0.00354
Na6 -0.00121 -0.00187 0.00250
Na7 0.00072 -0.00048 0.00004
K1 -0.00006 -0.00016 -0.00007
K2 -0.00033 -0.00040 0.00006
K3 0.00806 0.00593 0.00087
K4 0.00011 -0.00039 0.00056
K5 0.00280 -0.00121 0.00513
K6 0.00044 0.00026 0.00039
K7 -0.00055 -0.00045 -0.00302
Ag1 -0.00013 -0.00071 -0.00044
Ag2 0.00053 0.00149 -0.00337
Ag3 -0.00007 0.00074 0.00000
Ag4 -0.00095 0.00098 0.00270
Ag5 -0.00132 0.00060 -0.00001
Ag6 0.00224 0.00046 -0.00101
Ag7 0.00142 -0.00041 0.00221
Hg1 -0.00080 0.00020 -0.00154
Hg2 -0.09423 -0.06214 0.08956
Hg3 0.00148 -0.00207 -0.00157
Hg4 0.00301 -0.00087 0.00139
Hg5 0.00010 -0.00200 -0.00016
Hg6 -0.00104 0.00092 0.00184
Hg7 -0.00001 -0.00003 0.00005
Hg8 -0.00053 0.00200 0.00051
Tl1 -0.00282 0.00075 0.00128
Tl2 -0.00702 0.00164 0.00687
Tl3 -0.00106 0.00138 0.00222
Tl4 -0.00001 0.00150 0.00026
Tl5 0.00044 0.00088 -0.00013
Tl6 -0.00077 0.00003 -0.00092
Tl7 0.00384 -0.00454 -0.00223

Hg2 moved by -0.01500 0.00000 -0.00001
O1 -0.00046 0.00064 0.00004
O2 -0.00083 0.00104 0.00030
O3 -0.00121 -0.00015 0.00113
O4 0.00164 -0.00035 0.00171
O5 -0.00150 -0.00165 -0.00150
O6 0.00218 0.00073 -0.00012
O7 -0.00014 0.00034 -0.00123
O8 -0.03473 -0.02246 0.03303
O9 0.00064 -0.00085 -0.00124
O10 -0.00016 0.00196 0.00044
O11 0.00021 -0.00031 -0.00030
O12 -0.03957 -0.04227 0.05443
O13 0.00175 0.00010 -0.00108
O14 0.00024 0.00027 -0.00046
O15 0.00037 -0.00080 0.00027
O16 -0.00001 -0.00104 0.00067
O17 -0.00083 0.00011 -0.00179
O18 -0.00536 -0.00181 0.00433
Na1 0.00039 0.00016 -0.00001
Na2 0.00161 0.00141 0.00125
Na3 -0.00120 -0.00027 0.00124
Na4 -0.00985 0.00169 0.01183
Na5 -0.00200 -0.00037 -0.00248
Na6 -0.00046 0.00190 -0.00172
Na7 0.00034 -0.00048 -0.00007
K1 0.00002 -0.00020 0.00023
K2 -0.00010 -0.00074 0.00057
K3 -0.00873 -0.00327 0.00109
K4 0.00007 -0.00018 0.00075
K5 -0.00398 0.00402 -0.00382
K6 0.00008 0.00008 0.00093
K7 0.00098 0.00108 0.00029
Ag1 -0.00025 -0.00073 -0.00043
Ag2 0.00071 0.00167 -0.00353
Ag3 0.00048 0.00187 -0.00011
Ag4 0.00089 -0.00118 0.00176
Ag5 -0.00072 -0.00074 -0.00062
Ag6 0.00229 0.00063 -0.00098
Ag7 0.00124 0.00067 0.00269
Hg1 0.00116 -0.00007 -0.00038
Hg2 0.09577 0.06318 -0.09110
Hg3 0.00107 -0.00274 -0.00029
Hg4 -0.00079 -0.00079 -0.00141
Hg5 0.00017 -0.00227 0.00041
Hg6 0.00125 -0.00147 -0.00068
Hg7 0.00030 0.00004 -0.00020
Hg8 -0.00051 0.00102 -0.00061
Tl1 -0.00326 0.00072 0.00147
Tl2 0.00710 0.00010 -0.00731
Tl3 -0.00145 0.00132 0.00177
Tl4 0.00010 0.00137 0.00144
Tl5 0.00000 -0.00067 -0.00001
Tl6 -0.00123 0.00000 -0.00010
Tl7 -0.00366 -0.00025 -0.00038

Hg2 moved by 0.00190 0.01488 0.00001
O1 0.00054 0.00046 0.00033
O2 -0.00214 -0.00386 -0.00340
O3 -0.00218 -0.00217 0.00230
O4 0.00109 -0.00210 0.00193
O5 -0.00106 -0.00158 -0.00145
O6 0.00144 0.00351 -0.00170
O7 -0.00070 -0.00478 0.00024
O8 0.03642 0.10225 -0.09481
O9 -0.00041 -0.00056 0.00055
O10 -0.00060 0.00113 0.00138
O11 0.00042 0.00118 -0.00069
O12 0.03743 0.10230 -0.11259
O13 0.00135 -0.00061 0.00142
O14 0.00222 -0.00183 -0.00092
O15 0.00029 -0.00010 0.00005
O16 -0.00033 -0.00242 0.00134
O17 -0.00091 0.00280 0.00080
O18 -0.00005 0.00063 -0.00061
Na1 0.00039 -0.00036 -0.00028
Na2 0.00072 0.00164 0.00435
Na3 0.00158 0.00261 -0.00194
Na4 0.00105 -0.00577 0.00149
Na5 -0.00046 0.00115 -0.00590
Na6 -0.00481 0.00701 -0.00361
Na7 0.00088 0.00069 -0.00023
K1 -0.00026 -0.00003 0.00017
K2 -0.00033 0.00001 -0.00032
K3 0.00664 0.00274 0.00172
K4 0.00026 -0.00064 0.00100
K5 -0.00558 0.00155 -0.00238
K6 0.00047 -0.00018 0.00041
K7 -0.00027 -0.00230 -0.00324
Ag1 -0.00002 -0.00057 -0.00055
Ag2 0.00065 0.00236 -0.00416
Ag3 0.00037 0.00252 -0.00040
Ag4 -0.00061 -0.00022 0.00258
Ag5 -0.00164 0.00138 0.00000
Ag6 0.00242 0.00115 -0.00148
Ag7 0.00141 0.00091 0.00189
Hg1 -0.00052 -0.00026 -0.00202
Hg2 -0.07316 -0.26004 0.21088
Hg3 0.00478 0.00167 -0.00180
Hg4 0.00381 -0.00066 0.00184
Hg5 0.00020 -0.00233 0.00003
Hg6 0.00031 0.00957 0.00786
Hg7 0.00045 0.00032 0.00020
Hg8 -0.00113 0.00413 0.00142
Tl1 -0.00244 0.00020 0.00060
Tl2 0.00083 0.03638 -0.00442
Tl3 -0.00118 0.00196 0.00077
Tl4 -0.00017 0.00162 0.00019
Tl5 -0.00025 -0.00141 -0.00009
Tl6 -0.00105 -0.00161 -0.00073
Tl7 -0.00609 0.00057 0.00207

Hg2 moved by -0.00190 -0.01488 -0.00001
O1 -0.00027 0.00022 -0.00038
O2 0.00046 0.00468 0.00211
O3 0.00080 0.00066 -0.00130
O4 0.00029 0.00152 0.00040
O5 -0.00186 -0.00111 -0.00127
O6 -0.00002 -0.00155 0.00182
O7 0.00010 0.00159 -0.00113
O8 -0.03285 -0.09811 0.08697
O9 0.00090 -0.00144 -0.00246
O10 0.00027 0.00229 0.00064
O11 -0.00027 -0.00172 -0.00048
O12 -0.04211 -0.10624 0.12197
O13 0.00178 0.00029 -0.00204
O14 -0.00123 0.00215 -0.00026
O15 0.00040 -0.00131 0.00067
O16 0.00024 0.00023 -0.00010
O17 -0.00010 -0.00201 -0.00093
O18 -0.00189 -0.00162 0.00275
Na1 0.00050 0.00035 -0.00013
Na2 0.00064 -0.00094 -0.00309
Na3 -0.00113 -0.00098 0.00211
Na4 -0.00087 0.00623 -0.00115
Na5 -0.00162 -0.00126 -0.00012
Na6 0.00327 -0.00706 0.00448
Na7 0.00019 -0.00165 0.00021
K1 0.00022 -0.00032 -0.00001
K2 -0.00010 -0.00116 0.00094
K3 -0.00746 -0.00027 0.00024
K4 -0.00007 0.00007 0.00031
K5 0.00446 0.00116 0.00378
K6 0.00005 0.00052 0.00091
K7 0.00071 0.00295 0.00052
Ag1 -0.00036 -0.00086 -0.00033
Ag2 0.00059 0.00081 -0.00276
Ag3 0.00004 0.00007 0.00029
Ag4 0.00058 0.00000 0.00185
Ag5 -0.00039 -0.00148 -0.00063
Ag6 0.00211 -0.00005 -0.00051
Ag7 0.00127 -0.00061 0.00302
Hg1 0.00089 0.00038 0.00011
Hg2 0.07545 0.25966 -0.21216
Hg3 -0.00227 -0.00645 -0.00005
Hg4 -0.00160 -0.00099 -0.00184
Hg5 0.00007 -0.00194 0.00022
Hg6 -0.00014 -0.01064 -0.00695
Hg7 -0.00016 -0.00031 -0.00034
Hg8 0.00008 -0.00110 -0.00152
Tl1 -0.00364 0.00126 0.00216
Tl2 -0.00080 -0.03375 0.00383
Tl3 -0.00133 0.00074 0.00321
Tl4 0.00025 0.00126 0.00151
Tl5 0.00068 0.00159 -0.00006
Tl6 -0.00096 0.00163 -0.00028
Tl7 0.00626 -0.00538 -0.00468

Hg2 moved by 0.00201 0.00466 0.01412
O1 -0.00060 0.00057 -0.00022
O2 -0.00073 0.00025 0.00059
O3 0.00039 0.00017 -0.00064
O4 0.00140 0.00016 0.00215
O5 -0.00163 -0.00179 -0.00165
O6 0.00159 0.00035 0.00066
O7 -0.00027 0.00019 -0.00189
O8 -0.02003 -0.03855 0.08498
O9 0.00086 -0.00039 -0.00216
O10 0.00016 0.00200 0.00042
O11 -0.00045 -0.00148 -0.00120
O12 -0.02483 -0.06063 0.10854
O13 0.00160 0.00037 -0.00132
O14 0.00098 0.00017 0.00059
O15 0.00032 -0.00055 -0.00056
O16 -0.00010 -0.00025 0.00045
O17 -0.00069 -0.00004 -0.00302
O18 -0.00493 0.00011 0.00773
Na1 0.00037 0.00027 0.00027
Na2 0.00100 0.00375 0.00234
Na3 -0.00036 -0.00014 0.00204
Na4 -0.01124 0.00171 0.00713
Na5 -0.00125 -0.00075 -0.00104
Na6 0.00086 -0.00275 0.00051
Na7 0.00034 -0.00076 -0.00017
K1 0.00003 -0.00003 0.00043
K2 -0.00018 -0.00082 0.00071
K3 -0.00083 0.00107 -0.00118
K4 0.00011 -0.00005 0.00085
K5 0.00380 -0.00130 0.00206
K6 0.00005 0.00042 0.00121
K7 0.00007 0.00116 0.00570
Ag1 -0.00026 -0.00064 -0.00040
Ag2 0.00051 0.00117 -0.00309
Ag3 -0.00058 0.00112 -0.00040
Ag4 -0.00005 -0.00024 0.00174
Ag5 -0.00068 -0.00147 -0.00058
Ag6 0.00224 0.00025 -0.00060
Ag7 0.00092 -0.00020 0.00229
Hg1 0.00163 -0.00018 0.00020
Hg2 0.05424 0.10362 -0.20744
Hg3 -0.00395 -0.00619 0.00000
Hg4 0.00116 -0.00084 -0.00047
Hg5 -0.00013 -0.00141 0.00069
Hg6 0.00066 0.00231 0.00035
Hg7 0.00020 0.00002 -0.00009
Hg8 -0.00027 0.00072 -0.00034
Tl1 -0.00318 0.00052 0.00209
Tl2 0.00619 -0.00245 -0.01057
Tl3 -0.00171 0.00084 0.00218
Tl4 0.00015 0.00130 0.00148
Tl5 0.00017 0.00031 -0.00013
Tl6 -0.00116 0.00003 0.00034
Tl7 -0.00189 -0.00105 -0.00147

Hg2 moved by -0.00201 -0.00466 -0.01412
O1 0.00086 0.00012 0.00018
O2 -0.00093 0.00062 -0.00185
O3 -0.00177 -0.00167 0.00164
O4 -0.00003 -0.00073 0.00017
O5 -0.00130 -0.00090 -0.00105
O6 -0.00018 0.00159 -0.00053
O7 -0.00033 -0.00338 0.00102
O8 0.02269 0.04147 -0.08754
O9 -0.00037 -0.00161 0.00025
O10 -0.00048 0.00143 0.00161
O11 0.00061 0.00093 0.00002
O12 0.02067 0.05604 -0.10362
O13 0.00153 -0.00070 0.00071
O14 0.00002 0.00015 -0.00180
O15 0.00036 -0.00087 0.00128
O16 0.00000 -0.00192 0.00078
O17 -0.00033 0.00081 0.00287
O18 0.00343 -0.00146 -0.00584
Na1 0.00052 -0.00028 -0.00068
Na2 0.00036 -0.00303 -0.00111
Na3 0.00081 0.00178 -0.00187
Na4 0.01117 -0.00122 -0.00669
Na5 -0.00084 0.00062 -0.00496
Na6 -0.00249 0.00278 0.00025
Na7 0.00072 -0.00021 0.00015
K1 -0.00006 -0.00033 -0.00027
K2 -0.00025 -0.00033 -0.00009
K3 -0.00010 0.00140 0.00314
K4 0.00007 -0.00052 0.00045
K5 -0.00493 0.00407 -0.00064
K6 0.00047 -0.00008 0.00011
K7 0.00038 -0.00052 -0.00866
Ag1 -0.00013 -0.00080 -0.00049
Ag2 0.00073 0.00200 -0.00381
Ag3 0.00099 0.00148 0.00029
Ag4 0.00001 0.00001 0.00270
Ag5 -0.00135 0.00134 -0.00004
Ag6 0.00229 0.00086 -0.00139
Ag7 0.00174 0.00046 0.00262
Hg1 -0.00123 0.00031 -0.00209
Hg2 -0.05172 -0.10142 0.20542
Hg3 0.00650 0.00143 -0.00188
Hg4 0.00112 -0.00080 0.00049
Hg5 0.00039 -0.00287 -0.00044
Hg6 -0.00047 -0.00300 0.00080
Hg7 0.00009 -0.00001 -0.00006
Hg8 -0.00078 0.00228 0.00023
Tl1 -0.00289 0.00096 0.00067
Tl2 -0.00619 0.00419 0.01014
Tl3 -0.00080 0.00185 0.00182
Tl4 -0.00006 0.00158 0.00022
Tl5 0.00027 -0.00012 -0.00002
Tl6 -0.00085 0.00000 -0.00135
Tl7 0.00210 -0.00377 -0.00115

Hg3 moved by 0.01500 0.00000 0.00001
O1 -0.00069 0.00071 0.00046
O2 -0.00022 -0.00012 -0.00041
O3 0.00756 -0.01769 -0.01248
O4 0.00097 -0.00085 0.00282
O5 -0.00014 -0.00113 -0.00078
O6 0.00218 0.00495 -0.00077
O7 -0.00098 0.00622 0.00002
O8 0.00065 -0.00254 0.00159
O9 0.00010 -0.00052 -0.00081
O10 0.00013 0.00144 0.00089
O11 0.00022 -0.00039 -0.00206
O12 -0.00256 -0.00433 0.00989
O13 0.00074 0.00030 -0.00082
O14 0.00006 0.00068 0.00018
O15 0.00013 -0.00003 -0.00015
O16 0.00035 -0.00134 0.00044
O17 -0.00009 0.00021 -0.00102
O18 -0.00032 -0.00200 0.00150
Na1 0.00035 -0.00005 -0.00008
Na2 0.00073 0.00070 0.00088
Na3 0.00046 0.00092 -0.00004
Na4 -0.00222 0.00091 0.00108
Na5 0.00216 0.00755 0.00801
Na6 0.00292 -0.00027 -0.00025
Na7 0.00078 -0.00034 0.00000
K1 -0.00007 0.00007 -0.00002
K2 0.00050 -0.00024 0.00076
K3 -0.00003 0.00113 0.00104
K4 0.00004 -0.00045 0.00085
K5 -0.00090 0.00107 0.00062
K6 0.00024 -0.00051 0.00064
K7 0.00010 -0.00016 -0.00153
Ag1 -0.00040 -0.00016 -0.00042
Ag2 0.00254 0.00626 -0.01448
Ag3 0.00598 0.00373 0.00224
Ag4 0.00050 0.00028 0.00234
Ag5 -0.00204 -0.00744 -0.00711
Ag6 0.00194 0.00913 -0.00524
Ag7 0.00114 -0.00033 0.00148
Hg1 0.00100 0.00022 -0.00046
Hg2 0.00106 0.00430 -0.00730
Hg3 -0.03035 0.00820 0.01391
Hg4 -0.00065 -0.00337 0.00488
Hg5 0.00008 -0.00145 0.00037
Hg6 0.00102 -0.00056 -0.00292
Hg7 0.00096 -0.00085 0.00183
Hg8 0.00152 -0.00607 -0.00327
Tl1 -0.00184 0.00121 0.00120
Tl2 -0.00016 0.00221 -0.00053
Tl3 -0.00118 0.00126 0.00252
Tl4 -0.00110 -0.00020 0.00369
Tl5 0.00711 -0.00748 0.00008
Tl6 -0.00068 -0.00055 -0.00039
Tl7 0.00043 -0.00223 -0.00276

Hg3 moved by -0.01500 0.00000 -0.00001
O1 0.00096 -0.00002 -0.00051
O2 -0.00142 0.00098 -0.00084
O3 -0.00882 0.01643 0.01377
O4 0.00039 0.00027 -0.00053
O5 -0.00276 -0.00154 -0.00194
O6 -0.00081 -0.00306 0.00090
O7 0.00046 -0.00926 -0.00086
O8 0.00092 0.00258 -0.00281
O9 0.00037 -0.00147 -0.00108
O10 -0.00045 0.00197 0.00113
O11 -0.00006 -0.00015 0.00087
O12 0.00025 0.00354 -0.00735
O13 0.00237 -0.00061 0.00020
O14 0.00091 -0.00037 -0.00137
O15 0.00055 -0.00138 0.00088
O16 -0.00045 -0.00085 0.00080
O17 -0.00091 0.00058 0.00088
O18 -0.00099 0.00040 0.00041
Na1 0.00054 0.00003 -0.00033
Na2 0.00062 -0.00002 0.00033
Na3 -0.00002 0.00070 0.00023
Na4 0.00229 -0.00046 -0.00066
Na5 -0.00426 -0.00751 -0.01383
Na6 -0.00443 0.00031 0.00101
Na7 0.00028 -0.00063 -0.00003
K1 0.00004 -0.00042 0.00018
K2 -0.00091 -0.00090 -0.00012
K3 -0.00085 0.00136 0.00094
K4 0.00015 -0.00013 0.00045
K5 -0.00021 0.00166 0.00081
K6 0.00028 0.00083 0.00068
K7 0.00033 0.00077 -0.00123
Ag1 0.00001 -0.00127 -0.00047
Ag2 -0.00126 -0.00304 0.00760
Ag3 -0.00592 -0.00142 -0.00255
Ag4 -0.00056 -0.00051 0.00209
Ag5 -0.00030 0.00745 0.00664
Ag6 0.00269 -0.00802 0.00323
Ag7 0.00153 0.00059 0.00342
Hg1 -0.00063 -0.00009 -0.00144
Hg2 0.00064 -0.00275 0.00619
Hg3 0.03285 -0.01332 -0.01633
Hg4 0.00298 0.00171 -0.00483
Hg5 0.00018 -0.00282 -0.00011
Hg6 -0.00081 -0.00009 0.00400
Hg7 -0.00066 0.00087 -0.00198
Hg8 -0.00253 0.00887 0.00309
Tl1 -0.00422 0.00025 0.00156
Tl2 0.00016 -0.00032 0.00012
Tl3 -0.00132 0.00144 0.00147
Tl4 0.00115 0.00304 -0.00192
Tl5 -0.00669 0.00778 -0.00018
Tl6 -0.00132 0.00056 -0.00062
Tl7 -0.00026 -0.00258 0.00018

Hg3 moved by 0.00190 0.01488 0.00001
O1 0.00080 -0.00004 -0.00093
O2 -0.00069 -0.00064 -0.00074
O3 -0.01036 0.04873 0.04107
O4 0.00064 -0.00072 0.00118
O5 -0.00091 -0.00083 -0.00070
O6 0.00067 -0.00155 0.00109
O7 0.00124 0.00007 0.00053
O8 0.00090 -0.00297 0.00140
O9 0.00023 -0.00064 -0.00108
O10 -0.00005 0.00143 -0.00021
O11 -0.00014 -0.00014 -0.00060
O12 -0.00214 0.00070 0.00971
O13 0.00148 -0.00032 -0.00005
O14 0.00009 0.00172 -0.00096
O15 0.00054 -0.00128 -0.00060
O16 0.00045 -0.00118 0.00047
O17 -0.00117 -0.00113 -0.00123
O18 -0.00095 -0.00279 0.00189
Na1 0.00049 0.00065 -0.00017
Na2 0.00062 0.00161 0.00048
Na3 0.00028 0.00096 -0.00009
Na4 0.00082 0.00939 -0.00030
Na5 0.00789 0.00271 0.00778
Na6 -0.00031 -0.00202 0.00027
Na7 0.00057 -0.00021 0.00027
K1 -0.00009 -0.00009 0.00092
K2 -0.00053 -0.00118 0.00065
K3 -0.00018 0.00171 0.00041
K4 -0.00014 0.00050 0.00078
K5 -0.00069 0.00162 0.00038
K6 -0.00005 0.00207 0.00206
K7 0.00014 0.00019 -0.00142
Ag1 -0.00002 -0.00100 -0.00007
Ag2 0.00019 -0.00613 -0.00098
Ag3 0.01032 0.00475 0.00314
Ag4 -0.00021 -0.00042 0.00218
Ag5 -0.01094 0.04543 0.04679
Ag6 0.00999 0.02763 -0.01356
Ag7 0.00100 -0.00017 0.00185
Hg1 0.00023 -0.00009 -0.00047
Hg2 0.00122 0.00523 -0.00678
Hg3 0.00855 -0.15267 -0.08068
Hg4 -0.00285 0.00416 -0.01215
Hg5 0.00027 -0.00189 0.00063
Hg6 -0.00056 -0.00080 -0.00093
Hg7 0.00063 0.00029 0.00102
Hg8 -0.00445 0.00483 -0.00031
Tl1 -0.00311 0.00129 0.00056
Tl2 -0.00014 0.00379 0.00000
Tl3 -0.00146 0.00155 0.00199
Tl4 -0.00032 0.00155 -0.00075
Tl5 -0.00782 0.00591 -0.00122
Tl6 -0.00132 -0.00009 0.00033
Tl7 0.00141 0.00054 -0.00277

Hg3 moved by -0.00190 -0.01488 -0.00001
O1 -0.00054 0.00074 0.00090
O2 -0.00096 0.00149 -0.00052
O3 0.00790 -0.04880 -0.03759
O4 0.00073 0.00015 0.00113
O5 -0.00203 -0.00188 -0.00202
O6 0.00075 0.00345 -0.00096
O7 -0.00185 -0.00327 -0.00140
O8 0.00067 0.00302 -0.00264
O9 0.00025 -0.00134 -0.00084
O10 -0.00027 0.00198 0.00223
O11 0.00029 -0.00040 -0.00058
O12 -0.00003 -0.00132 -0.00727
O13 0.00167 0.00001 -0.00057
O14 0.00094 -0.00142 -0.00021
O15 0.00014 -0.00010 0.00129
O16 -0.00053 -0.00102 0.00076
O17 0.00015 0.00191 0.00109
O18 -0.00039 0.00122 0.00003
Na1 0.00040 -0.00068 -0.00023
Na2 0.00074 -0.00094 0.00072
Na3 0.00016 0.00066 0.00028
Na4 -0.00069 -0.00866 0.00070
Na5 -0.00986 -0.00283 -0.01363
Na6 -0.00131 0.00204 0.00050
Na7 0.00049 -0.00076 -0.00030
K1 0.00006 -0.00026 -0.00076
K2 0.00010 0.00004 -0.00002
K3 -0.00072 0.00078 0.00156
K4 0.00033 -0.00108 0.00053
K5 -0.00041 0.00111 0.00104
K6 0.00056 -0.00172 -0.00072
K7 0.00029 0.00043 -0.00134
Ag1 -0.00037 -0.00042 -0.00081
Ag2 0.00110 0.00939 -0.00603
Ag3 -0.01028 -0.00225 -0.00341
Ag4 0.00016 0.00019 0.00225
Ag5 0.00943 -0.04723 -0.04979
Ag6 -0.00602 -0.02841 0.01247
Ag7 0.00165 0.00042 0.00304
Hg1 0.00016 0.00022 -0.00143
Hg2 0.00050 -0.00370 0.00572
Hg3 -0.00500 0.14964 0.07816
Hg4 0.00501 -0.00580 0.01188
Hg5 -0.00001 -0.00237 -0.00038
Hg6 0.00074 0.00017 0.00207
Hg7 -0.00033 -0.00027 -0.00117
Hg8 0.00348 -0.00184 0.00020
Tl1 -0.00297 0.00015 0.00222
Tl2 0.00015 -0.00193 -0.00044
Tl3 -0.00105 0.00115 0.00200
Tl4 0.00041 0.00134 0.00247
Tl5 0.00817 -0.00571 0.00109
Tl6 -0.00069 0.00010 -0.00132
Tl7 -0.00125 -0.00540 0.00015

Hg3 moved by 0.00201 0.00466 0.01412
O1 0.00118 -0.00011 -0.00012
O2 -0.00029 0.00008 -0.00019
O3 -0.01105 0.06199 0.05748
O4 0.00034 -0.00052 -0.00044
O5 -0.00013 -0.00217 0.00083
O6 -0.00056 -0.00358 0.00179
O7 -0.00109 0.00363 0.00215
O8 0.00114 -0.00196 -0.00063
O9 0.00041 -0.00011 -0.00157
O10 -0.00032 0.00128 -0.00083
O11 0.00047 -0.00062 -0.00261
O12 -0.00030 0.00117 0.00646
O13 0.00059 0.00039 -0.00049
O14 0.00028 0.00067 -0.00046
O15 0.00031 -0.00074 -0.00061
O16 0.00086 -0.00121 -0.00006
O17 -0.00144 -0.00117 -0.00052
O18 -0.00080 -0.00151 0.00136
Na1 0.00047 0.00036 -0.00021
Na2 0.00051 0.00098 0.00030
Na3 0.00014 0.00084 0.00045
Na4 0.00102 0.00500 -0.00250
Na5 0.01304 0.00979 0.00956
Na6 -0.00081 -0.00066 -0.00054
Na7 0.00051 -0.00025 0.00026
K1 -0.00032 -0.00003 0.00097
K2 -0.00063 -0.00069 0.00097
K3 -0.00034 0.00139 0.00056
K4 0.00012 0.00024 0.00046
K5 -0.00053 0.00074 0.00108
K6 -0.00012 0.00284 0.00189
K7 0.00016 0.00018 -0.00109
Ag1 0.00015 -0.00054 0.00022
Ag2 -0.00710 -0.00999 0.01709
Ag3 0.00790 0.00518 0.00107
Ag4 0.00040 -0.00022 0.00240
Ag5 -0.01259 0.05749 0.05226
Ag6 0.00229 0.00280 -0.00737
Ag7 0.00100 0.00041 0.00336
Hg1 0.00005 -0.00015 -0.00085
Hg2 0.00038 0.00171 -0.00179
Hg3 0.01538 -0.12647 -0.15893
Hg4 0.00561 -0.01248 0.01586
Hg5 -0.00022 -0.00085 0.00126
Hg6 -0.00250 -0.00088 0.00226
Hg7 0.00162 0.00051 0.00248
Hg8 -0.00206 -0.00037 -0.00298
Tl1 -0.00337 -0.00076 0.00111
Tl2 -0.00024 0.00255 -0.00044
Tl3 -0.00199 0.00135 0.00295
Tl4 0.00030 -0.00048 0.00146
Tl5 -0.00783 0.00600 -0.00483
Tl6 -0.00134 -0.00094 0.00027
Tl7 0.00136 -0.00009 -0.00046

Hg3 moved by -0.00201 -0.00466 -0.01412
O1 -0.00091 0.00079 0.00006
O2 -0.00137 0.00074 -0.00109
O3 0.00785 -0.05947 -0.05309
O4 0.00103 -0.00005 0.00276
O5 -0.00280 -0.00053 -0.00351
O6 0.00195 0.00547 -0.00167
O7 0.00058 -0.00679 -0.00293
O8 0.00042 0.00205 -0.00064
O9 0.00007 -0.00190 -0.00031
O10 0.00000 0.00215 0.00284
O11 -0.00033 0.00009 0.00148
O12 -0.00213 -0.00199 -0.00410
O13 0.00252 -0.00072 -0.00011
O14 0.00074 -0.00035 -0.00073
O15 0.00037 -0.00070 0.00137
O16 -0.00094 -0.00098 0.00130
O17 0.00041 0.00194 0.00040
O18 -0.00056 -0.00005 0.00056
Na1 0.00042 -0.00037 -0.00020
Na2 0.00084 -0.00030 0.00091
Na3 0.00029 0.00078 -0.00026
Na4 -0.00089 -0.00449 0.00286
Na5 -0.01470 -0.00959 -0.01526
Na6 -0.00083 0.00068 0.00132
Na7 0.00055 -0.00072 -0.00027
K1 0.00029 -0.00033 -0.00081
K2 0.00019 -0.00046 -0.00035
K3 -0.00057 0.00112 0.00141
K4 0.00006 -0.00080 0.00085
K5 -0.00057 0.00200 0.00033
K6 0.00063 -0.00248 -0.00055
K7 0.00027 0.00045 -0.00167
Ag1 -0.00053 -0.00090 -0.00109
Ag2 0.00805 0.01291 -0.02344
Ag3 -0.00776 -0.00273 -0.00121
Ag4 -0.00046 -0.00001 0.00203
Ag5 0.01132 -0.06106 -0.05541
Ag6 0.00232 -0.00154 0.00528
Ag7 0.00166 -0.00017 0.00152
Hg1 0.00032 0.00028 -0.00105
Hg2 0.00133 -0.00024 0.00085
Hg3 -0.01167 0.12043 0.15606
Hg4 -0.00353 0.01138 -0.01647
Hg5 0.00049 -0.00343 -0.00101
Hg6 0.00276 0.00026 -0.00116
Hg7 -0.00136 -0.00050 -0.00267
Hg8 0.00095 0.00343 0.00287
Tl1 -0.00272 0.00223 0.00164
Tl2 0.00026 -0.00069 0.00002
Tl3 -0.00052 0.00135 0.00102
Tl4 -0.00020 0.00335 0.00023
Tl5 0.00825 -0.00578 0.00467
Tl6 -0.00066 0.00098 -0.00130
Tl7 -0.00115 -0.00473 -0.00214

Hg4 moved by 0.01500 0.00000 0.00001
O1 0.00032 0.00005 -0.00059
O2 -0.00073 0.00042 -0.00036
O3 -0.00055 -0.00077 0.00053
O4 0.00065 -0.00035 0.00135
O5 -0.00150 -0.00143 -0.00124
O6 0.00072 0.00067 0.00007
O7 -0.00034 -0.00132 -0.00037
O8 0.00089 -0.00042 -0.00080
O9 0.00026 -0.00020 -0.00147
O10 -0.00014 0.00193 0.00098
O11 0.00096 0.00021 -0.00163
O12 0.00077 -0.00099 0.00410
O13 0.00142 -0.00024 -0.00027
O14 0.00037 0.00064 -0.00100
O15 0.00012 -0.00101 0.00113
O16 -0.00010 -0.00094 0.00047
O17 -0.00047 0.00035 0.00005
O18 -0.00077 -0.00060 0.00133
Na1 0.00038 0.00010 -0.00030
Na2 0.00070 0.00040 0.00051
Na3 0.00026 0.00085 0.00021
Na4 0.00008 0.00104 0.00098
Na5 -0.00102 -0.00009 -0.00291
Na6 -0.00055 -0.00001 0.00036
Na7 0.00055 -0.00049 -0.00002
K1 0.00036 -0.00003 0.00051
K2 -0.00022 -0.00065 0.00038
K3 -0.00017 0.00077 0.00075
K4 0.00011 -0.00020 0.00062
K5 -0.00121 0.00428 -0.00046
K6 0.00029 0.00018 0.00066
K7 0.00048 0.00051 -0.00139
Ag1 -0.00028 -0.00074 -0.00053
Ag2 0.00062 0.00153 -0.00349
Ag3 0.00031 0.00189 -0.00065
Ag4 0.01489 0.00335 0.00458
Ag5 -0.00150 -0.00146 -0.00011
Ag6 0.00231 0.00067 -0.00102
Ag7 0.00152 0.00002 0.00253
Hg1 0.00006 0.00005 -0.00102
Hg2 0.00279 0.00328 -0.00158
Hg3 -0.00062 -0.00614 0.00540
Hg4 -0.02482 -0.00209 -0.01286
Hg5 0.00016 -0.00340 -0.00133
Hg6 0.00382 -0.00226 -0.00005
Hg7 -0.00004 0.00176 0.00116
Hg8 -0.00046 0.00129 -0.00025
Tl1 -0.00293 0.00080 0.00163
Tl2 0.00010 0.00092 -0.00059
Tl3 -0.00126 0.00112 0.00197
Tl4 0.00003 0.00148 0.00081
Tl5 0.00111 0.00001 -0.00141
Tl6 0.00205 -0.00246 0.00638
Tl7 0.00023 -0.00232 -0.00166

Hg4 moved by -0.01500 0.00000 -0.00001
O1 -0.00005 0.00064 0.00055
O2 -0.00093 0.00042 -0.00091
O3 -0.00082 -0.00073 0.00044
O4 0.00072 -0.00024 0.00097
O5 -0.00142 -0.00126 -0.00146
O6 0.00069 0.00128 0.00005
O7 -0.00027 -0.00184 -0.00052
O8 0.00068 0.00050 -0.00045
O9 0.00021 -0.00181 -0.00042
O10 -0.00019 0.00149 0.00104
O11 -0.00082 -0.00076 0.00044
O12 -0.00321 0.00007 -0.00157
O13 0.00171 -0.00009 -0.00034
O14 0.00060 -0.00033 -0.00018
O15 0.00056 -0.00040 -0.00042
O16 0.00000 -0.00125 0.00077
O17 -0.00054 0.00043 -0.00018
O18 -0.00058 -0.00097 0.00060
Na1 0.00051 -0.00011 -0.00011
Na2 0.00065 0.00028 0.00070
Na3 0.00017 0.00077 -0.00002
Na4 0.00003 -0.00055 -0.00058
Na5 -0.00106 -0.00001 -0.00310
Na6 -0.00107 0.00004 0.00043
Na7 0.00051 -0.00048 0.00000
K1 -0.00041 -0.00034 -0.00037
K2 -0.00021 -0.00050 0.00024
K3 -0.00074 0.00175 0.00122
K4 0.00008 -0.00037 0.00069
K5 0.00007 -0.00158 0.00189
K6 0.00024 0.00016 0.00066
K7 -0.00006 0.00011 -0.00138
Ag1 -0.00010 -0.00070 -0.00035
Ag2 0.00062 0.00164 -0.00341
Ag3 0.00011 0.00070 0.00054
Ag4 -0.01617 -0.00397 -0.00045
Ag5 -0.00055 0.00132 -0.00050
Ag6 0.00222 0.00043 -0.00097
Ag7 0.00114 0.00024 0.00237
Hg1 0.00031 0.00008 -0.00088
Hg2 -0.00101 -0.00169 0.00057
Hg3 0.00301 0.00135 -0.00732
Hg4 0.02821 0.00083 0.01330
Hg5 0.00008 -0.00085 0.00159
Hg6 -0.00343 0.00150 0.00111
Hg7 0.00034 -0.00176 -0.00131
Hg8 -0.00059 0.00172 0.00014
Tl1 -0.00315 0.00067 0.00113
Tl2 -0.00010 0.00097 0.00019
Tl3 -0.00124 0.00158 0.00202
Tl4 0.00005 0.00139 0.00089
Tl5 -0.00068 0.00019 0.00131
Tl6 -0.00406 0.00254 -0.00756
Tl7 -0.00003 -0.00249 -0.00096

Hg4 moved by 0.00190 0.01488 0.00001
O1 0.00020 0.00046 0.00007
O2 -0.00095 0.00047 -0.00063
O3 -0.00059 -0.00111 0.00050
O4 0.00071 -0.00040 0.00141
O5 -0.00163 -0.00112 -0.00154
O6 0.00097 0.00223 0.00046
O7 -0.00082 -0.00179 -0.00053
O8 0.00067 0.00068 -0.00079
O9 0.00009 -0.00159 -0.00107
O10 -0.00014 0.00210 0.00078
O11 0.00042 0.00052 0.00012
O12 -0.00101 -0.00102 0.00208
O13 0.00174 -0.00032 -0.00029
O14 0.00077 0.00073 -0.00089
O15 0.00042 -0.00094 0.00095
O16 -0.00026 -0.00120 0.00070
O17 -0.00057 0.00052 -0.00009
O18 -0.00066 -0.00055 0.00107
Na1 0.00046 0.00000 -0.00027
Na2 0.00074 0.00029 0.00057
Na3 0.00030 0.00091 0.00007
Na4 0.00047 0.00106 0.00144
Na5 -0.00108 -0.00002 -0.00302
Na6 -0.00079 0.00002 0.00023
Na7 0.00062 -0.00043 -0.00006
K1 0.00018 -0.00014 0.00039
K2 -0.00019 -0.00055 0.00039
K3 -0.00061 0.00153 0.00102
K4 0.00005 -0.00029 0.00061
K5 0.00219 0.01348 -0.00509
K6 0.00028 0.00004 0.00068
K7 0.00033 0.00031 -0.00139
Ag1 -0.00023 -0.00095 -0.00057
Ag2 0.00052 0.00195 -0.00304
Ag3 0.00145 0.00264 -0.00118
Ag4 0.00592 -0.00073 0.00362
Ag5 -0.00201 0.00275 -0.00106
Ag6 0.00200 -0.00006 -0.00061
Ag7 0.00111 0.00023 0.00241
Hg1 0.00024 0.00003 -0.00094
Hg2 0.00106 0.00123 -0.00071
Hg3 -0.00143 0.00241 -0.01389
Hg4 -0.00374 -0.02786 0.01240
Hg5 -0.00009 -0.00320 0.00132
Hg6 -0.00173 -0.00039 0.00095
Hg7 0.00141 0.00419 0.00269
Hg8 -0.00025 0.00157 -0.00015
Tl1 -0.00308 0.00111 0.00133
Tl2 0.00014 0.00138 0.00022
Tl3 -0.00117 0.00141 0.00135
Tl4 0.00016 0.00151 0.00113
Tl5 -0.00027 -0.00032 -0.00007
Tl6 -0.00215 -0.00045 -0.00100
Tl7 -0.00011 -0.00232 -0.00197

Hg4 moved by -0.00190 -0.01488 -0.00001
O1 0.00008 0.00023 -0.00012
O2 -0.00071 0.00038 -0.00064
O3 -0.00077 -0.00038 0.00045
O4 0.00066 -0.00019 0.00090
O5 -0.00128 -0.00157 -0.00116
O6 0.00043 -0.00029 -0.00032
O7 0.00021 -0.00137 -0.00036
O8 0.00090 -0.00062 -0.00045
O9 0.00039 -0.00040 -0.00083
O10 -0.00018 0.00131 0.00123
O11 -0.00026 -0.00105 -0.00132
O12 -0.00151 0.00009 0.00036
O13 0.00139 0.00000 -0.00032
O14 0.00024 -0.00042 -0.00028
O15 0.00026 -0.00047 -0.00023
O16 0.00017 -0.00099 0.00053
O17 -0.00044 0.00026 -0.00004
O18 -0.00069 -0.00103 0.00085
Na1 0.00043 -0.00001 -0.00013
Na2 0.00061 0.00039 0.00064
Na3 0.00014 0.00071 0.00012
Na4 -0.00034 -0.00055 -0.00099
Na5 -0.00100 -0.00008 -0.00300
Na6 -0.00082 0.00000 0.00054
Na7 0.00045 -0.00053 0.00004
K1 -0.00022 -0.00022 -0.00023
K2 -0.00025 -0.00060 0.00023
K3 -0.00031 0.00098 0.00095
K4 0.00014 -0.00028 0.00069
K5 -0.00318 -0.01030 0.00624
K6 0.00025 0.00031 0.00064
K7 0.00010 0.00031 -0.00137
Ag1 -0.00016 -0.00048 -0.00031
Ag2 0.00072 0.00121 -0.00386
Ag3 -0.00108 -0.00006 0.00109
Ag4 -0.00613 0.00055 0.00076
Ag5 0.00002 -0.00297 0.00046
Ag6 0.00253 0.00116 -0.00138
Ag7 0.00156 0.00002 0.00249
Hg1 0.00012 0.00010 -0.00096
Hg2 0.00065 0.00027 -0.00029
Hg3 0.00405 -0.00726 0.01242
Hg4 0.00589 0.02605 -0.01245
Hg5 0.00035 -0.00102 -0.00105
Hg6 0.00198 -0.00024 0.00015
Hg7 -0.00118 -0.00436 -0.00297
Hg8 -0.00080 0.00144 0.00004
Tl1 -0.00299 0.00035 0.00143
Tl2 -0.00014 0.00051 -0.00064
Tl3 -0.00133 0.00129 0.00266
Tl4 -0.00009 0.00137 0.00057
Tl5 0.00072 0.00051 -0.00008
Tl6 0.00019 0.00043 0.00003
Tl7 0.00031 -0.00250 -0.00063

Hg4 moved by 0.00201 0.00466 0.01412
O1 0.00056 0.00014 -0.00034
O2 -0.00080 0.00044 -0.00050
O3 -0.00080 -0.00061 0.00186
O4 0.00066 -0.00044 0.00182
O5 -0.00146 -0.00101 -0.00186
O6 0.00078 0.00102 0.00031
O7 -0.00079 -0.00100 -0.00104
O8 0.00063 -0.00015 0.00012
O9 -0.00011 0.00031 -0.00148
O10 0.00021 0.00026 0.00072
O11 -0.00118 -0.00287 0.00207
O12 -0.00045 -0.00039 0.00210
O13 0.00135 0.00009 -0.00053
O14 0.00077 0.00042 -0.00033
O15 -0.00054 -0.00018 -0.00014
O16 -0.00022 -0.00098 0.00072
O17 -0.00030 0.00012 -0.00113
O18 -0.00078 -0.00118 0.00127
Na1 0.00054 -0.00034 0.00078
Na2 0.00072 0.00033 0.00078
Na3 0.00038 0.00076 0.00003
Na4 0.00122 0.00285 0.00332
Na5 -0.00089 0.00023 -0.00228
Na6 -0.00062 -0.00022 0.00028
Na7 0.00063 -0.00057 -0.00010
K1 0.00018 0.00005 0.00026
K2 -0.00030 -0.00051 0.00051
K3 -0.00042 0.00133 0.00062
K4 0.00008 -0.00024 0.00086
K5 -0.00118 -0.00073 -0.00063
K6 0.00058 0.00043 0.00106
K7 -0.00050 -0.00001 -0.00131
Ag1 -0.00002 -0.00030 -0.00052
Ag2 0.00066 0.00135 -0.00327
Ag3 -0.00025 0.00114 -0.00071
Ag4 0.00724 0.00147 0.00238
Ag5 -0.00133 -0.00067 -0.00153
Ag6 0.00245 0.00048 -0.00054
Ag7 0.00105 0.00031 0.00203
Hg1 -0.00051 0.00015 -0.00085
Hg2 0.00242 0.00273 -0.00188
Hg3 0.00485 -0.01353 0.01529
Hg4 -0.01511 0.00423 -0.03521
Hg5 -0.00215 0.00387 0.00466
Hg6 0.00000 -0.00070 0.00034
Hg7 0.00102 0.00292 0.00153
Hg8 -0.00048 0.00114 -0.00012
Tl1 -0.00284 0.00010 0.00195
Tl2 0.00029 0.00124 -0.00019
Tl3 -0.00131 0.00088 0.00175
Tl4 -0.00007 0.00122 0.00133
Tl5 -0.00120 0.00102 0.00194
Tl6 0.00732 -0.00417 0.00612
Tl7 0.00007 -0.00222 -0.00221

Hg4 moved by -0.00201 -0.00466 -0.01412
O1 -0.00029 0.00055 0.00030
O2 -0.00086 0.00040 -0.00076
O3 -0.00057 -0.00085 -0.00084
O4 0.00071 -0.00015 0.00050
O5 -0.00145 -0.00169 -0.00084
O6 0.00063 0.00091 -0.00018
O7 0.00018 -0.00216 0.00016
O8 0.00093 0.00020 -0.00136
O9 0.00059 -0.00234 -0.00042
O10 -0.00054 0.00319 0.00129
O11 0.00142 0.00244 -0.00350
O12 -0.00205 -0.00052 0.00036
O13 0.00178 -0.00041 -0.00008
O14 0.00026 -0.00011 -0.00083
O15 0.00123 -0.00124 0.00087
O16 0.00012 -0.00121 0.00051
O17 -0.00071 0.00067 0.00101
O18 -0.00057 -0.00041 0.00066
Na1 0.00035 0.00033 -0.00120
Na2 0.00063 0.00035 0.00043
Na3 0.00006 0.00086 0.00016
Na4 -0.00104 -0.00224 -0.00279
Na5 -0.00118 -0.00033 -0.00373
Na6 -0.00099 0.00024 0.00049
Na7 0.00043 -0.00039 0.00008
K1 -0.00022 -0.00041 -0.00009
K2 -0.00013 -0.00063 0.00011
K3 -0.00047 0.00116 0.00135
K4 0.00011 -0.00033 0.00045
K5 0.00007 0.00342 0.00209
K6 -0.00006 -0.00009 0.00026
K7 0.00094 0.00064 -0.00145
Ag1 -0.00036 -0.00114 -0.00035
Ag2 0.00057 0.00182 -0.00363
Ag3 0.00065 0.00147 0.00060
Ag4 -0.00748 -0.00173 0.00209
Ag5 -0.00070 0.00054 0.00091
Ag6 0.00207 0.00063 -0.00146
Ag7 0.00162 -0.00006 0.00288
Hg1 0.00088 -0.00002 -0.00105
Hg2 -0.00070 -0.00120 0.00084
Hg3 -0.00220 0.00812 -0.01661
Hg4 0.01745 -0.00536 0.03489
Hg5 0.00248 -0.00829 -0.00454
Hg6 0.00020 0.00006 0.00075
Hg7 -0.00076 -0.00300 -0.00170
Hg8 -0.00057 0.00186 0.00000
Tl1 -0.00323 0.00137 0.00080
Tl2 -0.00029 0.00066 -0.00022
Tl3 -0.00120 0.00182 0.00224
Tl4 0.00015 0.00165 0.00037
Tl5 0.00158 -0.00082 -0.00203
Tl6 -0.00955 0.00432 -0.00729
Tl7 0.00013 -0.00258 -0.00040

Hg5 moved by 0.01500 0.00000 0.00001
O1 0.00037 0.00006 0.00057
O2 -0.00088 0.00042 -0.00052
O3 -0.00058 -0.00111 0.00051
O4 0.00045 -0.00025 0.00122
O5 -0.00076 -0.00018 -0.00022
O6 0.00054 0.00103 0.00010
O7 -0.00032 -0.00151 -0.00009
O8 0.00086 0.00018 -0.00040
O9 0.00064 -0.00117 -0.00118
O10 0.03023 -0.04005 -0.01665
O11 0.02997 -0.04280 -0.00878
O12 -0.00099 -0.00058 0.00127
O13 0.00023 0.00021 -0.00033
O14 -0.00027 0.00021 -0.00074
O15 -0.00071 0.00087 0.00027
O16 -0.00077 -0.00049 0.00068
O17 0.00006 0.00018 -0.00235
O18 -0.00052 -0.00054 0.00110
Na1 -0.00018 -0.00340 0.00314
Na2 0.00049 0.00029 0.00051
Na3 0.00028 0.00060 0.00023
Na4 0.00000 0.00025 0.00015
Na5 -0.00146 0.00010 -0.00377
Na6 -0.00077 0.00001 0.00033
Na7 0.00068 -0.00058 0.00008
K1 0.00220 -0.00043 0.00022
K2 0.00080 -0.00139 -0.00017
K3 -0.00038 0.00118 0.00092
K4 0.00029 -0.00025 0.00067
K5 -0.00025 0.00096 0.00057
K6 0.00479 0.00068 0.00488
K7 0.00268 0.00457 -0.00073
Ag1 -0.00130 -0.00023 0.00064
Ag2 0.00057 0.00174 -0.00343
Ag3 0.00019 0.00123 0.00032
Ag4 0.00052 -0.00001 0.00183
Ag5 -0.00121 0.00009 -0.00034
Ag6 0.00211 0.00075 -0.00119
Ag7 0.00230 -0.00288 0.00627
Hg1 0.00363 0.00170 -0.00893
Hg2 0.00080 0.00081 -0.00080
Hg3 0.00120 -0.00225 -0.00137
Hg4 0.00118 -0.00105 -0.00240
Hg5 -0.08099 0.08289 0.02930
Hg6 0.00146 0.00002 0.00222
Hg7 0.00304 0.00305 -0.00290
Hg8 -0.00036 0.00150 -0.00027
Tl1 -0.00248 -0.00002 0.00147
Tl2 -0.00004 0.00021 0.00000
Tl3 -0.00144 0.00108 0.00219
Tl4 0.00068 0.00214 -0.00018
Tl5 0.00041 0.00007 -0.00040
Tl6 0.00300 -0.00534 -0.00171
Tl7 0.00007 -0.00260 -0.00169

Hg5 moved by -0.01500 0.00000 -0.00001
O1 -0.00005 0.00061 -0.00062
O2 -0.00078 0.00043 -0.00076
O3 -0.00078 -0.00041 0.00044
O4 0.00092 -0.00032 0.00111
O5 -0.00216 -0.00248 -0.00250
O6 0.00087 0.00091 0.00001
O7 -0.00029 -0.00167 -0.00081
O8 0.00070 -0.00009 -0.00083
O9 -0.00018 -0.00081 -0.00073
O10 -0.03086 0.04251 0.01825
O11 -0.02910 0.04271 0.00759
O12 -0.00151 -0.00034 0.00116
O13 0.00288 -0.00052 -0.00027
O14 0.00129 0.00011 -0.00047
O15 0.00138 -0.00228 0.00047
O16 0.00066 -0.00169 0.00057
O17 -0.00108 0.00061 0.00224
O18 -0.00082 -0.00103 0.00081
Na1 0.00113 0.00334 -0.00350
Na2 0.00086 0.00038 0.00070
Na3 0.00016 0.00102 -0.00004
Na4 0.00012 0.00024 0.00025
Na5 -0.00060 -0.00018 -0.00221
Na6 -0.00085 0.00002 0.00045
Na7 0.00038 -0.00039 -0.00010
K1 -0.00220 0.00006 -0.00007
K2 -0.00124 0.00025 0.00079
K3 -0.00051 0.00131 0.00105
K4 -0.00011 -0.00033 0.00064
K5 -0.00086 0.00177 0.00084
K6 -0.00436 -0.00035 -0.00367
K7 -0.00222 -0.00384 -0.00202
Ag1 0.00096 -0.00117 -0.00152
Ag2 0.00067 0.00143 -0.00347
Ag3 0.00023 0.00137 -0.00045
Ag4 -0.00057 -0.00021 0.00263
Ag5 -0.00081 -0.00022 -0.00029
Ag6 0.00242 0.00035 -0.00080
Ag7 0.00033 0.00314 -0.00143
Hg1 -0.00332 -0.00157 0.00694
Hg2 0.00088 0.00068 -0.00021
Hg3 0.00129 -0.00254 -0.00052
Hg4 0.00110 -0.00060 0.00237
Hg5 0.08093 -0.08681 -0.02844
Hg6 -0.00127 -0.00065 -0.00109
Hg7 -0.00276 -0.00314 0.00283
Hg8 -0.00069 0.00151 0.00017
Tl1 -0.00359 0.00149 0.00130
Tl2 0.00004 0.00168 -0.00040
Tl3 -0.00108 0.00160 0.00179
Tl4 -0.00059 0.00074 0.00187
Tl5 0.00003 0.00013 0.00026
Tl6 -0.00507 0.00544 0.00072
Tl7 0.00012 -0.00222 -0.00090

Hg5 moved by 0.00190 0.01488 0.00001
O1 0.00176 0.00087 -0.00170
O2 -0.00032 0.00048 0.00032
O3 -0.00164 -0.00116 -0.00113
O4 0.00107 -0.00140 0.00237
O5 -0.00265 -0.00377 -0.00073
O6 0.00088 0.00099 -0.00007
O7 -0.00104 -0.00273 -0.00105
O8 0.00069 -0.00180 -0.00226
O9 0.00124 -0.00738 -0.00024
O10 -0.03975 0.16285 0.06066
O11 -0.02910 0.21161 0.03505
O12 -0.00171 -0.00005 0.00104
O13 0.00267 -0.00245 0.00064
O14 -0.00046 0.00131 -0.00103
O15 0.00441 -0.00387 0.00378
O16 0.00338 -0.00294 0.00138
O17 -0.00246 0.00505 0.00003
O18 -0.00145 -0.00181 0.00110
Na1 -0.00299 0.00873 -0.01200
Na2 0.00107 0.00015 0.00020
Na3 -0.00008 0.00241 0.00011
Na4 0.00034 0.00040 0.00062
Na5 -0.00037 0.00120 0.00154
Na6 -0.00098 -0.00003 0.00063
Na7 0.00025 -0.00066 -0.00047
K1 -0.00219 -0.00169 -0.00033
K2 -0.00180 0.00136 0.00176
K3 -0.00062 0.00188 0.00140
K4 -0.00022 -0.00051 -0.00002
K5 -0.00048 0.00497 0.00266
K6 0.00114 -0.00303 0.00072
K7 0.00852 0.00711 -0.00133
Ag1 0.00667 0.01159 -0.00060
Ag2 0.00103 0.00161 -0.00297
Ag3 0.00034 0.00112 0.00028
Ag4 0.00096 -0.00138 0.00259
Ag5 -0.00097 -0.00007 -0.00102
Ag6 0.00195 0.00024 -0.00081
Ag7 -0.00652 0.00804 -0.00926
Hg1 -0.00097 -0.00481 0.00361
Hg2 0.00097 0.00053 0.00029
Hg3 0.00192 -0.00223 0.00022
Hg4 -0.00014 -0.00179 0.00662
Hg5 0.07438 -0.41260 -0.08712
Hg6 0.00040 -0.00027 0.00012
Hg7 0.00644 0.00188 -0.00658
Hg8 -0.00006 0.00136 -0.00038
Tl1 -0.00398 0.00397 -0.00025
Tl2 0.00055 0.00387 -0.00090
Tl3 -0.00101 0.00422 0.00105
Tl4 -0.00033 0.00334 0.00191
Tl5 0.00010 0.00042 0.00098
Tl6 -0.01900 0.00699 0.00083
Tl7 0.00019 -0.00216 -0.00217

Hg5 moved by -0.00190 -0.01488 -0.00001
O1 -0.00146 -0.00020 0.00166
O2 -0.00135 0.00037 -0.00160
O3 0.00028 -0.00034 0.00212
O4 0.00029 0.00079 -0.00007
O5 -0.00027 0.00106 -0.00195
O6 0.00052 0.00096 0.00019
O7 0.00043 -0.00044 0.00018
O8 0.00088 0.00187 0.00099
O9 -0.00077 0.00541 -0.00167
O10 0.04350 -0.17021 -0.06357
O11 0.02526 -0.19747 -0.03240
O12 -0.00079 -0.00086 0.00140
O13 0.00046 0.00211 -0.00123
O14 0.00147 -0.00099 -0.00013
O15 -0.00369 0.00245 -0.00305
O16 -0.00349 0.00075 -0.00015
O17 0.00146 -0.00426 -0.00024
O18 0.00011 0.00024 0.00080
Na1 0.00378 -0.00860 0.01133
Na2 0.00028 0.00052 0.00102
Na3 0.00052 -0.00078 0.00008
Na4 -0.00022 0.00010 -0.00021
Na5 -0.00170 -0.00130 -0.00760
Na6 -0.00064 0.00005 0.00014
Na7 0.00082 -0.00030 0.00046
K1 0.00215 0.00135 0.00049
K2 0.00137 -0.00251 -0.00115
K3 -0.00028 0.00062 0.00058
K4 0.00040 -0.00007 0.00132
K5 -0.00064 -0.00220 -0.00122
K6 -0.00058 0.00337 0.00061
K7 -0.00787 -0.00633 -0.00142
Ag1 -0.00716 -0.01323 -0.00029
Ag2 0.00021 0.00157 -0.00393
Ag3 0.00008 0.00148 -0.00041
Ag4 -0.00100 0.00113 0.00185
Ag5 -0.00108 -0.00006 0.00040
Ag6 0.00257 0.00086 -0.00119
Ag7 0.00935 -0.00796 0.01437
Hg1 0.00126 0.00497 -0.00549
Hg2 0.00071 0.00095 -0.00128
Hg3 0.00057 -0.00258 -0.00210
Hg4 0.00239 0.00013 -0.00657
Hg5 -0.07397 0.40449 0.08817
Hg6 -0.00018 -0.00036 0.00102
Hg7 -0.00637 -0.00194 0.00668
Hg8 -0.00098 0.00165 0.00026
Tl1 -0.00209 -0.00249 0.00300
Tl2 -0.00056 -0.00200 0.00051
Tl3 -0.00150 -0.00153 0.00297
Tl4 0.00041 -0.00048 -0.00022
Tl5 0.00033 -0.00022 -0.00112
Tl6 0.01684 -0.00690 -0.00180
Tl7 0.00000 -0.00264 -0.00043

Hg5 moved by 0.00201 0.00466 0.01412
O1 0.00430 -0.00098 -0.00127
O2 -0.00069 0.00088 -0.00095
O3 -0.00151 -0.00275 -0.00145
O4 0.00107 0.00002 0.00199
O5 -0.00243 -0.00080 -0.00216
O6 0.00100 0.00187 -0.00116
O7 -0.00060 -0.00238 -0.00117
O8 0.00084 -0.00057 -0.00126
O9 0.00094 -0.00337 -0.00055
O10 -0.02220 0.08631 0.05151
O11 -0.01587 0.11238 0.03430
O12 -0.00161 -0.00120 -0.00099
O13 0.00220 -0.00104 0.00034
O14 -0.00124 0.00077 -0.00167
O15 0.00163 -0.00041 0.00333
O16 0.00268 -0.00243 0.00160
O17 0.00397 0.00204 -0.00067
O18 -0.00095 -0.00052 -0.00014
Na1 0.00211 -0.00630 -0.00155
Na2 0.00080 -0.00111 0.00193
Na3 0.00001 0.00159 -0.00011
Na4 0.00112 0.00084 0.00208
Na5 -0.00060 0.00364 0.00104
Na6 -0.00090 0.00033 0.00108
Na7 0.00035 -0.00091 -0.00018
K1 -0.00139 -0.00062 -0.00155
K2 -0.00145 0.00136 0.00122
K3 -0.00059 0.00156 0.00140
K4 -0.00057 -0.00115 0.00068
K5 -0.00037 0.00352 0.00184
K6 0.00654 -0.00119 0.00343
K7 0.00378 0.00328 -0.00295
Ag1 0.00458 0.00554 -0.00191
Ag2 0.00087 0.00169 -0.00371
Ag3 0.00053 0.00093 0.00021
Ag4 0.00000 -0.00035 0.00254
Ag5 -0.00068 -0.00092 0.00097
Ag6 0.00261 0.00013 -0.00056
Ag7 -0.00113 0.00105 -0.00294
Hg1 -0.01764 -0.00026 0.01110
Hg2 0.00061 0.00064 0.00033
Hg3 0.00168 -0.00189 0.00033
Hg4 -0.00066 0.00017 0.00626
Hg5 0.04267 -0.20806 -0.10631
Hg6 0.00309 0.00016 0.00280
Hg7 -0.00184 -0.00284 -0.00045
Hg8 -0.00063 0.00130 0.00026
Tl1 -0.00374 0.00193 0.00054
Tl2 0.00012 0.00188 -0.00010
Tl3 -0.00093 0.00307 0.00192
Tl4 -0.00050 0.00202 0.00114
Tl5 -0.00037 0.00077 0.00205
Tl6 -0.00918 0.00353 -0.00106
Tl7 0.00024 -0.00321 -0.00132

Hg5 moved by -0.00201 -0.00466 -0.01412
O1 -0.00406 0.00169 0.00121
O2 -0.00097 -0.00004 -0.00031
O3 0.00016 0.00127 0.00243
O4 0.00030 -0.00061 0.00035
O5 -0.00049 -0.00191 -0.00057
O6 0.00041 0.00006 0.00130
O7 -0.00001 -0.00078 0.00027
O8 0.00072 0.00063 0.00004
O9 -0.00049 0.00142 -0.00136
O10 0.02344 -0.08783 -0.05034
O11 0.01482 -0.10909 -0.03638
O12 -0.00089 0.00029 0.00345
O13 0.00092 0.00071 -0.00096
O14 0.00223 -0.00044 0.00047
O15 -0.00097 -0.00100 -0.00263
O16 -0.00277 0.00024 -0.00036
O17 -0.00510 -0.00122 0.00029
O18 -0.00039 -0.00107 0.00208
Na1 -0.00123 0.00634 0.00123
Na2 0.00056 0.00181 -0.00074
Na3 0.00043 0.00003 0.00030
Na4 -0.00103 -0.00035 -0.00171
Na5 -0.00148 -0.00382 -0.00710
Na6 -0.00072 -0.00031 -0.00031
Na7 0.00072 -0.00006 0.00015
K1 0.00134 0.00026 0.00171
K2 0.00102 -0.00252 -0.00059
K3 -0.00030 0.00094 0.00056
K4 0.00076 0.00059 0.00062
K5 -0.00074 -0.00079 -0.00044
K6 -0.00615 0.00155 -0.00215
K7 -0.00335 -0.00265 0.00016
Ag1 -0.00492 -0.00694 0.00103
Ag2 0.00036 0.00147 -0.00319
Ag3 -0.00011 0.00167 -0.00033
Ag4 -0.00006 0.00012 0.00189
Ag5 -0.00135 0.00078 -0.00159
Ag6 0.00191 0.00097 -0.00143
Ag7 0.00372 -0.00068 0.00779
Hg1 0.01848 0.00038 -0.01331
Hg2 0.00107 0.00087 -0.00135
Hg3 0.00081 -0.00292 -0.00222
Hg4 0.00288 -0.00178 -0.00617
Hg5 -0.04300 0.20469 0.10895
Hg6 -0.00281 -0.00082 -0.00162
Hg7 0.00217 0.00281 0.00023
Hg8 -0.00042 0.00170 -0.00036
Tl1 -0.00233 -0.00047 0.00223
Tl2 -0.00012 0.00002 -0.00032
Tl3 -0.00157 -0.00038 0.00208
Tl4 0.00057 0.00085 0.00058
Tl5 0.00082 -0.00057 -0.00221
Tl6 0.00729 -0.00352 0.00003
Tl7 -0.00004 -0.00159 -0.00130

Hg6 moved by 0.01500 0.00000 0.00001
O1 0.00026 0.00019 -0.00036
O2 -0.00047 0.00052 -0.00073
O3 -0.00128 0.00006 0.00075
O4 0.00034 0.00020 0.00113
O5 -0.00124 -0.00148 -0.00167
O6 0.00020 0.00013 0.00029
O7 0.00051 -0.00152 -0.00106
O8 0.00092 0.00052 -0.00072
O9 0.00017 -0.00129 -0.00078
O10 -0.00032 0.00239 0.00220
O11 -0.00023 -0.00142 -0.00045
O12 -0.00041 -0.00065 0.00179
O13 0.00176 -0.00004 -0.00041
O14 -0.00023 -0.00383 0.00525
O15 0.00031 -0.00080 0.00066
O16 0.00076 -0.00105 0.00101
O17 -0.00039 0.00047 -0.00007
O18 -0.00056 -0.00047 0.00073
Na1 0.00049 -0.00003 -0.00021
Na2 0.00063 0.00028 0.00067
Na3 0.00010 0.00078 0.00005
Na4 0.00011 0.00003 0.00019
Na5 -0.00120 0.00004 -0.00314
Na6 -0.00015 0.00179 0.00721
Na7 0.00121 -0.00475 0.00001
K1 0.00278 -0.00212 -0.00667
K2 -0.00021 -0.00051 0.00046
K3 -0.00039 0.00128 0.00104
K4 0.00012 -0.00033 0.00073
K5 -0.00049 0.00117 0.00067
K6 0.00032 0.00010 0.00067
K7 -0.00021 -0.00025 -0.00105
Ag1 -0.00014 -0.00073 -0.00038
Ag2 0.00066 0.00167 -0.00340
Ag3 0.00401 -0.00041 0.00205
Ag4 0.00739 0.00654 -0.00332
Ag5 0.00830 0.00962 -0.00651
Ag6 0.00230 0.00103 -0.00112
Ag7 0.00144 0.00543 0.00531
Hg1 0.00001 0.00013 -0.00101
Hg2 -0.00031 0.00109 0.00014
Hg3 0.00216 -0.00317 -0.00358
Hg4 0.00467 -0.00311 0.00015
Hg5 0.00150 -0.00202 0.00301
Hg6 -0.03116 -0.01081 -0.00133
Hg7 0.00187 0.00027 0.00032
Hg8 -0.00179 0.00129 0.00042
Tl1 -0.00314 0.00069 0.00119
Tl2 -0.00015 0.00223 -0.00044
Tl3 -0.00091 0.00138 0.00153
Tl4 -0.00008 0.00126 0.00113
Tl5 0.00076 0.00026 0.00003
Tl6 -0.00053 0.00051 -0.00144
Tl7 -0.00002 -0.00258 -0.00087

Hg6 moved by -0.01500 0.00000 -0.00001
O1 0.00003 0.00049 0.00031
O2 -0.00118 0.00033 -0.00054
O3 -0.00010 -0.00155 0.00023
O4 0.00102 -0.00078 0.00119
O5 -0.00168 -0.00121 -0.00104
O6 0.00120 0.00180 -0.00017
O7 -0.00111 -0.00165 0.00016
O8 0.00065 -0.00042 -0.00053
O9 0.00031 -0.00071 -0.00112
O10 -0.00001 0.00101 -0.00020
O11 0.00035 0.00091 -0.00072
O12 -0.00211 -0.00023 0.00068
O13 0.00138 -0.00028 -0.00020
O14 0.00174 0.00388 -0.00603
O15 0.00036 -0.00062 0.00007
O16 -0.00083 -0.00114 0.00023
O17 -0.00062 0.00032 -0.00005
O18 -0.00081 -0.00109 0.00120
Na1 0.00041 0.00001 -0.00020
Na2 0.00072 0.00040 0.00053
Na3 0.00033 0.00084 0.00014
Na4 0.00002 0.00046 0.00022
Na5 -0.00087 -0.00014 -0.00288
Na6 -0.00152 -0.00174 -0.00635
Na7 -0.00015 0.00372 -0.00003
K1 -0.00280 0.00172 0.00669
K2 -0.00022 -0.00063 0.00016
K3 -0.00051 0.00122 0.00093
K4 0.00006 -0.00024 0.00058
K5 -0.00061 0.00157 0.00075
K6 0.00020 0.00023 0.00065
K7 0.00063 0.00085 -0.00169
Ag1 -0.00023 -0.00070 -0.00050
Ag2 0.00058 0.00150 -0.00351
Ag3 -0.00354 0.00298 -0.00213
Ag4 -0.00699 -0.00654 0.00765
Ag5 -0.01074 -0.01030 0.00620
Ag6 0.00222 0.00007 -0.00087
Ag7 0.00126 -0.00522 -0.00043
Hg1 0.00035 0.00000 -0.00090
Hg2 0.00198 0.00033 -0.00113
Hg3 0.00033 -0.00163 0.00176
Hg4 -0.00257 0.00156 -0.00014
Hg5 -0.00123 -0.00225 -0.00281
Hg6 0.03099 0.01083 0.00185
Hg7 -0.00161 -0.00028 -0.00047
Hg8 0.00074 0.00171 -0.00052
Tl1 -0.00293 0.00078 0.00156
Tl2 0.00015 -0.00036 0.00002
Tl3 -0.00159 0.00132 0.00246
Tl4 0.00015 0.00161 0.00057
Tl5 -0.00032 -0.00006 -0.00017
Tl6 -0.00145 -0.00047 0.00040
Tl7 0.00022 -0.00223 -0.00174

Hg6 moved by 0.00190 0.01488 0.00001
O1 -0.00005 0.00042 -0.00015
O2 -0.00120 -0.00007 -0.00088
O3 -0.00043 -0.00087 0.00018
O4 0.00118 -0.00049 0.00181
O5 -0.00157 -0.00140 -0.00138
O6 0.00107 0.00156 -0.00003
O7 -0.00038 -0.00110 -0.00055
O8 0.00078 0.00190 -0.00064
O9 0.00027 -0.00023 -0.00095
O10 0.00090 0.00215 0.00315
O11 -0.00080 -0.00006 -0.00111
O12 -0.00144 -0.00206 0.00475
O13 0.00177 0.00004 -0.00039
O14 0.00338 -0.00014 0.00118
O15 0.00029 -0.00049 -0.00025
O16 -0.00164 -0.00066 0.00125
O17 -0.00060 0.00020 -0.00045
O18 0.00067 -0.00124 -0.00021
Na1 0.00045 0.00004 -0.00002
Na2 0.00083 0.00056 0.00080
Na3 0.00044 0.00073 -0.00014
Na4 -0.00037 0.00030 0.00044
Na5 -0.00107 -0.00020 -0.00262
Na6 0.00070 -0.00158 0.00244
Na7 -0.00155 0.00320 -0.00033
K1 -0.00163 0.00035 0.00274
K2 -0.00014 -0.00062 0.00031
K3 -0.00021 0.00126 0.00093
K4 0.00002 -0.00024 0.00080
K5 -0.00087 0.00103 0.00038
K6 0.00019 0.00025 0.00084
K7 0.00014 0.00079 -0.00234
Ag1 -0.00050 -0.00079 -0.00053
Ag2 0.00058 0.00141 -0.00338
Ag3 -0.00129 0.00193 -0.00025
Ag4 0.00097 -0.00014 0.00220
Ag5 0.00828 0.00690 -0.00601
Ag6 0.00247 0.00034 -0.00074
Ag7 0.00367 0.00885 0.00720
Hg1 0.00054 0.00005 -0.00078
Hg2 0.00190 0.01101 -0.00100
Hg3 0.00112 -0.00296 -0.00170
Hg4 -0.00029 -0.00096 -0.00017
Hg5 0.00064 -0.00212 0.00097
Hg6 -0.01411 -0.03452 -0.00710
Hg7 0.00115 0.00062 0.00008
Hg8 -0.00056 0.00196 -0.00106
Tl1 -0.00310 0.00057 0.00155
Tl2 0.00153 0.00396 0.00084
Tl3 -0.00122 0.00146 0.00186
Tl4 0.00002 0.00127 0.00083
Tl5 -0.00004 0.00002 -0.00016
Tl6 -0.00062 -0.00015 -0.00046
Tl7 -0.00024 -0.00207 -0.00162

Hg6 moved by -0.00190 -0.01488 -0.00001
O1 0.00032 0.00027 0.00011
O2 -0.00046 0.00091 -0.00039
O3 -0.00094 -0.00062 0.00079
O4 0.00018 -0.00010 0.00049
O5 -0.00134 -0.00129 -0.00132
O6 0.00034 0.00037 0.00015
O7 -0.00023 -0.00206 -0.00032
O8 0.00080 -0.00180 -0.00062
O9 0.00021 -0.00176 -0.00095
O10 -0.00124 0.00127 -0.00115
O11 0.00096 -0.00050 -0.00006
O12 -0.00109 0.00115 -0.00216
O13 0.00136 -0.00037 -0.00022
O14 -0.00239 0.00046 -0.00240
O15 0.00039 -0.00092 0.00097
O16 0.00156 -0.00153 -0.00002
O17 -0.00041 0.00059 0.00034
O18 -0.00201 -0.00037 0.00214
Na1 0.00044 -0.00005 -0.00039
Na2 0.00052 0.00012 0.00040
Na3 0.00000 0.00088 0.00033
Na4 0.00049 0.00019 -0.00004
Na5 -0.00101 0.00010 -0.00340
Na6 -0.00233 0.00157 -0.00170
Na7 0.00270 -0.00425 0.00034
K1 0.00158 -0.00068 -0.00256
K2 -0.00029 -0.00053 0.00031
K3 -0.00068 0.00123 0.00104
K4 0.00017 -0.00033 0.00051
K5 -0.00024 0.00170 0.00104
K6 0.00033 0.00009 0.00048
K7 0.00030 -0.00013 -0.00047
Ag1 0.00011 -0.00065 -0.00035
Ag2 0.00066 0.00175 -0.00352
Ag3 0.00168 0.00067 0.00013
Ag4 -0.00100 -0.00012 0.00225
Ag5 -0.01094 -0.00742 0.00575
Ag6 0.00205 0.00077 -0.00126
Ag7 -0.00132 -0.00941 -0.00286
Hg1 -0.00017 0.00008 -0.00112
Hg2 -0.00018 -0.00900 0.00014
Hg3 0.00137 -0.00185 -0.00019
Hg4 0.00252 -0.00070 0.00018
Hg5 -0.00037 -0.00215 -0.00071
Hg6 0.01520 0.03474 0.00821
Hg7 -0.00087 -0.00060 -0.00023
Hg8 -0.00048 0.00105 0.00097
Tl1 -0.00297 0.00090 0.00120
Tl2 -0.00155 -0.00214 -0.00125
Tl3 -0.00128 0.00123 0.00214
Tl4 0.00006 0.00161 0.00086
Tl5 0.00049 0.00018 0.00001
Tl6 -0.00138 0.00017 -0.00055
Tl7 0.00043 -0.00273 -0.00098

Hg6 moved by 0.00201 0.00466 0.01412
O1 -0.00013 0.00054 0.00037
O2 -0.00062 0.00043 -0.00025
O3 -0.00041 0.00028 0.00080
O4 0.00048 -0.00028 0.00068
O5 -0.00108 -0.00149 -0.00133
O6 0.00037 -0.00001 0.00049
O7 0.00005 -0.00055 -0.00126
O8 0.00077 -0.00054 -0.00022
O9 0.00029 -0.00128 -0.00100
O10 0.00044 0.00381 0.00322
O11 0.00079 -0.00200 -0.00092
O12 -0.00052 -0.00421 0.00451
O13 0.00148 -0.00020 -0.00026
O14 0.00102 -0.00075 0.00354
O15 0.00042 -0.00068 0.00026
O16 0.00043 -0.00081 0.00057
O17 -0.00057 0.00002 -0.00024
O18 -0.00004 -0.00283 0.00114
Na1 0.00036 0.00020 -0.00036
Na2 0.00060 0.00059 0.00053
Na3 0.00028 0.00111 0.00008
Na4 -0.00073 0.00065 0.00022
Na5 -0.00130 -0.00020 -0.00239
Na6 0.00515 0.00128 0.01028
Na7 -0.00015 -0.00054 -0.00081
K1 -0.00575 0.00210 0.00737
K2 -0.00008 -0.00069 0.00055
K3 -0.00010 0.00133 0.00103
K4 0.00025 -0.00029 0.00052
K5 -0.00073 0.00147 0.00080
K6 0.00006 0.00027 0.00055
K7 0.00011 -0.00047 -0.00069
Ag1 -0.00031 -0.00078 -0.00016
Ag2 0.00062 0.00150 -0.00337
Ag3 0.00200 0.00097 0.00074
Ag4 0.00320 0.00226 0.00041
Ag5 0.00006 0.00046 -0.00254
Ag6 0.00214 0.00068 -0.00122
Ag7 0.00313 0.00912 0.00721
Hg1 0.00072 0.00004 -0.00098
Hg2 0.00226 0.01094 -0.00331
Hg3 -0.00200 -0.00368 0.00109
Hg4 0.00049 -0.00064 -0.00031
Hg5 0.00192 -0.00273 0.00280
Hg6 -0.00904 -0.01905 -0.03107
Hg7 0.00118 -0.00013 0.00016
Hg8 -0.00069 0.00015 0.00035
Tl1 -0.00295 0.00064 0.00124
Tl2 -0.00030 0.00270 -0.00042
Tl3 -0.00162 0.00160 0.00231
Tl4 -0.00020 0.00133 0.00097
Tl5 0.00010 0.00029 -0.00043
Tl6 -0.00134 0.00003 -0.00045
Tl7 -0.00047 -0.00200 -0.00068

Hg6 moved by -0.00201 -0.00466 -0.01412
O1 0.00040 0.00015 -0.00040
O2 -0.00105 0.00041 -0.00102
O3 -0.00095 -0.00176 0.00018
O4 0.00089 -0.00031 0.00162
O5 -0.00182 -0.00120 -0.00136
O6 0.00104 0.00193 -0.00036
O7 -0.00065 -0.00260 0.00037
O8 0.00079 0.00061 -0.00102
O9 0.00019 -0.00071 -0.00089
O10 -0.00078 -0.00043 -0.00126
O11 -0.00064 0.00148 -0.00024
O12 -0.00197 0.00330 -0.00189
O13 0.00164 -0.00012 -0.00034
O14 0.00017 0.00103 -0.00469
O15 0.00026 -0.00074 0.00046
O16 -0.00054 -0.00138 0.00066
O17 -0.00044 0.00076 0.00012
O18 -0.00129 0.00124 0.00077
Na1 0.00053 -0.00021 -0.00005
Na2 0.00075 0.00009 0.00068
Na3 0.00016 0.00050 0.00010
Na4 0.00083 -0.00015 0.00018
Na5 -0.00078 0.00010 -0.00362
Na6 -0.00654 -0.00123 -0.00918
Na7 0.00120 -0.00039 0.00080
K1 0.00593 -0.00254 -0.00741
K2 -0.00035 -0.00046 0.00007
K3 -0.00079 0.00116 0.00094
K4 -0.00007 -0.00028 0.00078
K5 -0.00038 0.00126 0.00063
K6 0.00046 0.00007 0.00077
K7 0.00033 0.00111 -0.00208
Ag1 -0.00008 -0.00066 -0.00073
Ag2 0.00062 0.00167 -0.00353
Ag3 -0.00159 0.00165 -0.00086
Ag4 -0.00325 -0.00251 0.00402
Ag5 -0.00204 -0.00054 0.00188
Ag6 0.00238 0.00043 -0.00078
Ag7 -0.00067 -0.00953 -0.00256
Hg1 -0.00034 0.00009 -0.00092
Hg2 -0.00054 -0.00915 0.00225
Hg3 0.00442 -0.00117 -0.00295
Hg4 0.00178 -0.00102 0.00032
Hg5 -0.00176 -0.00151 -0.00266
Hg6 0.00894 0.01879 0.03232
Hg7 -0.00089 0.00015 -0.00030
Hg8 -0.00035 0.00284 -0.00046
Tl1 -0.00311 0.00082 0.00150
Tl2 0.00029 -0.00081 0.00004
Tl3 -0.00087 0.00110 0.00169
Tl4 0.00027 0.00154 0.00073
Tl5 0.00035 -0.00009 0.00028
Tl6 -0.00068 -0.00002 -0.00056
Tl7 0.00066 -0.00280 -0.00191

Hg7 moved by 0.01500 0.00000 0.00001
O1 0.00016 0.00036 0.00013
O2 -0.00073 0.00035 -0.00046
O3 -0.00089 -0.00086 0.00072
O4 0.00105 -0.00132 0.00074
O5 -0.00130 -0.00135 -0.00119
O6 0.00075 0.00118 0.00021
O7 -0.00022 -0.00140 -0.00023
O8 0.00090 -0.00086 -0.00092
O9 -0.00003 -0.00172 -0.00123
O10 0.00242 -0.00053 -0.00313
O11 0.00031 0.00155 -0.00091
O12 -0.00123 -0.00055 0.00114
O13 0.00162 -0.00022 -0.00030
O14 0.00450 0.00217 -0.00319
O15 0.00022 -0.00045 0.00051
O16 -0.00147 -0.00063 0.00056
O17 -0.00058 0.00033 0.00008
O18 -0.00088 -0.00104 0.00120
Na1 0.00052 0.00002 -0.00024
Na2 0.00069 0.00039 0.00055
Na3 0.00020 0.00069 0.00021
Na4 0.00001 0.00028 0.00008
Na5 -0.00092 -0.00005 -0.00311
Na6 -0.00065 -0.00010 0.00033
Na7 0.00246 0.00012 -0.00054
K1 0.00374 -0.00093 0.00269
K2 -0.00026 -0.00061 0.00005
K3 -0.00031 0.00135 0.00104
K4 0.00006 -0.00031 0.00055
K5 -0.00060 0.00140 0.00089
K6 0.00025 0.00023 0.00046
K7 0.00015 0.00037 -0.00141
Ag1 -0.00088 -0.00405 -0.00423
Ag2 0.00057 0.00169 -0.00381
Ag3 -0.00116 0.00183 -0.00437
Ag4 0.00461 -0.00938 0.00239
Ag5 0.01465 -0.00311 0.01971
Ag6 0.00220 0.00040 -0.00104
Ag7 0.00570 -0.00140 0.00177
Hg1 0.00008 0.00001 -0.00075
Hg2 0.00069 0.00108 -0.00054
Hg3 0.00205 -0.00202 0.00041
Hg4 0.00093 0.00051 0.00054
Hg5 0.00307 0.00405 -0.00452
Hg6 0.00187 0.00050 0.00115
Hg7 -0.04500 0.00497 -0.01001
Hg8 -0.00059 0.00145 0.00003
Tl1 -0.00304 0.00063 0.00149
Tl2 0.00162 -0.00195 0.00120
Tl3 0.00326 0.00826 0.00769
Tl4 -0.00012 0.00156 0.00053
Tl5 0.00017 0.00014 -0.00023
Tl6 -0.00039 -0.00070 -0.00033
Tl7 -0.00019 -0.00232 -0.00225

Hg7 moved by -0.01500 0.00000 -0.00001
O1 0.00012 0.00032 -0.00018
O2 -0.00093 0.00050 -0.00082
O3 -0.00046 -0.00064 0.00023
O4 0.00029 0.00071 0.00160
O5 -0.00161 -0.00134 -0.00152
O6 0.00066 0.00076 -0.00009
O7 -0.00039 -0.00176 -0.00067
O8 0.00065 0.00094 -0.00031
O9 0.00051 -0.00027 -0.00068
O10 -0.00271 0.00394 0.00507
O11 -0.00015 -0.00210 -0.00027
O12 -0.00128 -0.00037 0.00130
O13 0.00151 -0.00010 -0.00031
O14 -0.00356 -0.00189 0.00207
O15 0.00047 -0.00097 0.00021
O16 0.00131 -0.00153 0.00070
O17 -0.00043 0.00045 -0.00020
O18 -0.00047 -0.00054 0.00072
Na1 0.00037 -0.00003 -0.00017
Na2 0.00067 0.00030 0.00066
Na3 0.00024 0.00092 -0.00002
Na4 0.00010 0.00021 0.00033
Na5 -0.00116 -0.00005 -0.00291
Na6 -0.00097 0.00013 0.00044
Na7 -0.00144 -0.00112 0.00054
K1 -0.00392 0.00061 -0.00264
K2 -0.00017 -0.00054 0.00056
K3 -0.00059 0.00115 0.00093
K4 0.00013 -0.00026 0.00076
K5 -0.00051 0.00134 0.00052
K6 0.00027 0.00010 0.00087
K7 0.00029 0.00026 -0.00135
Ag1 0.00043 0.00256 0.00330
Ag2 0.00067 0.00147 -0.00308
Ag3 0.00161 0.00076 0.00433
Ag4 -0.00485 0.00962 0.00214
Ag5 -0.01601 0.00280 -0.01927
Ag6 0.00232 0.00070 -0.00095
Ag7 -0.00275 0.00154 0.00308
Hg1 0.00029 0.00012 -0.00115
Hg2 0.00100 0.00042 -0.00048
Hg3 0.00043 -0.00279 -0.00228
Hg4 0.00131 -0.00215 -0.00054
Hg5 -0.00273 -0.00812 0.00459
Hg6 -0.00161 -0.00110 -0.00002
Hg7 0.04473 -0.00503 0.00907
Hg8 -0.00046 0.00155 -0.00013
Tl1 -0.00303 0.00083 0.00127
Tl2 -0.00161 0.00377 -0.00158
Tl3 -0.00574 -0.00572 -0.00380
Tl4 0.00020 0.00131 0.00117
Tl5 0.00027 0.00005 0.00008
Tl6 -0.00165 0.00074 -0.00068
Tl7 0.00038 -0.00248 -0.00036

Hg7 moved by 0.00190 0.01488 0.00001
O1 0.00013 0.00034 -0.00026
O2 -0.00123 0.00125 -0.00037
O3 -0.00020 -0.00091 -0.00078
O4 -0.00083 -0.00190 0.00256
O5 -0.00150 -0.00165 -0.00237
O6 0.00055 0.00056 0.00044
O7 -0.00037 -0.00186 -0.00184
O8 0.00058 0.00076 -0.00021
O9 -0.00037 -0.00273 -0.00140
O10 0.00080 0.00015 0.00118
O11 0.00007 0.00155 -0.00055
O12 -0.00137 -0.00084 0.00118
O13 0.00220 -0.00045 -0.00049
O14 0.00107 -0.00061 0.00038
O15 0.00044 -0.00158 0.00087
O16 -0.00186 -0.00082 0.00069
O17 -0.00056 0.00023 0.00001
O18 0.00055 -0.00099 0.00070
Na1 0.00049 0.00020 -0.00027
Na2 0.00050 0.00034 0.00072
Na3 0.00043 0.00090 -0.00006
Na4 -0.00004 0.00038 0.00019
Na5 -0.00116 -0.00009 -0.00265
Na6 -0.00077 0.00014 0.00063
Na7 0.00202 -0.00105 -0.00087
K1 -0.00035 -0.00095 -0.00028
K2 -0.00012 -0.00067 0.00059
K3 0.00000 0.00169 0.00082
K4 0.00020 -0.00028 0.00074
K5 -0.00096 0.00242 0.00059
K6 0.00021 -0.00004 0.00068
K7 0.00012 0.00055 -0.00158
Ag1 -0.00485 0.00576 0.00825
Ag2 0.00084 0.00143 -0.00255
Ag3 -0.00074 -0.00021 0.00146
Ag4 -0.00815 0.00819 0.00381
Ag5 -0.00028 -0.00369 -0.00014
Ag6 0.00193 0.00027 -0.00111
Ag7 0.00113 -0.00019 0.00227
Hg1 0.00022 0.00008 -0.00074
Hg2 0.00079 0.00112 -0.00060
Hg3 0.00050 -0.00197 -0.00024
Hg4 0.00289 0.00348 0.00166
Hg5 0.00366 0.00015 -0.00445
Hg6 0.00061 0.00036 0.00025
Hg7 -0.00030 -0.02971 -0.01314
Hg8 -0.00072 0.00131 0.00039
Tl1 -0.00318 0.00117 0.00172
Tl2 -0.00180 0.00164 -0.00112
Tl3 0.01089 0.01306 0.00982
Tl4 -0.00009 0.00126 0.00206
Tl5 0.00030 0.00037 0.00002
Tl6 -0.00145 0.00340 -0.00202
Tl7 -0.00081 -0.00135 -0.00449

Hg7 moved by -0.00190 -0.01488 -0.00001
O1 0.00016 0.00034 0.00021
O2 -0.00042 -0.00041 -0.00090
O3 -0.00117 -0.00058 0.00176
O4 0.00221 0.00127 -0.00022
O5 -0.00141 -0.00103 -0.00033
O6 0.00085 0.00137 -0.00032
O7 -0.00024 -0.00129 0.00097
O8 0.00099 -0.00072 -0.00104
O9 0.00086 0.00074 -0.00048
O10 -0.00113 0.00327 0.00080
O11 0.00007 -0.00204 -0.00062
O12 -0.00114 -0.00008 0.00127
O13 0.00093 0.00013 -0.00012
O14 -0.00005 0.00096 -0.00159
O15 0.00024 0.00015 -0.00013
O16 0.00181 -0.00138 0.00054
O17 -0.00045 0.00056 -0.00013
O18 -0.00193 -0.00060 0.00123
Na1 0.00041 -0.00022 -0.00015
Na2 0.00085 0.00034 0.00048
Na3 0.00000 0.00072 0.00025
Na4 0.00016 0.00011 0.00021
Na5 -0.00092 -0.00001 -0.00336
Na6 -0.00085 -0.00012 0.00015
Na7 -0.00098 0.00009 0.00086
K1 0.00032 0.00058 0.00045
K2 -0.00031 -0.00048 0.00004
K3 -0.00091 0.00081 0.00116
K4 -0.00002 -0.00029 0.00056
K5 -0.00013 0.00030 0.00083
K6 0.00031 0.00038 0.00063
K7 0.00030 0.00007 -0.00119
Ag1 0.00468 -0.00739 -0.00952
Ag2 0.00040 0.00174 -0.00435
Ag3 0.00119 0.00282 -0.00166
Ag4 0.00764 -0.00808 0.00081
Ag5 -0.00196 0.00360 -0.00067
Ag6 0.00260 0.00084 -0.00087
Ag7 0.00150 0.00047 0.00264
Hg1 0.00014 0.00005 -0.00116
Hg2 0.00090 0.00039 -0.00042
Hg3 0.00200 -0.00285 -0.00163
Hg4 -0.00055 -0.00496 -0.00155
Hg5 -0.00323 -0.00442 0.00453
Hg6 -0.00039 -0.00100 0.00086
Hg7 0.00114 0.02969 0.01381
Hg8 -0.00033 0.00169 -0.00050
Tl1 -0.00290 0.00031 0.00103
Tl2 0.00184 0.00025 0.00071
Tl3 -0.01383 -0.01077 -0.00615
Tl4 0.00017 0.00161 -0.00037
Tl5 0.00015 -0.00017 -0.00016
Tl6 -0.00056 -0.00332 0.00096
Tl7 0.00103 -0.00347 0.00194

Hg7 moved by 0.00201 0.00466 0.01412
O1 0.00024 0.00027 -0.00026
O2 -0.00039 0.00027 -0.00024
O3 -0.00106 -0.00035 -0.00020
O4 0.00063 -0.00016 0.00298
O5 -0.00183 -0.00211 -0.00237
O6 0.00067 0.00090 0.00019
O7 0.00002 -0.00110 -0.00089
O8 0.00079 -0.00079 -0.00050
O9 -0.00020 -0.00304 -0.00095
O10 -0.00299 0.00396 0.00319
O11 -0.00045 -0.00225 -0.00022
O12 -0.00122 -0.00047 0.00115
O13 0.00287 -0.00056 -0.00044
O14 -0.00258 0.00027 0.00020
O15 0.00048 -0.00121 0.00078
O16 -0.00030 -0.00097 0.00063
O17 -0.00048 0.00039 0.00005
O18 -0.00134 -0.00109 0.00161
Na1 0.00054 0.00019 -0.00036
Na2 0.00076 0.00041 0.00054
Na3 0.00008 0.00103 0.00007
Na4 0.00011 0.00029 0.00021
Na5 -0.00117 -0.00023 -0.00272
Na6 -0.00120 0.00007 0.00069
Na7 0.00005 -0.00112 -0.00038
K1 0.00228 -0.00135 0.00110
K2 -0.00043 -0.00064 0.00059
K3 -0.00047 0.00156 0.00098
K4 -0.00005 -0.00022 0.00066
K5 -0.00050 0.00209 0.00051
K6 0.00032 -0.00002 0.00052
K7 0.00024 0.00067 -0.00155
Ag1 -0.00552 0.01045 0.01204
Ag2 0.00100 0.00155 -0.00270
Ag3 -0.00264 -0.00018 0.01073
Ag4 -0.00572 0.00706 0.00230
Ag5 0.01946 -0.00550 0.01845
Ag6 0.00253 0.00035 0.00007
Ag7 0.00122 0.00017 0.00211
Hg1 0.00010 0.00015 -0.00113
Hg2 0.00092 0.00113 -0.00064
Hg3 0.00289 -0.00141 0.00148
Hg4 0.00283 0.00322 0.00117
Hg5 -0.00121 -0.00676 0.00032
Hg6 0.00080 0.00007 0.00066
Hg7 -0.01371 -0.01984 -0.05389
Hg8 -0.00074 0.00136 0.00017
Tl1 -0.00351 0.00093 0.00159
Tl2 0.00084 0.00038 -0.00049
Tl3 0.00799 0.01249 0.00390
Tl4 -0.00030 0.00152 0.00188
Tl5 0.00041 0.00027 0.00017
Tl6 -0.00106 0.00154 -0.00163
Tl7 0.00004 -0.00365 -0.00202

Hg7 moved by -0.00201 -0.00466 -0.01412
O1 0.00004 0.00041 0.00021
O2 -0.00127 0.00058 -0.00103
O3 -0.00030 -0.00115 0.00117
O4 0.00073 -0.00044 -0.00065
O5 -0.00108 -0.00057 -0.00033
O6 0.00074 0.00104 -0.00007
O7 -0.00063 -0.00206 0.00001
O8 0.00077 0.00086 -0.00074
O9 0.00068 0.00104 -0.00095
O10 0.00272 -0.00057 -0.00121
O11 0.00061 0.00175 -0.00094
O12 -0.00129 -0.00045 0.00130
O13 0.00025 0.00024 -0.00017
O14 0.00355 0.00005 -0.00138
O15 0.00020 -0.00021 -0.00005
O16 0.00020 -0.00121 0.00061
O17 -0.00053 0.00040 -0.00018
O18 -0.00002 -0.00048 0.00031
Na1 0.00035 -0.00021 -0.00004
Na2 0.00059 0.00027 0.00067
Na3 0.00035 0.00059 0.00012
Na4 0.00001 0.00020 0.00019
Na5 -0.00090 0.00014 -0.00330
Na6 -0.00042 -0.00005 0.00009
Na7 0.00102 0.00015 0.00036
K1 -0.00237 0.00101 -0.00095
K2 0.00000 -0.00051 0.00003
K3 -0.00042 0.00093 0.00099
K4 0.00024 -0.00035 0.00065
K5 -0.00060 0.00065 0.00091
K6 0.00021 0.00036 0.00080
K7 0.00019 -0.00005 -0.00122
Ag1 0.00554 -0.01266 -0.01375
Ag2 0.00023 0.00162 -0.00421
Ag3 0.00280 0.00272 -0.01019
Ag4 0.00556 -0.00720 0.00207
Ag5 -0.02040 0.00504 -0.01823
Ag6 0.00199 0.00076 -0.00204
Ag7 0.00143 0.00009 0.00279
Hg1 0.00026 -0.00002 -0.00077
Hg2 0.00076 0.00037 -0.00036
Hg3 -0.00037 -0.00338 -0.00332
Hg4 -0.00053 -0.00475 -0.00116
Hg5 0.00148 0.00255 -0.00002
Hg6 -0.00058 -0.00070 0.00045
Hg7 0.01306 0.02105 0.05311
Hg8 -0.00031 0.00165 -0.00028
Tl1 -0.00256 0.00053 0.00116
Tl2 -0.00084 0.00150 0.00007
Tl3 -0.01073 -0.01011 0.00007
Tl4 0.00039 0.00135 -0.00019
Tl5 0.00003 -0.00007 -0.00031
Tl6 -0.00095 -0.00153 0.00062
Tl7 0.00015 -0.00118 -0.00060

Hg8 moved by 0.01500 0.00000 0.00001
O1 0.00037 0.00042 -0.00011
O2 0.02049 0.00325 0.00280
O3 -0.00102 0.00024 0.00106
O4 0.00049 -0.00017 0.00101
O5 0.00379 0.00653 -0.00525
O6 0.00051 0.00082 0.00015
O7 0.01942 -0.01189 -0.01334
O8 0.00102 0.00095 0.00027
O9 0.00012 -0.00129 -0.00061
O10 -0.00012 0.00191 0.00149
O11 -0.00018 -0.00050 -0.00018
O12 -0.00062 -0.00030 0.00112
O13 0.00129 -0.00030 -0.00166
O14 -0.00176 -0.00163 0.00136
O15 -0.00024 -0.00092 0.00063
O16 -0.00019 -0.00098 0.00119
O17 -0.00044 -0.00063 -0.00010
O18 0.00103 -0.00081 0.00032
Na1 0.00115 0.00068 -0.00083
Na2 0.00196 0.00726 0.00183
Na3 0.00036 0.00091 -0.00020
Na4 -0.00005 0.00013 0.00046
Na5 -0.00123 0.00027 -0.00300
Na6 0.00061 0.00795 -0.00066
Na7 0.00339 -0.00208 -0.00698
K1 -0.00002 -0.00024 -0.00021
K2 0.00062 -0.00002 0.00133
K3 0.00032 0.00074 0.00072
K4 0.00258 -0.00570 0.00437
K5 -0.00081 0.00122 0.00047
K6 0.00038 0.00016 0.00064
K7 -0.00007 0.00027 -0.00191
Ag1 -0.00009 -0.00115 -0.00095
Ag2 0.00070 0.00144 -0.00357
Ag3 0.00105 0.00053 0.00119
Ag4 0.00042 0.00076 0.00161
Ag5 0.00227 -0.00039 0.00440
Ag6 0.01118 -0.00034 -0.00045
Ag7 0.00155 0.00024 0.00232
Hg1 -0.00025 0.00035 -0.00105
Hg2 0.00084 0.00015 -0.00004
Hg3 0.00329 -0.00662 -0.00141
Hg4 0.00120 -0.00056 -0.00005
Hg5 0.00029 -0.00170 -0.00016
Hg6 -0.00116 -0.00020 0.00052
Hg7 0.00009 -0.00019 -0.00022
Hg8 -0.06084 0.00283 0.02078
Tl1 -0.00197 0.00116 0.00106
Tl2 -0.00392 0.00351 -0.00148
Tl3 -0.00100 0.00135 0.00158
Tl4 -0.00622 -0.00577 -0.00883
Tl5 0.00060 -0.00009 0.00018
Tl6 -0.00087 0.00014 -0.00092
Tl7 -0.00023 -0.00170 -0.00061

Hg8 moved by -0.01500 0.00000 -0.00001
O1 -0.00008 0.00027 0.00006
O2 -0.02192 -0.00239 -0.00408
O3 -0.00035 -0.00176 -0.00011
O4 0.00090 -0.00041 0.00130
O5 -0.00690 -0.00952 0.00300
O6 0.00092 0.00113 -0.00003
O7 -0.01954 0.00867 0.01263
O8 0.00054 -0.00093 -0.00154
O9 0.00036 -0.00071 -0.00130
O10 -0.00022 0.00152 0.00054
O11 0.00033 -0.00004 -0.00098
O12 -0.00190 -0.00061 0.00130
O13 0.00185 -0.00003 0.00106
O14 0.00273 0.00192 -0.00252
O15 0.00093 -0.00050 0.00010
O16 0.00012 -0.00121 0.00004
O17 -0.00057 0.00142 -0.00002
O18 -0.00240 -0.00075 0.00162
Na1 -0.00026 -0.00070 0.00043
Na2 -0.00055 -0.00663 -0.00064
Na3 0.00007 0.00071 0.00040
Na4 0.00017 0.00036 -0.00006
Na5 -0.00081 -0.00037 -0.00302
Na6 -0.00230 -0.00785 0.00147
Na7 -0.00235 0.00107 0.00687
K1 -0.00002 -0.00012 0.00037
K2 -0.00106 -0.00112 -0.00073
K3 -0.00124 0.00176 0.00126
K4 -0.00241 0.00504 -0.00303
K5 -0.00029 0.00151 0.00095
K6 0.00015 0.00018 0.00068
K7 0.00050 0.00035 -0.00085
Ag1 -0.00029 -0.00027 0.00008
Ag2 0.00053 0.00172 -0.00333
Ag3 -0.00066 0.00205 -0.00128
Ag4 -0.00045 -0.00098 0.00281
Ag5 -0.00452 0.00027 -0.00534
Ag6 -0.00686 0.00145 -0.00151
Ag7 0.00110 0.00001 0.00257
Hg1 0.00062 -0.00022 -0.00086
Hg2 0.00085 0.00136 -0.00098
Hg3 -0.00075 0.00189 -0.00044
Hg4 0.00107 -0.00110 0.00006
Hg5 -0.00003 -0.00259 0.00041
Hg6 0.00136 -0.00044 0.00059
Hg7 0.00022 0.00019 0.00009
Hg8 0.05945 0.00056 -0.02111
Tl1 -0.00411 0.00031 0.00170
Tl2 0.00406 -0.00160 0.00112
Tl3 -0.00152 0.00135 0.00243
Tl4 0.00647 0.00874 0.01034
Tl5 -0.00017 0.00029 -0.00033
Tl6 -0.00113 -0.00012 -0.00009
Tl7 0.00041 -0.00315 -0.00202

Hg8 moved by 0.00190 0.01488 0.00001
O1 0.00054 -0.00071 -0.00004
O2 -0.01585 0.13571 0.05788
O3 0.00053 -0.00173 0.00004
O4 0.00198 0.00013 -0.00013
O5 0.00074 0.01030 -0.00129
O6 0.00149 -0.00084 0.00046
O7 0.01386 0.13254 0.07348
O8 -0.00003 -0.00255 -0.00142
O9 0.00037 -0.00107 -0.00169
O10 0.00012 0.00149 -0.00001
O11 0.00014 -0.00023 -0.00011
O12 -0.00073 -0.00353 0.00407
O13 -0.00050 0.00273 -0.00134
O14 -0.00133 0.00012 0.00278
O15 0.00050 0.00000 0.00114
O16 0.00059 -0.00094 -0.00125
O17 -0.00070 -0.00105 0.00071
O18 -0.00353 -0.00270 0.00028
Na1 0.00088 0.00000 -0.00105
Na2 0.00942 0.01237 -0.00186
Na3 0.00040 0.00096 0.00122
Na4 0.00026 0.00111 -0.00003
Na5 -0.00221 0.00347 -0.00210
Na6 0.00747 0.01577 -0.00452
Na7 -0.00189 -0.00421 0.00283
K1 0.00008 0.00003 0.00015
K2 0.00123 0.00103 0.00297
K3 -0.00177 0.00335 0.00215
K4 -0.00697 0.00505 -0.00557
K5 -0.00043 0.00180 0.00163
K6 0.00017 0.00063 0.00061
K7 0.00034 -0.00014 -0.00140
Ag1 -0.00010 -0.00002 -0.00028
Ag2 0.00021 0.00153 -0.00309
Ag3 0.00018 0.00020 0.00005
Ag4 0.00045 0.00060 0.00151
Ag5 -0.00019 -0.00187 -0.00078
Ag6 0.00555 -0.00197 0.00006
Ag7 0.00031 -0.00061 0.00304
Hg1 -0.00040 0.00072 -0.00134
Hg2 0.00133 0.00323 -0.00219
Hg3 -0.00596 0.00135 -0.00338
Hg4 0.00093 -0.00070 -0.00038
Hg5 0.00014 -0.00222 -0.00007
Hg6 -0.00026 0.00018 -0.00101
Hg7 0.00009 -0.00020 -0.00017
Hg8 -0.00734 -0.30356 -0.14697
Tl1 -0.00196 0.00005 0.00177
Tl2 0.01171 0.00704 0.01227
Tl3 -0.00132 0.00126 0.00356
Tl4 -0.00809 -0.01269 0.01197
Tl5 0.00010 0.00164 -0.00004
Tl6 -0.00095 0.00015 -0.00059
Tl7 0.00045 -0.00300 -0.00243

Hg8 moved by -0.00190 -0.01488 -0.00001
O1 -0.00027 0.00140 -0.00001
O2 0.01545 -0.14359 -0.06553
O3 -0.00191 0.00025 0.00094
O4 -0.00061 -0.00072 0.00245
O5 -0.00393 -0.01305 -0.00104
O6 -0.00009 0.00277 -0.00033
O7 -0.01446 -0.12832 -0.06772
O8 0.00158 0.00258 0.00017
O9 0.00011 -0.00093 -0.00021
O10 -0.00044 0.00195 0.00202
O11 0.00001 -0.00032 -0.00106
O12 -0.00176 0.00258 -0.00159
O13 0.00364 -0.00306 0.00074
O14 0.00233 0.00020 -0.00395
O15 0.00017 -0.00142 -0.00043
O16 -0.00068 -0.00125 0.00249
O17 -0.00030 0.00185 -0.00085
O18 0.00219 0.00113 0.00166
Na1 0.00000 -0.00001 0.00064
Na2 -0.00831 -0.01200 0.00313
Na3 0.00004 0.00066 -0.00103
Na4 -0.00015 -0.00062 0.00043
Na5 0.00014 -0.00355 -0.00389
Na6 -0.00882 -0.01525 0.00520
Na7 0.00294 0.00326 -0.00283
K1 -0.00012 -0.00039 0.00001
K2 -0.00166 -0.00217 -0.00233
K3 0.00087 -0.00087 -0.00020
K4 0.00731 -0.00570 0.00700
K5 -0.00068 0.00093 -0.00021
K6 0.00035 -0.00029 0.00071
K7 0.00009 0.00076 -0.00136
Ag1 -0.00028 -0.00142 -0.00060
Ag2 0.00103 0.00163 -0.00381
Ag3 0.00025 0.00240 -0.00016
Ag4 -0.00049 -0.00083 0.00291
Ag5 -0.00182 0.00171 0.00017
Ag6 -0.00103 0.00309 -0.00204
Ag7 0.00235 0.00087 0.00186
Hg1 0.00077 -0.00060 -0.00056
Hg2 0.00036 -0.00172 0.00116
Hg3 0.00834 -0.00613 0.00147
Hg4 0.00133 -0.00095 0.00039
Hg5 0.00012 -0.00205 0.00033
Hg6 0.00047 -0.00082 0.00210
Hg7 0.00020 0.00021 0.00003
Hg8 0.00525 0.30799 0.14618
Tl1 -0.00411 0.00142 0.00098
Tl2 -0.01172 -0.00522 -0.01280
Tl3 -0.00118 0.00144 0.00043
Tl4 0.00815 0.01550 -0.01029
Tl5 0.00035 -0.00145 -0.00011
Tl6 -0.00106 -0.00012 -0.00042
Tl7 -0.00026 -0.00180 -0.00018

Hg8 moved by 0.00201 0.00466 0.01412
O1 -0.00013 -0.00007 0.00030
O2 -0.01451 0.10578 0.07119
O3 0.00024 -0.00053 0.00180
O4 0.00218 -0.00014 -0.00037
O5 -0.00616 -0.00432 0.00691
O6 0.00132 -0.00057 0.00095
O7 0.00977 0.11787 0.09095
O8 0.00033 -0.00209 -0.00158
O9 0.00000 -0.00085 -0.00254
O10 0.00010 0.00073 -0.00087
O11 0.00065 0.00028 -0.00117
O12 -0.00115 -0.00304 0.00465
O13 -0.00239 0.00180 -0.00451
O14 0.00232 0.00309 -0.00096
O15 0.00040 0.00047 -0.00009
O16 0.00098 -0.00152 -0.00183
O17 -0.00053 0.00042 0.00062
O18 -0.00341 -0.00269 0.00074
Na1 -0.00028 -0.00099 -0.00012
Na2 0.00479 0.00333 -0.00461
Na3 0.00048 0.00113 0.00174
Na4 0.00005 0.00087 -0.00024
Na5 -0.00240 0.00268 -0.00241
Na6 0.00189 0.00288 -0.00495
Na7 -0.00674 -0.00060 0.01085
K1 0.00015 -0.00005 0.00060
K2 0.00149 0.00152 0.00301
K3 -0.00190 0.00325 0.00267
K4 0.00106 -0.00370 -0.00234
K5 -0.00046 0.00177 0.00184
K6 0.00009 0.00028 0.00061
K7 0.00042 -0.00051 -0.00022
Ag1 -0.00055 0.00044 0.00042
Ag2 0.00032 0.00229 -0.00303
Ag3 -0.00070 0.00107 -0.00049
Ag4 -0.00008 -0.00057 0.00248
Ag5 0.00380 -0.00228 0.00308
Ag6 -0.00154 0.00137 -0.00345
Ag7 0.00045 -0.00032 0.00375
Hg1 0.00036 0.00032 -0.00112
Hg2 0.00152 0.00280 -0.00179
Hg3 -0.00377 -0.00150 -0.00429
Hg4 0.00089 -0.00083 -0.00014
Hg5 -0.00006 -0.00240 0.00047
Hg6 0.00032 -0.00116 0.00074
Hg7 0.00019 0.00034 -0.00004
Hg8 0.01163 -0.23613 -0.22130
Tl1 -0.00009 -0.00052 0.00189
Tl2 0.01043 0.00875 0.01264
Tl3 -0.00157 0.00136 0.00340
Tl4 -0.00927 0.00271 0.03842
Tl5 0.00019 0.00124 -0.00042
Tl6 -0.00127 -0.00049 0.00046
Tl7 0.00019 -0.00302 -0.00218

Hg8 moved by -0.00201 -0.00466 -0.01412
O1 0.00041 0.00075 -0.00034
O2 0.01383 -0.11229 -0.07536
O3 -0.00161 -0.00097 -0.00082
O4 -0.00083 -0.00044 0.00268
O5 0.00281 0.00130 -0.00940
O6 0.00010 0.00251 -0.00083
O7 -0.01033 -0.11213 -0.08707
O8 0.00123 0.00214 0.00031
O9 0.00048 -0.00114 0.00064
O10 -0.00043 0.00268 0.00289
O11 -0.00050 -0.00082 0.00001
O12 -0.00136 0.00212 -0.00220
O13 0.00550 -0.00210 0.00389
O14 -0.00133 -0.00278 -0.00024
O15 0.00028 -0.00187 0.00081
O16 -0.00106 -0.00068 0.00308
O17 -0.00048 0.00036 -0.00074
O18 0.00205 0.00112 0.00118
Na1 0.00117 0.00097 -0.00030
Na2 -0.00342 -0.00263 0.00585
Na3 -0.00004 0.00049 -0.00154
Na4 0.00007 -0.00037 0.00064
Na5 0.00033 -0.00276 -0.00360
Na6 -0.00353 -0.00292 0.00572
Na7 0.00800 -0.00039 -0.01111
K1 -0.00019 -0.00030 -0.00044
K2 -0.00191 -0.00263 -0.00237
K3 0.00100 -0.00077 -0.00070
K4 -0.00089 0.00314 0.00361
K5 -0.00065 0.00096 -0.00042
K6 0.00043 0.00005 0.00071
K7 0.00001 0.00112 -0.00253
Ag1 0.00017 -0.00185 -0.00128
Ag2 0.00092 0.00088 -0.00388
Ag3 0.00111 0.00153 0.00038
Ag4 0.00003 0.00033 0.00196
Ag5 -0.00609 0.00220 -0.00390
Ag6 0.00609 -0.00029 0.00145
Ag7 0.00220 0.00057 0.00114
Hg1 0.00000 -0.00019 -0.00079
Hg2 0.00016 -0.00130 0.00077
Hg3 0.00630 -0.00332 0.00241
Hg4 0.00137 -0.00082 0.00014
Hg5 0.00032 -0.00188 -0.00022
Hg6 -0.00010 0.00054 0.00037
Hg7 0.00010 -0.00032 -0.00010
Hg8 -0.01286 0.23808 0.21893
Tl1 -0.00595 0.00198 0.00087
Tl2 -0.01052 -0.00705 -0.01321
Tl3 -0.00092 0.00134 0.00060
Tl4 0.00907 0.00020 -0.03592
Tl5 0.00025 -0.00105 0.00028
Tl6 -0.00074 0.00051 -0.00147
Tl7 0.00001 -0.00180 -0.00042

Tl1 moved by 0.01500 0.00000 0.00001
O1 0.00091 0.00021 -0.00020
O2 -0.00130 -0.00014 -0.00177
O3 -0.00247 -0.00229 0.00302
O4 0.00081 -0.00094 0.00157
O5 -0.00599 -0.00356 -0.00377
O6 0.00160 0.00071 -0.00048
O7 -0.00232 -0.00009 -0.00425
O8 0.00062 -0.00003 0.00163
O9 0.01034 -0.00291 -0.00315
O10 -0.00080 0.00309 0.00191
O11 -0.00218 0.00169 -0.00103
O12 -0.00175 -0.00049 0.00101
O13 0.05025 0.01305 -0.01470
O14 0.00124 0.00065 -0.00093
O15 0.01114 0.00472 -0.00161
O16 0.00085 0.00039 0.00241
O17 -0.00147 0.00068 0.00008
O18 -0.00175 -0.00056 0.00130
Na1 0.00879 -0.00782 -0.00157
Na2 0.00135 0.00042 0.00074
Na3 0.00255 -0.00253 -0.01243
Na4 0.00028 0.00030 0.00013
Na5 -0.00041 -0.00077 -0.00273
Na6 -0.00129 -0.00027 0.00084
Na7 0.00017 -0.00047 0.00003
K1 -0.00059 -0.00049 0.00010
K2 0.00258 -0.01145 0.00064
K3 -0.00090 0.00150 0.00158
K4 0.00150 0.00945 0.00780
K5 0.00110 0.00142 0.00152
K6 0.00005 -0.00031 0.00025
K7 0.00287 0.00324 -0.00427
Ag1 0.00092 -0.00210 -0.00155
Ag2 0.01913 0.02828 -0.01162
Ag3 -0.00008 0.00155 -0.00109
Ag4 -0.00012 -0.00044 0.00244
Ag5 -0.00077 -0.00020 -0.00043
Ag6 0.00841 -0.00046 -0.00716
Ag7 0.00181 -0.00022 0.00225
Hg1 0.00062 0.00003 -0.00087
Hg2 0.00106 0.00132 -0.00087
Hg3 0.00244 -0.00263 -0.00139
Hg4 0.00124 -0.00088 0.00021
Hg5 0.00069 -0.00315 -0.00037
Hg6 0.00000 -0.00037 0.00067
Hg7 0.00014 -0.00014 -0.00052
Hg8 0.00055 0.00244 0.00257
Tl1 -0.12554 -0.03068 0.02715
Tl2 0.00097 0.00092 -0.00028
Tl3 -0.00253 0.00951 0.00756
Tl4 0.02018 -0.00203 0.00638
Tl5 -0.00011 0.00053 0.00005
Tl6 -0.00461 -0.00448 0.00465
Tl7 -0.00009 -0.00319 -0.00134

Tl1 moved by -0.01500 0.00000 -0.00001
O1 -0.00064 0.00047 0.00016
O2 -0.00035 0.00099 0.00052
O3 0.00108 0.00078 -0.00202
O4 0.00056 0.00036 0.00075
O5 0.00309 0.00086 0.00110
O6 -0.00020 0.00124 0.00060
O7 0.00175 -0.00310 0.00342
O8 0.00095 0.00010 -0.00290
O9 -0.00990 0.00096 0.00118
O10 0.00048 0.00032 0.00009
O11 0.00237 -0.00222 -0.00014
O12 -0.00075 -0.00042 0.00144
O13 -0.05362 -0.01395 0.01541
O14 -0.00023 -0.00033 -0.00025
O15 -0.01052 -0.00560 0.00237
O16 -0.00097 -0.00260 -0.00121
O17 0.00047 0.00011 -0.00021
O18 0.00042 -0.00102 0.00062
Na1 -0.00782 0.00762 0.00115
Na2 -0.00001 0.00025 0.00046
Na3 -0.00211 0.00420 0.01283
Na4 -0.00017 0.00019 0.00027
Na5 -0.00167 0.00068 -0.00329
Na6 -0.00031 0.00030 -0.00007
Na7 0.00090 -0.00049 -0.00005
K1 0.00055 0.00014 0.00006
K2 -0.00306 0.01054 -0.00001
K3 0.00001 0.00099 0.00039
K4 -0.00129 -0.01018 -0.00661
K5 -0.00222 0.00131 -0.00008
K6 0.00047 0.00066 0.00108
K7 -0.00248 -0.00267 0.00155
Ag1 -0.00130 0.00068 0.00068
Ag2 -0.01756 -0.02428 0.00446
Ag3 0.00049 0.00105 0.00098
Ag4 0.00007 0.00022 0.00200
Ag5 -0.00127 0.00007 -0.00019
Ag6 -0.00379 0.00157 0.00493
Ag7 0.00085 0.00048 0.00266
Hg1 -0.00026 0.00010 -0.00103
Hg2 0.00062 0.00017 -0.00013
Hg3 0.00005 -0.00218 -0.00051
Hg4 0.00102 -0.00077 -0.00021
Hg5 -0.00042 -0.00111 0.00062
Hg6 0.00021 -0.00026 0.00044
Hg7 0.00015 0.00015 0.00039
Hg8 -0.00160 0.00055 -0.00273
Tl1 0.12586 0.03136 -0.02520
Tl2 -0.00098 0.00097 -0.00013
Tl3 -0.00003 -0.00687 -0.00356
Tl4 -0.02028 0.00493 -0.00465
Tl5 0.00055 -0.00034 -0.00020
Tl6 0.00257 0.00461 -0.00584
Tl7 0.00029 -0.00161 -0.00127

Tl1 moved by 0.00190 0.01488 0.00001
O1 -0.00060 -0.00197 -0.00059
O2 -0.00137 0.00097 -0.00110
O3 0.00011 -0.00512 0.00301
O4 0.00127 0.00040 0.00219
O5 -0.00444 0.00122 -0.00136
O6 0.00138 0.00096 -0.00235
O7 0.00063 -0.00113 0.00055
O8 0.00032 0.00112 -0.00017
O9 0.00139 0.01410 -0.00471
O10 -0.00015 -0.00047 0.00098
O11 0.00466 -0.00244 0.00180
O12 -0.00099 -0.00072 0.00151
O13 0.02007 0.01516 -0.00623
O14 0.00135 -0.00139 0.00064
O15 -0.00030 0.09194 0.00052
O16 -0.00005 -0.00248 -0.00129
O17 0.00102 -0.00040 -0.00081
O18 -0.00179 0.00085 0.00145
Na1 -0.00719 0.00086 0.00165
Na2 0.00084 -0.00030 0.00112
Na3 -0.00161 -0.00238 0.00324
Na4 -0.00002 0.00040 0.00060
Na5 -0.00065 0.00090 -0.00316
Na6 -0.00099 0.00036 -0.00016
Na7 0.00037 -0.00025 0.00020
K1 0.00042 0.00165 -0.00032
K2 -0.00955 0.01171 0.00037
K3 -0.00056 0.00069 0.00080
K4 0.00928 0.00674 0.01102
K5 -0.00085 0.00035 0.00054
K6 -0.00037 0.00463 0.00200
K7 0.00282 0.00035 -0.00277
Ag1 0.00098 0.00008 -0.00017
Ag2 0.02710 0.04498 -0.01665
Ag3 -0.00061 0.00141 -0.00081
Ag4 0.00030 0.00211 0.00213
Ag5 -0.00061 0.00055 -0.00085
Ag6 0.00781 -0.00205 -0.00598
Ag7 0.00089 0.00071 0.00250
Hg1 0.00021 0.00006 -0.00122
Hg2 0.00088 0.00029 -0.00061
Hg3 0.00188 -0.00193 -0.00282
Hg4 0.00121 -0.00047 -0.00077
Hg5 -0.00054 0.00105 0.00034
Hg6 0.00005 -0.00048 0.00053
Hg7 0.00005 0.00043 -0.00005
Hg8 0.00004 0.00089 -0.00085
Tl1 -0.05086 -0.19683 0.03742
Tl2 0.00040 0.00039 -0.00028
Tl3 0.00161 0.00475 0.01219
Tl4 0.00206 0.00181 0.00056
Tl5 -0.00025 0.00122 0.00022
Tl6 -0.00585 0.00878 -0.03436
Tl7 -0.00115 -0.00408 0.00044

Tl1 moved by -0.00190 -0.01488 -0.00001
O1 0.00089 0.00267 0.00055
O2 -0.00029 -0.00013 -0.00016
O3 -0.00145 0.00367 -0.00204
O4 0.00010 -0.00097 0.00011
O5 0.00150 -0.00393 -0.00135
O6 0.00002 0.00099 0.00251
O7 -0.00124 -0.00202 -0.00143
O8 0.00124 -0.00106 -0.00106
O9 -0.00086 -0.01613 0.00267
O10 -0.00016 0.00390 0.00103
O11 -0.00455 0.00192 -0.00300
O12 -0.00151 -0.00019 0.00093
O13 -0.01698 -0.01525 0.00558
O14 -0.00035 0.00171 -0.00183
O15 0.00180 -0.10173 0.00112
O16 -0.00006 0.00030 0.00250
O17 -0.00204 0.00119 0.00069
O18 0.00045 -0.00243 0.00048
Na1 0.00818 -0.00089 -0.00207
Na2 0.00051 0.00098 0.00008
Na3 0.00210 0.00395 -0.00313
Na4 0.00013 0.00009 -0.00020
Na5 -0.00143 -0.00101 -0.00286
Na6 -0.00062 -0.00034 0.00094
Na7 0.00070 -0.00071 -0.00022
K1 -0.00046 -0.00201 0.00049
K2 0.00886 -0.01263 0.00024
K3 -0.00034 0.00181 0.00116
K4 -0.00929 -0.00743 -0.00992
K5 -0.00026 0.00239 0.00088
K6 0.00090 -0.00437 -0.00070
K7 -0.00242 0.00028 0.00003
Ag1 -0.00135 -0.00152 -0.00071
Ag2 -0.02419 -0.03968 0.00900
Ag3 0.00103 0.00119 0.00071
Ag4 -0.00034 -0.00237 0.00232
Ag5 -0.00143 -0.00068 0.00022
Ag6 -0.00331 0.00312 0.00402
Ag7 0.00177 -0.00046 0.00241
Hg1 0.00015 0.00007 -0.00068
Hg2 0.00080 0.00121 -0.00040
Hg3 0.00062 -0.00289 0.00092
Hg4 0.00104 -0.00119 0.00078
Hg5 0.00081 -0.00534 -0.00009
Hg6 0.00016 -0.00015 0.00058
Hg7 0.00024 -0.00042 -0.00009
Hg8 -0.00108 0.00213 0.00074
Tl1 0.04243 0.20455 -0.03509
Tl2 -0.00040 0.00150 -0.00013
Tl3 -0.00408 -0.00206 -0.00800
Tl4 -0.00191 0.00104 0.00116
Tl5 0.00069 -0.00104 -0.00037
Tl6 0.00394 -0.00891 0.03389
Tl7 0.00135 -0.00072 -0.00308

Tl1 moved by 0.00201 0.00466 0.01412
O1 0.00010 -0.00024 0.00021
O2 -0.00128 -0.00001 -0.00184
O3 -0.00099 -0.00308 0.00260
O4 -0.00070 -0.00291 0.00019
O5 -0.00151 -0.00084 -0.00033
O6 0.00105 0.00022 -0.00115
O7 -0.00084 -0.00150 -0.00012
O8 0.00202 0.00053 -0.00190
O9 -0.00019 -0.00245 0.02768
O10 -0.00017 0.00208 0.00143
O11 -0.00092 0.00205 0.00021
O12 -0.00080 0.00022 0.00079
O13 -0.00057 0.00230 0.01172
O14 0.00062 0.00030 -0.00152
O15 0.00274 0.01963 0.01359
O16 0.00101 -0.00458 -0.00034
O17 -0.00037 0.00018 0.00000
O18 -0.00045 -0.00078 0.00009
Na1 -0.00116 0.00004 -0.00215
Na2 0.00072 0.00050 0.00089
Na3 -0.01167 0.00428 0.00960
Na4 0.00003 0.00027 0.00034
Na5 -0.00092 -0.00014 -0.00311
Na6 -0.00080 -0.00019 0.00063
Na7 0.00051 -0.00013 0.00069
K1 -0.00008 0.00020 -0.00019
K2 -0.00229 0.00134 -0.00233
K3 -0.00080 0.00126 0.00351
K4 0.00823 0.01053 0.00689
K5 0.00175 0.00139 0.00232
K6 0.00002 0.00132 0.00037
K7 -0.00038 -0.00033 -0.00203
Ag1 0.00115 -0.00100 0.00082
Ag2 0.00073 0.00448 -0.00739
Ag3 0.00055 0.00084 0.00055
Ag4 -0.00012 0.00078 0.00355
Ag5 -0.00074 0.00037 -0.00002
Ag6 0.00102 0.00026 0.00161
Ag7 0.00043 0.00042 0.00238
Hg1 0.00041 0.00007 -0.00105
Hg2 0.00078 -0.00007 0.00040
Hg3 0.00138 -0.00303 -0.00155
Hg4 0.00140 -0.00079 0.00034
Hg5 0.00005 -0.00278 -0.00020
Hg6 -0.00010 -0.00019 0.00039
Hg7 0.00022 0.00044 -0.00001
Hg8 -0.00055 0.00182 0.00037
Tl1 -0.00518 -0.03354 -0.08333
Tl2 -0.00013 0.00143 0.00063
Tl3 0.00830 0.02438 0.01358
Tl4 0.00012 0.00195 0.00116
Tl5 0.00009 0.00028 0.00008
Tl6 -0.00119 -0.02636 -0.00017
Tl7 -0.00050 -0.00124 0.00120

Tl1 moved by -0.00201 -0.00466 -0.01412
O1 0.00017 0.00092 -0.00026
O2 -0.00038 0.00085 0.00056
O3 -0.00039 0.00161 -0.00168
O4 0.00205 0.00231 0.00211
O5 -0.00144 -0.00185 -0.00240
O6 0.00035 0.00173 0.00126
O7 0.00022 -0.00166 -0.00079
O8 -0.00044 -0.00045 0.00065
O9 0.00112 0.00007 -0.02638
O10 -0.00015 0.00135 0.00060
O11 0.00108 -0.00257 -0.00135
O12 -0.00171 -0.00114 0.00165
O13 0.00389 -0.00254 -0.01240
O14 0.00039 0.00001 0.00033
O15 -0.00195 -0.02095 -0.01255
O16 -0.00109 0.00234 0.00157
O17 -0.00063 0.00060 -0.00013
O18 -0.00089 -0.00081 0.00182
Na1 0.00201 -0.00004 0.00175
Na2 0.00063 0.00018 0.00032
Na3 0.01184 -0.00261 -0.00925
Na4 0.00008 0.00022 0.00006
Na5 -0.00116 0.00003 -0.00291
Na6 -0.00081 0.00021 0.00016
Na7 0.00056 -0.00083 -0.00070
K1 0.00005 -0.00054 0.00034
K2 0.00188 -0.00256 0.00291
K3 -0.00010 0.00123 -0.00151
K4 -0.00824 -0.01133 -0.00563
K5 -0.00282 0.00134 -0.00088
K6 0.00051 -0.00099 0.00095
K7 0.00082 0.00096 -0.00076
Ag1 -0.00151 -0.00045 -0.00171
Ag2 0.00051 -0.00142 0.00053
Ag3 -0.00013 0.00177 -0.00067
Ag4 0.00008 -0.00101 0.00091
Ag5 -0.00131 -0.00051 -0.00061
Ag6 0.00366 0.00086 -0.00375
Ag7 0.00221 -0.00016 0.00252
Hg1 -0.00004 0.00006 -0.00086
Hg2 0.00090 0.00156 -0.00140
Hg3 0.00110 -0.00177 -0.00032
Hg4 0.00086 -0.00086 -0.00034
Hg5 0.00021 -0.00149 0.00044
Hg6 0.00031 -0.00045 0.00072
Hg7 0.00007 -0.00043 -0.00013
Hg8 -0.00049 0.00120 -0.00047
Tl1 -0.00161 0.03540 0.08250
Tl2 0.00012 0.00047 -0.00104
Tl3 -0.01060 -0.02118 -0.00926
Tl4 0.00007 0.00090 0.00059
Tl5 0.00035 -0.00009 -0.00022
Tl6 -0.00085 0.02608 -0.00098
Tl7 0.00070 -0.00361 -0.00384

Tl2 moved by 0.01500 0.00000 0.00001
O1 0.00018 0.00039 0.00031
O2 0.02568 -0.01009 0.01379
O3 -0.00086 -0.00099 0.00061
O4 -0.00636 0.00110 -0.00094
O5 0.00179 -0.00108 -0.00332
O6 -0.00357 -0.00048 0.00116
O7 0.00133 -0.00506 -0.00262
O8 0.01795 -0.00951 -0.00771
O9 -0.00138 -0.00117 -0.00053
O10 0.00040 0.00085 0.00215
O11 0.00009 -0.00074 -0.00103
O12 -0.00043 -0.00148 0.00087
O13 0.00055 -0.00021 -0.00023
O14 -0.00071 -0.00098 -0.00011
O15 -0.00003 -0.00064 0.00032
O16 0.00135 -0.00340 0.00118
O17 0.00062 -0.00001 0.00179
O18 0.03664 0.03877 -0.03121
Na1 0.00020 -0.00026 -0.00045
Na2 -0.00565 -0.00165 -0.00059
Na3 0.00283 -0.00095 -0.00687
Na4 0.00073 0.00264 -0.00142
Na5 -0.00149 0.00062 -0.00314
Na6 -0.00036 0.00091 -0.00018
Na7 0.00811 0.00479 -0.00168
K1 0.00005 0.00011 -0.00009
K2 0.00017 -0.00030 0.00031
K3 0.00853 -0.00363 0.00166
K4 0.00148 -0.00093 0.00159
K5 0.00827 0.01037 0.00863
K6 0.00044 0.00014 0.00027
K7 -0.00020 -0.00008 -0.00130
Ag1 -0.00076 -0.00023 -0.00048
Ag2 0.00053 0.00190 -0.00328
Ag3 0.00067 -0.00030 0.00035
Ag4 0.00007 -0.00011 0.00212
Ag5 -0.00046 -0.01181 -0.00409
Ag6 0.00117 0.00088 -0.00207
Ag7 -0.00091 0.00941 -0.00505
Hg1 -0.00056 0.00023 -0.00097
Hg2 -0.00619 0.00255 0.00644
Hg3 0.00109 -0.00253 -0.00114
Hg4 0.00123 -0.00070 0.00026
Hg5 0.00009 -0.00157 0.00007
Hg6 -0.00005 0.00126 -0.00026
Hg7 0.00176 -0.00203 0.00126
Hg8 -0.00452 0.01387 0.00762
Tl1 -0.00206 0.00100 0.00101
Tl2 -0.10907 -0.02403 0.03352
Tl3 0.00105 0.00097 0.00312
Tl4 -0.00047 0.00145 0.00238
Tl5 0.00074 0.00062 -0.00032
Tl6 -0.00049 -0.00018 -0.00058
Tl7 0.02085 -0.00774 -0.01101

Tl2 moved by -0.01500 0.00000 -0.00001
O1 0.00010 0.00029 -0.00035
O2 -0.02610 0.01115 -0.01357
O3 -0.00051 -0.00050 0.00036
O4 0.00775 -0.00172 0.00326
O5 -0.00470 -0.00161 0.00059
O6 0.00495 0.00243 -0.00104
O7 -0.00194 0.00190 0.00174
O8 -0.01646 0.00917 0.00641
O9 0.00187 -0.00081 -0.00135
O10 -0.00073 0.00258 -0.00017
O11 0.00005 0.00020 -0.00014
O12 -0.00211 0.00052 0.00163
O13 0.00259 -0.00011 -0.00039
O14 0.00172 0.00127 -0.00107
O15 0.00071 -0.00076 0.00040
O16 -0.00142 0.00118 0.00009
O17 -0.00163 0.00080 -0.00191
O18 -0.03936 -0.04244 0.03513
Na1 0.00069 0.00024 0.00004
Na2 0.00700 0.00233 0.00169
Na3 -0.00243 0.00252 0.00698
Na4 -0.00062 -0.00215 0.00182
Na5 -0.00058 -0.00071 -0.00288
Na6 -0.00126 -0.00087 0.00095
Na7 -0.00687 -0.00560 0.00166
K1 -0.00009 -0.00046 0.00026
K2 -0.00060 -0.00084 0.00031
K3 -0.00928 0.00599 0.00033
K4 -0.00129 0.00035 -0.00027
K5 -0.00950 -0.00785 -0.00736
K6 0.00008 0.00019 0.00105
K7 0.00063 0.00071 -0.00145
Ag1 0.00039 -0.00120 -0.00040
Ag2 0.00071 0.00127 -0.00363
Ag3 -0.00027 0.00291 -0.00045
Ag4 -0.00012 -0.00012 0.00232
Ag5 -0.00141 0.01176 0.00344
Ag6 0.00336 0.00023 0.00008
Ag7 0.00333 -0.00936 0.01019
Hg1 0.00092 -0.00010 -0.00094
Hg2 0.00793 -0.00090 -0.00757
Hg3 0.00141 -0.00228 -0.00073
Hg4 0.00103 -0.00095 -0.00025
Hg5 0.00018 -0.00271 0.00018
Hg6 0.00025 -0.00189 0.00137
Hg7 -0.00147 0.00206 -0.00141
Hg8 0.00348 -0.01079 -0.00766
Tl1 -0.00401 0.00046 0.00174
Tl2 0.10937 0.02840 -0.03746
Tl3 -0.00355 0.00173 0.00083
Tl4 0.00055 0.00143 -0.00067
Tl5 -0.00030 -0.00043 0.00017
Tl6 -0.00152 0.00018 -0.00043
Tl7 -0.02090 0.00290 0.00866

Tl2 moved by 0.00190 0.01488 0.00001
O1 0.00017 0.00016 0.00066
O2 -0.00049 0.00601 -0.00377
O3 -0.00025 -0.00253 0.00101
O4 -0.00160 0.00319 -0.00191
O5 -0.00010 -0.00035 -0.00183
O6 -0.00182 0.00083 0.00189
O7 -0.00008 -0.00373 -0.00101
O8 -0.00937 0.04061 0.01391
O9 0.00037 0.00012 -0.00258
O10 0.00119 -0.00093 0.00466
O11 -0.00012 -0.00217 -0.00130
O12 -0.00348 -0.00582 0.00470
O13 0.00112 0.00088 -0.00198
O14 0.00003 -0.00066 -0.00086
O15 0.00012 -0.00003 -0.00025
O16 -0.00556 -0.00032 0.00298
O17 0.00019 -0.00003 0.00219
O18 0.03988 0.06015 -0.04210
Na1 0.00041 -0.00026 -0.00026
Na2 -0.00115 -0.00411 -0.00519
Na3 -0.00224 -0.00391 0.00339
Na4 0.00157 0.00204 -0.00170
Na5 -0.00097 0.00054 -0.00428
Na6 -0.00113 0.00143 -0.00002
Na7 0.00726 0.00183 -0.00004
K1 0.00044 0.00076 -0.00056
K2 0.00006 -0.00068 -0.00050
K3 -0.00455 -0.00048 -0.00034
K4 0.00069 -0.00078 0.00117
K5 0.01043 0.00535 0.00777
K6 0.00032 0.00042 0.00019
K7 0.00052 0.00199 0.00171
Ag1 -0.00112 -0.00071 -0.00222
Ag2 0.00032 0.00196 -0.00405
Ag3 -0.00036 -0.00001 0.00046
Ag4 -0.00011 0.00043 0.00215
Ag5 -0.01666 0.04708 0.01239
Ag6 0.00152 0.00074 -0.00132
Ag7 0.01069 0.03637 -0.03787
Hg1 -0.00047 0.00039 -0.00148
Hg2 0.00077 0.03553 -0.01471
Hg3 0.00248 0.00030 -0.00031
Hg4 0.00112 -0.00036 0.00020
Hg5 -0.00060 0.00096 0.00020
Hg6 0.00139 0.00280 0.00115
Hg7 -0.00250 0.00081 -0.00045
Hg8 0.00153 0.00885 0.00699
Tl1 -0.00294 0.00021 0.00202
Tl2 -0.03867 -0.22417 0.06093
Tl3 0.00088 -0.00183 0.00365
Tl4 0.00071 0.00112 0.00159
Tl5 0.00016 0.00069 -0.00059
Tl6 -0.00095 0.00012 0.00007
Tl7 0.01102 -0.01084 -0.00445

Tl2 moved by -0.00190 -0.01488 -0.00001
O1 0.00011 0.00052 -0.00070
O2 -0.00116 -0.00508 0.00244
O3 -0.00112 0.00103 -0.00004
O4 0.00295 -0.00378 0.00420
O5 -0.00283 -0.00233 -0.00086
O6 0.00320 0.00109 -0.00175
O7 -0.00053 0.00061 0.00015
O8 0.01222 -0.04413 -0.01690
O9 0.00012 -0.00210 0.00068
O10 -0.00150 0.00436 -0.00265
O11 0.00027 0.00163 0.00013
O12 0.00097 0.00491 -0.00221
O13 0.00201 -0.00120 0.00138
O14 0.00098 0.00097 -0.00032
O15 0.00056 -0.00138 0.00097
O16 0.00536 -0.00184 -0.00171
O17 -0.00120 0.00082 -0.00231
O18 -0.04417 -0.06352 0.04676
Na1 0.00049 0.00024 -0.00015
Na2 0.00250 0.00486 0.00629
Na3 0.00264 0.00556 -0.00314
Na4 -0.00147 -0.00154 0.00211
Na5 -0.00111 -0.00064 -0.00173
Na6 -0.00048 -0.00142 0.00080
Na7 -0.00610 -0.00280 0.00004
K1 -0.00047 -0.00110 0.00072
K2 -0.00050 -0.00046 0.00111
K3 0.00365 0.00302 0.00231
K4 -0.00051 0.00020 0.00013
K5 -0.01174 -0.00268 -0.00646
K6 0.00021 -0.00009 0.00113
K7 -0.00009 -0.00139 -0.00450
Ag1 0.00074 -0.00073 0.00135
Ag2 0.00092 0.00121 -0.00285
Ag3 0.00076 0.00261 -0.00057
Ag4 0.00007 -0.00066 0.00228
Ag5 0.01371 -0.04487 -0.01228
Ag6 0.00301 0.00036 -0.00067
Ag7 -0.00766 -0.03481 0.04090
Hg1 0.00084 -0.00026 -0.00042
Hg2 0.00101 -0.03486 0.01385
Hg3 0.00001 -0.00507 -0.00155
Hg4 0.00114 -0.00128 -0.00019
Hg5 0.00086 -0.00523 0.00005
Hg6 -0.00115 -0.00337 -0.00006
Hg7 0.00276 -0.00079 0.00029
Hg8 -0.00252 -0.00588 -0.00704
Tl1 -0.00314 0.00125 0.00073
Tl2 0.04094 0.22837 -0.06126
Tl3 -0.00335 0.00451 0.00037
Tl4 -0.00064 0.00175 0.00010
Tl5 0.00028 -0.00048 0.00044
Tl6 -0.00106 -0.00011 -0.00108
Tl7 -0.01073 0.00600 0.00180

Tl2 moved by 0.00201 0.00466 0.01412
O1 -0.00024 0.00076 -0.00028
O2 0.02207 -0.00923 0.02483
O3 -0.00088 -0.00069 0.00050
O4 -0.00065 0.00015 0.00401
O5 0.00049 -0.00308 -0.00528
O6 0.00121 0.00269 -0.00030
O7 0.00125 -0.00556 -0.00353
O8 -0.00676 0.02046 0.02027
O9 0.00078 -0.00075 -0.00236
O10 -0.00070 0.00101 0.00041
O11 0.00004 -0.00128 -0.00116
O12 -0.00362 -0.00222 0.00563
O13 0.00099 0.00001 -0.00277
O14 0.00046 -0.00222 0.00135
O15 0.00004 -0.00060 -0.00093
O16 -0.00093 -0.00049 0.00095
O17 -0.00041 0.00163 -0.00108
O18 -0.01727 -0.01800 0.03065
Na1 0.00013 -0.00013 0.00059
Na2 -0.00151 -0.00609 0.01963
Na3 -0.00618 0.00139 0.00800
Na4 0.00033 -0.00126 0.00046
Na5 -0.00126 0.00038 -0.00354
Na6 -0.00097 0.00139 -0.00047
Na7 0.00265 0.00127 -0.00363
K1 -0.00043 -0.00021 0.00046
K2 0.00006 -0.00046 0.00113
K3 -0.00070 -0.00145 -0.00240
K4 0.00132 -0.00077 0.00261
K5 0.00992 0.00738 0.00376
K6 0.00031 0.00004 0.00102
K7 0.00051 0.00173 0.00142
Ag1 -0.00057 0.00023 -0.00067
Ag2 0.00058 0.00173 -0.00326
Ag3 -0.00032 0.00220 0.00008
Ag4 0.00046 0.00030 0.00153
Ag5 -0.00737 0.02073 -0.00040
Ag6 0.00129 0.00145 -0.00093
Ag7 -0.00130 -0.01693 0.01936
Hg1 0.00059 -0.00037 -0.00065
Hg2 0.00680 0.00725 -0.01405
Hg3 0.00131 -0.00132 -0.00104
Hg4 0.00077 -0.00021 0.00001
Hg5 0.00009 -0.00181 0.00046
Hg6 0.00027 0.00181 0.00013
Hg7 0.00079 -0.00098 -0.00017
Hg8 -0.00144 0.01713 0.01210
Tl1 -0.00298 0.00054 0.00241
Tl2 0.00962 -0.01824 -0.12019
Tl3 -0.00203 0.00065 0.00147
Tl4 0.00081 0.00199 0.00368
Tl5 0.00026 -0.00103 -0.00011
Tl6 -0.00078 0.00002 0.00058
Tl7 -0.00683 -0.00096 -0.00018

Tl2 moved by -0.00201 -0.00466 -0.01412
O1 0.00052 -0.00008 0.00024
O2 -0.02176 0.01026 -0.02443
O3 -0.00049 -0.00080 0.00049
O4 0.00197 -0.00073 -0.00172
O5 -0.00338 0.00037 0.00254
O6 0.00016 -0.00076 0.00044
O7 -0.00186 0.00239 0.00265
O8 0.00892 -0.02202 -0.02200
O9 -0.00031 -0.00124 0.00047
O10 0.00035 0.00244 0.00154
O11 0.00012 0.00074 -0.00001
O12 0.00111 0.00126 -0.00316
O13 0.00212 -0.00032 0.00217
O14 0.00053 0.00253 -0.00254
O15 0.00064 -0.00081 0.00165
O16 0.00078 -0.00172 0.00034
O17 -0.00059 -0.00083 0.00096
O18 0.01564 0.01608 -0.02895
Na1 0.00076 0.00011 -0.00100
Na2 0.00281 0.00656 -0.01799
Na3 0.00678 0.00016 -0.00795
Na4 -0.00021 0.00177 -0.00008
Na5 -0.00082 -0.00047 -0.00248
Na6 -0.00065 -0.00136 0.00124
Na7 -0.00157 -0.00222 0.00359
K1 0.00039 -0.00015 -0.00030
K2 -0.00050 -0.00068 -0.00051
K3 -0.00021 0.00393 0.00436
K4 -0.00112 0.00019 -0.00129
K5 -0.01121 -0.00476 -0.00232
K6 0.00021 0.00030 0.00030
K7 -0.00007 -0.00113 -0.00419
Ag1 0.00019 -0.00166 -0.00020
Ag2 0.00065 0.00144 -0.00364
Ag3 0.00073 0.00039 -0.00018
Ag4 -0.00051 -0.00053 0.00291
Ag5 0.00515 -0.02033 -0.00032
Ag6 0.00321 -0.00034 -0.00107
Ag7 0.00407 0.01775 -0.01458
Hg1 -0.00022 0.00050 -0.00125
Hg2 -0.00515 -0.00560 0.01304
Hg3 0.00118 -0.00347 -0.00085
Hg4 0.00149 -0.00143 0.00000
Hg5 0.00018 -0.00247 -0.00021
Hg6 -0.00006 -0.00246 0.00098
Hg7 -0.00047 0.00097 0.00006
Hg8 0.00051 -0.01389 -0.01198
Tl1 -0.00308 0.00093 0.00034
Tl2 -0.01180 0.02096 0.11856
Tl3 -0.00044 0.00203 0.00255
Tl4 -0.00073 0.00088 -0.00198
Tl5 0.00019 0.00123 -0.00004
Tl6 -0.00123 -0.00001 -0.00159
Tl7 0.00713 -0.00393 -0.00251

Tl3 moved by 0.01500 0.00000 0.00001
O1 -0.00003 0.00091 -0.00164
O2 -0.00125 0.00050 0.00006
O3 -0.00055 -0.00115 0.00258
O4 0.00779 -0.00249 -0.00070
O5 -0.00213 -0.00122 -0.00124
O6 0.00134 0.00221 -0.00064
O7 -0.00124 -0.00207 -0.00102
O8 -0.00095 -0.00044 0.00063
O9 0.01472 0.01232 -0.00297
O10 -0.00649 -0.00062 -0.00084
O11 0.00094 -0.00049 -0.00059
O12 -0.00187 -0.00064 0.00223
O13 0.00090 -0.00190 -0.00272
O14 0.00164 0.00050 0.00125
O15 0.00009 -0.00046 -0.00188
O16 0.07735 -0.01584 -0.00818
O17 -0.00081 0.00049 -0.00002
O18 -0.00284 -0.00146 0.00196
Na1 0.00028 -0.00015 0.00001
Na2 0.00089 0.00022 0.00054
Na3 0.01515 0.01170 0.00098
Na4 0.00032 0.00021 0.00018
Na5 -0.00025 0.00027 -0.00374
Na6 -0.00087 0.00003 0.00028
Na7 0.00170 -0.00445 -0.01194
K1 -0.00020 -0.00652 0.00266
K2 0.00230 -0.00124 0.00524
K3 -0.00141 0.00325 -0.00253
K4 -0.00005 -0.00031 0.00098
K5 0.00649 -0.01223 0.00664
K6 -0.00011 0.00099 0.00082
K7 0.00093 0.00039 -0.00130
Ag1 0.04976 0.01428 -0.02110
Ag2 0.00045 0.00082 -0.00978
Ag3 -0.00062 0.00184 0.00003
Ag4 -0.00027 -0.00025 0.00175
Ag5 -0.00054 -0.00037 -0.00040
Ag6 0.00271 0.00057 -0.00106
Ag7 0.01296 -0.00422 0.00201
Hg1 0.00097 -0.00019 -0.00089
Hg2 0.00103 0.00079 -0.00103
Hg3 0.00132 -0.00262 -0.00166
Hg4 0.00112 -0.00075 -0.00008
Hg5 -0.00005 -0.00185 0.00041
Hg6 0.00044 -0.00033 0.00011
Hg7 0.00464 0.01199 0.00536
Hg8 -0.00027 0.00141 -0.00040
Tl1 -0.00424 0.00377 0.01063
Tl2 0.00229 0.00278 -0.00197
Tl3 -0.18879 -0.00870 0.03148
Tl4 0.00340 0.00017 -0.00084
Tl5 -0.00051 0.00007 0.00005
Tl6 -0.00042 0.00392 0.00029
Tl7 0.00286 -0.00345 0.00207

Tl3 moved by -0.01500 0.00000 -0.00001
O1 0.00031 -0.00023 0.00162
O2 -0.00042 0.00034 -0.00136
O3 -0.00081 -0.00034 -0.00160
O4 -0.00645 0.00200 0.00265
O5 -0.00077 -0.00146 -0.00145
O6 0.00006 -0.00029 0.00077
O7 0.00064 -0.00109 0.00015
O8 0.00253 0.00054 -0.00190
O9 -0.01417 -0.01464 0.00104
O10 0.00616 0.00399 0.00284
O11 -0.00078 -0.00007 -0.00058
O12 -0.00062 -0.00027 0.00021
O13 0.00224 0.00162 0.00214
O14 -0.00065 -0.00020 -0.00244
O15 0.00059 -0.00096 0.00257
O16 -0.08456 0.01624 0.01000
O17 -0.00019 0.00029 -0.00011
O18 0.00153 -0.00011 -0.00006
Na1 0.00061 0.00014 -0.00042
Na2 0.00046 0.00046 0.00067
Na3 -0.01507 -0.01039 -0.00081
Na4 -0.00021 0.00028 0.00022
Na5 -0.00183 -0.00036 -0.00230
Na6 -0.00074 -0.00001 0.00050
Na7 -0.00059 0.00355 0.01207
K1 0.00016 0.00627 -0.00252
K2 -0.00279 0.00011 -0.00472
K3 0.00055 -0.00078 0.00452
K4 0.00024 -0.00026 0.00032
K5 -0.00759 0.01473 -0.00512
K6 0.00063 -0.00065 0.00050
K7 -0.00049 0.00022 -0.00146
Ag1 -0.04760 -0.01480 0.01885
Ag2 0.00074 0.00235 0.00286
Ag3 0.00103 0.00076 -0.00015
Ag4 0.00022 0.00002 0.00267
Ag5 -0.00151 0.00025 -0.00021
Ag6 0.00181 0.00053 -0.00094
Ag7 -0.01035 0.00451 0.00292
Hg1 -0.00061 0.00033 -0.00102
Hg2 0.00065 0.00069 0.00003
Hg3 0.00117 -0.00219 -0.00023
Hg4 0.00114 -0.00091 0.00009
Hg5 0.00031 -0.00239 -0.00015
Hg6 -0.00023 -0.00031 0.00099
Hg7 -0.00435 -0.01179 -0.00541
Hg8 -0.00079 0.00161 0.00029
Tl1 -0.00173 -0.00230 -0.00783
Tl2 -0.00230 -0.00090 0.00159
Tl3 0.19113 0.00822 -0.02647
Tl4 -0.00330 0.00266 0.00249
Tl5 0.00096 0.00012 -0.00019
Tl6 -0.00161 -0.00383 -0.00129
Tl7 -0.00271 -0.00134 -0.00474

Tl3 moved by 0.00190 0.01488 0.00001
O1 0.00015 -0.00025 0.00110
O2 -0.00116 0.00113 -0.00073
O3 0.00017 0.00005 0.00043
O4 0.00002 0.00943 -0.01127
O5 -0.00060 0.00008 -0.00017
O6 0.00111 0.00142 -0.00007
O7 -0.00051 -0.00155 0.00034
O8 -0.00044 0.00033 0.00066
O9 0.01407 0.03573 -0.00926
O10 0.00085 -0.00024 0.00131
O11 0.00262 -0.00402 -0.00118
O12 -0.00112 -0.00086 0.00142
O13 -0.00473 0.00124 -0.00211
O14 0.00029 -0.00148 -0.00045
O15 -0.00080 -0.00213 -0.00546
O16 -0.00229 0.00792 0.00206
O17 0.00000 0.00016 0.00000
O18 0.00025 0.00060 0.00097
Na1 -0.00062 0.00056 0.00082
Na2 0.00054 0.00033 0.00062
Na3 0.01242 0.00100 0.00076
Na4 -0.00005 0.00026 0.00009
Na5 -0.00106 0.00010 -0.00352
Na6 -0.00069 0.00002 0.00031
Na7 -0.00293 -0.00150 0.00646
K1 -0.00545 0.01197 -0.00366
K2 -0.00067 -0.00154 -0.00113
K3 0.00162 0.00264 -0.00458
K4 0.00060 -0.00009 0.00114
K5 -0.01338 0.01039 -0.00634
K6 0.00018 0.00133 0.00084
K7 0.00104 0.00077 -0.00104
Ag1 0.02028 0.00150 -0.01111
Ag2 -0.00058 0.00053 -0.00772
Ag3 0.00032 0.00128 0.00042
Ag4 0.00006 -0.00007 0.00037
Ag5 -0.00098 0.00030 -0.00031
Ag6 0.00162 0.00056 -0.00095
Ag7 -0.00223 0.00284 0.00300
Hg1 -0.00001 0.00019 -0.00111
Hg2 0.00090 0.00135 -0.00130
Hg3 0.00117 -0.00222 -0.00109
Hg4 0.00090 -0.00072 -0.00050
Hg5 -0.00015 0.00078 0.00106
Hg6 0.00018 -0.00021 0.00072
Hg7 0.00780 0.01272 0.00804
Hg8 -0.00049 0.00140 -0.00007
Tl1 0.00485 0.00345 0.02441
Tl2 -0.00009 -0.00193 -0.00007
Tl3 -0.03326 -0.11317 0.01837
Tl4 0.00094 0.00117 0.00022
Tl5 0.00023 0.00012 -0.00050
Tl6 -0.00109 0.01770 0.00129
Tl7 0.00027 -0.00137 -0.00144

Tl3 moved by -0.00190 -0.01488 -0.00001
O1 0.00013 0.00093 -0.00114
O2 -0.00051 -0.00029 -0.00053
O3 -0.00156 -0.00155 0.00057
O4 0.00145 -0.00992 0.01341
O5 -0.00232 -0.00275 -0.00249
O6 0.00029 0.00051 0.00020
O7 -0.00010 -0.00162 -0.00120
O8 0.00202 -0.00026 -0.00194
O9 -0.01511 -0.04268 0.00725
O10 -0.00116 0.00371 0.00069
O11 -0.00248 0.00353 0.00001
O12 -0.00138 -0.00005 0.00102
O13 0.00790 -0.00156 0.00154
O14 0.00071 0.00181 -0.00073
O15 0.00149 0.00075 0.00620
O16 0.00240 -0.01027 -0.00087
O17 -0.00102 0.00063 -0.00012
O18 -0.00158 -0.00219 0.00094
Na1 0.00152 -0.00059 -0.00125
Na2 0.00081 0.00034 0.00058
Na3 -0.01215 0.00067 -0.00057
Na4 0.00016 0.00024 0.00031
Na5 -0.00102 -0.00020 -0.00250
Na6 -0.00093 0.00000 0.00046
Na7 0.00402 0.00046 -0.00653
K1 0.00522 -0.01209 0.00375
K2 0.00024 0.00041 0.00177
K3 -0.00254 -0.00014 0.00664
K4 -0.00041 -0.00049 0.00016
K5 0.01256 -0.00783 0.00795
K6 0.00034 -0.00100 0.00047
K7 -0.00061 -0.00017 -0.00172
Ag1 -0.02044 -0.00309 0.01008
Ag2 0.00183 0.00263 0.00084
Ag3 0.00009 0.00131 -0.00053
Ag4 -0.00010 -0.00018 0.00407
Ag5 -0.00107 -0.00042 -0.00032
Ag6 0.00291 0.00052 -0.00107
Ag7 0.00495 -0.00261 0.00190
Hg1 0.00037 -0.00006 -0.00079
Hg2 0.00078 0.00013 0.00031
Hg3 0.00133 -0.00259 -0.00080
Hg4 0.00136 -0.00093 0.00051
Hg5 0.00042 -0.00510 -0.00081
Hg6 0.00003 -0.00043 0.00038
Hg7 -0.00721 -0.01235 -0.00791
Hg8 -0.00055 0.00160 -0.00006
Tl1 -0.01104 -0.00204 -0.02209
Tl2 0.00009 0.00385 -0.00034
Tl3 0.03165 0.12087 -0.01387
Tl4 -0.00088 0.00172 0.00146
Tl5 0.00021 0.00008 0.00035
Tl6 -0.00095 -0.01789 -0.00229
Tl7 -0.00012 -0.00340 -0.00128

Tl3 moved by 0.00201 0.00466 0.01412
O1 0.00007 0.00048 -0.00059
O2 0.00074 -0.00092 -0.00245
O3 -0.00121 0.00170 0.00106
O4 -0.00350 -0.01264 0.05985
O5 -0.00213 -0.00205 -0.00287
O6 0.00173 0.00473 -0.00291
O7 -0.00012 -0.00188 -0.00099
O8 0.00053 0.00047 0.00034
O9 0.00607 0.00987 0.00187
O10 0.00046 0.00290 0.00116
O11 0.00131 -0.00116 -0.00057
O12 -0.00082 0.00001 0.00107
O13 -0.00164 -0.00045 -0.00091
O14 0.00022 -0.00316 0.00009
O15 -0.00014 -0.00234 -0.00133
O16 -0.00430 0.00384 0.01128
O17 -0.00064 0.00073 -0.00046
O18 -0.00500 0.00068 0.00099
Na1 0.00002 0.00042 0.00072
Na2 0.00119 0.00020 0.00106
Na3 0.00561 0.00202 -0.00328
Na4 0.00018 -0.00069 0.00046
Na5 -0.00135 -0.00032 -0.00285
Na6 -0.00106 0.00001 0.00046
Na7 -0.01066 0.00653 0.01155
K1 -0.00047 -0.00016 -0.00205
K2 0.00260 -0.00183 0.00252
K3 -0.00363 -0.00324 0.00201
K4 -0.00002 0.00002 0.00177
K5 0.00211 -0.00502 -0.00285
K6 0.00023 0.00025 0.00125
K7 0.00083 0.00046 -0.00158
Ag1 -0.01124 -0.00630 0.00192
Ag2 -0.00016 -0.00138 -0.00013
Ag3 0.00079 0.00289 0.00040
Ag4 0.00060 0.00013 0.00058
Ag5 -0.00170 0.00113 -0.00085
Ag6 0.00313 0.00233 0.00000
Ag7 0.00176 0.00077 0.00268
Hg1 0.00038 0.00004 -0.00097
Hg2 0.00109 -0.00024 -0.00026
Hg3 0.00173 -0.00244 -0.00014
Hg4 0.00103 -0.00141 -0.00020
Hg5 0.00022 -0.00214 0.00065
Hg6 -0.00028 -0.00036 0.00096
Hg7 0.00842 0.01206 0.00180
Hg8 -0.00090 0.00300 0.00086
Tl1 0.00446 0.01060 0.01712
Tl2 0.00127 0.00165 -0.00151
Tl3 -0.00224 -0.02327 -0.11501
Tl4 -0.00036 0.00298 0.00173
Tl5 0.00019 -0.00149 0.00060
Tl6 -0.00165 0.00741 0.00040
Tl7 0.00630 -0.00545 0.01564

Tl3 moved by -0.00201 -0.00466 -0.01412
O1 0.00021 0.00021 0.00053
O2 -0.00237 0.00176 0.00116
O3 -0.00018 -0.00321 -0.00009
O4 0.00540 0.01076 -0.05206
O5 -0.00079 -0.00063 0.00018
O6 -0.00033 -0.00278 0.00302
O7 -0.00049 -0.00129 0.00013
O8 0.00103 -0.00039 -0.00158
O9 -0.00567 -0.01245 -0.00353
O10 -0.00079 0.00058 0.00084
O11 -0.00115 0.00064 -0.00060
O12 -0.00168 -0.00093 0.00138
O13 0.00478 0.00014 0.00029
O14 0.00081 0.00342 -0.00126
O15 0.00082 0.00097 0.00200
O16 0.00445 -0.00613 -0.01008
O17 -0.00038 0.00006 0.00033
O18 0.00361 -0.00226 0.00094
Na1 0.00088 -0.00045 -0.00113
Na2 0.00017 0.00047 0.00015
Na3 -0.00514 -0.00035 0.00352
Na4 -0.00007 0.00118 -0.00006
Na5 -0.00073 0.00022 -0.00317
Na6 -0.00056 0.00002 0.00031
Na7 0.01143 -0.00735 -0.01135
K1 0.00047 -0.00030 0.00222
K2 -0.00308 0.00072 -0.00189
K3 0.00270 0.00569 -0.00004
K4 0.00020 -0.00059 -0.00047
K5 -0.00324 0.00774 0.00420
K6 0.00029 0.00007 0.00008
K7 -0.00039 0.00016 -0.00118
Ag1 0.01076 0.00491 -0.00268
Ag2 0.00150 0.00466 -0.00716
Ag3 -0.00038 -0.00026 -0.00050
Ag4 -0.00063 -0.00036 0.00384
Ag5 -0.00034 -0.00125 0.00021
Ag6 0.00140 -0.00123 -0.00200
Ag7 0.00099 -0.00055 0.00222
Hg1 0.00000 0.00009 -0.00093
Hg2 0.00059 0.00173 -0.00074
Hg3 0.00077 -0.00238 -0.00175
Hg4 0.00122 -0.00025 0.00020
Hg5 0.00005 -0.00216 -0.00039
Hg6 0.00048 -0.00027 0.00014
Hg7 -0.00794 -0.01180 -0.00195
Hg8 -0.00016 0.00001 -0.00097
Tl1 -0.01073 -0.00951 -0.01465
Tl2 -0.00126 0.00027 0.00108
Tl3 -0.00077 0.02782 0.11358
Tl4 0.00045 -0.00011 -0.00003
Tl5 0.00025 0.00168 -0.00074
Tl6 -0.00036 -0.00736 -0.00139
Tl7 -0.00607 0.00061 -0.01810

Tl4 moved by 0.01500 0.00000 0.00001
O1 0.00096 0.00008 0.00029
O2 0.00078 0.00045 -0.00135
O3 -0.00080 -0.00150 -0.00036
O4 0.00033 -0.00042 0.00043
O5 0.01012 0.01646 0.00733
O6 0.00013 0.00107 0.00056
O7 0.01676 0.00745 -0.01136
O8 0.00152 -0.00031 -0.00198
O9 -0.00374 -0.00148 -0.00299
O10 0.00145 0.00308 0.00065
O11 -0.00103 -0.00024 0.00052
O12 -0.00102 -0.00090 0.00171
O13 0.04032 -0.02090 0.00207
O14 0.00032 0.00048 -0.00057
O15 -0.00355 0.00208 -0.00016
O16 -0.00027 -0.00268 -0.00113
O17 -0.00066 -0.00113 -0.00015
O18 -0.00100 -0.00102 0.00053
Na1 0.00386 0.00422 -0.00090
Na2 0.00055 0.00118 0.00164
Na3 0.00170 0.00202 0.00539
Na4 0.00019 0.00039 0.00035
Na5 -0.00239 -0.00028 -0.00199
Na6 -0.00021 0.00052 -0.00070
Na7 0.00055 -0.00045 0.00010
K1 0.00001 -0.00010 0.00029
K2 0.01082 0.01388 0.00139
K3 -0.00033 0.00130 0.00127
K4 0.00080 -0.00322 -0.00189
K5 -0.00017 0.00171 -0.00054
K6 0.00080 -0.00028 0.00060
K7 -0.00286 -0.00363 0.00195
Ag1 0.00503 -0.01745 -0.01164
Ag2 0.00287 0.00137 -0.00181
Ag3 0.00005 0.00104 0.00011
Ag4 -0.00015 -0.00015 0.00230
Ag5 -0.00084 -0.00006 -0.00013
Ag6 0.01110 -0.00149 0.00350
Ag7 0.00054 0.00006 0.00237
Hg1 -0.00149 0.00075 -0.00115
Hg2 0.00078 0.00054 -0.00031
Hg3 0.00013 -0.00264 -0.00044
Hg4 0.00112 -0.00070 -0.00015
Hg5 0.00077 -0.00260 -0.00039
Hg6 -0.00001 -0.00033 0.00032
Hg7 -0.00001 -0.00011 -0.00038
Hg8 -0.00692 -0.00582 -0.00637
Tl1 0.01727 0.00013 -0.00127
Tl2 -0.00051 0.00170 0.00045
Tl3 0.00209 0.00187 0.00095
Tl4 -0.10734 0.00946 0.01314
Tl5 0.00040 -0.00007 0.00003
Tl6 0.00077 -0.00144 0.00113
Tl7 0.00043 -0.00189 -0.00115

Tl4 moved by -0.01500 0.00000 -0.00001
O1 -0.00068 0.00060 -0.00033
O2 -0.00244 0.00035 0.00006
O3 -0.00058 0.00000 0.00135
O4 0.00105 -0.00017 0.00189
O5 -0.01294 -0.01951 -0.01026
O6 0.00127 0.00088 -0.00044
O7 -0.01729 -0.01045 0.01010
O8 0.00005 0.00038 0.00071
O9 0.00422 -0.00052 0.00107
O10 -0.00177 0.00034 0.00137
O11 0.00118 -0.00025 -0.00169
O12 -0.00148 0.00000 0.00072
O13 -0.03303 0.01869 -0.00200
O14 0.00070 -0.00015 -0.00063
O15 0.00423 -0.00348 0.00087
O16 0.00014 0.00047 0.00234
O17 -0.00035 0.00192 0.00003
O18 -0.00036 -0.00056 0.00139
Na1 -0.00297 -0.00431 0.00048
Na2 0.00080 -0.00050 -0.00044
Na3 -0.00121 -0.00039 -0.00509
Na4 -0.00007 0.00010 0.00005
Na5 0.00032 0.00013 -0.00402
Na6 -0.00142 -0.00049 0.00147
Na7 0.00051 -0.00051 -0.00011
K1 -0.00005 -0.00026 -0.00012
K2 -0.01099 -0.01463 -0.00078
K3 -0.00057 0.00120 0.00071
K4 -0.00061 0.00261 0.00316
K5 -0.00094 0.00102 0.00199
K6 -0.00028 0.00061 0.00072
K7 0.00325 0.00423 -0.00469
Ag1 -0.00530 0.01623 0.01090
Ag2 -0.00171 0.00187 -0.00514
Ag3 0.00036 0.00157 -0.00023
Ag4 0.00010 -0.00009 0.00214
Ag5 -0.00119 -0.00007 -0.00050
Ag6 -0.00659 0.00257 -0.00557
Ag7 0.00210 0.00018 0.00253
Hg1 0.00184 -0.00061 -0.00076
Hg2 0.00089 0.00095 -0.00069
Hg3 0.00238 -0.00218 -0.00145
Hg4 0.00114 -0.00095 0.00016
Hg5 -0.00049 -0.00169 0.00063
Hg6 0.00022 -0.00031 0.00079
Hg7 0.00031 0.00012 0.00023
Hg8 0.00578 0.00891 0.00639
Tl1 -0.02321 0.00128 0.00405
Tl2 0.00051 0.00021 -0.00084
Tl3 -0.00461 0.00088 0.00308
Tl4 0.10280 -0.00501 -0.01170
Tl5 0.00004 0.00026 -0.00018
Tl6 -0.00277 0.00144 -0.00212
Tl7 -0.00023 -0.00292 -0.00146

Tl4 moved by 0.00190 0.01488 0.00001
O1 0.00074 -0.00061 0.00009
O2 0.00018 0.00186 -0.00234
O3 -0.00018 -0.00075 0.00095
O4 0.00052 -0.00041 0.00015
O5 0.01690 0.06393 0.03694
O6 0.00064 0.00016 -0.00007
O7 0.01042 0.01757 -0.01221
O8 0.00048 0.00026 -0.00059
O9 0.00098 -0.00071 -0.00041
O10 0.00118 0.00402 0.00144
O11 -0.00123 -0.00074 0.00100
O12 -0.00082 -0.00131 0.00220
O13 -0.01539 0.01740 -0.00084
O14 0.00008 0.00063 -0.00049
O15 -0.00093 0.00013 0.00089
O16 -0.00038 -0.00122 -0.00037
O17 -0.00047 -0.00183 -0.00004
O18 -0.00057 -0.00100 0.00002
Na1 0.00492 0.00440 -0.00144
Na2 0.00065 0.00229 0.00274
Na3 0.00173 -0.00026 0.00103
Na4 0.00013 0.00059 0.00034
Na5 -0.00225 0.00600 -0.00473
Na6 -0.00011 0.00056 -0.00077
Na7 0.00059 -0.00053 0.00021
K1 -0.00001 0.00030 0.00011
K2 0.01319 0.00870 0.00143
K3 -0.00036 0.00130 0.00104
K4 -0.00218 0.00122 0.00186
K5 -0.00079 0.00095 0.00097
K6 0.00037 0.00078 0.00060
K7 -0.00268 0.00587 -0.00885
Ag1 -0.01555 0.02327 0.01766
Ag2 -0.00170 0.00187 -0.00478
Ag3 -0.00005 0.00082 0.00013
Ag4 -0.00001 -0.00014 0.00228
Ag5 -0.00100 0.00006 -0.00008
Ag6 0.01018 -0.00347 0.00343
Ag7 0.00139 0.00046 0.00269
Hg1 -0.00087 0.00084 -0.00132
Hg2 0.00090 0.00090 -0.00070
Hg3 -0.00050 -0.00213 -0.00278
Hg4 0.00117 -0.00074 -0.00027
Hg5 0.00091 -0.00036 -0.00001
Hg6 -0.00009 -0.00047 0.00048
Hg7 0.00024 -0.00019 0.00003
Hg8 -0.00854 -0.01258 0.00592
Tl1 -0.00399 0.00148 0.00182
Tl2 -0.00005 0.00072 0.00056
Tl3 -0.00207 0.00127 0.00371
Tl4 -0.00523 -0.14027 -0.04798
Tl5 0.00013 0.00063 0.00007
Tl6 -0.00058 -0.00005 -0.00094
Tl7 0.00004 -0.00151 -0.00072

Tl4 moved by -0.00190 -0.01488 -0.00001
O1 -0.00046 0.00129 -0.00013
O2 -0.00182 -0.00102 0.00107
O3 -0.00117 -0.00074 0.00002
O4 0.00085 -0.00017 0.00216
O5 -0.02157 -0.06962 -0.04301
O6 0.00077 0.00177 0.00019
O7 -0.01075 -0.02045 0.01052
O8 0.00109 -0.00020 -0.00062
O9 -0.00048 -0.00127 -0.00147
O10 -0.00145 -0.00058 0.00055
O11 0.00139 0.00018 -0.00219
O12 -0.00168 0.00039 0.00026
O13 0.01893 -0.01753 0.00020
O14 0.00093 -0.00031 -0.00070
O15 0.00164 -0.00159 -0.00017
O16 0.00030 -0.00096 0.00159
O17 -0.00054 0.00262 -0.00008
O18 -0.00078 -0.00058 0.00190
Na1 -0.00413 -0.00449 0.00103
Na2 0.00070 -0.00163 -0.00157
Na3 -0.00134 0.00186 -0.00088
Na4 -0.00001 -0.00010 0.00005
Na5 0.00014 -0.00595 -0.00138
Na6 -0.00150 -0.00053 0.00153
Na7 0.00048 -0.00043 -0.00023
K1 -0.00003 -0.00065 0.00006
K2 -0.01327 -0.00971 -0.00081
K3 -0.00054 0.00120 0.00092
K4 0.00240 -0.00180 -0.00056
K5 -0.00030 0.00178 0.00043
K6 0.00015 -0.00044 0.00073
K7 0.00320 -0.00535 0.00625
Ag1 0.01439 -0.02381 -0.01756
Ag2 0.00289 0.00129 -0.00215
Ag3 0.00046 0.00178 -0.00025
Ag4 -0.00004 -0.00009 0.00216
Ag5 -0.00103 -0.00019 -0.00054
Ag6 -0.00569 0.00460 -0.00544
Ag7 0.00127 -0.00020 0.00223
Hg1 0.00125 -0.00071 -0.00058
Hg2 0.00079 0.00061 -0.00032
Hg3 0.00299 -0.00269 0.00088
Hg4 0.00109 -0.00090 0.00028
Hg5 -0.00064 -0.00389 0.00028
Hg6 0.00030 -0.00017 0.00062
Hg7 0.00004 0.00021 -0.00016
Hg8 0.00747 0.01564 -0.00591
Tl1 -0.00221 -0.00002 0.00095
Tl2 0.00005 0.00116 -0.00098
Tl3 -0.00044 0.00139 0.00029
Tl4 0.00694 0.14462 0.05282
Tl5 0.00031 -0.00044 -0.00022
Tl6 -0.00143 0.00009 -0.00009
Tl7 0.00016 -0.00330 -0.00189

Tl4 moved by 0.00201 0.00466 0.01412
O1 0.00057 -0.00016 0.00057
O2 -0.00137 -0.00177 -0.00524
O3 -0.00015 -0.00279 0.00325
O4 0.00043 0.00005 -0.00220
O5 0.01728 0.06270 0.04931
O6 0.00077 0.00039 0.00009
O7 -0.01119 -0.00952 0.03110
O8 0.00084 0.00012 -0.00299
O9 0.00024 -0.00033 -0.00135
O10 -0.00085 -0.00034 0.00002
O11 0.00062 -0.00013 -0.00053
O12 -0.00140 0.00059 -0.00038
O13 -0.00374 0.00281 0.00904
O14 0.00136 0.00153 -0.00294
O15 -0.00184 0.00146 0.00049
O16 0.00023 -0.00196 -0.00073
O17 -0.00044 -0.00210 0.00070
O18 -0.00105 -0.00094 -0.00016
Na1 0.00279 0.00162 -0.00275
Na2 0.00111 0.00277 0.00249
Na3 0.00410 0.00054 0.00451
Na4 0.00034 0.00052 0.00023
Na5 0.00002 -0.00069 -0.00544
Na6 -0.00188 -0.00146 0.00158
Na7 -0.00005 -0.00033 0.00154
K1 0.00020 0.00017 0.00018
K2 0.00524 0.00437 -0.00373
K3 -0.00070 0.00150 0.00156
K4 -0.00229 0.00119 -0.00006
K5 -0.00127 0.00091 0.00287
K6 0.00036 0.00062 0.00036
K7 0.00092 -0.00513 -0.00011
Ag1 -0.01449 0.02652 0.01992
Ag2 -0.00272 0.00449 -0.00567
Ag3 0.00035 0.00140 0.00017
Ag4 -0.00029 -0.00053 0.00271
Ag5 -0.00070 -0.00030 0.00046
Ag6 0.01407 -0.00271 0.00556
Ag7 0.00135 0.00040 0.00374
Hg1 -0.00101 0.00083 -0.00159
Hg2 0.00029 0.00021 0.00035
Hg3 0.00323 -0.00420 -0.00061
Hg4 0.00110 -0.00052 0.00030
Hg5 -0.00053 -0.00048 0.00008
Hg6 0.00030 -0.00042 0.00061
Hg7 -0.00015 0.00112 0.00062
Hg8 -0.01250 0.00806 0.03535
Tl1 0.00375 -0.00003 0.00113
Tl2 0.00136 0.00147 0.00255
Tl3 -0.00277 0.00098 0.00366
Tl4 0.00122 -0.09047 -0.15028
Tl5 -0.00021 0.00045 -0.00053
Tl6 -0.00107 -0.00091 0.00012
Tl7 0.00030 -0.00164 0.00019

Tl4 moved by -0.00201 -0.00466 -0.01412
O1 -0.00029 0.00084 -0.00062
O2 -0.00028 0.00259 0.00400
O3 -0.00124 0.00132 -0.00232
O4 0.00094 -0.00064 0.00450
O5 -0.02245 -0.07002 -0.05510
O6 0.00064 0.00156 0.00002
O7 0.01125 0.00736 -0.03325
O8 0.00072 -0.00004 0.00172
O9 0.00026 -0.00166 -0.00052
O10 0.00051 0.00375 0.00199
O11 -0.00047 -0.00039 -0.00063
O12 -0.00110 -0.00151 0.00282
O13 0.00659 -0.00298 -0.00961
O14 -0.00035 -0.00122 0.00176
O15 0.00254 -0.00290 0.00024
O16 -0.00035 -0.00024 0.00197
O17 -0.00057 0.00289 -0.00083
O18 -0.00029 -0.00063 0.00207
Na1 -0.00190 -0.00163 0.00236
Na2 0.00023 -0.00213 -0.00130
Na3 -0.00356 0.00106 -0.00426
Na4 -0.00023 -0.00003 0.00017
Na5 -0.00209 0.00056 -0.00056
Na6 0.00027 0.00150 -0.00081
Na7 0.00113 -0.00064 -0.00157
K1 -0.00024 -0.00052 -0.00002
K2 -0.00567 -0.00554 0.00427
K3 -0.00020 0.00099 0.00041
K4 0.00249 -0.00178 0.00138
K5 0.00014 0.00180 -0.00140
K6 0.00017 -0.00028 0.00096
K7 -0.00048 0.00571 -0.00268
Ag1 0.01342 -0.02682 -0.02030
Ag2 0.00402 -0.00137 -0.00123
Ag3 0.00006 0.00120 -0.00029
Ag4 0.00024 0.00030 0.00173
Ag5 -0.00133 0.00017 -0.00108
Ag6 -0.00973 0.00382 -0.00765
Ag7 0.00132 -0.00015 0.00118
Hg1 0.00138 -0.00070 -0.00031
Hg2 0.00138 0.00127 -0.00135
Hg3 -0.00075 -0.00060 -0.00127
Hg4 0.00116 -0.00113 -0.00029
Hg5 0.00080 -0.00377 0.00018
Hg6 -0.00009 -0.00022 0.00050
Hg7 0.00042 -0.00110 -0.00076
Hg8 0.01181 -0.00510 -0.03632
Tl1 -0.00988 0.00151 0.00163
Tl2 -0.00137 0.00042 -0.00295
Tl3 0.00024 0.00170 0.00033
Tl4 0.00121 0.09589 0.15677
Tl5 0.00066 -0.00027 0.00039
Tl6 -0.00094 0.00093 -0.00114
Tl7 -0.00010 -0.00318 -0.00280

Tl5 moved by 0.01500 0.00000 0.00001
O1 -0.00040 0.00194 0.00101
O2 -0.00096 0.00111 -0.00088
O3 0.02324 0.00455 0.01383
O4 0.00117 -0.00077 0.00186
O5 -0.00184 -0.00073 -0.00141
O6 0.02340 0.02617 -0.00046
O7 -0.00159 -0.00190 -0.00050
O8 0.00066 0.00046 -0.00051
O9 0.00037 -0.00051 -0.00126
O10 -0.00157 0.00069 0.00210
O11 -0.00008 -0.00004 -0.00046
O12 -0.00335 -0.00069 0.00144
O13 0.00151 0.00006 -0.00036
O14 -0.00004 -0.00083 -0.00149
O15 0.00062 -0.00067 -0.00023
O16 0.00028 -0.00183 0.00103
O17 -0.00611 0.00060 -0.00087
O18 -0.00179 -0.00095 0.00124
Na1 0.00096 -0.00043 -0.00024
Na2 0.00142 -0.00046 0.00120
Na3 0.00021 0.00082 0.00010
Na4 0.01343 0.00526 -0.00142
Na5 0.00152 0.00064 -0.00257
Na6 0.00803 0.00751 0.00302
Na7 0.00050 -0.00018 -0.00005
K1 -0.00046 0.00039 -0.00057
K2 0.00056 0.00147 -0.00142
K3 -0.00237 -0.00146 0.00350
K4 -0.00125 -0.00196 0.00084
K5 -0.00037 0.00119 0.00038
K6 0.00308 0.00632 0.01091
K7 0.00024 -0.00027 -0.00175
Ag1 0.00023 -0.00027 -0.00025
Ag2 0.00019 -0.00293 0.00025
Ag3 -0.00032 0.00161 0.00006
Ag4 -0.00024 0.00015 0.00289
Ag5 -0.00120 -0.00004 -0.00070
Ag6 0.00247 0.00055 -0.00066
Ag7 0.00143 0.00042 0.00227
Hg1 0.01443 -0.00389 -0.00385
Hg2 0.00106 0.00027 -0.00044
Hg3 0.00822 -0.01145 -0.00758
Hg4 0.00203 -0.00145 -0.00141
Hg5 0.00032 -0.00227 -0.00047
Hg6 0.00065 -0.00065 0.00044
Hg7 0.00010 0.00009 0.00012
Hg8 -0.00014 0.00132 -0.00008
Tl1 -0.00337 0.00030 0.00143
Tl2 0.00052 0.00082 -0.00019
Tl3 -0.00198 0.00145 0.00204
Tl4 0.00021 0.00132 0.00040
Tl5 -0.08643 -0.03196 -0.01721
Tl6 -0.00058 -0.00043 -0.00025
Tl7 0.00343 0.00151 -0.00266

Tl5 moved by -0.01500 0.00000 -0.00001
O1 0.00064 -0.00131 -0.00105
O2 -0.00071 -0.00027 -0.00038
O3 -0.02298 -0.00665 -0.01180
O4 0.00020 0.00019 0.00044
O5 -0.00107 -0.00196 -0.00129
O6 -0.02177 -0.02313 0.00044
O7 0.00101 -0.00124 -0.00038
O8 0.00089 -0.00040 -0.00072
O9 0.00011 -0.00149 -0.00064
O10 0.00126 0.00274 -0.00010
O11 0.00023 -0.00051 -0.00073
O12 0.00087 -0.00021 0.00105
O13 0.00161 -0.00038 -0.00025
O14 0.00105 0.00118 0.00034
O15 0.00006 -0.00075 0.00095
O16 -0.00038 -0.00036 0.00020
O17 0.00507 0.00018 0.00072
O18 0.00047 -0.00065 0.00068
Na1 -0.00007 0.00042 -0.00016
Na2 -0.00007 0.00115 0.00001
Na3 0.00023 0.00080 0.00009
Na4 -0.01299 -0.00462 0.00176
Na5 -0.00358 -0.00076 -0.00343
Na6 -0.00990 -0.00777 -0.00235
Na7 0.00057 -0.00078 0.00003
K1 0.00042 -0.00074 0.00074
K2 -0.00100 -0.00263 0.00208
K3 0.00152 0.00392 -0.00149
K4 0.00145 0.00138 0.00045
K5 -0.00074 0.00154 0.00104
K6 -0.00257 -0.00590 -0.00945
K7 0.00019 0.00089 -0.00101
Ag1 -0.00061 -0.00116 -0.00063
Ag2 0.00105 0.00605 -0.00711
Ag3 0.00073 0.00098 -0.00016
Ag4 0.00020 -0.00037 0.00154
Ag5 -0.00085 -0.00009 0.00008
Ag6 0.00206 0.00055 -0.00134
Ag7 0.00123 -0.00017 0.00264
Hg1 -0.01419 0.00410 0.00208
Hg2 0.00062 0.00126 -0.00060
Hg3 -0.00559 0.00643 0.00558
Hg4 0.00024 -0.00022 0.00140
Hg5 -0.00005 -0.00199 0.00074
Hg6 -0.00044 0.00002 0.00064
Hg7 0.00020 -0.00008 -0.00025
Hg8 -0.00091 0.00168 -0.00003
Tl1 -0.00270 0.00116 0.00132
Tl2 -0.00052 0.00108 -0.00021
Tl3 -0.00052 0.00125 0.00196
Tl4 -0.00014 0.00155 0.00130
Tl5 0.08494 0.03198 0.01603
Tl6 -0.00142 0.00045 -0.00076
Tl7 -0.00328 -0.00634 0.00009

Tl5 moved by 0.00190 0.01488 0.00001
O1 0.00268 0.01010 0.00763
O2 0.00049 -0.00174 -0.00029
O3 0.00316 0.00052 -0.00060
O4 0.00109 -0.00244 0.00514
O5 -0.00122 -0.00227 -0.00158
O6 0.02398 0.04557 0.00203
O7 -0.00053 -0.00293 -0.00041
O8 0.00118 0.00107 -0.00054
O9 0.00015 -0.00110 -0.00018
O10 0.00032 0.00232 0.00054
O11 0.00010 -0.00026 -0.00165
O12 -0.00278 0.00003 0.00061
O13 0.00174 -0.00111 -0.00066
O14 0.00043 -0.00151 -0.00113
O15 -0.00016 -0.00263 -0.00168
O16 0.00006 -0.00120 0.00100
O17 -0.00131 0.00068 -0.00062
O18 -0.00473 -0.00163 0.00318
Na1 0.00073 0.00048 0.00025
Na2 0.00072 0.00068 0.00063
Na3 0.00005 0.00086 -0.00021
Na4 0.00759 -0.00220 -0.00025
Na5 -0.00140 -0.00068 -0.00332
Na6 0.00850 0.00688 0.00306
Na7 0.00041 0.00020 -0.00018
K1 -0.00010 -0.00054 0.00059
K2 0.00125 0.00019 -0.00201
K3 -0.00387 0.00436 -0.00733
K4 -0.00176 0.00628 0.00429
K5 -0.00009 0.00109 -0.00027
K6 0.00666 -0.00017 0.00972
K7 0.00011 0.00039 -0.00110
Ag1 -0.00034 -0.00093 -0.00060
Ag2 0.00059 0.00491 -0.00650
Ag3 0.00037 0.00337 -0.00039
Ag4 0.00000 0.00036 0.00319
Ag5 -0.00081 0.00053 -0.00023
Ag6 0.00253 0.00127 -0.00057
Ag7 0.00141 0.00030 0.00238
Hg1 -0.00423 0.00081 -0.00014
Hg2 0.00165 -0.00093 0.00016
Hg3 -0.00541 0.00324 0.00328
Hg4 0.00115 -0.00130 0.00095
Hg5 0.00012 -0.00183 0.00065
Hg6 0.00033 -0.00046 0.00076
Hg7 0.00019 0.00028 0.00004
Hg8 -0.00066 0.00306 0.00066
Tl1 -0.00264 0.00176 0.00116
Tl2 0.00059 0.00145 -0.00165
Tl3 -0.00137 0.00139 0.00032
Tl4 -0.00011 0.00198 0.00101
Tl5 -0.04355 -0.09001 -0.01256
Tl6 -0.00086 -0.00038 0.00038
Tl7 0.00762 0.01184 -0.00686

Tl5 moved by -0.00190 -0.01488 -0.00001
O1 -0.00245 -0.00933 -0.00749
O2 -0.00213 0.00257 -0.00097
O3 -0.00447 -0.00206 0.00155
O4 0.00028 0.00183 -0.00279
O5 -0.00170 -0.00041 -0.00113
O6 -0.02012 -0.03917 -0.00252
O7 -0.00007 -0.00025 -0.00048
O8 0.00039 -0.00098 -0.00070
O9 0.00033 -0.00090 -0.00171
O10 -0.00066 0.00109 0.00150
O11 0.00004 -0.00028 0.00050
O12 0.00024 -0.00095 0.00182
O13 0.00139 0.00077 0.00005
O14 0.00059 0.00184 -0.00005
O15 0.00083 0.00121 0.00237
O16 -0.00015 -0.00100 0.00024
O17 0.00021 0.00012 0.00048
O18 0.00335 0.00004 -0.00125
Na1 0.00017 -0.00050 -0.00066
Na2 0.00064 -0.00001 0.00058
Na3 0.00038 0.00076 0.00040
Na4 -0.00739 0.00263 0.00065
Na5 -0.00066 0.00059 -0.00270
Na6 -0.01035 -0.00691 -0.00234
Na7 0.00065 -0.00116 0.00016
K1 0.00006 0.00019 -0.00045
K2 -0.00169 -0.00132 0.00265
K3 0.00291 -0.00178 0.00910
K4 0.00189 -0.00672 -0.00290
K5 -0.00100 0.00165 0.00167
K6 -0.00609 0.00043 -0.00830
K7 0.00032 0.00023 -0.00166
Ag1 -0.00004 -0.00050 -0.00028
Ag2 0.00065 -0.00173 -0.00040
Ag3 0.00004 -0.00078 0.00028
Ag4 -0.00004 -0.00059 0.00124
Ag5 -0.00124 -0.00067 -0.00039
Ag6 0.00201 -0.00016 -0.00143
Ag7 0.00125 -0.00005 0.00252
Hg1 0.00470 -0.00071 -0.00176
Hg2 0.00005 0.00240 -0.00115
Hg3 0.00799 -0.00804 -0.00516
Hg4 0.00109 -0.00034 -0.00093
Hg5 0.00014 -0.00245 -0.00041
Hg6 -0.00013 -0.00017 0.00036
Hg7 0.00011 -0.00026 -0.00018
Hg8 -0.00039 -0.00004 -0.00076
Tl1 -0.00343 -0.00028 0.00160
Tl2 -0.00059 0.00044 0.00123
Tl3 -0.00114 0.00132 0.00366
Tl4 0.00018 0.00090 0.00069
Tl5 0.04160 0.08557 0.01295
Tl6 -0.00115 0.00039 -0.00139
Tl7 -0.00735 -0.01648 0.00421

Tl5 moved by 0.00201 0.00466 0.01412
O1 0.00773 0.00986 0.02434
O2 -0.00085 0.00046 0.00003
O3 0.01210 0.00306 0.01524
O4 0.00099 -0.00023 0.00104
O5 -0.00112 -0.00246 -0.00067
O6 0.01088 0.01921 0.00795
O7 -0.00091 -0.00197 0.00057
O8 0.00055 0.00022 -0.00108
O9 0.00024 -0.00113 -0.00148
O10 0.00130 0.00276 -0.00130
O11 0.00051 -0.00068 -0.00282
O12 -0.00259 -0.00022 0.00218
O13 0.00140 -0.00054 -0.00049
O14 0.00074 0.00011 -0.00154
O15 0.00002 -0.00290 -0.00155
O16 -0.00006 -0.00044 -0.00005
O17 0.00339 -0.00070 0.00072
O18 -0.00102 -0.00067 0.00166
Na1 0.00036 0.00098 0.00024
Na2 0.00049 0.00110 -0.00048
Na3 0.00023 0.00071 0.00044
Na4 0.00094 -0.00021 -0.00345
Na5 -0.00072 -0.00129 -0.00356
Na6 0.00580 0.00505 0.00151
Na7 0.00061 -0.00035 0.00015
K1 -0.00015 -0.00090 0.00316
K2 -0.00102 -0.00263 0.00005
K3 0.00052 -0.00522 0.00607
K4 -0.00041 0.00415 0.00052
K5 -0.00059 0.00102 0.00100
K6 0.01252 0.00843 0.01354
K7 0.00009 0.00086 -0.00047
Ag1 -0.00045 -0.00111 -0.00043
Ag2 0.00093 -0.00056 -0.00175
Ag3 0.00010 0.00169 -0.00005
Ag4 0.00020 -0.00048 0.00281
Ag5 -0.00117 -0.00001 -0.00008
Ag6 0.00214 0.00092 -0.00146
Ag7 0.00143 0.00028 0.00318
Hg1 -0.01535 0.00328 -0.00166
Hg2 0.00105 0.00018 -0.00034
Hg3 -0.00009 -0.00255 -0.00462
Hg4 -0.00004 -0.00087 0.00226
Hg5 -0.00017 -0.00102 0.00206
Hg6 0.00032 -0.00048 0.00027
Hg7 0.00001 0.00020 0.00021
Hg8 -0.00029 0.00197 -0.00022
Tl1 -0.00282 0.00129 0.00136
Tl2 0.00000 0.00063 -0.00050
Tl3 -0.00124 0.00095 0.00227
Tl4 0.00011 0.00172 0.00035
Tl5 -0.03671 -0.04089 -0.06558
Tl6 -0.00107 -0.00022 0.00120
Tl7 0.00116 -0.00037 -0.00062

Tl5 moved by -0.00201 -0.00466 -0.01412
O1 -0.00792 -0.00853 -0.02253
O2 -0.00082 0.00039 -0.00130
O3 -0.01302 -0.00484 -0.01409
O4 0.00036 -0.00035 0.00125
O5 -0.00179 -0.00023 -0.00203
O6 -0.00945 -0.01709 -0.00808
O7 0.00032 -0.00119 -0.00146
O8 0.00102 -0.00015 -0.00016
O9 0.00023 -0.00089 -0.00040
O10 -0.00161 0.00068 0.00331
O11 -0.00036 0.00014 0.00168
O12 0.00012 -0.00069 0.00025
O13 0.00173 0.00021 -0.00011
O14 0.00027 0.00023 0.00037
O15 0.00066 0.00143 0.00228
O16 -0.00004 -0.00175 0.00129
O17 -0.00439 0.00149 -0.00084
O18 -0.00029 -0.00091 0.00023
Na1 0.00054 -0.00098 -0.00065
Na2 0.00086 -0.00042 0.00168
Na3 0.00021 0.00091 -0.00025
Na4 -0.00092 0.00067 0.00384
Na5 -0.00136 0.00118 -0.00245
Na6 -0.00755 -0.00512 -0.00070
Na7 0.00045 -0.00062 -0.00016
K1 0.00011 0.00053 -0.00294
K2 0.00058 0.00146 0.00059
K3 -0.00141 0.00783 -0.00413
K4 0.00058 -0.00468 0.00076
K5 -0.00052 0.00172 0.00042
K6 -0.01164 -0.00789 -0.01192
K7 0.00034 -0.00024 -0.00229
Ag1 0.00006 -0.00033 -0.00045
Ag2 0.00031 0.00374 -0.00517
Ag3 0.00032 0.00088 -0.00005
Ag4 -0.00025 0.00025 0.00160
Ag5 -0.00088 -0.00012 -0.00054
Ag6 0.00238 0.00018 -0.00054
Ag7 0.00123 -0.00003 0.00172
Hg1 0.01551 -0.00308 -0.00023
Hg2 0.00063 0.00133 -0.00067
Hg3 0.00255 -0.00219 0.00279
Hg4 0.00233 -0.00078 -0.00228
Hg5 0.00044 -0.00326 -0.00181
Hg6 -0.00012 -0.00015 0.00084
Hg7 0.00028 -0.00019 -0.00036
Hg8 -0.00076 0.00103 0.00011
Tl1 -0.00325 0.00020 0.00139
Tl2 -0.00001 0.00126 0.00011
Tl3 -0.00125 0.00175 0.00173
Tl4 -0.00004 0.00115 0.00136
Tl5 0.03724 0.04029 0.06329
Tl6 -0.00094 0.00026 -0.00222
Tl7 -0.00102 -0.00453 -0.00193

Tl6 moved by 0.01500 0.00000 0.00001
O1 -0.00113 0.00006 -0.00074
O2 -0.00083 -0.00004 -0.00060
O3 -0.00049 -0.00012 0.00045
O4 0.00116 -0.00050 0.00119
O5 -0.00160 -0.00232 0.00011
O6 0.00069 0.00058 -0.00006
O7 -0.00050 -0.00123 0.00048
O8 -0.00104 0.00075 0.00002
O9 0.01006 0.01031 -0.00092
O10 -0.00071 0.00811 0.00117
O11 0.01375 0.01403 -0.00739
O12 -0.00030 -0.00054 0.00225
O13 -0.00092 0.00227 -0.00217
O14 -0.00177 0.00008 -0.00083
O15 0.01015 0.00026 -0.00410
O16 -0.00014 -0.00147 0.00047
O17 -0.00077 0.00100 0.00224
O18 -0.00107 -0.00096 0.00092
Na1 0.00375 0.00103 -0.01002
Na2 0.00074 0.00061 0.00014
Na3 0.00176 -0.00296 -0.00011
Na4 -0.00013 -0.00001 -0.00021
Na5 -0.00125 -0.00049 -0.00364
Na6 -0.00082 0.00006 0.00037
Na7 0.00045 -0.00058 0.00001
K1 0.00143 0.00162 0.00030
K2 0.00021 -0.00106 0.00015
K3 -0.00120 0.00044 -0.00003
K4 0.00106 -0.00004 0.00188
K5 0.00398 0.00751 0.00564
K6 -0.00167 0.00038 0.00035
K7 0.01080 0.00083 -0.00107
Ag1 -0.00107 -0.00164 -0.00021
Ag2 0.00036 0.00148 -0.00346
Ag3 0.00031 0.00183 -0.00050
Ag4 0.01040 0.01064 -0.01240
Ag5 -0.00125 0.00029 -0.00054
Ag6 0.00197 0.00093 -0.00120
Ag7 0.00183 -0.00036 0.00374
Hg1 0.00202 -0.00026 -0.00125
Hg2 0.00107 0.00067 -0.00067
Hg3 0.00157 -0.00275 -0.00124
Hg4 0.00416 -0.00243 0.00912
Hg5 0.00426 -0.02088 -0.00310
Hg6 0.00056 0.00001 0.00003
Hg7 0.00077 -0.00051 -0.00006
Hg8 -0.00039 0.00154 -0.00037
Tl1 -0.00657 -0.00389 0.00328
Tl2 0.00052 0.00094 -0.00003
Tl3 -0.00068 0.00115 0.00126
Tl4 0.00181 0.00164 0.00046
Tl5 0.00065 0.00020 -0.00023
Tl6 -0.06600 -0.02400 0.02223
Tl7 0.00010 -0.00221 -0.00101

Tl6 moved by -0.01500 0.00000 -0.00001
O1 0.00139 0.00062 0.00069
O2 -0.00084 0.00088 -0.00067
O3 -0.00087 -0.00137 0.00051
O4 0.00022 -0.00007 0.00116
O5 -0.00131 -0.00038 -0.00279
O6 0.00071 0.00135 0.00017
O7 -0.00011 -0.00194 -0.00135
O8 0.00260 -0.00068 -0.00128
O9 -0.00968 -0.01258 -0.00095
O10 0.00037 -0.00463 0.00085
O11 -0.01141 -0.01455 0.00587
O12 -0.00219 -0.00037 0.00020
O13 0.00400 -0.00262 0.00159
O14 0.00276 0.00015 -0.00029
O15 -0.00956 -0.00173 0.00538
O16 0.00002 -0.00069 0.00077
O17 -0.00024 -0.00020 -0.00233
O18 -0.00027 -0.00062 0.00098
Na1 -0.00285 -0.00102 0.00945
Na2 0.00061 0.00007 0.00107
Na3 -0.00130 0.00461 0.00030
Na4 0.00023 0.00050 0.00061
Na5 -0.00083 0.00039 -0.00239
Na6 -0.00079 -0.00004 0.00041
Na7 0.00062 -0.00039 -0.00003
K1 -0.00148 -0.00201 -0.00014
K2 -0.00063 -0.00009 0.00047
K3 0.00031 0.00206 0.00198
K4 -0.00086 -0.00053 -0.00057
K5 -0.00503 -0.00464 -0.00413
K6 0.00217 0.00000 0.00099
K7 -0.01057 -0.00017 -0.00173
Ag1 0.00067 0.00020 -0.00066
Ag2 0.00086 0.00167 -0.00345
Ag3 0.00010 0.00077 0.00038
Ag4 -0.01041 -0.01098 0.01701
Ag5 -0.00079 -0.00042 -0.00009
Ag6 0.00255 0.00018 -0.00079
Ag7 0.00084 0.00061 0.00118
Hg1 -0.00162 0.00039 -0.00065
Hg2 0.00061 0.00082 -0.00033
Hg3 0.00092 -0.00204 -0.00066
Hg4 -0.00194 0.00072 -0.00898
Hg5 -0.00382 0.01628 0.00329
Hg6 -0.00036 -0.00064 0.00107
Hg7 -0.00049 0.00054 -0.00010
Hg8 -0.00065 0.00147 0.00025
Tl1 0.00060 0.00512 -0.00034
Tl2 -0.00052 0.00096 -0.00037
Tl3 -0.00186 0.00143 0.00271
Tl4 -0.00173 0.00123 0.00124
Tl5 -0.00019 0.00001 0.00009
Tl6 0.06199 0.02496 -0.02388
Tl7 0.00009 -0.00259 -0.00160

Tl6 moved by 0.00190 0.01488 0.00001
O1 -0.00050 -0.00016 -0.00045
O2 -0.00059 0.00012 -0.00075
O3 -0.00049 -0.00205 0.00155
O4 -0.00092 -0.00317 -0.00312
O5 -0.00172 -0.00086 -0.00062
O6 0.00057 0.00177 -0.00091
O7 -0.00005 -0.00200 0.00084
O8 0.00174 0.00175 -0.00193
O9 0.00801 0.07647 0.00043
O10 -0.00046 0.00022 0.00090
O11 0.00992 0.00725 -0.00176
O12 -0.00060 -0.00048 0.00174
O13 0.00593 0.00018 0.00217
O14 0.00040 -0.00422 0.00041
O15 0.00030 0.01652 -0.01931
O16 0.00291 -0.00566 0.00031
O17 -0.00028 0.00055 -0.00048
O18 -0.00141 -0.00024 0.00038
Na1 0.00160 -0.00330 -0.00187
Na2 0.00071 0.00002 0.00070
Na3 -0.00524 0.00420 0.00079
Na4 0.00004 -0.00011 0.00012
Na5 -0.00095 0.00037 -0.00325
Na6 -0.00051 0.00035 -0.00028
Na7 0.00033 0.00045 0.00055
K1 0.00231 0.00456 0.00045
K2 -0.00060 0.00047 -0.00017
K3 -0.00172 0.00118 0.00546
K4 0.00030 -0.00112 0.00091
K5 0.00691 0.00328 0.00535
K6 -0.00011 0.00408 0.00604
K7 0.00013 -0.00201 -0.00098
Ag1 0.00102 -0.00090 -0.00042
Ag2 0.00042 0.00249 -0.00362
Ag3 -0.00054 0.00225 -0.00042
Ag4 0.01388 0.03139 -0.02984
Ag5 -0.00051 0.00017 -0.00024
Ag6 0.00339 0.00080 -0.00220
Ag7 0.00028 0.00099 0.00270
Hg1 0.00035 0.00000 -0.00094
Hg2 0.00089 -0.00089 0.00003
Hg3 0.00073 -0.00247 -0.00191
Hg4 -0.00099 -0.00113 -0.00296
Hg5 -0.00469 0.00319 0.00168
Hg6 0.00065 -0.00050 0.00052
Hg7 -0.00048 0.00337 0.00051
Hg8 -0.00038 0.00163 -0.00068
Tl1 -0.00803 0.00963 -0.02878
Tl2 -0.00011 0.00109 -0.00018
Tl3 0.00267 0.01870 0.00342
Tl4 -0.00117 0.00158 -0.00001
Tl5 -0.00017 -0.00022 -0.00017
Tl6 -0.03331 -0.16650 0.06942
Tl7 0.00019 -0.00310 0.00095

Tl6 moved by -0.00190 -0.01488 -0.00001
O1 0.00078 0.00083 0.00040
O2 -0.00108 0.00071 -0.00054
O3 -0.00088 0.00055 -0.00057
O4 0.00228 0.00254 0.00542
O5 -0.00119 -0.00181 -0.00209
O6 0.00084 0.00017 0.00101
O7 -0.00055 -0.00116 -0.00172
O8 -0.00016 -0.00165 0.00067
O9 -0.00704 -0.07053 -0.00246
O10 0.00015 0.00316 0.00111
O11 -0.00972 -0.00789 0.00064
O12 -0.00190 -0.00043 0.00070
O13 -0.00275 -0.00047 -0.00274
O14 0.00060 0.00452 -0.00152
O15 0.00030 -0.01817 0.02051
O16 -0.00301 0.00345 0.00093
O17 -0.00072 0.00023 0.00034
O18 0.00006 -0.00134 0.00152
Na1 -0.00076 0.00324 0.00151
Na2 0.00064 0.00066 0.00051
Na3 0.00558 -0.00251 -0.00060
Na4 0.00008 0.00060 0.00029
Na5 -0.00113 -0.00046 -0.00276
Na6 -0.00111 -0.00032 0.00106
Na7 0.00073 -0.00140 -0.00056
K1 -0.00242 -0.00500 -0.00031
K2 0.00016 -0.00161 0.00079
K3 0.00081 0.00134 -0.00340
K4 -0.00010 0.00054 0.00041
K5 -0.00790 -0.00054 -0.00386
K6 0.00065 -0.00374 -0.00479
K7 0.00032 0.00261 -0.00180
Ag1 -0.00140 -0.00052 -0.00046
Ag2 0.00082 0.00069 -0.00329
Ag3 0.00095 0.00035 0.00030
Ag4 -0.01443 -0.03245 0.03563
Ag5 -0.00154 -0.00029 -0.00039
Ag6 0.00115 0.00030 0.00019
Ag7 0.00237 -0.00072 0.00220
Hg1 0.00001 0.00014 -0.00097
Hg2 0.00080 0.00237 -0.00103
Hg3 0.00175 -0.00234 0.00002
Hg4 0.00318 -0.00049 0.00290
Hg5 0.00498 -0.00736 -0.00143
Hg6 -0.00044 -0.00014 0.00059
Hg7 0.00079 -0.00340 -0.00066
Hg8 -0.00067 0.00138 0.00056
Tl1 0.00186 -0.00807 0.03099
Tl2 0.00011 0.00082 -0.00022
Tl3 -0.00516 -0.01587 0.00056
Tl4 0.00123 0.00129 0.00170
Tl5 0.00060 0.00042 0.00003
Tl6 0.03152 0.15949 -0.07171
Tl7 0.00000 -0.00171 -0.00354

Tl6 moved by 0.00201 0.00466 0.01412
O1 -0.00082 -0.00182 -0.00117
O2 -0.00126 0.00012 -0.00217
O3 -0.00009 -0.00218 -0.00048
O4 0.00010 -0.00169 0.00025
O5 -0.00076 -0.00003 -0.00240
O6 0.00078 0.00065 -0.00296
O7 -0.00059 -0.00149 -0.00120
O8 0.00225 0.00027 -0.00136
O9 0.00348 0.01198 0.01175
O10 -0.00031 0.00183 0.00215
O11 0.00046 0.00254 0.00708
O12 -0.00098 -0.00014 0.00033
O13 -0.00346 0.00419 0.00085
O14 0.00109 0.00114 -0.00335
O15 -0.00286 0.00232 0.09161
O16 0.00054 -0.00220 0.00112
O17 0.00142 -0.00060 -0.00060
O18 -0.00025 -0.00091 -0.00034
Na1 -0.00849 -0.00132 0.00502
Na2 0.00061 0.00027 0.00148
Na3 -0.00178 0.00186 -0.00160
Na4 -0.00008 0.00053 0.00129
Na5 -0.00111 0.00032 -0.00280
Na6 -0.00088 0.00000 0.00084
Na7 0.00045 -0.00037 0.00030
K1 0.00102 0.00197 -0.00125
K2 -0.00022 -0.00080 -0.00010
K3 -0.00174 0.00484 0.00660
K4 0.00254 -0.00043 0.00442
K5 0.00602 0.00554 0.00248
K6 -0.00044 0.00904 0.00655
K7 0.00265 -0.00025 -0.00372
Ag1 0.00039 -0.00130 -0.00052
Ag2 -0.00132 0.00076 -0.00373
Ag3 0.00061 0.00094 0.00061
Ag4 -0.01257 -0.02170 0.02972
Ag5 -0.00080 0.00012 0.00000
Ag6 0.00273 0.00016 -0.00053
Ag7 0.00096 -0.00002 0.00197
Hg1 0.00030 0.00011 -0.00131
Hg2 0.00049 0.00006 0.00060
Hg3 0.00122 -0.00169 -0.00076
Hg4 0.00739 -0.00242 0.00619
Hg5 -0.00215 -0.00079 -0.00051
Hg6 -0.00055 -0.00019 0.00062
Hg7 0.00017 -0.00041 -0.00056
Hg8 -0.00085 0.00152 0.00075
Tl1 0.00000 -0.02979 0.00278
Tl2 -0.00006 0.00154 0.00073
Tl3 0.00077 0.00833 0.00262
Tl4 0.00135 0.00090 0.00116
Tl5 0.00038 0.00081 0.00128
Tl6 0.00466 0.01049 -0.16017
Tl7 -0.00034 -0.00263 0.00054

Tl6 moved by -0.00201 -0.00466 -0.01412
O1 0.00113 0.00252 0.00113
O2 -0.00040 0.00072 0.00090
O3 -0.00128 0.00071 0.00147
O4 0.00126 0.00108 0.00208
O5 -0.00217 -0.00266 -0.00031
O6 0.00063 0.00129 0.00308
O7 -0.00001 -0.00167 0.00031
O8 -0.00067 -0.00019 0.00012
O9 -0.00298 -0.01387 -0.01388
O10 -0.00001 0.00155 -0.00015
O11 -0.00028 -0.00314 -0.00828
O12 -0.00152 -0.00077 0.00211
O13 0.00662 -0.00455 -0.00148
O14 -0.00008 -0.00080 0.00214
O15 0.00346 -0.00260 -0.09883
O16 -0.00064 0.00001 0.00012
O17 -0.00245 0.00139 0.00048
O18 -0.00110 -0.00067 0.00226
Na1 0.00950 0.00135 -0.00547
Na2 0.00074 0.00041 -0.00028
Na3 0.00223 -0.00025 0.00178
Na4 0.00020 -0.00004 -0.00090
Na5 -0.00096 -0.00042 -0.00321
Na6 -0.00073 0.00002 -0.00006
Na7 0.00062 -0.00059 -0.00032
K1 -0.00108 -0.00236 0.00142
K2 -0.00022 -0.00034 0.00072
K3 0.00080 -0.00223 -0.00451
K4 -0.00239 -0.00014 -0.00316
K5 -0.00702 -0.00276 -0.00108
K6 0.00098 -0.00887 -0.00540
K7 -0.00223 0.00087 0.00098
Ag1 -0.00077 -0.00013 -0.00036
Ag2 0.00258 0.00242 -0.00316
Ag3 -0.00020 0.00166 -0.00073
Ag4 0.01226 0.02087 -0.02505
Ag5 -0.00124 -0.00024 -0.00064
Ag6 0.00179 0.00094 -0.00146
Ag7 0.00170 0.00028 0.00293
Hg1 0.00006 0.00002 -0.00058
Hg2 0.00119 0.00143 -0.00161
Hg3 0.00127 -0.00311 -0.00114
Hg4 -0.00499 0.00073 -0.00610
Hg5 0.00240 -0.00338 0.00081
Hg6 0.00075 -0.00045 0.00049
Hg7 0.00012 0.00043 0.00041
Hg8 -0.00019 0.00149 -0.00086
Tl1 -0.00608 0.03151 -0.00005
Tl2 0.00006 0.00035 -0.00114
Tl3 -0.00329 -0.00568 0.00135
Tl4 -0.00129 0.00198 0.00055
Tl5 0.00006 -0.00063 -0.00143
Tl6 -0.00664 -0.01135 0.16722
Tl7 0.00054 -0.00217 -0.00315

Tl7 moved by 0.01500 0.00000 0.00001
O1 -0.00164 0.00033 0.00135
O2 -0.00779 -0.00011 -0.00211
O3 0.00062 -0.00259 0.00069
O4 0.01922 0.00306 0.02135
O5 -0.00045 -0.00136 -0.00076
O6 0.01664 0.01340 -0.00358
O7 -0.00006 -0.00180 -0.00035
O8 -0.00320 0.00129 0.00309
O9 0.00001 -0.00155 -0.00262
O10 -0.00008 0.00151 0.00131
O11 0.00026 -0.00001 -0.00066
O12 -0.00054 0.00300 -0.00096
O13 0.00214 0.00026 0.00027
O14 0.00157 -0.00091 0.00008
O15 0.00090 -0.00036 0.00161
O16 -0.00298 -0.00072 0.00117
O17 -0.00154 0.00165 -0.00248
O18 0.02934 -0.03258 -0.00598
Na1 0.00022 0.00001 0.00023
Na2 0.00848 0.00026 0.00600
Na3 0.00100 0.00088 -0.00022
Na4 -0.00288 -0.00645 0.00338
Na5 -0.00126 -0.00020 -0.00272
Na6 0.00001 0.00012 0.00087
Na7 0.00451 -0.00361 0.00225
K1 0.00015 -0.00026 -0.00022
K2 0.00020 -0.00037 0.00007
K3 0.00961 0.00884 0.00818
K4 0.00661 -0.00063 -0.00812
K5 -0.00312 0.00047 -0.00177
K6 -0.00071 0.00011 -0.00028
K7 0.00025 0.00000 -0.00213
Ag1 -0.00102 -0.00035 -0.00124
Ag2 0.00095 0.00180 -0.00307
Ag3 -0.00152 0.00056 -0.00211
Ag4 0.00013 -0.00006 0.00247
Ag5 -0.00150 0.00065 -0.00006
Ag6 0.00834 0.00910 0.00732
Ag7 0.00216 0.00103 0.00107
Hg1 0.00262 -0.00038 -0.00057
Hg2 0.00461 -0.00598 -0.00095
Hg3 0.00158 -0.00111 -0.00008
Hg4 0.00126 -0.00105 0.00003
Hg5 0.00011 -0.00203 0.00025
Hg6 -0.00001 -0.00064 0.00008
Hg7 -0.00014 -0.00089 0.00021
Hg8 -0.00084 0.00193 -0.00003
Tl1 -0.00322 -0.00050 0.00117
Tl2 0.02106 0.00927 -0.01348
Tl3 0.00154 0.00118 0.00828
Tl4 0.00037 0.00133 0.00106
Tl5 0.00357 0.00723 -0.00175
Tl6 -0.00100 0.00011 -0.00101
Tl7 -0.11449 -0.00291 -0.01441

Tl7 moved by -0.01500 0.00000 -0.00001
O1 0.00190 0.00036 -0.00138
O2 0.00616 0.00090 0.00083
O3 -0.00196 0.00108 0.00027
O4 -0.01778 -0.00357 -0.01994
O5 -0.00245 -0.00136 -0.00194
O6 -0.01535 -0.01230 0.00401
O7 -0.00056 -0.00138 -0.00054
O8 0.00476 -0.00120 -0.00433
O9 0.00046 -0.00047 0.00072
O10 -0.00024 0.00191 0.00070
O11 -0.00011 -0.00053 -0.00051
O12 -0.00197 -0.00390 0.00340
O13 0.00099 -0.00058 -0.00088
O14 -0.00060 0.00126 -0.00131
O15 -0.00022 -0.00106 -0.00088
O16 0.00284 -0.00146 0.00007
O17 0.00051 -0.00083 0.00231
O18 -0.02816 0.02872 0.00698
Na1 0.00067 -0.00002 -0.00062
Na2 -0.00689 0.00037 -0.00466
Na3 -0.00056 0.00073 0.00040
Na4 0.00293 0.00690 -0.00296
Na5 -0.00081 0.00010 -0.00329
Na6 -0.00161 -0.00009 -0.00010
Na7 -0.00347 0.00271 -0.00233
K1 -0.00019 -0.00009 0.00038
K2 -0.00062 -0.00078 0.00055
K3 -0.01063 -0.00653 -0.00636
K4 -0.00651 0.00003 0.00962
K5 0.00199 0.00227 0.00319
K6 0.00122 0.00022 0.00160
K7 0.00018 0.00062 -0.00064
Ag1 0.00063 -0.00108 0.00035
Ag2 0.00028 0.00137 -0.00382
Ag3 0.00198 0.00184 0.00203
Ag4 -0.00019 -0.00018 0.00198
Ag5 -0.00055 -0.00077 -0.00056
Ag6 -0.00373 -0.00761 -0.00900
Ag7 0.00052 -0.00075 0.00381
Hg1 -0.00222 0.00050 -0.00133
Hg2 -0.00290 0.00742 -0.00006
Hg3 0.00089 -0.00369 -0.00180
Hg4 0.00100 -0.00059 -0.00002
Hg5 0.00016 -0.00224 0.00001
Hg6 0.00023 0.00000 0.00103
Hg7 0.00043 0.00089 -0.00034
Hg8 -0.00020 0.00113 -0.00005
Tl1 -0.00285 0.00196 0.00158
Tl2 -0.02069 -0.00733 0.01279
Tl3 -0.00403 0.00151 -0.00421
Tl4 -0.00029 0.00154 0.00066
Tl5 -0.00313 -0.00701 0.00159
Tl6 -0.00101 -0.00009 -0.00001
Tl7 0.11179 0.00114 0.01315

Tl7 moved by 0.00190 0.01488 0.00001
O1 -0.00157 -0.00042 0.00290
O2 -0.00005 0.00423 0.00004
O3 0.00192 -0.00558 0.00205
O4 0.00534 0.00602 0.01149
O5 -0.00429 -0.00042 -0.00307
O6 0.01345 0.03993 -0.00902
O7 -0.00066 -0.00242 -0.00065
O8 0.00123 -0.00013 -0.00247
O9 0.00044 0.00133 -0.00178
O10 -0.00085 0.00103 0.00217
O11 0.00016 -0.00064 -0.00085
O12 -0.00187 -0.00261 0.00062
O13 0.00217 0.00046 -0.00039
O14 0.00289 -0.00188 0.00121
O15 0.00075 0.00177 0.00140
O16 0.00117 -0.00166 0.00089
O17 0.00089 0.00045 0.00182
O18 -0.01777 0.03093 0.00563
Na1 0.00037 -0.00124 -0.00021
Na2 0.00016 -0.00236 -0.00010
Na3 -0.00007 0.00052 0.00067
Na4 -0.00749 0.01271 -0.00360
Na5 -0.00102 0.00099 -0.00329
Na6 -0.00036 0.00137 0.00089
Na7 -0.00225 -0.00019 -0.00146
K1 0.00000 0.00026 -0.00070
K2 -0.00012 0.00021 -0.00028
K3 0.00863 0.00343 0.00795
K4 0.00217 -0.00472 -0.00216
K5 -0.00134 0.00222 0.00626
K6 -0.00056 0.00093 -0.00257
K7 0.00025 0.00026 -0.00127
Ag1 0.00029 -0.00049 -0.00026
Ag2 0.00108 0.00259 -0.00451
Ag3 -0.00714 0.02966 -0.00335
Ag4 0.00033 0.00104 0.00176
Ag5 0.00239 0.00175 -0.00270
Ag6 0.01693 0.01645 0.01756
Ag7 0.00109 -0.00033 0.00269
Hg1 0.00135 0.00016 -0.00100
Hg2 -0.00081 0.00315 0.00011
Hg3 0.00150 0.00073 0.00060
Hg4 0.00123 -0.00077 0.00016
Hg5 -0.00006 -0.00186 -0.00077
Hg6 -0.00009 0.00000 0.00081
Hg7 0.00019 0.00094 -0.00171
Hg8 0.00016 0.00087 -0.00058
Tl1 -0.00385 -0.00099 0.00324
Tl2 -0.00267 -0.00575 0.00303
Tl3 -0.00194 0.00249 -0.00061
Tl4 0.00060 0.00226 0.00134
Tl5 0.00451 0.01458 -0.00313
Tl6 -0.00081 -0.00070 -0.00059
Tl7 -0.01594 -0.15058 -0.02408

Tl7 moved by -0.00190 -0.01488 -0.00001
O1 0.00186 0.00112 -0.00296
O2 -0.00159 -0.00340 -0.00130
O3 -0.00331 0.00412 -0.00108
O4 -0.00372 -0.00644 -0.00857
O5 0.00134 -0.00227 0.00035
O6 -0.01412 -0.04189 0.01094
O7 0.00006 -0.00075 -0.00022
O8 0.00036 0.00021 0.00120
O9 0.00004 -0.00334 -0.00010
O10 0.00053 0.00240 -0.00016
O11 -0.00001 0.00010 -0.00032
O12 -0.00062 0.00173 0.00183
O13 0.00097 -0.00079 -0.00022
O14 -0.00185 0.00219 -0.00236
O15 -0.00007 -0.00320 -0.00072
O16 -0.00129 -0.00053 0.00033
O17 -0.00193 0.00034 -0.00196
O18 0.01735 -0.03279 -0.00390
Na1 0.00053 0.00123 -0.00019
Na2 0.00118 0.00305 0.00129
Na3 0.00050 0.00110 -0.00048
Na4 0.00781 -0.01251 0.00411
Na5 -0.00106 -0.00110 -0.00273
Na6 -0.00127 -0.00134 -0.00011
Na7 0.00329 -0.00079 0.00142
K1 -0.00004 -0.00062 0.00087
K2 -0.00031 -0.00136 0.00091
K3 -0.00967 -0.00092 -0.00607
K4 -0.00201 0.00418 0.00348
K5 0.00026 0.00053 -0.00489
K6 0.00109 -0.00062 0.00394
K7 0.00018 0.00036 -0.00148
Ag1 -0.00068 -0.00093 -0.00063
Ag2 0.00015 0.00059 -0.00237
Ag3 0.00718 -0.02538 0.00305
Ag4 -0.00038 -0.00126 0.00267
Ag5 -0.00438 -0.00187 0.00206
Ag6 -0.01176 -0.01474 -0.01873
Ag7 0.00158 0.00059 0.00221
Hg1 -0.00098 -0.00004 -0.00090
Hg2 0.00250 -0.00165 -0.00110
Hg3 0.00107 -0.00549 -0.00252
Hg4 0.00103 -0.00086 -0.00015
Hg5 0.00033 -0.00242 0.00103
Hg6 0.00029 -0.00062 0.00028
Hg7 0.00010 -0.00093 0.00154
Hg8 -0.00120 0.00215 0.00046
Tl1 -0.00223 0.00248 -0.00048
Tl2 0.00261 0.00764 -0.00340
Tl3 -0.00056 0.00023 0.00464
Tl4 -0.00051 0.00062 0.00037
Tl5 -0.00412 -0.01454 0.00304
Tl6 -0.00120 0.00071 -0.00041
Tl7 0.01673 0.14768 0.01858

Tl7 moved by 0.00201 0.00466 0.01412
O1 -0.00013 0.00029 -0.00058
O2 -0.00063 0.00299 0.00292
O3 -0.00023 -0.00013 -0.00192
O4 0.02518 0.01064 0.05480
O5 -0.00291 -0.00172 -0.00282
O6 0.00603 0.01173 0.00724
O7 -0.00045 -0.00133 -0.00165
O8 0.00036 -0.00096 -0.00092
O9 -0.00092 -0.00382 -0.00498
O10 0.00045 0.00205 0.00032
O11 0.00014 -0.00074 -0.00035
O12 -0.00255 -0.00296 0.00232
O13 0.00199 -0.00068 -0.00113
O14 0.00182 -0.00034 0.00132
O15 0.00041 -0.00203 -0.00175
O16 -0.00347 0.00065 -0.00168
O17 -0.00159 0.00115 -0.00044
O18 -0.01177 0.01559 0.01413
Na1 0.00094 0.00002 0.00118
Na2 0.00499 -0.00110 0.00017
Na3 0.00087 0.00126 0.00097
Na4 0.00033 -0.00024 -0.00275
Na5 -0.00105 0.00001 -0.00254
Na6 -0.00109 0.00011 0.00034
Na7 0.00341 -0.00397 -0.00102
K1 0.00026 -0.00107 0.00034
K2 0.00004 -0.00065 0.00119
K3 0.01001 0.00841 0.00282
K4 -0.00659 -0.00146 0.00537
K5 -0.00324 0.00739 0.00854
K6 0.00024 -0.00114 0.00191
K7 0.00010 0.00078 -0.00101
Ag1 -0.00141 0.00016 -0.00054
Ag2 0.00074 0.00146 -0.00088
Ag3 -0.00290 0.01087 -0.00442
Ag4 0.00046 -0.00020 0.00176
Ag5 0.00080 0.00067 -0.00317
Ag6 0.01578 0.01839 0.01626
Ag7 0.00213 -0.00084 0.00260
Hg1 0.00020 0.00005 -0.00082
Hg2 -0.00020 0.00418 -0.00147
Hg3 -0.00001 -0.00251 0.00105
Hg4 0.00085 -0.00142 -0.00060
Hg5 -0.00030 -0.00282 0.00016
Hg6 0.00044 -0.00060 0.00126
Hg7 -0.00075 -0.00271 -0.00017
Hg8 0.00033 0.00020 -0.00082
Tl1 -0.00335 0.00177 0.00392
Tl2 -0.00811 -0.00214 0.00266
Tl3 0.00196 0.00123 0.01823
Tl4 0.00039 0.00223 0.00233
Tl5 0.00060 0.00026 0.00133
Tl6 -0.00066 0.00188 0.00054
Tl7 -0.02792 -0.06887 -0.11945

Tl7 moved by -0.00201 -0.00466 -0.01412
O1 0.00040 0.00039 0.00054
O2 -0.00100 -0.00217 -0.00422
O3 -0.00114 -0.00139 0.00289
O4 -0.02618 -0.01065 -0.05761
O5 -0.00004 -0.00097 0.00010
O6 -0.00447 -0.00935 -0.00714
O7 -0.00016 -0.00185 0.00079
O8 0.00122 0.00104 -0.00035
O9 0.00142 0.00182 0.00315
O10 -0.00077 0.00137 0.00169
O11 0.00001 0.00023 -0.00082
O12 0.00007 0.00206 0.00013
O13 0.00115 0.00035 0.00052
O14 -0.00081 0.00062 -0.00250
O15 0.00027 0.00062 0.00242
O16 0.00339 -0.00286 0.00293
O17 0.00056 -0.00035 0.00032
O18 0.01077 -0.01722 -0.01207
Na1 -0.00003 -0.00004 -0.00156
Na2 -0.00361 0.00175 0.00101
Na3 -0.00044 0.00036 -0.00079
Na4 -0.00024 0.00080 0.00313
Na5 -0.00103 -0.00011 -0.00348
Na6 -0.00053 -0.00008 0.00043
Na7 -0.00241 0.00307 0.00099
K1 -0.00030 0.00072 -0.00018
K2 -0.00047 -0.00049 -0.00057
K3 -0.01111 -0.00603 -0.00085
K4 0.00664 0.00084 -0.00400
K5 0.00221 -0.00479 -0.00729
K6 0.00029 0.00145 -0.00058
K7 0.00033 -0.00017 -0.00175
Ag1 0.00103 -0.00159 -0.00035
Ag2 0.00049 0.00174 -0.00601
Ag3 0.00330 -0.00819 0.00420
Ag4 -0.00051 -0.00003 0.00268
Ag5 -0.00289 -0.00083 0.00256
Ag6 -0.01046 -0.01624 -0.01755
Ag7 0.00052 0.00111 0.00231
Hg1 0.00018 0.00008 -0.00108
Hg2 0.00187 -0.00269 0.00049
Hg3 0.00255 -0.00227 -0.00295
Hg4 0.00142 -0.00022 0.00062
Hg5 0.00057 -0.00146 0.00011
Hg6 -0.00024 -0.00002 -0.00017
Hg7 0.00105 0.00275 0.00002
Hg8 -0.00137 0.00284 0.00070
Tl1 -0.00273 -0.00025 -0.00115
Tl2 0.00812 0.00405 -0.00302
Tl3 -0.00451 0.00154 -0.01445
Tl4 -0.00031 0.00066 -0.00061
Tl5 -0.00014 -0.00003 -0.00146
Tl6 -0.00134 -0.00189 -0.00153
Tl7 0.02946 0.06198 0.12148
```

### The modes' shifts

Each relaxed mode's eigenvector was applied to the two cells' dynamical matrices, which gives its frequency in each to first order and keeps the modes paired. The bulk modulus from the two cells is 0.9123/0.02400 = 38.0 GPa. For the highest mode the slope is (627.95 − 622.66)/0.9123 = 5.81 cm⁻¹ per GPa, and its Grüneisen parameter, the modulus times the slope over the frequency, is 38.0 × 5.81/625.3 = 0.35. An error bar is half the difference between the slopes from squeezing and from stretching, so it holds both the noise and the curvature.

| cm⁻¹ | Symmetry | Squeezed | Stretched | Slope (cm⁻¹ per GPa) | Grüneisen parameter | Kinetic energy and motion |
| --- | --- | --- | --- | --- | --- | --- |
| 21.85 | A | 23.20 | 20.89 | 2.54 ± 0.35 | 4.42 | Hg 69%, Ag 20% |
| 23.57 | A | 24.26 | 23.06 | 1.32 ± 0.16 | 2.12 | Hg 69% |
| 27.51 | A | 27.60 | 27.55 | 0.05 ± 0.13 | 0.07 | Hg 48%, Ag 23%, Tl 20% |
| 29.60 | A | 29.81 | 29.58 | 0.25 ± 0.20 | 0.32 | Hg 59%, Ag 20%, Tl 17% |
| 31.00 | A | 31.25 | 30.86 | 0.43 ± 0.11 | 0.52 | Hg 56%, Ag 21%, Tl 16% |
| 32.36 | A | 33.48 | 31.51 | 2.16 ± 0.25 | 2.54 | Hg 51%, Tl 28% |
| 34.30 | A | 34.77 | 33.93 | 0.92 ± 0.09 | 1.02 | Hg 53%, Tl 27% |
| 36.36 | A | 36.84 | 35.98 | 0.95 ± 0.09 | 0.99 | Hg 50%, Ag 20%, Tl 16% |
| 36.72 | A | 36.95 | 36.54 | 0.45 ± 0.05 | 0.46 | Hg 61%, Ag 19% |
| 38.69 | A | 39.37 | 38.23 | 1.25 ± 0.21 | 1.23 | Ag 44%, Hg 31%, Tl 17% |
| 39.87 | A | 40.63 | 39.21 | 1.56 ± 0.07 | 1.49 | Hg 42%, Tl 36% |
| 41.04 | A | 41.61 | 40.57 | 1.15 ± 0.08 | 1.06 | Hg 50%, Ag 26%, Tl 16% |
| 42.76 | A | 43.61 | 42.05 | 1.72 ± 0.11 | 1.53 | Hg 56%, Tl 19%, Ag 16% |
| 44.26 | A | 44.51 | 44.05 | 0.50 ± 0.03 | 0.43 | Hg 35%, Ag 31%, Tl 25% |
| 44.65 | A | 45.11 | 44.30 | 0.89 ± 0.11 | 0.76 | Hg 33%, Tl 31%, Ag 21% |
| 46.42 | A | 47.23 | 45.76 | 1.61 ± 0.12 | 1.32 | Hg 52%, Ag 20% |
| 48.15 | A | 48.49 | 47.86 | 0.69 ± 0.03 | 0.55 | Hg 41%, Tl 31%, Ag 17% |
| 49.62 | A | 50.44 | 48.90 | 1.70 ± 0.06 | 1.30 | Hg 38%, Tl 34%, Ag 16% |
| 50.66 | A | 51.22 | 50.16 | 1.16 ± 0.05 | 0.87 | Hg 47%, Tl 21%, Ag 19% |
| 51.54 | A | 52.01 | 51.13 | 0.96 ± 0.05 | 0.71 | Ag 33%, Tl 31%, Hg 24% |
| 53.39 | A | 54.05 | 52.79 | 1.38 ± 0.02 | 0.98 | Hg 42%, Tl 28%, Ag 22% |
| 54.59 | A | 55.05 | 54.19 | 0.94 ± 0.06 | 0.66 | Tl 42%, Hg 34% |
| 55.01 | A | 55.39 | 54.68 | 0.78 ± 0.03 | 0.54 | Tl 40%, Ag 26%, Hg 23% |
| 56.44 | A | 57.50 | 55.47 | 2.22 ± 0.05 | 1.50 | Hg 37%, Tl 23%, Ag 21% |
| 57.92 | A | 58.82 | 57.10 | 1.88 ± 0.05 | 1.24 | Ag 36%, Hg 28%, Tl 27% |
| 58.10 | A | 58.99 | 57.29 | 1.87 ± 0.03 | 1.22 | Ag 39%, Tl 33%, Hg 19% |
| 60.48 | A | 61.20 | 59.83 | 1.50 ± 0.04 | 0.95 | Tl 50%, Hg 23% |
| 62.17 | A | 63.32 | 61.20 | 2.33 ± 0.14 | 1.42 | Tl 40%, Ag 28%, Hg 23% |
| 62.71 | A | 63.61 | 61.93 | 1.84 ± 0.08 | 1.12 | Hg 35%, Tl 33%, Ag 23% |
| 63.72 | A | 64.41 | 63.10 | 1.43 ± 0.03 | 0.85 | Hg 43%, Tl 31%, Ag 16% |
| 64.09 | A | 65.00 | 63.27 | 1.90 ± 0.05 | 1.13 | Hg 56%, Tl 22% |
| 65.02 | A | 65.68 | 64.44 | 1.36 ± 0.06 | 0.79 | Hg 33%, Ag 31%, Tl 19% |
| 66.47 | A | 67.42 | 65.63 | 1.96 ± 0.06 | 1.12 | Hg 41%, Tl 34% |
| 66.79 | A | 67.89 | 65.81 | 2.28 ± 0.07 | 1.30 | Ag 31%, Tl 29%, Hg 28% |
| 68.63 | A | 70.22 | 67.16 | 3.35 ± 0.05 | 1.86 | Ag 35%, Hg 28%, Tl 21% |
| 69.69 | A | 70.59 | 68.85 | 1.91 ± 0.01 | 1.04 | Hg 49%, Tl 32% |
| 71.07 | A | 71.99 | 70.23 | 1.93 ± 0.04 | 1.03 | Ag 35%, Tl 34%, Hg 15% |
| 71.41 | A | 72.41 | 70.49 | 2.10 ± 0.04 | 1.12 | Hg 40%, Tl 25%, Ag 21% |
| 73.72 | A | 74.53 | 72.96 | 1.72 ± 0.01 | 0.89 | Ag 36%, Tl 25%, Hg 21% |
| 73.91 | A | 75.40 | 72.57 | 3.10 ± 0.10 | 1.59 | Tl 40%, Hg 35%, Ag 15% |
| 75.47 | A | 77.00 | 74.01 | 3.27 ± 0.02 | 1.65 | Ag 29%, K 25%, Hg 23% |
| 76.33 | A | 77.68 | 75.06 | 2.88 ± 0.01 | 1.43 | Ag 29%, Tl 29%, Hg 21% |
| 77.37 | A | 78.51 | 76.33 | 2.39 ± 0.05 | 1.18 | Ag 39%, Tl 24%, Hg 21% |
| 79.86 | A | 81.86 | 78.01 | 4.23 ± 0.05 | 2.01 | Tl 33%, K 32%, Ag 15% |
| 80.28 | A | 81.67 | 78.96 | 2.97 ± 0.02 | 1.41 | Hg 70% |
| 83.28 | A | 84.47 | 82.14 | 2.55 ± 0.02 | 1.16 | Hg 46%, Tl 24%, Ag 18% |
| 85.17 | A | 86.07 | 84.31 | 1.93 ± 0.02 | 0.86 | Ag 45%, Hg 30% |
| 86.19 | A | 87.16 | 85.27 | 2.07 ± 0.01 | 0.91 | Ag 33%, Hg 29%, Tl 24% |
| 87.86 | A | 89.29 | 86.55 | 3.00 ± 0.05 | 1.30 | Tl 36%, K 35% |
| 89.51 | A | 91.19 | 88.02 | 3.47 ± 0.11 | 1.47 | Ag 42%, Tl 20%, Hg 17% |
| 92.49 | A | 94.21 | 90.86 | 3.67 ± 0.02 | 1.51 | Hg 26%, K 24%, Ag 22% |
| 93.21 | A | 94.37 | 92.10 | 2.50 ± 0.02 | 1.02 | Tl 34%, Ag 27%, K 23% |
| 96.22 | A | 97.86 | 94.63 | 3.53 ± 0.04 | 1.40 | K 33%, Ag 22%, Tl 21% |
| 96.94 | A | 99.53 | 94.47 | 5.55 ± 0.03 | 2.18 | K 59%, Tl 20% |
| 98.88 | A | 100.40 | 97.46 | 3.22 ± 0.02 | 1.24 | Tl 29%, Hg 25%, Ag 23% |
| 101.06 | A | 102.72 | 99.51 | 3.52 ± 0.01 | 1.32 | K 36%, Ag 23%, Tl 18% |
| 102.28 | A | 104.39 | 100.27 | 4.51 ± 0.02 | 1.68 | K 43%, Ag 20% |
| 103.67 | A | 105.75 | 101.68 | 4.46 ± 0.04 | 1.63 | K 39%, Ag 26%, Tl 16% |
| 104.06 | A | 105.45 | 102.77 | 2.93 ± 0.03 | 1.07 | K 36%, Tl 21%, Ag 20% |
| 107.40 | A | 108.91 | 105.94 | 3.26 ± 0.03 | 1.15 | K 38%, Ag 20%, Hg 17% |
| 109.70 | A | 111.49 | 107.99 | 3.84 ± 0.03 | 1.33 | K 42%, Ag 15% |
| 110.45 | A | 111.80 | 109.14 | 2.92 ± 0.03 | 1.00 | K 46%, Ag 18% |
| 114.14 | A | 116.27 | 112.05 | 4.62 ± 0.10 | 1.54 | K 43%, Ag 30% |
| 115.32 | A | 117.17 | 113.56 | 3.96 ± 0.03 | 1.31 | K 42%, Ag 21% |
| 117.73 | A | 120.13 | 115.46 | 5.11 ± 0.01 | 1.65 | K 37%, Ag 32% |
| 118.94 | A | 120.67 | 117.30 | 3.69 ± 0.01 | 1.18 | Ag 35%, K 29% |
| 122.22 | A | 124.26 | 120.21 | 4.44 ± 0.09 | 1.38 | K 28%, Ag 27%, Tl 19% |
| 122.83 | A | 124.49 | 121.25 | 3.55 ± 0.03 | 1.10 | O 31%, Na 21%, Ag 16% |
| 124.73 | A | 126.45 | 123.07 | 3.70 ± 0.03 | 1.13 | Ag 33%, K 22% |
| 128.68 | A | 131.15 | 126.29 | 5.33 ± 0.06 | 1.58 | K 38%, Ag 32%, Tl 16% |
| 130.84 | A | 132.85 | 128.92 | 4.32 ± 0.03 | 1.25 | K 30%, Ag 22%, Na 16% |
| 133.74 | A | 135.41 | 132.12 | 3.61 ± 0.04 | 1.03 | K 34%, Na 23%, O 19% |
| 135.47 | A | 137.57 | 133.43 | 4.54 ± 0.06 | 1.27 | K 30%, O 20%, Na 18% |
| 137.21 | A | 139.13 | 135.38 | 4.11 ± 0.03 | 1.14 | Na 31%, K 21%, Ag 16% |
| 137.28 | A | 139.14 | 135.48 | 4.02 ± 0.05 | 1.11 | K 40%, Na 22%, Ag 16% |
| 138.67 | A | 140.74 | 136.62 | 4.52 ± 0.11 | 1.24 | Ag 33%, K 29%, Tl 18% |
| 140.33 | A | 142.36 | 138.34 | 4.41 ± 0.08 | 1.20 | Ag 40%, K 20%, O 15% |
| 140.84 | A | 142.88 | 138.87 | 4.39 ± 0.05 | 1.18 | K 30%, Tl 24%, Ag 21% |
| 143.25 | A | 146.12 | 140.44 | 6.22 ± 0.11 | 1.65 | K 50%, Ag 22% |
| 146.61 | A | 148.57 | 144.71 | 4.23 ± 0.04 | 1.10 | Na 32%, O 25%, K 23% |
| 149.33 | A | 151.48 | 147.27 | 4.62 ± 0.03 | 1.17 | K 40%, O 19%, Na 16% |
| 151.15 | A | 153.18 | 149.25 | 4.31 ± 0.01 | 1.08 | K 39%, O 23%, Na 21% |
| 153.45 | A | 155.68 | 151.29 | 4.81 ± 0.07 | 1.19 | K 28%, Na 24%, Tl 18% |
| 153.73 | A | 156.08 | 151.47 | 5.05 ± 0.04 | 1.25 | Na 35%, K 30%, O 25% |
| 155.20 | A | 157.65 | 152.86 | 5.26 ± 0.03 | 1.29 | K 40%, Na 22% |
| 158.44 | A | 160.64 | 156.32 | 4.74 ± 0.06 | 1.14 | K 57%, Na 18% |
| 159.95 | A | 161.94 | 158.02 | 4.30 ± 0.06 | 1.02 | K 37%, Na 27%, O 19% |
| 165.00 | A | 167.90 | 162.25 | 6.19 ± 0.01 | 1.43 | Na 43%, K 28%, O 21% |
| 165.71 | A | 167.69 | 163.81 | 4.25 ± 0.03 | 0.98 | Na 34%, O 25%, K 24% |
| 168.18 | A | 169.80 | 166.64 | 3.46 ± 0.03 | 0.78 | K 41%, O 24%, Na 20% |
| 169.26 | A | 172.51 | 166.16 | 6.96 ± 0.05 | 1.56 | Na 39%, K 38% |
| 173.25 | A | 175.25 | 171.33 | 4.29 ± 0.04 | 0.94 | K 37%, O 28%, Na 24% |
| 176.45 | A | 178.41 | 174.57 | 4.21 ± 0.04 | 0.91 | Na 36%, O 25%, K 21% |
| 180.57 | A | 183.19 | 178.07 | 5.62 ± 0.02 | 1.18 | Na 43%, K 22%, O 20% |
| 184.30 | A | 186.96 | 181.61 | 5.86 ± 0.19 | 1.21 | Ag 39%, Na 21%, O 17% |
| 187.42 | A | 189.87 | 185.09 | 5.23 ± 0.03 | 1.06 | Na 44%, O 32% |
| 188.64 | A | 191.44 | 185.90 | 6.07 ± 0.11 | 1.22 | Na 54%, O 18% |
| 189.40 | A | 191.74 | 187.16 | 5.02 ± 0.05 | 1.01 | Na 46%, O 26%, K 16% |
| 194.01 | A | 196.86 | 191.26 | 6.14 ± 0.07 | 1.20 | Na 45%, O 29% |
| 197.15 | A | 199.92 | 194.48 | 5.97 ± 0.07 | 1.15 | K 31%, O 31%, Na 30% |
| 202.21 | A | 205.36 | 199.19 | 6.77 ± 0.05 | 1.27 | Na 49%, O 37% |
| 205.33 | A | 207.95 | 202.85 | 5.59 ± 0.01 | 1.03 | O 50%, Na 32% |
| 212.81 | A | 214.67 | 211.02 | 4.00 ± 0.03 | 0.71 | O 64%, Na 23% |
| 215.69 | A | 218.62 | 212.85 | 6.33 ± 0.09 | 1.12 | Na 58%, O 33% |
| 216.57 | A | 218.34 | 214.88 | 3.80 ± 0.03 | 0.67 | O 60%, Na 26% |
| 218.72 | A | 221.24 | 216.35 | 5.35 ± 0.02 | 0.93 | O 58%, Na 26% |
| 222.50 | A | 224.70 | 220.36 | 4.75 ± 0.08 | 0.81 | Na 45%, O 42% |
| 224.03 | A | 226.02 | 222.11 | 4.28 ± 0.04 | 0.73 | Na 46%, O 40% |
| 229.57 | A | 232.43 | 226.86 | 6.11 ± 0.03 | 1.01 | O 59%, Na 29% |
| 230.81 | A | 234.76 | 227.03 | 8.47 ± 0.07 | 1.39 | O 69%, Na 20% |
| 233.11 | A | 235.61 | 230.67 | 5.41 ± 0.08 | 0.88 | Na 56%, O 34% |
| 238.15 | A | 241.17 | 235.21 | 6.53 ± 0.09 | 1.04 | Na 58%, O 28% |
| 245.53 | A | 248.86 | 242.30 | 7.19 ± 0.11 | 1.11 | O 66%, Na 25% |
| 249.88 | A | 253.05 | 246.84 | 6.80 ± 0.06 | 1.03 | O 55%, Na 37% |
| 252.41 | A | 255.39 | 249.51 | 6.44 ± 0.10 | 0.97 | O 52%, Na 40% |
| 258.60 | A | 261.20 | 256.09 | 5.60 ± 0.06 | 0.82 | O 71%, Na 21% |
| 260.99 | A | 264.95 | 257.13 | 8.57 ± 0.16 | 1.25 | O 70%, Na 25% |
| 266.49 | A | 271.54 | 261.55 | 10.96 ± 0.19 | 1.56 | O 75%, Na 20% |
| 275.91 | A | 279.54 | 272.37 | 7.86 ± 0.13 | 1.08 | O 72%, Na 25% |
| 278.46 | A | 282.00 | 275.00 | 7.67 ± 0.13 | 1.05 | O 73%, Na 24% |
| 284.89 | A | 288.16 | 281.67 | 7.11 ± 0.14 | 0.95 | O 79%, Na 15% |
| 289.01 | A | 293.28 | 284.80 | 9.30 ± 0.20 | 1.22 | O 71%, Na 26% |
| 294.26 | A | 298.07 | 290.47 | 8.32 ± 0.23 | 1.07 | O 80%, Na 16% |
| 294.87 | A | 298.81 | 291.03 | 8.52 ± 0.15 | 1.10 | O 82% |
| 298.70 | A | 302.47 | 294.98 | 8.22 ± 0.18 | 1.05 | O 84% |
| 304.15 | A | 308.49 | 299.89 | 9.43 ± 0.19 | 1.18 | O 78%, Na 18% |
| 306.33 | A | 310.56 | 302.13 | 9.24 ± 0.24 | 1.15 | O 67%, Na 30% |
| 309.24 | A | 312.64 | 305.83 | 7.47 ± 0.22 | 0.92 | O 77%, Na 17% |
| 313.06 | A | 316.67 | 309.48 | 7.88 ± 0.19 | 0.96 | O 85% |
| 316.61 | A | 321.14 | 312.16 | 9.84 ± 0.20 | 1.18 | O 79%, Na 16% |
| 318.18 | A | 322.13 | 314.29 | 8.60 ± 0.19 | 1.03 | O 78%, Na 19% |
| 321.52 | A | 326.19 | 316.89 | 10.19 ± 0.25 | 1.20 | O 80% |
| 330.53 | A | 334.18 | 326.93 | 7.95 ± 0.17 | 0.91 | O 75%, Na 21% |
| 334.89 | A | 338.17 | 331.61 | 7.19 ± 0.21 | 0.82 | O 81% |
| 338.90 | A | 342.57 | 335.23 | 8.05 ± 0.24 | 0.90 | O 81%, Na 15% |
| 343.85 | A | 346.99 | 340.66 | 6.94 ± 0.24 | 0.77 | O 74%, Na 22% |
| 353.20 | A | 356.80 | 349.57 | 7.92 ± 0.26 | 0.85 | O 85% |
| 360.09 | A | 363.60 | 356.42 | 7.87 ± 0.40 | 0.83 | O 60%, Na 38% |
| 366.64 | A | 372.12 | 361.07 | 12.11 ± 0.44 | 1.26 | O 91% |
| 373.96 | A | 379.89 | 367.92 | 13.12 ± 0.50 | 1.33 | O 89% |
| 376.75 | A | 381.45 | 372.00 | 10.36 ± 0.35 | 1.05 | O 78%, Na 19% |
| 386.49 | A | 391.43 | 381.45 | 10.94 ± 0.43 | 1.08 | O 92% |
| 398.12 | A | 404.23 | 391.93 | 13.48 ± 0.47 | 1.29 | O 87% |
| 408.84 | A | 414.83 | 402.78 | 13.21 ± 0.45 | 1.23 | O 95% |
| 419.75 | A | 424.48 | 414.90 | 10.50 ± 0.44 | 0.95 | O 93% |
| 423.32 | A | 425.97 | 420.35 | 6.16 ± 0.53 | 0.55 | O 91%; stretches Ag–O |
| 435.64 | A | 439.78 | 431.33 | 9.26 ± 0.45 | 0.81 | O 92% |
| 446.14 | A | 449.60 | 442.54 | 7.75 ± 0.37 | 0.66 | O 96% |
| 453.24 | A | 458.55 | 447.85 | 11.74 ± 0.43 | 0.98 | O 93% |
| 466.10 | A | 469.44 | 462.71 | 7.37 ± 0.27 | 0.60 | O 97% |
| 471.50 | A | 475.68 | 467.24 | 9.25 ± 0.36 | 0.75 | O 96% |
| 479.85 | A | 482.56 | 477.10 | 5.99 ± 0.22 | 0.47 | O 96% |
| 502.28 | A | 502.90 | 501.55 | 1.48 ± 0.16 | 0.11 | O 98%; stretches Hg–O |
| 511.38 | A | 512.38 | 510.26 | 2.32 ± 0.21 | 0.17 | O 89%; stretches Hg–O |
| 553.05 | A | 555.01 | 551.09 | 4.29 ± 0.14 | 0.29 | O 98%; stretches Hg–O |
| 556.85 | A | 558.59 | 555.13 | 3.80 ± 0.09 | 0.26 | O 89%; stretches Hg–O |
| 590.32 | A | 592.09 | 588.59 | 3.83 ± 0.07 | 0.25 | O 89%; stretches Hg–O |
| 604.39 | A | 606.87 | 601.83 | 5.52 ± 0.24 | 0.35 | O 100%; stretches Hg–O |
| 625.34 | A | 627.95 | 622.66 | 5.81 ± 0.25 | 0.35 | O 88%; stretches Hg–O |

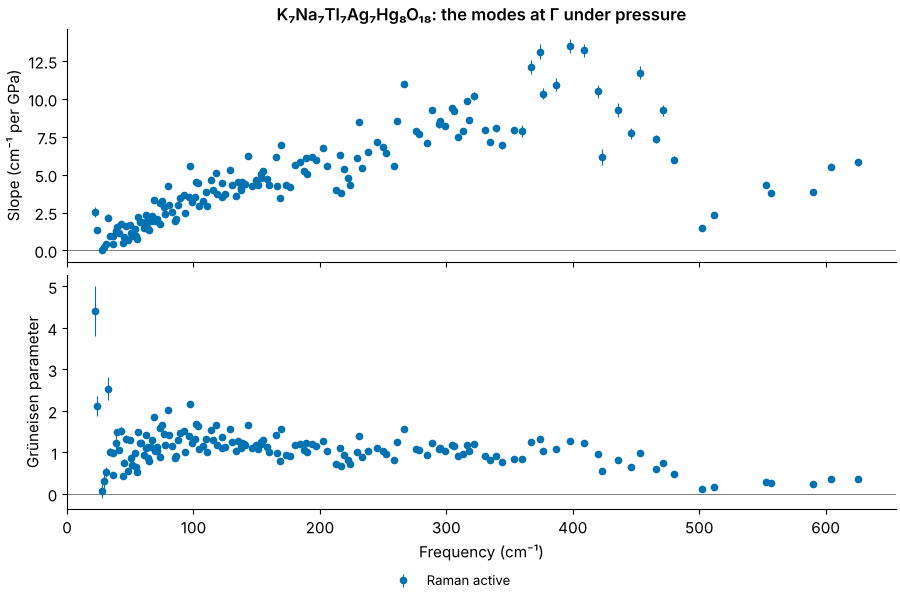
The slope with pressure (top) and the Grüneisen parameter (bottom) of each mode at Γ of polymorph F1 of K7Na7Tl7Ag7Hg8O18. An error bar is half the difference between the slopes from squeezing and from stretching.

The error bars are numerical, and rounded up. They leave out the functional's own error, which is usually the larger, and all effects of temperature.


```
Our DFT code, r²SCAN+rVV10, the forces in the squeezed cell: 54 atoms (P1 at rest), 4×3×3 k-points, 500 eV, 6 s (median of 325 runs) on one NVIDIA H100 GPU
Our DFT code, r²SCAN+rVV10, the forces in the stretched cell: 54 atoms (P1 at rest), 4×3×3 k-points, 500 eV, 6 s (median of 325 runs) on one NVIDIA H100 GPU
```

## Thermal expansion and heat capacity of polymorph F1

The phonons here are calculated in the learned interatomic potential that was used for the structure search.

A harmonic crystal doesn't expand. A real one does because its frequencies change with strain, so that straining it can lower the phonons' free energy at the cost of some elastic energy. Two routes are taken. The first expands to first order about the static structure, which gives every direction. The second finds the least of the free energy over several volumes, which also gives the bulk modulus against temperature, but it keeps the static shape of the cell at each volume. Neither includes the change of frequency that the phonons' own amplitudes bring.

Polymorph F1's values are those of ordering F1-1 (P1, 54 atoms) alone. It stands for 100% of the weight at 300 K, which is its own and that of any other orderings that weren't calculated and are assigned to it. It is periodic, so disorder among the sites isn't included.

### Polymorph F1

The ordering (P1, 54 atoms) was taken from DFT and relaxed again in the learned potential, since phonons need a structure at rest in the forces that are used. Its volume went from 18.976 to 18.977 Å³ per atom, a change of 0.0%, and the furthest that an atom moved within the cell was 0.107 Å. The conventional cell is then a = 8.851, b = 10.811 and c = 11.489 Å, with α = 70.9°, β = 82.0° and γ = 82.5°.

The force constants come from moving each of the 54 atoms of the primitive cell by ±0.02 Å along three axes, in a supercell of 2268 atoms whose shortest repeat is 37.4 Å. On a mesh of 8×6×6 wave vectors, which avoids Γ, the frequencies reach 19.44 THz and average 5.65 THz. The lowest is 0.10 THz, so none is imaginary.

The mesh's modes are spread as follows, per atom of the crystal. Each mode is divided among the elements by their shares of its kinetic energy.

| Frequency (THz) | All | O | Na | K | Ag | Hg | Tl |
| --- | --- | --- | --- | --- | --- | --- | --- |
| 0.00 to 0.65 | 0.0491 | 0.0018 | 0.0011 | 0.0019 | 0.0088 | 0.0260 | 0.0095 |
| 0.65 to 1.30 | 0.2341 | 0.0086 | 0.0034 | 0.0101 | 0.0443 | 0.1178 | 0.0498 |
| 1.30 to 1.94 | 0.3461 | 0.0147 | 0.0055 | 0.0215 | 0.0757 | 0.1264 | 0.1023 |
| 1.94 to 2.59 | 0.3125 | 0.0129 | 0.0049 | 0.0401 | 0.0826 | 0.0903 | 0.0817 |
| 2.59 to 3.24 | 0.2090 | 0.0120 | 0.0080 | 0.0616 | 0.0469 | 0.0348 | 0.0457 |
| 3.24 to 3.89 | 0.2034 | 0.0197 | 0.0205 | 0.0711 | 0.0498 | 0.0169 | 0.0254 |
| 3.89 to 4.54 | 0.2032 | 0.0278 | 0.0345 | 0.0626 | 0.0411 | 0.0072 | 0.0300 |
| 4.54 to 5.18 | 0.1826 | 0.0357 | 0.0496 | 0.0661 | 0.0103 | 0.0037 | 0.0172 |
| 5.18 to 5.83 | 0.1316 | 0.0329 | 0.0510 | 0.0208 | 0.0134 | 0.0046 | 0.0088 |
| 5.83 to 6.48 | 0.1100 | 0.0412 | 0.0456 | 0.0134 | 0.0029 | 0.0032 | 0.0037 |
| 6.48 to 7.13 | 0.1295 | 0.0683 | 0.0453 | 0.0089 | 0.0028 | 0.0013 | 0.0029 |
| 7.13 to 7.77 | 0.1031 | 0.0562 | 0.0375 | 0.0051 | 0.0011 | 0.0010 | 0.0022 |
| 7.77 to 8.42 | 0.0629 | 0.0463 | 0.0137 | 0.0012 | 0.0007 | 0.0003 | 0.0007 |
| 8.42 to 9.07 | 0.1139 | 0.0877 | 0.0210 | 0.0016 | 0.0021 | 0.0005 | 0.0010 |
| 9.07 to 9.72 | 0.0989 | 0.0792 | 0.0154 | 0.0006 | 0.0023 | 0.0003 | 0.0010 |
| 9.72 to 10.37 | 0.0657 | 0.0528 | 0.0103 | 0.0004 | 0.0011 | 0.0002 | 0.0008 |
| 10.37 to 11.01 | 0.0576 | 0.0421 | 0.0137 | 0.0008 | 0.0005 | 0.0001 | 0.0004 |
| 11.01 to 11.66 | 0.0493 | 0.0438 | 0.0039 | 0.0002 | 0.0002 | 0.0001 | 0.0010 |
| 11.66 to 12.31 | 0.0397 | 0.0367 | 0.0016 | 0.0001 | 0.0001 | 0.0001 | 0.0010 |
| 12.31 to 12.96 | 0.0287 | 0.0263 | 0.0003 | 0.0000 | 0.0016 | 0.0000 | 0.0004 |
| 12.96 to 13.61 | 0.0439 | 0.0410 | 0.0004 | 0.0003 | 0.0004 | 0.0007 | 0.0009 |
| 13.61 to 14.25 | 0.0401 | 0.0380 | 0.0006 | 0.0002 | 0.0001 | 0.0001 | 0.0011 |
| 14.25 to 14.90 | 0.0451 | 0.0436 | 0.0004 | 0.0001 | 0.0001 | 0.0001 | 0.0009 |
| 14.90 to 15.55 | 0.0104 | 0.0100 | 0.0001 | 0.0000 | 0.0000 | 0.0000 | 0.0003 |
| 15.55 to 16.20 | 0.0370 | 0.0348 | 0.0001 | 0.0000 | 0.0000 | 0.0020 | 0.0000 |
| 16.85 to 17.49 | 0.0370 | 0.0345 | 0.0003 | 0.0000 | 0.0000 | 0.0022 | 0.0000 |
| 17.49 to 18.14 | 0.0180 | 0.0160 | 0.0001 | 0.0000 | 0.0000 | 0.0019 | 0.0000 |
| 18.14 to 18.79 | 0.0190 | 0.0188 | 0.0000 | 0.0000 | 0.0000 | 0.0001 | 0.0000 |
| 18.79 to 19.44 | 0.0185 | 0.0163 | 0.0000 | 0.0000 | 0.0000 | 0.0022 | 0.0000 |

#### Heat capacity and entropy

With x = hν/kT, a mode adds k·x²eˣ/(eˣ − 1)² to the heat capacity, k[x/(eˣ − 1) − ln(1 − e⁻ˣ)] to the entropy, and hν/2 + kT ln(1 − e⁻ˣ) to the free energy. These are averaged over the mesh, and given per atom. The mean square frequency is 50.89 THz², which corresponds to a Debye temperature of (h/k)·√(5⟨ν²⟩/3) = 442 K.

| T (K) | Free energy (meV) | Energy (meV) | Entropy (k) | Cv (k) | Cv (J/(g K)) |
| --- | --- | --- | --- | --- | --- |
| 0 | 35.05 | 35.05 | 0.0000 | 0.0000 | 0.0000 |
| 30 | 34.73 | 35.70 | 0.3747 | 0.6415 | 0.0638 |
| 40 | 34.31 | 36.36 | 0.5942 | 0.8906 | 0.0886 |
| 50 | 33.70 | 37.22 | 0.8167 | 1.1061 | 0.1100 |
| 75 | 31.36 | 40.09 | 1.3503 | 1.5310 | 0.1523 |
| 100 | 27.92 | 43.74 | 1.8353 | 1.8405 | 0.1831 |
| 125 | 23.49 | 47.96 | 2.2721 | 2.0717 | 0.2061 |
| 150 | 18.16 | 52.62 | 2.6660 | 2.2470 | 0.2235 |
| 200 | 5.16 | 62.86 | 3.3481 | 2.4860 | 0.2473 |
| 250 | −10.53 | 73.91 | 3.9198 | 2.6330 | 0.2619 |
| 300 | −28.50 | 85.48 | 4.4088 | 2.7275 | 0.2713 |
| 350 | −48.43 | 97.37 | 4.8344 | 2.7909 | 0.2777 |
| 400 | −70.09 | 109.50 | 5.2101 | 2.8352 | 0.2821 |
| 450 | −93.27 | 121.79 | 5.5460 | 2.8670 | 0.2852 |
| 500 | −117.83 | 134.19 | 5.8493 | 2.8906 | 0.2876 |
| 600 | −170.59 | 159.25 | 6.3794 | 2.9225 | 0.2907 |
| 700 | −227.56 | 184.53 | 6.8315 | 2.9423 | 0.2927 |
| 800 | −288.16 | 209.94 | 7.2253 | 2.9555 | 0.2940 |
| 900 | −351.95 | 235.45 | 7.5740 | 2.9646 | 0.2949 |
| 1000 | −418.59 | 261.03 | 7.8867 | 2.9712 | 0.2956 |

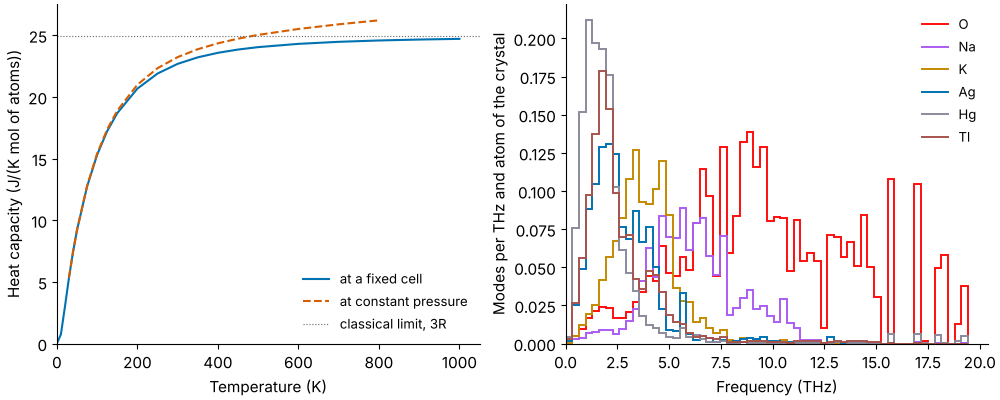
The lattice's heat capacity in F1 (left), and the density of the phonons from which it comes, divided among the elements by their shares of each mode's kinetic energy (right). The curve at constant pressure ends before the strain from warming passes 1.7% in the mean or 3% in one direction.

#### Stiffness

The cell was strained by ±0.6% in each of the six Voigt directions, with shears as engineering strains, and its atoms were relaxed each time. x, y and z are the Cartesian axes in which the conventional cell's unit vectors are a = (1.000, 0.000, 0.000), b = (0.131, 0.991, 0.000), c = (0.139, 0.311, 0.940). Stresses are in GPa, and positive in tension.

| Strain | xx | yy | zz | yz | xz | xy | Energy (meV/atom) | Largest shift (Å) |
| --- | --- | --- | --- | --- | --- | --- | --- | --- |
| +xx | 0.329 | 0.159 | 0.165 | 0.006 | −0.003 | 0.004 | 0.118 | 0.019 |
| −xx | −0.342 | −0.168 | −0.173 | −0.005 | 0.002 | −0.005 | 0.120 | 0.021 |
| +yy | 0.159 | 0.357 | 0.183 | 0.022 | 0.005 | −0.016 | 0.128 | 0.067 |
| −yy | −0.168 | −0.383 | −0.194 | −0.021 | −0.005 | 0.010 | 0.135 | 0.055 |
| +zz | 0.165 | 0.186 | 0.240 | −0.021 | −0.017 | −0.001 | 0.086 | 0.029 |
| −zz | −0.173 | −0.192 | −0.256 | 0.023 | 0.022 | 0.001 | 0.089 | 0.027 |
| +yz | 0.004 | 0.019 | −0.022 | 0.115 | 0.003 | 0.015 | 0.040 | 0.023 |
| −yz | −0.006 | −0.022 | 0.021 | −0.115 | −0.004 | −0.017 | 0.040 | 0.022 |
| +xz | −0.003 | 0.005 | −0.022 | 0.002 | 0.095 | −0.003 | 0.033 | 0.018 |
| −xz | 0.002 | −0.005 | 0.020 | −0.002 | −0.095 | 0.003 | 0.033 | 0.017 |
| +xy | 0.004 | −0.015 | −0.001 | 0.018 | −0.004 | 0.074 | 0.027 | 0.032 |
| −xy | −0.006 | 0.010 | 0.001 | −0.015 | 0.004 | −0.079 | 0.028 | 0.027 |

Each column of the stiffness is the difference between two such stresses over 0.012. So C₁₁ = (0.329 − (−0.342))/0.012 = 56.0 GPa. Making the matrix symmetric and giving it the relaxed structure's symmetry changes no entry by more than 0.2 GPa.

| C (GPa) | xx | yy | zz | yz | xz | xy |
| --- | --- | --- | --- | --- | --- | --- |
| xx | 56.0 | 27.2 | 28.2 | 0.9 | −0.4 | 0.8 |
| yy | 27.2 | 61.7 | 31.4 | 3.5 | 0.8 | −2.1 |
| zz | 28.2 | 31.4 | 41.3 | −3.6 | −3.4 | −0.2 |
| yz | 0.9 | 3.5 | −3.6 | 19.1 | 0.5 | 2.7 |
| xz | −0.4 | 0.8 | −3.4 | 0.5 | 15.8 | −0.6 |
| xy | 0.8 | −2.1 | −0.2 | 2.7 | −0.6 | 12.8 |

Its least eigenvalue is 10.2 GPa, so it resists every strain. Its inverse is the compliance S, and one over the sum of S's upper left nine entries is the static bulk modulus under even pressure, 35.5 GPa.

#### Grüneisen parameters

The force constants were calculated again in each of the twelve strained cells. A mode with eigenvector e and angular frequency ω then has γᵢ = −⟨e|∂D/∂εᵢ|e⟩/(2ω²) = −∂ln ω/∂εᵢ, where D is the dynamical matrix, and its volume parameter is the mean of γ along x, y and z. The optical modes at Γ are these. Modes within 0.005 THz share their mean. No separate long-range electric term is added to the phonons, so the splitting of longitudinal from transverse optical modes is missing at Γ and rough near it.

| Mode | THz | Mostly | γ xx | γ yy | γ zz | γ volume |
| --- | --- | --- | --- | --- | --- | --- |
| 4 | 0.56 | Hg 66% | 4.01 | 10.60 | 9.94 | 8.19 |
| 5 | 0.71 | Hg 74% | 2.00 | 0.67 | 2.20 | 1.62 |
| 6 | 0.82 | Hg 51% | 0.07 | −0.23 | −0.93 | −0.36 |
| 7 | 0.89 | Hg 65% | 2.72 | −0.12 | 3.87 | 2.16 |
| 8 | 0.92 | Hg 60% | 0.59 | 1.23 | 1.44 | 1.09 |
| 9 | 0.97 | Hg 45% | 1.53 | −0.33 | 2.32 | 1.18 |
| 10 | 1.04 | Hg 49% | 1.80 | 2.13 | 0.11 | 1.35 |
| 11 | 1.13 | Hg 48% | 0.47 | 1.06 | 1.16 | 0.90 |
| 12 | 1.14 | Hg 52% | 1.03 | −1.12 | 0.99 | 0.30 |
| 13 | 1.19 | Hg 34% | 1.37 | 1.24 | 1.76 | 1.45 |
| 14 | 1.25 | Ag 39% | 1.13 | −1.44 | 2.01 | 0.57 |
| 15 | 1.26 | Hg 58% | 2.82 | 0.59 | 0.94 | 1.45 |
| 16 | 1.30 | Hg 59% | 2.65 | 0.48 | 2.05 | 1.72 |
| 17 | 1.34 | Hg 44% | 0.53 | 1.40 | 0.32 | 0.75 |
| 18 | 1.36 | Hg 33% | 0.48 | 0.08 | 1.74 | 0.77 |
| 19 | 1.41 | Hg 58% | 1.59 | 1.57 | 1.57 | 1.58 |
| 20 | 1.45 | Hg 43% | 0.21 | 1.35 | 1.12 | 0.89 |
| 21 | 1.48 | Tl 36% | 0.86 | 1.76 | 2.05 | 1.56 |
| 22 | 1.54 | Hg 44% | 0.87 | 0.65 | 1.21 | 0.91 |
| 23 | 1.55 | Ag 34% | −0.15 | 1.02 | 1.11 | 0.66 |
| 24 | 1.61 | Hg 39% | 1.45 | 0.82 | 1.30 | 1.19 |
| 25 | 1.66 | Tl 39% | 1.32 | 0.61 | 0.61 | 0.85 |
| 26 | 1.68 | Hg 46% | 1.16 | 1.12 | 1.20 | 1.16 |
| 27 | 1.69 | Tl 43% | 1.16 | 1.12 | 1.20 | 1.16 |
| 28 | 1.74 | Ag 32% | 1.63 | 0.35 | 1.43 | 1.14 |
| 29 | 1.78 | Tl 38% | 1.50 | −0.27 | 2.78 | 1.33 |
| 30 | 1.83 | Tl 44% | 0.90 | 1.13 | 1.22 | 1.08 |
| 31 | 1.88 | Hg 43% | 1.38 | 0.70 | 1.88 | 1.32 |
| 32 | 1.89 | Hg 43% | 1.38 | 0.70 | 1.88 | 1.32 |
| 33 | 1.91 | Hg 46% | 0.80 | 0.97 | 1.16 | 0.98 |
| 34 | 1.93 | Ag 34% | 1.20 | −0.82 | 0.92 | 0.43 |
| 35 | 1.98 | Hg 35% | 0.90 | 0.92 | 0.98 | 0.93 |
| 36 | 1.99 | Hg 36% | 1.28 | 0.96 | 1.18 | 1.14 |
| 37 | 1.99 | Hg 34% | 1.28 | 0.96 | 1.18 | 1.14 |
| 38 | 2.05 | Ag 40% | 1.64 | 2.10 | 1.78 | 1.84 |
| 39 | 2.08 | Hg 47% | 1.28 | 1.32 | 0.92 | 1.17 |
| 40 | 2.15 | Tl 35% | 1.40 | 1.66 | 1.09 | 1.38 |
| 41 | 2.17 | Ag 34% | 1.97 | 0.85 | 2.08 | 1.63 |
| 42 | 2.21 | Hg 28% | 1.56 | 0.25 | 2.26 | 1.36 |
| 43 | 2.23 | Ag 38% | 1.60 | 0.15 | 1.49 | 1.08 |
| 44 | 2.26 | Hg 38% | 1.64 | 0.95 | 1.48 | 1.36 |
| 45 | 2.28 | Hg 33% | 1.75 | 0.84 | 1.33 | 1.31 |
| 46 | 2.33 | Hg 28% | 1.04 | 0.99 | 1.83 | 1.28 |
| 47 | 2.38 | Ag 39% | 1.29 | 1.01 | 1.20 | 1.17 |
| 48 | 2.40 | Tl 41% | 1.02 | 1.58 | 2.33 | 1.64 |
| 49 | 2.49 | Hg 41% | 1.16 | 1.74 | 1.67 | 1.52 |
| 50 | 2.55 | Ag 44% | 1.58 | 1.99 | 0.35 | 1.31 |
| 51 | 2.62 | Ag 38% | 0.97 | 1.80 | 0.86 | 1.21 |
| 52 | 2.63 | Tl 38% | 0.79 | 0.92 | 1.25 | 0.99 |
| 53 | 2.68 | Ag 35% | 1.46 | 0.93 | 1.62 | 1.34 |
| 54 | 2.80 | Hg 29% | 1.65 | 1.31 | 1.36 | 1.44 |
| 55 | 2.81 | K 51% | 1.93 | 1.31 | 1.63 | 1.63 |
| 56 | 2.88 | K 41% | 1.41 | 1.80 | 1.31 | 1.51 |
| 57 | 2.91 | K 33% | 0.89 | 1.44 | 1.63 | 1.32 |
| 58 | 3.00 | Tl 27% | 1.14 | 1.18 | 1.65 | 1.32 |
| 59 | 3.03 | K 53% | 1.38 | 1.36 | 1.20 | 1.31 |
| 60 | 3.07 | Ag 29% | 2.08 | 1.37 | 1.57 | 1.67 |
| 61 | 3.12 | K 33% | 1.03 | 1.58 | 1.64 | 1.42 |
| 62 | 3.15 | K 33% | 1.03 | 1.60 | 0.90 | 1.18 |
| 63 | 3.24 | K 41% | 0.66 | 1.56 | 1.25 | 1.16 |
| 64 | 3.30 | K 54% | 0.86 | 1.58 | 1.14 | 1.19 |
| 65 | 3.35 | K 40% | 1.05 | 1.21 | 1.41 | 1.22 |
| 66 | 3.43 | Ag 36% | 1.23 | 1.26 | 1.32 | 1.27 |
| 67 | 3.48 | K 34% | 0.85 | 1.35 | 0.76 | 0.99 |
| 68 | 3.50 | K 35% | 1.72 | 1.52 | 1.35 | 1.53 |
| 69 | 3.57 | Ag 34% | 0.86 | 1.47 | 1.35 | 1.23 |
| 70 | 3.67 | K 30% | 1.40 | 2.22 | 0.81 | 1.48 |
| 71 | 3.72 | Ag 27% | 1.32 | 2.20 | 0.95 | 1.49 |
| 72 | 3.74 | Na 24% | 1.17 | 2.99 | 1.08 | 1.75 |
| 73 | 3.86 | K 46% | 1.51 | 0.96 | 1.93 | 1.47 |
| 74 | 3.92 | Na 28% | 0.98 | 2.13 | 1.71 | 1.61 |
| 75 | 3.99 | K 32% | 1.23 | 1.36 | 1.12 | 1.24 |
| 76 | 4.05 | K 33% | 1.73 | 1.60 | 0.87 | 1.40 |
| 77 | 4.07 | Na 41% | 1.12 | 1.36 | 0.66 | 1.05 |
| 78 | 4.16 | K 33% | 1.00 | 1.96 | 0.72 | 1.23 |
| 79 | 4.19 | Ag 46% | 1.29 | 1.16 | 0.89 | 1.11 |
| 80 | 4.23 | K 34% | 1.48 | 1.92 | 1.17 | 1.52 |
| 81 | 4.27 | K 31% | 0.80 | 1.54 | 0.87 | 1.07 |
| 82 | 4.31 | K 30% | 1.48 | 1.71 | 1.16 | 1.45 |
| 83 | 4.42 | K 31% | 1.67 | 1.35 | 0.58 | 1.20 |
| 84 | 4.51 | K 47% | 1.54 | 1.79 | 0.98 | 1.44 |
| 85 | 4.55 | O 38% | 0.68 | 1.17 | 0.83 | 0.89 |
| 86 | 4.60 | K 31% | 1.21 | 1.10 | 0.92 | 1.08 |
| 87 | 4.66 | K 45% | 1.93 | 1.18 | 0.79 | 1.30 |
| 88 | 4.71 | Na 42% | 1.33 | 2.24 | 1.01 | 1.53 |
| 89 | 4.73 | K 41% | 1.43 | 1.88 | 0.77 | 1.36 |
| 90 | 4.84 | K 56% | 1.32 | 1.09 | 0.57 | 0.99 |
| 91 | 4.91 | K 36% | 1.38 | 1.69 | 0.59 | 1.22 |
| 92 | 5.00 | Na 42% | 1.23 | 1.04 | 1.28 | 1.18 |
| 93 | 5.09 | Na 29% | 0.68 | 0.98 | 0.57 | 0.74 |
| 94 | 5.12 | K 42% | 1.34 | 0.95 | 0.51 | 0.94 |
| 95 | 5.26 | K 36% | 1.12 | 1.06 | 0.73 | 0.97 |
| 96 | 5.34 | Na 39% | 1.05 | 1.13 | 0.80 | 0.99 |
| 97 | 5.42 | Na 38% | 0.88 | 1.84 | 0.96 | 1.23 |
| 98 | 5.56 | Na 40% | 1.28 | 1.91 | 1.13 | 1.44 |
| 99 | 5.63 | Na 34% | 1.09 | 1.11 | 0.85 | 1.02 |
| 100 | 5.71 | Na 50% | 1.12 | 1.56 | 1.10 | 1.26 |
| 101 | 5.74 | Na 45% | 0.89 | 0.91 | 0.84 | 0.88 |
| 102 | 5.86 | Na 45% | 0.87 | 0.90 | 1.22 | 1.00 |
| 103 | 5.94 | Na 33% | 1.24 | 1.92 | 0.92 | 1.36 |
| 104 | 6.09 | O 49% | 1.38 | 0.79 | 0.89 | 1.02 |
| 105 | 6.18 | Na 46% | 1.26 | 1.32 | 0.97 | 1.18 |
| 106 | 6.35 | O 62% | 1.11 | 0.79 | 0.35 | 0.75 |
| 107 | 6.41 | Na 72% | 1.55 | 2.66 | 0.81 | 1.68 |
| 108 | 6.55 | O 73% | 2.01 | 1.37 | −0.35 | 1.01 |
| 109 | 6.60 | O 59% | 0.78 | 0.56 | 0.67 | 0.67 |
| 110 | 6.68 | Na 49% | 1.10 | 0.95 | 0.83 | 0.96 |
| 111 | 6.72 | Na 50% | 1.11 | 1.72 | 0.34 | 1.06 |
| 112 | 6.92 | O 63% | 1.09 | 0.57 | 0.57 | 0.74 |
| 113 | 6.94 | Na 46% | 0.85 | 0.94 | 1.26 | 1.01 |
| 114 | 7.04 | O 68% | 0.95 | 0.07 | 1.03 | 0.68 |
| 115 | 7.16 | Na 57% | 1.07 | 1.62 | 0.91 | 1.20 |
| 116 | 7.37 | O 62% | 0.81 | 0.92 | 1.14 | 0.96 |
| 117 | 7.54 | O 54% | 0.54 | 0.97 | 1.14 | 0.88 |
| 118 | 7.57 | O 67% | 1.30 | 1.23 | 1.20 | 1.24 |
| 119 | 7.73 | Na 45% | 0.78 | 0.87 | 0.77 | 0.81 |
| 120 | 7.81 | O 73% | 1.22 | 1.01 | 0.68 | 0.97 |
| 121 | 7.91 | O 72% | 2.18 | 1.43 | 1.49 | 1.70 |
| 122 | 8.13 | O 73% | 0.68 | 0.71 | 1.17 | 0.86 |
| 123 | 8.38 | O 76% | 0.98 | 1.13 | 0.59 | 0.90 |
| 124 | 8.42 | O 76% | 1.26 | 1.23 | 0.83 | 1.11 |
| 125 | 8.57 | O 75% | 1.63 | 1.80 | 0.85 | 1.43 |
| 126 | 8.72 | O 81% | 1.42 | 1.84 | 0.75 | 1.34 |
| 127 | 8.87 | O 74% | 1.37 | 1.15 | 0.56 | 1.03 |
| 128 | 8.94 | O 81% | 1.65 | 1.62 | 0.50 | 1.26 |
| 129 | 9.03 | O 83% | 0.65 | 0.61 | 0.60 | 0.62 |
| 130 | 9.06 | O 79% | 1.45 | 1.08 | 0.80 | 1.11 |
| 131 | 9.22 | O 74% | 1.11 | 1.12 | 1.27 | 1.17 |
| 132 | 9.34 | O 76% | 1.30 | 1.19 | 1.10 | 1.20 |
| 133 | 9.45 | O 80% | 1.07 | 1.69 | 0.78 | 1.18 |
| 134 | 9.49 | O 81% | 1.11 | 1.18 | 0.95 | 1.08 |
| 135 | 9.63 | O 84% | 1.00 | 1.21 | 0.87 | 1.03 |
| 136 | 9.84 | O 75% | 0.99 | 1.66 | 0.53 | 1.06 |
| 137 | 9.99 | O 83% | 0.86 | 1.37 | 0.52 | 0.92 |
| 138 | 10.13 | O 83% | 1.35 | 1.61 | 0.49 | 1.15 |
| 139 | 10.45 | O 74% | 0.90 | 1.03 | 0.66 | 0.86 |
| 140 | 10.56 | O 74% | 0.71 | 1.35 | 0.96 | 1.00 |
| 141 | 10.68 | O 66% | 0.84 | 1.68 | 0.89 | 1.13 |
| 142 | 11.04 | O 84% | 0.74 | 0.91 | 0.83 | 0.83 |
| 143 | 11.20 | O 92% | 1.90 | 1.41 | 1.51 | 1.61 |
| 144 | 11.57 | O 94% | 1.16 | 1.19 | 1.23 | 1.19 |
| 145 | 11.85 | O 92% | 0.65 | 1.61 | 1.03 | 1.10 |
| 146 | 12.11 | O 91% | 1.21 | 1.50 | 1.42 | 1.38 |
| 147 | 12.59 | O 93% | 0.74 | 1.16 | 0.83 | 0.91 |
| 148 | 12.73 | O 92% | 0.70 | 1.09 | 0.76 | 0.85 |
| 149 | 13.15 | O 93% | 0.57 | 1.18 | 0.90 | 0.89 |
| 150 | 13.46 | O 94% | 0.43 | 0.88 | 1.13 | 0.81 |
| 151 | 13.77 | O 96% | 0.37 | 1.80 | 0.59 | 0.92 |
| 152 | 13.85 | O 93% | 0.96 | 1.15 | 0.91 | 1.01 |
| 153 | 14.35 | O 97% | 0.48 | 0.74 | 0.54 | 0.59 |
| 154 | 14.49 | O 96% | 0.49 | 0.79 | 0.67 | 0.65 |
| 155 | 14.81 | O 97% | 0.51 | 0.17 | 0.34 | 0.34 |
| 156 | 15.57 | O 93% | 0.05 | 0.08 | 0.04 | 0.06 |
| 157 | 15.68 | O 95% | 0.08 | 0.28 | 0.00 | 0.12 |
| 158 | 16.96 | O 96% | −0.05 | −0.37 | 0.54 | 0.04 |
| 159 | 17.04 | O 90% | 0.19 | 0.45 | 0.19 | 0.28 |
| 160 | 18.00 | O 89% | −0.15 | −0.77 | 0.64 | −0.09 |
| 161 | 18.32 | O 100% | 1.09 | 0.35 | 0.08 | 0.50 |
| 162 | 19.06 | O 88% | 1.05 | 0.28 | 0.09 | 0.47 |

Over the whole mesh, with the branches numbered by frequency at each wave vector:

| Branch | Range (THz) | Mean γ | Its standard deviation | Heat capacity at 300 K (k) | Mostly |
| --- | --- | --- | --- | --- | --- |
| 1 | 0.10 to 0.53 | 7.68 | 3.18 | 1.000 | Hg 53% |
| 2 | 0.16 to 0.68 | 2.18 | 1.04 | 0.999 | Hg 50% |
| 3 | 0.30 to 0.72 | 2.64 | 1.47 | 0.999 | Hg 58% |
| 4 | 0.54 to 0.79 | 1.69 | 1.11 | 0.999 | Hg 57% |
| 5 | 0.70 to 0.86 | 1.20 | 0.52 | 0.999 | Hg 57% |
| 6 | 0.79 to 0.91 | 0.94 | 0.47 | 0.998 | Hg 51% |
| 7 | 0.83 to 0.98 | 1.21 | 0.48 | 0.998 | Hg 51% |
| 8 | 0.91 to 1.02 | 1.14 | 0.35 | 0.998 | Hg 49% |
| 9 | 0.95 to 1.06 | 1.15 | 0.27 | 0.998 | Hg 49% |
| 10 | 1.01 to 1.11 | 1.20 | 0.24 | 0.998 | Hg 47% |
| 11 | 1.06 to 1.14 | 1.18 | 0.24 | 0.997 | Hg 47% |
| 12 | 1.09 to 1.19 | 1.14 | 0.26 | 0.997 | Hg 50% |
| 13 | 1.16 to 1.22 | 1.19 | 0.26 | 0.997 | Hg 50% |
| 14 | 1.20 to 1.26 | 1.20 | 0.27 | 0.997 | Hg 49% |
| 15 | 1.24 to 1.30 | 1.19 | 0.27 | 0.997 | Hg 46% |
| 16 | 1.27 to 1.34 | 1.20 | 0.27 | 0.996 | Hg 44% |
| 17 | 1.31 to 1.38 | 1.13 | 0.30 | 0.996 | Hg 42% |
| 18 | 1.35 to 1.41 | 1.15 | 0.19 | 0.996 | Hg 41% |
| 19 | 1.38 to 1.45 | 1.09 | 0.21 | 0.996 | Hg 43% |
| 20 | 1.42 to 1.48 | 1.10 | 0.20 | 0.995 | Hg 42% |
| 21 | 1.45 to 1.51 | 1.06 | 0.20 | 0.995 | Hg 40% |
| 22 | 1.50 to 1.55 | 1.05 | 0.23 | 0.995 | Hg 37% |
| 23 | 1.53 to 1.60 | 1.00 | 0.18 | 0.995 | Hg 35% |
| 24 | 1.57 to 1.65 | 1.08 | 0.23 | 0.995 | Hg 36% |
| 25 | 1.60 to 1.67 | 1.04 | 0.21 | 0.994 | Hg 35% |
| 26 | 1.63 to 1.71 | 1.10 | 0.18 | 0.994 | Hg 33% |
| 27 | 1.68 to 1.75 | 1.06 | 0.19 | 0.994 | Tl 33% |
| 28 | 1.72 to 1.77 | 1.05 | 0.17 | 0.994 | Hg 32% |
| 29 | 1.75 to 1.80 | 1.04 | 0.23 | 0.993 | Hg 33% |
| 30 | 1.78 to 1.83 | 1.10 | 0.22 | 0.993 | Hg 34% |
| 31 | 1.81 to 1.87 | 1.10 | 0.21 | 0.993 | Hg 34% |
| 32 | 1.84 to 1.89 | 1.09 | 0.23 | 0.993 | Hg 34% |
| 33 | 1.87 to 1.92 | 1.09 | 0.27 | 0.992 | Hg 33% |
| 34 | 1.91 to 1.95 | 1.05 | 0.21 | 0.992 | Hg 35% |
| 35 | 1.94 to 1.98 | 1.12 | 0.21 | 0.992 | Hg 35% |
| 36 | 1.96 to 2.02 | 1.12 | 0.15 | 0.992 | Hg 35% |
| 37 | 1.99 to 2.06 | 1.22 | 0.19 | 0.991 | Hg 33% |
| 38 | 2.03 to 2.09 | 1.31 | 0.20 | 0.991 | Hg 33% |
| 39 | 2.05 to 2.12 | 1.34 | 0.19 | 0.991 | Hg 33% |
| 40 | 2.08 to 2.16 | 1.41 | 0.21 | 0.990 | Hg 32% |
| 41 | 2.13 to 2.19 | 1.44 | 0.23 | 0.990 | Hg 31% |
| 42 | 2.17 to 2.23 | 1.35 | 0.19 | 0.990 | Hg 31% |
| 43 | 2.21 to 2.26 | 1.35 | 0.17 | 0.989 | Hg 28% |
| 44 | 2.24 to 2.31 | 1.40 | 0.19 | 0.989 | Hg 26% |
| 45 | 2.26 to 2.34 | 1.30 | 0.16 | 0.989 | Hg 29% |
| 46 | 2.31 to 2.39 | 1.29 | 0.15 | 0.988 | Ag 29% |
| 47 | 2.36 to 2.42 | 1.32 | 0.15 | 0.988 | Ag 31% |
| 48 | 2.40 to 2.46 | 1.37 | 0.17 | 0.988 | Ag 28% |
| 49 | 2.44 to 2.51 | 1.34 | 0.11 | 0.987 | Ag 32% |
| 50 | 2.48 to 2.55 | 1.34 | 0.14 | 0.987 | Ag 36% |
| 51 | 2.53 to 2.62 | 1.53 | 0.33 | 0.986 | Ag 27% |
| 52 | 2.57 to 2.66 | 1.56 | 0.29 | 0.985 | K 27% |
| 53 | 2.61 to 2.73 | 1.46 | 0.28 | 0.985 | K 26% |
| 54 | 2.64 to 2.80 | 1.47 | 0.19 | 0.984 | Ag 27% |
| 55 | 2.70 to 2.84 | 1.38 | 0.14 | 0.984 | Ag 29% |
| 56 | 2.80 to 2.90 | 1.36 | 0.13 | 0.983 | K 36% |
| 57 | 2.88 to 2.96 | 1.30 | 0.16 | 0.982 | K 30% |
| 58 | 2.94 to 3.01 | 1.34 | 0.15 | 0.981 | Tl 29% |
| 59 | 2.98 to 3.05 | 1.33 | 0.16 | 0.981 | K 31% |
| 60 | 3.04 to 3.12 | 1.43 | 0.12 | 0.980 | K 38% |
| 61 | 3.10 to 3.20 | 1.26 | 0.15 | 0.979 | K 31% |
| 62 | 3.15 to 3.25 | 1.23 | 0.14 | 0.978 | K 39% |
| 63 | 3.21 to 3.30 | 1.32 | 0.15 | 0.978 | K 41% |
| 64 | 3.29 to 3.37 | 1.29 | 0.13 | 0.977 | K 47% |
| 65 | 3.34 to 3.42 | 1.21 | 0.10 | 0.976 | K 33% |
| 66 | 3.40 to 3.46 | 1.18 | 0.10 | 0.975 | Ag 32% |
| 67 | 3.43 to 3.54 | 1.19 | 0.12 | 0.975 | K 32% |
| 68 | 3.49 to 3.57 | 1.33 | 0.08 | 0.974 | K 40% |
| 69 | 3.55 to 3.62 | 1.27 | 0.08 | 0.973 | K 35% |
| 70 | 3.59 to 3.70 | 1.41 | 0.11 | 0.972 | Ag 27% |
| 71 | 3.66 to 3.74 | 1.50 | 0.14 | 0.971 | K 31% |
| 72 | 3.72 to 3.86 | 1.42 | 0.15 | 0.970 | K 32% |
| 73 | 3.79 to 3.90 | 1.40 | 0.10 | 0.969 | K 37% |
| 74 | 3.85 to 3.95 | 1.42 | 0.17 | 0.968 | K 31% |
| 75 | 3.94 to 4.01 | 1.36 | 0.17 | 0.967 | K 31% |
| 76 | 3.98 to 4.08 | 1.28 | 0.16 | 0.966 | K 27% |
| 77 | 4.04 to 4.12 | 1.22 | 0.15 | 0.965 | K 25% |
| 78 | 4.09 to 4.18 | 1.23 | 0.11 | 0.964 | K 26% |
| 79 | 4.14 to 4.23 | 1.28 | 0.16 | 0.963 | Ag 30% |
| 80 | 4.19 to 4.28 | 1.43 | 0.12 | 0.963 | Ag 29% |
| 81 | 4.25 to 4.32 | 1.38 | 0.11 | 0.962 | K 33% |
| 82 | 4.31 to 4.42 | 1.44 | 0.13 | 0.961 | K 38% |
| 83 | 4.36 to 4.46 | 1.32 | 0.22 | 0.959 | K 36% |
| 84 | 4.44 to 4.54 | 1.21 | 0.19 | 0.958 | K 40% |
| 85 | 4.51 to 4.64 | 1.15 | 0.15 | 0.957 | K 36% |
| 86 | 4.59 to 4.68 | 1.13 | 0.11 | 0.955 | K 34% |
| 87 | 4.65 to 4.75 | 1.17 | 0.14 | 0.954 | K 36% |
| 88 | 4.68 to 4.77 | 1.28 | 0.15 | 0.954 | K 37% |
| 89 | 4.74 to 4.83 | 1.35 | 0.12 | 0.953 | K 32% |
| 90 | 4.81 to 4.88 | 1.13 | 0.12 | 0.951 | K 43% |
| 91 | 4.86 to 4.93 | 1.15 | 0.10 | 0.950 | K 39% |
| 92 | 4.92 to 4.99 | 1.14 | 0.10 | 0.949 | Na 37% |
| 93 | 5.03 to 5.14 | 1.08 | 0.20 | 0.947 | K 40% |
| 94 | 5.10 to 5.20 | 0.81 | 0.11 | 0.945 | K 34% |
| 95 | 5.19 to 5.26 | 0.94 | 0.07 | 0.944 | Na 33% |
| 96 | 5.28 to 5.39 | 1.05 | 0.05 | 0.941 | Na 41% |
| 97 | 5.39 to 5.48 | 1.24 | 0.07 | 0.940 | Na 43% |
| 98 | 5.48 to 5.59 | 1.24 | 0.10 | 0.937 | Na 36% |
| 99 | 5.58 to 5.65 | 1.20 | 0.08 | 0.935 | Ag 29% |
| 100 | 5.68 to 5.78 | 0.94 | 0.11 | 0.933 | Na 44% |
| 101 | 5.73 to 5.81 | 1.02 | 0.09 | 0.932 | Na 48% |
| 102 | 5.82 to 5.88 | 1.04 | 0.07 | 0.930 | Na 45% |
| 103 | 5.94 to 6.05 | 1.26 | 0.08 | 0.927 | K 34% |
| 104 | 6.07 to 6.18 | 1.21 | 0.13 | 0.923 | Na 47% |
| 105 | 6.15 to 6.27 | 1.05 | 0.16 | 0.922 | O 46% |
| 106 | 6.27 to 6.37 | 0.97 | 0.21 | 0.919 | O 50% |
| 107 | 6.35 to 6.45 | 1.32 | 0.25 | 0.917 | Na 53% |
| 108 | 6.53 to 6.62 | 0.98 | 0.06 | 0.913 | O 56% |
| 109 | 6.59 to 6.66 | 0.93 | 0.10 | 0.911 | O 57% |
| 110 | 6.66 to 6.76 | 0.91 | 0.09 | 0.909 | O 47% |
| 111 | 6.72 to 6.81 | 0.96 | 0.11 | 0.908 | Na 44% |
| 112 | 6.82 to 6.94 | 0.93 | 0.10 | 0.905 | O 50% |
| 113 | 6.89 to 7.04 | 0.90 | 0.07 | 0.903 | O 57% |
| 114 | 6.99 to 7.13 | 0.72 | 0.08 | 0.900 | O 61% |
| 115 | 7.16 to 7.24 | 1.15 | 0.10 | 0.897 | Na 56% |
| 116 | 7.34 to 7.48 | 0.97 | 0.05 | 0.891 | O 62% |
| 117 | 7.49 to 7.57 | 0.87 | 0.03 | 0.887 | O 58% |
| 118 | 7.57 to 7.67 | 0.99 | 0.13 | 0.885 | O 58% |
| 119 | 7.68 to 7.78 | 1.06 | 0.21 | 0.882 | O 58% |
| 120 | 7.74 to 7.81 | 1.07 | 0.25 | 0.881 | O 69% |
| 121 | 7.88 to 7.97 | 1.53 | 0.06 | 0.876 | O 72% |
| 122 | 8.13 to 8.24 | 0.90 | 0.03 | 0.868 | O 75% |
| 123 | 8.36 to 8.43 | 0.96 | 0.08 | 0.862 | O 75% |
| 124 | 8.43 to 8.55 | 1.21 | 0.09 | 0.859 | O 74% |
| 125 | 8.54 to 8.72 | 1.25 | 0.10 | 0.856 | O 81% |
| 126 | 8.66 to 8.80 | 1.09 | 0.19 | 0.853 | O 77% |
| 127 | 8.72 to 8.89 | 1.15 | 0.16 | 0.850 | O 77% |
| 128 | 8.83 to 9.01 | 1.05 | 0.16 | 0.847 | O 78% |
| 129 | 8.96 to 9.09 | 1.10 | 0.24 | 0.844 | O 75% |
| 130 | 9.02 to 9.22 | 0.96 | 0.09 | 0.840 | O 80% |
| 131 | 9.18 to 9.33 | 1.18 | 0.13 | 0.836 | O 80% |
| 132 | 9.31 to 9.47 | 1.20 | 0.10 | 0.832 | O 81% |
| 133 | 9.41 to 9.55 | 1.23 | 0.16 | 0.829 | O 79% |
| 134 | 9.47 to 9.67 | 1.05 | 0.11 | 0.825 | O 78% |
| 135 | 9.62 to 9.82 | 1.02 | 0.10 | 0.821 | O 84% |
| 136 | 9.80 to 9.98 | 0.97 | 0.08 | 0.816 | O 76% |
| 137 | 9.95 to 10.11 | 1.10 | 0.10 | 0.809 | O 82% |
| 138 | 10.08 to 10.34 | 0.95 | 0.13 | 0.805 | O 82% |
| 139 | 10.45 to 10.56 | 0.89 | 0.05 | 0.795 | O 73% |
| 140 | 10.56 to 10.68 | 1.02 | 0.06 | 0.790 | O 70% |
| 141 | 10.68 to 10.84 | 1.00 | 0.08 | 0.786 | O 75% |
| 142 | 10.99 to 11.10 | 0.92 | 0.04 | 0.776 | O 83% |
| 143 | 11.20 to 11.51 | 1.50 | 0.08 | 0.767 | O 91% |
| 144 | 11.53 to 11.73 | 1.14 | 0.05 | 0.755 | O 93% |
| 145 | 11.79 to 12.06 | 1.17 | 0.04 | 0.745 | O 92% |
| 146 | 12.08 to 12.35 | 1.30 | 0.05 | 0.734 | O 92% |
| 147 | 12.60 to 12.75 | 0.69 | 0.12 | 0.718 | O 91% |
| 148 | 12.74 to 13.17 | 0.96 | 0.10 | 0.707 | O 93% |
| 149 | 13.17 to 13.36 | 0.86 | 0.03 | 0.697 | O 93% |
| 150 | 13.33 to 13.70 | 0.91 | 0.07 | 0.688 | O 94% |
| 151 | 13.76 to 13.91 | 0.93 | 0.04 | 0.675 | O 95% |
| 152 | 13.87 to 14.19 | 0.99 | 0.04 | 0.668 | O 94% |
| 153 | 14.28 to 14.41 | 0.52 | 0.12 | 0.657 | O 96% |
| 154 | 14.49 to 14.73 | 0.43 | 0.13 | 0.647 | O 97% |
| 155 | 14.81 to 15.04 | 0.61 | 0.11 | 0.635 | O 96% |
| 156 | 15.55 to 15.62 | 0.14 | 0.04 | 0.611 | O 97% |
| 157 | 15.68 to 15.80 | 0.06 | 0.03 | 0.605 | O 92% |
| 158 | 16.96 to 17.02 | −0.04 | 0.03 | 0.559 | O 98% |
| 159 | 17.03 to 17.19 | 0.34 | 0.02 | 0.555 | O 89% |
| 160 | 17.99 to 18.17 | −0.05 | 0.02 | 0.521 | O 89% |
| 161 | 18.26 to 18.33 | 0.48 | 0.01 | 0.512 | O 99% |
| 162 | 19.07 to 19.44 | 0.48 | 0.00 | 0.479 | O 88% |

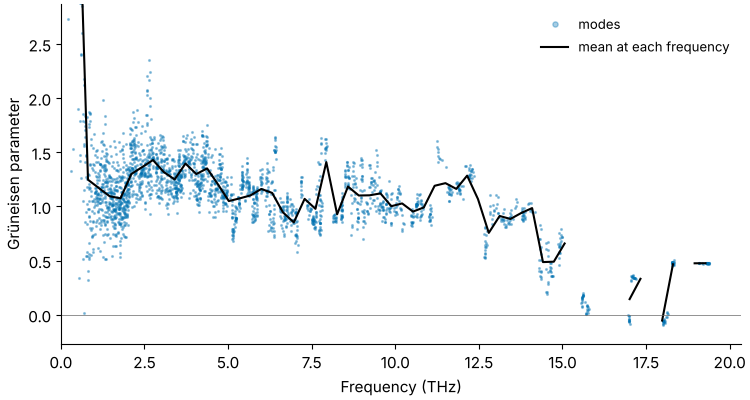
The volume Grüneisen parameters of 2,500 modes of F1 picked at random from the mesh, of which 23 lie outside the plot. A positive one softens as the crystal swells. Modes with a negative one hold 0.7% of the heat capacity at 300 K.

#### Expansion to first order

Warming at a fixed cell builds up a thermal pressure, positive in compression, whose slope with temperature is Σ c·γᵢ/V over the modes, where c is a mode's heat capacity. Letting the cell yield turns that into α = S·Σ c·γ/V. At 300 K, Cv = 2.7275 k per atom and V = 18.977 Å³ per atom, so Cv/V = 1.9844 MPa/K.

| Direction | γ, weighted by heat capacity | Thermal pressure's slope (MPa/K) | α (10⁻⁶/K) |
| --- | --- | --- | --- |
| xx | 1.202 | 2.386 | 18.51 |
| yy | 1.241 | 2.462 | 14.77 |
| zz | 1.166 | 2.314 | 33.34 |
| yz | 0.032 | 0.064 | 4.24 |
| xz | 0.018 | 0.035 | 9.29 |
| xy | 0.064 | 0.126 | 11.14 |

The first three add up to a volume coefficient of 66.6×10⁻⁶/K, and the shears are engineering strains. The tensor's principal values are 10.7, 20.6, 35.3×10⁻⁶/K. Zero-point motion alone swells the static cell by 0.77% in volume. The heat capacity at constant pressure adds T·V·α·C·α, which is 0.0659 k per atom at 300 K.

| T (K) | γ = αBV/Cv | α along a (10⁻⁶/K) | along b | along c | α volume | Volume over the static one (%) | Cp (J/(K mol of atoms)) |
| --- | --- | --- | --- | --- | --- | --- | --- |
| 30 | 1.529 | 2.74 | −1.01 | 18.79 | 20.08 | 0.801 | 5.339 |
| 40 | 1.460 | 4.41 | −0.85 | 23.52 | 26.62 | 0.825 | 7.417 |
| 50 | 1.416 | 5.99 | 0.19 | 26.50 | 32.08 | 0.854 | 9.219 |
| 75 | 1.347 | 9.41 | 3.79 | 30.13 | 42.24 | 0.948 | 12.785 |
| 100 | 1.305 | 12.00 | 7.12 | 31.57 | 49.18 | 1.063 | 15.402 |
| 125 | 1.275 | 13.87 | 9.72 | 32.31 | 54.10 | 1.192 | 17.375 |
| 150 | 1.253 | 15.21 | 11.65 | 32.80 | 57.67 | 1.332 | 18.887 |
| 200 | 1.223 | 16.92 | 14.10 | 33.47 | 62.29 | 1.633 | 20.988 |
| 250 | 1.205 | 17.90 | 15.47 | 33.90 | 64.97 | 1.952 | 22.325 |
| 300 | 1.193 | 18.51 | 16.28 | 34.20 | 66.63 | 2.281 | 23.225 |
| 350 | 1.185 | 18.91 | 16.79 | 34.40 | 67.71 | 2.617 | 23.865 |
| 400 | 1.179 | 19.18 | 17.14 | 34.54 | 68.45 | 2.958 | 24.344 |
| 450 | 1.175 | 19.37 | 17.38 | 34.65 | 68.98 | 3.301 | 24.719 |
| 500 | 1.172 | 19.52 | 17.55 | 34.73 | 69.37 | 3.647 | 25.024 |
| 600 | 1.168 | 19.71 | 17.78 | 34.83 | 69.89 | 4.344 | 25.505 |
| 700 | 1.165 | 19.83 | 17.92 | 34.90 | 70.21 | 5.044 | 25.884 |
| 800 | 1.163 | 19.91 | 18.01 | 34.94 | 70.42 | 5.747 | 26.206 |

Under 30 K the mesh is too coarse for the few modes that count. By 900 K the strain from warming has passed 1.7% in the mean or 3% in one direction, and a theory of first order gives no value.

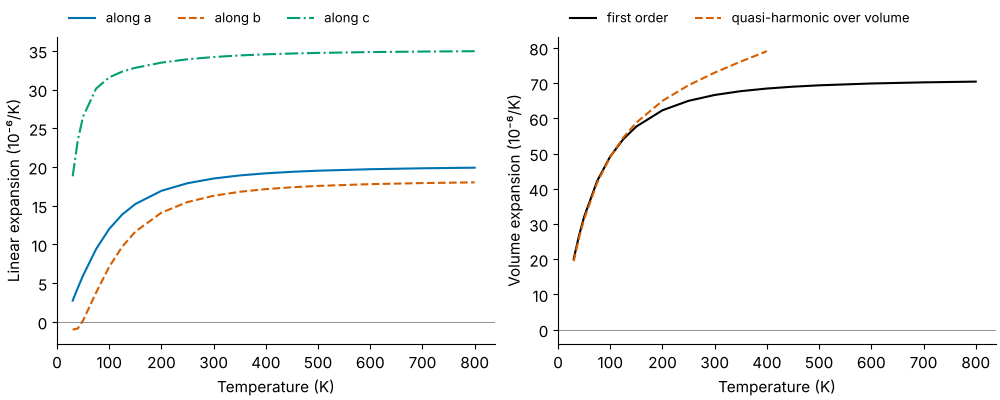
The coefficients of thermal expansion of F1, along the conventional cell's axes to first order (left) and of its volume (right). The first-order curves end before the strain from warming passes 1.7% in the mean or 3% in one direction. The quasi-harmonic curve ends where its least free energy leaves the volumes in the fit, or at 1,000 K.

#### The quasi-harmonic approximation over volume

At each of these volumes the cell's shape and the atoms were relaxed in the static potential, and the phonons were calculated again. Energies are in meV per atom, the static one being measured from the static minimum.

| Change (%) | Volume (Å³/atom) | Static energy | Static pressure (GPa) | Lowest mode (THz) | Mean (THz) | Phonons' free energy at 0 K | 300 K | 600 K | 900 K | In the fit |
| --- | --- | --- | --- | --- | --- | --- | --- | --- | --- | --- |
| −3.5 | 18.312 | 2.79 | 1.397 | 0.08 | 5.837 | 36.21 | −25.43 | −164.78 | −343.33 | yes |
| −2.0 | 18.597 | 0.88 | 0.762 | 0.10 | 5.756 | 35.71 | −26.72 | −167.21 | −346.95 | yes |
| −1.0 | 18.787 | 0.22 | 0.369 | 0.10 | 5.703 | 35.38 | −27.61 | −168.91 | −349.46 | yes |
| 0.0 | 18.977 | 0.00 | 0.000 | 0.11 | 5.651 | 35.05 | −28.50 | −170.59 | −351.95 | yes |
| 1.0 | 19.166 | 0.21 | −0.343 | 0.09 | 5.598 | 34.73 | −29.51 | −172.52 | −354.82 | yes |
| 2.0 | 19.356 | 0.80 | −0.657 | 0.09 | 5.550 | 34.43 | −30.43 | −174.27 | −357.43 | yes |
| 3.5 | 19.641 | 2.35 | −1.083 | 0.10 | 5.485 | 34.02 | −31.64 | −176.58 | −360.85 | yes |
| 5.0 | 19.925 | 4.62 | −1.460 | 0.04i | 5.422 | 33.63 | −32.71 | −178.57 | −363.78 | no |
| 7.0 | 20.305 | 8.57 | −1.886 | 0.09 | 5.341 | 33.13 | −34.09 | −181.25 | −367.79 | no |
| 9.5 | 20.779 | 14.85 | −2.339 | 0.09 | 5.259 | 32.62 | −35.50 | −183.92 | −371.76 | no |

Modes that are imaginary or under 0.1 THz are left out of the sums, and take their entropy with them. So the fit uses the longest run of volumes round the static one in which a real lowest mode keeps a third of its frequency, the share that is left out changes by under 0.05%, the cell relaxed, and the results lie on smooth curves.

The static energy is fitted by a third-order Birch–Murnaghan curve, which gives the calculated pressures within 0.01 GPa, and the phonons' free energy by a parabola, which misses it at 300 K by at most 0.081 meV per atom. Their sum F is least at the equilibrium volume. There B = V·∂²F/∂V², α = (∂s/∂V)/B with s the entropy, and Cp = Cv + T·V·B·α².

| T (K) | Volume (Å³/atom) | B (GPa) | α volume (10⁻⁶/K) | The same to first order | Cp (J/(K mol of atoms)) |
| --- | --- | --- | --- | --- | --- |
| 0 | 19.1197 | 34.6 | 0.0 | 0.0 | 0.000 |
| 50 | 19.1346 | 34.2 | 31.4 | 32.1 | 9.299 |
| 75 | 19.1522 | 33.9 | 41.7 | 42.2 | 12.870 |
| 100 | 19.1741 | 33.5 | 49.1 | 49.2 | 15.490 |
| 125 | 19.1990 | 33.2 | 54.5 | 54.1 | 17.462 |
| 150 | 19.2263 | 32.8 | 58.8 | 57.7 | 18.972 |
| 200 | 19.2860 | 32.1 | 65.0 | 62.3 | 21.069 |
| 250 | 19.3508 | 31.3 | 69.4 | 65.0 | 22.408 |
| 300 | 19.4199 | 30.5 | 73.0 | 66.6 | 23.317 |
| 350 | 19.4926 | 29.8 | 76.1 | 67.7 | 23.975 |
| 400 | 19.5683 | 29.0 | 79.1 | 68.5 | 24.482 |

By 450 K the least free energy has left the volumes in the fit, and no value is given.

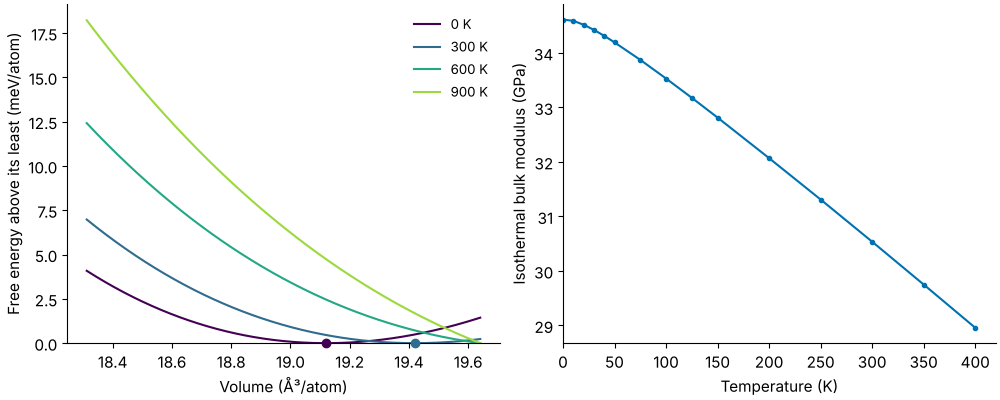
The fitted quasi-harmonic free energy of F1 against volume, each curve measured from its own lowest value, with a dot on each minimum that lies inside the range (left). The bulk modulus is the curvature at the minimum (right).

#### Error bars

The first-order calculation was repeated with a supercell of 864 atoms, a mesh of 6×4×4 and strains of ±1.0%. Its lowest mode is 0.16 THz. At 300 K the two runs give the following.

| Run | α along a (10⁻⁶/K) | along b | along c | α volume | γ = αBV/Cv | Static B (GPa) | Cp (J/(K mol of atoms)) | Entropy (J/(K mol of atoms)) |
| --- | --- | --- | --- | --- | --- | --- | --- | --- |
| Main | 18.51 | 16.28 | 34.20 | 66.63 | 1.19 | 35.53 | 23.23 | 36.66 |
| Repeated | 20.47 | 12.89 | 32.50 | 63.73 | 1.14 | 35.48 | 23.18 | 36.66 |

The fit over volume was repeated without an outer volume.

| Fit | B (GPa) | α volume (10⁻⁶/K) |
| --- | --- | --- |
| All volumes | 30.54 | 72.97 |
| Without the smallest | 32.00 | 67.92 |

The potential was tested against r²SCAN+rVV10 in a cell of 54 atoms of F1, at rest and with every atom moved at random by about 0.06 Å along each axis, one way and then the opposite way. The part of the forces that changes sign is harmonic, and the part that keeps its sign is anharmonic.

| Part | DFT's rms force (eV/Å) | The potential's over DFT's, by least squares | Rms miss |
| --- | --- | --- | --- |
| Harmonic | 0.4880 | 0.98 | 3% |
| Anharmonic | 0.0867 | 0.99 | 5% |

Scaling each set of constants to match DFT gives a further row. The expansion goes as the cubic constants over the square of the harmonic ones, γ as their plain ratio, B as the harmonic ones, and the entropy as −1.5R times their logarithm.

| Value | Source | Arithmetic | Change |
| --- | --- | --- | --- |
| Volume expansion, first order (10⁻⁶/K) | supercell, mesh and strain | 63.73 − 66.63 | −2.90 |
| Volume expansion, first order (10⁻⁶/K) | the two theories | 72.97 − 66.63 | 6.34 |
| Volume expansion, first order (10⁻⁶/K) | the overall force ratio to DFT | 66.63 × (0.98²/0.99 − 1) | −1.99 |
| Volume expansion, quasi-harmonic over volume (10⁻⁶/K) | the two theories | 66.63 − 72.97 | −6.34 |
| Volume expansion, quasi-harmonic over volume (10⁻⁶/K) | the fit's range | 67.92 − 72.97 | −5.05 |
| Volume expansion, quasi-harmonic over volume (10⁻⁶/K) | the overall force ratio to DFT | 72.97 × (0.98²/0.99 − 1) | −2.18 |
| Grüneisen parameter, αBV/Cv | supercell, mesh and strain | 1.14 − 1.19 | −0.05 |
| Grüneisen parameter, αBV/Cv | the two theories | 6.34 × 0.0179, which is BV/Cv in 10⁶ K | 0.11 |
| Grüneisen parameter, αBV/Cv | the overall force ratio to DFT | 1.19 × (0.98/0.99 − 1) | −0.01 |
| Cp (J/(K mol of atoms)) | supercell, mesh and strain | 23.18 − 23.23 | −0.05 |
| Cp (J/(K mol of atoms)) | the expansion's bar | 2 × 7.25/66.63 × 0.55, which is Cp − Cv | 0.12 |
| Vibrational entropy (J/(K mol of atoms)) | supercell, mesh and strain | 36.66 − 36.66 | 0.00 |
| Vibrational entropy (J/(K mol of atoms)) | the overall force ratio to DFT | 1.5R × ln 0.98 | −0.25 |
| Static bulk modulus (GPa) | supercell, mesh and strain | 35.48 − 35.53 | −0.05 |
| Static bulk modulus (GPa) | the overall force ratio to DFT | 35.53 × (1/0.98 − 1) | 0.73 |
| Bulk modulus, quasi-harmonic over volume (GPa) | the fit's range | 32.00 − 30.54 | 1.46 |
| Bulk modulus, quasi-harmonic over volume (GPa) | the overall force ratio to DFT | 30.54 × (1/0.98 − 1) | 0.62 |

A value's bar is the root of the sum of the squares of its changes, and at least one in the last place that is printed.

### The polymorph's values

| At 300 K | Value | Error bar | The bar covers |
| --- | --- | --- | --- |
| Volume expansion, first order (10⁻⁶/K) | 66.6 | ±7.3 | supercell, mesh and strain; the two theories; the overall force ratio to DFT |
| Volume expansion, quasi-harmonic over volume (10⁻⁶/K) | 73.0 | ±8.4 | the two theories; the fit's range; the overall force ratio to DFT |
| Grüneisen parameter, αBV/Cv | 1.19 | ±0.12 | supercell, mesh and strain; the two theories; the overall force ratio to DFT |
| Cp (J/(K mol of atoms)) | 23.23 | ±0.13 | supercell, mesh and strain; the expansion's bar |
| Vibrational entropy (J/(K mol of atoms)) | 36.66 | ±0.25 | supercell, mesh and strain; the overall force ratio to DFT |
| Static bulk modulus (GPa) | 35.5 | ±0.7 | supercell, mesh and strain; the overall force ratio to DFT |
| Bulk modulus, quasi-harmonic over volume (GPa) | 30.5 | ±1.6 | the fit's range; the overall force ratio to DFT |
| Cp (J/(g K)) | 0.278 | ±0.002 | supercell, mesh and strain; the expansion's bar |
| Debye temperature of the hot limit, from the mean square frequency (K) | 442 | not calculated | nothing |

The linear expansion of F1 at 300 K, to first order and in 10⁻⁶/K, is:

| Run | Along a | Along b | Along c | Least principal value | Middle | Greatest |
| --- | --- | --- | --- | --- | --- | --- |
| Main | 18.5 | 16.3 | 34.2 | 10.7 | 20.6 | 35.3 |
| Repeated with other settings | 20.5 | 12.9 | 32.5 | 5.8 | 23.9 | 34.0 |

As a test, six supercells were drawn from the harmonic phonons' own distribution of displacements, with zero-point motion. This is the rms force that the harmonic constants miss in them, as a share of the whole, at the first of 100, 300 and 600 K where it passes 40%. The test's supercell is smaller than the phonons', and has harmonic constants of its own. A large share need not shift an element's mean frequency much.

| T (K) | All atoms of F1 | O | Na | K | Ag | Hg | Tl |
| --- | --- | --- | --- | --- | --- | --- | --- |
| 300 | 37% | 36% | 34% | 44% | 46% | 33% | 37% |
| 600 | 51% | 49% | 55% | 58% | 56% | 53% | 43% |

No bar covers anharmonicity beyond the quasi-harmonic level or the functional's error. The test against DFT enters only as overall ratios of the forces in a fixed cell, and strains nothing, so the potential's error can be far over these bars, most of all in the bulk modulus. In F1 51% of the rms force at 600 K isn't harmonic, so its values at that temperature and above are rough. For Ag in F1 46% of the rms force isn't harmonic at 300 K, so that element's motion is rough from there. No separate long-range electric term is added to the phonons, so the splitting of longitudinal from transverse optical modes is missing at Γ and rough near it. Values above room temperature assume that the phase survives.

The route over volume fits a parabola to the phonons' free energy and entropy. On the same volumes, other polynomials give:

| T (K) | Fit | Volume expansion (10⁻⁶/K) | Bulk modulus (GPa) |
| --- | --- | --- | --- |
| 300 | Parabola, as above | 73.0 | 30.5 |
| 300 | Cubic | 58.7 | 36.6 |
| 300 | Quartic | 52.4 | 41.9 |
| 400 | Parabola, as above | 79.1 | 29.0 |
| 400 | Cubic | 53.2 | 39.4 |
| 400 | Quartic | 39.7 | 51.7 |

So these quasi-harmonic values hang on the fit's order, which no bar covers. The higher orders also follow the noise more, so they don't replace the parabola's.

## Optical properties of K7Na7Tl7Ag7Hg8O18 in polymorph F1

Values are for ordering F1-1 (P1) alone. It stands for 100% of this polymorph's weight at 300 K, which includes any orderings that have no DFT of their own.

#### Set-up

The cell has 54 atoms, and these vectors in Å, which fix the axes x, y and z and all fractional coordinates: a₁ = (8.8544, -0.0182, -0.0240); a₂ = (1.3921, 10.7634, -0.0161); a₃ = (1.5641, 3.5768, 10.7408). The ground state is that of r²SCAN+rVV10 in VASP, at 600 eV on a 2×2×2 mesh, with 618 valence electrons.

```
       N       E                     dE             d eps       ncg     rms          rms(c)
DAV:   1    -0.111765823909E+04   -0.11177E+04   -0.11618E+01  7776   0.173E+01    0.428E+00
DAV:   2    -0.111752226320E+04    0.13598E+00   -0.11851E+00 10032   0.640E+00    0.214E+00
DAV:   3    -0.111751282764E+04    0.94356E-02   -0.17863E-01  9968   0.217E+00    0.116E+00
DAV:   4    -0.111751054851E+04    0.22791E-02   -0.30788E-02  9368   0.107E+00    0.428E-01
DAV:   5    -0.111750926223E+04    0.12863E-02   -0.47526E-03  9536   0.435E-01    0.182E-01
DAV:   6    -0.111750926449E+04   -0.22567E-05   -0.14331E-03  9600   0.155E-01    0.143E-01
DAV:   7    -0.111750917986E+04    0.84625E-04   -0.21488E-04  7216   0.779E-02    0.590E-02
DAV:   8    -0.111750911477E+04    0.65089E-04   -0.51117E-05  4992   0.431E-02    0.110E-02
DAV:   9    -0.111750911008E+04    0.46879E-05   -0.17799E-05  3640   0.285E-02
   1 F= -.11175091E+04 E0= -.11175091E+04  d E =-.358756E-60
```

Its density was then held while many empty bands were found on other meshes. ε₂ is the sum of the squared dipoles of all the vertical transitions at each energy, broadened by Gaussians of 0.1 eV, since tetrahedra need too much memory in so large a cell. This treats electrons and holes as independent, so it has no excitons, no local fields and no transitions that need a phonon. These are the optical run's main settings.

```
ENCUT = 600
NBANDS = 595
ISMEAR = 0
SIGMA = 0.1
METAGGA = R2SCAN
LUSE_VDW = True
BPARAM = 11.95
CPARAM = 0.0093
ICHARG = 11
LOPTICS = True
OMEGAMAX = 120
NEDOS = 12001
CSHIFT = 1e-06
```

#### Convergence

On the 2×1×1 mesh VASP's real part begins with the static tensor:

```
  frequency dependent      REAL DIELECTRIC FUNCTION (independent particle, no local field effects) density-density
     E(ev)        X           Y           Z
    0.000000    7.913739    8.991997    8.119762
```

On the 3×2×2 mesh VASP's real part begins with the static tensor:

```
  frequency dependent      REAL DIELECTRIC FUNCTION (independent particle, no local field effects) density-density
     E(ev)        X           Y           Z
    0.000000    8.086503    8.741893    8.264665
```

| Mesh | Distinct points | Bands | Complete to (eV) | Least direct gap (eV) | ε₁(0) along x | Along y | Along z | Mean |
| --- | --- | --- | --- | --- | --- | --- | --- | --- |
| 2×1×1 | 2 | 608 | 23.42 | 1.012 | 7.904 | 8.983 | 8.112 | 8.333 |
| 3×2×2 | 8 | 608 | 23.29 | 0.993 | 8.080 | 8.735 | 8.256 | 8.357 |

A run is complete up to its top band's lowest level, measured from the valence top. VASP rounds the number of bands up to suit its processors, so two meshes can have unlike numbers. The finer mesh is the one used from here on. As a check, the static limit was also summed directly from the dipoles at the mesh's points, as ε = 1 + (8π e²/V) Σ w r²/ΔE, where r² is the squared dipole as a mean over x, y and z, with e² = 14.400 eV Å, V = 1024.69 Å³ and w each point's weight with its spins. That gives 8.357, against 8.364 from VASP. Up to 21 eV, where both runs are complete, this sum is 8.135 on the coarser mesh and 8.158 on the finer. The table shows how this sum and the oscillator strengths build up with the transitions' energy.

| Up to (eV) | ε₁(0) so far | Electrons' worth of strength |
| --- | --- | --- |
| 1 | 1.017 | 0.01 |
| 2 | 2.755 | 3.05 |
| 3 | 4.687 | 11.77 |
| 4 | 5.784 | 21.52 |
| 5 | 6.430 | 31.12 |
| 6 | 6.863 | 40.78 |
| 7 | 7.163 | 50.11 |
| 8 | 7.370 | 58.73 |
| 10 | 7.633 | 74.34 |
| 12 | 7.799 | 89.12 |
| 14 | 7.911 | 103.11 |
| 16 | 7.996 | 117.13 |
| 18 | 8.063 | 131.68 |
| 20 | 8.124 | 148.06 |
| 22 | 8.192 | 170.25 |
| 24 | 8.257 | 195.79 |
| 26 | 8.297 | 214.21 |
| 28 | 8.320 | 226.65 |
| 30 | 8.335 | 236.01 |
| all | 8.357 | 262.89 |

A complete set of bands would give about the cell's 618 electrons, so 355 are missing, all in transitions above 23.29 eV. One electron's strength at the energy ΔE adds (4π e² ħ²/mV)/ΔE² = 1.35 eV²/ΔE² to the static permittivity. So the permittivity here is too low, by at most 355 × 1.35/23.29² = 0.88, and by less as far as those transitions lie higher.

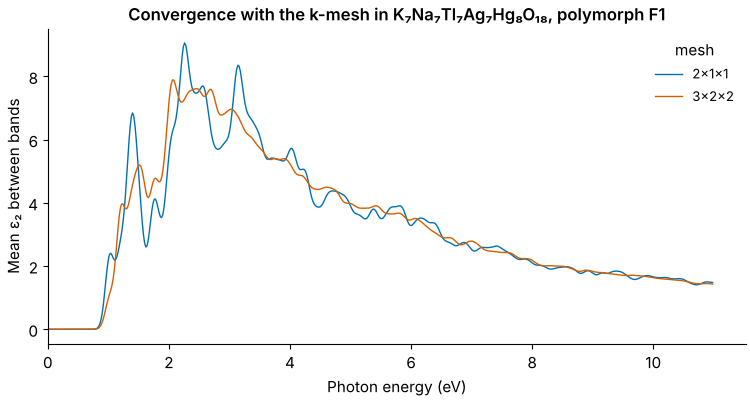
The mean ε₂ of transitions between bands on each k-mesh, as calculated, with no shift and no further smoothing.

#### The gap

The band edges were sought on the finer mesh and in a further run at the held density, at Γ and at the band edges' own points. These are VASP's levels in eV round the gap, where the edges and the least direct gap lie.

```
 k-point     2 :      -0.3333    0.3333    0.5000
  band No.  band energies     occupation
    308       2.8792      2.00000
    309       3.2540      2.00000
    310       4.3931      0.00000
    311       4.5646      0.00000
 k-point     3 :       0.3333    0.0000    0.0000
  band No.  band energies     occupation
    308       2.9754      2.00000
    309       3.1565      2.00000
    310       4.1860      0.00000
    311       4.3607      0.00000
 k-point     1 :       0.3333    0.0000    0.5000
  band No.  band energies     occupation
    308       2.9027      2.00000
    309       3.2280      2.00000
    310       4.2207      0.00000
    311       4.4431      0.00000
```

So r²SCAN+rVV10 has the valence top at (-0.333, 0.333, 0.5) and the conduction bottom at (0.333, 0, 0), and its gap is 4.1860 − 3.2540 = 0.932 eV. The least direct gap is 0.993 eV, at (0.333, 0, 0.5).

A semilocal functional tends to make gaps too narrow, so the levels were calculated again in the hybrid HSE06. A gap needs fewer k-points than a spectrum does. It was run at 500 eV on a 2×2×1 mesh, with the band edges' own points added at no weight where the mesh lacks them. r²SCAN was run first with the same settings and no rVV10, to give the starting orbitals and a gap to compare with.

```
 k-point     5 :      -0.3333    0.3333    0.5000
  band No.  band energies     occupation
    308       2.9113      2.00000
    309       3.2810      2.00000
    310       4.4383      0.00000
    311       4.6153      0.00000
 k-point     2 :       0.5000    0.0000    0.0000
  band No.  band energies     occupation
    308       3.0126      2.00000
    309       3.1738      2.00000
    310       4.1965      0.00000
    311       4.4325      0.00000
```

Its gap is 4.1965 − 3.2810 = 0.916 eV, and its least direct gap among these few points 1.023 eV. The hybrid then took these settings and cycles.

```
ENCUT = 500
NBANDS = 336
GGA = PE
LHFCALC = True
HFSCREEN = 0.20787
PRECFOCK = Fast
```

```
       N       E                     dE             d eps       ncg     rms          rms(c)
DAV:   1    -0.210254173846E+03   -0.21025E+03   -0.70112E+00  5552   0.950E+00    0.390E+00
DAV:   2    -0.210383298754E+03   -0.12912E+00   -0.98081E-01  6976   0.435E+00    0.393E+00
DAV:   3    -0.210374760950E+03    0.85378E-02   -0.94533E-02  6656   0.128E+00    0.298E+00
DAV:   4    -0.210367757712E+03    0.70032E-02   -0.13543E-02  4608   0.539E-01    0.216E+00
DAV:   5    -0.210364120296E+03    0.36374E-02   -0.38107E-03  3016   0.297E-01    0.156E+00
DAV:   6    -0.210362333903E+03    0.17864E-02   -0.31691E-03  2840   0.233E-01    0.113E+00
DAV:   7    -0.210361441469E+03    0.89243E-03   -0.15270E-03  2480   0.215E-01    0.827E-01
DAV:   8    -0.210360989992E+03    0.45148E-03   -0.13132E-03  2328   0.191E-01
   1 F= -.21036099E+03 E0= -.21036099E+03  d E =-.355742E-67
```

These are its levels at every point that was run.

```
 k-point     1 :       0.0000    0.0000    0.0000
  band No.  band energies     occupation
    308       2.6858      2.00000
    309       2.8537      2.00000
    310       4.3862      0.00000
    311       4.6306      0.00000
 k-point     2 :       0.5000    0.0000    0.0000
  band No.  band energies     occupation
    308       2.7373      2.00000
    309       2.9454      2.00000
    310       4.2934      0.00000
    311       4.4991      0.00000
 k-point     3 :       0.0000    0.5000    0.0000
  band No.  band energies     occupation
    308       2.6142      2.00000
    309       2.9087      2.00000
    310       4.5856      0.00000
    311       4.7675      0.00000
 k-point     4 :       0.5000    0.5000    0.0000
  band No.  band energies     occupation
    308       2.6746      2.00000
    309       3.0517      2.00000
    310       4.5798      0.00000
    311       4.7353      0.00000
 k-point     5 :      -0.3333    0.3333    0.5000
  band No.  band energies     occupation
    308       2.6495      2.00000
    309       3.0650      2.00000
    310       4.5272      0.00000
    311       4.7330      0.00000
 k-point     6 :       0.3333    0.0000    0.0000
  band No.  band energies     occupation
    308       2.7331      2.00000
    309       2.9557      2.00000
    310       4.3276      0.00000
    311       4.4823      0.00000
```

The valence top lies at (-0.333, 0.333, 0.5) and the conduction bottom at (0.5, 0, 0), so the gap is 4.2934 − 3.0650 = 1.228 eV. Among these points the least direct gap is 1.348 eV, at (0.5, 0, 0). At the same settings the hybrid thus changes the gap by +0.313 eV. Those settings, with no rVV10, a lower cutoff and fewer points, take the gap from r²SCAN+rVV10's 0.932 to 0.915 eV, which no error bar here covers. Against the gap of the spectrum's own bands, HSE06's lies 1.2284 − 0.9320 = 0.2964 eV higher. Moving all their empty levels up by that puts their least direct gap at 0.993 + 0.296 = 1.29 eV.

For an error bar both were run again on a 1×1×1 mesh. First r²SCAN, then HSE06:

```
 k-point     2 :      -0.3333    0.3333    0.5000
  band No.  band energies     occupation
    308       2.9109      2.00000
    309       3.2882      2.00000
    310       4.4403      0.00000
    311       4.6138      0.00000
 k-point     3 :       0.3333    0.0000    0.0000
  band No.  band energies     occupation
    308       2.9979      2.00000
    309       3.2022      2.00000
    310       4.2243      0.00000
    311       4.4134      0.00000
```

```
 k-point     2 :      -0.3333    0.3333    0.5000
  band No.  band energies     occupation
    308       2.6493      2.00000
    309       3.0748      2.00000
    310       4.5224      0.00000
    311       4.7262      0.00000
 k-point     3 :       0.3333    0.0000    0.0000
  band No.  band energies     occupation
    308       2.7161      2.00000
    309       2.9624      2.00000
    310       4.3305      0.00000
    311       4.4802      0.00000
```

Here the gaps are 4.2243 − 3.2882 = 0.936 eV and 4.3305 − 3.0748 = 1.256 eV, so the hybrid's change is +0.320 eV. HSE06's gaps on the two meshes differ by |1.2284 − 1.2557| = 0.0273 eV.

Heavy atoms' orbitals make up part of the band edges, so r²SCAN was also run with spinors and spin–orbit coupling, self-consistently on a 2×1×1 mesh with the band edges' own points added. These are the edges without the coupling, and then with it, where each level holds one electron.

```
 k-point     3 :      -0.3333    0.3333    0.5000
  band No.  band energies     occupation
    308       2.9142      2.00000
    309       3.2780      2.00000
    310       4.4369      0.00000
    311       4.6149      0.00000
 k-point     2 :       0.5000    0.0000    0.0000
  band No.  band energies     occupation
    308       3.0190      2.00000
    309       3.1692      2.00000
    310       4.1928      0.00000
    311       4.4334      0.00000
```

```
 k-point     3 :      -0.3333    0.3333    0.5000
  band No.  band energies     occupation
    615       2.8923      1.00000
    616       2.9000      1.00000
    617       3.2548      1.00000
    618       3.2694      1.00000
    619       4.3626      0.00000
    620       4.4381      0.00000
    621       4.5577      0.00000
    622       4.6103      0.00000
 k-point     2 :       0.5000    0.0000    0.0000
  band No.  band energies     occupation
    615       2.9983      1.00000
    616       2.9983      1.00000
    617       3.1554      1.00000
    618       3.1554      1.00000
    619       4.1673      0.00000
    620       4.1673      0.00000
    621       4.4087      0.00000
    622       4.4087      0.00000
```

The gap goes from 4.1928 − 3.2780 = 0.915 eV to 4.1673 − 3.2694 = 0.898 eV, a change of -0.017 eV. Added to HSE06's gap, that gives 1.21 eV. The spectrum below leaves the coupling out.

#### Which transitions are allowed

A transition's oscillator strength along an axis is f = ΔE |r|² / (ħ²/2m), with r the dipole between its two states, read from VASP's file WAVEDER. It is added up over degenerate levels, for one spin. ħ²/2m is 3.810 eV Å². Here and below, physical constants are CODATA's. V1 is the highest filled band and C1 the lowest empty one. Here a transition counts as allowed if f reaches 0.05 along some axis, as forbidden if it stays under 0.001, and as weak in between. These are the lowest at the points of the further run, among those from at most the 11 highest filled bands to at most the 7 lowest empty ones, with r²SCAN+rVV10's own energies.

At (0.333, 0, 0.5):

| ΔE (eV) | From | To | r² along x, y, z (Å²) | f along x | f along y | f along z | Kind |
| --- | --- | --- | --- | --- | --- | --- | --- |
| 0.993 | V1 (O p 48%, Ag d 14% and Tl s 13%) | C1 (O p 30%, Hg p 15% and Tl s 11%) | 0.2372, 0.0360, 0.1658 | 0.0618 | 0.0094 | 0.0432 | allowed |
| 1.215 | V1 (O p 48%, Ag d 14% and Tl s 13%) | C2 (O p 25%, Hg p 21% and Tl s 14%) | 0.3998, 2.0197, 1.4212 | 0.1275 | 0.6441 | 0.4532 | allowed |
| 1.318 | V2 (O p 51%, Ag d 12% and Tl s 11%) | C1 (O p 30%, Hg p 15% and Tl s 11%) | 0.1460, 0.3664, 0.2538 | 0.0505 | 0.1267 | 0.0878 | allowed |
| 1.440 | V1 (O p 48%, Ag d 14% and Tl s 13%) | C3 (O p 29%, Hg p 13% and Tl s 13%) | 0.3096, 0.3503, 1.2368 | 0.1170 | 0.1323 | 0.4673 | allowed |
| 1.540 | V2 (O p 51%, Ag d 12% and Tl s 11%) | C2 (O p 25%, Hg p 21% and Tl s 14%) | 0.7912, 1.5294, 0.1030 | 0.3199 | 0.6183 | 0.0416 | allowed |
| 1.606 | V1 (O p 48%, Ag d 14% and Tl s 13%) | C4 (O p 35%, Hg p 12% and Tl s 11%) | 0.0382, 0.0651, 0.2208 | 0.0161 | 0.0274 | 0.0931 | allowed |
| 1.738 | V3 (O p 57% and Ag d 13%) | C1 (O p 30%, Hg p 15% and Tl s 11%) | 0.5388, 0.1356, 0.0305 | 0.2457 | 0.0618 | 0.0139 | allowed |
| 1.752 | V4 (O p 52%, Hg s 14% and Ag d 12%) | C1 (O p 30%, Hg p 15% and Tl s 11%) | 0.6223, 0.6167, 0.0002 | 0.2862 | 0.2836 | 0.0001 | allowed |
| 1.765 | V2 (O p 51%, Ag d 12% and Tl s 11%) | C3 (O p 29%, Hg p 13% and Tl s 13%) | 0.3368, 0.1694, 0.1690 | 0.1560 | 0.0785 | 0.0783 | allowed |
| 1.889 | V5 (O p 55% and Ag d 15%) | C1 (O p 30%, Hg p 15% and Tl s 11%) | 0.0836, 0.3518, 0.0015 | 0.0415 | 0.1744 | 0.0007 | allowed |
| 1.931 | V2 (O p 51%, Ag d 12% and Tl s 11%) | C4 (O p 35%, Hg p 12% and Tl s 11%) | 0.0042, 0.1126, 0.0870 | 0.0022 | 0.0571 | 0.0441 | allowed |
| 1.950 | V6 (O p 69%) | C1 (O p 30%, Hg p 15% and Tl s 11%) | 0.1238, 0.0119, 0.0160 | 0.0634 | 0.0061 | 0.0082 | allowed |

At (-0.333, 0.333, 0.5):

| ΔE (eV) | From | To | r² along x, y, z (Å²) | f along x | f along y | f along z | Kind |
| --- | --- | --- | --- | --- | --- | --- | --- |
| 1.139 | V1 (O p 46%, Ag d 15% and Tl s 13%) | C1 (O p 29%, Hg p 19% and Tl s 10%) | 0.1300, 0.4850, 0.2678 | 0.0389 | 0.1450 | 0.0801 | allowed |
| 1.311 | V1 (O p 46%, Ag d 15% and Tl s 13%) | C2 (O p 28%, Hg p 16% and Tl s 12%) | 0.0645, 0.1067, 0.4244 | 0.0222 | 0.0367 | 0.1460 | allowed |
| 1.402 | V1 (O p 46%, Ag d 15% and Tl s 13%) | C3 (O p 29%, Hg p 14% and Tl s 12%) | 0.7497, 1.0664, 1.2667 | 0.2758 | 0.3923 | 0.4660 | allowed |
| 1.514 | V2 (O p 50%, Ag d 11% and Tl s 11%) | C1 (O p 29%, Hg p 19% and Tl s 10%) | 0.3804, 0.0489, 0.3136 | 0.1512 | 0.0194 | 0.1246 | allowed |
| 1.589 | V1 (O p 46%, Ag d 15% and Tl s 13%) | C4 (O p 32% and Hg p 16%) | 0.0411, 0.9009, 0.4969 | 0.0171 | 0.3758 | 0.2073 | allowed |
| 1.685 | V2 (O p 50%, Ag d 11% and Tl s 11%) | C2 (O p 28%, Hg p 16% and Tl s 12%) | 0.3633, 0.2453, 0.3520 | 0.1607 | 0.1085 | 0.1557 | allowed |
| 1.723 | V1 (O p 46%, Ag d 15% and Tl s 13%) | C5 (O p 28%, Hg p 15% and Ag d 11%) | 0.2385, 0.1277, 0.0427 | 0.1078 | 0.0577 | 0.0193 | allowed |
| 1.776 | V2 (O p 50%, Ag d 11% and Tl s 11%) | C3 (O p 29%, Hg p 14% and Tl s 12%) | 0.0865, 0.3972, 0.0233 | 0.0403 | 0.1852 | 0.0109 | allowed |
| 1.819 | V3 (O p 52% and Ag d 11%) | C1 (O p 29%, Hg p 19% and Tl s 10%) | 0.2115, 0.1055, 0.1373 | 0.1010 | 0.0504 | 0.0655 | allowed |
| 1.962 | V4 (O p 60% and Ag d 10%) | C1 (O p 29%, Hg p 19% and Tl s 10%) | 0.0671, 0.7460, 0.0251 | 0.0346 | 0.3842 | 0.0129 | allowed |
| 1.964 | V2 (O p 50%, Ag d 11% and Tl s 11%) | C4 (O p 32% and Hg p 16%) | 0.1592, 0.2465, 0.0403 | 0.0821 | 0.1271 | 0.0208 | allowed |
| 1.991 | V3 (O p 52% and Ag d 11%) | C2 (O p 28%, Hg p 16% and Tl s 12%) | 0.0237, 0.0185, 0.1538 | 0.0124 | 0.0097 | 0.0803 | allowed |

At (0.333, 0, 0):

| ΔE (eV) | From | To | r² along x, y, z (Å²) | f along x | f along y | f along z | Kind |
| --- | --- | --- | --- | --- | --- | --- | --- |
| 1.030 | V1 (O p 44%, Ag d 16% and Tl s 14%) | C1 (O p 29%, Hg p 15%, Tl s 11% and Ag d 10%) | 0.7644, 0.3970, 0.9353 | 0.2066 | 0.1073 | 0.2527 | allowed |
| 1.204 | V1 (O p 44%, Ag d 16% and Tl s 14%) | C2 (O p 25%, Hg p 25% and Tl s 10%) | 0.4933, 0.4819, 0.1409 | 0.1559 | 0.1523 | 0.0445 | allowed |
| 1.211 | V2 (O p 53% and Ag d 11%) | C1 (O p 29%, Hg p 15%, Tl s 11% and Ag d 10%) | 0.0100, 0.4019, 0.0139 | 0.0032 | 0.1277 | 0.0044 | allowed |
| 1.385 | V2 (O p 53% and Ag d 11%) | C2 (O p 25%, Hg p 25% and Tl s 10%) | 0.8928, 2.0778, 0.5439 | 0.3246 | 0.7555 | 0.1978 | allowed |
| 1.543 | V3 (O p 51%, Ag d 11% and Tl s 11%) | C1 (O p 29%, Hg p 15%, Tl s 11% and Ag d 10%) | 0.0615, 0.0478, 0.2483 | 0.0249 | 0.0193 | 0.1006 | allowed |
| 1.578 | V1 (O p 44%, Ag d 16% and Tl s 14%) | C3 (O p 33% and Hg p 10%) | 0.3563, 0.0010, 0.3074 | 0.1475 | 0.0004 | 0.1273 | allowed |
| 1.718 | V3 (O p 51%, Ag d 11% and Tl s 11%) | C2 (O p 25%, Hg p 25% and Tl s 10%) | 0.2999, 0.0351, 0.1705 | 0.1352 | 0.0158 | 0.0769 | allowed |
| 1.728 | V4 (O p 59% and Ag d 11%) | C1 (O p 29%, Hg p 15%, Tl s 11% and Ag d 10%) | 0.0800, 0.5223, 0.0426 | 0.0363 | 0.2369 | 0.0193 | allowed |
| 1.759 | V2 (O p 53% and Ag d 11%) | C3 (O p 33% and Hg p 10%) | 0.0049, 0.2101, 0.0285 | 0.0022 | 0.0970 | 0.0132 | allowed |
| 1.798 | V1 (O p 44%, Ag d 16% and Tl s 14%) | C4 (O p 33% and Hg p 17%) | 0.2159, 0.0195, 0.5632 | 0.1019 | 0.0092 | 0.2659 | allowed |
| 1.833 | V5 (O p 61% and Ag d 15%) | C1 (O p 29%, Hg p 15%, Tl s 11% and Ag d 10%) | 0.4333, 0.0908, 0.0160 | 0.2085 | 0.0437 | 0.0077 | allowed |
| 1.902 | V4 (O p 59% and Ag d 11%) | C2 (O p 25%, Hg p 25% and Tl s 10%) | 0.1087, 0.0167, 0.0514 | 0.0542 | 0.0083 | 0.0257 | allowed |

At Γ:

| ΔE (eV) | From | To | r² along x, y, z (Å²) | f along x | f along y | f along z | Kind |
| --- | --- | --- | --- | --- | --- | --- | --- |
| 1.188 | V1 (O p 44%, Tl s 16% and Ag d 15%) | C1 (O p 27%, Hg p 17%, Tl s 14% and Ag d 11%) | 0.1761, 0.1224, 0.8601 | 0.0549 | 0.0382 | 0.2682 | allowed |
| 1.313 | V2 (O p 54% and Tl s 10%) | C1 (O p 27%, Hg p 17%, Tl s 14% and Ag d 11%) | 0.3506, 1.7570, 0.0051 | 0.1208 | 0.6056 | 0.0018 | allowed |
| 1.395 | V1 (O p 44%, Tl s 16% and Ag d 15%) | C2 (O p 28%, Hg p 16% and Ag d 11%) | 0.0056, 0.8030, 0.1056 | 0.0021 | 0.2940 | 0.0386 | allowed |
| 1.483 | V3 (O p 51%, Ag d 12% and Tl s 11%) | C1 (O p 27%, Hg p 17%, Tl s 14% and Ag d 11%) | 0.0065, 0.2548, 0.8306 | 0.0025 | 0.0992 | 0.3234 | allowed |
| 1.520 | V2 (O p 54% and Tl s 10%) | C2 (O p 28%, Hg p 16% and Ag d 11%) | 0.2462, 1.0290, 0.1848 | 0.0983 | 0.4106 | 0.0738 | allowed |
| 1.592 | V1 (O p 44%, Tl s 16% and Ag d 15%) | C3 (O p 34% and Hg p 17%) | 0.1341, 0.0423, 0.1822 | 0.0560 | 0.0177 | 0.0761 | allowed |
| 1.690 | V3 (O p 51%, Ag d 12% and Tl s 11%) | C2 (O p 28%, Hg p 16% and Ag d 11%) | 0.0798, 0.0265, 0.2627 | 0.0354 | 0.0118 | 0.1166 | allowed |
| 1.717 | V2 (O p 54% and Tl s 10%) | C3 (O p 34% and Hg p 17%) | 0.1832, 0.0546, 0.0266 | 0.0826 | 0.0246 | 0.0120 | allowed |
| 1.731 | V1 (O p 44%, Tl s 16% and Ag d 15%) | C4 (O p 34%, Hg p 13% and Tl s 10%) | 0.0449, 0.0655, 0.3618 | 0.0204 | 0.0298 | 0.1644 | allowed |
| 1.763 | V4 (O p 51% and Ag d 20%) | C1 (O p 27%, Hg p 17%, Tl s 14% and Ag d 11%) | 0.0196, 0.5973, 0.0285 | 0.0091 | 0.2764 | 0.0132 | allowed |
| 1.856 | V2 (O p 54% and Tl s 10%) | C4 (O p 34%, Hg p 13% and Tl s 10%) | 0.0083, 0.1145, 0.1062 | 0.0041 | 0.0558 | 0.0517 | allowed |
| 1.887 | V3 (O p 51%, Ag d 12% and Tl s 11%) | C3 (O p 34% and Hg p 17%) | 0.0441, 0.3098, 0.2374 | 0.0219 | 0.1535 | 0.1176 | allowed |

The lowest transition, at (0.333, 0, 0.5), goes from O p 48%, Ag d 14% and Tl s 13% to O p 30%, Hg p 15% and Tl s 11%. It is allowed, with f = 0.062 along x.

#### The spectrum

These are rows of VASP's imaginary part, every 0.1 eV and then every 0.5, on the 3×2×2 mesh, from just under the gap, before any shift.

```
  frequency dependent IMAGINARY DIELECTRIC FUNCTION (independent particle, no local field effects) density-density
     E(ev)      X         Y         Z
    0.700000    0.000064    0.000015    0.000053
    0.800000    0.010241    0.003082    0.009350
    0.900000    0.254818    0.094506    0.262287
    1.000000    1.008731    0.488341    1.372911
    1.100000    1.141875    1.464571    3.486888
    1.200000    1.881449    4.246676    5.480260
    1.300000    2.269227    5.252064    3.561351
    1.400000    3.742741    5.808254    4.324514
    1.500000    5.400928    5.639863    4.577727
    1.600000    5.170989    4.790532    3.607969
    1.700000    4.917689    4.682744    3.491751
    1.800000    5.211019    5.322127    3.620746
    1.900000    5.532780    5.557856    3.846771
    2.000000    7.945074    7.953331    5.604285
    2.100000    8.753717    8.173033    6.682652
    2.200000    7.270392    7.862798    6.514728
    2.300000    6.678115    8.366619    7.336242
    2.400000    6.536710    8.496811    7.523363
    2.500000    6.882258    8.646199    6.905836
    2.600000    7.434765    7.488748    7.230918
    2.700000    8.286929    6.773448    7.739017
    2.800000    7.666543    5.969882    7.119209
    2.900000    7.167582    6.196731    7.126058
    3.000000    6.862803    7.223171    6.926402
    3.100000    6.700166    7.113751    6.748428
    3.200000    5.975290    6.704836    6.740469
    3.300000    5.194710    6.976466    6.410659
    3.400000    5.149959    6.578487    6.234627
    3.500000    5.209406    6.075718    5.960697
    3.600000    5.182871    5.607416    5.708858
    3.700000    4.778304    5.303716    5.974740
    3.800000    4.764543    5.261753    6.086891
    3.900000    5.007217    5.691235    5.499140
    4.000000    4.755771    5.791484    5.196464
    4.100000    4.309298    5.406642    5.109418
    4.200000    4.456027    4.983855    5.112766
    4.300000    4.515602    4.595603    4.791535
    4.400000    4.372375    4.697138    4.282353
    4.500000    4.232241    4.830678    4.221737
    4.600000    4.102249    4.997650    4.383222
    4.700000    3.871099    5.142425    4.355720
    4.800000    3.743763    4.975354    4.159259
    4.900000    3.756501    4.451460    3.818167
    5.000000    3.903339    4.376166    3.657977
    5.100000    3.779984    4.342707    3.482645
    5.200000    3.806177    4.309571    3.366629
    5.300000    3.948426    4.101734    3.454250
    5.400000    4.091278    4.118746    3.490492
    5.500000    4.132030    3.906731    3.384263
    5.600000    3.905072    3.676667    3.375858
    5.700000    3.751941    3.829477    3.387892
    5.800000    3.852003    3.674223    3.518502
    5.900000    3.792493    3.434526    3.376491
    6.000000    3.634338    3.531902    3.209961
    6.100000    3.547358    3.622318    3.290413
    6.200000    3.213183    3.496975    3.329314
    6.300000    2.955239    3.273625    3.326957
    6.400000    2.942746    3.086552    3.120244
    6.500000    2.736909    2.980564    3.080938
    6.600000    2.653965    2.935269    3.075751
    6.700000    2.720744    2.813959    2.996757
    6.800000    2.652886    2.635946    2.791916
    6.900000    2.724182    2.720677    2.742521
    7.000000    2.749335    2.872168    2.755866
    7.100000    2.680780    2.798493    2.580160
    7.200000    2.459125    2.625895    2.521767
    7.300000    2.310735    2.611834    2.502836
    7.400000    2.239733    2.622143    2.460664
    7.500000    2.224591    2.672543    2.398603
    7.600000    2.222753    2.673486    2.408565
    7.700000    2.208401    2.554847    2.278404
    7.800000    2.136611    2.422286    2.170579
    7.900000    2.074154    2.447861    2.186250
    8.000000    2.068384    2.288696    2.178767
    8.100000    1.989092    2.057654    2.107798
    8.200000    1.932454    2.004563    2.083896
    8.300000    1.948062    2.058244    2.042067
    8.400000    1.962380    2.082258    1.964123
    8.500000    1.942602    2.011452    2.015301
    8.600000    1.941729    1.876591    2.038957
    8.700000    1.891918    1.761555    1.980419
    8.800000    1.846617    1.765602    1.903821
    8.900000    1.914396    1.771901    1.930489
    9.000000    1.887038    1.747302    1.862692
    9.100000    1.850387    1.764995    1.788227
    9.200000    1.842998    1.754259    1.762273
    9.300000    1.816416    1.714642    1.736284
    9.400000    1.776664    1.667199    1.737512
    9.500000    1.764750    1.641538    1.704409
    9.600000    1.774131    1.609428    1.736331
    9.700000    1.753411    1.603715    1.742584
    9.800000    1.692606    1.655998    1.710339
    9.900000    1.650198    1.673891    1.667361
   10.000000    1.680934    1.566144    1.654555
   10.100000    1.682020    1.535329    1.599356
   10.200000    1.660732    1.560950    1.541247
   10.300000    1.662718    1.511697    1.532267
   10.400000    1.669862    1.473104    1.506896
   10.500000    1.658442    1.465628    1.480686
   10.600000    1.563476    1.436325    1.464322
   10.700000    1.487097    1.382796    1.468164
   10.800000    1.491282    1.352690    1.489441
   10.900000    1.523273    1.351524    1.469366
   11.000000    1.484693    1.360766    1.436843
   11.500000    1.366917    1.325925    1.297513
   12.000000    1.258194    1.277389    1.255571
   12.500000    1.222757    1.178590    1.192193
   13.000000    1.200576    1.152787    1.169068
   13.500000    1.039982    1.075464    1.062798
   14.000000    0.965012    1.019135    1.075426
   14.500000    1.013643    0.998184    1.036565
   15.000000    0.943026    0.935795    0.986244
   15.500000    0.996355    0.968832    1.010844
   16.000000    0.982904    0.917799    0.992779
   16.500000    0.933606    0.946340    0.935696
   17.000000    0.884221    0.875012    0.902935
   17.500000    0.903745    0.856772    0.898788
   18.000000    0.873935    0.856185    0.866133
   18.500000    0.933884    0.859277    0.867783
   19.000000    0.950149    0.864295    0.869366
   19.500000    0.966860    0.918485    0.956032
   20.000000    0.974745    0.950050    0.977685
   20.500000    1.101295    1.019273    1.082720
   21.000000    1.178901    1.106593    1.183325
   21.500000    1.128210    1.137556    1.224416
   22.000000    1.195995    1.149942    1.142425
   22.500000    1.160830    1.268120    1.241374
   23.000000    1.285643    1.195992    1.277153
```

Every transition under 30 eV was moved up by the 0.296 eV that brings the gap to HSE06's, with its dipole kept, and ε₁ was found again. That takes the mean static permittivity from 8.36 to 7.66, with principal values from 7.14 to 8.29.

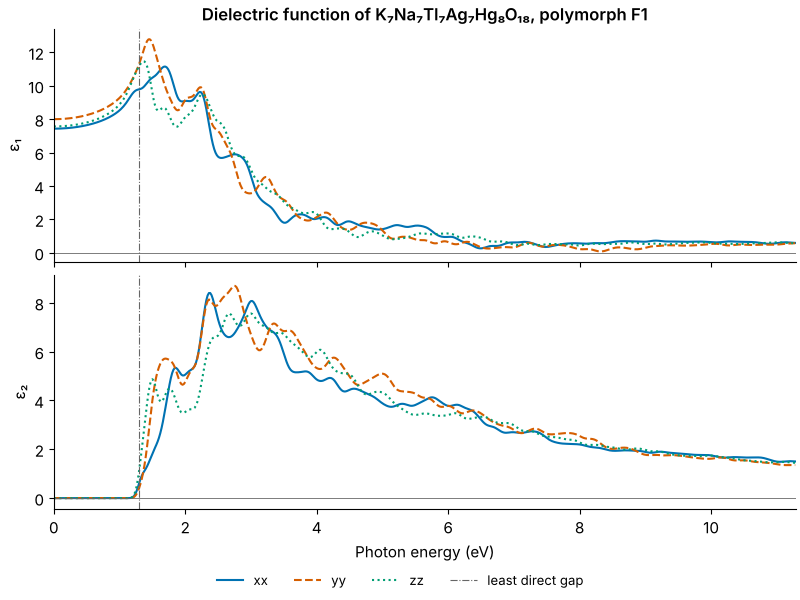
The real (top) and imaginary (bottom) diagonal parts of the dielectric tensor from independent transitions in r²SCAN+rVV10, moved up by 0.30 eV to HSE06's gap, smoothed by 0.05 eV.

The table gives the tensor that results, in the axes above, each value as a mean over 0.02 eV. The complex index is n + ik = √ε, the absorption coefficient is α = 4πk/λ, and the reflectance face on is |(√ε − 1)/(√ε + 1)|². In the table n, k and α are those of the mean of the tensor's diagonal, and R is the mean over its three principal polarisations.

| Energy (eV) | ε₁ xx | ε₁ yy | ε₁ zz | ε₁ xy | ε₁ xz | ε₁ yz | ε₂ xx | ε₂ yy | ε₂ zz | ε₂ xy | ε₂ xz | ε₂ yz | n | k | α (1/µm) | R (%) |
| --- | --- | --- | --- | --- | --- | --- | --- | --- | --- | --- | --- | --- | --- | --- | --- | --- |
| 0.0 | 7.43 | 8.00 | 7.56 | 0.33 | -0.06 | 0.37 | 0.00 | 0.00 | 0.00 | 0.00 | 0.00 | 0.00 | 2.768 | 0.000 | 0.00 | 22.0 |
| 0.3 | 7.50 | 8.08 | 7.64 | 0.34 | -0.06 | 0.39 | 0.00 | 0.00 | 0.00 | 0.00 | 0.00 | 0.00 | 2.782 | 0.000 | 0.00 | 22.2 |
| 0.4 | 7.56 | 8.15 | 7.71 | 0.35 | -0.05 | 0.40 | 0.00 | 0.00 | 0.00 | 0.00 | 0.00 | 0.00 | 2.793 | 0.000 | 0.00 | 22.3 |
| 0.5 | 7.63 | 8.24 | 7.80 | 0.36 | -0.05 | 0.42 | 0.00 | 0.00 | 0.00 | 0.00 | 0.00 | 0.00 | 2.809 | 0.000 | 0.00 | 22.5 |
| 0.6 | 7.73 | 8.35 | 7.91 | 0.38 | -0.05 | 0.45 | 0.00 | 0.00 | 0.00 | 0.00 | 0.00 | 0.00 | 2.828 | 0.000 | 0.00 | 22.8 |
| 0.7 | 7.86 | 8.50 | 8.06 | 0.40 | -0.04 | 0.49 | 0.00 | 0.00 | 0.00 | 0.00 | 0.00 | 0.00 | 2.853 | 0.000 | 0.00 | 23.1 |
| 0.8 | 8.02 | 8.69 | 8.25 | 0.43 | -0.03 | 0.54 | 0.00 | 0.00 | 0.00 | 0.00 | 0.00 | 0.00 | 2.885 | 0.000 | 0.00 | 23.5 |
| 0.9 | 8.23 | 8.93 | 8.51 | 0.47 | -0.01 | 0.61 | 0.00 | 0.00 | 0.00 | 0.00 | 0.00 | 0.00 | 2.925 | 0.000 | 0.00 | 24.0 |
| 1.0 | 8.51 | 9.25 | 8.86 | 0.52 | 0.03 | 0.71 | 0.00 | 0.00 | 0.00 | 0.00 | 0.00 | 0.00 | 2.979 | 0.000 | 0.00 | 24.7 |
| 1.1 | 8.93 | 9.71 | 9.41 | 0.58 | 0.12 | 0.88 | 0.00 | 0.00 | 0.00 | 0.00 | 0.00 | 0.00 | 3.057 | 0.000 | 0.00 | 25.6 |
| 1.2 | 9.61 | 10.41 | 10.37 | 0.65 | 0.33 | 1.21 | 0.00 | 0.00 | 0.00 | 0.00 | 0.00 | 0.00 | 3.183 | 0.000 | 0.00 | 27.1 |
| 1.3 | 9.78 | 11.24 | 11.22 | 0.97 | 0.00 | 1.62 | 1.05 | 0.52 | 1.45 | -0.17 | 0.76 | 0.46 | 3.281 | 0.154 | 2.02 | 28.3 |
| 1.4 | 10.05 | 12.68 | 11.76 | 1.58 | -0.45 | 2.07 | 1.09 | 1.44 | 3.39 | 0.22 | 0.52 | 1.52 | 3.403 | 0.290 | 4.12 | 29.8 |
| 1.5 | 10.49 | 12.75 | 9.36 | 1.46 | -0.77 | 0.50 | 1.90 | 4.27 | 5.44 | 1.06 | 0.58 | 3.10 | 3.347 | 0.578 | 8.78 | 30.6 |
| 1.6 | 10.83 | 11.19 | 8.30 | 1.37 | -1.20 | -0.96 | 2.35 | 5.44 | 3.68 | 1.28 | -0.37 | 1.51 | 3.233 | 0.591 | 9.58 | 29.2 |
| 1.7 | 11.31 | 9.78 | 8.88 | 1.23 | -0.06 | -0.07 | 3.67 | 5.79 | 4.35 | 2.13 | -0.62 | 1.33 | 3.239 | 0.710 | 12.24 | 30.0 |
| 1.8 | 10.47 | 9.01 | 7.69 | 0.19 | -0.53 | -0.88 | 5.36 | 5.66 | 4.54 | 3.16 | 0.09 | 1.54 | 3.122 | 0.830 | 15.15 | 29.8 |
| 1.9 | 8.92 | 8.26 | 7.46 | -1.67 | -0.60 | -0.92 | 5.21 | 4.79 | 3.57 | 2.52 | -0.90 | 0.83 | 2.966 | 0.763 | 14.69 | 28.2 |
| 2.0 | 9.19 | 9.34 | 8.24 | -2.08 | 0.33 | -0.65 | 5.00 | 4.66 | 3.51 | 1.40 | -0.87 | 0.73 | 3.072 | 0.714 | 14.48 | 28.7 |
| 2.1 | 8.95 | 9.21 | 8.29 | -2.28 | 0.49 | -0.62 | 5.27 | 5.32 | 3.64 | 0.06 | -0.28 | 0.81 | 3.068 | 0.773 | 16.45 | 28.5 |
| 2.2 | 9.73 | 9.96 | 9.36 | -0.79 | 0.48 | -0.82 | 5.69 | 5.63 | 3.90 | -0.80 | -0.30 | 1.06 | 3.210 | 0.790 | 17.62 | 30.1 |
| 2.3 | 9.30 | 9.67 | 9.57 | -0.35 | 0.89 | -1.25 | 8.07 | 8.00 | 5.62 | 0.44 | 0.36 | 0.80 | 3.276 | 1.104 | 25.73 | 32.9 |
| 2.4 | 6.62 | 7.45 | 8.43 | -1.20 | 0.07 | -1.42 | 8.55 | 8.06 | 6.66 | 0.04 | 0.97 | 0.63 | 3.024 | 1.283 | 31.20 | 32.6 |
| 2.5 | 5.63 | 7.42 | 7.76 | -0.53 | -0.53 | -1.83 | 7.20 | 7.86 | 6.51 | -0.35 | 0.39 | 0.19 | 2.909 | 1.236 | 31.32 | 31.1 |
| 2.6 | 5.70 | 6.60 | 7.62 | -0.51 | -0.16 | -1.74 | 6.63 | 8.32 | 7.38 | 0.06 | 0.22 | -0.87 | 2.882 | 1.291 | 34.03 | 31.1 |
| 2.7 | 5.87 | 6.02 | 6.13 | -0.75 | -0.49 | -0.56 | 6.56 | 8.59 | 7.61 | -0.03 | 0.40 | -1.04 | 2.800 | 1.355 | 37.07 | 31.2 |
| 2.8 | 5.91 | 4.39 | 5.74 | -0.83 | -0.42 | -0.48 | 6.96 | 8.74 | 6.98 | -0.23 | -0.11 | -0.45 | 2.702 | 1.399 | 39.70 | 31.1 |
| 2.9 | 5.63 | 3.60 | 5.83 | -0.83 | -0.07 | -0.71 | 7.47 | 7.47 | 7.20 | -0.68 | 0.48 | -0.66 | 2.641 | 1.398 | 41.08 | 30.7 |
| 3.0 | 4.63 | 3.50 | 4.94 | -0.17 | -1.22 | -0.19 | 8.29 | 6.71 | 7.72 | -0.96 | 0.66 | -0.97 | 2.559 | 1.480 | 45.01 | 31.1 |
| 3.1 | 3.37 | 3.86 | 4.24 | 0.11 | -1.54 | 0.24 | 7.66 | 5.97 | 7.18 | -0.43 | -0.77 | -0.60 | 2.423 | 1.431 | 44.97 | 29.7 |
| 3.2 | 2.99 | 4.63 | 4.03 | -0.11 | -0.31 | 0.28 | 7.14 | 6.21 | 7.07 | -0.35 | -1.31 | -0.16 | 2.421 | 1.406 | 45.59 | 29.1 |
| 3.3 | 2.80 | 4.35 | 3.61 | -0.13 | 0.23 | 0.01 | 6.84 | 7.19 | 6.82 | -0.67 | -0.62 | 0.20 | 2.388 | 1.455 | 48.67 | 29.7 |
| 3.4 | 2.21 | 3.36 | 3.54 | 0.51 | -0.03 | -0.53 | 6.70 | 7.08 | 6.75 | -0.71 | -0.28 | 0.11 | 2.294 | 1.491 | 51.39 | 30.0 |
| 3.5 | 1.68 | 3.21 | 3.02 | 0.64 | -0.10 | -0.46 | 5.92 | 6.78 | 6.77 | -0.04 | -0.41 | -0.41 | 2.196 | 1.478 | 52.43 | 29.4 |
| 3.6 | 2.03 | 2.81 | 2.71 | 0.28 | -0.09 | -0.17 | 5.17 | 6.94 | 6.39 | 0.12 | -0.32 | -0.32 | 2.142 | 1.439 | 52.51 | 28.2 |
| 3.7 | 2.30 | 2.16 | 2.53 | 0.18 | -0.12 | -0.26 | 5.16 | 6.54 | 6.23 | 0.08 | -0.56 | -0.27 | 2.091 | 1.429 | 53.60 | 27.8 |
| 3.8 | 2.32 | 1.98 | 2.33 | 0.02 | 0.26 | -0.21 | 5.18 | 6.08 | 5.93 | -0.02 | -0.53 | -0.39 | 2.044 | 1.402 | 54.01 | 27.2 |
| 3.9 | 2.05 | 1.90 | 2.41 | 0.34 | 0.30 | -0.17 | 5.18 | 5.58 | 5.71 | -0.25 | -0.15 | -0.37 | 2.000 | 1.372 | 54.22 | 26.5 |
| 4.0 | 2.02 | 2.13 | 2.45 | 0.56 | -0.02 | -0.06 | 4.81 | 5.31 | 6.02 | 0.23 | -0.10 | -0.47 | 2.002 | 1.344 | 54.49 | 26.0 |
| 4.1 | 2.17 | 2.40 | 1.69 | 0.17 | 0.09 | 0.02 | 4.78 | 5.27 | 6.09 | 0.46 | -0.32 | -0.36 | 1.982 | 1.357 | 56.40 | 26.0 |
| 4.2 | 2.02 | 2.37 | 1.37 | 0.04 | 0.19 | 0.02 | 4.99 | 5.72 | 5.48 | 0.23 | -0.11 | -0.32 | 1.956 | 1.380 | 58.74 | 26.5 |
| 4.3 | 1.60 | 1.78 | 1.46 | 0.21 | 0.03 | -0.03 | 4.73 | 5.77 | 5.17 | 0.32 | -0.09 | -0.42 | 1.881 | 1.388 | 60.50 | 26.4 |
| 4.4 | 1.77 | 1.43 | 1.46 | -0.03 | 0.08 | 0.24 | 4.30 | 5.37 | 5.10 | 0.49 | -0.14 | -0.46 | 1.832 | 1.343 | 59.91 | 25.3 |
| 4.5 | 1.93 | 1.34 | 1.26 | -0.14 | 0.04 | 0.37 | 4.46 | 4.98 | 5.12 | 0.36 | -0.01 | -0.24 | 1.816 | 1.337 | 60.99 | 25.3 |
| 4.6 | 1.72 | 1.54 | 0.88 | -0.18 | -0.09 | 0.29 | 4.49 | 4.60 | 4.76 | 0.39 | -0.02 | 0.04 | 1.760 | 1.311 | 61.12 | 24.7 |
| 4.7 | 1.57 | 1.82 | 1.04 | -0.31 | -0.25 | 0.00 | 4.36 | 4.69 | 4.27 | 0.27 | -0.09 | 0.06 | 1.755 | 1.266 | 60.30 | 23.8 |
| 4.8 | 1.51 | 1.79 | 1.30 | -0.25 | -0.29 | -0.08 | 4.24 | 4.85 | 4.23 | 0.26 | -0.39 | -0.14 | 1.765 | 1.257 | 61.17 | 23.5 |
| 4.9 | 1.39 | 1.69 | 1.25 | -0.40 | 0.03 | 0.06 | 4.10 | 5.01 | 4.38 | 0.24 | -0.56 | -0.29 | 1.756 | 1.281 | 63.61 | 23.9 |
| 5.0 | 1.40 | 1.36 | 1.05 | -0.43 | 0.26 | 0.25 | 3.87 | 5.14 | 4.34 | 0.06 | -0.38 | -0.15 | 1.717 | 1.296 | 65.67 | 24.2 |
| 5.1 | 1.52 | 0.89 | 0.80 | -0.32 | 0.25 | 0.13 | 3.73 | 4.95 | 4.14 | 0.03 | -0.17 | 0.02 | 1.654 | 1.292 | 66.76 | 24.1 |
| 5.2 | 1.69 | 0.83 | 0.82 | -0.41 | 0.12 | -0.03 | 3.77 | 4.44 | 3.82 | 0.01 | -0.10 | -0.05 | 1.624 | 1.235 | 65.07 | 23.0 |
| 5.3 | 1.60 | 0.98 | 0.86 | -0.37 | 0.01 | 0.06 | 3.90 | 4.38 | 3.65 | -0.11 | -0.19 | -0.26 | 1.626 | 1.223 | 65.69 | 22.6 |
| 5.4 | 1.52 | 0.94 | 0.94 | -0.33 | 0.15 | 0.22 | 3.78 | 4.35 | 3.48 | -0.15 | -0.31 | -0.12 | 1.607 | 1.204 | 65.89 | 22.1 |
| 5.5 | 1.65 | 0.79 | 1.11 | -0.29 | 0.21 | 0.19 | 3.80 | 4.31 | 3.38 | -0.21 | -0.16 | -0.06 | 1.611 | 1.189 | 66.27 | 21.8 |
| 5.6 | 1.60 | 0.76 | 1.18 | -0.22 | 0.17 | 0.15 | 3.95 | 4.10 | 3.46 | -0.25 | -0.16 | 0.01 | 1.612 | 1.190 | 67.54 | 21.8 |
| 5.7 | 1.48 | 0.71 | 1.11 | -0.15 | 0.19 | 0.10 | 4.11 | 4.13 | 3.47 | -0.26 | -0.13 | -0.03 | 1.606 | 1.216 | 70.24 | 22.4 |
| 5.8 | 1.12 | 0.51 | 1.11 | -0.08 | 0.17 | 0.13 | 4.13 | 3.90 | 3.37 | -0.24 | -0.07 | -0.05 | 1.553 | 1.224 | 71.94 | 22.6 |
| 5.9 | 0.95 | 0.69 | 1.15 | -0.06 | 0.11 | 0.18 | 3.91 | 3.69 | 3.38 | -0.19 | -0.08 | 0.01 | 1.534 | 1.193 | 71.35 | 21.8 |
| 6.0 | 0.95 | 0.67 | 1.17 | -0.06 | 0.10 | 0.09 | 3.74 | 3.82 | 3.39 | -0.19 | -0.11 | 0.03 | 1.532 | 1.191 | 72.43 | 21.8 |
| 6.1 | 0.94 | 0.48 | 1.08 | -0.04 | 0.13 | 0.16 | 3.84 | 3.66 | 3.52 | -0.15 | -0.13 | -0.04 | 1.516 | 1.211 | 74.86 | 22.3 |
| 6.2 | 0.67 | 0.57 | 0.86 | -0.12 | 0.14 | 0.21 | 3.79 | 3.44 | 3.37 | -0.19 | -0.10 | 0.13 | 1.467 | 1.204 | 75.66 | 22.2 |
| 6.3 | 0.58 | 0.70 | 0.97 | -0.03 | 0.14 | 0.07 | 3.65 | 3.54 | 3.21 | -0.32 | -0.11 | 0.22 | 1.466 | 1.183 | 75.53 | 21.6 |
| 6.4 | 0.36 | 0.50 | 0.98 | 0.11 | 0.15 | -0.08 | 3.55 | 3.61 | 3.30 | -0.25 | -0.09 | 0.18 | 1.440 | 1.210 | 78.47 | 22.4 |
| 6.5 | 0.23 | 0.32 | 0.91 | 0.15 | 0.13 | -0.14 | 3.21 | 3.48 | 3.34 | -0.19 | -0.06 | 0.05 | 1.390 | 1.202 | 79.21 | 22.5 |
| 6.6 | 0.38 | 0.24 | 0.71 | 0.17 | 0.08 | -0.09 | 2.95 | 3.26 | 3.32 | -0.11 | -0.09 | -0.04 | 1.350 | 1.175 | 78.63 | 21.9 |
| 6.7 | 0.41 | 0.28 | 0.66 | 0.16 | 0.15 | -0.03 | 2.93 | 3.09 | 3.12 | -0.05 | -0.16 | -0.10 | 1.328 | 1.147 | 77.90 | 21.2 |
| 6.8 | 0.43 | 0.33 | 0.69 | 0.12 | 0.19 | 0.07 | 2.72 | 2.98 | 3.06 | 0.02 | -0.10 | -0.08 | 1.312 | 1.113 | 76.71 | 20.4 |
| 6.9 | 0.61 | 0.35 | 0.64 | 0.05 | 0.19 | 0.10 | 2.66 | 2.94 | 3.09 | 0.03 | -0.07 | 0.05 | 1.319 | 1.099 | 76.84 | 19.9 |
| 7.0 | 0.61 | 0.30 | 0.47 | 0.02 | 0.17 | -0.03 | 2.72 | 2.80 | 3.00 | 0.02 | -0.06 | 0.09 | 1.292 | 1.100 | 78.02 | 20.1 |
| 7.1 | 0.64 | 0.45 | 0.46 | -0.03 | 0.20 | -0.08 | 2.65 | 2.63 | 2.78 | -0.01 | -0.06 | 0.00 | 1.275 | 1.053 | 75.78 | 18.9 |
| 7.2 | 0.67 | 0.62 | 0.57 | 0.00 | 0.20 | -0.04 | 2.72 | 2.72 | 2.74 | -0.06 | -0.01 | -0.04 | 1.307 | 1.043 | 76.14 | 18.5 |
| 7.3 | 0.55 | 0.55 | 0.48 | 0.00 | 0.16 | -0.02 | 2.74 | 2.87 | 2.75 | -0.07 | 0.03 | -0.06 | 1.296 | 1.075 | 79.53 | 19.4 |
| 7.4 | 0.40 | 0.36 | 0.46 | 0.06 | 0.11 | 0.02 | 2.68 | 2.80 | 2.58 | -0.10 | -0.01 | -0.05 | 1.250 | 1.074 | 80.59 | 19.6 |
| 7.5 | 0.32 | 0.39 | 0.52 | 0.11 | 0.14 | 0.00 | 2.45 | 2.62 | 2.52 | -0.03 | -0.03 | -0.01 | 1.220 | 1.037 | 78.84 | 18.8 |
| 7.6 | 0.43 | 0.48 | 0.53 | 0.07 | 0.12 | -0.04 | 2.30 | 2.61 | 2.51 | 0.03 | -0.02 | -0.06 | 1.224 | 1.010 | 77.84 | 18.0 |
| 7.7 | 0.50 | 0.47 | 0.50 | 0.04 | 0.14 | 0.04 | 2.24 | 2.65 | 2.47 | 0.01 | -0.07 | -0.13 | 1.223 | 1.003 | 78.25 | 17.7 |
| 7.8 | 0.56 | 0.42 | 0.51 | 0.03 | 0.22 | 0.12 | 2.23 | 2.67 | 2.39 | 0.03 | -0.04 | -0.03 | 1.219 | 0.997 | 78.79 | 17.6 |
| 7.9 | 0.57 | 0.32 | 0.50 | 0.01 | 0.19 | 0.04 | 2.21 | 2.66 | 2.40 | 0.00 | 0.04 | 0.02 | 1.211 | 1.002 | 80.21 | 17.8 |
| 8.0 | 0.56 | 0.19 | 0.41 | 0.03 | 0.15 | 0.02 | 2.21 | 2.55 | 2.28 | 0.02 | 0.02 | 0.00 | 1.175 | 0.997 | 80.86 | 18.0 |
| 8.1 | 0.53 | 0.24 | 0.51 | 0.00 | 0.16 | 0.00 | 2.14 | 2.42 | 2.17 | 0.03 | 0.04 | -0.02 | 1.164 | 0.963 | 79.06 | 17.1 |
| 8.2 | 0.58 | 0.19 | 0.55 | -0.01 | 0.15 | 0.02 | 2.08 | 2.44 | 2.19 | 0.02 | 0.06 | -0.05 | 1.166 | 0.959 | 79.68 | 16.9 |
| 8.3 | 0.57 | 0.05 | 0.52 | -0.03 | 0.09 | 0.04 | 2.07 | 2.29 | 2.18 | 0.01 | 0.07 | -0.06 | 1.139 | 0.956 | 80.41 | 17.1 |
| 8.4 | 0.57 | 0.12 | 0.51 | -0.05 | 0.10 | 0.07 | 1.99 | 2.06 | 2.11 | -0.03 | -0.02 | -0.04 | 1.117 | 0.918 | 78.19 | 16.3 |
| 8.5 | 0.64 | 0.28 | 0.55 | 0.00 | 0.16 | 0.07 | 1.93 | 2.00 | 2.08 | -0.04 | 0.01 | -0.02 | 1.130 | 0.888 | 76.50 | 15.3 |
| 8.6 | 0.69 | 0.34 | 0.52 | -0.01 | 0.16 | 0.06 | 1.94 | 2.05 | 2.03 | -0.02 | 0.01 | 0.00 | 1.138 | 0.883 | 76.93 | 15.1 |
| 8.7 | 0.69 | 0.29 | 0.59 | 0.01 | 0.20 | 0.06 | 1.96 | 2.08 | 1.96 | -0.05 | 0.05 | 0.01 | 1.139 | 0.879 | 77.48 | 15.0 |
| 8.8 | 0.69 | 0.22 | 0.63 | 0.02 | 0.19 | 0.04 | 1.95 | 2.02 | 2.02 | -0.02 | 0.10 | 0.01 | 1.134 | 0.880 | 78.45 | 15.1 |
| 8.9 | 0.68 | 0.20 | 0.57 | 0.01 | 0.16 | 0.04 | 1.94 | 1.87 | 2.04 | -0.02 | 0.14 | -0.01 | 1.116 | 0.874 | 78.81 | 15.1 |
| 9.0 | 0.65 | 0.30 | 0.51 | 0.01 | 0.09 | 0.05 | 1.89 | 1.76 | 1.98 | 0.00 | 0.14 | 0.00 | 1.101 | 0.852 | 77.74 | 14.5 |
| 9.1 | 0.72 | 0.40 | 0.55 | -0.02 | 0.07 | 0.05 | 1.84 | 1.77 | 1.90 | -0.02 | 0.12 | 0.01 | 1.113 | 0.825 | 76.11 | 13.6 |
| 9.2 | 0.73 | 0.40 | 0.54 | 0.00 | 0.06 | 0.05 | 1.91 | 1.77 | 1.93 | -0.05 | 0.10 | 0.02 | 1.120 | 0.836 | 77.92 | 13.8 |
| 9.3 | 0.67 | 0.45 | 0.49 | 0.05 | 0.06 | 0.03 | 1.88 | 1.74 | 1.86 | -0.05 | 0.09 | 0.03 | 1.105 | 0.828 | 78.05 | 13.7 |
| 9.4 | 0.68 | 0.45 | 0.52 | 0.04 | 0.03 | 0.02 | 1.85 | 1.76 | 1.78 | 0.00 | 0.10 | 0.02 | 1.103 | 0.816 | 77.70 | 13.3 |
| 9.5 | 0.67 | 0.43 | 0.55 | 0.02 | 0.01 | 0.01 | 1.84 | 1.75 | 1.76 | -0.02 | 0.02 | 0.00 | 1.098 | 0.811 | 78.09 | 13.2 |
| 9.6 | 0.66 | 0.43 | 0.59 | 0.07 | 0.11 | 0.03 | 1.81 | 1.71 | 1.73 | -0.02 | 0.01 | -0.02 | 1.095 | 0.800 | 77.82 | 13.0 |
| 9.7 | 0.66 | 0.43 | 0.59 | 0.06 | 0.11 | 0.03 | 1.78 | 1.67 | 1.74 | 0.04 | 0.07 | 0.00 | 1.092 | 0.793 | 77.93 | 12.9 |
| 9.8 | 0.67 | 0.46 | 0.61 | 0.00 | 0.10 | 0.02 | 1.77 | 1.64 | 1.71 | 0.05 | 0.07 | -0.01 | 1.091 | 0.781 | 77.60 | 12.5 |
| 9.9 | 0.67 | 0.49 | 0.63 | -0.01 | 0.13 | 0.04 | 1.77 | 1.61 | 1.74 | 0.01 | 0.10 | -0.02 | 1.096 | 0.778 | 78.08 | 12.4 |
| 10.0 | 0.63 | 0.53 | 0.59 | 0.00 | 0.08 | 0.05 | 1.76 | 1.61 | 1.75 | 0.00 | 0.16 | -0.03 | 1.091 | 0.781 | 79.14 | 12.4 |
| 10.1 | 0.62 | 0.55 | 0.55 | 0.02 | 0.02 | 0.09 | 1.69 | 1.66 | 1.71 | -0.02 | 0.12 | 0.00 | 1.084 | 0.778 | 79.64 | 12.4 |
| 10.2 | 0.66 | 0.45 | 0.55 | 0.07 | 0.03 | 0.08 | 1.65 | 1.67 | 1.66 | 0.01 | 0.09 | 0.04 | 1.074 | 0.773 | 79.96 | 12.4 |
| 10.3 | 0.69 | 0.43 | 0.54 | 0.05 | 0.05 | 0.06 | 1.68 | 1.56 | 1.65 | 0.07 | 0.08 | 0.04 | 1.067 | 0.765 | 79.83 | 12.2 |
| 10.4 | 0.66 | 0.50 | 0.52 | -0.02 | 0.06 | 0.06 | 1.68 | 1.54 | 1.60 | 0.09 | 0.11 | 0.05 | 1.062 | 0.755 | 79.59 | 12.0 |
| 10.5 | 0.66 | 0.49 | 0.54 | -0.06 | 0.05 | 0.02 | 1.66 | 1.56 | 1.54 | 0.04 | 0.11 | 0.07 | 1.060 | 0.749 | 79.76 | 11.8 |
| 10.6 | 0.65 | 0.46 | 0.56 | -0.05 | 0.04 | 0.02 | 1.66 | 1.51 | 1.53 | 0.01 | 0.15 | 0.03 | 1.054 | 0.744 | 79.97 | 11.7 |
| 10.7 | 0.63 | 0.48 | 0.56 | -0.05 | -0.01 | 0.02 | 1.67 | 1.47 | 1.50 | -0.01 | 0.15 | 0.03 | 1.050 | 0.738 | 80.03 | 11.5 |
| 10.8 | 0.56 | 0.49 | 0.58 | -0.02 | -0.04 | 0.02 | 1.65 | 1.46 | 1.48 | -0.02 | 0.12 | 0.02 | 1.041 | 0.735 | 80.49 | 11.5 |
| 10.9 | 0.53 | 0.48 | 0.61 | -0.02 | -0.05 | 0.03 | 1.56 | 1.44 | 1.46 | 0.00 | 0.07 | 0.01 | 1.029 | 0.721 | 79.71 | 11.3 |
| 11.0 | 0.57 | 0.48 | 0.63 | -0.03 | -0.01 | 0.04 | 1.49 | 1.38 | 1.47 | -0.02 | 0.05 | 0.01 | 1.028 | 0.704 | 78.44 | 10.8 |
| 11.1 | 0.63 | 0.53 | 0.61 | -0.01 | 0.00 | 0.07 | 1.49 | 1.35 | 1.49 | -0.03 | 0.07 | 0.04 | 1.037 | 0.696 | 78.31 | 10.5 |
| 11.2 | 0.62 | 0.56 | 0.58 | -0.01 | -0.01 | 0.05 | 1.52 | 1.35 | 1.47 | -0.01 | 0.06 | 0.08 | 1.036 | 0.699 | 79.31 | 10.6 |
| 11.5 | 0.62 | 0.53 | 0.59 | -0.01 | 0.00 | 0.00 | 1.49 | 1.32 | 1.35 | -0.05 | 0.09 | 0.06 | 1.020 | 0.680 | 79.23 | 10.2 |
| 12.0 | 0.59 | 0.59 | 0.66 | 0.00 | -0.03 | -0.02 | 1.29 | 1.26 | 1.29 | 0.00 | 0.07 | 0.02 | 1.009 | 0.634 | 77.12 | 9.1 |
| 12.5 | 0.63 | 0.58 | 0.65 | -0.03 | -0.04 | -0.02 | 1.28 | 1.21 | 1.25 | -0.03 | 0.04 | 0.03 | 1.004 | 0.623 | 78.88 | 8.8 |
| 13.0 | 0.66 | 0.61 | 0.69 | 0.03 | -0.02 | -0.01 | 1.17 | 1.16 | 1.14 | -0.02 | 0.02 | 0.01 | 0.996 | 0.581 | 76.59 | 7.8 |
| 13.5 | 0.61 | 0.65 | 0.66 | -0.01 | -0.05 | -0.02 | 1.14 | 1.13 | 1.10 | 0.01 | -0.01 | 0.00 | 0.983 | 0.572 | 78.21 | 7.7 |
| 14.0 | 0.71 | 0.67 | 0.74 | 0.03 | -0.04 | -0.02 | 1.04 | 1.05 | 1.09 | -0.02 | -0.01 | 0.03 | 0.994 | 0.532 | 75.54 | 6.7 |
| 14.5 | 0.76 | 0.71 | 0.72 | 0.02 | -0.03 | 0.01 | 0.98 | 1.02 | 1.03 | -0.01 | 0.02 | 0.02 | 0.994 | 0.508 | 74.67 | 6.1 |
| 15.0 | 0.74 | 0.69 | 0.75 | 0.01 | 0.00 | -0.04 | 0.97 | 0.98 | 1.01 | 0.02 | -0.01 | 0.03 | 0.989 | 0.498 | 75.71 | 5.9 |
| 15.5 | 0.85 | 0.77 | 0.81 | -0.01 | -0.02 | -0.03 | 0.97 | 0.93 | 1.00 | 0.00 | 0.00 | -0.01 | 1.018 | 0.476 | 74.76 | 5.3 |
| 16.0 | 0.78 | 0.76 | 0.79 | 0.02 | -0.04 | -0.04 | 0.98 | 0.97 | 1.01 | 0.02 | -0.01 | -0.02 | 1.009 | 0.489 | 79.31 | 5.6 |
| 16.5 | 0.78 | 0.79 | 0.77 | -0.03 | -0.02 | 0.01 | 0.96 | 0.94 | 0.94 | 0.01 | 0.00 | -0.04 | 1.002 | 0.473 | 79.09 | 5.3 |
| 17.0 | 0.78 | 0.76 | 0.78 | -0.02 | -0.02 | 0.01 | 0.91 | 0.90 | 0.96 | -0.01 | -0.01 | -0.02 | 0.993 | 0.464 | 79.88 | 5.1 |
| 17.5 | 0.85 | 0.78 | 0.81 | 0.02 | -0.02 | 0.01 | 0.91 | 0.88 | 0.90 | -0.01 | 0.00 | -0.02 | 1.006 | 0.446 | 79.08 | 4.7 |
| 18.0 | 0.86 | 0.82 | 0.81 | 0.00 | -0.02 | 0.01 | 0.92 | 0.86 | 0.89 | 0.00 | -0.01 | -0.01 | 1.012 | 0.439 | 80.03 | 4.5 |
| 18.5 | 0.89 | 0.83 | 0.84 | 0.01 | -0.02 | 0.00 | 0.92 | 0.86 | 0.85 | 0.02 | 0.00 | 0.01 | 1.020 | 0.430 | 80.63 | 4.3 |
| 19.0 | 0.89 | 0.88 | 0.88 | -0.01 | -0.01 | 0.00 | 0.92 | 0.88 | 0.86 | -0.01 | -0.01 | 0.00 | 1.033 | 0.429 | 82.58 | 4.3 |
| 19.5 | 0.90 | 0.90 | 0.95 | 0.03 | -0.01 | -0.01 | 0.99 | 0.89 | 0.89 | -0.01 | -0.04 | -0.02 | 1.053 | 0.439 | 86.81 | 4.4 |
| 20.0 | 0.90 | 0.90 | 0.92 | 0.02 | 0.04 | 0.00 | 0.99 | 0.96 | 0.95 | -0.01 | -0.04 | 0.00 | 1.057 | 0.458 | 92.75 | 4.8 |
| 20.5 | 0.93 | 0.93 | 0.98 | -0.01 | 0.02 | 0.02 | 1.05 | 0.97 | 1.02 | 0.01 | 0.00 | -0.01 | 1.081 | 0.469 | 97.36 | 5.0 |
| 21.0 | 0.89 | 0.88 | 0.90 | -0.03 | 0.01 | -0.03 | 1.11 | 1.04 | 1.09 | -0.01 | -0.02 | 0.04 | 1.071 | 0.504 | 107.34 | 5.7 |
| 21.5 | 0.74 | 0.84 | 0.80 | 0.00 | 0.00 | 0.02 | 1.15 | 1.14 | 1.19 | 0.03 | 0.01 | -0.01 | 1.048 | 0.553 | 120.57 | 6.9 |
| 22.0 | 0.70 | 0.72 | 0.69 | -0.02 | 0.01 | 0.01 | 1.15 | 1.16 | 1.14 | 0.02 | -0.01 | -0.04 | 1.013 | 0.568 | 126.58 | 7.4 |
| 22.5 | 0.62 | 0.65 | 0.70 | 0.03 | 0.04 | 0.01 | 1.13 | 1.16 | 1.23 | -0.02 | 0.04 | -0.02 | 1.001 | 0.586 | 133.57 | 7.9 |
| 23.0 | 0.58 | 0.52 | 0.59 | -0.02 | 0.03 | 0.06 | 1.23 | 1.23 | 1.30 | -0.01 | 0.02 | -0.03 | 0.983 | 0.636 | 148.28 | 9.3 |
| 23.5 | 0.32 | 0.41 | 0.34 | 0.02 | -0.04 | 0.06 | 1.26 | 1.21 | 1.24 | 0.01 | 0.04 | 0.03 | 0.906 | 0.682 | 162.48 | 11.6 |

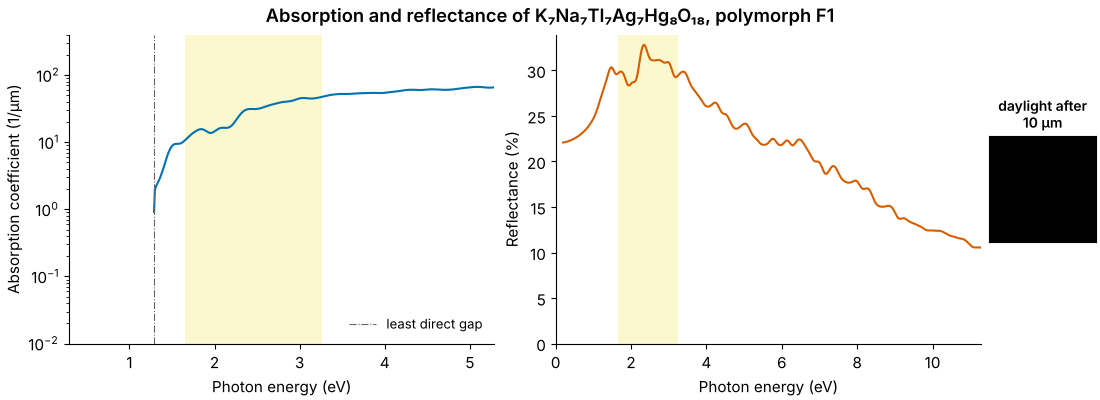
The absorption coefficient of the mean permittivity (left), and the reflectance face on as a mean over polarisations, smoothed by 0.05 eV (middle), moved up by 0.30 eV to HSE06's gap. Yellow marks the visible range. The square is the colour of daylight after 10 µm of the crystal, with no loss to reflection.

Daylight that has passed 10 µm of the crystal has the CIELAB coordinates L* 0, a* 0, b* 0, which is black. With no shift it has L* 0, a* 0, b* 0, which is black. Daylight and the eye are the CIE's standards, D65 and the observer of 1931.

These are the most prominent peaks of the mean ε₂ between bands below 11 eV, after smoothing by 0.1 eV. The shares are those of the transitions within 0.25 eV of each, by the shells on which they start and end.

| Energy (eV) | ε₂ | Largest shares |
| --- | --- | --- |
| 2.74 | 7.52 | O p → O p 18% and O p → Hg p 10% |

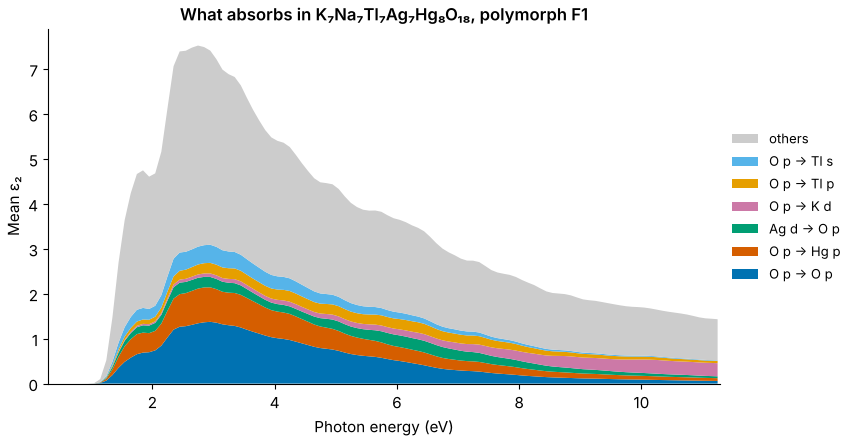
The mean ε₂, moved up by 0.30 eV to HSE06's gap, smoothed by 0.1 eV and split by the shells on which its transitions start and end. The shares are those at the coarser mesh's points, by the states' weights in the atoms' spheres.

#### Energy loss and films

A fast electron loses energy in proportion to −Im(1/ε), which peaks at a plasmon, where ε₁ passes through zero. A peak at which ε₁ stays far from zero comes from transitions between bands, and the main plasmon can lie above the range shown. Local fields, which are left out, move such peaks, and transitions above 30 eV count here only by their static part. The curve is highest near the end of its range, and isn't reliable there, since local fields can damp such a rise strongly and the calculated bands are running out.

A free-standing film of thickness d passes the share |(1 − r²) e^(iδ) / (1 − r² e^(2iδ))|² of the light, with r = (√ε − 1)/(√ε + 1) and δ = 2π √ε d/λ. The table gives it in %, for the mean permittivity.

| Wavelength (nm) | 50 nm | 200 nm | 1000 nm |
| --- | --- | --- | --- |
| 193 | 2.0 | 0.0 | 0.0 |
| 248 | 3.4 | 0.0 | 0.0 |
| 355 | 5.3 | 0.0 | 0.0 |
| 405 | 6.7 | 0.0 | 0.0 |
| 486 | 10.6 | 0.1 | 0.0 |
| 589 | 19.3 | 2.1 | 0.0 |
| 656 | 20.9 | 2.9 | 0.0 |
| 1064 | 44.1 | 64.0 | 82.2 |
| 1550 | 67.1 | 54.5 | 51.4 |
| 2500 | 84.8 | 40.6 | 57.6 |

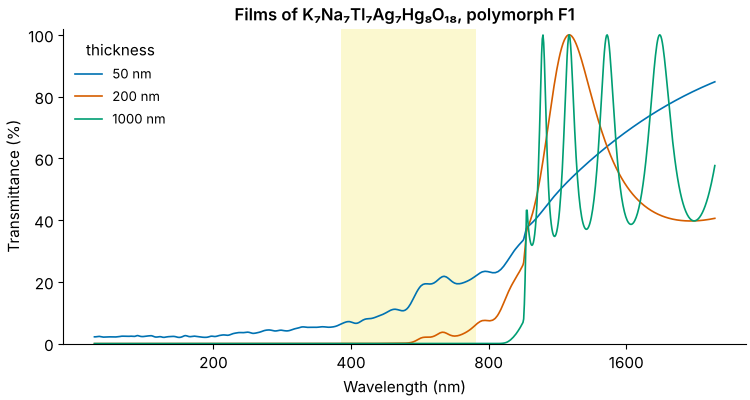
The transmittance of free-standing films of fine grains, with their interference fringes, moved up by 0.30 eV to HSE06's gap. Yellow marks the visible range.

#### Refractive index

Under the gap the principal indices are the roots of the tensor's eigenvalues, and the birefringence is the greatest less the least. The lattice's part, which lowers the index in the infrared, is left out.

| Wavelength (nm) | Least | Middle | Greatest | Mean | Birefringence |
| --- | --- | --- | --- | --- | --- |
| 1064 | 2.972 | 3.052 | 3.368 | 3.130 | 0.396 |
| 1550 | 2.766 | 2.856 | 3.027 | 2.883 | 0.261 |
| 2500 | 2.705 | 2.786 | 2.929 | 2.807 | 0.224 |
| 5000 | 2.680 | 2.757 | 2.891 | 2.776 | 0.211 |

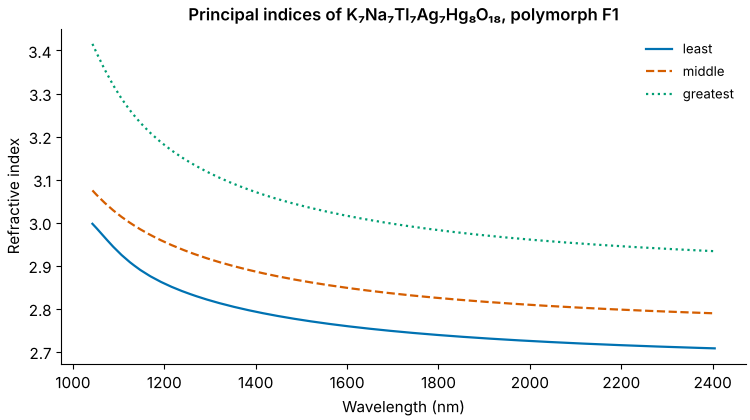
The three principal refractive indices where the crystal doesn't absorb by direct transitions, moved up by 0.30 eV to HSE06's gap. The lattice's part is left out.

Up to 0.97 eV the mean permittivity fits Sellmeier's form n² = 4.9928 + 2.6708 λ²/(λ² − 0.47629), with λ in µm, and misses by 1.2e-03 as a root mean square. From it come the group index, n − λ dn/dλ, and the dispersion of the group velocity, λ³/(2πc²) d²n/dλ². The lattice's part, which turns the dispersion negative in the infrared, is left out.

| Wavelength (nm) | Index | Group index | Dispersion (fs²/mm) |
| --- | --- | --- | --- |
| 1550 | 2.885 | 3.171 | 3048 |
| 2500 | 2.808 | 2.893 | 1241 |

#### Excitons

The gap is indirect, so this is the exciton between the two band edges, and not the one that light makes directly. The band structure's run gave the edges' curvatures along x, y and z, as inverse masses in units of the free electron's: 0.446, 0.415, 0.299 for holes and 0.121, 1.669, 0.147 for electrons. Their means are 0.387 and 0.646, so the reduced mass is μ = 1/(0.387 + 0.646) = 0.969. With the electronic permittivity ε = 7.66, the hydrogen model binds an exciton by 13.606 eV × μ/ε² = 225 meV, at a radius of 0.529 Å × ε/μ = 4.2 Å. That radius is under 8 Å, the least at which the model is trusted here, so the number only says that the exciton is tightly bound.

#### As a solar absorber

A film of thickness d with a mirror behind it absorbs the share 1 − exp(−2αd) of each energy in the standard spectrum AM1.5G (ASTM G173, 1000 W/m²), which gives its short-circuit current J. Its dark current is taken as the emission of a perfect absorber with its gap of 1.2284 eV, without spin–orbit coupling, at 300 K: J₀ = 2πq (kT)³ (x² + 2x + 2) exp(−x)/(h³c²) = 1.49e-15 mA/cm², with q the electron's charge and x the gap over kT. So a weak edge lowers the current, and isn't allowed to raise the open-circuit voltage, V = kT ln(J/J₀ + 1)/q. The efficiency is the greatest power on the diode's curve, J × V × the fill factor, over the sunlight's. All the sunlight above the gap would give 38.6 mA/cm² and 33.2%, which is Shockley and Queisser's limit. Defects, reflection and transport are left out.

| Thickness (nm) | J (mA/cm²) | Share of the light above the gap (%) | V (V) | Fill factor | Efficiency (%) |
| --- | --- | --- | --- | --- | --- |
| 50 | 26.07 | 68 | 0.967 | 0.879 | 22.1 |
| 100 | 31.61 | 82 | 0.972 | 0.880 | 27.0 |
| 200 | 34.53 | 89 | 0.974 | 0.880 | 29.6 |
| 500 | 35.83 | 93 | 0.975 | 0.880 | 30.7 |
| 1000 | 36.05 | 93 | 0.975 | 0.880 | 30.9 |
| 2000 | 36.07 | 93 | 0.975 | 0.880 | 30.9 |
| 5000 | 36.08 | 93 | 0.975 | 0.880 | 30.9 |

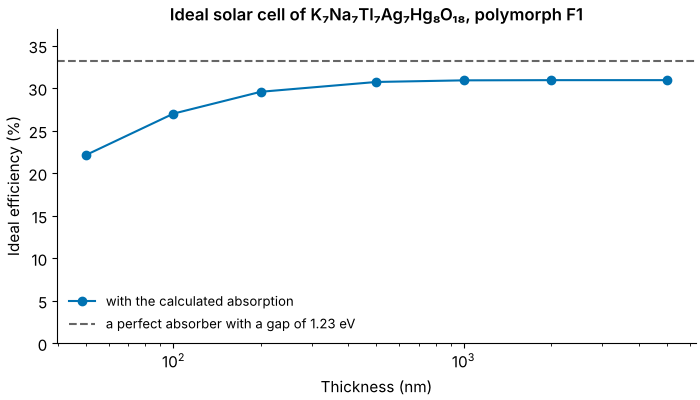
An ideal solar cell's efficiency against the film's thickness, with two passes of the light and a perfect absorber's dark current.

#### Error bars

Each value was found again from the coarser mesh's spectrum, and with the gap raised by its own error bar. Its error bar is the root of the sum of the two changes' squares. That covers the sampling of the Brillouin zone alone. The last column has each value with r²SCAN+rVV10's own gap, and so shows how much it hangs on the functional. Neither covers excitons, local fields or the lattice's motion.

|  | Finer mesh | Coarser mesh | Gap raised by its error bar | ± | With no shift |
| --- | --- | --- | --- | --- | --- |
| Mean electronic permittivity after the shift | 7.662 | 7.630 | 7.606 | 0.065 | 8.357 |
| Least principal permittivity | 7.141 | 7.015 | 7.093 | 0.135 | 7.728 |
| Greatest principal permittivity | 8.291 | 8.440 | 8.225 | 0.163 | 9.125 |
| Mean index at 1064 nm | 3.1304 | 3.1929 | 3.0912 | 0.0737 | – |
| Birefringence at 1064 nm without local fields | 0.3956 | 0.4841 | 0.3742 | 0.0910 | – |
| Energy at which absorption first reaches 1 per µm (eV) | 1.290 | 1.289 | 1.316 | 0.027 | 0.993 |
| Absorption 0.5 eV above the least direct gap (1/µm) | 14.88 | 17.36 | 15.13 | 2.49 | 12.27 |
| Absorption 1 eV above the least direct gap (1/µm) | 24.69 | 19.00 | 25.02 | 5.70 | 21.32 |
| Ideal solar efficiency of a 500 nm film (%) | 30.73 | 30.90 | 31.13 | 0.43 | 28.37 |
| Ideal solar efficiency of a 2 µm film (%) | 30.95 | 30.95 | 31.36 | 0.41 | 28.83 |
| Solar limit of a perfect absorber with the same gap (%) | 33.19 | 33.19 | 32.99 | 0.20 | 30.71 |
| Reflectance at 589 nm (%) | 28.49 | 26.53 | 28.70 | 1.98 | 32.65 |

The error bar of HSE06's gaps is the 0.0273 eV between its two meshes, and covers the mesh alone.

#### Limits

The least gap is 0.06 eV under the least direct one, and absorption between the two, which needs a phonon, is left out.

The shift rests on HSE06. Another hybrid can give another gap, which the error bars don't cover.

The exciton's radius is too small for the hydrogen model, so its binding is only a rough size.

Local fields differ between the axes, so they can change the birefringence by far more than its error bar here. A self-consistent response to a field includes them, and this spectrum doesn't.

Gaussians at a few k-points give the absorption just above the edge as separate bumps, and what they spill under the least direct gap is cut from ε₂ but kept in ε₁. So the onset and any thin film's efficiency are rough.



Further known sources of error: the limited number of empty bands.

## Carrier masses, polarons and mobility of K7Na7Tl7Ag7Hg8O18 (F1)

The bands are VASP's, in r²SCAN, with a Hubbard U where the polymorph has one.

The values are those of state F1-1, which stands for the polymorph.

### The bands

The cell, in Å, is the one relaxed in r²SCAN+rVV10, with 54 atoms. Tensors below are in its Cartesian frame, directions in square brackets are the nearest short multiples of its vectors, within 8°, and k-points are fractions of its reciprocal vectors.

```
    8.8544    -0.0182    -0.0240
    1.3921    10.7634    -0.0161
    1.5641     3.5768    10.7408
```

The density was found in r²SCAN without spin–orbit coupling, in VASP, with plane waves to 500 eV on a 3×3×3 mesh. rVV10, which serves the forces, is left out.

VASP printed these iterations, with the energy, its change and the residuals:

```
       N       E                     dE             d eps       ncg     rms          rms(c)
DAV:   1    -0.113682607111E+04   -0.11368E+04   -0.11076E+01 13152   0.157E+01    0.398E+00
DAV:   2    -0.113668189158E+04    0.14418E+00   -0.10752E+00 17624   0.558E+00    0.203E+00
DAV:   3    -0.113667515712E+04    0.67345E-02   -0.17296E-01 17200   0.215E+00    0.107E+00
DAV:   4    -0.113667357292E+04    0.15842E-02   -0.28255E-02 16408   0.993E-01    0.448E-01
DAV:   5    -0.113667214357E+04    0.14294E-02   -0.44274E-03 16016   0.394E-01    0.186E-01
DAV:   6    -0.113667217614E+04   -0.32569E-04   -0.13027E-03 11760   0.150E-01    0.128E-01
DAV:   7    -0.113667207910E+04    0.97037E-04   -0.19066E-04  6856   0.969E-02    0.407E-02
DAV:   8    -0.113667201194E+04    0.67157E-04   -0.11737E-04  6328   0.664E-02    0.117E-02
DAV:   9    -0.113667202104E+04   -0.90989E-05   -0.60446E-05  6040   0.518E-02
   1 F= -.11366720E+04 E0= -.11366720E+04  d E =-.248051E-65
```

Transport needs the bands' slopes within a few kT of each edge, which a uniform mesh smooths over where a valley is narrow. So the levels were found on a 6×4×4 mesh, and its spacing was then halved at some of the places where a band bends sharply near an edge, the sharpest first. That gave 161 distinct k-points, 52 of them on the uniform mesh. 10 valence and 7 conduction bands come within 1.2 eV of the edges, and BoltzTraP2 fitted each by a Fourier series that reaches 97 Å in real space.

These are the levels in eV that VASP returned at the 160 k-points that come nearest to either edge, with the nearest first. V1 is the highest valence level and C1 the lowest conduction level.

| k | V3 | V2 | V1 | C1 | C2 | C3 |
| --- | --- | --- | --- | --- | --- | --- |
| (0.5, 0, 0) | 2.6606 | 3.0178 | 3.1759 | 4.2041 | 4.4380 | 4.7786 |
| (0.5, 0.5, 0.5) | 2.6583 | 2.9453 | 3.3040 | 4.4969 | 4.6585 | 4.7679 |
| (0.5, 0.25, 0.5) | 2.5870 | 2.9493 | 3.3023 | 4.3825 | 4.5477 | 4.7283 |
| (0.5, 0.125, 0.5) | 2.5429 | 2.9493 | 3.3005 | 4.2942 | 4.4896 | 4.7366 |
| (0.5, 0, 0.5) | 2.5290 | 2.9488 | 3.2998 | 4.2599 | 4.4663 | 4.7464 |
| (0.5, 0, 0.125) | 2.6377 | 3.0050 | 3.1987 | 4.2101 | 4.4449 | 4.7832 |
| (0.417, 0, 0) | 2.6636 | 3.0160 | 3.1820 | 4.2131 | 4.4313 | 4.7792 |
| (0.417, −0.125, 0.5) | 2.5314 | 2.9362 | 3.2960 | 4.2936 | 4.5071 | 4.6966 |
| (0.417, −0.125, 0.375) | 2.5237 | 2.9423 | 3.2942 | 4.2772 | 4.5225 | 4.6981 |
| (0.417, 0.125, 0.375) | 2.5878 | 2.9730 | 3.2938 | 4.2983 | 4.4686 | 4.7704 |
| (0.5, 0.5, 0.25) | 2.6393 | 2.9455 | 3.2931 | 4.4810 | 4.6469 | 4.7384 |
| (0.417, 0, 0.375) | 2.5457 | 2.9591 | 3.2924 | 4.2529 | 4.4704 | 4.7440 |
| (0.5, 0.125, 0.375) | 2.5767 | 2.9614 | 3.2918 | 4.2860 | 4.4809 | 4.7645 |
| (0.417, 0, −0.125) | 2.6446 | 2.9979 | 3.1810 | 4.2178 | 4.4464 | 4.7989 |
| (0.417, 0, 0.125) | 2.6394 | 3.0080 | 3.2216 | 4.2187 | 4.4330 | 4.7728 |
| (0.417, 0, 0.5) | 2.5223 | 2.9455 | 3.2899 | 4.2631 | 4.4742 | 4.7334 |
| (0.333, 0.5, 0.25) | 2.6427 | 2.9359 | 3.2874 | 4.5040 | 4.5861 | 4.7797 |
| (0.417, 0.125, 0.5) | 2.5471 | 2.9558 | 3.2872 | 4.3006 | 4.4883 | 4.7721 |
| (0.333, 0.5, 0.5) | 2.6592 | 2.9338 | 3.2853 | 4.5262 | 4.6393 | 4.7673 |
| (0.5, 0, 0.375) | 2.5439 | 2.9574 | 3.2843 | 4.2475 | 4.4727 | 4.7770 |
| (0.333, −0.125, 0.375) | 2.5112 | 2.9303 | 3.2842 | 4.2844 | 4.5342 | 4.6742 |
| (0.333, −0.25, 0.5) | 2.5674 | 2.9144 | 3.2837 | 4.3774 | 4.5946 | 4.6692 |
| (0.5, 0, 0.25) | 2.5872 | 2.9794 | 3.2447 | 4.2261 | 4.4630 | 4.7980 |
| (0.5, 0.125, −0.375) | 2.5317 | 2.9508 | 3.2820 | 4.2771 | 4.5171 | 4.7431 |
| (0.5, 0.25, 0.25) | 2.6534 | 2.9649 | 3.2814 | 4.3518 | 4.5486 | 4.7133 |
| (0.333, −0.25, 0.25) | 2.5255 | 2.9286 | 3.2793 | 4.3467 | 4.5324 | 4.7484 |
| (0.5, 0.5, 0) | 2.5596 | 2.9565 | 3.2792 | 4.4868 | 4.6076 | 4.6695 |
| (0.333, 0, 0.375) | 2.5551 | 2.9533 | 3.2775 | 4.2652 | 4.4804 | 4.7241 |
| (0.417, 0, −0.25) | 2.5889 | 2.9695 | 3.2160 | 4.2322 | 4.4717 | 4.8154 |
| (0.417, 0, 0.25) | 2.5923 | 2.9841 | 3.2664 | 4.2329 | 4.4523 | 4.7786 |
| (0.417, 0.125, 0.25) | 2.6330 | 2.9927 | 3.2762 | 4.2789 | 4.4539 | 4.7579 |
| (0.333, 0.25, 0.25) | 2.6854 | 2.9870 | 3.2757 | 4.4120 | 4.4912 | 4.7299 |
| (0.333, 0.125, 0.375) | 2.6067 | 2.9736 | 3.2755 | 4.3180 | 4.4680 | 4.7678 |
| (0.417, −0.125, 0) | 2.6516 | 2.9972 | 3.1972 | 4.2363 | 4.4740 | 4.7625 |
| (0.333, 0, 0) | 2.6757 | 3.0106 | 3.1917 | 4.2366 | 4.4181 | 4.7820 |
| (0.5, 0.125, 0) | 2.6563 | 3.0039 | 3.1922 | 4.2375 | 4.4696 | 4.7594 |
| (0.333, −0.125, 0.5) | 2.5225 | 2.9232 | 3.2717 | 4.2967 | 4.5358 | 4.6733 |
| (0.417, −0.125, −0.375) | 2.5671 | 2.9448 | 3.2714 | 4.2851 | 4.5021 | 4.7413 |
| (0.333, 0, −0.125) | 2.6544 | 2.9914 | 3.1727 | 4.2389 | 4.4410 | 4.8090 |
| (0.333, −0.125, 0.25) | 2.5617 | 2.9513 | 3.2705 | 4.2648 | 4.5010 | 4.7367 |
| (0.333, 0.125, 0.25) | 2.6553 | 2.9962 | 3.2700 | 4.3087 | 4.4375 | 4.7688 |
| (0.333, 0, 0.125) | 2.6563 | 3.0042 | 3.2337 | 4.2401 | 4.4204 | 4.7745 |
| (0.417, −0.125, 0.125) | 2.6096 | 2.9870 | 3.2254 | 4.2404 | 4.4814 | 4.7624 |
| (0.333, 0.5, 0) | 2.5618 | 2.9464 | 3.2681 | 4.4796 | 4.5936 | 4.7270 |
| (0.333, 0.25, 0.5) | 2.6098 | 2.9616 | 3.2676 | 4.3978 | 4.5477 | 4.7880 |
| (0.333, 0.5, −0.25) | 2.6245 | 2.9374 | 3.2674 | 4.5164 | 4.6672 | 4.7320 |
| (0.333, 0, 0.25) | 2.6105 | 2.9802 | 3.2670 | 4.2505 | 4.4487 | 4.7694 |
| (0.5, 0.125, −0.125) | 2.6157 | 2.9922 | 3.2030 | 4.2427 | 4.4851 | 4.7699 |
| (0.417, −0.125, −0.125) | 2.6561 | 2.9839 | 3.2030 | 4.2428 | 4.4805 | 4.7746 |
| (0.5, 0.125, 0.125) | 2.6563 | 2.9956 | 3.2202 | 4.2436 | 4.4679 | 4.7581 |
| (0.417, −0.125, 0.25) | 2.5561 | 2.9625 | 3.2659 | 4.2547 | 4.5053 | 4.7527 |
| (0.333, 0, 0.5) | 2.5167 | 2.9378 | 3.2629 | 4.2702 | 4.4946 | 4.7219 |
| (0.333, 0.125, 0.5) | 2.5582 | 2.9530 | 3.2623 | 4.3085 | 4.5003 | 4.7796 |
| (0.333, 0, −0.25) | 2.5951 | 2.9613 | 3.1906 | 4.2482 | 4.4771 | 4.8219 |
| (0.5, 0.125, 0.25) | 2.6213 | 2.9793 | 3.2610 | 4.2624 | 4.4751 | 4.7664 |
| (0.333, −0.125, 0) | 2.6564 | 2.9892 | 3.2035 | 4.2494 | 4.4703 | 4.7610 |
| (0.417, 0, −0.375) | 2.5367 | 2.9494 | 3.2599 | 4.2514 | 4.4843 | 4.7771 |
| (0.333, −0.125, 0.125) | 2.6176 | 2.9764 | 3.2384 | 4.2512 | 4.4742 | 4.7584 |
| (0.417, 0.125, −0.375) | 2.5265 | 2.9521 | 3.2583 | 4.2836 | 4.5192 | 4.7963 |
| (0.5, 0.25, −0.25) | 2.5450 | 2.9556 | 3.2566 | 4.3421 | 4.5779 | 4.7504 |
| (0.417, 0.125, 0) | 2.6656 | 3.0072 | 3.1963 | 4.2558 | 4.4521 | 4.7576 |
| (0.5, 0.125, −0.25) | 2.5604 | 2.9679 | 3.2427 | 4.2562 | 4.5110 | 4.7780 |
| (0.333, −0.125, −0.125) | 2.6613 | 2.9769 | 3.1892 | 4.2564 | 4.4849 | 4.7793 |
| (0.25, −0.125, 0.375) | 2.5429 | 2.9216 | 3.2510 | 4.2929 | 4.5526 | 4.6736 |
| (0.417, 0.125, −0.125) | 2.6259 | 2.9912 | 3.1880 | 4.2587 | 4.4775 | 4.7814 |
| (0.333, 0, −0.375) | 2.5390 | 2.9408 | 3.2283 | 4.2613 | 4.5003 | 4.7692 |
| (0.417, −0.125, −0.25) | 2.6184 | 2.9626 | 3.2343 | 4.2616 | 4.4938 | 4.7798 |
| (0.417, 0.125, 0.125) | 2.6651 | 3.0057 | 3.2373 | 4.2620 | 4.4449 | 4.7474 |
| (0.25, −0.125, 0.25) | 2.5879 | 2.9391 | 3.2474 | 4.2831 | 4.5111 | 4.7223 |
| (0.25, 0, 0) | 2.7006 | 3.0021 | 3.1878 | 4.2641 | 4.4168 | 4.7831 |
| (0.25, 0, −0.125) | 2.6700 | 2.9869 | 3.1645 | 4.2641 | 4.4422 | 4.8067 |
| (0.167, 0.5, 0.5) | 2.6809 | 2.9166 | 3.2447 | 4.4533 | 4.6488 | 4.7878 |
| (0.25, 0, 0.125) | 2.6884 | 2.9939 | 3.2201 | 4.2653 | 4.4259 | 4.7780 |
| (0.25, 0, −0.25) | 2.6043 | 2.9600 | 3.1692 | 4.2668 | 4.4863 | 4.8196 |
| (0.333, 0.125, 0.125) | 2.6847 | 3.0080 | 3.2423 | 4.2953 | 4.4195 | 4.7564 |
| (0.417, 0.125, −0.25) | 2.5659 | 2.9662 | 3.2176 | 4.2678 | 4.5116 | 4.8051 |
| (0.25, 0, 0.375) | 2.5839 | 2.9440 | 3.2415 | 4.2776 | 4.5038 | 4.7228 |
| (0.25, 0.125, 0.375) | 2.6331 | 2.9637 | 3.2404 | 4.3337 | 4.4824 | 4.7825 |
| (0.25, 0, 0.25) | 2.6434 | 2.9691 | 3.2398 | 4.2716 | 4.4637 | 4.7636 |
| (0.333, −0.125, −0.375) | 2.5647 | 2.9316 | 3.2388 | 4.2909 | 4.5271 | 4.7286 |
| (0.25, 0.125, 0.25) | 2.6867 | 2.9879 | 3.2387 | 4.3393 | 4.4390 | 4.7951 |
| (0.25, −0.125, 0) | 2.6771 | 2.9804 | 3.1966 | 4.2710 | 4.4757 | 4.7428 |
| (0.25, 0, −0.375) | 2.5594 | 2.9389 | 3.1955 | 4.2714 | 4.5193 | 4.7743 |
| (0.25, −0.125, 0.125) | 2.6442 | 2.9635 | 3.2266 | 4.2723 | 4.4811 | 4.7426 |
| (0.333, −0.125, −0.25) | 2.6229 | 2.9518 | 3.2049 | 4.2723 | 4.5081 | 4.7839 |
| (0.333, −0.25, −0.25) | 2.6474 | 2.9356 | 3.2342 | 4.3494 | 4.5843 | 4.7413 |
| (0, 0, 0.5) | 2.5706 | 2.9577 | 3.1338 | 4.2756 | 4.5911 | 4.7465 |
| (0.25, 0, 0.5) | 2.5524 | 2.9324 | 3.2250 | 4.2758 | 4.5213 | 4.7287 |
| (0.333, 0.125, −0.375) | 2.5415 | 2.9477 | 3.2336 | 4.2936 | 4.5260 | 4.8181 |
| (0.25, −0.125, 0.5) | 2.5515 | 2.9182 | 3.2330 | 4.2972 | 4.5653 | 4.6775 |
| (0.25, −0.125, −0.125) | 2.6749 | 2.9749 | 3.1743 | 4.2767 | 4.4935 | 4.7586 |
| (0.167, 0, 0.5) | 2.5732 | 2.9371 | 3.1838 | 4.2772 | 4.5513 | 4.7445 |
| (0.333, −0.25, 0) | 2.6257 | 2.9589 | 3.2311 | 4.3206 | 4.5323 | 4.7423 |
| (0.333, 0.25, 0) | 2.6575 | 2.9816 | 3.2293 | 4.3905 | 4.4966 | 4.7088 |
| (0.5, 0.25, 0) | 2.6374 | 2.9779 | 3.2293 | 4.3280 | 4.5430 | 4.7084 |
| (0.167, 0, −0.25) | 2.6191 | 2.9647 | 3.1467 | 4.2809 | 4.5071 | 4.8027 |
| (0.167, 0, −0.125) | 2.6969 | 2.9839 | 3.1452 | 4.2830 | 4.4633 | 4.7873 |
| (0.333, 0.25, −0.25) | 2.5655 | 2.9575 | 3.2263 | 4.3792 | 4.5815 | 4.7731 |
| (0, 0, 0.375) | 2.5906 | 2.9602 | 3.1282 | 4.2836 | 4.5850 | 4.7400 |
| (0.167, 0, 0) | 2.7377 | 2.9919 | 3.1604 | 4.2839 | 4.4434 | 4.7673 |
| (0.167, 0, 0.375) | 2.6101 | 2.9406 | 3.1939 | 4.2844 | 4.5383 | 4.7295 |
| (0.167, 0, 0.125) | 2.7295 | 2.9802 | 3.1796 | 4.2850 | 4.4600 | 4.7602 |
| (0.167, 0.5, −0.25) | 2.6199 | 2.9395 | 3.2243 | 4.5006 | 4.6223 | 4.7728 |
| (0.083, 0, 0.375) | 2.6131 | 2.9492 | 3.1501 | 4.2856 | 4.5728 | 4.7318 |
| (0.333, 0.125, −0.125) | 2.6341 | 2.9866 | 3.1836 | 4.2861 | 4.4627 | 4.7915 |
| (0.25, 0.125, 0.125) | 2.7141 | 3.0015 | 3.2231 | 4.3319 | 4.4091 | 4.7857 |
| (0.25, −0.125, −0.25) | 2.6342 | 2.9513 | 3.1766 | 4.2867 | 4.5240 | 4.7717 |
| (0, 0.5, 0.5) | 2.6933 | 2.9191 | 3.2227 | 4.3918 | 4.6316 | 4.7713 |
| (0.333, 0.125, −0.25) | 2.5725 | 2.9617 | 3.2000 | 4.2869 | 4.5081 | 4.8219 |
| (0.167, 0, 0.25) | 2.6788 | 2.9577 | 3.1917 | 4.2877 | 4.5013 | 4.7478 |
| (0.333, 0.125, 0) | 2.6798 | 3.0050 | 3.2027 | 4.2884 | 4.4277 | 4.7633 |
| (0.083, 0, −0.25) | 2.6459 | 2.9698 | 3.1232 | 4.2898 | 4.5373 | 4.7659 |
| (0.167, 0.25, 0.5) | 2.6230 | 2.9444 | 3.2197 | 4.3828 | 4.5848 | 4.8040 |
| (0.167, 0.5, 0.25) | 2.6881 | 2.9184 | 3.2161 | 4.4850 | 4.6161 | 4.7580 |
| (0.083, 0, −0.125) | 2.7343 | 2.9802 | 3.1163 | 4.2943 | 4.5010 | 4.7490 |
| (0.167, −0.25, 0.25) | 2.6010 | 2.9152 | 3.2152 | 4.3904 | 4.5290 | 4.7279 |
| (0, 0, 0.25) | 2.6799 | 2.9662 | 3.1156 | 4.2953 | 4.5610 | 4.7270 |
| (0.083, 0, 0.25) | 2.6958 | 2.9563 | 3.1423 | 4.2954 | 4.5459 | 4.7251 |
| (0.083, 0, 0) | 2.7798 | 2.9812 | 3.1197 | 4.2957 | 4.4884 | 4.7315 |
| (0.25, −0.125, −0.375) | 2.5808 | 2.9293 | 3.2015 | 4.2961 | 4.5518 | 4.7308 |
| (0.167, −0.125, 0) | 2.7141 | 2.9716 | 3.1676 | 4.2963 | 4.5047 | 4.7003 |
| (0.083, 0, 0.125) | 2.7645 | 2.9696 | 3.1305 | 4.2967 | 4.5081 | 4.7255 |
| (0.167, −0.25, 0.5) | 2.6165 | 2.9137 | 3.2120 | 4.3483 | 4.6311 | 4.7112 |
| (0.167, −0.125, 0.125) | 2.6839 | 2.9527 | 3.1884 | 4.2982 | 4.5150 | 4.7026 |
| (0.167, −0.125, −0.125) | 2.7025 | 2.9741 | 3.1500 | 4.2984 | 4.5182 | 4.7147 |
| (0, 0, 0.125) | 2.7668 | 2.9723 | 3.1038 | 4.2997 | 4.5291 | 4.7145 |
| (0, 0, 0) | 2.8021 | 2.9748 | 3.0987 | 4.3001 | 4.5147 | 4.7087 |
| (0.167, −0.125, 0.25) | 2.6260 | 2.9338 | 3.2026 | 4.3021 | 4.5464 | 4.6967 |
| (0.167, 0.5, 0) | 2.6146 | 2.9377 | 3.2044 | 4.4510 | 4.6340 | 4.7693 |
| (0.167, 0.25, −0.25) | 2.5726 | 2.9589 | 3.1973 | 4.4156 | 4.5627 | 4.7660 |
| (0.167, 0.125, 0.375) | 2.6528 | 2.9527 | 3.1964 | 4.3379 | 4.5129 | 4.7978 |
| (0.25, 0.125, 0) | 2.7012 | 2.9984 | 3.1957 | 4.3261 | 4.4106 | 4.7829 |
| (0.167, 0.25, 0.25) | 2.7362 | 2.9648 | 3.1956 | 4.4562 | 4.4939 | 4.7851 |
| (0.083, −0.125, 0.25) | 2.6496 | 2.9419 | 3.1563 | 4.3166 | 4.5981 | 4.6610 |
| (0, 0.125, 0.375) | 2.6279 | 2.9550 | 3.1340 | 4.3177 | 4.5877 | 4.7417 |
| (0.167, 0.125, 0.25) | 2.7187 | 2.9722 | 3.1897 | 4.3547 | 4.4679 | 4.8100 |
| (0.083, −0.125, 0.125) | 2.7196 | 2.9504 | 3.1416 | 4.3219 | 4.5684 | 4.6514 |
| (0.083, −0.125, −0.125) | 2.7436 | 2.9716 | 3.1184 | 4.3219 | 4.5491 | 4.6739 |
| (0.083, −0.125, 0) | 2.7590 | 2.9644 | 3.1264 | 4.3220 | 4.5478 | 4.6534 |
| (0.167, −0.25, 0) | 2.6683 | 2.9441 | 3.1846 | 4.3681 | 4.5403 | 4.6944 |
| (0, 0.125, −0.25) | 2.6388 | 2.9594 | 3.1332 | 4.3258 | 4.5834 | 4.6950 |
| (0.083, 0.125, −0.25) | 2.6060 | 2.9679 | 3.1428 | 4.3290 | 4.5410 | 4.7621 |
| (0.167, 0.25, 0) | 2.6947 | 2.9712 | 3.1804 | 4.4306 | 4.4929 | 4.7715 |
| (0.167, 0.125, 0.125) | 2.7498 | 2.9878 | 3.1793 | 4.3517 | 4.4339 | 4.8081 |
| (0, 0.25, 0.5) | 2.6241 | 2.9401 | 3.1788 | 4.3489 | 4.6425 | 4.7246 |
| (0.083, 0.125, 0.375) | 2.6506 | 2.9514 | 3.1555 | 4.3310 | 4.5530 | 4.7747 |
| (0, 0.5, 0.25) | 2.6939 | 2.9297 | 3.1740 | 4.4555 | 4.6288 | 4.7278 |
| (0.167, −0.25, −0.25) | 2.6677 | 2.9439 | 3.1736 | 4.3659 | 4.6152 | 4.6858 |
| (0, 0.125, 0.25) | 2.7175 | 2.9617 | 3.1164 | 4.3378 | 4.5579 | 4.7213 |
| (0, 0.125, −0.125) | 2.7233 | 2.9623 | 3.1167 | 4.3382 | 4.5515 | 4.6816 |
| (0, 0.125, 0) | 2.7843 | 2.9648 | 3.1045 | 4.3419 | 4.5316 | 4.6806 |
| (0.167, 0.125, 0) | 2.7313 | 2.9892 | 3.1661 | 4.3479 | 4.4257 | 4.8050 |
| (0, 0.125, 0.125) | 2.7811 | 2.9667 | 3.1039 | 4.3435 | 4.5344 | 4.6946 |
| (0.083, 0.125, −0.125) | 2.6948 | 2.9752 | 3.1298 | 4.3450 | 4.4950 | 4.7614 |
| (0.083, 0.125, 0) | 2.7665 | 2.9771 | 3.1248 | 4.3505 | 4.4739 | 4.7601 |
| (0, 0.25, −0.25) | 2.6323 | 2.9480 | 3.1571 | 4.4124 | 4.5882 | 4.6913 |
| (0.083, 0.125, 0.25) | 2.7345 | 2.9606 | 3.1413 | 4.3528 | 4.5139 | 4.7712 |
| (0.083, 0.125, 0.125) | 2.7813 | 2.9721 | 3.1292 | 4.3545 | 4.4830 | 4.7628 |
| (0, 0.5, 0) | 2.6873 | 2.9325 | 3.1362 | 4.4706 | 4.6458 | 4.7074 |
| (0, 0.25, 0.25) | 2.7327 | 2.9457 | 3.1348 | 4.4187 | 4.5695 | 4.6933 |

BoltzTraP2 returned 3.3053 eV for the valence band's top and 4.2042 eV for the conduction band's bottom. Their difference is a gap of 0.899 eV, against 0.933 eV in the run that relaxed the cell, which had rVV10 and other settings. A semilocal gap is too narrow, and a hybrid functional widens it by mixing in exact exchange. In separate runs in our DFT code, the dielectric-dependent hybrid of r²SCAN made this state's gap 0.554 eV wider than r²SCAN did, so for transport the two sides were moved that much further apart. That matters only for carriers that heat excites across it, and leaves the masses as they are.

A series can swing between its points, so 40 further k-points beside the edges were calculated and kept out of the fit:

| k | V1 calculated | V1 fitted | C1 calculated | C1 fitted |
| --- | --- | --- | --- | --- |
| (0.326, 0.007, −0.018) | 3.1872 | 3.1873 | 4.2403 | 4.2401 |
| (0.352, −0.039, −0.013) | 3.1883 | 3.1882 | 4.2281 | 4.2285 |
| (0.286, −0.024, 0.048) | 3.2069 | 3.2067 | 4.2489 | 4.2489 |
| (0.371, −0.102, 0.088) | 3.2209 | 3.2208 | 4.2352 | 4.2352 |
| (0.326, 0.007, 0.232) | 3.2625 | 3.2625 | 4.2520 | 4.2520 |
| (0.352, −0.039, 0.237) | 3.2662 | 3.2662 | 4.2412 | 4.2409 |
| (0.286, −0.024, 0.298) | 3.2600 | 3.2600 | 4.2633 | 4.2630 |
| (0.371, −0.102, 0.338) | 3.2874 | 3.2875 | 4.2650 | 4.2648 |
| (0.326, 0.007, −0.268) | 3.1931 | 3.1931 | 4.2520 | 4.2519 |
| (0.352, −0.039, −0.263) | 3.2021 | 3.2021 | 4.2470 | 4.2473 |
| (0.286, −0.024, −0.202) | 3.1713 | 3.1712 | 4.2550 | 4.2551 |
| (0.371, −0.102, −0.162) | 3.1944 | 3.1943 | 4.2442 | 4.2442 |
| (0.326, −0.493, 0.232) | 3.2848 | 3.2847 | 4.4964 | 4.4995 |
| (0.352, 0.461, 0.237) | 3.2900 | 3.2897 | 4.5020 | 4.5038 |
| (0.286, 0.476, 0.298) | 3.2734 | 3.2737 | 4.5391 | 4.5169 |
| (0.371, 0.398, 0.338) | 3.2934 | 3.2945 | 4.5038 | 4.4991 |
| (0.493, 0.007, −0.018) | 3.1761 | 3.1761 | 4.2045 | 4.2045 |
| (−0.481, −0.039, −0.013) | 3.1792 | 3.1793 | 4.2087 | 4.2086 |
| (0.453, −0.024, 0.048) | 3.1868 | 3.1869 | 4.2083 | 4.2084 |
| (−0.462, −0.102, 0.088) | 3.1856 | 3.1859 | 4.2346 | 4.2345 |
| (0.493, 0.007, 0.232) | 3.2411 | 3.2410 | 4.2238 | 4.2237 |
| (−0.481, −0.039, 0.237) | 3.2309 | 3.2308 | 4.2273 | 4.2273 |
| (0.453, −0.024, 0.298) | 3.2728 | 3.2729 | 4.2358 | 4.2357 |
| (−0.462, −0.102, 0.338) | 3.2603 | 3.2603 | 4.2627 | 4.2627 |
| (0.493, 0.007, 0.482) | 3.2996 | 3.2996 | 4.2598 | 4.2598 |
| (−0.481, −0.039, 0.487) | 3.2982 | 3.2982 | 4.2634 | 4.2634 |
| (0.453, −0.024, −0.452) | 3.2913 | 3.2913 | 4.2601 | 4.2599 |
| (−0.462, −0.102, −0.412) | 3.2978 | 3.2977 | 4.2827 | 4.2826 |
| (0.493, 0.257, 0.482) | 3.3025 | 3.3026 | 4.3896 | 4.3890 |
| (−0.481, 0.211, 0.487) | 3.3033 | 3.3031 | 4.3507 | 4.3516 |
| (0.453, 0.226, −0.452) | 3.2886 | 3.2892 | 4.3617 | 4.3615 |
| (−0.462, 0.148, −0.412) | 3.2964 | 3.2963 | 4.2950 | 4.2955 |
| (0.493, −0.493, 0.232) | 3.2919 | 3.2919 | 4.4789 | 4.4796 |
| (−0.481, 0.461, 0.237) | 3.2922 | 3.2910 | 4.4803 | 4.4779 |
| (0.453, 0.476, 0.298) | 3.3011 | 3.3011 | 4.4855 | 4.4887 |
| (−0.462, 0.398, 0.338) | 3.2986 | 3.2977 | 4.4667 | 4.4670 |
| (0.493, −0.493, 0.482) | 3.3040 | 3.3040 | 4.4968 | 4.4969 |
| (−0.481, 0.461, 0.487) | 3.3043 | 3.3041 | 4.4946 | 4.4946 |
| (0.453, 0.476, −0.452) | 3.2993 | 3.3001 | 4.5006 | 4.5009 |
| (−0.462, 0.398, −0.412) | 3.3030 | 3.3034 | 4.4734 | 4.4726 |

Over all the bands, weighted by how near each level is to its edge, the root mean square miss is 1.0 meV. The series overshoots the calculated edges by 1 meV at most.

### Valleys and band edges

A valley is a minimum of a band's distance from the gap. Minima with a barrier of under 15 meV between them count as one valley, which is placed at a point of symmetry if it holds one, and its depth is that of its lowest point. These lie within 0.3 eV of their edge. Copies are those that symmetry makes, less any that are joined in that way, and more copies or bands hold more carriers at the same energy.

| Carriers | k | Depth (eV) | Copies | Bands |
| --- | --- | --- | --- | --- |
| holes | (0.5, 0.5, 0.5) | 0.000 | 1 | 1 |
| holes | (0.5, 0, 0) | 0.288 | 1 | 1 |
| electrons | (0.5, 0, 0) | 0.000 | 1 | 1 |
| electrons | (0.271, 0.083, 0.056) | 0.196 | 2 | 1 |

The highest valence band is 0.21 eV wide among the calculated points, and the lowest conduction band 0.32 eV.

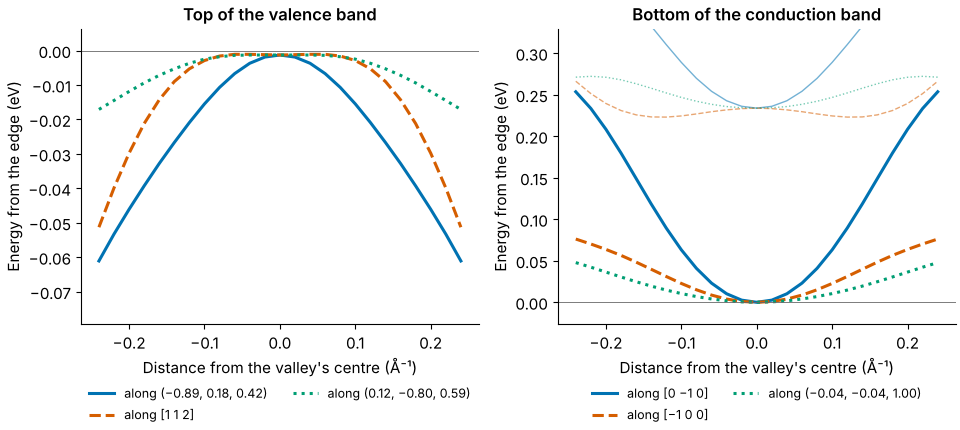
The interpolated bands of K7Na7Tl7Ag7Hg8O18 (F1) near each edge, in r²SCAN, along the three principal axes of that side's conductivity. Thick lines are the band at the edge, and thin ones any of the next three that come into view. The two panels have their own scales.

The band at the holes' edge, in eV from that edge, through k = (0.5, 0.5, 0.5):

| Distance (Å⁻¹) | Along (−0.89, 0.18, 0.42) | Along [1 1 2] | Along (0.12, −0.80, 0.59) |
| --- | --- | --- | --- |
| −0.24 | −0.0611 | −0.0513 | −0.0171 |
| −0.22 | −0.0533 | −0.0399 | −0.0145 |
| −0.20 | −0.0461 | −0.0298 | −0.0119 |
| −0.18 | −0.0393 | −0.0212 | −0.0094 |
| −0.16 | −0.0328 | −0.0143 | −0.0072 |
| −0.14 | −0.0267 | −0.0090 | −0.0053 |
| −0.12 | −0.0209 | −0.0053 | −0.0037 |
| −0.10 | −0.0155 | −0.0029 | −0.0025 |
| −0.08 | −0.0107 | −0.0016 | −0.0018 |
| −0.06 | −0.0067 | −0.0011 | −0.0014 |
| −0.04 | −0.0037 | −0.0011 | −0.0013 |
| −0.02 | −0.0019 | −0.0012 | −0.0013 |
| 0.00 | −0.0013 | −0.0013 | −0.0013 |
| 0.02 | −0.0019 | −0.0012 | −0.0013 |
| 0.04 | −0.0037 | −0.0011 | −0.0013 |
| 0.06 | −0.0067 | −0.0011 | −0.0014 |
| 0.08 | −0.0107 | −0.0016 | −0.0018 |
| 0.10 | −0.0155 | −0.0029 | −0.0025 |
| 0.12 | −0.0209 | −0.0053 | −0.0037 |
| 0.14 | −0.0267 | −0.0090 | −0.0053 |
| 0.16 | −0.0328 | −0.0143 | −0.0072 |
| 0.18 | −0.0393 | −0.0212 | −0.0094 |
| 0.20 | −0.0461 | −0.0298 | −0.0119 |
| 0.22 | −0.0533 | −0.0399 | −0.0145 |
| 0.24 | −0.0611 | −0.0513 | −0.0171 |

Its rise is its mean move away from the gap at ±0.04 Å⁻¹, and a parabola has m/mₑ = 3.81 eV Å² × k² over that rise. These masses are the fitted series' at this one point, and the next section's average over all the warm carriers.

| Along | Rise (meV) | Mass (mₑ) |
| --- | --- | --- |
| (−0.89, 0.18, 0.42) | 2.40 | 2.5 |
| [1 1 2] | −0.20 | flat |
| (0.12, −0.80, 0.59) | 0.00 | flat |

The band at the electrons' edge, in eV from that edge, through k = (0.5, 0, 0):

| Distance (Å⁻¹) | Along [0 −1 0] | Along [−1 0 0] | Along (−0.04, −0.04, 1.00) |
| --- | --- | --- | --- |
| −0.24 | 0.2535 | 0.0761 | 0.0477 |
| −0.22 | 0.2334 | 0.0701 | 0.0422 |
| −0.20 | 0.2083 | 0.0636 | 0.0363 |
| −0.18 | 0.1797 | 0.0564 | 0.0304 |
| −0.16 | 0.1491 | 0.0483 | 0.0247 |
| −0.14 | 0.1184 | 0.0397 | 0.0194 |
| −0.12 | 0.0893 | 0.0310 | 0.0146 |
| −0.10 | 0.0631 | 0.0226 | 0.0104 |
| −0.08 | 0.0408 | 0.0150 | 0.0068 |
| −0.06 | 0.0230 | 0.0086 | 0.0039 |
| −0.04 | 0.0102 | 0.0038 | 0.0017 |
| −0.02 | 0.0025 | 0.0009 | 0.0004 |
| 0.00 | −0.0001 | −0.0001 | −0.0001 |
| 0.02 | 0.0025 | 0.0009 | 0.0004 |
| 0.04 | 0.0102 | 0.0038 | 0.0017 |
| 0.06 | 0.0230 | 0.0086 | 0.0039 |
| 0.08 | 0.0408 | 0.0150 | 0.0068 |
| 0.10 | 0.0631 | 0.0226 | 0.0104 |
| 0.12 | 0.0893 | 0.0310 | 0.0146 |
| 0.14 | 0.1184 | 0.0397 | 0.0194 |
| 0.16 | 0.1491 | 0.0483 | 0.0247 |
| 0.18 | 0.1797 | 0.0564 | 0.0304 |
| 0.20 | 0.2083 | 0.0636 | 0.0363 |
| 0.22 | 0.2334 | 0.0701 | 0.0422 |
| 0.24 | 0.2535 | 0.0761 | 0.0477 |

Its rises and masses are found in the same way.

| Along | Rise (meV) | Mass (mₑ) |
| --- | --- | --- |
| [0 −1 0] | 10.30 | 0.59 |
| [−1 0 0] | 3.90 | 1.6 |
| (−0.04, −0.04, 1.00) | 1.80 | 3.4 |

### Effective masses

The mass that counts for conduction averages over every valley and band that the carriers occupy. With one time τ between collisions, σ = ne²τ/m, so the calculated σ/τ and n give the tensor 1/m without any knowledge of τ.

For holes at 300 K, BoltzTraP2 returned these densities and conductivities, with σ/τ in 10¹⁶ S/(m s):

| Fermi level into the band (eV) | Holes per cm³ | xx | xy | xz | yy | yz | zz |
| --- | --- | --- | --- | --- | --- | --- | --- |
| −0.260 | 1.23×10¹⁶ | 0.0146 | −0.0008 | −0.0034 | 0.0051 | 0.0032 | 0.0079 |
| −0.240 | 2.68×10¹⁶ | 0.0316 | −0.0017 | −0.0074 | 0.0110 | 0.0069 | 0.0170 |
| −0.220 | 5.80×10¹⁶ | 0.0684 | −0.0037 | −0.0160 | 0.0238 | 0.0149 | 0.0369 |
| −0.200 | 1.26×10¹⁷ | 0.1483 | −0.0079 | −0.0347 | 0.0517 | 0.0323 | 0.0801 |
| −0.180 | 2.73×10¹⁷ | 0.3213 | −0.0172 | −0.0752 | 0.1120 | 0.0701 | 0.1735 |
| −0.160 | 5.90×10¹⁷ | 0.6961 | −0.0372 | −0.1628 | 0.2426 | 0.1518 | 0.3758 |
| −0.140 | 1.28×10¹⁸ | 1.5069 | −0.0805 | −0.3522 | 0.5253 | 0.3287 | 0.8134 |
| −0.120 | 2.76×10¹⁸ | 3.2574 | −0.1740 | −0.7604 | 1.1359 | 0.7104 | 1.7575 |
| −0.100 | 5.96×10¹⁸ | 7.0191 | −0.3742 | −1.6342 | 2.4497 | 1.5300 | 3.7832 |
| −0.080 | 1.28×10¹⁹ | 15.0236 | −0.7977 | −3.4783 | 5.2525 | 3.2715 | 8.0795 |
| −0.060 | 2.70×10¹⁹ | 31.7087 | −1.6691 | −7.2549 | 11.1265 | 6.8893 | 16.9725 |
| −0.040 | 5.58×10¹⁹ | 65.0861 | −3.3641 | −14.5334 | 23.0030 | 14.0727 | 34.5028 |

Between those rows, the 1.0×10¹⁷ holes per cm³ of a net doping of 10¹⁷ have this σ/τ, in the same unit:

```
    0.117907    -0.006307    -0.027584
   -0.006307     0.041087     0.025724
   -0.027584     0.025724     0.063671
```

Dividing by ne²/mₑ = 0.2818, also in that unit, gives 1/m in 1/mₑ:

```
    0.41842    -0.02238    -0.09789
   -0.02238     0.14580     0.09129
   -0.09789     0.09129     0.22595
```

Its principal masses are 2.1 along (0.89, −0.18, −0.42), 4.2 along [1 1 2] and 12 along (−0.12, 0.80, −0.59). The conductivity mass of grains side by side is their harmonic mean, 3.80 mₑ. The Fermi level lies 0.206 eV from the edge, inside the gap, where one parabolic band of free electrons would hold 8.71×10¹⁵ per cm³. The density-of-states mass is therefore (1.00×10¹⁷/8.71×10¹⁵)^(2/3) = 5.09 mₑ.

With four different tenths of the k-points left out of the fit, though never the two at the edges, the conductivity mass is 3.803, 3.798, 3.796 and 3.790. Its largest change, 0.0067 mₑ, is taken as the error from the sampling.

For electrons at 300 K, BoltzTraP2 returned these densities and conductivities, with σ/τ in 10¹⁶ S/(m s):

| Fermi level into the band (eV) | Electrons per cm³ | xx | xy | xz | yy | yz | zz |
| --- | --- | --- | --- | --- | --- | --- | --- |
| −0.223 | 1.18×10¹⁶ | 0.0098 | 0.0011 | 0.0003 | 0.0534 | 0.0022 | 0.0043 |
| −0.203 | 2.56×10¹⁶ | 0.0212 | 0.0023 | 0.0006 | 0.1158 | 0.0047 | 0.0092 |
| −0.183 | 5.55×10¹⁶ | 0.0459 | 0.0050 | 0.0013 | 0.2510 | 0.0103 | 0.0200 |
| −0.163 | 1.20×10¹⁷ | 0.0995 | 0.0108 | 0.0029 | 0.5439 | 0.0222 | 0.0434 |
| −0.143 | 2.61×10¹⁷ | 0.2155 | 0.0235 | 0.0062 | 1.1782 | 0.0482 | 0.0939 |
| −0.123 | 5.64×10¹⁷ | 0.4662 | 0.0509 | 0.0133 | 2.5503 | 0.1042 | 0.2031 |
| −0.103 | 1.22×10¹⁸ | 1.0061 | 0.1107 | 0.0286 | 5.5114 | 0.2247 | 0.4382 |
| −0.083 | 2.63×10¹⁸ | 2.1599 | 0.2416 | 0.0608 | 11.8696 | 0.4823 | 0.9402 |
| −0.063 | 5.62×10¹⁸ | 4.5872 | 0.5309 | 0.1263 | 25.3793 | 1.0236 | 1.9943 |
| −0.043 | 1.19×10¹⁹ | 9.5330 | 1.1810 | 0.2503 | 53.4803 | 2.1235 | 4.1334 |
| −0.023 | 2.44×10¹⁹ | 19.0176 | 2.6747 | 0.4491 | 109.6470 | 4.2168 | 8.2004 |
| −0.003 | 4.79×10¹⁹ | 35.4317 | 6.1497 | 0.6535 | 214.6950 | 7.7613 | 15.1158 |
| +0.017 | 8.86×10¹⁹ | 59.9253 | 14.0336 | 0.5525 | 393.6310 | 12.7498 | 25.0989 |

Between those rows, the 1.0×10¹⁷ electrons per cm³ of a net doping of 10¹⁷ have this σ/τ, in the same unit:

```
    0.0827     0.0090     0.0024
    0.0090     0.4520     0.0185
    0.0024     0.0185     0.0360
```

Dividing by ne²/mₑ = 0.2818, also in that unit, gives 1/m in 1/mₑ:

```
    0.294     0.032     0.008
    0.032     1.604     0.066
    0.008     0.066     0.128
```

Its principal masses are 0.62 along [0 1 0], 3.4 along [1 0 0] and 8.0 along (−0.04, −0.04, 1.00). The conductivity mass of grains side by side is their harmonic mean, 1.48 mₑ. The Fermi level lies 0.168 eV from the edge, inside the gap, where one parabolic band of free electrons would hold 3.82×10¹⁶ per cm³. The density-of-states mass is therefore (1.00×10¹⁷/3.82×10¹⁶)^(2/3) = 1.90 mₑ.

With four different tenths of the k-points left out of the fit, though never the two at the edges, the conductivity mass is 1.476, 1.480, 1.482 and 1.471. Its largest change, 0.0098 mₑ, is taken as the error from the sampling. BoltzTraP2's four fits and sums, for both carriers, took 4 s on 4 CPUs (AMD EPYC).

Hotter carriers reach further from the edge, where a band is no longer a parabola and other valleys begin:

| Carriers | T (K) | Lightest | Middle | Heaviest | Conductivity mass | Density-of-states mass |
| --- | --- | --- | --- | --- | --- | --- |
| holes | 300 | 2.13 | 4.20 | 12.2 | 3.80 | 5.09 |
| holes | 600 | 3.04 | 5.71 | 15.4 | 5.28 | 4.00 |
| holes | 900 | 4.12 | 7.78 | 20.0 | 7.12 | 3.37 |
| electrons | 300 | 0.622 | 3.41 | 8.02 | 1.48 | 1.90 |
| electrons | 600 | 0.745 | 6.01 | 13.0 | 1.89 | 2.05 |
| electrons | 900 | 0.949 | 8.05 | 15.3 | 2.41 | 2.06 |

### Polarons

A carrier in a polar crystal polarises the ions round it, and drags that cloud along. The coupling comes from the gap between the electronic permittivity ε∞ and the static one ε₀, which were calculated with the infrared response:

```
    7.451     0.331    -0.139
    0.331     7.698     0.507
   -0.139     0.507     7.495
```

```
   16.579     1.065    -0.085
    1.065    15.642     0.807
   -0.085     0.807    15.348
```

For long waves along x, y and z the longitudinal modes are the zeros of ε(ω), and each contributes a part of 1/ε∞ − 1/ε₀, here divided by three for the mean over the directions. The strongest are:

| Wave along | Energy (meV) | Frequency (THz) | Part of 1/ε∞ − 1/ε₀ |
| --- | --- | --- | --- |
| x | 53.4 | 12.90 | 0.0034 |
| y | 56.8 | 13.73 | 0.0029 |
| y | 60.0 | 14.51 | 0.0022 |
| x | 56.6 | 13.68 | 0.0019 |
| z | 57.1 | 13.81 | 0.0014 |
| y | 73.9 | 17.87 | 0.0013 |
| x | 42.3 | 10.22 | 0.0011 |
| y | 59.0 | 14.28 | 0.0010 |
| y | 63.8 | 15.43 | 0.0010 |
| z | 58.8 | 14.22 | 0.0009 |
| x | 55.9 | 13.52 | 0.0009 |
| x | 58.0 | 14.04 | 0.0009 |
| x | 78.1 | 18.89 | 0.0009 |
| z | 29.1 | 7.04 | 0.0008 |
| z | 46.2 | 11.17 | 0.0008 |
| y | 69.4 | 16.78 | 0.0008 |
| z | 39.1 | 9.46 | 0.0008 |
| z | 63.7 | 15.41 | 0.0008 |
| x | 58.6 | 14.17 | 0.0008 |
| z | 51.0 | 12.34 | 0.0008 |
| z | 3.0 | 0.72 | 0.0008 |
| y | 48.9 | 11.83 | 0.0007 |
| x | 47.1 | 11.40 | 0.0007 |
| z | 49.7 | 12.03 | 0.0007 |
| z | 59.7 | 14.43 | 0.0007 |
| z | 46.5 | 11.24 | 0.0007 |
| x | 42.8 | 10.35 | 0.0006 |
| z | 48.3 | 11.67 | 0.0006 |
| x | 4.3 | 1.05 | 0.0006 |
| z | 37.4 | 9.04 | 0.0006 |

All of them add up to 0.0694. They are replaced by the one phonon that a slow carrier would absorb as often, which is 23.2 meV at 300 K.

For holes, with their conductivity mass at 300 K, Fröhlich's coupling is α = (1/ε∞ − 1/ε₀) √(m Ry/ħω) = 0.0694 × √(3.80 × 13.606/0.0232) = 3.27. Feynman's model ties the carrier by a spring to a second particle that stands for the cloud, and chooses its two frequencies v and w, in units of ω, to make the energy least. At 0 K they are 3.48 and 2.51, which binds the polaron by 79.7 meV. At 300 K the free energy is least for 9.22 and 6.43. The length √(ħ/mω) is 9.3 Å, so the radius is 9.3 × √(3v/(2(v² − w²))) = 5.2 Å. That is only a few atoms, so the continuum is marginal. The mass rises by a factor of about (v/w)² = 2.05, and Hellwarth and Biaggio's formula gives a mobility of 1.7 cm²/(V s).

For electrons, with their conductivity mass at 300 K, Fröhlich's coupling is α = (1/ε∞ − 1/ε₀) √(m Ry/ħω) = 0.0694 × √(1.48 × 13.606/0.0232) = 2.04. Feynman's model ties the carrier by a spring to a second particle that stands for the cloud, and chooses its two frequencies v and w, in units of ω, to make the energy least. At 0 K they are 3.25 and 2.72, which binds the polaron by 48.8 meV. At 300 K the free energy is least for 8.47 and 6.86. The length √(ħ/mω) is 14.9 Å, so the radius is 14.9 × √(3v/(2(v² − w²))) = 11 Å. That spans many atoms, so the continuum applies. The mass rises by a factor of about (v/w)² = 1.52, and Hellwarth and Biaggio's formula gives a mobility of 8.8 cm²/(V s).

| Carriers | T (K) | Phonon (meV) | α | v | w | Radius (Å) | Mobility (cm²/(V s)) |
| --- | --- | --- | --- | --- | --- | --- | --- |
| holes | 300 | 23.2 | 3.27 | 9.22 | 6.43 | 5.2 | 1.7 |
| holes | 600 | 23.7 | 3.24 | 16.48 | 12.84 | 4.4 | none |
| holes | 900 | 23.6 | 3.24 | 24.03 | 19.66 | 4.0 | none |
| electrons | 300 | 23.2 | 2.04 | 8.47 | 6.86 | 11 | 8.8 |
| electrons | 600 | 23.7 | 2.02 | 15.56 | 13.40 | 9.0 | 6.0 |
| electrons | 900 | 23.6 | 2.03 | 22.95 | 20.33 | 8.1 | 5.0 |

The model takes one round, parabolic band, with its mass at 300 K in every row, and one phonon, and leaves out the short-range pull of the lattice, which can trap a carrier even where the radius is large. Unlike the Boltzmann solver below, it allows for a collision that only deflects a carrier slightly, and doesn't follow hot carriers into other parts of the bands.

### Deformation potentials

A sound wave scatters a carrier by moving its level. So the cell was stretched and sheared by 1% in each of the six ways, which takes 6 distinct runs, and every level was followed on a 3×3×3 mesh, without spin–orbit coupling. The atoms shift with each strain, as they would in a sound wave, by the linear response of the potential PET-MAD, at most 0.045 Å here. Without rVV10 the cell isn't quite at rest, so a strain can lower the energy. A periodic cell has no vacuum to measure from, so levels are measured from the mean electrostatic potential at the atoms' cores. The table has the highest valence and lowest conduction levels on that mesh.

For the unstrained cell VASP printed:

```
       N       E                     dE             d eps       ncg     rms          rms(c)
DAV:   1    -0.113682607111E+04   -0.11368E+04   -0.11076E+01 13152   0.157E+01    0.398E+00
DAV:   2    -0.113668189158E+04    0.14418E+00   -0.10752E+00 17624   0.558E+00    0.203E+00
DAV:   3    -0.113667515712E+04    0.67345E-02   -0.17296E-01 17200   0.215E+00    0.107E+00
DAV:   4    -0.113667357292E+04    0.15842E-02   -0.28255E-02 16408   0.993E-01    0.448E-01
DAV:   5    -0.113667214357E+04    0.14294E-02   -0.44274E-03 16016   0.394E-01    0.186E-01
DAV:   6    -0.113667217614E+04   -0.32569E-04   -0.13027E-03 11760   0.150E-01    0.128E-01
DAV:   7    -0.113667207910E+04    0.97037E-04   -0.19066E-04  6856   0.969E-02    0.407E-02
DAV:   8    -0.113667201194E+04    0.67157E-04   -0.11737E-04  6328   0.664E-02    0.117E-02
DAV:   9    -0.113667202104E+04   -0.90987E-05   -0.60446E-05  6040   0.518E-02
   1 F= -.11366720E+04 E0= -.11366720E+04  d E =-.248051E-65
```

Its potentials at the cores, in eV, are O −120.1723, O −120.0427, O −120.0205, O −119.0557, O −119.3906, O −118.9865, O −119.8910, O −120.4301, O −119.5466, O −120.7459, O −120.2415, O −119.8634, O −119.0626, O −119.7719, O −119.4962, O −119.1834, O −119.8659, O −119.6376, Na −49.1861, Na −49.4799, Na −49.2813, Na −49.1875, Na −50.0201, Na −49.4532, Na −49.3266, K −83.2699, K −82.9589, K −82.4924, K −82.6068, K −82.8085, K −82.3994, K −83.4383, Ag −96.1728, Ag −96.0388, Ag −95.8456, Ag −96.2288, Ag −96.6486, Ag −96.0847, Ag −96.0182, Hg −98.2265, Hg −97.8019, Hg −97.4159, Hg −97.2333, Hg −98.0883, Hg −97.4044, Hg −97.5734, Hg −97.4575, Tl −54.9509, Tl −55.4077, Tl −54.9680, Tl −54.7222, Tl −54.9051, Tl −55.2045 and Tl −54.7925. A shift in the table is the change in a level less the change in their mean.

| Strain | Energy change (meV) | Core potential (eV) | Valence top (eV) | Conduction bottom (eV) | Top's shift (meV) | Bottom's shift (meV) |
| --- | --- | --- | --- | --- | --- | --- |
| none | 0.0 | −91.1204 | 3.2934 | 4.2367 | 0.0 | 0.0 |
| +xx | −49.5 | −91.1937 | 3.2159 | 4.1713 | −4.3 | +7.8 |
| +yy | −48.4 | −91.1939 | 3.2140 | 4.1646 | −5.9 | +1.4 |
| +zz | −55.6 | −91.1950 | 3.2043 | 4.1558 | −14.6 | −6.4 |
| +yz | 6.5 | −91.1199 | 3.2845 | 4.2328 | −9.5 | −4.5 |
| +xz | 4.2 | −91.1197 | 3.3066 | 4.2374 | +12.4 | −0.1 |
| +xy | 5.7 | −91.1203 | 3.2981 | 4.2421 | +4.6 | +5.3 |

A deformation potential is the size of a level's shift over the strain. AMSET takes each level's own. To sum them up, each level counts by exp(−ΔE/30 meV), where ΔE is its distance from the edge. These levels have 97% of the weight at the holes' edge, with their potentials in eV:

| Level | k | ΔE (meV) | Weight | xx | yy | zz | yz | xz | xy |
| --- | --- | --- | --- | --- | --- | --- | --- | --- | --- |
| V1 | (0.333, −0.333, 0.333) | 0 | 0.142 | 0.43 | 0.59 | 1.46 | 0.95 | 1.24 | 0.46 |
| V1 | (−0.333, 0.333, −0.333) | 0 | 0.142 | 0.43 | 0.59 | 1.46 | 0.95 | 1.24 | 0.46 |
| V1 | (0.333, 0.333, 0.333) | 12 | 0.094 | 0.35 | 0.45 | 1.43 | 0.86 | 1.12 | 0.37 |
| V1 | (−0.333, −0.333, −0.333) | 12 | 0.094 | 0.35 | 0.45 | 1.43 | 0.86 | 1.12 | 0.37 |
| V1 | (0.333, 0, 0.333) | 17 | 0.082 | 0.24 | 0.69 | 1.77 | 1.13 | 1.43 | 0.29 |
| V1 | (−0.333, 0, −0.333) | 17 | 0.082 | 0.24 | 0.69 | 1.77 | 1.13 | 1.43 | 0.29 |
| V1 | (0.333, −0.333, −0.333) | 29 | 0.054 | 0.24 | 0.94 | 1.19 | 0.92 | 1.17 | 0.48 |
| V1 | (−0.333, 0.333, 0.333) | 29 | 0.054 | 0.24 | 0.94 | 1.19 | 0.92 | 1.17 | 0.48 |
| V1 | (0.333, 0.333, −0.333) | 38 | 0.040 | 0.38 | 0.68 | 1.15 | 0.74 | 1.02 | 0.23 |
| V1 | (−0.333, −0.333, 0.333) | 38 | 0.040 | 0.38 | 0.68 | 1.15 | 0.74 | 1.02 | 0.23 |
| V1 | (0.333, −0.333, 0) | 43 | 0.034 | 1.06 | 0.92 | 0.72 | 0.39 | 1.39 | 0.77 |
| V1 | (−0.333, 0.333, 0) | 43 | 0.034 | 1.06 | 0.92 | 0.72 | 0.39 | 1.39 | 0.77 |
| V1 | (0.333, 0.333, 0) | 45 | 0.031 | 1.12 | 0.88 | 0.80 | 0.45 | 1.33 | 0.72 |
| V1 | (−0.333, −0.333, 0) | 45 | 0.031 | 1.12 | 0.88 | 0.80 | 0.45 | 1.33 | 0.72 |
| V1 | (0.333, 0, −0.333) | 78 | 0.010 | 0.14 | 0.80 | 1.35 | 1.08 | 1.21 | 0.15 |
| V1 | (−0.333, 0, 0.333) | 78 | 0.010 | 0.14 | 0.80 | 1.35 | 1.08 | 1.21 | 0.15 |

The mean over all the levels is:

```
    0.45     0.43     1.23
    0.43     0.68     0.86
    1.23     0.86     1.34
```

These levels have 99% of the weight at the electrons' edge, with their potentials in eV:

| Level | k | ΔE (meV) | Weight | xx | yy | zz | yz | xz | xy |
| --- | --- | --- | --- | --- | --- | --- | --- | --- | --- |
| C1 | (0.333, 0, 0) | 0 | 0.225 | 0.78 | 0.14 | 0.64 | 0.45 | 0.01 | 0.53 |
| C1 | (−0.333, 0, 0) | 0 | 0.225 | 0.78 | 0.14 | 0.64 | 0.45 | 0.01 | 0.53 |
| C1 | (0.333, 0, −0.333) | 20 | 0.115 | 0.51 | 0.04 | 0.30 | 0.35 | 0.02 | 0.72 |
| C1 | (−0.333, 0, 0.333) | 20 | 0.115 | 0.51 | 0.04 | 0.30 | 0.35 | 0.02 | 0.72 |
| C1 | (0.333, 0, 0.333) | 24 | 0.101 | 0.85 | 0.14 | 0.49 | 0.48 | 0.04 | 0.70 |
| C1 | (−0.333, 0, −0.333) | 24 | 0.101 | 0.85 | 0.14 | 0.49 | 0.48 | 0.04 | 0.70 |
| C1 | (0, 0, 0.333) | 51 | 0.041 | 0.60 | 1.00 | 0.07 | 1.02 | 0.28 | 0.30 |
| C1 | (0, 0, −0.333) | 51 | 0.041 | 0.60 | 1.00 | 0.07 | 1.02 | 0.28 | 0.30 |
| C1 | (0, 0, 0) | 64 | 0.027 | 0.98 | 1.28 | 0.70 | 0.69 | 0.15 | 0.19 |
| C1 | (0.333, −0.333, 0) | 147 | 0.002 | 0.60 | 0.94 | 0.57 | 0.25 | 0.17 | 0.56 |
| C1 | (−0.333, 0.333, 0) | 147 | 0.002 | 0.60 | 0.94 | 0.57 | 0.25 | 0.17 | 0.56 |

The mean over all the levels is:

```
    0.72     0.58     0.04
    0.58     0.23     0.48
    0.04     0.48     0.48
```

### Mobility from the Boltzmann equation

AMSET 0.6.0 sums each state's rate of scattering into all the others, weighted by the overlaps of their orbitals (from the strained runs' mesh, without spin–orbit coupling), and then solves the Boltzmann equation with each state's own time. It counts polar optical phonons, from the permittivities and the one effective phonon above; sound waves, from the deformation potentials and the elastic constants; their piezoelectric fields; and ionised dopants, screened by the carriers. The carriers aren't allowed to screen the phonons' fields. To shorten its table of energies, AMSET is given a gap of 25 kT at most, which shows in the Fermi levels that it prints and lets heat excite too many carriers. That can spoil the conductivity and the Seebeck coefficient of the lightest doping, of which only the mobility is used. The elastic constants from the calculation of the elasticity, in GPa, were:

```
   57.4    30.4    30.5     0.8    -0.6     0.8
   30.4    65.9    33.2     2.9     1.3    -1.0
   30.5    33.2    45.4    -3.8    -4.4    -1.0
    0.8     2.9    -3.8    19.1     0.5     1.1
   -0.6     1.3    -4.4     0.5    16.2    -0.3
    0.8    -1.0    -1.0     1.1    -0.3    14.0
```

The piezoelectric constants from the calculation of the infrared response, in C/m², with rows for x, y and z and columns for the strains xx, yy, zz, yz, xz and xy, were:

```
   -0.249    -0.140     0.110     0.153    -0.076     0.039
   -0.012    -0.073    -0.238     0.044     0.103     0.004
   -0.203    -0.003    -0.268    -0.109     0.088     0.235
```

For electrons at 300 K the rates were summed on a 17×15×15 mesh. Its first doping is so light that it stands for the pure crystal, and a negative one means electrons. AMSET printed:

```
DOS parameters:
  ├── emin: -0.21 eV
  ├── emax: 1.28 eV
  ├── dos weight: 2
  └── n points: 344
Generating tetrahedral DOS:
  └── time: 0.4435 s
Intrinsic DOS Fermi level: 0.3231 eV
Calculated Fermi levels:
  conc [cm⁻³]    temp [K]    E_fermi [eV]
-------------  ----------  --------------
    -1.00e+15         300          0.3650
    -3.00e+17         300          0.5077
    -1.00e+18         300          0.5389
    -3.00e+18         300          0.5676
    -1.00e+19         300          0.5995
    -3.00e+19         300          0.6300
    -1.00e+20         300          0.6682
    -3.00e+20         300          0.7146
    -1.00e+21         300          0.8204
Calculated Fermi–Dirac cut-offs:
  ├── min: -0.113 eV
  └── max: 1.039 eV
Scattering mechanisms to be calculated: ADP, IMP, PIE, POP
Initializing deformation potential interpolator
Inverse screening length (β) and impurity concentration (Nᵢᵢ):
  conc [cm⁻³]    temp [K]    β² [a₀⁻²]    Nᵢᵢ [cm⁻³]
-------------  ----------  -----------  ------------
    -1.00e+15         300     1.74e-07      1.00e+15
    -3.00e+17         300     3.70e-05      3.00e+17
    -1.00e+18         300     1.23e-04      1.00e+18
    -3.00e+18         300     3.66e-04      3.00e+18
    -1.00e+19         300     1.19e-03      1.00e+19
    -3.00e+19         300     3.30e-03      3.00e+19
    -1.00e+20         300     9.02e-03      1.00e+20
    -3.00e+20         300     1.83e-02      3.00e+20
    -1.00e+21         300     2.28e-02      1.00e+21
Initializing POP scattering
  ├── average N_po: 0.6881
  ├── ω_po: 35.25 2π THz
  └── ħω: 0.0232 eV
Forking 16 processes to calculate scattering
  └── time: 1.9543 s
Scattering information:
  └── # ir k-points: 1913
Calculating rates for spin-up band 1
  ├── # k-points within Fermi–Dirac cut-offs: 3482
  └── time: 652.1831 s
Calculating rates for spin-up band 2
  ├── # k-points within Fermi–Dirac cut-offs: 3825
  └── time: 908.3604 s
Calculating rates for spin-up band 3
  ├── # k-points within Fermi–Dirac cut-offs: 3667
  └── time: 966.9638 s
Calculating rates for spin-up band 4
  ├── # k-points within Fermi–Dirac cut-offs: 16
  └── time: 4.6253 s
Calculating rates for spin-up band 5
  ├── # k-points within Fermi–Dirac cut-offs: 0
  └── time: 0.0021 s
Interpolating missing scattering rates
  └── time: 0.1529 s
Filling scattering rates [s⁻¹] outside FD cutoffs with:
  conc [cm⁻³]    temp [K]       ADP       IMP       PIE       POP
-------------  ----------  --------  --------  --------  --------
    -1.00e+15         300  8.72e+12  1.03e+11  3.12e+12  2.59e+14
    -3.00e+17         300  8.72e+12  2.27e+12  3.12e+12  2.59e+14
    -1.00e+18         300  8.72e+12  4.34e+12  3.12e+12  2.59e+14
    -3.00e+18         300  8.72e+12  7.87e+12  3.12e+12  2.59e+14
    -1.00e+19         300  8.72e+12  1.45e+13  3.12e+12  2.59e+14
    -3.00e+19         300  8.72e+12  2.33e+13  3.12e+12  2.59e+14
    -1.00e+20         300  8.72e+12  3.55e+13  3.12e+12  2.58e+14
    -3.00e+20         300  8.72e+12  5.41e+13  3.12e+12  2.58e+14
    -1.00e+21         300  8.72e+12  1.42e+14  3.12e+12  2.58e+14
Calculating conductivity, Seebeck, and electronic thermal conductivity
  └── time: 0.3498 s
Calculating overall mobility
  └── time: 0.3348 s
Average conductivity (σ), Seebeck (S) and mobility (μ) results:
  conc [cm⁻³]    temp [K]    σ [S/m]    S [µV/K]    μ [cm²/Vs]
-------------  ----------  ---------  ----------  ------------
    -1.00e+15         300   1.18e-01   -8.56e+02           5.9
    -3.00e+17         300   2.71e+01   -6.28e+02           5.6
    -1.00e+18         300   8.78e+01   -5.26e+02           5.5
    -3.00e+18         300   2.54e+02   -4.34e+02           5.3
    -1.00e+19         300   7.99e+02   -3.34e+02           5.0
    -3.00e+19         300   2.24e+03   -2.44e+02           4.7
    -1.00e+20         300   6.63e+03   -1.55e+02           4.1
    -3.00e+20         300   1.70e+04   -9.30e+01           3.5
    -1.00e+21         300   3.92e+04   -4.37e+01           2.4
```

Without the dopants' scattering, the mobility that it returned for the pure crystal is, in cm²/(V s):

```
    2.80     0.23     0.11
    0.23    13.53     0.65
    0.11     0.65     1.26
```

Its mean is 5.86, and a coarser mesh of 13×11×11 gives 6.62. Single entries are less sure, and any that symmetry forbids come from the mesh. By how much the mobility falls as each cause's rates rise, the scattering is 96% by polar optical phonons, 2% by sound waves' piezoelectric fields and 1% by sound waves' deformation of the bands. With a mass of 1.48 mₑ the time between collisions is τ = μm/e = 4.9 fs. The thermal speed √(3kT/m) is 0.96 Å/fs, so the free path is 4.7 Å. That is only a few atomic spacings, so band transport is doubtful here. AMSET's two meshes together took 3211 s on 16 CPUs (AMD EPYC).

| Electrons per cm³ | Fermi level into the band (eV) | μ xx | μ yy | μ zz | Mean μ | Mean without the dopants' scattering |
| --- | --- | --- | --- | --- | --- | --- |
| 3×10¹⁷ | −0.139 | 2.66 | 13.1 | 1.18 | 5.64 | 5.86 |
| 10¹⁸ | −0.107 | 2.57 | 12.7 | 1.14 | 5.48 | 5.84 |
| 3×10¹⁸ | −0.079 | 2.45 | 12.3 | 1.08 | 5.27 | 5.81 |
| 10¹⁹ | −0.047 | 2.29 | 11.7 | 1.00 | 4.99 | 5.68 |
| 3×10¹⁹ | −0.016 | 2.06 | 11.1 | 0.889 | 4.67 | 5.39 |
| 10²⁰ | +0.022 | 1.58 | 10.2 | 0.656 | 4.14 | 4.80 |
| 3×10²⁰ | +0.068 | 0.978 | 9.23 | 0.386 | 3.53 | 4.25 |
| 10²¹ | +0.174 | 0.559 | 6.43 | 0.351 | 2.45 | 3.36 |

For electrons at 600 K the rates were summed on a 15×13×13 mesh. Its first doping is so light that it stands for the pure crystal, and a negative one means electrons. AMSET printed:

```
Average conductivity (σ), Seebeck (S) and mobility (μ) results:
  conc [cm⁻³]    temp [K]    σ [S/m]    S [µV/K]    μ [cm²/Vs]
-------------  ----------  ---------  ----------  ------------
    -1.00e+15         600   6.73e-02   -5.65e+02           2.0
    -3.00e+17         600   9.70e+00   -7.30e+02           2.0
    -1.00e+18         600   3.21e+01   -6.27e+02           2.0
    -3.00e+18         600   9.48e+01   -5.33e+02           2.0
    -1.00e+19         600   3.08e+02   -4.31e+02           1.9
    -3.00e+19         600   8.94e+02   -3.39e+02           1.9
    -1.00e+20         600   2.81e+03   -2.40e+02           1.8
    -3.00e+20         600   7.57e+03   -1.58e+02           1.6
    -1.00e+21         600   1.71e+04   -7.29e+01           1.1
```

Without the dopants' scattering, the mobility that it returned for the pure crystal is, in cm²/(V s):

```
    0.67     0.32    -0.01
    0.32     5.14     0.14
   -0.01     0.14     0.31
```

Its mean is 2.04, and a coarser mesh of 13×11×11 gives 2.12. By how much the mobility falls as each cause's rates rise, the scattering is 97% by polar optical phonons, 2% by sound waves' deformation of the bands and 1% by sound waves' piezoelectric fields. With a mass of 1.89 mₑ the time between collisions is τ = μm/e = 2.2 fs. The thermal speed √(3kT/m) is 1.2 Å/fs, so the free path is 2.6 Å. That is no more than an atomic spacing, so the Boltzmann equation has failed here, and the value shows only that the mobility is low. AMSET's two meshes together took 1860 s on 16 CPUs (AMD EPYC).

| Electrons per cm³ | Fermi level into the band (eV) | μ xx | μ yy | μ zz | Mean μ | Mean without the dopants' scattering |
| --- | --- | --- | --- | --- | --- | --- |
| 3×10¹⁷ | −0.338 | 0.661 | 5.09 | 0.304 | 2.02 | 2.04 |
| 10¹⁸ | −0.276 | 0.651 | 5.05 | 0.299 | 2.00 | 2.04 |
| 3×10¹⁸ | −0.218 | 0.638 | 4.99 | 0.293 | 1.97 | 2.04 |
| 10¹⁹ | −0.156 | 0.616 | 4.88 | 0.282 | 1.93 | 2.03 |
| 3×10¹⁹ | −0.097 | 0.586 | 4.73 | 0.269 | 1.86 | 2.00 |
| 10²⁰ | −0.030 | 0.527 | 4.49 | 0.245 | 1.75 | 1.93 |
| 3×10²⁰ | +0.042 | 0.431 | 4.08 | 0.211 | 1.57 | 1.77 |
| 10²¹ | +0.162 | 0.310 | 2.69 | 0.193 | 1.07 | 1.27 |

For electrons at 900 K the rates were summed on a 13×11×11 mesh. Its first doping is so light that it stands for the pure crystal, and a negative one means electrons. AMSET printed:

```
Average conductivity (σ), Seebeck (S) and mobility (μ) results:
  conc [cm⁻³]    temp [K]    σ [S/m]    S [µV/K]    μ [cm²/Vs]
-------------  ----------  ---------  ----------  ------------
    -1.00e+15         900   9.97e-01   -2.68e+02           1.1
    -3.00e+17         900   5.22e+00   -7.43e+02           1.1
    -1.00e+18         900   1.68e+01   -6.71e+02           1.0
    -3.00e+18         900   5.00e+01   -5.80e+02           1.0
    -1.00e+19         900   1.64e+02   -4.77e+02           1.0
    -3.00e+19         900   4.77e+02   -3.83e+02           1.0
    -1.00e+20         900   1.51e+03   -2.82e+02           0.9
    -3.00e+20         900   4.06e+03   -1.91e+02           0.8
    -1.00e+21         900   9.39e+03   -9.31e+01           0.6
```

Without the dopants' scattering, the mobility that it returned for the pure crystal is, in cm²/(V s):

```
    0.33     0.21    -0.01
    0.21     2.68     0.06
   -0.01     0.06     0.17
```

Its mean is 1.06, and a coarser mesh of 11×9×9 gives 1.08. By how much the mobility falls as each cause's rates rise, the scattering is 97% by polar optical phonons, 2% by sound waves' deformation of the bands and 1% by sound waves' piezoelectric fields. With a mass of 2.41 mₑ the time between collisions is τ = μm/e = 1.5 fs. The thermal speed √(3kT/m) is 1.3 Å/fs, so the free path is 1.9 Å. That is no more than an atomic spacing, so the Boltzmann equation has failed here, and the value shows only that the mobility is low. AMSET's two meshes together took 1168 s on 16 CPUs (AMD EPYC).

| Electrons per cm³ | Fermi level into the band (eV) | μ xx | μ yy | μ zz | Mean μ | Mean without the dopants' scattering |
| --- | --- | --- | --- | --- | --- | --- |
| 3×10¹⁷ | −0.554 | 0.329 | 2.67 | 0.167 | 1.05 | 1.06 |
| 10¹⁸ | −0.462 | 0.326 | 2.66 | 0.165 | 1.05 | 1.06 |
| 3×10¹⁸ | −0.377 | 0.321 | 2.63 | 0.163 | 1.04 | 1.06 |
| 10¹⁹ | −0.283 | 0.313 | 2.59 | 0.159 | 1.02 | 1.06 |
| 3×10¹⁹ | −0.196 | 0.303 | 2.52 | 0.154 | 0.993 | 1.05 |
| 10²⁰ | −0.098 | 0.284 | 2.39 | 0.147 | 0.941 | 1.02 |
| 3×10²⁰ | +0.001 | 0.253 | 2.15 | 0.137 | 0.846 | 0.932 |
| 10²¹ | +0.142 | 0.198 | 1.44 | 0.123 | 0.586 | 0.673 |

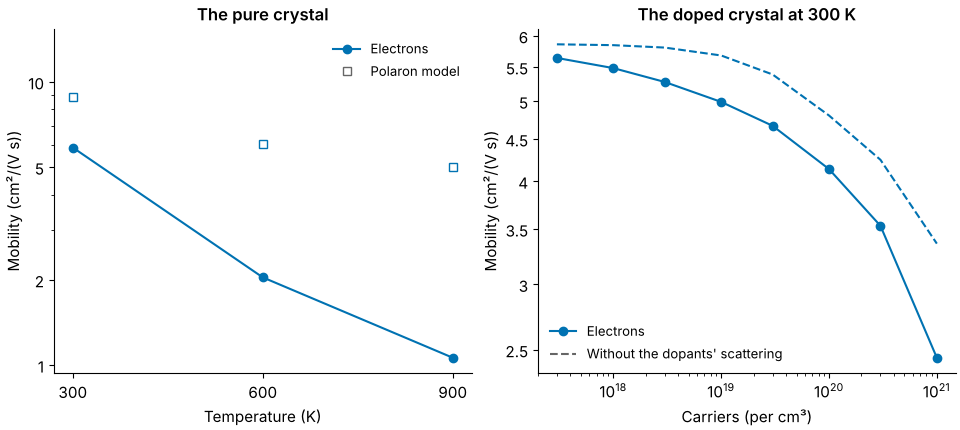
The mobility of electrons in K7Na7Tl7Ag7Hg8O18 (F1), from the Boltzmann equation with calculated scattering rates. Lines are means over the three directions. Open squares are the polaron model's values, which count polar phonons alone and keep the mass at 300 K. On the right each carrier comes from one singly charged dopant. The free path is too short for the Boltzmann equation for electrons at 600 and 900 K.

### Rates of scattering

A carrier can emit a polar phonon only once it has that much energy, so that rate steps up there. Dopants scatter slow carriers most.

At 300 K AMSET returned these rates for electrons, per ps, averaged over the states in each range of energy. The dopants' are for 10¹⁹ per cm³.

| Energy from the edge (eV) | States | Deformation | Dopants | Piezoelectric | Polar phonons |
| --- | --- | --- | --- | --- | --- |
| 0.006 | 18 | 0.684 | 55.0 | 7.16 | 99.7 |
| 0.014 | 36 | 1.11 | 44.5 | 4.99 | 97.7 |
| 0.025 | 44 | 1.56 | 28.6 | 3.54 | 125 |
| 0.034 | 50 | 1.95 | 24.4 | 3.21 | 204 |
| 0.044 | 88 | 2.34 | 20.3 | 3.04 | 227 |
| 0.054 | 90 | 3.23 | 27.6 | 4.32 | 238 |
| 0.063 | 120 | 4.01 | 32.8 | 4.71 | 242 |
| 0.073 | 176 | 6.18 | 61.6 | 9.54 | 224 |
| 0.083 | 172 | 6.47 | 40.2 | 6.95 | 242 |
| 0.092 | 203 | 4.56×10⁶ | 31.4 | 1.38×10⁶ | 294 |
| 0.102 | 120 | 5.48 | 21.8 | 4.04 | 352 |
| 0.111 | 138 | 4.57 | 11.6 | 2.41 | 337 |
| 0.121 | 78 | 4.34 | 5.37 | 1.57 | 307 |
| 0.130 | 150 | 3.95 | 4.26 | 1.36 | 258 |
| 0.141 | 102 | 3.91 | 3.80 | 1.21 | 236 |
| 0.150 | 120 | 3.80 | 3.17 | 1.03 | 227 |
| 0.160 | 98 | 3.65 | 3.14 | 1.00 | 220 |
| 0.170 | 94 | 3.61 | 2.75 | 0.861 | 211 |
| 0.179 | 104 | 3.69 | 3.35 | 0.991 | 210 |
| 0.189 | 130 | 3.93 | 6.92 | 1.57 | 206 |
| 0.199 | 140 | 3.95 | 10.4 | 1.94 | 200 |
| 0.209 | 146 | 4.35 | 11.2 | 1.93 | 206 |
| 0.218 | 152 | 4.51 | 12.2 | 2.09 | 207 |
| 0.228 | 186 | 5.00 | 12.0 | 2.25 | 223 |

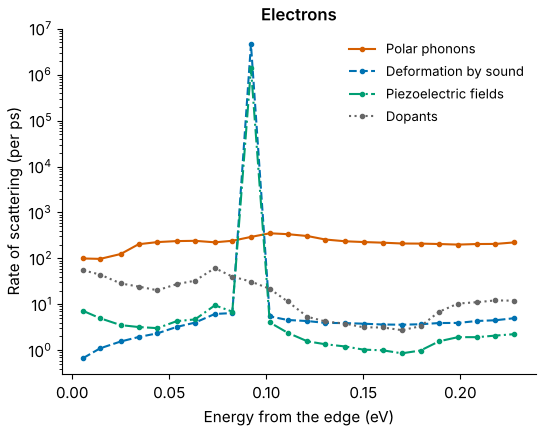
The rates at which electrons in K7Na7Tl7Ag7Hg8O18 (F1) are scattered at 300 K, by cause, averaged over the states at each energy. The dopants' rate is for the doping that the table gives.

### The undoped crystal, and its dopants

A band holds carriers as N = 2(m kT/2πħ²)^(3/2) levels at its edge would, with m the density-of-states mass above. Heat then excites nᵢ = √(N_c N_v) exp(−E_g/2kT) of each kind. The gap is 0.899 + 0.554 = 1.453 eV, with the correction from the dielectric-dependent hybrid of r²SCAN, and is kept at its value for atoms at rest. Hybrids differ in how much exact exchange they mix in, and so in the gap. In the calculation of this polymorph's optics, HSE06 widens it by 1.228 − 0.932 = 0.296 eV. That would multiply nᵢ at 300 K by exp((0.554 − 0.296) eV/2kT), which is about 150, and shows how uncertain nᵢ is.

| T (K) | N_c (per cm³) | N_v (per cm³) | E_g/2kT | nᵢ (per cm³) | Fermi level above the valence top (eV) |
| --- | --- | --- | --- | --- | --- |
| 300 | 6.56×10¹⁹ | 2.88×10²⁰ | 28.10 | 8.60×10⁷ | 0.746 |
| 600 | 2.09×10²⁰ | 5.69×10²⁰ | 14.05 | 2.72×10¹⁴ | 0.752 |
| 900 | 3.87×10²⁰ | 8.08×10²⁰ | 9.37 | 4.78×10¹⁶ | 0.755 |

A singly charged acceptor that kept the band's shape would hold one of its holes as a hydrogen atom does. With the mean static permittivity of 15.86, it is bound by 13.606 eV × 3.80/15.86² = 205 meV, at a radius of 0.529 Å × 15.86/3.80 = 2.2 Å. That is under 5 Å, too small for this picture, so the real level depends on the dopant and is likely to be deep.

A singly charged donor that kept the band's shape would hold one of its electrons as a hydrogen atom does. With the mean static permittivity of 15.86, it is bound by 13.606 eV × 1.48/15.86² = 80.2 meV, at a radius of 0.529 Å × 15.86/1.48 = 5.7 Å. The band is far from round, and a carrier that can't spread along one axis is bound more tightly, so this is rough.

Doping fills the band, which moves the absorption edge up once the Fermi level is inside it, and the free carriers reflect light below their plasma energy ħ√((σ/τ)/(ε_vac ε∞)), where ε_vac is the vacuum's permittivity. Carriers with a mass over 3 are left out. With a mean ε∞ of 7.55, at 300 K:

| Carriers | Per cm³ | Fermi level into the band (eV) | Mean σ/τ (10¹⁶ S/(m s)) | Plasma energy (eV) |
| --- | --- | --- | --- | --- |
| electrons | 10¹⁸ | −0.108 | 1.90 | 0.0111 |
| electrons | 10¹⁹ | −0.047 | 18.9 | 0.0350 |
| electrons | 10²⁰ | +0.021 | 179 | 0.108 |
| electrons | 10²¹ | +0.175 | 1090 | 0.266 |

### Limits

A mass's error bar is its largest change when a tenth of the k-points is left out of the fit. An error bar on a value with calculated scattering is its change on a coarser mesh. That covers the sampling alone, and not the functional or the model. The electrons' coupling to polar phonons is α = 2.0, and AMSET's rates are only of the first order in it, so their mobility from the Boltzmann equation is rough. Along [1 0 0] and (−0.04, −0.04, 1.00) the electrons' mass is over 3, so their motion that way would be by hopping, and band transport's values along it aren't to be believed. At 600 and 900 K the electrons' free path is no more than an atomic spacing, so the Boltzmann equation fails there, with all that rests on it. Spin–orbit coupling is left out of F1-1, though heavy elements make up much of a band edge in the run that relaxed the cell, so that side's mass is uncertain. No Boltzmann mobility is given for holes. The holes' conductivity mass is over 3 electron masses, so they would go only about an atomic spacing between collisions, and band transport doesn't describe them. Scattering by optical phonons' short-range forces, by other defects and by grain boundaries is left out, which makes a mobility too high. AMSET counts each collision with a polar phonon in full, though most only deflect a carrier slightly, which makes it too low. These mobilities are of carriers that stay in their bands. One that traps itself on a site hops in every direction, and its band's mobility then doesn't apply. AMSET can't tell whether that happens. Whether the crystal can be doped is a question for its defects.

## The gap against temperature of K7Na7Tl7Ag7Hg8O18 in polymorph F1

Structure: F1-1 (P1), 54 atoms; these results are for that ordering alone

Atoms move even at 0 K, and that moves the band edges. The shift is found here by freezing the motion. In a supercell every phonon is given its root mean square amplitude at a temperature, with a random sign, and DFT gives the levels of that one arrangement. Each pattern of signs is calculated forward and reversed, which cancels every term that is odd in the displacements, and several patterns show how much is left of the cross terms between modes. The same signs serve at every temperature. Freezing the atoms is sound between levels that lie far more than a phonon's energy apart, and is rough for closer ones.

The levels are from VASP with r²SCAN+rVV10 at a cutoff of 500 eV. The density is summed at the one wave vector (¼, ¼, ¼) of the supercell, which can split degenerate levels a little, and the wave vectors of the band edges are added with no weight. The weighted point alone sets the Fermi level, so the occupations that VASP prints at the others mean nothing, and the edges are found by counting bands. Only differences from the same supercell at rest are used. A single edge's shift is measured from the cell's mean electrostatic potential, and only the gap's is free of that reference.

### The supercells and their phonons

A displaced supercell samples only the phonons whose waves fit it, so it should be wide in every direction. Among the multiples of the cell of its size, the roundest was taken, and a smaller one to show how much the size matters.

| Supercell | Atoms | Rows, in the cell's vectors | Lengths (Å) | Volume (Å³) |
| --- | --- | --- | --- | --- |
| Main | 108 | 0 −1 1; 1 −1 0; 1 1 0 | 12.94, 13.11, 14.85 | 2049 |
| Small | 54 | 1 0 0; 0 1 0; 0 0 1 | 8.85, 10.85, 11.43 | 1025 |

The phonons come from PET-MAD, a potential learned from r²SCAN, which is the one meant here unless another is named, by displacements of 0.02 Å at DFT's lattice. Its atoms were first relaxed, and moved by at most 0.147 Å. The modes are then laid on DFT's own positions. The main supercell has 321 modes besides the translations, all real. Their frequencies in THz are:

```
0.54 0.65 0.67 0.71 0.75 0.76 0.83 0.87 0.88 0.89 0.96 0.97 1.00 1.02 1.03 1.05
1.07 1.08 1.09 1.09 1.13 1.16 1.16 1.20 1.21 1.25 1.26 1.27 1.31 1.32 1.35 1.36
1.37 1.39 1.44 1.45 1.48 1.50 1.52 1.52 1.54 1.54 1.57 1.60 1.61 1.63 1.66 1.66
1.68 1.69 1.71 1.71 1.74 1.75 1.76 1.77 1.82 1.86 1.87 1.89 1.90 1.91 1.94 1.95
1.97 1.97 1.97 2.01 2.01 2.03 2.05 2.06 2.10 2.10 2.13 2.13 2.15 2.15 2.19 2.20
2.20 2.26 2.27 2.27 2.32 2.33 2.34 2.37 2.37 2.39 2.40 2.43 2.49 2.52 2.54 2.54
2.55 2.60 2.62 2.65 2.65 2.66 2.69 2.69 2.74 2.77 2.79 2.85 2.85 2.86 2.89 2.90
2.95 2.98 3.00 3.04 3.06 3.07 3.14 3.17 3.18 3.21 3.22 3.25 3.26 3.28 3.34 3.37
3.41 3.42 3.47 3.54 3.58 3.60 3.61 3.65 3.70 3.72 3.74 3.78 3.81 3.85 3.92 3.93
3.96 3.97 4.03 4.05 4.08 4.11 4.14 4.16 4.16 4.19 4.20 4.25 4.25 4.29 4.29 4.34
4.40 4.40 4.44 4.47 4.51 4.52 4.54 4.62 4.65 4.67 4.68 4.71 4.74 4.77 4.83 4.84
4.88 4.90 4.94 4.95 5.02 5.03 5.06 5.14 5.17 5.21 5.24 5.26 5.36 5.47 5.49 5.54
5.56 5.60 5.64 5.66 5.67 5.71 5.73 5.82 5.83 5.89 5.94 6.00 6.05 6.22 6.25 6.37
6.40 6.51 6.53 6.58 6.58 6.62 6.66 6.68 6.73 6.76 6.85 6.87 6.92 7.00 7.07 7.12
7.16 7.20 7.23 7.29 7.30 7.49 7.52 7.58 7.61 7.71 7.73 7.83 7.84 8.05 8.08 8.21
8.23 8.28 8.35 8.57 8.58 8.63 8.69 8.76 8.77 8.88 8.89 8.96 9.02 9.11 9.20 9.23
9.26 9.42 9.44 9.53 9.58 9.61 9.65 9.74 9.85 9.89 9.89 10.10 10.11 10.17 10.19 10.33
10.45 10.47 10.51 10.70 10.74 10.80 10.86 10.94 10.97 11.10 11.13 11.35 11.38 11.60 11.64 11.73
11.95 12.44 12.48 12.79 12.81 12.87 12.92 13.23 13.27 13.32 13.35 13.60 13.61 14.13 14.22 14.39
14.42 14.59 14.63 15.18 15.23 15.60 15.68 16.81 16.83 16.96 17.00 17.45 17.45 18.63 18.69 18.93
19.21
```

A mode of angular frequency ω has the mean square amplitude σ² = (ħ/2ω) coth(ħω/2kT), in coordinates weighted by the square root of the mass. Summed over the modes, that gives each element's root mean square displacement along one axis, in pm:

| T (K) | O | Na | K | Ag | Hg | Tl |
| --- | --- | --- | --- | --- | --- | --- |
| 0 | 6.6 | 6.4 | 6.3 | 4.7 | 4.0 | 3.5 |
| 75 | 7.6 | 7.2 | 7.9 | 7.1 | 6.7 | 5.2 |
| 150 | 9.1 | 8.8 | 10.3 | 9.7 | 9.3 | 7.2 |
| 300 | 12.1 | 11.7 | 14.2 | 13.5 | 13.1 | 10.0 |
| 600 | 16.7 | 16.3 | 19.9 | 19.1 | 18.4 | 14.2 |

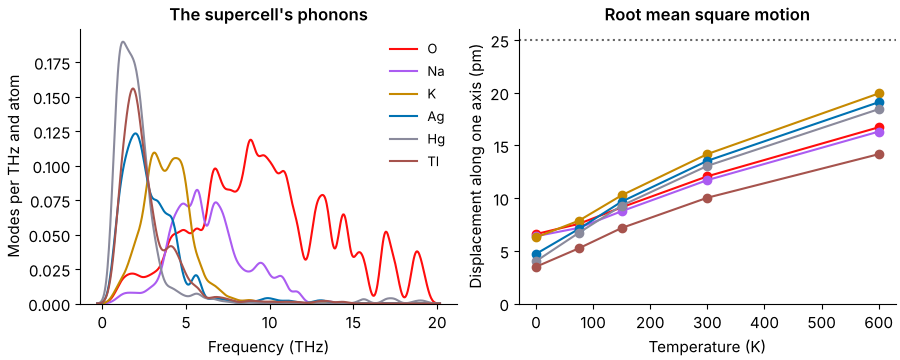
The phonons from which the supercell of 108 atoms is displaced, divided among the elements by their shares of each mode's kinetic energy (left), and each element's harmonic motion (right). Temperatures at which any element passes the dotted line aren't used.

Harmonic motion is taken as a guide only up to 25 pm, and the supercells are displaced as at 0, 300 and 600 K.

### The main supercell, of 108 atoms

At rest its 1236 electrons fill 618 bands. VASP's settings, its cycles and its levels round the gap were:

```
ENCUT = 500
EDIFF = 3.24e-05
NBANDS = 716
ISMEAR = 0
SIGMA = 0.02
METAGGA = R2SCAN
LUSE_VDW = True
BPARAM = 11.95
CPARAM = 0.0093
ISYM = -1
```

```
       N       E                     dE             d eps       ncg     rms          rms(c)
DAV:   1    -0.223515971478E+04   -0.22352E+04   -0.23584E+01  5925   0.178E+01    0.648E+00
DAV:   2    -0.223468891677E+04    0.47080E+00   -0.27246E+00  7440   0.772E+00    0.305E+00
DAV:   3    -0.223467855548E+04    0.10361E-01   -0.56408E-01  7410   0.265E+00    0.176E+00
DAV:   4    -0.223467458583E+04    0.39697E-02   -0.93538E-02  7095   0.143E+00    0.822E-01
DAV:   5    -0.223467076448E+04    0.38214E-02   -0.14289E-02  7275   0.480E-01    0.283E-01
DAV:   6    -0.223467077104E+04   -0.65625E-05   -0.42211E-03  7470   0.228E-01    0.242E-01
DAV:   7    -0.223467075245E+04    0.18590E-04   -0.42332E-04  5490   0.733E-02    0.143E-01
DAV:   8    -0.223467054258E+04    0.20987E-03   -0.14753E-04  4260   0.431E-02    0.232E-02
DAV:   9    -0.223467049924E+04    0.43342E-04   -0.36336E-05  2790   0.338E-02    0.930E-03
DAV:  10    -0.223467048945E+04    0.97924E-05   -0.24258E-05  2700   0.182E-02    0.607E-03
DAV:  11    -0.223467048111E+04    0.83384E-05   -0.13606E-05  2610   0.169E-02    0.385E-03
DAV:  12    -0.223467047546E+04    0.56483E-05   -0.86442E-06  2565   0.121E-02
   1 F= -.22346705E+04 E0= -.22346705E+04  d E =-.383877-114
```

```
 k-point     2 :       0.1667    0.3334    0.0000
  band No.  band energies     occupation
    613       2.5789      2.00000
    614       2.6736      2.00000
    615       2.8796      2.00000
    616       2.9259      2.00000
    617       3.1422      2.00000
    618       3.2557      2.00000
    619       4.2683      0.00000
    620       4.3939      0.00000
    621       4.4684      0.00000
    622       4.5651      0.00000
    623       4.6375      0.00000
    624       4.6575      0.00000
 k-point     3 :       0.0000    0.3333    0.3333
  band No.  band energies     occupation
    613       2.6475      2.00000
    614       2.6526      2.00000
    615       2.8844      2.00000
    616       2.9746      2.00000
    617       3.1594      2.00000
    618       3.2118      2.00000
    619       4.1866      0.00000
    620       4.3617      0.00000
    621       4.4039      0.00000
    622       4.5943      0.00000
    623       4.7352      0.00000
    624       4.7389      0.00000
```

In the supercell's zone the valence edge lies at (0.167, 0.333, 0), and the conduction edge at (0, 0.333, 0.333). The gap at rest is 4.1866 − 3.2557 = 0.9309 eV, the energy is −2234.6705 eV, and the root mean square force 0.013 eV/Å.

Vibrations mix levels that are closer than a phonon's energy, which here reaches 79 meV. So each edge is followed as the mean of a group of levels, cut off at the widest spacing that starts within 79 meV of the edge and ends beyond 35 meV. That is one level for the valence edge, at 3.2557 eV, and one level for the conduction edge, at 4.1866 eV. Their separation at rest is 0.9309 eV, and its change is taken as the gap's shift.

#### Main supercell at 0 K

Pattern 1, forward: 12 cycles, energy −2232.7680 eV, root mean square force 0.388 eV/Å.

```
 k-point     2 :       0.1667    0.3334    0.0000
  band No.  band energies     occupation
    613       2.5577      2.00000
    614       2.6341      2.00000
    615       2.9039      2.00000
    616       2.9593      2.00000
    617       3.1122      2.00000
    618       3.2917      2.00000
    619       4.2306      0.00000
    620       4.3814      0.00000
    621       4.4647      0.00000
    622       4.5478      0.00000
    623       4.6253      0.00000
    624       4.6920      0.00000
 k-point     3 :       0.0000    0.3333    0.3333
  band No.  band energies     occupation
    613       2.6062      2.00000
    614       2.6261      2.00000
    615       2.9047      2.00000
    616       3.0027      2.00000
    617       3.1378      2.00000
    618       3.2635      2.00000
    619       4.1678      0.00000
    620       4.3526      0.00000
    621       4.4026      0.00000
    622       4.5639      0.00000
    623       4.7018      0.00000
    624       4.7255      0.00000
```

Pattern 1, reversed: 12 cycles, energy −2232.7817 eV, root mean square force 0.370 eV/Å.

```
 k-point     2 :       0.1667    0.3334    0.0000
  band No.  band energies     occupation
    613       2.6238      2.00000
    614       2.7392      2.00000
    615       2.8544      2.00000
    616       2.9246      2.00000
    617       3.1398      2.00000
    618       3.2664      2.00000
    619       4.2744      0.00000
    620       4.3816      0.00000
    621       4.4232      0.00000
    622       4.5322      0.00000
    623       4.6256      0.00000
    624       4.6386      0.00000
 k-point     3 :       0.0000    0.3333    0.3333
  band No.  band energies     occupation
    613       2.7020      2.00000
    614       2.7235      2.00000
    615       2.8573      2.00000
    616       2.9659      2.00000
    617       3.1310      2.00000
    618       3.2367      2.00000
    619       4.1664      0.00000
    620       4.3599      0.00000
    621       4.3773      0.00000
    622       4.5753      0.00000
    623       4.6994      0.00000
    624       4.7436      0.00000
```

Pattern 2, forward: 12 cycles, energy −2232.8191 eV, root mean square force 0.351 eV/Å.

```
 k-point     2 :       0.1667    0.3334    0.0000
  band No.  band energies     occupation
    613       2.5715      2.00000
    614       2.6674      2.00000
    615       2.8322      2.00000
    616       2.9648      2.00000
    617       3.1483      2.00000
    618       3.2785      2.00000
    619       4.2640      0.00000
    620       4.3927      0.00000
    621       4.4665      0.00000
    622       4.4977      0.00000
    623       4.5789      0.00000
    624       4.6423      0.00000
 k-point     3 :       0.0000    0.3333    0.3333
  band No.  band energies     occupation
    613       2.6317      2.00000
    614       2.6583      2.00000
    615       2.8602      2.00000
    616       2.9835      2.00000
    617       3.1664      2.00000
    618       3.2249      2.00000
    619       4.1845      0.00000
    620       4.3449      0.00000
    621       4.3938      0.00000
    622       4.5527      0.00000
    623       4.6663      0.00000
    624       4.7455      0.00000
```

Pattern 2, reversed: 12 cycles, energy −2232.7830 eV, root mean square force 0.377 eV/Å.

```
 k-point     2 :       0.1667    0.3334    0.0000
  band No.  band energies     occupation
    613       2.6206      2.00000
    614       2.7148      2.00000
    615       2.8550      2.00000
    616       2.9915      2.00000
    617       3.1488      2.00000
    618       3.2472      2.00000
    619       4.2220      0.00000
    620       4.3723      0.00000
    621       4.4394      0.00000
    622       4.5720      0.00000
    623       4.6348      0.00000
    624       4.6954      0.00000
 k-point     3 :       0.0000    0.3333    0.3333
  band No.  band energies     occupation
    613       2.6705      2.00000
    614       2.7074      2.00000
    615       2.8763      2.00000
    616       3.0154      2.00000
    617       3.1709      2.00000
    618       3.2129      2.00000
    619       4.1535      0.00000
    620       4.3367      0.00000
    621       4.3976      0.00000
    622       4.5854      0.00000
    623       4.6829      0.00000
    624       4.7316      0.00000
```

Pattern 3, forward: 12 cycles, energy −2232.7630 eV, root mean square force 0.379 eV/Å.

```
 k-point     2 :       0.1667    0.3334    0.0000
  band No.  band energies     occupation
    613       2.5549      2.00000
    614       2.6885      2.00000
    615       2.8669      2.00000
    616       2.8853      2.00000
    617       3.1502      2.00000
    618       3.2706      2.00000
    619       4.2436      0.00000
    620       4.3978      0.00000
    621       4.4633      0.00000
    622       4.5801      0.00000
    623       4.6102      0.00000
    624       4.6650      0.00000
 k-point     3 :       0.0000    0.3333    0.3333
  band No.  band energies     occupation
    613       2.5920      2.00000
    614       2.6800      2.00000
    615       2.8825      2.00000
    616       2.9423      2.00000
    617       3.1464      2.00000
    618       3.2392      2.00000
    619       4.1772      0.00000
    620       4.3368      0.00000
    621       4.4118      0.00000
    622       4.5908      0.00000
    623       4.6935      0.00000
    624       4.7335      0.00000
```

Pattern 3, reversed: 12 cycles, energy −2232.8007 eV, root mean square force 0.358 eV/Å.

```
 k-point     2 :       0.1667    0.3334    0.0000
  band No.  band energies     occupation
    613       2.5873      2.00000
    614       2.7012      2.00000
    615       2.9119      2.00000
    616       2.9746      2.00000
    617       3.1134      2.00000
    618       3.2694      2.00000
    619       4.2384      0.00000
    620       4.3850      0.00000
    621       4.4298      0.00000
    622       4.4998      0.00000
    623       4.6127      0.00000
    624       4.6394      0.00000
 k-point     3 :       0.0000    0.3333    0.3333
  band No.  band energies     occupation
    613       2.6279      2.00000
    614       2.7206      2.00000
    615       2.8961      2.00000
    616       3.0132      2.00000
    617       3.1320      2.00000
    618       3.2355      2.00000
    619       4.1587      0.00000
    620       4.3532      0.00000
    621       4.3859      0.00000
    622       4.5672      0.00000
    623       4.6460      0.00000
    624       4.7276      0.00000
```

| Pattern | Separation, forward (eV) | Reversed (eV) | Their mean (eV) | Less that at rest (meV) | Valence edge's shift (meV) | Conduction edge's shift (meV) |
| --- | --- | --- | --- | --- | --- | --- |
| 1 | 0.8761 | 0.9000 | 0.8881 | −42.9 | +23.3 | −19.5 |
| 2 | 0.9060 | 0.9063 | 0.9062 | −24.8 | +7.2 | −17.6 |
| 3 | 0.9066 | 0.8893 | 0.8979 | −33.0 | +14.3 | −18.7 |

The mean shift of the gap is −33.5 meV, with a standard error of 5.2 meV over the 3 patterns.

#### Main supercell at 300 K

Pattern 1, forward: 12 cycles, energy −2229.8304 eV, root mean square force 0.513 eV/Å.

```
 k-point     2 :       0.1667    0.3334    0.0000
  band No.  band energies     occupation
    613       2.6101      2.00000
    614       2.6583      2.00000
    615       2.9394      2.00000
    616       2.9607      2.00000
    617       3.1031      2.00000
    618       3.3259      2.00000
    619       4.1971      0.00000
    620       4.3804      0.00000
    621       4.4538      0.00000
    622       4.5089      0.00000
    623       4.6057      0.00000
    624       4.6850      0.00000
 k-point     3 :       0.0000    0.3333    0.3333
  band No.  band energies     occupation
    613       2.6331      2.00000
    614       2.6722      2.00000
    615       2.9242      2.00000
    616       3.0125      2.00000
    617       3.1260      2.00000
    618       3.3046      2.00000
    619       4.1571      0.00000
    620       4.3687      0.00000
    621       4.4347      0.00000
    622       4.4735      0.00000
    623       4.6434      0.00000
    624       4.6883      0.00000
```

Pattern 1, reversed: 12 cycles, energy −2229.9963 eV, root mean square force 0.468 eV/Å.

```
 k-point     2 :       0.1667    0.3334    0.0000
  band No.  band energies     occupation
    613       2.6482      2.00000
    614       2.7685      2.00000
    615       2.8585      2.00000
    616       2.9342      2.00000
    617       3.1119      2.00000
    618       3.2485      2.00000
    619       4.1949      0.00000
    620       4.3057      0.00000
    621       4.3618      0.00000
    622       4.4619      0.00000
    623       4.5828      0.00000
    624       4.6112      0.00000
 k-point     3 :       0.0000    0.3333    0.3333
  band No.  band energies     occupation
    613       2.7333      2.00000
    614       2.7653      2.00000
    615       2.8528      2.00000
    616       2.9698      2.00000
    617       3.0869      2.00000
    618       3.2275      2.00000
    619       4.1031      0.00000
    620       4.2551      0.00000
    621       4.3255      0.00000
    622       4.5478      0.00000
    623       4.6309      0.00000
    624       4.7009      0.00000
```

Pattern 2, forward: 12 cycles, energy −2230.1713 eV, root mean square force 0.447 eV/Å.

```
 k-point     2 :       0.1667    0.3334    0.0000
  band No.  band energies     occupation
    613       2.6053      2.00000
    614       2.6826      2.00000
    615       2.8270      2.00000
    616       3.0455      2.00000
    617       3.1224      2.00000
    618       3.2664      2.00000
    619       4.2156      0.00000
    620       4.3715      0.00000
    621       4.4380      0.00000
    622       4.4952      0.00000
    623       4.5273      0.00000
    624       4.6146      0.00000
 k-point     3 :       0.0000    0.3333    0.3333
  band No.  band energies     occupation
    613       2.6554      2.00000
    614       2.6772      2.00000
    615       2.8702      2.00000
    616       3.0161      2.00000
    617       3.1395      2.00000
    618       3.2194      2.00000
    619       4.1359      0.00000
    620       4.3220      0.00000
    621       4.4130      0.00000
    622       4.5291      0.00000
    623       4.5848      0.00000
    624       4.6902      0.00000
```

Pattern 2, reversed: 12 cycles, energy −2229.9600 eV, root mean square force 0.491 eV/Å.

```
 k-point     2 :       0.1667    0.3334    0.0000
  band No.  band energies     occupation
    613       2.6559      2.00000
    614       2.7629      2.00000
    615       2.8343      2.00000
    616       3.0249      2.00000
    617       3.1993      2.00000
    618       3.2691      2.00000
    619       4.1373      0.00000
    620       4.3271      0.00000
    621       4.4148      0.00000
    622       4.5508      0.00000
    623       4.6595      0.00000
    624       4.6972      0.00000
 k-point     3 :       0.0000    0.3333    0.3333
  band No.  band energies     occupation
    613       2.7045      2.00000
    614       2.7439      2.00000
    615       2.8819      2.00000
    616       3.0391      2.00000
    617       3.2121      2.00000
    618       3.2439      2.00000
    619       4.0917      0.00000
    620       4.2801      0.00000
    621       4.3908      0.00000
    622       4.5496      0.00000
    623       4.6640      0.00000
    624       4.7322      0.00000
```

Pattern 3, forward: 12 cycles, energy −2229.7497 eV, root mean square force 0.503 eV/Å.

```
 k-point     2 :       0.1667    0.3334    0.0000
  band No.  band energies     occupation
    613       2.5787      2.00000
    614       2.7329      2.00000
    615       2.8463      2.00000
    616       2.8942      2.00000
    617       3.1415      2.00000
    618       3.3130      2.00000
    619       4.2017      0.00000
    620       4.3716      0.00000
    621       4.4626      0.00000
    622       4.5576      0.00000
    623       4.6008      0.00000
    624       4.6707      0.00000
 k-point     3 :       0.0000    0.3333    0.3333
  band No.  band energies     occupation
    613       2.6008      2.00000
    614       2.7296      2.00000
    615       2.8791      2.00000
    616       2.9498      2.00000
    617       3.1256      2.00000
    618       3.2946      2.00000
    619       4.1485      0.00000
    620       4.3189      0.00000
    621       4.4332      0.00000
    622       4.5438      0.00000
    623       4.6246      0.00000
    624       4.7360      0.00000
```

Pattern 3, reversed: 12 cycles, energy −2230.1050 eV, root mean square force 0.460 eV/Å.

```
 k-point     2 :       0.1667    0.3334    0.0000
  band No.  band energies     occupation
    613       2.5845      2.00000
    614       2.7769      2.00000
    615       2.9241      2.00000
    616       3.0029      2.00000
    617       3.1026      2.00000
    618       3.2601      2.00000
    619       4.1958      0.00000
    620       4.3499      0.00000
    621       4.4066      0.00000
    622       4.4841      0.00000
    623       4.5538      0.00000
    624       4.6082      0.00000
 k-point     3 :       0.0000    0.3333    0.3333
  band No.  band energies     occupation
    613       2.6514      2.00000
    614       2.7997      2.00000
    615       2.9072      2.00000
    616       3.0090      2.00000
    617       3.1154      2.00000
    618       3.2312      2.00000
    619       4.1245      0.00000
    620       4.3010      0.00000
    621       4.3978      0.00000
    622       4.5493      0.00000
    623       4.6071      0.00000
    624       4.6802      0.00000
```

| Pattern | Separation, forward (eV) | Reversed (eV) | Their mean (eV) | Less that at rest (meV) | Valence edge's shift (meV) | Conduction edge's shift (meV) |
| --- | --- | --- | --- | --- | --- | --- |
| 1 | 0.8312 | 0.8546 | 0.8429 | −88.0 | +31.5 | −56.5 |
| 2 | 0.8695 | 0.8226 | 0.8461 | −84.8 | +12.0 | −72.8 |
| 3 | 0.8355 | 0.8644 | 0.8500 | −81.0 | +30.9 | −50.1 |

The mean shift of the gap is −84.6 meV, with a standard error of 2.0 meV over the 3 patterns.

#### Main supercell at 600 K

Pattern 1, forward: 12 cycles, energy −2225.1883 eV, root mean square force 0.737 eV/Å.

```
 k-point     2 :       0.1667    0.3334    0.0000
  band No.  band energies     occupation
    613       2.6460      2.00000
    614       2.7370      2.00000
    615       2.9562      2.00000
    616       2.9897      2.00000
    617       3.1055      2.00000
    618       3.3506      2.00000
    619       4.1450      0.00000
    620       4.3056      0.00000
    621       4.4330      0.00000
    622       4.4639      0.00000
    623       4.5747      0.00000
    624       4.5962      0.00000
 k-point     3 :       0.0000    0.3333    0.3333
  band No.  band energies     occupation
    613       2.6679      2.00000
    614       2.7526      2.00000
    615       2.9441      2.00000
    616       3.0294      2.00000
    617       3.1255      2.00000
    618       3.3343      2.00000
    619       4.1260      0.00000
    620       4.3401      0.00000
    621       4.3620      0.00000
    622       4.4405      0.00000
    623       4.5732      0.00000
    624       4.6492      0.00000
```

Pattern 1, reversed: 12 cycles, energy −2225.7297 eV, root mean square force 0.645 eV/Å.

```
 k-point     2 :       0.1667    0.3334    0.0000
  band No.  band energies     occupation
    613       2.6882      2.00000
    614       2.7961      2.00000
    615       2.8689      2.00000
    616       2.9628      2.00000
    617       3.0975      2.00000
    618       3.2434      2.00000
    619       4.0952      0.00000
    620       4.2472      0.00000
    621       4.3112      0.00000
    622       4.4072      0.00000
    623       4.5351      0.00000
    624       4.5813      0.00000
 k-point     3 :       0.0000    0.3333    0.3333
  band No.  band energies     occupation
    613       2.7672      2.00000
    614       2.8063      2.00000
    615       2.8594      2.00000
    616       2.9939      2.00000
    617       3.0639      2.00000
    618       3.2276      2.00000
    619       4.0253      0.00000
    620       4.1670      0.00000
    621       4.3036      0.00000
    622       4.5021      0.00000
    623       4.5635      0.00000
    624       4.6499      0.00000
```

Pattern 2, forward: 12 cycles, energy −2226.1747 eV, root mean square force 0.610 eV/Å.

```
 k-point     2 :       0.1667    0.3334    0.0000
  band No.  band energies     occupation
    613       2.6650      2.00000
    614       2.7307      2.00000
    615       2.8217      2.00000
    616       3.0901      2.00000
    617       3.1476      2.00000
    618       3.2665      2.00000
    619       4.1662      0.00000
    620       4.3216      0.00000
    621       4.3963      0.00000
    622       4.4648      0.00000
    623       4.4880      0.00000
    624       4.5755      0.00000
 k-point     3 :       0.0000    0.3333    0.3333
  band No.  band energies     occupation
    613       2.6610      2.00000
    614       2.7340      2.00000
    615       2.8791      2.00000
    616       3.0279      2.00000
    617       3.1538      2.00000
    618       3.2383      2.00000
    619       4.0888      0.00000
    620       4.2796      0.00000
    621       4.4083      0.00000
    622       4.4796      0.00000
    623       4.5131      0.00000
    624       4.6430      0.00000
```

Pattern 2, reversed: 12 cycles, energy −2225.5199 eV, root mean square force 0.703 eV/Å.

```
 k-point     2 :       0.1667    0.3334    0.0000
  band No.  band energies     occupation
    613       2.7116      2.00000
    614       2.8256      2.00000
    615       2.8387      2.00000
    616       3.0670      2.00000
    617       3.2320      2.00000
    618       3.3015      2.00000
    619       4.0456      0.00000
    620       4.2926      0.00000
    621       4.3821      0.00000
    622       4.5395      0.00000
    623       4.6495      0.00000
    624       4.6803      0.00000
 k-point     3 :       0.0000    0.3333    0.3333
  band No.  band energies     occupation
    613       2.7442      2.00000
    614       2.8154      2.00000
    615       2.8938      2.00000
    616       3.0769      2.00000
    617       3.2310      2.00000
    618       3.2858      2.00000
    619       4.0159      0.00000
    620       4.2347      0.00000
    621       4.3865      0.00000
    622       4.5072      0.00000
    623       4.6428      0.00000
    624       4.7035      0.00000
```

Pattern 3, forward: 12 cycles, energy −2224.8293 eV, root mean square force 0.727 eV/Å.

```
 k-point     2 :       0.1667    0.3334    0.0000
  band No.  band energies     occupation
    613       2.6379      2.00000
    614       2.7750      2.00000
    615       2.8450      2.00000
    616       2.9039      2.00000
    617       3.1244      2.00000
    618       3.3459      2.00000
    619       4.1458      0.00000
    620       4.3236      0.00000
    621       4.4449      0.00000
    622       4.5436      0.00000
    623       4.5793      0.00000
    624       4.6536      0.00000
 k-point     3 :       0.0000    0.3333    0.3333
  band No.  band energies     occupation
    613       2.6561      2.00000
    614       2.7676      2.00000
    615       2.8837      2.00000
    616       2.9493      2.00000
    617       3.1047      2.00000
    618       3.3337      2.00000
    619       4.1074      0.00000
    620       4.2868      0.00000
    621       4.4395      0.00000
    622       4.4736      0.00000
    623       4.5940      0.00000
    624       4.7147      0.00000
```

Pattern 3, reversed: 12 cycles, energy −2225.9398 eV, root mean square force 0.631 eV/Å.

```
 k-point     2 :       0.1667    0.3334    0.0000
  band No.  band energies     occupation
    613       2.6374      2.00000
    614       2.8507      2.00000
    615       2.9372      2.00000
    616       3.0131      2.00000
    617       3.1227      2.00000
    618       3.2587      2.00000
    619       4.1419      0.00000
    620       4.2923      0.00000
    621       4.3937      0.00000
    622       4.4438      0.00000
    623       4.5084      0.00000
    624       4.5925      0.00000
 k-point     3 :       0.0000    0.3333    0.3333
  band No.  band energies     occupation
    613       2.7109      2.00000
    614       2.8624      2.00000
    615       2.9258      2.00000
    616       3.0031      2.00000
    617       3.1288      2.00000
    618       3.2301      2.00000
    619       4.0863      0.00000
    620       4.2495      0.00000
    621       4.4090      0.00000
    622       4.4812      0.00000
    623       4.5911      0.00000
    624       4.6383      0.00000
```

| Pattern | Separation, forward (eV) | Reversed (eV) | Their mean (eV) | Less that at rest (meV) | Valence edge's shift (meV) | Conduction edge's shift (meV) |
| --- | --- | --- | --- | --- | --- | --- |
| 1 | 0.7754 | 0.7819 | 0.7787 | −152.3 | +41.3 | −111.0 |
| 2 | 0.8223 | 0.7144 | 0.7684 | −162.6 | +28.3 | −134.2 |
| 3 | 0.7615 | 0.8276 | 0.7945 | −136.4 | +46.6 | −89.8 |

The mean shift of the gap is −150.4 meV, with a standard error of 7.6 meV over the 3 patterns.

### The small supercell, of 54 atoms

At rest its 618 electrons fill 309 bands. VASP's settings, its cycles and its levels round the gap were:

```
ENCUT = 500
EDIFF = 1.62e-05
NBANDS = 358
ISMEAR = 0
SIGMA = 0.02
METAGGA = R2SCAN
LUSE_VDW = True
BPARAM = 11.95
CPARAM = 0.0093
ISYM = -1
```

```
       N       E                     dE             d eps       ncg     rms          rms(c)
DAV:   1    -0.111748469951E+04   -0.11175E+04   -0.11180E+01  2840   0.159E+01    0.437E+00
DAV:   2    -0.111729202715E+04    0.19267E+00   -0.11428E+00  3700   0.615E+00    0.206E+00
DAV:   3    -0.111728731499E+04    0.47122E-02   -0.18894E-01  3690   0.222E+00    0.124E+00
DAV:   4    -0.111728467185E+04    0.26431E-02   -0.29180E-02  3450   0.830E-01    0.507E-01
DAV:   5    -0.111728373618E+04    0.93568E-03   -0.57182E-03  3730   0.367E-01    0.220E-01
DAV:   6    -0.111728379094E+04   -0.54762E-04   -0.91944E-04  3370   0.162E-01    0.143E-01
DAV:   7    -0.111728360448E+04    0.18646E-03   -0.25033E-04  3050   0.636E-02    0.315E-02
DAV:   8    -0.111728360736E+04   -0.28863E-05   -0.23344E-05  1560   0.397E-02    0.110E-02
DAV:   9    -0.111728359034E+04    0.17022E-04   -0.15338E-05  1420   0.179E-02    0.572E-03
DAV:  10    -0.111728358634E+04    0.39983E-05   -0.78642E-06  1350   0.187E-02    0.302E-03
DAV:  11    -0.111728358301E+04    0.33341E-05   -0.42763E-06  1330   0.114E-02    0.185E-03
DAV:  12    -0.111728358267E+04    0.34017E-06   -0.30103E-06  1310   0.112E-02
   1 F= -.11172836E+04 E0= -.11172836E+04  d E =-.852210-122
```

```
 k-point     2 :      -0.3333    0.3333   -0.5000
  band No.  band energies     occupation
    304       2.2730      2.00000
    305       2.3940      2.00000
    306       2.4374      2.00000
    307       2.5811      2.00000
    308       2.8845      2.00000
    309       3.2584      2.00000
    310       4.3924      0.00000
    311       4.5643      0.00000
    312       4.6589      0.00000
    313       4.8437      0.00000
    314       4.9782      0.00000
    315       5.3186      0.00000
 k-point     3 :       0.3333    0.0000    0.0000
  band No.  band energies     occupation
    304       2.2659      2.00000
    305       2.3611      2.00000
    306       2.4648      2.00000
    307       2.6502      2.00000
    308       2.9806      2.00000
    309       3.1615      2.00000
    310       4.1853      0.00000
    311       4.3612      0.00000
    312       4.7354      0.00000
    313       4.9573      0.00000
    314       5.1527      0.00000
    315       5.2971      0.00000
```

In the supercell's zone the valence edge lies at (−0.333, 0.333, −0.5), and the conduction edge at (0.333, 0, 0). The gap at rest is 4.1853 − 3.2584 = 0.9269 eV, the energy is −1117.2836 eV, and the root mean square force 0.019 eV/Å.

Vibrations mix levels that are closer than a phonon's energy, which here reaches 78 meV. So each edge is followed as the mean of a group of levels, cut off at the widest spacing that starts within 78 meV of the edge and ends beyond 35 meV. That is one level for the valence edge, at 3.2584 eV, and one level for the conduction edge, at 4.1853 eV. Their separation at rest is 0.9269 eV, and its change is taken as the gap's shift.

#### Small supercell at 300 K

Pattern 1, forward: 12 cycles, energy −1115.0617 eV, root mean square force 0.478 eV/Å.

```
 k-point     2 :      -0.3333    0.3333   -0.5000
  band No.  band energies     occupation
    304       2.3134      2.00000
    305       2.3922      2.00000
    306       2.4497      2.00000
    307       2.5757      2.00000
    308       2.9174      2.00000
    309       3.2471      2.00000
    310       4.2500      0.00000
    311       4.5355      0.00000
    312       4.6741      0.00000
    313       4.8793      0.00000
    314       5.0528      0.00000
    315       5.2736      0.00000
 k-point     3 :       0.3333    0.0000    0.0000
  band No.  band energies     occupation
    304       2.3107      2.00000
    305       2.4276      2.00000
    306       2.4616      2.00000
    307       2.6998      2.00000
    308       2.9790      2.00000
    309       3.1326      2.00000
    310       4.1067      0.00000
    311       4.3294      0.00000
    312       4.8145      0.00000
    313       4.9093      0.00000
    314       5.1360      0.00000
    315       5.2958      0.00000
```

Pattern 1, reversed: 12 cycles, energy −1114.8475 eV, root mean square force 0.514 eV/Å.

```
 k-point     2 :      -0.3333    0.3333   -0.5000
  band No.  band energies     occupation
    304       2.3448      2.00000
    305       2.4075      2.00000
    306       2.5235      2.00000
    307       2.7409      2.00000
    308       2.9280      2.00000
    309       3.2822      2.00000
    310       4.3234      0.00000
    311       4.4767      0.00000
    312       4.5338      0.00000
    313       4.6556      0.00000
    314       4.9027      0.00000
    315       5.1474      0.00000
 k-point     3 :       0.3333    0.0000    0.0000
  band No.  band energies     occupation
    304       2.3193      2.00000
    305       2.4928      2.00000
    306       2.5258      2.00000
    307       2.7458      2.00000
    308       2.9868      2.00000
    309       3.2268      2.00000
    310       4.0430      0.00000
    311       4.3658      0.00000
    312       4.4957      0.00000
    313       4.7779      0.00000
    314       5.0876      0.00000
    315       5.2092      0.00000
```

Pattern 2, forward: 12 cycles, energy −1114.9747 eV, root mean square force 0.486 eV/Å.

```
 k-point     2 :      -0.3333    0.3333   -0.5000
  band No.  band energies     occupation
    304       2.3410      2.00000
    305       2.4220      2.00000
    306       2.4787      2.00000
    307       2.6456      2.00000
    308       2.8461      2.00000
    309       3.2683      2.00000
    310       4.1144      0.00000
    311       4.4538      0.00000
    312       4.6326      0.00000
    313       4.7986      0.00000
    314       4.8971      0.00000
    315       5.1647      0.00000
 k-point     3 :       0.3333    0.0000    0.0000
  band No.  band energies     occupation
    304       2.3254      2.00000
    305       2.4404      2.00000
    306       2.5247      2.00000
    307       2.6644      2.00000
    308       2.9132      2.00000
    309       3.1624      2.00000
    310       3.9853      0.00000
    311       4.2626      0.00000
    312       4.7139      0.00000
    313       4.8091      0.00000
    314       5.0582      0.00000
    315       5.1657      0.00000
```

Pattern 2, reversed: 12 cycles, energy −1115.0771 eV, root mean square force 0.457 eV/Å.

```
 k-point     2 :      -0.3333    0.3333   -0.5000
  band No.  band energies     occupation
    304       2.3329      2.00000
    305       2.3961      2.00000
    306       2.4849      2.00000
    307       2.6725      2.00000
    308       2.9608      2.00000
    309       3.2509      2.00000
    310       4.4367      0.00000
    311       4.5216      0.00000
    312       4.7101      0.00000
    313       4.9137      0.00000
    314       5.0068      0.00000
    315       5.3167      0.00000
 k-point     3 :       0.3333    0.0000    0.0000
  band No.  band energies     occupation
    304       2.2890      2.00000
    305       2.3891      2.00000
    306       2.4945      2.00000
    307       2.7321      2.00000
    308       3.0889      2.00000
    309       3.1575      2.00000
    310       4.1463      0.00000
    311       4.5635      0.00000
    312       4.7109      0.00000
    313       4.9317      0.00000
    314       5.0765      0.00000
    315       5.2283      0.00000
```

| Pattern | Separation, forward (eV) | Reversed (eV) | Their mean (eV) | Less that at rest (meV) | Valence edge's shift (meV) | Conduction edge's shift (meV) |
| --- | --- | --- | --- | --- | --- | --- |
| 1 | 0.8596 | 0.7608 | 0.8102 | −116.7 | +6.3 | −110.5 |
| 2 | 0.7170 | 0.8954 | 0.8062 | −120.7 | +1.2 | −119.5 |

The mean shift of the gap is −118.7 meV, with a standard error of 2.0 meV over the 2 patterns.

### Wider groups of levels

Displacements also make the edge's levels repel those a little further out. That narrows the gap in the real crystal too, but a supercell holds only a few of those levels, and one that happens to lie close can push far too hard. In a flat band the outermost level is also just that of the site which the displacements favour most. The mean of a wider group, cut off at the widest spacing between 0.15 and 0.35 eV from the edge, has none of these effects among its own levels, real or not, though it keeps those with deeper ones, and may take in other bands that move differently. Its difference from the edge's own shift is counted as an error. In the main supercell the wide groups have 2 and 3 of the valence and conduction levels, whose means lie 1.1185 eV apart at rest. In the small supercell the wide groups have 1 and 2 of the valence and conduction levels, whose means lie 1.0149 eV apart at rest.

| Supercell | T (K) | Pattern | Separation, forward (eV) | Reversed (eV) | Their mean less that at rest (meV) |
| --- | --- | --- | --- | --- | --- |
| Main | 0 | 1 | 1.1057 | 1.0981 | −16.5 |
| Main | 0 | 2 | 1.0943 | 1.0979 | −22.3 |
| Main | 0 | 3 | 1.0982 | 1.1079 | −15.4 |
| Main | 300 | 1 | 1.1057 | 1.0477 | −41.8 |
| Main | 300 | 2 | 1.0959 | 1.0200 | −60.5 |
| Main | 300 | 3 | 1.0730 | 1.0931 | −35.4 |
| Main | 600 | 1 | 1.0480 | 0.9948 | −97.0 |
| Main | 600 | 2 | 1.0519 | 0.9456 | −119.7 |
| Main | 600 | 3 | 1.0427 | 1.0576 | −68.3 |
| Small | 300 | 1 | 0.9709 | 0.9222 | −68.3 |
| Small | 300 | 2 | 0.8556 | 1.1040 | −35.0 |

### The amplitudes against DFT's forces

The displaced supercells also test the amplitudes. DFT's forces F do the work W = −F·u against the displacements u, which for harmonic motion is twice the energy E above rest. So 2E − W/2 is the quadratic part of DFT's energy, which should equal the potential's harmonic energy, and W/2 − E is the quartic part.

| T (K) | Pattern | Potential's harmonic energy (eV) | E, mean of the pair (eV) | W, mean of the pair (eV) | Quadratic part (eV) | Quartic part (eV) |
| --- | --- | --- | --- | --- | --- | --- |
| 0 | 1 | 1.887 | 1.896 | 3.819 | 1.882 | 0.014 |
| 0 | 2 | 1.887 | 1.869 | 3.766 | 1.856 | 0.013 |
| 0 | 3 | 1.887 | 1.889 | 3.811 | 1.872 | 0.017 |
| 300 | 1 | 4.573 | 4.757 | 9.825 | 4.602 | 0.155 |
| 300 | 2 | 4.573 | 4.605 | 9.442 | 4.489 | 0.116 |
| 300 | 3 | 4.573 | 4.743 | 9.906 | 4.533 | 0.210 |
| 600 | 1 | 8.520 | 9.211 | 19.810 | 8.518 | 0.694 |
| 600 | 2 | 8.520 | 8.823 | 18.606 | 8.343 | 0.480 |
| 600 | 3 | 8.520 | 9.286 | 20.393 | 8.375 | 0.911 |

The mean work over twice the potential's mean harmonic energy is r = 1.007 at 0 K, r = 1.063 at 300 K and r = 1.150 at 600 K. A ratio above 1, from either part, means that DFT's own amplitudes would be smaller. Their squares, and with them the shift, go as 1/√r at 0 K and nearer to 1/r when warm.

### Polar waves longer than the supercell

A periodic supercell holds no wave longer than itself, and so misses the long-range field of those longitudinal optical phonons, which binds a free electron and a free hole. That part is added by Fröhlich's model, to lowest order, over a sphere of wave vectors with the volume of the supercell's zone. Its radius is q = (6π²/2049)^(1/3) = 0.3069 Å⁻¹. A phonon of energy ħω and strength s moves an edge of mass m into the gap by s (e²k/π) [(n + 1) arctan(q/k) + (n/2) ln|(q − k)/(q + k)|], where k = √(2mω/ħ), n is its Bose occupation and e² = 14.400 eV Å. The second term, for absorption, works against the first, so this part need not grow on warming. Its singularity at q = k is rounded off over a tenth of k.

The phonons and strengths are the poles of the inverse of the direction-averaged permittivity, from this structure's Born charges, modes at Γ and electronic permittivity, ε∞ = 7.548. Those three are taken from the calculation of the permittivity and Born charges, by perturbation theory and finite displacements. The strengths add up to 0.0672, which is 1/ε∞ less the inverse of the static permittivity. The bands' curvatures are second differences of VASP's r²SCAN levels in the relaxed structure, at each edge and 0.05 Å⁻¹ to either side of it:

| Inverse mass (1/mₑ) | Along x | Along y | Along z |
| --- | --- | --- | --- |
| Holes | 0.446 | 0.415 | 0.299 |
| Electrons | 0.121 | 1.669 | 0.147 |

The masses are the inverses of these. The formula is averaged over 400 directions d, along each of which the inverse mass is the sum of d²/m over x, y and z.

| Phonon (meV) | Strength s | Hole at 0 K (meV) | Electron at 0 K (meV) | Hole at 300 K (meV) | Electron at 300 K (meV) | Hole at 600 K (meV) | Electron at 600 K (meV) |
| --- | --- | --- | --- | --- | --- | --- | --- |
| 2.72 | 0.0004 | 0.1 | 0.1 | 0.9 | 0.9 | 1.8 | 1.7 |
| 2.95 | 0.0010 | 0.3 | 0.3 | 2.5 | 2.4 | 4.9 | 4.6 |
| 3.42 | 0.0002 | 0.0 | 0.0 | 0.3 | 0.3 | 0.7 | 0.6 |
| 3.86 | 0.0003 | 0.1 | 0.1 | 0.6 | 0.6 | 1.2 | 1.1 |
| 4.03 | 0.0004 | 0.1 | 0.1 | 0.9 | 0.9 | 1.7 | 1.6 |
| 4.28 | 0.0009 | 0.3 | 0.3 | 1.7 | 1.6 | 3.3 | 3.1 |
| 4.57 | 0.0005 | 0.2 | 0.2 | 1.0 | 1.0 | 2.0 | 1.8 |
| 4.83 | 0.0008 | 0.3 | 0.3 | 1.5 | 1.4 | 2.9 | 2.7 |
| 4.96 | 0.0004 | 0.1 | 0.1 | 0.7 | 0.7 | 1.4 | 1.3 |
| 5.12 | 0.0009 | 0.4 | 0.3 | 1.7 | 1.6 | 3.3 | 3.0 |
| 5.31 | 0.0001 | 0.1 | 0.1 | 0.3 | 0.2 | 0.5 | 0.5 |
| 5.55 | 0.0004 | 0.2 | 0.2 | 0.8 | 0.7 | 1.4 | 1.3 |
| 5.77 | 0.0003 | 0.1 | 0.1 | 0.5 | 0.5 | 0.9 | 0.8 |
| 6.00 | 0.0005 | 0.2 | 0.2 | 0.9 | 0.8 | 1.6 | 1.5 |
| 6.19 | 0.0009 | 0.4 | 0.3 | 1.5 | 1.4 | 2.7 | 2.5 |
| 6.29 | 0.0003 | 0.1 | 0.1 | 0.5 | 0.5 | 1.0 | 0.9 |
| 6.78 | 0.0002 | 0.1 | 0.1 | 0.3 | 0.2 | 0.5 | 0.4 |
| 6.83 | 0.0003 | 0.1 | 0.1 | 0.4 | 0.4 | 0.8 | 0.8 |
| 7.01 | 0.0003 | 0.1 | 0.1 | 0.5 | 0.4 | 0.9 | 0.8 |
| 7.22 | 0.0005 | 0.2 | 0.2 | 0.8 | 0.7 | 1.4 | 1.3 |
| 7.51 | 0.0002 | 0.1 | 0.1 | 0.3 | 0.3 | 0.5 | 0.5 |
| 7.72 | 0.0002 | 0.1 | 0.1 | 0.2 | 0.2 | 0.4 | 0.4 |
| 7.78 | 0.0001 | 0.1 | 0.1 | 0.2 | 0.2 | 0.3 | 0.3 |
| 7.91 | 0.0001 | 0.1 | 0.1 | 0.2 | 0.2 | 0.3 | 0.3 |
| 7.95 | 0.0001 | 0.1 | 0.0 | 0.2 | 0.2 | 0.3 | 0.3 |
| 8.29 | 0.0002 | 0.1 | 0.1 | 0.3 | 0.3 | 0.5 | 0.4 |
| 8.53 | 0.0004 | 0.2 | 0.2 | 0.5 | 0.5 | 1.0 | 0.9 |
| 8.82 | 0.0001 | 0.1 | 0.0 | 0.2 | 0.1 | 0.3 | 0.3 |
| 9.17 | 0.0002 | 0.1 | 0.1 | 0.2 | 0.2 | 0.4 | 0.4 |
| 9.38 | 0.0003 | 0.1 | 0.1 | 0.4 | 0.3 | 0.7 | 0.6 |
| 9.47 | 0.0001 | 0.1 | 0.0 | 0.1 | 0.1 | 0.3 | 0.2 |
| 9.63 | 0.0006 | 0.3 | 0.3 | 0.8 | 0.7 | 1.4 | 1.3 |
| 9.93 | 0.0004 | 0.2 | 0.2 | 0.6 | 0.5 | 1.0 | 0.9 |
| 10.58 | 0.0002 | 0.1 | 0.1 | 0.3 | 0.3 | 0.5 | 0.4 |
| 10.70 | 0.0003 | 0.1 | 0.1 | 0.4 | 0.3 | 0.6 | 0.6 |
| 10.90 | 0.0001 | 0.1 | 0.1 | 0.1 | 0.1 | 0.3 | 0.2 |
| 11.11 | 0.0001 | 0.1 | 0.1 | 0.2 | 0.1 | 0.3 | 0.2 |
| 11.49 | 0.0003 | 0.2 | 0.1 | 0.4 | 0.3 | 0.6 | 0.6 |
| 11.95 | 0.0002 | 0.1 | 0.1 | 0.3 | 0.2 | 0.4 | 0.4 |
| 12.04 | 0.0004 | 0.2 | 0.2 | 0.5 | 0.4 | 0.8 | 0.7 |
| 12.69 | 0.0001 | 0.1 | 0.1 | 0.2 | 0.1 | 0.3 | 0.2 |
| 13.35 | 0.0004 | 0.2 | 0.2 | 0.5 | 0.4 | 0.8 | 0.7 |
| 13.64 | 0.0004 | 0.2 | 0.2 | 0.5 | 0.5 | 0.8 | 0.8 |
| 13.70 | 0.0002 | 0.1 | 0.1 | 0.2 | 0.2 | 0.4 | 0.3 |
| 14.16 | 0.0001 | 0.1 | 0.1 | 0.1 | 0.1 | 0.2 | 0.2 |
| 14.61 | 0.0001 | 0.1 | 0.1 | 0.1 | 0.1 | 0.2 | 0.2 |
| 15.25 | 0.0002 | 0.1 | 0.1 | 0.3 | 0.3 | 0.5 | 0.4 |
| 16.60 | 0.0002 | 0.1 | 0.1 | 0.2 | 0.2 | 0.3 | 0.3 |
| 17.03 | 0.0001 | 0.1 | 0.1 | 0.1 | 0.1 | 0.2 | 0.2 |
| 17.22 | 0.0002 | 0.1 | 0.1 | 0.2 | 0.2 | 0.4 | 0.3 |
| 17.49 | 0.0003 | 0.2 | 0.2 | 0.3 | 0.3 | 0.5 | 0.4 |
| 17.77 | 0.0001 | 0.1 | 0.1 | 0.1 | 0.1 | 0.2 | 0.2 |
| 18.19 | 0.0001 | 0.1 | 0.1 | 0.1 | 0.1 | 0.2 | 0.2 |
| 18.76 | 0.0001 | 0.1 | 0.1 | 0.1 | 0.1 | 0.2 | 0.2 |
| 19.08 | 0.0002 | 0.1 | 0.1 | 0.2 | 0.1 | 0.2 | 0.2 |
| 19.85 | 0.0002 | 0.1 | 0.1 | 0.2 | 0.1 | 0.2 | 0.2 |
| 20.51 | 0.0002 | 0.1 | 0.1 | 0.2 | 0.1 | 0.2 | 0.2 |
| 20.59 | 0.0005 | 0.3 | 0.3 | 0.5 | 0.5 | 0.8 | 0.7 |
| 21.01 | 0.0002 | 0.2 | 0.1 | 0.2 | 0.2 | 0.4 | 0.3 |
| 21.51 | 0.0002 | 0.2 | 0.2 | 0.2 | 0.2 | 0.4 | 0.3 |
| 21.91 | 0.0002 | 0.1 | 0.1 | 0.2 | 0.2 | 0.3 | 0.3 |
| 22.42 | 0.0002 | 0.1 | 0.1 | 0.2 | 0.2 | 0.3 | 0.3 |
| 22.88 | 0.0002 | 0.1 | 0.1 | 0.2 | 0.2 | 0.3 | 0.2 |
| 23.50 | 0.0001 | 0.1 | 0.1 | 0.1 | 0.1 | 0.2 | 0.1 |
| 24.49 | 0.0003 | 0.2 | 0.2 | 0.3 | 0.2 | 0.4 | 0.3 |
| 25.10 | 0.0001 | 0.1 | 0.1 | 0.1 | 0.1 | 0.2 | 0.2 |
| 25.54 | 0.0005 | 0.3 | 0.3 | 0.4 | 0.4 | 0.6 | 0.5 |
| 26.42 | 0.0002 | 0.1 | 0.1 | 0.1 | 0.1 | 0.2 | 0.2 |
| 26.78 | 0.0001 | 0.1 | 0.1 | 0.1 | 0.1 | 0.2 | 0.2 |
| 26.88 | 0.0002 | 0.1 | 0.1 | 0.2 | 0.2 | 0.3 | 0.2 |
| 27.14 | 0.0001 | 0.1 | 0.1 | 0.1 | 0.1 | 0.2 | 0.2 |
| 27.82 | 0.0002 | 0.1 | 0.1 | 0.2 | 0.2 | 0.2 | 0.2 |
| 28.75 | 0.0010 | 0.8 | 0.7 | 1.0 | 0.9 | 1.3 | 1.2 |
| 28.93 | 0.0004 | 0.3 | 0.3 | 0.3 | 0.3 | 0.5 | 0.4 |
| 29.58 | 0.0003 | 0.2 | 0.2 | 0.3 | 0.3 | 0.4 | 0.4 |
| 30.54 | 0.0005 | 0.4 | 0.3 | 0.5 | 0.4 | 0.6 | 0.5 |
| 31.04 | 0.0003 | 0.2 | 0.2 | 0.3 | 0.3 | 0.4 | 0.3 |
| 31.32 | 0.0002 | 0.1 | 0.1 | 0.2 | 0.1 | 0.2 | 0.2 |
| 32.39 | 0.0001 | 0.1 | 0.1 | 0.1 | 0.1 | 0.2 | 0.2 |
| 34.26 | 0.0001 | 0.1 | 0.1 | 0.1 | 0.1 | 0.2 | 0.1 |
| 35.59 | 0.0004 | 0.3 | 0.3 | 0.4 | 0.3 | 0.5 | 0.4 |
| 36.02 | 0.0007 | 0.5 | 0.5 | 0.6 | 0.5 | 0.8 | 0.7 |
| 36.70 | 0.0004 | 0.3 | 0.3 | 0.4 | 0.3 | 0.5 | 0.4 |
| 37.21 | 0.0006 | 0.5 | 0.4 | 0.5 | 0.5 | 0.7 | 0.6 |
| 37.82 | 0.0002 | 0.2 | 0.2 | 0.2 | 0.2 | 0.3 | 0.2 |
| 38.07 | 0.0002 | 0.2 | 0.2 | 0.2 | 0.2 | 0.3 | 0.2 |
| 38.62 | 0.0007 | 0.5 | 0.5 | 0.6 | 0.5 | 0.7 | 0.6 |
| 38.95 | 0.0006 | 0.5 | 0.5 | 0.6 | 0.5 | 0.7 | 0.6 |
| 39.41 | 0.0002 | 0.1 | 0.1 | 0.2 | 0.1 | 0.2 | 0.2 |
| 39.62 | 0.0013 | 1.0 | 1.0 | 1.2 | 1.0 | 1.4 | 1.2 |
| 39.98 | 0.0011 | 0.9 | 0.8 | 1.0 | 0.9 | 1.2 | 1.0 |
| 41.14 | 0.0005 | 0.4 | 0.4 | 0.5 | 0.4 | 0.6 | 0.5 |
| 41.83 | 0.0014 | 1.2 | 1.1 | 1.3 | 1.2 | 1.6 | 1.3 |
| 42.06 | 0.0005 | 0.4 | 0.4 | 0.4 | 0.4 | 0.5 | 0.4 |
| 42.76 | 0.0008 | 0.6 | 0.6 | 0.7 | 0.6 | 0.8 | 0.7 |
| 43.84 | 0.0002 | 0.2 | 0.1 | 0.2 | 0.1 | 0.2 | 0.2 |
| 44.78 | 0.0004 | 0.3 | 0.3 | 0.3 | 0.3 | 0.4 | 0.3 |
| 45.80 | 0.0009 | 0.8 | 0.7 | 0.8 | 0.8 | 1.0 | 0.8 |
| 46.54 | 0.0004 | 0.3 | 0.3 | 0.3 | 0.3 | 0.4 | 0.3 |
| 46.91 | 0.0010 | 0.9 | 0.8 | 0.9 | 0.8 | 1.1 | 0.9 |
| 48.42 | 0.0016 | 1.4 | 1.3 | 1.5 | 1.4 | 1.7 | 1.4 |
| 49.78 | 0.0014 | 1.2 | 1.2 | 1.3 | 1.2 | 1.5 | 1.2 |
| 51.26 | 0.0019 | 1.7 | 1.6 | 1.7 | 1.6 | 2.0 | 1.6 |
| 52.32 | 0.0005 | 0.4 | 0.4 | 0.4 | 0.4 | 0.5 | 0.4 |
| 52.90 | 0.0025 | 2.2 | 2.1 | 2.3 | 2.1 | 2.6 | 2.2 |
| 54.73 | 0.0028 | 2.5 | 2.3 | 2.6 | 2.4 | 2.8 | 2.4 |
| 55.61 | 0.0017 | 1.5 | 1.4 | 1.6 | 1.4 | 1.7 | 1.5 |
| 56.90 | 0.0056 | 5.0 | 4.7 | 5.2 | 4.7 | 5.6 | 4.8 |
| 57.89 | 0.0008 | 0.7 | 0.7 | 0.8 | 0.7 | 0.8 | 0.7 |
| 58.87 | 0.0036 | 3.3 | 3.1 | 3.4 | 3.1 | 3.6 | 3.1 |
| 59.70 | 0.0028 | 2.6 | 2.4 | 2.7 | 2.4 | 2.8 | 2.4 |
| 62.31 | 0.0003 | 0.2 | 0.2 | 0.3 | 0.2 | 0.3 | 0.2 |
| 63.65 | 0.0018 | 1.7 | 1.6 | 1.7 | 1.6 | 1.8 | 1.6 |
| 68.66 | 0.0004 | 0.4 | 0.3 | 0.4 | 0.3 | 0.4 | 0.3 |
| 69.17 | 0.0008 | 0.8 | 0.7 | 0.8 | 0.7 | 0.8 | 0.7 |
| 73.47 | 0.0014 | 1.3 | 1.2 | 1.3 | 1.2 | 1.3 | 1.2 |
| 77.76 | 0.0011 | 1.1 | 1.0 | 1.1 | 1.0 | 1.1 | 1.0 |
| Sum | 0.0672 | 50.5 | 47.4 | 74.5 | 68.3 | 105.3 | 93.5 |

Both edges move into the gap, so its shift is minus their sum. A band isn't parabolic over the whole sphere, so the sum is repeated with every mass halved and doubled, and the larger change is its error bar.

| T (K) | Shift of the gap (meV) | With the masses halved | Doubled | Error bar |
| --- | --- | --- | --- | --- |
| 0 | −97.9 | −77.9 | −118.4 | 20.5 |
| 300 | −142.8 | −117.4 | −162.1 | 25.4 |
| 600 | −198.8 | −171.7 | −205.6 | 27.1 |

Fröhlich's coupling constant, the sum of s e²k/2ħω averaged over directions, is 2.63 for holes and 2.55 for electrons with these masses. The carriers' calculation uses its own bands' thermally averaged masses and one effective phonon, so its constants differ.

### Thermal expansion

The supercells keep the static lattice. In the calculation of compression and biaxial strain, VASP's relaxations under pressure changed this polymorph's gap by dE/d ln V = 0.23 eV. The calculation of thermal expansion and heat capacity works to first order in the phonons' Grüneisen tensors, in the structure search's learned potential, which isn't PET-MAD. It gave the volume's expansion coefficient, in 10⁻⁶/K, as 49.2 at 100 K, 62.3 at 200 K, 66.6 at 300 K, 68.5 at 400 K and 69.9 at 600 K. That is joined by straight lines from zero at 0 K and integrated. This leaves out the expansion by zero-point motion, and takes the cell to swell in the shape in which it shrinks under pressure.

| T (K) | ΔV/V | Shift of the gap (meV) |
| --- | --- | --- |
| 300 | 0.01448 | 0.23 eV × 0.01448 = +3.3 |
| 600 | 0.03507 | 0.23 eV × 0.03507 = +8.1 |

### Error bars and the sum

The sampling error is the standard error over the patterns. The error from the choice of levels is the difference from the wide groups' mean shifts, of −18.1 meV at 0 K, −45.9 meV at 300 K and −95.0 meV at 600 K. The error from the size is the difference between the two supercells' wide groups at 300 K, |−45.9 − (−51.7)| = 5.7 meV, or that difference's standard error of 18.2 meV if it is more. It includes the smaller supercell's sampling noise and its coarser sum over the electrons' wave vectors, and tests no direction in which the two are equally long. At another temperature it is multiplied by the ratio of the wide groups' shifts, capped at 2. The error from the amplitudes is the shift times |1/√r − 1| at 0 K, and times |1/r − 1| above.

| T (K) | Sampling (meV) | Choice of levels (meV) | Supercell's size, by the wider groups (meV) | Amplitudes (meV) | In quadrature (meV) | DFT's restoring work over the harmonic one |
| --- | --- | --- | --- | --- | --- | --- |
| 0 | 5.2 | 15.4 | 7.2 | 0.1 | 17.8 | 1.01 |
| 300 | 2.0 | 38.7 | 18.2 | 5.0 | 43.1 | 1.06 |
| 600 | 7.6 | 55.4 | 36.5 | 19.7 | 69.6 | 1.15 |

The parts add up as follows, and their bars in quadrature.

| T (K) | In the supercell (meV) | By longer polar waves (meV) | By expansion (meV) | In all (meV) |
| --- | --- | --- | --- | --- |
| 0 | −34 ± 18 | −98 ± 21 | 0 | −132 ± 27 |
| 300 | −85 ± 43 | −143 ± 25 | +3 | −225 ± 50 |
| 600 | −150 ± 70 | −199 ± 27 | +8 | −341 ± 75 |

Between 300 and 600 K the slope is (−341 − (−225))/300 = −0.387 meV/K. The patterns' own slopes in the supercell are −0.214, −0.259 and −0.185 meV/K, with a standard error of 0.022. The errors from the levels, the size and the amplitudes change between those temperatures by 0.056, 0.061 and 0.049 meV/K, and all four in quadrature give ±0.098 meV/K.

If one phonon of energy E did it all, the supercell's shift would be A coth(E/2kT). A least-squares fit to the three temperatures gives A = −34.5 meV and E = 23.8 meV, and misses by at most 4.4 meV. Fitted one at a time, the patterns give 30.4, 15.9 and 26.2 meV, a standard error of 4.3. Fitted in the same way, the wider groups of levels give 19.6. The supercell's mean phonon has 23.5 meV.

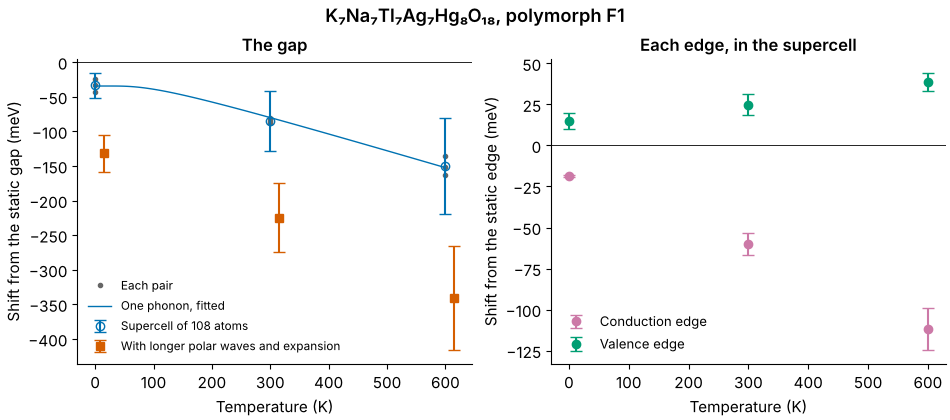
The gap's shift from its value with the atoms at rest, with its error bars (left), and each edge's shift in the main supercell, with its standard error (right). Points of one temperature are set a little apart.

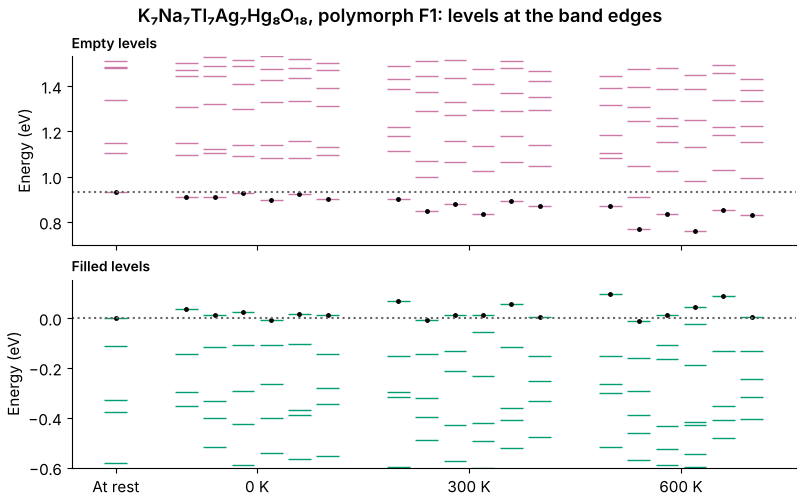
The levels at each band edge's wave vector in the main supercell, at rest and in each displaced arrangement that is used, measured from the highest filled level at rest. Black dots are the means that stand for the edges, and the dotted lines are those at rest.

### Limits

No bar covers the functional's error in the coupling, or the error of the expansion's part. Self-trapping and spin–orbit coupling are left out. Each edge is followed at one wave vector, and another may pass it.

The phonons are those of the potential's own structure, whose atoms lie up to 0.15 Å from DFT's.

The longer polar waves' part is for a free electron and a free hole, and would be smaller for a bound pair. Its bar is from halving and doubling the masses.

The expansion by zero-point motion is left out.

### Wall time and hardware

Phonons by finite displacements in PET-MAD, supercells of 108 and 54 atoms: 169 s of wall time on 16 virtual x86-64 CPUs (AMD EPYC), loading included

Further known sources of error: the mesh of k-points or wave vectors.

